# Simulated properties of BaZn3Au5, polymorph F1

BaZn3Au5 is treated as an alloy, with no charges. A structure search gave the polymorphs and their orderings their names. “The learned potential” is the interatomic potential of that search. PET-MAD and PET-OMat are open learned potentials, and are named wherever they're used. Our DFT code, like VASP, is a plane-wave DFT code. These logs supplement a report on the compound, whose other calculations supply the inputs that aren't derived here.

F3-1, one ordering of polymorph F1, as relaxed in r²SCAN+rVV10 with no U, in fractional coordinates:
P-1; a 5.447, b 8.077, c 24.078, α 90.0, β 89.6, γ 87.5
Ba 1a 0.000 0.000 0.000
Ba 2i 0.492 0.510 0.839
Ba 2i 0.977 0.018 0.329
Ba 1h 0.500 0.500 0.500
Zn 2i 0.753 0.383 0.701
Zn 2i 0.748 0.872 0.792
Zn 2i 0.262 0.373 0.704
Zn 2i 0.762 0.624 0.962
Zn 2i 0.253 0.117 0.867
Zn 2i 0.755 0.110 0.866
Zn 2i 0.751 0.881 0.461
Zn 2i 0.240 0.380 0.377
Zn 2i 0.242 0.892 0.461
Au 2i 0.253 0.607 0.965
Au 2i 0.259 0.885 0.794
Au 2i 0.010 0.267 0.789
Au 2i 0.528 0.693 0.716
Au 2i 0.530 0.159 0.763
Au 2i 0.981 0.349 0.918
Au 2i 0.486 0.240 0.951
Au 2i 0.013 0.619 0.749
Au 2i 0.497 0.876 0.918
Au 2i 0.984 0.793 0.884
Au 2i 0.743 0.399 0.374
Au 2i 0.997 0.210 0.453
Au 2i 0.503 0.767 0.378
Au 2i 0.498 0.146 0.431
Au 2i 0.980 0.332 0.598
Ba has 20 neighbours at 3.27–3.96 Å; Zn has 9 or 11 neighbours at 2.57–3.73 Å (uncounted ones from 3.22); Au has 9 to 11 neighbours at 2.57–3.96 Å (uncounted ones from 2.94).

A calculation below may use another cell or other axes, or relax the structure again.

## Charges and bonding of BaZn3Au5 in polymorph F1

Values are for ordering F3-1 (P-1) alone. It stands for 100% of this polymorph's weight at 300 K, which includes any orderings that have no DFT of their own.

Bader's analysis divides space at the surfaces across which the electron density has no gradient, so that each nucleus has a basin. The basins were found in the density of all electrons, rebuilt from the projector-augmented waves, with the weights of Yu and Trinkle in critic2. The smooth valence density was then added up in them, since a grid can't resolve the cusps at the nuclei.

The cell has 54 atoms, and these vectors in Å, which fix the axes x, y and z and all fractional coordinates: a₁ = (5.4471, 0.0000, 0.0000); a₂ = (0.3587, 8.0692, 0.0000); a₃ = (0.1698, -0.0034, 24.0775). The density is that of r²SCAN+rVV10 in VASP at 600 eV, on a 6×4×2 mesh of k-points, and is tabulated on a grid of 96×144×432 points.

```
       N       E                     dE             d eps       ncg     rms          rms(c)
DAV:   1    -0.182322483146E+04   -0.18232E+04   -0.22677E+01 42784   0.328E+01    0.167E+01
DAV:   2    -0.182242842344E+04    0.79641E+00   -0.46263E+00 44168   0.316E+01    0.139E+01
DAV:   3    -0.182323495056E+04   -0.80653E+00   -0.30908E+00 45344   0.385E+01    0.984E+00
DAV:   4    -0.182584036675E+04   -0.26054E+01   -0.86490E+00 45944   0.640E+01    0.762E+00
DAV:   5    -0.182232558128E+04    0.35148E+01   -0.53709E+00 49312   0.412E+01    0.153E+00
DAV:   6    -0.182236247200E+04   -0.36891E-01   -0.79093E-01 43696   0.826E+00    0.653E-01
DAV:   7    -0.182238665662E+04   -0.24185E-01   -0.32224E-01 43352   0.541E+00    0.854E-01
DAV:   8    -0.182238912687E+04   -0.24702E-02   -0.53646E-02 45072   0.254E+00    0.613E-01
DAV:   9    -0.182238929748E+04   -0.17060E-03   -0.13357E-02 42016   0.120E+00    0.503E-01
DAV:  10    -0.182238861824E+04    0.67923E-03   -0.85181E-03 46848   0.110E+00    0.163E-01
DAV:  11    -0.182238896252E+04   -0.34428E-03   -0.42730E-03 43400   0.509E-01    0.147E-01
DAV:  12    -0.182238899801E+04   -0.35488E-04   -0.86443E-04 35672   0.261E-01    0.109E-01
DAV:  13    -0.182238896537E+04    0.32644E-04   -0.18334E-04 21520   0.236E-01    0.803E-02
DAV:  14    -0.182238894300E+04    0.22363E-04   -0.59183E-04 40672   0.290E-01    0.507E-02
DAV:  15    -0.182238892303E+04    0.19974E-04   -0.12013E-04 23352   0.168E-01    0.274E-02
DAV:  16    -0.182238891257E+04    0.10461E-04   -0.19446E-05 16920   0.845E-02
   1 F= -.18223889E+04 E0= -.18223510E+04  d E =-.757683E-01
```

This is critic2's table, with the atoms in order of atomic number. Volumes are in bohr³, each of 0.14818 Å³. The last column has the valence electrons in each basin, and the columns cp, ncp and mult, which label the sites, aren't used. Nor are Pop and Lap, the sums of the whole density and its Laplacian, which the cusps spoil.

```
* Integrated atomic properties
# Integrable properties 1 to 4
# Id   cp   ncp   Name  Z   mult     Volume            Pop             Lap          electrons
  1    1    1      Zn   30  --   8.70292842E+01  3.05634051E+01  1.11492436E-01  1.15657670E+01
  2    2    2      Zn   30  --   8.86543211E+01  2.86983667E+01 -7.85006945E-01  1.15397106E+01
  3    3    3      Zn   30  --   8.47409203E+01  3.08983390E+01 -1.32313072E-01  1.15519397E+01
  4    4    4      Zn   30  --   8.41588542E+01  3.15222425E+01  2.97236358E-01  1.14769280E+01
  5    5    5      Zn   30  --   8.34230753E+01  2.91672396E+01 -1.06926055E-01  1.15344476E+01
  6    6    6      Zn   30  --   8.68547769E+01  2.88314277E+01  1.27077569E-01  1.15783891E+01
  7    7    5      Zn   30  --   8.34230753E+01  2.91672396E+01 -1.06926055E-01  1.15344476E+01
  8    8    4      Zn   30  --   8.41588542E+01  3.15222425E+01  2.97236358E-01  1.14769280E+01
  9    9    3      Zn   30  --   8.47409203E+01  3.08983390E+01 -1.32313072E-01  1.15519397E+01
  10   10   1      Zn   30  --   8.70292842E+01  3.05634051E+01  1.11492436E-01  1.15657670E+01
  11   11   6      Zn   30  --   8.68547769E+01  2.88314277E+01  1.27077564E-01  1.15783891E+01
  12   12   2      Zn   30  --   8.86543211E+01  2.86983667E+01 -7.85006945E-01  1.15397106E+01
  13   13   7      Zn   30  --   8.83777372E+01  3.51398336E+01 -2.17837794E-01  1.16066868E+01
  14   14   8      Zn   30  --   9.05366518E+01  2.94887229E+01  7.61114567E-01  1.15490980E+01
  15   15   8      Zn   30  --   9.05366518E+01  2.94887229E+01  7.61114567E-01  1.15490980E+01
  16   16   7      Zn   30  --   8.83777372E+01  3.51398336E+01 -2.17837795E-01  1.16066868E+01
  17   17   9      Zn   30  --   8.72394583E+01  2.88420988E+01  1.00650463E+00  1.15868058E+01
  18   18   9      Zn   30  --   8.72394583E+01  2.88420988E+01  1.00650462E+00  1.15868058E+01
  19   19   10     Ba   56  --   1.59039765E+02  4.23484675E+02 -7.48384514E+01  8.65044531E+00
  20   20   11     Ba   56  --   1.63807876E+02  5.27789036E+01  7.14221109E-01  8.63728681E+00
  21   21   12     Ba   56  --   1.70488050E+02  5.30602648E+01 -3.96630360E-01  8.62924991E+00
  22   22   11     Ba   56  --   1.63807876E+02  5.27789036E+01  7.14221119E-01  8.63728681E+00
  23   23   12     Ba   56  --   1.70488050E+02  5.30602648E+01 -3.96630365E-01  8.62924991E+00
  24   24   13     Ba   56  --   1.75244710E+02  4.23463897E+02 -4.18765903E+01  8.63020246E+00
  25   25   14     Au   79  --   1.39126175E+02  7.57730985E+01  1.91348213E+01  1.94408621E+01
  26   26   15     Au   79  --   1.40927896E+02  7.73306719E+01  1.18412402E+00  1.94632974E+01
  27   27   16     Au   79  --   1.54924625E+02  7.66901038E+01 -3.21103576E-01  1.95837381E+01
  28   28   17     Au   79  --   1.55479340E+02  7.53780773E+01 -2.45206312E-02  1.95272158E+01
  29   29   18     Au   79  --   1.59520849E+02  7.84136861E+01 -2.37410989E-02  1.96211518E+01
  30   30   19     Au   79  --   1.56252060E+02  7.67166197E+01  1.20475290E-01  1.95318490E+01
  31   31   20     Au   79  --   1.51326850E+02  7.65802615E+01  2.34675386E-01  1.95055984E+01
  32   32   21     Au   79  --   1.51577003E+02  7.96530148E+01  1.61293054E-02  1.95000841E+01
  33   33   22     Au   79  --   1.49393197E+02  7.63540136E+01  9.76052199E+00  1.94953974E+01
  34   34   23     Au   79  --   1.51887344E+02  7.58819101E+01  7.82203293E+00  1.95110357E+01
  35   35   14     Au   79  --   1.39126175E+02  7.57730985E+01  1.91348213E+01  1.94408621E+01
  36   36   15     Au   79  --   1.40927896E+02  7.73306719E+01  1.18412402E+00  1.94632974E+01
  37   37   23     Au   79  --   1.51887344E+02  7.58819101E+01  7.82203285E+00  1.95110357E+01
  38   38   20     Au   79  --   1.51326850E+02  7.65802615E+01  2.34675388E-01  1.95055984E+01
  39   39   22     Au   79  --   1.49393197E+02  7.63540136E+01  9.76052199E+00  1.94953974E+01
  40   40   21     Au   79  --   1.51577003E+02  7.96530148E+01  1.61293054E-02  1.95000841E+01
  41   41   17     Au   79  --   1.55479340E+02  7.53780773E+01 -2.45206561E-02  1.95272158E+01
  42   42   19     Au   79  --   1.56252060E+02  7.67166197E+01  1.20475290E-01  1.95318490E+01
  43   43   18     Au   79  --   1.59520849E+02  7.84136861E+01 -2.37410988E-02  1.96211518E+01
  44   44   16     Au   79  --   1.54924625E+02  7.66901038E+01 -3.21103576E-01  1.95837381E+01
  45   45   24     Au   79  --   1.41984863E+02  7.45405825E+01  7.95743433E+00  1.94523980E+01
  46   46   24     Au   79  --   1.41984863E+02  7.45405825E+01  7.95743465E+00  1.94523980E+01
  47   47   25     Au   79  --   1.58707350E+02  7.69325654E+01 -1.00268848E+00  1.96129714E+01
  48   48   26     Au   79  --   1.62257161E+02  7.63965421E+01 -4.91897063E-01  1.96284576E+01
  49   49   27     Au   79  --   1.54209251E+02  8.54372814E+01  1.23581622E+01  1.95906425E+01
  50   50   28     Au   79  --   1.60854659E+02  7.85062673E+01  2.54162361E-01  1.96386682E+01
  51   51   26     Au   79  --   1.62257161E+02  7.63965421E+01 -4.91897063E-01  1.96284576E+01
  52   52   28     Au   79  --   1.60854659E+02  7.85062673E+01  2.54162361E-01  1.96386682E+01
  53   53   27     Au   79  --   1.54209251E+02  8.54372814E+01  1.23581622E+01  1.95906425E+01
  54   54   25     Au   79  --   1.58707350E+02  7.69325654E+01 -1.00268841E+00  1.96129714E+01
------------------------------------------------------------------------------------------------
  Sum                            7.14176373E+03  3.92609965E+03  2.33110198E-10  8.46000001E+02
```

critic2 took 19.1 s, reading the grids included, with 16 threads (AMD EPYC).

The basins hold 846.000 of the cell's 846 valence electrons, and fill 1058.30 of its 1058.30 Å³. An atom's charge is the valence count that the calculation gives it, less the electrons N in its basin. Its radius is that of a sphere of the basin's volume.

| Site | Atoms | Fractional position | Valence | N | Charge (e) | Volume (Å³) | Radius (Å) |
| --- | --- | --- | --- | --- | --- | --- | --- |
| Ba1 | 1 | 0.000 0.000 0.000 | 10 | 8.650 | +1.350 | 23.57 | 1.78 |
| Ba2 | 2 | 0.492 0.510 0.839 | 10 | 8.637 | +1.363 | 24.27 | 1.80 |
| Ba3 | 2 | 0.977 0.018 0.329 | 10 | 8.629 | +1.371 | 25.26 | 1.82 |
| Ba4 | 1 | 0.500 0.500 0.500 | 10 | 8.630 | +1.370 | 25.97 | 1.84 |
| Zn1 | 2 | 0.753 0.383 0.701 | 12 | 11.566 | +0.434 | 12.90 | 1.45 |
| Zn2 | 2 | 0.748 0.872 0.792 | 12 | 11.540 | +0.460 | 13.14 | 1.46 |
| Zn3 | 2 | 0.262 0.373 0.704 | 12 | 11.552 | +0.448 | 12.56 | 1.44 |
| Zn4 | 2 | 0.762 0.624 0.962 | 12 | 11.477 | +0.523 | 12.47 | 1.44 |
| Zn5 | 2 | 0.253 0.117 0.867 | 12 | 11.534 | +0.466 | 12.36 | 1.43 |
| Zn6 | 2 | 0.755 0.110 0.866 | 12 | 11.578 | +0.422 | 12.87 | 1.45 |
| Zn7 | 2 | 0.751 0.881 0.461 | 12 | 11.607 | +0.393 | 13.10 | 1.46 |
| Zn8 | 2 | 0.240 0.380 0.377 | 12 | 11.549 | +0.451 | 13.42 | 1.47 |
| Zn9 | 2 | 0.242 0.892 0.461 | 12 | 11.587 | +0.413 | 12.93 | 1.46 |
| Au1 | 2 | 0.253 0.607 0.965 | 19 | 19.441 | -0.441 | 20.62 | 1.70 |
| Au2 | 2 | 0.259 0.885 0.794 | 19 | 19.463 | -0.463 | 20.88 | 1.71 |
| Au3 | 2 | 0.010 0.267 0.789 | 19 | 19.584 | -0.584 | 22.96 | 1.76 |
| Au4 | 2 | 0.528 0.693 0.716 | 19 | 19.527 | -0.527 | 23.04 | 1.77 |
| Au5 | 2 | 0.530 0.159 0.763 | 19 | 19.621 | -0.621 | 23.64 | 1.78 |
| Au6 | 2 | 0.981 0.349 0.918 | 19 | 19.532 | -0.532 | 23.15 | 1.77 |
| Au7 | 2 | 0.486 0.240 0.951 | 19 | 19.506 | -0.506 | 22.42 | 1.75 |
| Au8 | 2 | 0.013 0.619 0.749 | 19 | 19.500 | -0.500 | 22.46 | 1.75 |
| Au9 | 2 | 0.497 0.876 0.918 | 19 | 19.495 | -0.495 | 22.14 | 1.74 |
| Au10 | 2 | 0.984 0.793 0.884 | 19 | 19.511 | -0.511 | 22.51 | 1.75 |
| Au11 | 2 | 0.743 0.399 0.374 | 19 | 19.452 | -0.452 | 21.04 | 1.71 |
| Au12 | 2 | 0.997 0.210 0.453 | 19 | 19.613 | -0.613 | 23.52 | 1.78 |
| Au13 | 2 | 0.503 0.767 0.378 | 19 | 19.628 | -0.628 | 24.04 | 1.79 |
| Au14 | 2 | 0.498 0.146 0.431 | 19 | 19.591 | -0.591 | 22.85 | 1.76 |
| Au15 | 2 | 0.980 0.332 0.598 | 19 | 19.639 | -0.639 | 23.84 | 1.79 |

For an error bar the charges were found again in r²SCAN with lighter settings: 500 eV, a 4×3×1 mesh, a grid of 80×120×360 points and no rVV10.

```
* Integrated atomic properties
# Integrable properties 1 to 4
# Id   cp   ncp   Name  Z   mult     Volume            Pop             Lap          electrons
  1    1    1      Zn   30  --   8.69232669E+01  2.87318031E+01  2.26466448E-01  1.15612696E+01
  2    2    2      Zn   30  --   8.85533786E+01  2.88651298E+01 -5.21959101E-01  1.15350972E+01
  3    3    3      Zn   30  --   8.46156655E+01  2.90254288E+01 -6.61608897E-01  1.15471600E+01
  4    4    4      Zn   30  --   8.39856130E+01  2.89379336E+01 -1.43824177E+00  1.14696114E+01
  5    5    5      Zn   30  --   8.32239731E+01  2.95367819E+01  8.79512837E-02  1.15263601E+01
  6    6    6      Zn   30  --   8.66917663E+01  2.90673530E+01 -8.72671133E-02  1.15707346E+01
  7    7    5      Zn   30  --   8.32239731E+01  2.95367819E+01  8.79512877E-02  1.15263601E+01
  8    8    4      Zn   30  --   8.39856130E+01  2.89379336E+01 -1.43824177E+00  1.14696114E+01
  9    9    3      Zn   30  --   8.46156655E+01  2.90254288E+01 -6.61608896E-01  1.15471600E+01
  10   10   1      Zn   30  --   8.69232669E+01  2.87318031E+01  2.26466448E-01  1.15612696E+01
  11   11   6      Zn   30  --   8.66917663E+01  2.90673530E+01 -8.72671027E-02  1.15707346E+01
  12   12   2      Zn   30  --   8.85533786E+01  2.88651298E+01 -5.21959101E-01  1.15350972E+01
  13   13   7      Zn   30  --   8.83180882E+01  3.08466268E+01 -5.44727434E-02  1.16032496E+01
  14   14   8      Zn   30  --   9.03236301E+01  2.82187918E+01 -3.66491540E-01  1.15399162E+01
  15   15   8      Zn   30  --   9.03236301E+01  2.82187918E+01 -3.66491540E-01  1.15399162E+01
  16   16   7      Zn   30  --   8.83180882E+01  3.08466268E+01 -5.44727420E-02  1.16032496E+01
  17   17   9      Zn   30  --   8.71031490E+01  2.89475918E+01  1.42196942E+00  1.15809353E+01
  18   18   9      Zn   30  --   8.71031490E+01  2.89475918E+01  1.42196943E+00  1.15809353E+01
  19   19   10     Ba   56  --   1.58845471E+02  6.94341887E+02  1.19490082E+01  8.64660163E+00
  20   20   11     Ba   56  --   1.63680197E+02  5.28557853E+01  8.33942822E-01  8.63526970E+00
  21   21   12     Ba   56  --   1.70439259E+02  5.30040758E+01  8.02385576E-01  8.62876098E+00
  22   22   11     Ba   56  --   1.63680197E+02  5.28557853E+01  8.33942827E-01  8.63526970E+00
  23   23   12     Ba   56  --   1.70439259E+02  5.30040758E+01  8.02385621E-01  8.62876098E+00
  24   24   13     Ba   56  --   1.75174148E+02  6.94323989E+02  6.61046737E+00  8.62929308E+00
  25   25   14     Au   79  --   1.39175553E+02  7.70868551E+01 -2.24590844E+01  1.94429953E+01
  26   26   15     Au   79  --   1.41056349E+02  7.58457927E+01  1.12452183E+00  1.94681594E+01
  27   27   16     Au   79  --   1.55012961E+02  8.77296201E+01  1.01889365E-01  1.95858073E+01
  28   28   17     Au   79  --   1.55693287E+02  8.39705362E+01  1.07901955E+00  1.95367093E+01
  29   29   18     Au   79  --   1.59637055E+02  7.46770633E+01 -6.96370891E-01  1.96266200E+01
  30   30   19     Au   79  --   1.56457625E+02  7.34818592E+01  5.23612389E-01  1.95396376E+01
  31   31   20     Au   79  --   1.51461904E+02  7.58148031E+01  8.64220896E+00  1.95100757E+01
  32   32   21     Au   79  --   1.51638450E+02  8.13904928E+01 -6.66023594E-01  1.95020510E+01
  33   33   22     Au   79  --   1.49433143E+02  7.73640536E+01  9.46163084E+00  1.94961770E+01
  34   34   23     Au   79  --   1.51997217E+02  8.06990546E+01 -1.69998173E+00  1.95152614E+01
  35   35   14     Au   79  --   1.39175553E+02  7.70868551E+01 -2.24590844E+01  1.94429953E+01
  36   36   15     Au   79  --   1.41056349E+02  7.58457927E+01  1.12452184E+00  1.94681594E+01
  37   37   23     Au   79  --   1.51997217E+02  8.06990546E+01 -1.69998173E+00  1.95152614E+01
  38   38   20     Au   79  --   1.51461904E+02  7.58148031E+01  8.64220896E+00  1.95100757E+01
  39   39   22     Au   79  --   1.49433143E+02  7.73640536E+01  9.46163083E+00  1.94961770E+01
  40   40   21     Au   79  --   1.51638450E+02  8.13904928E+01 -6.66023594E-01  1.95020510E+01
  41   41   17     Au   79  --   1.55693287E+02  8.39705362E+01  1.07901956E+00  1.95367093E+01
  42   42   19     Au   79  --   1.56457625E+02  7.34818592E+01  5.23612389E-01  1.95396376E+01
  43   43   18     Au   79  --   1.59637055E+02  7.46770633E+01 -6.96370891E-01  1.96266200E+01
  44   44   16     Au   79  --   1.55012961E+02  8.77296201E+01  1.01889365E-01  1.95858073E+01
  45   45   24     Au   79  --   1.42029871E+02  7.34248152E+01 -6.43042730E+00  1.94534051E+01
  46   46   24     Au   79  --   1.42029871E+02  7.34248152E+01 -6.43042722E+00  1.94534051E+01
  47   47   25     Au   79  --   1.58886614E+02  8.16466269E+01 -7.83116527E+00  1.96201789E+01
  48   48   26     Au   79  --   1.62343275E+02  8.89477276E+01  6.92833615E-01  1.96307831E+01
  49   49   27     Au   79  --   1.54247317E+02  7.71219319E+01  8.98783549E+00  1.95917349E+01
  50   50   28     Au   79  --   1.60943447E+02  7.39448168E+01 -3.52911078E-01  1.96440904E+01
  51   51   26     Au   79  --   1.62343275E+02  8.89477276E+01  6.92833615E-01  1.96307831E+01
  52   52   28     Au   79  --   1.60943447E+02  7.39448168E+01 -3.52911063E-01  1.96440904E+01
  53   53   27     Au   79  --   1.54247317E+02  7.71219319E+01  8.98783548E+00  1.95917349E+01
  54   54   25     Au   79  --   1.58886614E+02  8.16466269E+01 -7.83116532E+00  1.96201789E+01
------------------------------------------------------------------------------------------------
  Sum                            7.14176373E+03  4.49103258E+03  1.24143540E-09  8.45999997E+02
```

critic2 took 11.1 s, reading the grids included, with 16 threads (AMD EPYC).

The error bar is the size of the change in each element's mean. It covers the settings, but neither the functional nor the choice of how to divide space.

| Element | First run (e) | Lighter settings (e) | ± |
| --- | --- | --- | --- |
| Ba | +1.364 | +1.366 | 0.002 |
| Zn | +0.446 | +0.452 | 0.006 |
| Au | -0.540 | -0.544 | 0.004 |

Hirshfeld's rule divides space otherwise. It shares the density at each point among the atoms in proportion to their free, neutral densities, and usually gives smaller charges. Here it was applied to the smooth valence density of the first run.

```
* Integrated atomic properties
# Integrable properties 1 to 4
# Id   cp   ncp   Name  Z   mult     Volume            Pop             Lap          electrons
  1    1    1      Zn   30  --   9.83909226E+01  3.09462140E+01  4.85113532E-01  1.19501674E+01
  2    2    2      Zn   30  --   1.01466024E+02  2.90998077E+01  5.09539168E-01  1.19431834E+01
  3    3    3      Zn   30  --   9.68024823E+01  3.13067434E+01  5.33040409E-01  1.19618719E+01
  4    4    4      Zn   30  --   9.86027639E+01  3.19864975E+01  6.13206580E-01  1.19431990E+01
  5    5    5      Zn   30  --   9.56639000E+01  2.95845117E+01  5.44990623E-01  1.19533295E+01
  6    6    6      Zn   30  --   9.76310224E+01  2.91963775E+01  4.60254997E-01  1.19451068E+01
  7    7    5      Zn   30  --   9.56639000E+01  2.95845117E+01  5.44990623E-01  1.19533295E+01
  8    8    4      Zn   30  --   9.86027639E+01  3.19864975E+01  6.13206580E-01  1.19431990E+01
  9    9    3      Zn   30  --   9.68024823E+01  3.13067434E+01  5.33040409E-01  1.19618719E+01
  10   10   1      Zn   30  --   9.83909226E+01  3.09462140E+01  4.85113532E-01  1.19501674E+01
  11   11   6      Zn   30  --   9.76310224E+01  2.91963775E+01  4.60254997E-01  1.19451068E+01
  12   12   2      Zn   30  --   1.01466024E+02  2.90998077E+01  5.09539168E-01  1.19431834E+01
  13   13   7      Zn   30  --   9.88460987E+01  3.54922557E+01  3.61987027E-01  1.19607630E+01
  14   14   8      Zn   30  --   1.03288785E+02  2.98879228E+01  5.13029799E-01  1.19503156E+01
  15   15   8      Zn   30  --   1.03288785E+02  2.98879228E+01  5.13029799E-01  1.19503156E+01
  16   16   7      Zn   30  --   9.88460987E+01  3.54922557E+01  3.61987027E-01  1.19607630E+01
  17   17   9      Zn   30  --   9.82787027E+01  2.92100415E+01  4.66962706E-01  1.19563916E+01
  18   18   9      Zn   30  --   9.82787027E+01  2.92100415E+01  4.66962706E-01  1.19563916E+01
  19   19   10     Ba   56  --   2.16962221E+02  4.24992826E+02  4.27622662E+00  1.01351336E+01
  20   20   11     Ba   56  --   2.27020863E+02  5.42802781E+01  4.20161864E+00  1.01163043E+01
  21   21   12     Ba   56  --   2.41112716E+02  5.45439343E+01  4.03771544E+00  1.00919532E+01
  22   22   11     Ba   56  --   2.27020863E+02  5.42802781E+01  4.20161864E+00  1.01163043E+01
  23   23   12     Ba   56  --   2.41112716E+02  5.45439343E+01  4.03771544E+00  1.00919532E+01
  24   24   13     Ba   56  --   2.50499359E+02  4.24929389E+02  3.90031882E+00  1.00755450E+01
  25   25   14     Au   79  --   1.25593099E+02  7.53370961E+01 -9.47678923E-01  1.90077816E+01
  26   26   15     Au   79  --   1.26565877E+02  7.68790055E+01 -1.01205452E+00  1.90147674E+01
  27   27   16     Au   79  --   1.33080346E+02  7.61091385E+01 -1.18155485E+00  1.90060485E+01
  28   28   17     Au   79  --   1.33276492E+02  7.48515163E+01 -1.10906883E+00  1.90039467E+01
  29   29   18     Au   79  --   1.34541036E+02  7.77981820E+01 -1.21286514E+00  1.90087238E+01
  30   30   19     Au   79  --   1.35100505E+02  7.61829515E+01 -1.15055732E+00  1.90018226E+01
  31   31   20     Au   79  --   1.32618971E+02  7.60704820E+01 -1.10758640E+00  1.89994976E+01
  32   32   21     Au   79  --   1.32401661E+02  7.91567857E+01 -1.09755236E+00  1.90073347E+01
  33   33   22     Au   79  --   1.31420119E+02  7.58567085E+01 -1.11154372E+00  1.90017880E+01
  34   34   23     Au   79  --   1.32094311E+02  7.53665978E+01 -1.11176701E+00  1.89992348E+01
  35   35   14     Au   79  --   1.25593099E+02  7.53370961E+01 -9.47678922E-01  1.90077816E+01
  36   36   15     Au   79  --   1.26565877E+02  7.68790055E+01 -1.01205451E+00  1.90147674E+01
  37   37   23     Au   79  --   1.32094311E+02  7.53665978E+01 -1.11176701E+00  1.89992348E+01
  38   38   20     Au   79  --   1.32618971E+02  7.60704820E+01 -1.10758640E+00  1.89994976E+01
  39   39   22     Au   79  --   1.31420119E+02  7.58567085E+01 -1.11154372E+00  1.90017880E+01
  40   40   21     Au   79  --   1.32401661E+02  7.91567857E+01 -1.09755236E+00  1.90073347E+01
  41   41   17     Au   79  --   1.33276492E+02  7.48515163E+01 -1.10906883E+00  1.90039467E+01
  42   42   19     Au   79  --   1.35100505E+02  7.61829515E+01 -1.15055732E+00  1.90018226E+01
  43   43   18     Au   79  --   1.34541036E+02  7.77981820E+01 -1.21286514E+00  1.90087238E+01
  44   44   16     Au   79  --   1.33080346E+02  7.61091385E+01 -1.18155485E+00  1.90060485E+01
  45   45   24     Au   79  --   1.27539691E+02  7.41041547E+01 -9.64439134E-01  1.90188849E+01
  46   46   24     Au   79  --   1.27539691E+02  7.41041547E+01 -9.64439134E-01  1.90188849E+01
  47   47   25     Au   79  --   1.33253201E+02  7.63267825E+01 -1.19862259E+00  1.90103902E+01
  48   48   26     Au   79  --   1.36265022E+02  7.57789708E+01 -1.20973637E+00  1.90141120E+01
  49   49   27     Au   79  --   1.31813214E+02  8.48559106E+01 -1.19097848E+00  1.90124682E+01
  50   50   28     Au   79  --   1.34483251E+02  7.78798521E+01 -1.20972599E+00  1.90152746E+01
  51   51   26     Au   79  --   1.36265022E+02  7.57789708E+01 -1.20973637E+00  1.90141120E+01
  52   52   28     Au   79  --   1.34483251E+02  7.78798521E+01 -1.20972599E+00  1.90152746E+01
  53   53   27     Au   79  --   1.31813214E+02  8.48559106E+01 -1.19097849E+00  1.90124682E+01
  54   54   25     Au   79  --   1.33253201E+02  7.63267825E+01 -1.19862259E+00  1.90103902E+01
------------------------------------------------------------------------------------------------
  Sum                            7.14176373E+03  3.92609965E+03 -3.16623128E-09  8.46000001E+02
```

critic2 took 35.6 s, reading the grids included, with 16 threads (AMD EPYC).

| Element | Valence | Mean N | Hirshfeld charge (e) | Bader charge (e) |
| --- | --- | --- | --- | --- |
| Ba | 10 | 10.105 | -0.105 | +1.364 |
| Zn | 12 | 11.952 | +0.048 | +0.446 |
| Au | 19 | 19.008 | -0.008 | -0.540 |

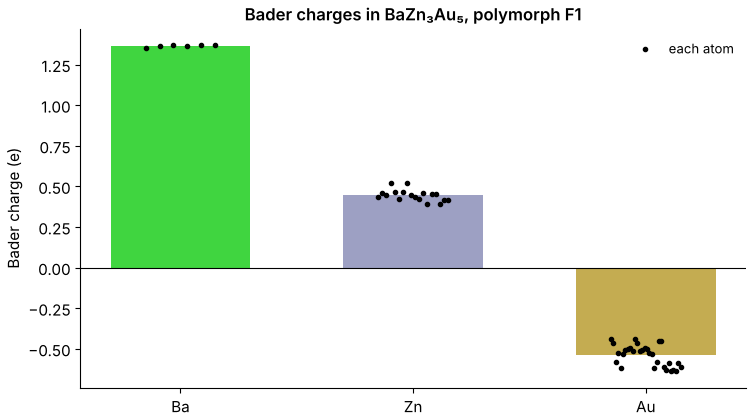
The Bader charge of each atom (dots) and each element's mean (bars).

Neighbours are pairs with no third atom in the sphere that they span, and within 1.2 times either atom's nearest distance, with each distance scaled by the two covalent radii. A contact with under a fifth of the density of the densest one between the same elements is left out, as is one whose line dips twice. Along each pair's straight line the density of all electrons was interpolated, and its least value found. That lies close to the bond critical point of an unbent bond. It is low where closed shells touch, and higher where electrons are shared. Its place divides the distance into two radii.

| Pair | Distance (Å) | In the cell | Least density (e/Å³) | First radius (Å) | Second radius (Å) |
| --- | --- | --- | --- | --- | --- |
| Zn4–Au1 | 2.566 | 2 | 0.354 | 1.15 | 1.41 |
| Zn3–Au13 | 2.573 | 2 | 0.356 | 1.16 | 1.42 |
| Zn5–Au2 | 2.580 | 2 | 0.347 | 1.16 | 1.42 |
| Zn7–Au12 | 2.586 | 2 | 0.354 | 1.16 | 1.42 |
| Zn7–Au14 | 2.594 | 2 | 0.341 | 1.17 | 1.43 |
| Zn3–Au8 | 2.595 | 2 | 0.337 | 1.17 | 1.43 |
| Zn5–Au3 | 2.595 | 2 | 0.341 | 1.17 | 1.43 |
| Zn9–Au12 | 2.601 | 2 | 0.342 | 1.17 | 1.43 |
| Zn5–Au9 | 2.605 | 2 | 0.332 | 1.17 | 1.43 |
| Zn7–Au13 | 2.611 | 2 | 0.340 | 1.17 | 1.44 |
| Zn5–Au7 | 2.613 | 2 | 0.339 | 1.18 | 1.44 |
| Zn9–Au13 | 2.614 | 2 | 0.333 | 1.18 | 1.44 |
| Zn2–Au10 | 2.616 | 2 | 0.331 | 1.18 | 1.44 |
| Zn8–Au4 | 2.617 | 2 | 0.332 | 1.18 | 1.44 |
| Zn3–Au3 | 2.618 | 2 | 0.332 | 1.18 | 1.44 |
| Zn3–Au11 | 2.620 | 2 | 0.323 | 1.18 | 1.44 |
| Zn9–Au14 | 2.623 | 2 | 0.328 | 1.18 | 1.44 |
| Zn7–Au15 | 2.625 | 2 | 0.329 | 1.18 | 1.44 |
| Zn8–Au15 | 2.634 | 2 | 0.321 | 1.19 | 1.45 |
| Zn5–Au6 | 2.635 | 2 | 0.321 | 1.19 | 1.45 |
| Zn3–Au5 | 2.636 | 2 | 0.321 | 1.19 | 1.45 |
| Zn9–Au15 | 2.644 | 2 | 0.325 | 1.19 | 1.45 |
| Zn2–Au8 | 2.653 | 2 | 0.312 | 1.19 | 1.46 |
| Zn4–Au10 | 2.653 | 2 | 0.317 | 1.19 | 1.46 |
| Zn2–Au5 | 2.656 | 2 | 0.310 | 1.20 | 1.46 |
| Zn2–Au4 | 2.658 | 2 | 0.316 | 1.20 | 1.46 |
| Zn6–Au6 | 2.659 | 2 | 0.316 | 1.20 | 1.46 |
| Zn8–Au14 | 2.659 | 2 | 0.310 | 1.20 | 1.46 |
| Zn2–Au2 | 2.663 | 2 | 0.302 | 1.20 | 1.46 |
| Zn1–Au5 | 2.668 | 2 | 0.309 | 1.20 | 1.47 |
| Zn4–Au9 | 2.671 | 2 | 0.302 | 1.20 | 1.47 |
| Zn6–Au3 | 2.675 | 2 | 0.298 | 1.20 | 1.47 |
| Zn8–Au12 | 2.675 | 2 | 0.304 | 1.20 | 1.47 |
| Zn4–Au1 | 2.678 | 2 | 0.290 | 1.21 | 1.47 |
| Zn4–Au7 | 2.678 | 2 | 0.292 | 1.21 | 1.47 |
| Zn1–Au3 | 2.681 | 2 | 0.296 | 1.21 | 1.47 |
| Zn1–Au13 | 2.686 | 2 | 0.296 | 1.21 | 1.48 |
| Zn1–Au8 | 2.691 | 2 | 0.292 | 1.21 | 1.48 |
| Zn4–Au6 | 2.693 | 2 | 0.287 | 1.21 | 1.48 |
| Zn6–Au7 | 2.696 | 2 | 0.290 | 1.21 | 1.48 |
| Zn6–Au9 | 2.698 | 2 | 0.289 | 1.21 | 1.48 |
| Zn8–Au11 | 2.707 | 2 | 0.281 | 1.22 | 1.49 |
| Zn8–Au11 | 2.751 | 2 | 0.262 | 1.24 | 1.51 |
| Zn1–Au4 | 2.758 | 2 | 0.260 | 1.21 | 1.54 |
| Zn4–Au1 | 2.778 | 2 | 0.246 | 1.25 | 1.53 |
| Zn1–Au15 | 2.781 | 2 | 0.256 | 1.25 | 1.53 |
| Zn2–Au2 | 2.789 | 2 | 0.247 | 1.26 | 1.53 |
| Zn6–Au5 | 2.801 | 2 | 0.251 | 1.26 | 1.54 |
| Zn6–Au10 | 2.826 | 2 | 0.237 | 1.24 | 1.58 |
| Zn9–Au12 | 2.850 | 2 | 0.225 | 1.28 | 1.57 |
| Zn7–Au14 | 2.943 | 2 | 0.200 | 1.32 | 1.62 |
| Zn5–Au5 | 2.955 | 2 | 0.194 | 1.33 | 1.63 |
| Zn9–Au14 | 2.988 | 2 | 0.190 | 1.34 | 1.64 |
| Zn3–Au15 | 2.998 | 2 | 0.183 | 1.35 | 1.65 |
| Zn3–Au4 | 3.033 | 2 | 0.173 | 1.36 | 1.67 |
| Zn7–Au12 | 3.034 | 2 | 0.178 | 1.37 | 1.67 |
| Zn5–Au10 | 3.077 | 2 | 0.166 | 1.42 | 1.66 |
| Au10–Au2 | 2.748 | 2 | 0.368 | 1.37 | 1.37 |
| Au11–Au4 | 2.748 | 2 | 0.370 | 1.37 | 1.37 |
| Au11–Au12 | 2.784 | 2 | 0.349 | 1.39 | 1.39 |
| Au11–Au15 | 2.784 | 2 | 0.348 | 1.39 | 1.39 |
| Au2–Au4 | 2.790 | 2 | 0.346 | 1.40 | 1.40 |
| Au1–Au7 | 2.795 | 2 | 0.337 | 1.40 | 1.40 |
| Au2–Au8 | 2.799 | 2 | 0.342 | 1.40 | 1.40 |
| Au4–Au8 | 2.800 | 2 | 0.337 | 1.40 | 1.40 |
| Au12–Au14 | 2.806 | 2 | 0.339 | 1.40 | 1.40 |
| Au2–Au5 | 2.809 | 2 | 0.334 | 1.40 | 1.40 |
| Au10–Au9 | 2.822 | 2 | 0.324 | 1.41 | 1.41 |
| Au1–Au9 | 2.828 | 2 | 0.322 | 1.41 | 1.41 |
| Au13–Au15 | 2.840 | 2 | 0.318 | 1.42 | 1.42 |
| Au12–Au14 | 2.841 | 2 | 0.320 | 1.42 | 1.42 |
| Au11–Au14 | 2.843 | 2 | 0.317 | 1.42 | 1.42 |
| Au1–Au10 | 2.844 | 2 | 0.314 | 1.42 | 1.42 |
| Au1–Au6 | 2.847 | 2 | 0.312 | 1.42 | 1.42 |
| Au3–Au5 | 2.864 | 2 | 0.304 | 1.43 | 1.43 |
| Au13–Au15 | 2.954 | 2 | 0.264 | 1.48 | 1.48 |
| Au6–Au7 | 2.970 | 2 | 0.250 | 1.49 | 1.49 |
| Au6–Au7 | 2.977 | 2 | 0.248 | 1.49 | 1.49 |
| Au3–Au5 | 2.990 | 2 | 0.247 | 1.50 | 1.50 |
| Au3–Au8 | 2.996 | 2 | 0.246 | 1.50 | 1.50 |
| Au4–Au8 | 2.998 | 2 | 0.241 | 1.50 | 1.50 |
| Au10–Au9 | 3.022 | 2 | 0.231 | 1.51 | 1.51 |
| Au7–Au9 | 3.045 | 2 | 0.229 | 1.52 | 1.52 |
| Au1–Au6 | 3.100 | 2 | 0.201 | 1.55 | 1.55 |
| Au3–Au6 | 3.188 | 2 | 0.188 | 1.59 | 1.59 |
| Au1–Au7 | 3.192 | 2 | 0.175 | 1.60 | 1.60 |
| Au11–Au13 | 3.199 | 2 | 0.172 | 1.60 | 1.60 |
| Au11–Au8 | 3.238 | 2 | 0.163 | 1.62 | 1.62 |
| Zn2–Zn6 | 2.617 | 2 | 0.231 | 1.31 | 1.31 |
| Zn7–Zn9 | 2.639 | 2 | 0.222 | 1.32 | 1.32 |
| Zn1–Zn8 | 2.680 | 2 | 0.211 | 1.34 | 1.34 |
| Zn1–Zn3 | 2.680 | 2 | 0.218 | 1.34 | 1.34 |
| Zn7–Zn9 | 2.682 | 2 | 0.222 | 1.34 | 1.34 |
| Zn5–Zn6 | 2.720 | 2 | 0.205 | 1.36 | 1.36 |
| Zn5–Zn6 | 2.729 | 2 | 0.201 | 1.36 | 1.36 |
| Zn7–Zn9 | 2.768 | 2 | 0.201 | 1.38 | 1.38 |
| Zn1–Zn3 | 2.771 | 2 | 0.193 | 1.39 | 1.39 |
| Ba1–Au10 | 3.268 | 2 | 0.144 | 1.60 | 1.67 |
| Ba3–Au2 | 3.310 | 2 | 0.133 | 1.62 | 1.69 |
| Ba4–Au14 | 3.311 | 2 | 0.136 | 1.62 | 1.69 |
| Ba2–Au4 | 3.317 | 2 | 0.131 | 1.63 | 1.69 |
| Ba3–Au15 | 3.324 | 2 | 0.131 | 1.63 | 1.70 |
| Ba2–Au1 | 3.358 | 2 | 0.123 | 1.65 | 1.71 |
| Ba3–Au12 | 3.367 | 2 | 0.121 | 1.65 | 1.72 |
| Ba2–Au5 | 3.382 | 2 | 0.118 | 1.66 | 1.72 |
| Ba4–Au11 | 3.396 | 2 | 0.115 | 1.66 | 1.73 |
| Ba2–Au2 | 3.419 | 2 | 0.111 | 1.68 | 1.74 |
| Ba1–Au6 | 3.440 | 2 | 0.105 | 1.69 | 1.75 |
| Ba3–Au11 | 3.443 | 2 | 0.106 | 1.69 | 1.76 |
| Ba1–Au9 | 3.455 | 2 | 0.107 | 1.69 | 1.76 |
| Ba2–Au7 | 3.470 | 2 | 0.101 | 1.70 | 1.77 |
| Ba2–Au6 | 3.483 | 2 | 0.103 | 1.71 | 1.78 |
| Ba2–Au8 | 3.489 | 2 | 0.101 | 1.71 | 1.78 |
| Ba3–Au8 | 3.491 | 2 | 0.101 | 1.71 | 1.78 |
| Ba1–Au1 | 3.505 | 2 | 0.098 | 1.72 | 1.79 |
| Ba2–Au9 | 3.505 | 2 | 0.097 | 1.72 | 1.79 |
| Ba1–Au7 | 3.537 | 2 | 0.091 | 1.73 | 1.80 |
| Ba1–Au7 | 3.542 | 2 | 0.095 | 1.74 | 1.81 |
| Ba3–Au13 | 3.545 | 2 | 0.097 | 1.70 | 1.84 |
| Ba2–Au3 | 3.571 | 2 | 0.088 | 1.71 | 1.86 |
| Ba2–Au3 | 3.573 | 2 | 0.092 | 1.72 | 1.86 |
| Ba1–Au9 | 3.575 | 2 | 0.089 | 1.75 | 1.82 |
| Ba3–Au13 | 3.634 | 2 | 0.082 | 1.74 | 1.89 |
| Ba2–Au6 | 3.644 | 2 | 0.079 | 1.75 | 1.89 |
| Ba4–Au13 | 3.651 | 2 | 0.077 | 1.75 | 1.90 |
| Ba3–Au3 | 3.653 | 2 | 0.077 | 1.75 | 1.90 |
| Ba2–Au10 | 3.664 | 2 | 0.075 | 1.76 | 1.91 |
| Ba4–Au12 | 3.671 | 2 | 0.079 | 1.76 | 1.91 |
| Ba3–Au14 | 3.679 | 2 | 0.077 | 1.77 | 1.91 |
| Ba2–Au8 | 3.693 | 2 | 0.076 | 1.77 | 1.92 |
| Ba3–Au4 | 3.702 | 2 | 0.073 | 1.78 | 1.93 |
| Ba3–Au5 | 3.707 | 2 | 0.074 | 1.78 | 1.93 |
| Ba4–Au15 | 3.751 | 2 | 0.071 | 1.80 | 1.95 |
| Ba2–Au10 | 3.755 | 2 | 0.070 | 1.80 | 1.95 |
| Ba3–Au4 | 3.800 | 2 | 0.067 | 1.82 | 1.98 |
| Ba4–Au12 | 3.859 | 2 | 0.065 | 1.81 | 2.05 |
| Ba3–Au5 | 3.875 | 2 | 0.060 | 1.86 | 2.02 |
| Ba3–Au14 | 3.936 | 2 | 0.058 | 1.85 | 2.09 |
| Ba4–Au15 | 3.964 | 2 | 0.054 | 1.86 | 2.10 |
| Ba3–Zn2 | 3.412 | 2 | 0.080 | 1.77 | 1.64 |
| Ba2–Zn4 | 3.458 | 2 | 0.075 | 1.80 | 1.66 |
| Ba4–Zn8 | 3.458 | 2 | 0.077 | 1.80 | 1.66 |
| Ba1–Zn4 | 3.475 | 2 | 0.076 | 1.81 | 1.67 |
| Ba2–Zn2 | 3.480 | 2 | 0.074 | 1.81 | 1.67 |
| Ba3–Zn8 | 3.506 | 2 | 0.071 | 1.79 | 1.72 |
| Ba4–Zn9 | 3.539 | 2 | 0.070 | 1.80 | 1.73 |
| Ba2–Zn6 | 3.540 | 2 | 0.073 | 1.81 | 1.73 |
| Ba4–Zn7 | 3.547 | 2 | 0.069 | 1.81 | 1.74 |
| Ba2–Zn5 | 3.551 | 2 | 0.071 | 1.81 | 1.74 |
| Ba3–Zn3 | 3.561 | 2 | 0.069 | 1.82 | 1.74 |
| Ba3–Zn1 | 3.572 | 2 | 0.069 | 1.82 | 1.75 |
| Ba3–Zn7 | 3.584 | 2 | 0.071 | 1.83 | 1.76 |
| Ba1–Zn6 | 3.593 | 2 | 0.069 | 1.83 | 1.76 |
| Ba1–Zn5 | 3.609 | 2 | 0.069 | 1.84 | 1.77 |
| Ba3–Zn9 | 3.614 | 2 | 0.067 | 1.84 | 1.77 |
| Ba2–Zn3 | 3.695 | 2 | 0.065 | 1.85 | 1.85 |
| Ba2–Zn1 | 3.735 | 2 | 0.061 | 1.87 | 1.87 |

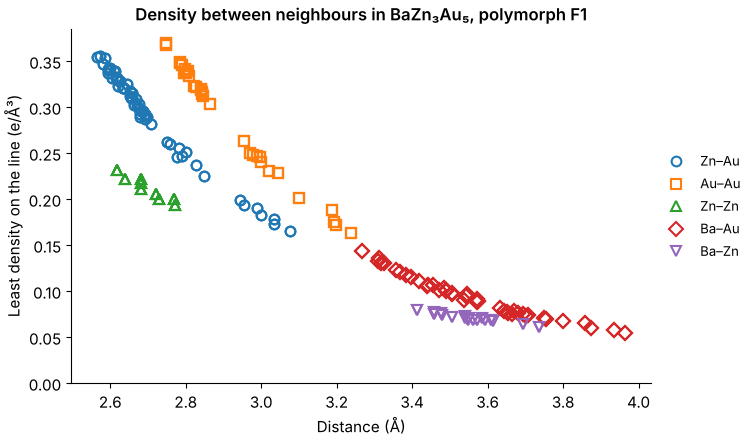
The least electron density on the straight line between each pair of neighbours, against their distance.

This is the density in e/Å³ along the densest contact of each pair of elements, against the share of the way from the first atom to the second.

| Share | Zn–Au, 2.57 Å | Au–Au, 2.75 Å | Zn–Zn, 2.62 Å | Ba–Au, 3.27 Å | Ba–Zn, 3.41 Å |
| --- | --- | --- | --- | --- | --- |
| 0.15 | 21.3 | 22.3 | 20.1 | 11.5 | 9.35 |
| 0.20 | 6.83 | 9.42 | 6.32 | 3.16 | 2.72 |
| 0.25 | 2.33 | 4.19 | 2.14 | 1.6 | 1.41 |
| 0.30 | 0.979 | 1.92 | 0.889 | 0.897 | 0.756 |
| 0.35 | 0.541 | 0.969 | 0.471 | 0.478 | 0.381 |
| 0.40 | 0.393 | 0.571 | 0.313 | 0.26 | 0.192 |
| 0.45 | 0.356 | 0.411 | 0.249 | 0.165 | 0.11 |
| 0.50 | 0.389 | 0.37 | 0.231 | 0.144 | 0.0819 |
| 0.55 | 0.501 | 0.414 | 0.247 | 0.178 | 0.0841 |
| 0.60 | 0.757 | 0.579 | 0.31 | 0.269 | 0.108 |
| 0.65 | 1.32 | 0.982 | 0.467 | 0.469 | 0.16 |
| 0.70 | 2.58 | 1.94 | 0.885 | 0.932 | 0.278 |
| 0.75 | 5.43 | 4.22 | 2.14 | 2.1 | 0.594 |
| 0.80 | 11.5 | 9.46 | 6.32 | 5.21 | 1.75 |
| 0.85 | 27.9 | 22.3 | 20.1 | 13.3 | 7.03 |

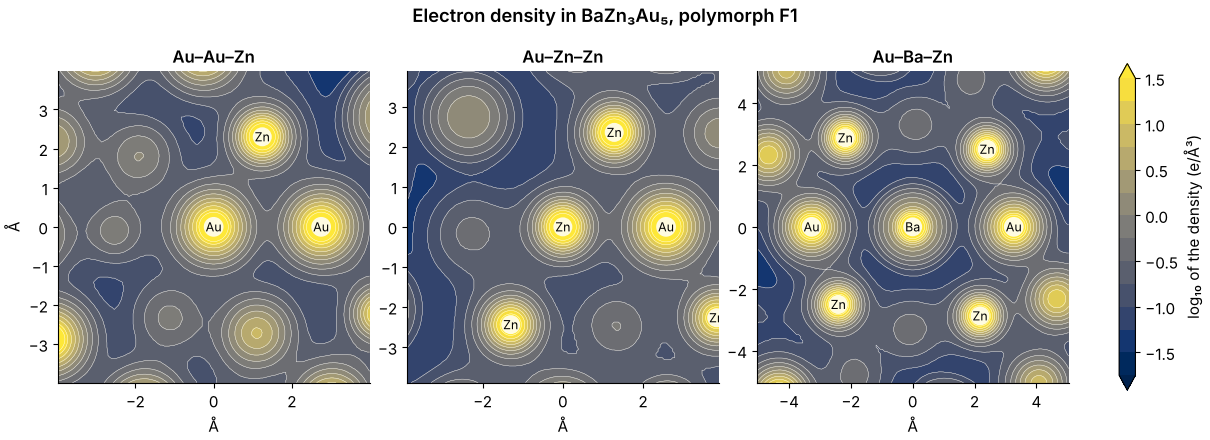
The density of all electrons in planes through Au–Au–Zn, Au–Zn–Zn and Au–Ba–Zn, with contours a quarter of a decade apart. Atoms within 0.35 Å of a plane are labelled.

The electron localisation function, ELF, is near 1 where electrons pair, 0.5 in a uniform gas, and near 0 between closed shells. It was found from the smooth valence orbitals on a grid of 36×48×144 points, so it is only qualitative near a nucleus, and means nothing inside the cores. These are its values along the same lines.

| Share | Zn–Au | Au–Au | Zn–Zn | Ba–Au | Ba–Zn |
| --- | --- | --- | --- | --- | --- |
| 0.25 | 0.14 | 0.55 | 0.15 | 0.90 | 0.90 |
| 0.30 | 0.21 | 0.45 | 0.21 | 0.86 | 0.85 |
| 0.35 | 0.21 | 0.34 | 0.21 | 0.70 | 0.68 |
| 0.40 | 0.21 | 0.27 | 0.20 | 0.34 | 0.33 |
| 0.45 | 0.26 | 0.25 | 0.24 | 0.12 | 0.09 |
| 0.50 | 0.31 | 0.25 | 0.27 | 0.09 | 0.05 |
| 0.55 | 0.31 | 0.25 | 0.23 | 0.19 | 0.09 |
| 0.60 | 0.33 | 0.28 | 0.19 | 0.32 | 0.16 |
| 0.65 | 0.40 | 0.35 | 0.20 | 0.38 | 0.19 |
| 0.70 | 0.49 | 0.46 | 0.20 | 0.43 | 0.18 |
| 0.75 | 0.58 | 0.56 | 0.14 | 0.51 | 0.21 |

| Pair | Mean ELF where the density is least |
| --- | --- |
| Zn–Au | 0.25 |
| Au–Au | 0.22 |
| Zn–Zn | 0.27 |
| Ba–Au | 0.07 |
| Ba–Zn | 0.06 |

Its maxima above 0.6 that lie over 0.45 Å from every nucleus mark bonding pairs, lone pairs, or the closed outer shell of an anion or a cation. One this close to a heavy atom can lie inside its core. In a void with almost no density the function is unreliable. This is the highest beside each site.

| Nearest site | ELF | Fractional position | Distance (Å) | Next nearest | Its distance (Å) |
| --- | --- | --- | --- | --- | --- |
| Ba3 | 0.91 | 0.833 0.042 0.333 | 0.80 | Au14 | 3.06 |
| Ba2 | 0.91 | 0.361 0.562 0.840 | 0.81 | Au2 | 2.87 |
| Ba4 | 0.90 | 0.639 0.500 0.486 | 0.83 | Au11 | 2.88 |
| Ba1 | 0.90 | 0.861 0.042 0.000 | 0.81 | Au7 | 2.80 |
| Au8 | 0.63 | 0.000 0.438 0.243 | 0.50 | Zn3 | 2.41 |
| Au9 | 0.63 | 0.500 0.062 0.076 | 0.52 | Zn5 | 2.36 |
| Au14 | 0.63 | 0.583 0.833 0.562 | 0.49 | Au12 | 2.33 |
| Au11 | 0.63 | 0.278 0.542 0.625 | 0.49 | Zn3 | 2.34 |
| Au3 | 0.63 | 0.083 0.229 0.785 | 0.50 | Zn5 | 2.37 |
| Au12 | 0.63 | 0.917 0.812 0.549 | 0.50 | Au14 | 2.32 |
| Au7 | 0.63 | 0.500 0.771 0.028 | 0.52 | Zn4 | 2.39 |
| Au5 | 0.63 | 0.389 0.833 0.229 | 0.49 | Au3 | 2.39 |
| Au4 | 0.63 | 0.389 0.333 0.278 | 0.51 | Au8 | 2.30 |
| Au2 | 0.63 | 0.278 0.875 0.812 | 0.48 | Zn5 | 2.36 |
| Au1 | 0.63 | 0.750 0.396 0.014 | 0.51 | Zn4 | 2.23 |
| Au13 | 0.63 | 0.583 0.250 0.618 | 0.50 | Au15 | 2.34 |
| Au10 | 0.63 | 0.000 0.250 0.132 | 0.52 | Zn2 | 2.47 |
| Au6 | 0.63 | 0.944 0.667 0.069 | 0.52 | Au7 | 2.49 |
| Au15 | 0.63 | 0.111 0.667 0.396 | 0.52 | Au13 | 2.35 |

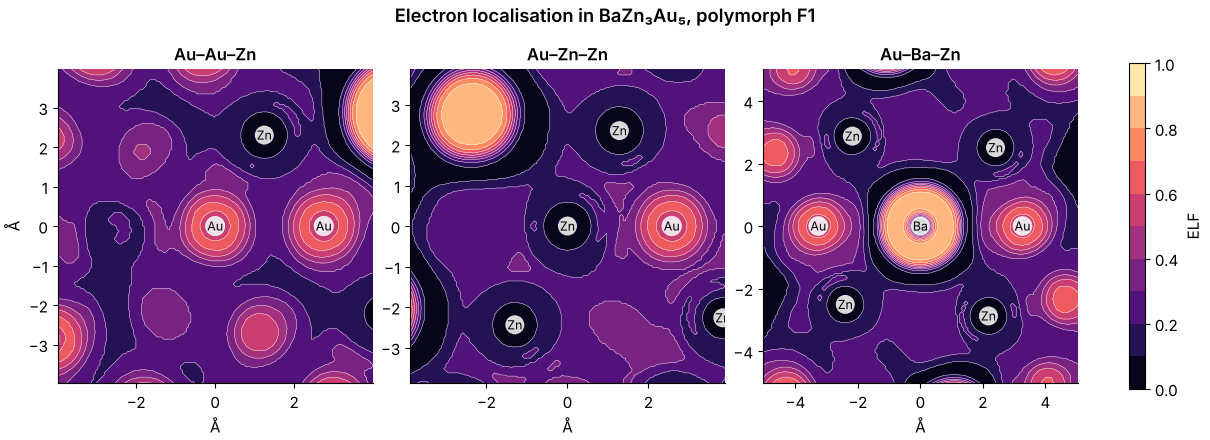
The electron localisation function of the valence electrons in planes through Au–Au–Zn, Au–Zn–Zn and Au–Ba–Zn. Atoms within 0.35 Å of a plane are labelled, and values inside their cores mean nothing. Any specks or ragged edges where the density is low are numerical noise.

VASP averages an electron's electrostatic energy in the smooth density over a small sphere round each nucleus. Between atoms of one element, a lower energy tends to bind the core electrons more tightly. It isn't a core level, which also feels exchange and correlation, and the true shape of the atom's own shells inside its sphere. So calculated core levels can split by more or less. These are VASP's values in eV, with the atoms in order of atomic number.

```
 average (electrostatic) potential at core
       1 -67.4463       2 -67.4961       3 -67.4356       4 -67.4597       5 -67.4907
       6 -67.5127       7 -67.4907       8 -67.4597       9 -67.4356      10 -67.4463
      11 -67.5127      12 -67.4961      13 -67.4698      14 -67.4032      15 -67.4032
      16 -67.4698      17 -67.4773      18 -67.4773      19 -85.9149      20 -86.0515
      21 -86.2223      22 -86.0515      23 -86.2223      24 -86.3290      25 -93.3990
      26 -93.4278      27 -93.4016      28 -93.4035      29 -93.4737      30 -93.3264
      31 -93.3291      32 -93.2911      33 -93.3091      34 -93.4063      35 -93.3990
      36 -93.4278      37 -93.4063      38 -93.3291      39 -93.3091      40 -93.2911
      41 -93.4035      42 -93.3264      43 -93.4737      44 -93.4016      45 -93.3431
      46 -93.3431      47 -93.5172      48 -93.4017      49 -93.4745      50 -93.4930
      51 -93.4017      52 -93.4930      53 -93.4745      54 -93.5172
```

| Site | Energy at the core (eV) | Below the element's mean (eV) | Madelung potential of the Bader charges (V) |
| --- | --- | --- | --- |
| Ba1 | -85.915 | -0.22 | -9.17 |
| Ba2 | -86.052 | -0.08 | -9.00 |
| Ba3 | -86.222 | +0.09 | -8.55 |
| Ba4 | -86.329 | +0.20 | -8.21 |
| Zn1 | -67.446 | -0.02 | -3.96 |
| Zn2 | -67.496 | +0.03 | -4.56 |
| Zn3 | -67.436 | -0.03 | -4.68 |
| Zn4 | -67.460 | -0.01 | -6.38 |
| Zn5 | -67.491 | +0.02 | -4.59 |
| Zn6 | -67.513 | +0.05 | -3.57 |
| Zn7 | -67.470 | 0.00 | -3.02 |
| Zn8 | -67.403 | -0.06 | -4.67 |
| Zn9 | -67.477 | +0.01 | -3.15 |
| Au1 | -93.399 | 0.00 | +1.61 |
| Au2 | -93.428 | +0.03 | +2.60 |
| Au3 | -93.402 | 0.00 | +4.67 |
| Au4 | -93.403 | 0.00 | +3.55 |
| Au5 | -93.474 | +0.07 | +5.00 |
| Au6 | -93.326 | -0.07 | +3.59 |
| Au7 | -93.329 | -0.07 | +3.21 |
| Au8 | -93.291 | -0.11 | +3.33 |
| Au9 | -93.309 | -0.09 | +3.30 |
| Au10 | -93.406 | +0.01 | +3.36 |
| Au11 | -93.343 | -0.06 | +2.30 |
| Au12 | -93.517 | +0.12 | +5.10 |
| Au13 | -93.402 | 0.00 | +5.18 |
| Au14 | -93.475 | +0.07 | +4.83 |
| Au15 | -93.493 | +0.09 | +5.17 |

The Madelung potentials are Ewald sums over point charges at the other nuclei. A higher one binds electrons more tightly, but it leaves out the atom's own charge and the shapes of its neighbours, so it need not follow small shifts. Their energy, E = ½ Σ qV, is -1.57 eV per atom with the Bader charges.

## Vibrations at the zone centre, in DFT: polymorph F1 of BaZn3Au5

The state of this polymorph that was run is F3-1.

### The relaxed cell

Frequencies are curvatures of the energy at its minimum, and a low one moves a lot with a small error in the structure. So the cell and the atoms were relaxed again with the settings that give the forces: r²SCAN+rVV10 in our DFT code, with projector-augmented waves up to 500 eV and a mesh of 7×5×2 k-points through Γ. All the runs here are without spin polarisation or spin–orbit coupling, so what follows holds for the unpolarised crystal only. Our DFT code's steps follow, between which the energy can also shift slightly as the basis follows the cell. The aim was forces under 0.004 eV/Å and stresses under 0.01 GPa.

| Step | Energy above the lowest (meV/atom) | Largest force component (eV/Å) | Pressure (GPa) |
| --- | --- | --- | --- |
| 1 | 0.350 | 0.0515 | -0.365 |
| 2 | 0.133 | 0.0375 | 0.319 |
| 3 | 0.045 | 0.0208 | 0.053 |
| 4 | 0.006 | 0.0077 | 0.002 |
| 5 | 0.000 | 0.0038 | 0.000 |
| 6 | 0.021 | 0.0038 | -0.001 |

The volume went from 19.598 to 19.533 Å³ per atom. The total energy at rest is -9082.4487 eV per atom, which compares only with runs of the same build and settings. The space group is P-1 and the point group -1. The primitive cell that it returned, averaged over that symmetry, has these vectors, as rows in Å. They fix the Cartesian axes x, y and z of every tensor below:

```
 5.4366  -0.0224   0.0031
 0.3249   8.0555  -0.0018
 0.1831  -0.0100  24.0806
```

| Atom | Fractional coordinates in the primitive cell |
| --- | --- |
| Zn1 | 0.75495 0.38280 0.70119 |
| Zn2 | 0.75084 0.87312 0.79253 |
| Zn3 | 0.26513 0.37491 0.70404 |
| Zn4 | 0.75871 0.62457 0.96263 |
| Zn5 | 0.25259 0.11582 0.86745 |
| Zn6 | 0.75602 0.10971 0.86632 |
| Zn7 | 0.74741 0.88418 0.13255 |
| Zn8 | 0.24129 0.37543 0.03737 |
| Zn9 | 0.73487 0.62509 0.29596 |
| Zn10 | 0.24505 0.61720 0.29881 |
| Zn11 | 0.24398 0.89029 0.13368 |
| Zn12 | 0.24916 0.12688 0.20747 |
| Zn13 | 0.74974 0.88185 0.46096 |
| Zn14 | 0.24025 0.38089 0.37679 |
| Zn15 | 0.75975 0.61911 0.62321 |
| Zn16 | 0.25026 0.11815 0.53904 |
| Zn17 | 0.24350 0.89113 0.46041 |
| Zn18 | 0.75650 0.10887 0.53959 |
| Ba1 | 0.00000 0.00000 0.00000 |
| Ba2 | 0.49380 0.51022 0.83934 |
| Ba3 | 0.97578 0.01817 0.32922 |
| Ba4 | 0.50620 0.48978 0.16066 |
| Ba5 | 0.02422 0.98183 0.67078 |
| Ba6 | 0.50000 0.50000 0.50000 |
| Au1 | 0.25335 0.60807 0.96466 |
| Au2 | 0.25906 0.88467 0.79311 |
| Au3 | 0.01181 0.26402 0.78819 |
| Au4 | 0.53024 0.69458 0.71603 |
| Au5 | 0.53051 0.15883 0.76291 |
| Au6 | 0.98341 0.34939 0.91852 |
| Au7 | 0.48815 0.24002 0.95085 |
| Au8 | 0.01207 0.61656 0.75002 |
| Au9 | 0.49801 0.87714 0.91741 |
| Au10 | 0.98482 0.79192 0.88364 |
| Au11 | 0.74665 0.39193 0.03534 |
| Au12 | 0.74094 0.11533 0.20689 |
| Au13 | 0.01518 0.20808 0.11636 |
| Au14 | 0.51185 0.75998 0.04915 |
| Au15 | 0.50199 0.12286 0.08259 |
| Au16 | 0.98793 0.38344 0.24998 |
| Au17 | 0.46976 0.30542 0.28397 |
| Au18 | 0.01659 0.65061 0.08148 |
| Au19 | 0.46949 0.84117 0.23709 |
| Au20 | 0.98819 0.73598 0.21181 |
| Au21 | 0.74380 0.39695 0.37350 |
| Au22 | 0.25620 0.60305 0.62650 |
| Au23 | 0.99706 0.21062 0.45351 |
| Au24 | 0.50281 0.76026 0.37866 |
| Au25 | 0.49796 0.14491 0.43105 |
| Au26 | 0.98352 0.33196 0.59839 |
| Au27 | 0.49719 0.23974 0.62134 |
| Au28 | 0.01648 0.66804 0.40161 |
| Au29 | 0.50204 0.85509 0.56895 |
| Au30 | 0.00294 0.78938 0.54649 |

On the 7×5×2 k-mesh, r²SCAN+rVV10 gives this structure no gap. The levels are filled as a metal's, with a Gaussian smearing of 0.1 eV, and the frequencies can depend on both that width and the mesh. The response to an electric field wasn't calculated, as that is done here only for gaps above 0.3 eV.

### Displaced cells and force constants

Each atom that symmetry doesn't relate to an earlier one was moved by 0.015 Å, in as many directions as its site's symmetry needs, and in both senses unless symmetry turns one into the other. That takes 162 cells, where there would be 324 without symmetry. Our DFT code returned these energies in eV (at zero smearing) and forces along x, y and z in eV/Å, with the shifts in Å:

```
at rest; energy -490452.227334
Zn1 -0.00194 -0.00048 0.00072
Zn2 0.00062 -0.00128 0.00011
Zn3 0.00175 0.00296 0.00039
Zn4 -0.00217 -0.00052 -0.00123
Zn5 -0.00111 -0.00078 -0.00055
Zn6 0.00110 -0.00128 -0.00048
Zn7 0.00111 0.00078 0.00055
Zn8 0.00217 0.00052 0.00123
Zn9 -0.00175 -0.00296 -0.00039
Zn10 0.00194 0.00048 -0.00072
Zn11 -0.00110 0.00128 0.00048
Zn12 -0.00062 0.00128 -0.00011
Zn13 0.00230 -0.00117 0.00030
Zn14 0.00098 -0.00020 -0.00079
Zn15 -0.00098 0.00020 0.00079
Zn16 -0.00230 0.00117 -0.00030
Zn17 -0.00385 0.00248 0.00009
Zn18 0.00385 -0.00248 -0.00009
Ba1 0.00000 0.00000 0.00000
Ba2 0.00172 -0.00026 0.00124
Ba3 0.00248 -0.00046 0.00245
Ba4 -0.00172 0.00026 -0.00124
Ba5 -0.00248 0.00046 -0.00245
Ba6 0.00000 0.00000 0.00000
Au1 0.00186 0.00022 -0.00143
Au2 -0.00093 0.00102 0.00068
Au3 0.00179 0.00042 0.00171
Au4 0.00030 0.00077 -0.00113
Au5 0.00029 0.00211 0.00021
Au6 -0.00021 0.00076 0.00102
Au7 -0.00191 0.00063 0.00114
Au8 0.00016 0.00151 -0.00198
Au9 0.00012 -0.00139 -0.00121
Au10 0.00053 0.00004 -0.00086
Au11 -0.00186 -0.00022 0.00143
Au12 0.00093 -0.00102 -0.00068
Au13 -0.00053 -0.00004 0.00086
Au14 0.00191 -0.00063 -0.00114
Au15 -0.00012 0.00139 0.00121
Au16 -0.00016 -0.00151 0.00198
Au17 -0.00030 -0.00077 0.00113
Au18 0.00021 -0.00076 -0.00102
Au19 -0.00029 -0.00211 -0.00021
Au20 -0.00179 -0.00042 -0.00171
Au21 -0.00213 0.00272 -0.00003
Au22 0.00213 -0.00272 0.00003
Au23 -0.00176 -0.00044 -0.00059
Au24 0.00211 0.00142 -0.00128
Au25 -0.00035 0.00110 0.00218
Au26 -0.00047 -0.00384 -0.00049
Au27 -0.00211 -0.00142 0.00128
Au28 0.00047 0.00384 0.00049
Au29 0.00035 -0.00110 -0.00218
Au30 0.00176 0.00044 0.00059

Zn1 moved by 0.01500 -0.00006 0.00001; energy -490452.226722
Zn1 -0.07882 -0.01374 -0.01225
Zn2 0.00065 -0.00156 0.00054
Zn3 0.04062 -0.00043 -0.00274
Zn4 -0.00198 -0.00051 -0.00129
Zn5 -0.00045 -0.00099 -0.00016
Zn6 0.00102 -0.00100 -0.00082
Zn7 0.00111 0.00082 0.00056
Zn8 0.00210 0.00052 0.00114
Zn9 -0.00176 -0.00302 -0.00033
Zn10 0.00196 0.00048 -0.00073
Zn11 -0.00111 0.00127 0.00042
Zn12 -0.00050 0.00136 -0.00007
Zn13 0.00228 -0.00078 -0.00006
Zn14 0.00109 -0.00029 -0.00079
Zn15 -0.00454 0.00131 0.00088
Zn16 -0.00177 0.00159 0.00009
Zn17 -0.00387 0.00277 -0.00005
Zn18 0.00394 -0.00209 -0.00023
Ba1 -0.00007 -0.00002 0.00035
Ba2 0.00259 -0.00074 -0.00067
Ba3 0.00254 -0.00049 0.00255
Ba4 -0.00172 0.00013 -0.00135
Ba5 -0.00133 -0.00344 -0.00287
Ba6 0.00006 -0.00029 -0.00040
Au1 0.00191 0.00028 -0.00140
Au2 -0.00097 0.00064 0.00111
Au3 0.00815 -0.00851 0.01514
Au4 0.00216 -0.00396 -0.00423
Au5 0.00680 0.01352 -0.01051
Au6 -0.00022 0.00076 0.00092
Au7 -0.00175 0.00054 0.00136
Au8 0.00994 0.01884 0.00601
Au9 0.00021 -0.00148 -0.00145
Au10 0.00054 0.00012 -0.00066
Au11 -0.00177 -0.00025 0.00138
Au12 0.00082 -0.00094 -0.00063
Au13 -0.00057 -0.00009 0.00093
Au14 0.00189 -0.00070 -0.00124
Au15 -0.00009 0.00138 0.00124
Au16 -0.00019 -0.00159 0.00206
Au17 -0.00030 -0.00082 0.00112
Au18 0.00023 -0.00075 -0.00106
Au19 -0.00029 -0.00209 -0.00023
Au20 -0.00181 -0.00034 -0.00172
Au21 -0.00240 0.00271 0.00002
Au22 0.00564 -0.00234 0.00084
Au23 -0.00160 -0.00046 -0.00026
Au24 0.00206 0.00155 -0.00121
Au25 -0.00030 0.00110 0.00230
Au26 0.00148 -0.00686 -0.00583
Au27 0.00601 0.00616 0.01577
Au28 0.00045 0.00368 0.00061
Au29 0.00033 -0.00132 -0.00235
Au30 0.00163 0.00034 0.00022

Zn1 moved by -0.01500 0.00006 -0.00001; energy -490452.226789
Zn1 0.07542 0.01323 0.01305
Zn2 0.00059 -0.00102 -0.00031
Zn3 -0.03765 0.00626 0.00362
Zn4 -0.00236 -0.00052 -0.00116
Zn5 -0.00177 -0.00058 -0.00089
Zn6 0.00118 -0.00155 -0.00013
Zn7 0.00112 0.00074 0.00054
Zn8 0.00224 0.00051 0.00131
Zn9 -0.00173 -0.00290 -0.00044
Zn10 0.00192 0.00047 -0.00072
Zn11 -0.00110 0.00128 0.00053
Zn12 -0.00073 0.00121 -0.00016
Zn13 0.00232 -0.00155 0.00067
Zn14 0.00087 -0.00010 -0.00079
Zn15 0.00256 -0.00100 0.00079
Zn16 -0.00284 0.00072 -0.00074
Zn17 -0.00382 0.00219 0.00022
Zn18 0.00375 -0.00288 0.00006
Ba1 0.00008 0.00002 -0.00035
Ba2 0.00086 0.00022 0.00316
Ba3 0.00241 -0.00043 0.00236
Ba4 -0.00171 0.00040 -0.00113
Ba5 -0.00364 0.00431 -0.00204
Ba6 -0.00005 0.00030 0.00040
Au1 0.00181 0.00015 -0.00146
Au2 -0.00088 0.00142 0.00029
Au3 -0.00449 0.00911 -0.01121
Au4 -0.00153 0.00572 0.00200
Au5 -0.00629 -0.00972 0.01127
Au6 -0.00021 0.00077 0.00112
Au7 -0.00206 0.00072 0.00091
Au8 -0.00936 -0.01518 -0.00955
Au9 0.00003 -0.00130 -0.00097
Au10 0.00053 -0.00005 -0.00106
Au11 -0.00195 -0.00019 0.00147
Au12 0.00104 -0.00110 -0.00072
Au13 -0.00049 0.00001 0.00079
Au14 0.00193 -0.00055 -0.00104
Au15 -0.00015 0.00140 0.00117
Au16 -0.00013 -0.00143 0.00190
Au17 -0.00029 -0.00072 0.00114
Au18 0.00019 -0.00078 -0.00098
Au19 -0.00028 -0.00213 -0.00019
Au20 -0.00177 -0.00049 -0.00170
Au21 -0.00186 0.00273 -0.00009
Au22 -0.00139 -0.00306 -0.00079
Au23 -0.00192 -0.00043 -0.00094
Au24 0.00216 0.00128 -0.00135
Au25 -0.00040 0.00109 0.00206
Au26 -0.00243 -0.00087 0.00459
Au27 -0.01044 -0.00939 -0.01385
Au28 0.00049 0.00400 0.00036
Au29 0.00037 -0.00087 -0.00201
Au30 0.00189 0.00054 0.00097

Zn1 moved by 0.00060 0.01499 0.00000; energy -490452.226782
Zn1 -0.01860 -0.07130 0.00334
Zn2 0.00079 0.00093 0.00066
Zn3 0.00659 -0.00217 0.00191
Zn4 -0.00225 -0.00027 -0.00125
Zn5 -0.00172 -0.00053 -0.00042
Zn6 0.00143 -0.00099 -0.00103
Zn7 0.00118 0.00077 0.00054
Zn8 0.00233 0.00052 0.00146
Zn9 -0.00178 -0.00293 -0.00039
Zn10 0.00194 0.00045 -0.00060
Zn11 -0.00115 0.00140 0.00040
Zn12 -0.00061 0.00123 -0.00009
Zn13 0.00223 -0.00120 0.00022
Zn14 0.00097 -0.00010 -0.00080
Zn15 -0.00029 0.00977 -0.01353
Zn16 -0.00225 0.00116 0.00079
Zn17 -0.00367 0.00235 0.00032
Zn18 0.00423 -0.00224 0.00047
Ba1 -0.00007 -0.00001 -0.00005
Ba2 0.00101 -0.00103 0.00238
Ba3 0.00238 -0.00047 0.00251
Ba4 -0.00176 0.00023 -0.00111
Ba5 -0.00694 0.01010 -0.00035
Ba6 0.00015 0.00029 -0.00010
Au1 0.00188 0.00036 -0.00133
Au2 -0.00072 0.00020 -0.00110
Au3 -0.00505 0.00220 -0.00586
Au4 -0.00906 0.01566 0.00399
Au5 0.01172 0.01816 -0.01259
Au6 -0.00010 0.00061 0.00163
Au7 -0.00176 0.00066 0.00100
Au8 0.01659 0.01751 0.01116
Au9 0.00015 -0.00124 -0.00150
Au10 0.00093 0.00019 -0.00135
Au11 -0.00193 -0.00008 0.00162
Au12 0.00097 -0.00102 -0.00065
Au13 -0.00049 -0.00011 0.00075
Au14 0.00207 -0.00058 -0.00113
Au15 -0.00018 0.00145 0.00111
Au16 -0.00013 -0.00145 0.00196
Au17 -0.00025 -0.00089 0.00106
Au18 0.00010 -0.00085 -0.00102
Au19 -0.00023 -0.00203 -0.00020
Au20 -0.00190 -0.00038 -0.00164
Au21 -0.00209 0.00275 0.00002
Au22 0.00077 -0.00241 -0.00249
Au23 -0.00184 -0.00054 -0.00082
Au24 0.00202 0.00146 -0.00133
Au25 -0.00014 0.00113 0.00213
Au26 -0.00343 -0.00405 0.00057
Au27 0.00502 0.00433 0.01092
Au28 0.00052 0.00390 0.00041
Au29 0.00041 -0.00134 -0.00159
Au30 0.00198 0.00042 0.00098

Zn1 moved by -0.00060 -0.01499 0.00000; energy -490452.226826
Zn1 0.01514 0.06875 -0.00286
Zn2 0.00045 -0.00350 -0.00040
Zn3 -0.00311 0.00808 -0.00116
Zn4 -0.00209 -0.00076 -0.00119
Zn5 -0.00051 -0.00103 -0.00066
Zn6 0.00078 -0.00157 0.00009
Zn7 0.00105 0.00080 0.00056
Zn8 0.00201 0.00052 0.00099
Zn9 -0.00172 -0.00299 -0.00038
Zn10 0.00194 0.00050 -0.00085
Zn11 -0.00106 0.00115 0.00055
Zn12 -0.00063 0.00134 -0.00013
Zn13 0.00237 -0.00113 0.00038
Zn14 0.00099 -0.00029 -0.00078
Zn15 -0.00165 -0.00898 0.01448
Zn16 -0.00235 0.00117 -0.00139
Zn17 -0.00402 0.00262 -0.00015
Zn18 0.00346 -0.00273 -0.00065
Ba1 0.00007 0.00002 0.00006
Ba2 0.00241 0.00050 0.00013
Ba3 0.00257 -0.00044 0.00239
Ba4 -0.00167 0.00030 -0.00136
Ba5 0.00214 -0.00945 -0.00466
Ba6 -0.00015 -0.00029 0.00010
Au1 0.00183 0.00007 -0.00152
Au2 -0.00114 0.00187 0.00251
Au3 0.00872 -0.00126 0.00936
Au4 0.00901 -0.01287 -0.00607
Au5 -0.01184 -0.01467 0.01377
Au6 -0.00033 0.00092 0.00041
Au7 -0.00205 0.00059 0.00127
Au8 -0.01530 -0.01367 -0.01435
Au9 0.00009 -0.00153 -0.00092
Au10 0.00013 -0.00011 -0.00037
Au11 -0.00179 -0.00036 0.00124
Au12 0.00088 -0.00102 -0.00071
Au13 -0.00058 0.00002 0.00097
Au14 0.00175 -0.00068 -0.00114
Au15 -0.00006 0.00132 0.00131
Au16 -0.00020 -0.00157 0.00200
Au17 -0.00034 -0.00065 0.00119
Au18 0.00033 -0.00067 -0.00102
Au19 -0.00035 -0.00220 -0.00022
Au20 -0.00168 -0.00045 -0.00177
Au21 -0.00217 0.00268 -0.00009
Au22 0.00347 -0.00306 0.00256
Au23 -0.00169 -0.00035 -0.00038
Au24 0.00219 0.00137 -0.00123
Au25 -0.00056 0.00105 0.00224
Au26 0.00246 -0.00360 -0.00149
Au27 -0.00947 -0.00719 -0.00867
Au28 0.00042 0.00378 0.00057
Au29 0.00029 -0.00085 -0.00279
Au30 0.00155 0.00047 0.00021

Zn1 moved by 0.00011 -0.00001 0.01500; energy -490452.226757
Zn1 -0.01540 0.00366 -0.07491
Zn2 0.00120 -0.00152 0.00041
Zn3 0.00450 0.00441 -0.00559
Zn4 -0.00203 -0.00047 -0.00127
Zn5 -0.00037 -0.00164 0.00080
Zn6 0.00125 -0.00191 0.00090
Zn7 0.00111 0.00079 0.00053
Zn8 0.00220 0.00058 0.00113
Zn9 -0.00181 -0.00290 -0.00043
Zn10 0.00194 0.00060 -0.00064
Zn11 -0.00109 0.00128 0.00044
Zn12 -0.00058 0.00129 -0.00006
Zn13 0.00204 -0.00120 0.00054
Zn14 0.00098 0.00007 -0.00089
Zn15 -0.00177 -0.01397 0.01048
Zn16 -0.00185 0.00104 0.00088
Zn17 -0.00366 0.00230 -0.00010
Zn18 0.00413 -0.00181 0.00141
Ba1 -0.00004 -0.00011 0.00017
Ba2 -0.00096 0.00193 0.00689
Ba3 0.00239 -0.00048 0.00255
Ba4 -0.00179 0.00027 -0.00129
Ba5 -0.00316 0.00249 -0.00380
Ba6 0.00018 0.00032 0.00088
Au1 0.00189 0.00034 -0.00144
Au2 -0.00084 0.00285 0.00033
Au3 0.01608 -0.00982 0.02239
Au4 -0.00210 0.00184 -0.00169
Au5 -0.01229 -0.01192 0.00904
Au6 -0.00019 0.00080 0.00086
Au7 -0.00195 0.00053 0.00134
Au8 0.00867 0.01383 0.00357
Au9 0.00020 -0.00118 -0.00108
Au10 0.00014 0.00001 -0.00069
Au11 -0.00183 -0.00032 0.00136
Au12 0.00092 -0.00097 -0.00042
Au13 -0.00052 -0.00007 0.00083
Au14 0.00185 -0.00074 -0.00111
Au15 -0.00018 0.00136 0.00114
Au16 -0.00014 -0.00150 0.00195
Au17 -0.00018 -0.00070 0.00106
Au18 0.00032 -0.00075 -0.00101
Au19 -0.00028 -0.00208 -0.00016
Au20 -0.00179 -0.00039 -0.00161
Au21 -0.00196 0.00269 -0.00013
Au22 0.00083 -0.00507 0.00073
Au23 -0.00189 -0.00101 -0.00124
Au24 0.00227 0.00144 -0.00155
Au25 -0.00026 0.00136 0.00246
Au26 -0.00871 -0.00026 0.01288
Au27 0.01243 0.01136 0.01469
Au28 0.00024 0.00384 0.00049
Au29 0.00023 -0.00141 -0.00207
Au30 0.00166 0.00092 0.00005

Zn1 moved by -0.00011 0.00001 -0.01500; energy -490452.226769
Zn1 0.01095 -0.00337 0.07728
Zn2 0.00005 -0.00106 -0.00019
Zn3 -0.00088 0.00154 0.00638
Zn4 -0.00231 -0.00056 -0.00118
Zn5 -0.00184 0.00004 -0.00185
Zn6 0.00096 -0.00065 -0.00183
Zn7 0.00113 0.00078 0.00057
Zn8 0.00214 0.00046 0.00133
Zn9 -0.00169 -0.00302 -0.00035
Zn10 0.00194 0.00035 -0.00081
Zn11 -0.00112 0.00128 0.00051
Zn12 -0.00066 0.00128 -0.00017
Zn13 0.00257 -0.00113 0.00007
Zn14 0.00098 -0.00046 -0.00069
Zn15 -0.00016 0.01498 -0.00928
Zn16 -0.00276 0.00123 -0.00156
Zn17 -0.00403 0.00265 0.00027
Zn18 0.00356 -0.00318 -0.00161
Ba1 0.00003 0.00011 -0.00017
Ba2 0.00430 -0.00237 -0.00423
Ba3 0.00256 -0.00044 0.00235
Ba4 -0.00164 0.00025 -0.00118
Ba5 -0.00179 -0.00160 -0.00107
Ba6 -0.00017 -0.00031 -0.00090
Au1 0.00183 0.00010 -0.00142
Au2 -0.00102 -0.00081 0.00104
Au3 -0.01160 0.01006 -0.01792
Au4 0.00274 -0.00038 -0.00062
Au5 0.01242 0.01557 -0.00841
Au6 -0.00023 0.00072 0.00119
Au7 -0.00186 0.00073 0.00092
Au8 -0.00809 -0.01050 -0.00752
Au9 0.00005 -0.00160 -0.00134
Au10 0.00092 0.00008 -0.00103
Au11 -0.00189 -0.00011 0.00149
Au12 0.00094 -0.00106 -0.00093
Au13 -0.00055 -0.00001 0.00089
Au14 0.00197 -0.00051 -0.00116
Au15 -0.00006 0.00142 0.00128
Au16 -0.00018 -0.00152 0.00201
Au17 -0.00041 -0.00084 0.00120
Au18 0.00011 -0.00078 -0.00103
Au19 -0.00029 -0.00215 -0.00026
Au20 -0.00179 -0.00045 -0.00179
Au21 -0.00229 0.00275 0.00007
Au22 0.00343 -0.00038 -0.00064
Au23 -0.00164 0.00013 0.00007
Au24 0.00194 0.00139 -0.00101
Au25 -0.00044 0.00083 0.00190
Au26 0.00842 -0.00760 -0.01505
Au27 -0.01758 -0.01493 -0.01293
Au28 0.00070 0.00384 0.00049
Au29 0.00047 -0.00076 -0.00228
Au30 0.00187 -0.00003 0.00114

Zn2 moved by 0.01500 -0.00006 0.00001; energy -490452.226728
Zn1 -0.00191 -0.00032 0.00130
Zn2 -0.08040 0.01364 -0.01810
Zn3 0.00278 0.00177 0.00076
Zn4 -0.00214 -0.00084 -0.00100
Zn5 0.00032 -0.00031 -0.00152
Zn6 -0.00287 -0.00022 0.00057
Zn7 0.00117 0.00084 0.00059
Zn8 0.00211 0.00031 0.00141
Zn9 -0.00188 -0.00293 -0.00042
Zn10 0.00205 0.00048 -0.00069
Zn11 -0.00120 0.00135 0.00048
Zn12 -0.00056 0.00127 -0.00010
Zn13 0.00232 -0.00133 0.00038
Zn14 0.00106 -0.00017 -0.00082
Zn15 -0.00088 0.00010 0.00055
Zn16 -0.00221 0.00105 -0.00026
Zn17 -0.00386 0.00242 0.00014
Zn18 0.00380 -0.00259 -0.00018
Ba1 -0.00001 0.00025 0.00011
Ba2 0.00325 0.00472 -0.00138
Ba3 0.00245 -0.00051 0.00228
Ba4 -0.00171 0.00035 -0.00117
Ba5 -0.00070 0.00226 -0.00881
Ba6 0.00005 0.00006 -0.00003
Au1 0.00207 0.00023 -0.00125
Au2 0.05140 0.00674 -0.00627
Au3 0.00205 0.00073 0.00086
Au4 0.00668 0.01173 0.01172
Au5 0.00514 -0.01560 0.00539
Au6 -0.00009 0.00062 0.00107
Au7 -0.00169 0.00083 0.00105
Au8 0.00616 -0.01403 -0.01068
Au9 0.00000 -0.00052 -0.00108
Au10 0.00962 -0.00669 0.02264
Au11 -0.00198 -0.00033 0.00146
Au12 0.00084 -0.00102 -0.00062
Au13 -0.00061 -0.00009 0.00068
Au14 0.00202 -0.00064 -0.00095
Au15 -0.00008 0.00119 0.00117
Au16 -0.00015 -0.00157 0.00209
Au17 -0.00033 -0.00073 0.00103
Au18 0.00017 -0.00078 -0.00112
Au19 -0.00033 -0.00212 -0.00032
Au20 -0.00182 -0.00030 -0.00167
Au21 -0.00216 0.00274 -0.00007
Au22 0.00190 -0.00267 0.00049
Au23 -0.00178 -0.00032 -0.00070
Au24 0.00209 0.00135 -0.00135
Au25 -0.00032 0.00115 0.00231
Au26 -0.00051 -0.00367 -0.00062
Au27 -0.00200 -0.00122 0.00129
Au28 0.00044 0.00396 0.00054
Au29 0.00028 -0.00105 -0.00200
Au30 0.00197 0.00044 0.00082

Zn2 moved by -0.01500 0.00006 -0.00001; energy -490452.226716
Zn1 -0.00196 -0.00064 0.00014
Zn2 0.08252 -0.01559 0.01860
Zn3 0.00071 0.00413 -0.00002
Zn4 -0.00221 -0.00021 -0.00144
Zn5 -0.00255 -0.00122 0.00046
Zn6 0.00505 -0.00247 -0.00165
Zn7 0.00106 0.00073 0.00051
Zn8 0.00223 0.00072 0.00104
Zn9 -0.00161 -0.00300 -0.00035
Zn10 0.00182 0.00048 -0.00076
Zn11 -0.00101 0.00121 0.00047
Zn12 -0.00067 0.00130 -0.00013
Zn13 0.00228 -0.00100 0.00022
Zn14 0.00090 -0.00023 -0.00076
Zn15 -0.00107 0.00029 0.00102
Zn16 -0.00239 0.00129 -0.00034
Zn17 -0.00384 0.00255 0.00004
Zn18 0.00390 -0.00238 -0.00001
Ba1 0.00000 -0.00024 -0.00011
Ba2 0.00024 -0.00534 0.00391
Ba3 0.00250 -0.00040 0.00262
Ba4 -0.00172 0.00017 -0.00130
Ba5 -0.00430 -0.00132 0.00378
Ba6 -0.00005 -0.00006 0.00003
Au1 0.00165 0.00017 -0.00157
Au2 -0.05424 -0.00447 0.00770
Au3 0.00149 0.00012 0.00254
Au4 -0.00614 -0.01056 -0.01442
Au5 -0.00455 0.02032 -0.00512
Au6 -0.00033 0.00091 0.00098
Au7 -0.00213 0.00043 0.00121
Au8 -0.00575 0.01650 0.00643
Au9 0.00028 -0.00226 -0.00132
Au10 -0.00845 0.00657 -0.02362
Au11 -0.00174 -0.00012 0.00138
Au12 0.00101 -0.00102 -0.00074
Au13 -0.00045 0.00000 0.00103
Au14 0.00180 -0.00061 -0.00133
Au15 -0.00015 0.00159 0.00125
Au16 -0.00018 -0.00145 0.00187
Au17 -0.00027 -0.00081 0.00122
Au18 0.00025 -0.00075 -0.00092
Au19 -0.00024 -0.00210 -0.00010
Au20 -0.00176 -0.00054 -0.00175
Au21 -0.00209 0.00269 0.00001
Au22 0.00234 -0.00277 -0.00046
Au23 -0.00174 -0.00057 -0.00049
Au24 0.00212 0.00148 -0.00121
Au25 -0.00038 0.00105 0.00205
Au26 -0.00043 -0.00400 -0.00035
Au27 -0.00222 -0.00161 0.00128
Au28 0.00050 0.00372 0.00044
Au29 0.00042 -0.00114 -0.00236
Au30 0.00155 0.00045 0.00037

Zn2 moved by 0.00060 0.01499 0.00000; energy -490452.226732
Zn1 -0.00219 0.00175 0.00050
Zn2 0.01198 -0.07903 -0.01162
Zn3 0.00062 0.00458 0.00128
Zn4 -0.00223 -0.00046 -0.00176
Zn5 -0.00169 0.00007 0.00128
Zn6 0.00313 0.01278 0.01846
Zn7 0.00112 0.00081 0.00043
Zn8 0.00206 0.00054 0.00105
Zn9 -0.00175 -0.00300 -0.00033
Zn10 0.00201 0.00042 -0.00072
Zn11 -0.00111 0.00128 0.00049
Zn12 -0.00063 0.00127 -0.00012
Zn13 0.00247 -0.00121 0.00029
Zn14 0.00098 -0.00021 -0.00069
Zn15 -0.00120 0.00026 0.00157
Zn16 -0.00254 0.00118 -0.00046
Zn17 -0.00403 0.00241 -0.00009
Zn18 0.00403 -0.00234 0.00001
Ba1 -0.00023 -0.00021 -0.00063
Ba2 0.00706 0.01021 -0.00271
Ba3 0.00243 -0.00040 0.00243
Ba4 -0.00175 0.00022 -0.00137
Ba5 -0.00009 -0.00001 -0.00683
Ba6 0.00001 -0.00006 0.00008
Au1 0.00159 0.00015 -0.00216
Au2 -0.00533 -0.00552 -0.00290
Au3 0.00508 0.00257 0.00081
Au4 0.01236 0.01075 0.01325
Au5 -0.01254 0.02456 -0.01121
Au6 -0.00051 0.00055 0.00066
Au7 -0.00154 0.00098 0.00074
Au8 -0.01279 0.02146 0.00703
Au9 0.00095 -0.00176 -0.00053
Au10 -0.00365 0.00184 -0.00730
Au11 -0.00172 -0.00021 0.00169
Au12 0.00094 -0.00105 -0.00071
Au13 -0.00062 -0.00001 0.00091
Au14 0.00178 -0.00064 -0.00131
Au15 -0.00001 0.00139 0.00110
Au16 -0.00017 -0.00145 0.00194
Au17 -0.00030 -0.00067 0.00112
Au18 0.00011 -0.00082 -0.00099
Au19 -0.00027 -0.00207 -0.00021
Au20 -0.00182 -0.00044 -0.00161
Au21 -0.00217 0.00281 -0.00005
Au22 0.00206 -0.00336 -0.00143
Au23 -0.00175 -0.00034 -0.00063
Au24 0.00213 0.00143 -0.00124
Au25 -0.00032 0.00103 0.00241
Au26 -0.00028 -0.00410 0.00011
Au27 -0.00230 -0.00128 0.00087
Au28 0.00045 0.00380 0.00060
Au29 0.00041 -0.00093 -0.00233
Au30 0.00175 0.00043 0.00084

Zn2 moved by -0.00060 -0.01499 0.00000; energy -490452.226783
Zn1 -0.00168 -0.00271 0.00091
Zn2 -0.01007 0.07563 0.01292
Zn3 0.00286 0.00134 -0.00056
Zn4 -0.00211 -0.00057 -0.00069
Zn5 -0.00054 -0.00167 -0.00237
Zn6 -0.00088 -0.01476 -0.01856
Zn7 0.00111 0.00075 0.00066
Zn8 0.00228 0.00050 0.00140
Zn9 -0.00174 -0.00292 -0.00044
Zn10 0.00186 0.00053 -0.00073
Zn11 -0.00110 0.00127 0.00046
Zn12 -0.00061 0.00130 -0.00011
Zn13 0.00213 -0.00113 0.00032
Zn14 0.00098 -0.00018 -0.00089
Zn15 -0.00075 0.00014 0.00000
Zn16 -0.00207 0.00115 -0.00014
Zn17 -0.00366 0.00255 0.00028
Zn18 0.00367 -0.00262 -0.00019
Ba1 0.00024 0.00021 0.00064
Ba2 -0.00383 -0.01099 0.00536
Ba3 0.00252 -0.00051 0.00247
Ba4 -0.00168 0.00030 -0.00111
Ba5 -0.00485 0.00089 0.00193
Ba6 -0.00001 0.00006 -0.00008
Au1 0.00213 0.00030 -0.00069
Au2 0.00360 0.00750 0.00424
Au3 -0.00147 -0.00172 0.00258
Au4 -0.01225 -0.00943 -0.01609
Au5 0.01203 -0.01864 0.01096
Au6 0.00009 0.00098 0.00140
Au7 -0.00228 0.00029 0.00153
Au8 0.01403 -0.01950 -0.01159
Au9 -0.00071 -0.00101 -0.00190
Au10 0.00466 -0.00162 0.00549
Au11 -0.00200 -0.00023 0.00115
Au12 0.00091 -0.00099 -0.00064
Au13 -0.00044 -0.00007 0.00081
Au14 0.00204 -0.00062 -0.00095
Au15 -0.00022 0.00139 0.00132
Au16 -0.00016 -0.00157 0.00202
Au17 -0.00030 -0.00087 0.00113
Au18 0.00031 -0.00071 -0.00105
Au19 -0.00030 -0.00215 -0.00021
Au20 -0.00175 -0.00039 -0.00180
Au21 -0.00208 0.00263 -0.00001
Au22 0.00217 -0.00208 0.00148
Au23 -0.00177 -0.00054 -0.00056
Au24 0.00208 0.00140 -0.00132
Au25 -0.00038 0.00117 0.00195
Au26 -0.00066 -0.00359 -0.00109
Au27 -0.00191 -0.00155 0.00169
Au28 0.00050 0.00388 0.00038
Au29 0.00029 -0.00126 -0.00204
Au30 0.00178 0.00046 0.00035

Zn2 moved by 0.00011 -0.00001 0.01500; energy -490452.226755
Zn1 -0.00150 0.00004 0.00103
Zn2 -0.01895 -0.01223 -0.07601
Zn3 0.00107 0.00241 0.00111
Zn4 -0.00202 -0.00149 0.00001
Zn5 -0.00102 0.00073 -0.00017
Zn6 0.00182 0.01747 0.01133
Zn7 0.00116 0.00078 0.00066
Zn8 0.00200 0.00035 0.00102
Zn9 -0.00177 -0.00300 -0.00033
Zn10 0.00199 0.00050 -0.00067
Zn11 -0.00103 0.00125 0.00046
Zn12 -0.00060 0.00128 -0.00019
Zn13 0.00237 -0.00121 0.00034
Zn14 0.00099 -0.00025 -0.00070
Zn15 -0.00106 0.00054 0.00188
Zn16 -0.00219 0.00111 -0.00052
Zn17 -0.00390 0.00243 0.00006
Zn18 0.00382 -0.00239 -0.00005
Ba1 0.00013 0.00078 0.00072
Ba2 -0.00030 -0.00485 0.00086
Ba3 0.00248 -0.00041 0.00236
Ba4 -0.00174 0.00029 -0.00114
Ba5 -0.00953 -0.00365 0.00975
Ba6 0.00004 -0.00005 0.00006
Au1 0.00161 0.00081 -0.00219
Au2 0.00578 -0.00236 -0.00448
Au3 0.00061 0.00002 0.00137
Au4 0.01236 0.01202 0.01700
Au5 0.00313 -0.00263 0.00232
Au6 -0.00068 0.00028 0.00125
Au7 -0.00163 0.00067 0.00095
Au8 -0.00793 0.01157 0.00198
Au9 -0.00356 -0.00257 0.00047
Au10 0.02020 -0.01319 0.02717
Au11 -0.00209 -0.00036 0.00150
Au12 0.00080 -0.00104 -0.00070
Au13 -0.00051 0.00007 0.00089
Au14 0.00184 -0.00021 -0.00120
Au15 -0.00029 0.00133 0.00132
Au16 -0.00020 -0.00152 0.00199
Au17 -0.00032 -0.00084 0.00119
Au18 0.00054 -0.00085 -0.00070
Au19 -0.00022 -0.00207 -0.00025
Au20 -0.00184 -0.00044 -0.00182
Au21 -0.00217 0.00269 -0.00007
Au22 0.00204 -0.00268 -0.00009
Au23 -0.00179 -0.00025 -0.00063
Au24 0.00220 0.00146 -0.00129
Au25 -0.00033 0.00102 0.00217
Au26 -0.00005 -0.00343 -0.00068
Au27 -0.00217 -0.00140 0.00159
Au28 0.00037 0.00383 0.00055
Au29 0.00026 -0.00093 -0.00204
Au30 0.00178 0.00058 0.00058

Zn2 moved by -0.00011 0.00001 -0.01500; energy -490452.226780
Zn1 -0.00237 -0.00100 0.00043
Zn2 0.01904 0.01059 0.07480
Zn3 0.00242 0.00349 -0.00032
Zn4 -0.00233 0.00043 -0.00244
Zn5 -0.00122 -0.00229 -0.00096
Zn6 0.00044 -0.01925 -0.01187
Zn7 0.00106 0.00078 0.00044
Zn8 0.00234 0.00069 0.00144
Zn9 -0.00172 -0.00292 -0.00044
Zn10 0.00189 0.00046 -0.00078
Zn11 -0.00117 0.00130 0.00049
Zn12 -0.00063 0.00129 -0.00004
Zn13 0.00223 -0.00113 0.00026
Zn14 0.00097 -0.00014 -0.00088
Zn15 -0.00089 -0.00015 -0.00031
Zn16 -0.00242 0.00122 -0.00008
Zn17 -0.00380 0.00253 0.00012
Zn18 0.00387 -0.00258 -0.00013
Ba1 -0.00014 -0.00077 -0.00070
Ba2 0.00371 0.00430 0.00159
Ba3 0.00247 -0.00051 0.00254
Ba4 -0.00169 0.00023 -0.00133
Ba5 0.00483 0.00470 -0.01497
Ba6 -0.00003 0.00006 -0.00005
Au1 0.00213 -0.00039 -0.00062
Au2 -0.00755 0.00438 0.00582
Au3 0.00297 0.00080 0.00206
Au4 -0.01250 -0.01125 -0.02003
Au5 -0.00256 0.00681 -0.00182
Au6 0.00026 0.00127 0.00080
Au7 -0.00219 0.00060 0.00133
Au8 0.00844 -0.00873 -0.00587
Au9 0.00374 -0.00022 -0.00282
Au10 -0.01771 0.01252 -0.02701
Au11 -0.00163 -0.00008 0.00135
Au12 0.00105 -0.00100 -0.00066
Au13 -0.00055 -0.00015 0.00083
Au14 0.00198 -0.00105 -0.00108
Au15 0.00005 0.00145 0.00109
Au16 -0.00013 -0.00149 0.00197
Au17 -0.00028 -0.00070 0.00107
Au18 -0.00012 -0.00068 -0.00135
Au19 -0.00035 -0.00215 -0.00016
Au20 -0.00174 -0.00039 -0.00159
Au21 -0.00208 0.00274 0.00001
Au22 0.00219 -0.00277 0.00010
Au23 -0.00174 -0.00063 -0.00056
Au24 0.00202 0.00137 -0.00127
Au25 -0.00037 0.00118 0.00220
Au26 -0.00090 -0.00426 -0.00029
Au27 -0.00205 -0.00142 0.00097
Au28 0.00057 0.00385 0.00043
Au29 0.00044 -0.00126 -0.00232
Au30 0.00175 0.00031 0.00062

Zn3 moved by 0.01500 -0.00006 0.00001; energy -490452.226752
Zn1 0.03749 0.00286 0.00307
Zn2 0.00165 -0.00245 -0.00056
Zn3 -0.08226 0.03307 0.03521
Zn4 -0.00227 -0.00051 -0.00126
Zn5 -0.00121 -0.00081 -0.00021
Zn6 0.00178 -0.00119 -0.00090
Zn7 0.00111 0.00070 0.00055
Zn8 0.00222 0.00045 0.00123
Zn9 -0.00175 -0.00293 -0.00043
Zn10 0.00192 0.00045 -0.00078
Zn11 -0.00110 0.00130 0.00051
Zn12 -0.00076 0.00129 -0.00014
Zn13 0.00230 -0.00139 0.00038
Zn14 0.00087 -0.00018 -0.00083
Zn15 0.00055 -0.00001 0.00046
Zn16 -0.00224 0.00092 -0.00016
Zn17 -0.00388 0.00226 0.00026
Zn18 0.00454 -0.00337 -0.00109
Ba1 -0.00007 0.00004 -0.00038
Ba2 0.00242 0.00029 0.00373
Ba3 0.00233 -0.00041 0.00243
Ba4 -0.00174 0.00033 -0.00109
Ba5 -0.00082 0.00469 -0.00161
Ba6 0.00010 0.00029 0.00040
Au1 0.00188 0.00008 -0.00122
Au2 -0.00053 0.00152 0.00016
Au3 0.01217 0.01116 -0.01688
Au4 0.00141 0.00150 0.00147
Au5 0.00897 -0.01098 0.01333
Au6 -0.00018 0.00072 0.00116
Au7 -0.00172 0.00067 0.00094
Au8 0.01013 -0.02186 -0.01348
Au9 0.00020 -0.00127 -0.00084
Au10 0.00066 -0.00018 -0.00121
Au11 -0.00191 -0.00018 0.00152
Au12 0.00104 -0.00115 -0.00070
Au13 -0.00050 -0.00002 0.00079
Au14 0.00188 -0.00061 -0.00106
Au15 -0.00008 0.00147 0.00120
Au16 -0.00012 -0.00142 0.00191
Au17 -0.00027 -0.00068 0.00111
Au18 0.00023 -0.00076 -0.00098
Au19 -0.00024 -0.00209 -0.00021
Au20 -0.00182 -0.00050 -0.00168
Au21 -0.00188 0.00276 -0.00007
Au22 -0.00234 -0.00422 -0.00107
Au23 -0.00183 -0.00038 -0.00083
Au24 0.00199 0.00133 -0.00133
Au25 -0.00027 0.00110 0.00195
Au26 0.00088 -0.00108 0.00042
Au27 0.00794 -0.01413 -0.02267
Au28 0.00050 0.00391 0.00043
Au29 0.00052 -0.00066 -0.00203
Au30 0.00214 0.00026 0.00108

Zn3 moved by -0.01500 0.00006 -0.00001; energy -490452.226657
Zn1 -0.04083 -0.00375 -0.00169
Zn2 -0.00042 -0.00011 0.00080
Zn3 0.08532 -0.02651 -0.03544
Zn4 -0.00207 -0.00052 -0.00120
Zn5 -0.00101 -0.00076 -0.00087
Zn6 0.00042 -0.00138 -0.00001
Zn7 0.00112 0.00087 0.00054
Zn8 0.00212 0.00058 0.00122
Zn9 -0.00174 -0.00299 -0.00034
Zn10 0.00195 0.00050 -0.00067
Zn11 -0.00111 0.00125 0.00044
Zn12 -0.00048 0.00128 -0.00009
Zn13 0.00231 -0.00095 0.00022
Zn14 0.00109 -0.00021 -0.00075
Zn15 -0.00250 0.00044 0.00109
Zn16 -0.00237 0.00141 -0.00044
Zn17 -0.00381 0.00271 -0.00007
Zn18 0.00316 -0.00162 0.00088
Ba1 0.00007 -0.00003 0.00038
Ba2 0.00100 -0.00081 -0.00124
Ba3 0.00263 -0.00050 0.00248
Ba4 -0.00170 0.00019 -0.00138
Ba5 -0.00411 -0.00382 -0.00331
Ba6 -0.00011 -0.00029 -0.00040
Au1 0.00183 0.00036 -0.00163
Au2 -0.00132 0.00052 0.00119
Au3 -0.00878 -0.01066 0.02106
Au4 -0.00082 0.00012 -0.00371
Au5 -0.00825 0.01465 -0.01245
Au6 -0.00024 0.00080 0.00089
Au7 -0.00210 0.00059 0.00133
Au8 -0.00992 0.02563 0.00997
Au9 0.00004 -0.00151 -0.00157
Au10 0.00041 0.00026 -0.00051
Au11 -0.00180 -0.00025 0.00132
Au12 0.00082 -0.00089 -0.00066
Au13 -0.00056 -0.00006 0.00092
Au14 0.00193 -0.00064 -0.00121
Au15 -0.00016 0.00131 0.00121
Au16 -0.00021 -0.00160 0.00205
Au17 -0.00032 -0.00086 0.00115
Au18 0.00019 -0.00077 -0.00106
Au19 -0.00034 -0.00213 -0.00020
Au20 -0.00176 -0.00033 -0.00174
Au21 -0.00237 0.00268 0.00001
Au22 0.00660 -0.00143 0.00132
Au23 -0.00169 -0.00052 -0.00036
Au24 0.00222 0.00150 -0.00123
Au25 -0.00043 0.00109 0.00242
Au26 -0.00183 -0.00662 -0.00151
Au27 -0.01208 0.01091 0.02450
Au28 0.00045 0.00376 0.00055
Au29 0.00018 -0.00152 -0.00232
Au30 0.00138 0.00062 0.00011

Zn3 moved by 0.00060 0.01499 0.00000; energy -490452.226707
Zn1 -0.00372 -0.00536 0.00228
Zn2 -0.00051 0.00035 -0.00042
Zn3 0.02796 -0.08224 0.01009
Zn4 -0.00217 -0.00042 -0.00114
Zn5 -0.00131 -0.00069 -0.00131
Zn6 0.00156 -0.00092 -0.00028
Zn7 0.00114 0.00093 0.00046
Zn8 0.00232 0.00054 0.00131
Zn9 -0.00172 -0.00306 -0.00039
Zn10 0.00188 0.00050 -0.00067
Zn11 -0.00118 0.00128 0.00044
Zn12 -0.00059 0.00125 -0.00016
Zn13 0.00202 -0.00134 0.00039
Zn14 0.00090 -0.00021 -0.00078
Zn15 -0.00024 0.00094 -0.00071
Zn16 -0.00253 0.00140 0.00034
Zn17 -0.00356 0.00242 0.00005
Zn18 0.00362 -0.00249 0.00078
Ba1 0.00015 0.00002 0.00007
Ba2 0.00273 -0.00092 0.00272
Ba3 0.00248 -0.00045 0.00241
Ba4 -0.00168 0.00025 -0.00117
Ba5 0.00188 0.00981 -0.00015
Ba6 -0.00014 0.00024 -0.00036
Au1 0.00175 0.00027 -0.00150
Au2 -0.00139 0.00365 0.00064
Au3 0.01067 0.00366 -0.00955
Au4 0.00446 0.00494 0.00162
Au5 -0.01207 0.01756 -0.01263
Au6 -0.00011 0.00068 0.00162
Au7 -0.00191 0.00067 0.00096
Au8 -0.01971 0.02651 0.01615
Au9 -0.00017 -0.00129 -0.00121
Au10 0.00035 -0.00013 -0.00126
Au11 -0.00203 -0.00009 0.00182
Au12 0.00095 -0.00104 -0.00067
Au13 -0.00045 -0.00014 0.00082
Au14 0.00183 -0.00064 -0.00116
Au15 -0.00011 0.00145 0.00122
Au16 -0.00009 -0.00143 0.00188
Au17 -0.00039 -0.00084 0.00124
Au18 0.00018 -0.00086 -0.00107
Au19 -0.00029 -0.00213 -0.00023
Au20 -0.00179 -0.00043 -0.00171
Au21 -0.00199 0.00263 0.00017
Au22 0.00162 0.01754 -0.02490
Au23 -0.00176 -0.00054 -0.00025
Au24 0.00194 0.00146 -0.00140
Au25 -0.00034 0.00116 0.00202
Au26 0.00036 -0.00416 -0.00123
Au27 -0.01130 0.00573 0.01650
Au28 0.00054 0.00388 0.00039
Au29 0.00021 -0.00095 -0.00232
Au30 0.00176 0.00102 0.00021

Zn3 moved by -0.00060 -0.01499 0.00000; energy -490452.226713
Zn1 -0.00015 0.00435 -0.00083
Zn2 0.00175 -0.00289 0.00069
Zn3 -0.02411 0.08632 -0.00950
Zn4 -0.00217 -0.00062 -0.00131
Zn5 -0.00092 -0.00088 0.00021
Zn6 0.00066 -0.00162 -0.00064
Zn7 0.00109 0.00064 0.00063
Zn8 0.00202 0.00050 0.00114
Zn9 -0.00177 -0.00287 -0.00038
Zn10 0.00200 0.00045 -0.00079
Zn11 -0.00103 0.00127 0.00052
Zn12 -0.00065 0.00132 -0.00007
Zn13 0.00258 -0.00100 0.00020
Zn14 0.00106 -0.00018 -0.00081
Zn15 -0.00171 -0.00057 0.00227
Zn16 -0.00208 0.00093 -0.00094
Zn17 -0.00414 0.00254 0.00014
Zn18 0.00408 -0.00246 -0.00095
Ba1 -0.00015 -0.00002 -0.00006
Ba2 0.00070 0.00037 -0.00021
Ba3 0.00247 -0.00047 0.00249
Ba4 -0.00176 0.00027 -0.00130
Ba5 -0.00700 -0.00914 -0.00487
Ba6 0.00015 -0.00024 0.00035
Au1 0.00197 0.00017 -0.00135
Au2 -0.00047 -0.00161 0.00073
Au3 -0.00723 -0.00271 0.01315
Au4 -0.00362 -0.00304 -0.00382
Au5 0.01335 -0.01395 0.01372
Au6 -0.00032 0.00084 0.00043
Au7 -0.00190 0.00059 0.00131
Au8 0.01880 -0.02221 -0.01904
Au9 0.00041 -0.00149 -0.00122
Au10 0.00071 0.00021 -0.00047
Au11 -0.00169 -0.00035 0.00102
Au12 0.00091 -0.00100 -0.00068
Au13 -0.00061 0.00006 0.00090
Au14 0.00199 -0.00062 -0.00111
Au15 -0.00013 0.00133 0.00120
Au16 -0.00024 -0.00159 0.00209
Au17 -0.00021 -0.00070 0.00101
Au18 0.00024 -0.00067 -0.00098
Au19 -0.00028 -0.00209 -0.00019
Au20 -0.00179 -0.00041 -0.00170
Au21 -0.00226 0.00280 -0.00023
Au22 0.00260 -0.02207 0.02357
Au23 -0.00177 -0.00035 -0.00094
Au24 0.00228 0.00138 -0.00116
Au25 -0.00036 0.00103 0.00235
Au26 -0.00129 -0.00350 0.00025
Au27 0.00733 -0.00850 -0.01432
Au28 0.00040 0.00380 0.00059
Au29 0.00052 -0.00123 -0.00206
Au30 0.00175 -0.00012 0.00097

Zn3 moved by 0.00011 -0.00001 0.01500; energy -490452.226521
Zn1 -0.00486 0.00123 -0.00519
Zn2 0.00103 -0.00040 0.00083
Zn3 0.03647 0.01198 -0.10369
Zn4 -0.00210 -0.00040 -0.00138
Zn5 -0.00125 -0.00172 0.00072
Zn6 0.00065 -0.00257 0.00085
Zn7 0.00116 0.00086 0.00054
Zn8 0.00214 0.00058 0.00137
Zn9 -0.00179 -0.00297 -0.00046
Zn10 0.00199 0.00047 -0.00077
Zn11 -0.00115 0.00132 0.00043
Zn12 -0.00065 0.00134 -0.00006
Zn13 0.00224 -0.00154 0.00053
Zn14 0.00097 -0.00020 -0.00084
Zn15 -0.00020 -0.00143 0.00139
Zn16 -0.00268 0.00180 0.00092
Zn17 -0.00357 0.00264 0.00031
Zn18 0.00324 -0.00251 0.00171
Ba1 -0.00003 -0.00002 -0.00004
Ba2 0.00453 0.00255 0.00757
Ba3 0.00255 -0.00046 0.00243
Ba4 -0.00163 0.00032 -0.00124
Ba5 -0.00146 0.00223 -0.00390
Ba6 -0.00011 0.00025 0.00114
Au1 0.00190 0.00023 -0.00155
Au2 -0.00138 0.00108 0.00094
Au3 -0.01836 -0.01238 0.02934
Au4 0.00050 -0.00031 -0.00171
Au5 0.01295 -0.01240 0.00964
Au6 -0.00027 0.00074 0.00104
Au7 -0.00172 0.00065 0.00115
Au8 -0.00995 0.01906 0.00395
Au9 0.00032 -0.00129 -0.00113
Au10 0.00077 -0.00007 -0.00052
Au11 -0.00198 -0.00012 0.00141
Au12 0.00091 -0.00097 -0.00056
Au13 -0.00045 -0.00008 0.00081
Au14 0.00200 -0.00074 -0.00109
Au15 -0.00023 0.00122 0.00111
Au16 -0.00027 -0.00159 0.00208
Au17 -0.00024 -0.00068 0.00112
Au18 0.00017 -0.00076 -0.00110
Au19 -0.00030 -0.00215 -0.00012
Au20 -0.00184 -0.00030 -0.00162
Au21 -0.00210 0.00294 -0.00022
Au22 0.00160 -0.02805 0.02047
Au23 -0.00180 -0.00048 -0.00084
Au24 0.00216 0.00143 -0.00138
Au25 -0.00040 0.00131 0.00248
Au26 0.00390 -0.00162 0.00427
Au27 -0.02368 0.02015 0.02952
Au28 0.00050 0.00382 0.00047
Au29 0.00008 -0.00186 -0.00192
Au30 0.00174 -0.00012 0.00079

Zn3 moved by -0.00011 0.00001 -0.01500; energy -490452.226580
Zn1 0.00089 -0.00216 0.00669
Zn2 0.00022 -0.00219 -0.00059
Zn3 -0.03310 -0.00525 0.10573
Zn4 -0.00225 -0.00063 -0.00108
Zn5 -0.00097 0.00014 -0.00179
Zn6 0.00154 -0.00002 -0.00175
Zn7 0.00106 0.00071 0.00056
Zn8 0.00221 0.00045 0.00108
Zn9 -0.00170 -0.00296 -0.00031
Zn10 0.00188 0.00048 -0.00068
Zn11 -0.00106 0.00123 0.00053
Zn12 -0.00058 0.00123 -0.00017
Zn13 0.00237 -0.00080 0.00005
Zn14 0.00099 -0.00019 -0.00075
Zn15 -0.00177 0.00184 0.00022
Zn16 -0.00193 0.00051 -0.00154
Zn17 -0.00413 0.00232 -0.00012
Zn18 0.00447 -0.00249 -0.00196
Ba1 0.00003 0.00003 0.00004
Ba2 -0.00098 -0.00297 -0.00489
Ba3 0.00240 -0.00046 0.00247
Ba4 -0.00180 0.00020 -0.00123
Ba5 -0.00349 -0.00132 -0.00096
Ba6 0.00011 -0.00023 -0.00118
Au1 0.00181 0.00020 -0.00130
Au2 -0.00049 0.00096 0.00041
Au3 0.02070 0.01248 -0.02456
Au4 0.00008 0.00183 -0.00057
Au5 -0.01189 0.01604 -0.00905
Au6 -0.00015 0.00079 0.00102
Au7 -0.00210 0.00061 0.00111
Au8 0.01002 -0.01564 -0.00796
Au9 -0.00009 -0.00149 -0.00130
Au10 0.00030 0.00016 -0.00120
Au11 -0.00174 -0.00032 0.00145
Au12 0.00095 -0.00107 -0.00079
Au13 -0.00061 0.00000 0.00090
Au14 0.00182 -0.00052 -0.00118
Au15 -0.00001 0.00156 0.00130
Au16 -0.00006 -0.00143 0.00188
Au17 -0.00035 -0.00085 0.00113
Au18 0.00024 -0.00077 -0.00094
Au19 -0.00028 -0.00207 -0.00029
Au20 -0.00174 -0.00053 -0.00179
Au21 -0.00215 0.00249 0.00017
Au22 0.00270 0.02403 -0.02140
Au23 -0.00172 -0.00039 -0.00034
Au24 0.00205 0.00141 -0.00118
Au25 -0.00031 0.00087 0.00189
Au26 -0.00509 -0.00611 -0.00562
Au27 0.02089 -0.02427 -0.02861
Au28 0.00044 0.00385 0.00051
Au29 0.00063 -0.00030 -0.00245
Au30 0.00176 0.00102 0.00038

Zn4 moved by 0.01500 -0.00006 0.00001; energy -490452.226753
Zn1 -0.00175 -0.00057 0.00087
Zn2 0.00065 -0.00134 0.00027
Zn3 0.00165 0.00296 0.00046
Zn4 -0.07579 0.00913 0.01439
Zn5 -0.00022 -0.00218 -0.00074
Zn6 0.00134 -0.00122 -0.00084
Zn7 0.00122 0.00061 0.00054
Zn8 0.00291 -0.00008 0.00152
Zn9 -0.00170 -0.00281 -0.00042
Zn10 0.00187 0.00064 -0.00070
Zn11 -0.00066 0.00082 -0.00031
Zn12 -0.00068 0.00118 -0.00028
Zn13 0.00211 -0.00117 0.00031
Zn14 0.00101 -0.00021 -0.00077
Zn15 -0.00095 0.00018 0.00073
Zn16 -0.00224 0.00117 -0.00028
Zn17 -0.00365 0.00248 0.00001
Zn18 0.00379 -0.00244 -0.00007
Ba1 0.00150 0.00572 0.00186
Ba2 0.00338 0.00126 0.00710
Ba3 0.00240 -0.00042 0.00254
Ba4 -0.00142 0.00050 -0.00116
Ba5 -0.00247 0.00039 -0.00246
Ba6 0.00001 -0.00003 0.00005
Au1 0.05233 0.00538 0.00469
Au2 -0.00112 0.00112 0.00040
Au3 0.00183 0.00040 0.00172
Au4 0.00042 0.00067 -0.00129
Au5 0.00036 0.00216 0.00020
Au6 0.00373 -0.01293 -0.00511
Au7 -0.00147 0.00146 0.00228
Au8 0.00003 0.00174 -0.00242
Au9 0.00573 -0.01509 0.00749
Au10 0.00710 0.01107 -0.01444
Au11 -0.00741 0.00114 -0.00131
Au12 0.00084 -0.00114 -0.00073
Au13 -0.00030 0.00025 0.00111
Au14 0.00812 -0.00818 -0.01688
Au15 0.00001 0.00155 0.00098
Au16 -0.00009 -0.00168 0.00213
Au17 -0.00038 -0.00072 0.00113
Au18 0.00007 0.00094 -0.00025
Au19 -0.00026 -0.00205 -0.00001
Au20 -0.00169 -0.00073 -0.00246
Au21 -0.00216 0.00279 -0.00016
Au22 0.00212 -0.00277 0.00012
Au23 -0.00180 -0.00054 -0.00059
Au24 0.00205 0.00148 -0.00131
Au25 -0.00032 0.00121 0.00214
Au26 -0.00048 -0.00389 -0.00052
Au27 -0.00209 -0.00143 0.00132
Au28 0.00039 0.00383 0.00056
Au29 0.00031 -0.00111 -0.00210
Au30 0.00182 0.00049 0.00066

Zn4 moved by -0.01500 0.00006 -0.00001; energy -490452.226814
Zn1 -0.00213 -0.00039 0.00059
Zn2 0.00058 -0.00122 -0.00005
Zn3 0.00185 0.00296 0.00031
Zn4 0.07081 -0.01095 -0.01626
Zn5 -0.00202 0.00064 -0.00039
Zn6 0.00087 -0.00132 -0.00012
Zn7 0.00103 0.00097 0.00057
Zn8 0.00144 0.00106 0.00097
Zn9 -0.00180 -0.00311 -0.00035
Zn10 0.00200 0.00031 -0.00075
Zn11 -0.00156 0.00176 0.00128
Zn12 -0.00056 0.00139 0.00005
Zn13 0.00249 -0.00116 0.00030
Zn14 0.00095 -0.00019 -0.00082
Zn15 -0.00101 0.00021 0.00086
Zn16 -0.00236 0.00116 -0.00032
Zn17 -0.00405 0.00248 0.00017
Zn18 0.00390 -0.00252 -0.00012
Ba1 -0.00155 -0.00563 -0.00182
Ba2 0.00010 -0.00182 -0.00473
Ba3 0.00255 -0.00049 0.00236
Ba4 -0.00201 0.00002 -0.00132
Ba5 -0.00249 0.00052 -0.00244
Ba6 -0.00001 0.00003 -0.00005
Au1 -0.04794 -0.00524 -0.00740
Au2 -0.00072 0.00093 0.00091
Au3 0.00175 0.00043 0.00170
Au4 0.00017 0.00086 -0.00097
Au5 0.00021 0.00205 0.00021
Au6 -0.00416 0.01407 0.00698
Au7 -0.00231 -0.00021 -0.00002
Au8 0.00029 0.00128 -0.00154
Au9 -0.00557 0.01284 -0.01020
Au10 -0.00598 -0.01063 0.01225
Au11 0.00376 -0.00132 0.00393
Au12 0.00102 -0.00090 -0.00063
Au13 -0.00076 -0.00032 0.00061
Au14 -0.00439 0.00720 0.01513
Au15 -0.00025 0.00123 0.00143
Au16 -0.00024 -0.00134 0.00183
Au17 -0.00021 -0.00082 0.00112
Au18 0.00032 -0.00247 -0.00176
Au19 -0.00031 -0.00217 -0.00039
Au20 -0.00188 -0.00011 -0.00097
Au21 -0.00209 0.00265 0.00010
Au22 0.00214 -0.00266 -0.00005
Au23 -0.00173 -0.00034 -0.00060
Au24 0.00217 0.00135 -0.00125
Au25 -0.00038 0.00098 0.00223
Au26 -0.00047 -0.00379 -0.00046
Au27 -0.00212 -0.00140 0.00124
Au28 0.00055 0.00385 0.00042
Au29 0.00039 -0.00109 -0.00227
Au30 0.00171 0.00039 0.00053

Zn4 moved by 0.00060 0.01499 0.00000; energy -490452.226703
Zn1 -0.00192 -0.00023 0.00078
Zn2 0.00030 -0.00122 -0.00084
Zn3 0.00175 0.00306 0.00051
Zn4 0.00445 -0.08513 0.02636
Zn5 -0.00231 0.00074 -0.00157
Zn6 0.00084 0.00091 -0.00068
Zn7 0.00107 0.00076 0.00099
Zn8 0.00163 0.00165 -0.00019
Zn9 -0.00181 -0.00293 -0.00032
Zn10 0.00194 0.00048 -0.00067
Zn11 -0.00125 0.00161 0.00093
Zn12 -0.00083 0.00131 -0.00028
Zn13 0.00227 -0.00119 0.00023
Zn14 0.00101 -0.00030 -0.00082
Zn15 -0.00093 0.00018 0.00075
Zn16 -0.00237 0.00122 -0.00036
Zn17 -0.00373 0.00256 0.00016
Zn18 0.00388 -0.00251 -0.00013
Ba1 0.00555 0.01168 0.00401
Ba2 0.00376 -0.00082 0.00510
Ba3 0.00253 -0.00047 0.00261
Ba4 -0.00185 0.00008 -0.00156
Ba5 -0.00244 0.00038 -0.00241
Ba6 -0.00003 0.00005 0.00000
Au1 -0.00286 -0.00637 0.00147
Au2 -0.00111 0.00058 0.00191
Au3 0.00166 0.00052 0.00190
Au4 0.00024 0.00086 -0.00124
Au5 0.00040 0.00198 -0.00009
Au6 -0.00772 0.01467 0.01146
Au7 0.00034 0.00200 0.00275
Au8 0.00026 0.00158 -0.00184
Au9 -0.01328 0.01812 -0.01104
Au10 0.01289 0.00892 -0.01572
Au11 0.00093 0.02677 -0.02834
Au12 0.00096 -0.00083 -0.00109
Au13 -0.00030 0.00059 0.00038
Au14 -0.00219 0.00246 0.00679
Au15 0.00005 0.00222 0.00077
Au16 -0.00004 -0.00166 0.00231
Au17 -0.00038 -0.00076 0.00106
Au18 0.00124 -0.00092 -0.00243
Au19 -0.00051 -0.00223 -0.00006
Au20 -0.00198 -0.00051 -0.00154
Au21 -0.00213 0.00266 0.00002
Au22 0.00207 -0.00278 0.00013
Au23 -0.00178 -0.00037 -0.00058
Au24 0.00199 0.00138 -0.00120
Au25 -0.00032 0.00113 0.00210
Au26 -0.00052 -0.00379 -0.00049
Au27 -0.00211 -0.00134 0.00120
Au28 0.00056 0.00385 0.00046
Au29 0.00031 -0.00107 -0.00224
Au30 0.00184 0.00043 0.00060

Zn4 moved by -0.00060 -0.01499 0.00000; energy -490452.226692
Zn1 -0.00195 -0.00072 0.00067
Zn2 0.00093 -0.00135 0.00106
Zn3 0.00175 0.00286 0.00027
Zn4 -0.00899 0.08515 -0.02901
Zn5 0.00009 -0.00230 0.00043
Zn6 0.00136 -0.00346 -0.00029
Zn7 0.00116 0.00082 0.00011
Zn8 0.00270 -0.00059 0.00264
Zn9 -0.00169 -0.00299 -0.00046
Zn10 0.00194 0.00047 -0.00079
Zn11 -0.00096 0.00092 0.00002
Zn12 -0.00041 0.00126 0.00006
Zn13 0.00233 -0.00114 0.00037
Zn14 0.00095 -0.00009 -0.00076
Zn15 -0.00102 0.00021 0.00083
Zn16 -0.00223 0.00112 -0.00024
Zn17 -0.00396 0.00240 0.00002
Zn18 0.00381 -0.00246 -0.00005
Ba1 -0.00534 -0.01139 -0.00386
Ba2 -0.00033 0.00033 -0.00262
Ba3 0.00243 -0.00045 0.00229
Ba4 -0.00159 0.00045 -0.00090
Ba5 -0.00251 0.00053 -0.00249
Ba6 0.00003 -0.00005 0.00000
Au1 0.00647 0.00688 -0.00434
Au2 -0.00073 0.00146 -0.00058
Au3 0.00192 0.00031 0.00151
Au4 0.00036 0.00067 -0.00102
Au5 0.00018 0.00224 0.00051
Au6 0.00807 -0.01424 -0.01011
Au7 -0.00420 -0.00076 -0.00051
Au8 0.00007 0.00144 -0.00212
Au9 0.01268 -0.01996 0.00801
Au10 -0.01141 -0.00869 0.01345
Au11 -0.00474 -0.02856 0.03303
Au12 0.00090 -0.00121 -0.00027
Au13 -0.00074 -0.00069 0.00136
Au14 0.00588 -0.00375 -0.00888
Au15 -0.00031 0.00053 0.00166
Au16 -0.00029 -0.00136 0.00165
Au17 -0.00021 -0.00078 0.00119
Au18 -0.00081 -0.00063 0.00037
Au19 -0.00006 -0.00198 -0.00036
Au20 -0.00160 -0.00032 -0.00186
Au21 -0.00212 0.00277 -0.00008
Au22 0.00218 -0.00266 -0.00007
Au23 -0.00175 -0.00052 -0.00061
Au24 0.00222 0.00145 -0.00136
Au25 -0.00038 0.00106 0.00226
Au26 -0.00042 -0.00389 -0.00048
Au27 -0.00211 -0.00149 0.00136
Au28 0.00038 0.00383 0.00052
Au29 0.00039 -0.00112 -0.00213
Au30 0.00169 0.00046 0.00059

Zn4 moved by 0.00011 -0.00001 0.01500; energy -490452.226702
Zn1 -0.00200 -0.00050 0.00068
Zn2 0.00083 -0.00183 0.00133
Zn3 0.00172 0.00305 0.00024
Zn4 0.01301 0.02669 -0.07941
Zn5 -0.00044 -0.00019 -0.00023
Zn6 0.00055 -0.00174 -0.00034
Zn7 0.00089 0.00151 0.00151
Zn8 0.00245 -0.00092 0.00191
Zn9 -0.00174 -0.00288 -0.00024
Zn10 0.00185 0.00072 -0.00083
Zn11 -0.00164 0.00107 0.00142
Zn12 -0.00044 0.00110 -0.00032
Zn13 0.00225 -0.00114 0.00029
Zn14 0.00101 -0.00021 -0.00071
Zn15 -0.00113 0.00018 0.00079
Zn16 -0.00223 0.00123 -0.00022
Zn17 -0.00381 0.00252 0.00015
Zn18 0.00381 -0.00248 -0.00007
Ba1 0.00139 0.00331 -0.00090
Ba2 0.00803 0.00354 0.01217
Ba3 0.00240 -0.00052 0.00254
Ba4 -0.00184 0.00027 -0.00028
Ba5 -0.00248 0.00057 -0.00256
Ba6 0.00000 -0.00002 -0.00006
Au1 -0.00370 0.00322 -0.00687
Au2 -0.00097 0.00069 0.00019
Au3 0.00179 0.00055 0.00227
Au4 0.00044 0.00069 -0.00107
Au5 0.00005 0.00180 0.00030
Au6 -0.00271 0.00582 0.00369
Au7 -0.00064 0.00043 0.00126
Au8 0.00025 0.00147 -0.00173
Au9 0.00847 -0.01153 0.00270
Au10 -0.01228 -0.01145 0.01838
Au11 -0.00427 -0.03233 0.02489
Au12 0.00114 -0.00100 -0.00088
Au13 -0.00063 -0.00087 0.00101
Au14 -0.00969 0.01198 0.01498
Au15 0.00014 0.00109 0.00187
Au16 -0.00010 -0.00147 0.00208
Au17 -0.00029 -0.00101 0.00122
Au18 0.00239 0.00156 0.00085
Au19 -0.00045 -0.00200 0.00017
Au20 -0.00174 -0.00092 -0.00207
Au21 -0.00212 0.00272 -0.00001
Au22 0.00223 -0.00262 -0.00004
Au23 -0.00173 -0.00047 -0.00059
Au24 0.00218 0.00145 -0.00130
Au25 -0.00036 0.00113 0.00222
Au26 -0.00046 -0.00384 -0.00045
Au27 -0.00209 -0.00147 0.00126
Au28 0.00051 0.00380 0.00049
Au29 0.00043 -0.00112 -0.00221
Au30 0.00175 0.00037 0.00056

Zn4 moved by -0.00011 0.00001 -0.01500; energy -490452.226801
Zn1 -0.00188 -0.00045 0.00076
Zn2 0.00040 -0.00073 -0.00112
Zn3 0.00178 0.00287 0.00054
Zn4 -0.01686 -0.02765 0.07595
Zn5 -0.00180 -0.00136 -0.00086
Zn6 0.00166 -0.00081 -0.00061
Zn7 0.00135 0.00007 -0.00039
Zn8 0.00190 0.00195 0.00051
Zn9 -0.00175 -0.00304 -0.00053
Zn10 0.00202 0.00024 -0.00063
Zn11 -0.00058 0.00149 -0.00042
Zn12 -0.00081 0.00147 0.00011
Zn13 0.00235 -0.00119 0.00031
Zn14 0.00095 -0.00018 -0.00087
Zn15 -0.00082 0.00021 0.00080
Zn16 -0.00237 0.00110 -0.00038
Zn17 -0.00388 0.00245 0.00003
Zn18 0.00388 -0.00248 -0.00011
Ba1 -0.00139 -0.00331 0.00086
Ba2 -0.00482 -0.00420 -0.00999
Ba3 0.00255 -0.00040 0.00236
Ba4 -0.00159 0.00025 -0.00216
Ba5 -0.00248 0.00034 -0.00234
Ba6 0.00000 0.00002 0.00006
Au1 0.00739 -0.00276 0.00398
Au2 -0.00086 0.00137 0.00110
Au3 0.00179 0.00028 0.00114
Au4 0.00015 0.00085 -0.00118
Au5 0.00053 0.00242 0.00013
Au6 0.00239 -0.00443 -0.00163
Au7 -0.00318 0.00084 0.00102
Au8 0.00008 0.00155 -0.00222
Au9 -0.00844 0.00899 -0.00508
Au10 0.01414 0.01232 -0.02099
Au11 0.00042 0.03022 -0.02101
Au12 0.00072 -0.00104 -0.00048
Au13 -0.00042 0.00078 0.00072
Au14 0.01261 -0.01248 -0.01623
Au15 -0.00040 0.00167 0.00056
Au16 -0.00023 -0.00155 0.00188
Au17 -0.00031 -0.00053 0.00103
Au18 -0.00188 -0.00306 -0.00276
Au19 -0.00012 -0.00222 -0.00059
Au20 -0.00184 0.00008 -0.00135
Au21 -0.00213 0.00272 -0.00005
Au22 0.00202 -0.00281 0.00010
Au23 -0.00180 -0.00041 -0.00060
Au24 0.00203 0.00138 -0.00126
Au25 -0.00034 0.00106 0.00214
Au26 -0.00048 -0.00385 -0.00053
Au27 -0.00212 -0.00135 0.00130
Au28 0.00043 0.00388 0.00049
Au29 0.00027 -0.00108 -0.00215
Au30 0.00178 0.00051 0.00063

Zn5 moved by 0.01500 -0.00006 0.00001; energy -490452.226753
Zn1 -0.00128 -0.00110 0.00144
Zn2 0.00205 -0.00194 0.00018
Zn3 0.00164 0.00278 0.00025
Zn4 -0.00127 -0.00177 -0.00054
Zn5 -0.08053 0.02674 -0.03400
Zn6 0.03941 0.00239 -0.00321
Zn7 0.00094 0.00080 0.00047
Zn8 0.00226 0.00047 0.00100
Zn9 -0.00175 -0.00293 -0.00034
Zn10 0.00194 0.00054 -0.00073
Zn11 -0.00083 0.00109 0.00034
Zn12 -0.00056 0.00129 -0.00006
Zn13 0.00232 -0.00100 0.00024
Zn14 0.00082 -0.00022 -0.00075
Zn15 -0.00094 -0.00011 0.00082
Zn16 -0.00252 0.00138 -0.00027
Zn17 -0.00392 0.00254 0.00014
Zn18 0.00413 -0.00225 -0.00011
Ba1 0.00108 0.00081 -0.00349
Ba2 0.00333 0.00428 0.00068
Ba3 0.00255 -0.00043 0.00232
Ba4 -0.00174 0.00016 -0.00098
Ba5 -0.00231 0.00069 -0.00286
Ba6 -0.00010 0.00001 -0.00002
Au1 0.00250 0.00051 -0.00108
Au2 -0.00596 0.00044 0.00297
Au3 0.01208 -0.01185 0.02337
Au4 0.00071 0.00076 -0.00145
Au5 0.00143 0.00545 -0.00148
Au6 0.00738 -0.01365 -0.01143
Au7 0.00812 0.01320 0.02019
Au8 0.00046 0.00172 -0.00190
Au9 0.00893 -0.02363 0.01085
Au10 0.00134 0.00020 -0.00347
Au11 -0.00185 -0.00037 0.00147
Au12 0.00089 -0.00106 -0.00088
Au13 -0.00041 -0.00025 0.00112
Au14 0.00198 -0.00071 -0.00081
Au15 -0.00012 0.00174 0.00141
Au16 -0.00015 -0.00147 0.00197
Au17 -0.00029 -0.00086 0.00120
Au18 0.00040 -0.00076 -0.00113
Au19 -0.00029 -0.00218 -0.00023
Au20 -0.00188 -0.00036 -0.00172
Au21 -0.00206 0.00259 0.00001
Au22 0.00204 -0.00288 -0.00008
Au23 -0.00167 -0.00034 -0.00039
Au24 0.00209 0.00147 -0.00133
Au25 -0.00039 0.00102 0.00211
Au26 -0.00043 -0.00391 -0.00057
Au27 -0.00207 -0.00190 0.00190
Au28 0.00050 0.00377 0.00059
Au29 0.00043 -0.00111 -0.00221
Au30 0.00158 0.00019 0.00049

Zn5 moved by -0.01500 0.00006 -0.00001; energy -490452.226719
Zn1 -0.00260 0.00017 -0.00002
Zn2 -0.00081 -0.00067 0.00002
Zn3 0.00185 0.00316 0.00052
Zn4 -0.00307 0.00073 -0.00188
Zn5 0.07845 -0.02923 0.03196
Zn6 -0.03736 -0.00498 0.00225
Zn7 0.00129 0.00076 0.00062
Zn8 0.00207 0.00056 0.00146
Zn9 -0.00175 -0.00299 -0.00044
Zn10 0.00194 0.00041 -0.00071
Zn11 -0.00138 0.00146 0.00061
Zn12 -0.00067 0.00128 -0.00016
Zn13 0.00228 -0.00134 0.00036
Zn14 0.00113 -0.00017 -0.00083
Zn15 -0.00102 0.00050 0.00076
Zn16 -0.00209 0.00095 -0.00034
Zn17 -0.00377 0.00242 0.00004
Zn18 0.00357 -0.00272 -0.00008
Ba1 -0.00106 -0.00082 0.00353
Ba2 0.00008 -0.00476 0.00178
Ba3 0.00240 -0.00048 0.00259
Ba4 -0.00170 0.00036 -0.00149
Ba5 -0.00264 0.00021 -0.00205
Ba6 0.00010 -0.00001 0.00003
Au1 0.00122 -0.00007 -0.00177
Au2 0.00411 0.00185 -0.00139
Au3 -0.00863 0.01314 -0.02068
Au4 -0.00011 0.00079 -0.00080
Au5 -0.00086 -0.00121 0.00175
Au6 -0.00793 0.01578 0.01387
Au7 -0.01179 -0.01159 -0.01722
Au8 -0.00013 0.00129 -0.00204
Au9 -0.00860 0.02020 -0.01283
Au10 -0.00027 -0.00019 0.00177
Au11 -0.00186 -0.00006 0.00142
Au12 0.00097 -0.00098 -0.00048
Au13 -0.00065 0.00016 0.00061
Au14 0.00184 -0.00055 -0.00147
Au15 -0.00012 0.00105 0.00101
Au16 -0.00018 -0.00155 0.00198
Au17 -0.00030 -0.00068 0.00105
Au18 0.00002 -0.00077 -0.00091
Au19 -0.00029 -0.00204 -0.00018
Au20 -0.00170 -0.00048 -0.00170
Au21 -0.00219 0.00285 -0.00007
Au22 0.00222 -0.00256 0.00014
Au23 -0.00185 -0.00054 -0.00080
Au24 0.00212 0.00136 -0.00123
Au25 -0.00032 0.00117 0.00225
Au26 -0.00051 -0.00378 -0.00041
Au27 -0.00214 -0.00093 0.00065
Au28 0.00044 0.00391 0.00039
Au29 0.00027 -0.00107 -0.00215
Au30 0.00194 0.00069 0.00071

Zn5 moved by 0.00060 0.01499 0.00000; energy -490452.226640
Zn1 -0.00212 -0.00025 -0.00008
Zn2 0.00113 -0.00045 0.00161
Zn3 0.00172 0.00305 -0.00055
Zn4 -0.00354 0.00100 -0.00057
Zn5 0.02326 -0.09187 -0.01779
Zn6 -0.00117 -0.00684 -0.00209
Zn7 0.00113 0.00064 0.00043
Zn8 0.00199 0.00050 0.00194
Zn9 -0.00183 -0.00281 -0.00031
Zn10 0.00198 0.00046 -0.00072
Zn11 -0.00105 0.00144 0.00054
Zn12 -0.00056 0.00131 -0.00011
Zn13 0.00240 -0.00130 0.00032
Zn14 0.00100 -0.00019 -0.00067
Zn15 -0.00122 0.00019 0.00081
Zn16 -0.00236 0.00115 -0.00031
Zn17 -0.00392 0.00247 0.00008
Zn18 0.00386 -0.00251 -0.00009
Ba1 0.00133 -0.00089 -0.00185
Ba2 0.00616 0.01015 -0.00097
Ba3 0.00249 -0.00053 0.00243
Ba4 -0.00169 0.00029 -0.00128
Ba5 -0.00255 0.00042 -0.00196
Ba6 0.00005 -0.00002 -0.00007
Au1 0.00154 0.00315 -0.00141
Au2 -0.00041 0.02605 0.02890
Au3 -0.00832 0.00798 -0.01403
Au4 0.00058 0.00128 -0.00067
Au5 0.00088 0.00195 0.00135
Au6 -0.01506 0.02002 0.01554
Au7 0.00879 0.00635 0.01466
Au8 0.00016 0.00234 -0.00182
Au9 -0.01620 0.01939 -0.01799
Au10 0.00372 0.00259 -0.00356
Au11 -0.00160 -0.00060 0.00037
Au12 0.00080 -0.00108 -0.00083
Au13 -0.00055 0.00024 0.00097
Au14 0.00186 -0.00065 -0.00106
Au15 -0.00009 0.00141 0.00065
Au16 -0.00012 -0.00148 0.00197
Au17 -0.00029 -0.00080 0.00120
Au18 0.00009 -0.00075 -0.00107
Au19 -0.00037 -0.00220 -0.00025
Au20 -0.00183 -0.00036 -0.00172
Au21 -0.00212 0.00276 -0.00011
Au22 0.00222 -0.00247 0.00024
Au23 -0.00181 -0.00046 -0.00070
Au24 0.00218 0.00146 -0.00131
Au25 -0.00034 0.00114 0.00227
Au26 -0.00068 -0.00398 -0.00054
Au27 -0.00203 -0.00173 0.00128
Au28 0.00045 0.00382 0.00057
Au29 0.00035 -0.00112 -0.00222
Au30 0.00174 0.00035 0.00066

Zn5 moved by -0.00060 -0.01499 0.00000; energy -490452.226665
Zn1 -0.00176 -0.00072 0.00154
Zn2 0.00010 -0.00210 -0.00140
Zn3 0.00178 0.00287 0.00132
Zn4 -0.00081 -0.00206 -0.00182
Zn5 -0.02556 0.09187 0.01675
Zn6 0.00334 0.00434 0.00113
Zn7 0.00110 0.00092 0.00066
Zn8 0.00234 0.00054 0.00051
Zn9 -0.00166 -0.00311 -0.00046
Zn10 0.00190 0.00049 -0.00073
Zn11 -0.00116 0.00111 0.00042
Zn12 -0.00067 0.00126 -0.00012
Zn13 0.00220 -0.00103 0.00028
Zn14 0.00096 -0.00020 -0.00091
Zn15 -0.00073 0.00020 0.00076
Zn16 -0.00224 0.00118 -0.00029
Zn17 -0.00377 0.00249 0.00010
Zn18 0.00383 -0.00245 -0.00009
Ba1 -0.00132 0.00091 0.00189
Ba2 -0.00255 -0.01041 0.00335
Ba3 0.00246 -0.00038 0.00248
Ba4 -0.00174 0.00024 -0.00119
Ba5 -0.00241 0.00051 -0.00295
Ba6 -0.00005 0.00002 0.00007
Au1 0.00219 -0.00271 -0.00142
Au2 -0.00144 -0.02519 -0.02924
Au3 0.01159 -0.00714 0.01700
Au4 0.00003 0.00025 -0.00161
Au5 -0.00031 0.00224 -0.00092
Au6 0.01378 -0.01765 -0.01277
Au7 -0.01239 -0.00518 -0.01207
Au8 0.00015 0.00067 -0.00215
Au9 0.01755 -0.02330 0.01662
Au10 -0.00286 -0.00281 0.00189
Au11 -0.00210 0.00016 0.00250
Au12 0.00105 -0.00096 -0.00053
Au13 -0.00051 -0.00033 0.00075
Au14 0.00195 -0.00061 -0.00122
Au15 -0.00015 0.00138 0.00177
Au16 -0.00021 -0.00154 0.00200
Au17 -0.00030 -0.00074 0.00106
Au18 0.00034 -0.00078 -0.00098
Au19 -0.00021 -0.00202 -0.00016
Au20 -0.00175 -0.00047 -0.00169
Au21 -0.00214 0.00267 0.00005
Au22 0.00204 -0.00296 -0.00017
Au23 -0.00172 -0.00042 -0.00049
Au24 0.00204 0.00138 -0.00125
Au25 -0.00036 0.00105 0.00210
Au26 -0.00026 -0.00370 -0.00043
Au27 -0.00219 -0.00110 0.00127
Au28 0.00049 0.00386 0.00041
Au29 0.00035 -0.00108 -0.00214
Au30 0.00179 0.00054 0.00053

Zn5 moved by 0.00011 -0.00001 0.01500; energy -490452.226581
Zn1 -0.00157 -0.00036 0.00203
Zn2 -0.00035 0.00057 0.00053
Zn3 0.00207 0.00220 0.00163
Zn4 -0.00234 -0.00152 -0.00090
Zn5 -0.03484 -0.01668 -0.10184
Zn6 0.00519 -0.00298 -0.00621
Zn7 0.00104 0.00067 0.00032
Zn8 0.00216 0.00096 0.00218
Zn9 -0.00174 -0.00305 -0.00040
Zn10 0.00195 0.00046 -0.00074
Zn11 -0.00094 0.00148 0.00048
Zn12 -0.00058 0.00117 0.00000
Zn13 0.00233 -0.00117 0.00032
Zn14 0.00106 -0.00014 -0.00081
Zn15 -0.00104 0.00039 0.00086
Zn16 -0.00229 0.00114 -0.00027
Zn17 -0.00386 0.00247 0.00000
Zn18 0.00388 -0.00282 -0.00030
Ba1 -0.00387 -0.00279 0.00783
Ba2 0.00098 -0.00169 -0.00058
Ba3 0.00242 -0.00042 0.00240
Ba4 -0.00178 0.00018 -0.00135
Ba5 -0.00231 0.00012 -0.00107
Ba6 -0.00001 0.00005 0.00004
Au1 0.00213 0.00001 -0.00139
Au2 0.00065 0.03119 0.02327
Au3 0.02088 -0.01920 0.02420
Au4 0.00038 0.00148 -0.00115
Au5 -0.00406 -0.00080 0.00601
Au6 -0.01116 0.01397 0.00815
Au7 0.01769 0.01639 0.02981
Au8 0.00007 0.00202 -0.00125
Au9 0.00987 -0.01896 0.00604
Au10 0.00021 0.00122 -0.00116
Au11 -0.00154 0.00004 0.00157
Au12 0.00090 -0.00114 -0.00068
Au13 -0.00061 -0.00004 0.00106
Au14 0.00167 -0.00098 -0.00080
Au15 -0.00007 0.00152 0.00127
Au16 -0.00008 -0.00143 0.00192
Au17 -0.00039 -0.00076 0.00120
Au18 0.00042 -0.00077 -0.00072
Au19 -0.00030 -0.00204 -0.00019
Au20 -0.00190 -0.00029 -0.00169
Au21 -0.00220 0.00276 -0.00006
Au22 0.00192 -0.00282 0.00019
Au23 -0.00170 -0.00053 -0.00057
Au24 0.00207 0.00132 -0.00121
Au25 -0.00038 0.00102 0.00228
Au26 -0.00054 -0.00396 -0.00017
Au27 -0.00215 -0.00097 0.00078
Au28 0.00057 0.00384 0.00050
Au29 0.00042 -0.00095 -0.00199
Au30 0.00169 0.00062 0.00062

Zn5 moved by -0.00011 0.00001 -0.01500; energy -490452.226556
Zn1 -0.00231 -0.00056 -0.00063
Zn2 0.00160 -0.00316 -0.00028
Zn3 0.00143 0.00374 -0.00087
Zn4 -0.00200 0.00049 -0.00154
Zn5 0.03239 0.01478 0.10175
Zn6 -0.00291 0.00041 0.00529
Zn7 0.00119 0.00090 0.00077
Zn8 0.00218 0.00008 0.00028
Zn9 -0.00175 -0.00287 -0.00038
Zn10 0.00193 0.00049 -0.00071
Zn11 -0.00127 0.00107 0.00048
Zn12 -0.00066 0.00140 -0.00022
Zn13 0.00227 -0.00116 0.00029
Zn14 0.00090 -0.00025 -0.00077
Zn15 -0.00092 0.00001 0.00070
Zn16 -0.00231 0.00119 -0.00033
Zn17 -0.00383 0.00250 0.00018
Zn18 0.00382 -0.00215 0.00012
Ba1 0.00373 0.00270 -0.00758
Ba2 0.00245 0.00117 0.00308
Ba3 0.00253 -0.00050 0.00251
Ba4 -0.00165 0.00034 -0.00113
Ba5 -0.00264 0.00079 -0.00387
Ba6 0.00001 -0.00005 -0.00005
Au1 0.00161 0.00041 -0.00146
Au2 -0.00257 -0.03073 -0.02293
Au3 -0.01855 0.02120 -0.02205
Au4 0.00023 0.00005 -0.00112
Au5 0.00496 0.00508 -0.00607
Au6 0.01042 -0.01203 -0.00610
Au7 -0.02029 -0.01425 -0.02612
Au8 0.00025 0.00098 -0.00272
Au9 -0.00930 0.01568 -0.00843
Au10 0.00086 -0.00114 -0.00058
Au11 -0.00215 -0.00045 0.00135
Au12 0.00096 -0.00090 -0.00068
Au13 -0.00045 -0.00005 0.00065
Au14 0.00214 -0.00028 -0.00147
Au15 -0.00017 0.00126 0.00116
Au16 -0.00025 -0.00159 0.00203
Au17 -0.00020 -0.00078 0.00105
Au18 0.00002 -0.00075 -0.00133
Au19 -0.00028 -0.00218 -0.00023
Au20 -0.00168 -0.00054 -0.00172
Au21 -0.00205 0.00268 0.00000
Au22 0.00233 -0.00262 -0.00011
Au23 -0.00182 -0.00036 -0.00062
Au24 0.00214 0.00151 -0.00135
Au25 -0.00032 0.00117 0.00209
Au26 -0.00040 -0.00372 -0.00081
Au27 -0.00207 -0.00186 0.00178
Au28 0.00038 0.00384 0.00048
Au29 0.00028 -0.00125 -0.00237
Au30 0.00183 0.00026 0.00057

Zn6 moved by 0.01500 -0.00006 0.00001; energy -490452.226767
Zn1 -0.00201 -0.00014 0.00087
Zn2 -0.00332 0.00090 0.00083
Zn3 0.00242 0.00340 -0.00008
Zn4 -0.00194 -0.00079 -0.00178
Zn5 0.03732 -0.00452 0.00324
Zn6 -0.07341 -0.01959 0.01110
Zn7 0.00139 0.00082 0.00071
Zn8 0.00262 0.00036 0.00071
Zn9 -0.00174 -0.00304 -0.00043
Zn10 0.00193 0.00043 -0.00071
Zn11 -0.00134 0.00137 0.00051
Zn12 -0.00071 0.00128 -0.00004
Zn13 0.00225 -0.00134 0.00025
Zn14 0.00112 -0.00009 -0.00085
Zn15 -0.00116 0.00049 0.00104
Zn16 -0.00204 0.00092 -0.00022
Zn17 -0.00379 0.00238 0.00004
Zn18 0.00361 -0.00264 -0.00011
Ba1 0.00111 -0.00082 0.00322
Ba2 0.00293 -0.00456 0.00164
Ba3 0.00238 -0.00053 0.00254
Ba4 -0.00181 0.00033 -0.00154
Ba5 -0.00247 0.00035 -0.00205
Ba6 0.00003 -0.00001 -0.00002
Au1 0.00159 -0.00005 -0.00174
Au2 0.00218 0.00162 -0.00001
Au3 0.00995 0.00903 -0.01448
Au4 0.00036 0.00068 -0.00097
Au5 0.00210 -0.00095 0.00460
Au6 0.00744 0.01506 0.01251
Au7 0.00398 -0.00910 -0.01126
Au8 0.00006 0.00132 -0.00189
Au9 0.00875 0.01454 -0.00880
Au10 0.00171 -0.00249 0.00223
Au11 -0.00183 -0.00012 0.00186
Au12 0.00100 -0.00100 -0.00056
Au13 -0.00044 0.00014 0.00057
Au14 0.00198 -0.00053 -0.00141
Au15 -0.00017 0.00105 0.00105
Au16 -0.00017 -0.00150 0.00196
Au17 -0.00029 -0.00070 0.00101
Au18 0.00033 -0.00075 -0.00086
Au19 -0.00028 -0.00200 -0.00021
Au20 -0.00171 -0.00047 -0.00170
Au21 -0.00218 0.00282 -0.00006
Au22 0.00214 -0.00264 -0.00014
Au23 -0.00185 -0.00059 -0.00077
Au24 0.00207 0.00132 -0.00124
Au25 -0.00035 0.00115 0.00227
Au26 -0.00039 -0.00373 -0.00035
Au27 -0.00202 -0.00080 0.00050
Au28 0.00048 0.00394 0.00042
Au29 0.00036 -0.00100 -0.00209
Au30 0.00180 0.00076 0.00068

Zn6 moved by -0.01500 0.00006 -0.00001; energy -490452.226785
Zn1 -0.00186 -0.00080 0.00058
Zn2 0.00459 -0.00335 -0.00048
Zn3 0.00107 0.00255 0.00082
Zn4 -0.00241 -0.00023 -0.00067
Zn5 -0.03939 0.00304 -0.00428
Zn6 0.07547 0.01631 -0.01272
Zn7 0.00084 0.00074 0.00039
Zn8 0.00172 0.00068 0.00177
Zn9 -0.00176 -0.00288 -0.00034
Zn10 0.00194 0.00052 -0.00074
Zn11 -0.00087 0.00118 0.00044
Zn12 -0.00052 0.00128 -0.00019
Zn13 0.00236 -0.00099 0.00035
Zn14 0.00084 -0.00030 -0.00073
Zn15 -0.00080 -0.00010 0.00056
Zn16 -0.00257 0.00141 -0.00038
Zn17 -0.00391 0.00259 0.00014
Zn18 0.00409 -0.00232 -0.00008
Ba1 -0.00114 0.00081 -0.00319
Ba2 0.00052 0.00408 0.00083
Ba3 0.00257 -0.00038 0.00236
Ba4 -0.00162 0.00019 -0.00093
Ba5 -0.00249 0.00056 -0.00286
Ba6 -0.00003 0.00001 0.00002
Au1 0.00212 0.00047 -0.00106
Au2 -0.00404 0.00039 0.00135
Au3 -0.00617 -0.00778 0.01729
Au4 0.00023 0.00085 -0.00128
Au5 -0.00153 0.00521 -0.00442
Au6 -0.00776 -0.01301 -0.01014
Au7 -0.00788 0.01064 0.01405
Au8 0.00028 0.00169 -0.00207
Au9 -0.00874 -0.01792 0.00678
Au10 -0.00067 0.00240 -0.00391
Au11 -0.00189 -0.00032 0.00098
Au12 0.00086 -0.00104 -0.00079
Au13 -0.00063 -0.00023 0.00115
Au14 0.00185 -0.00073 -0.00086
Au15 -0.00006 0.00174 0.00137
Au16 -0.00016 -0.00152 0.00200
Au17 -0.00031 -0.00084 0.00125
Au18 0.00009 -0.00078 -0.00119
Au19 -0.00030 -0.00222 -0.00020
Au20 -0.00187 -0.00037 -0.00172
Au21 -0.00207 0.00261 0.00000
Au22 0.00212 -0.00279 0.00019
Au23 -0.00168 -0.00030 -0.00042
Au24 0.00214 0.00151 -0.00132
Au25 -0.00035 0.00104 0.00209
Au26 -0.00056 -0.00395 -0.00063
Au27 -0.00219 -0.00202 0.00206
Au28 0.00046 0.00373 0.00056
Au29 0.00034 -0.00119 -0.00227
Au30 0.00172 0.00012 0.00052

Zn6 moved by 0.00060 0.01499 0.00000; energy -490452.226795
Zn1 -0.00166 -0.00019 0.00010
Zn2 0.00161 0.01224 0.01807
Zn3 0.00187 0.00332 -0.00091
Zn4 -0.00211 0.00166 -0.00170
Zn5 0.00411 -0.00667 -0.00213
Zn6 -0.02040 -0.07470 -0.00726
Zn7 0.00094 0.00096 0.00076
Zn8 0.00172 0.00087 0.00100
Zn9 -0.00172 -0.00296 -0.00034
Zn10 0.00193 0.00060 -0.00073
Zn11 -0.00102 0.00112 0.00043
Zn12 -0.00055 0.00128 -0.00014
Zn13 0.00232 -0.00114 0.00026
Zn14 0.00095 -0.00018 -0.00076
Zn15 -0.00113 0.00025 0.00085
Zn16 -0.00224 0.00121 -0.00019
Zn17 -0.00390 0.00242 0.00009
Zn18 0.00386 -0.00236 -0.00010
Ba1 -0.00124 -0.00114 -0.00194
Ba2 -0.00304 0.01075 -0.00070
Ba3 0.00243 -0.00055 0.00235
Ba4 -0.00157 0.00024 -0.00151
Ba5 -0.00219 0.00072 -0.00237
Ba6 -0.00008 0.00002 0.00004
Au1 0.00243 -0.00072 0.00031
Au2 -0.00198 0.00136 0.00338
Au3 0.01045 0.00705 -0.01055
Au4 0.00021 0.00074 -0.00129
Au5 -0.00187 0.00222 -0.00029
Au6 0.01386 0.02104 0.01546
Au7 -0.00864 0.00384 0.00927
Au8 0.00020 0.00144 -0.00257
Au9 0.01409 0.01219 -0.01352
Au10 -0.00618 0.00908 -0.00526
Au11 -0.00179 0.00007 0.00175
Au12 0.00092 -0.00088 -0.00067
Au13 -0.00042 -0.00004 0.00111
Au14 0.00232 -0.00046 -0.00096
Au15 -0.00033 0.00130 0.00078
Au16 -0.00020 -0.00146 0.00197
Au17 -0.00028 -0.00078 0.00113
Au18 -0.00009 -0.00091 -0.00102
Au19 -0.00040 -0.00218 -0.00021
Au20 -0.00166 -0.00028 -0.00174
Au21 -0.00211 0.00269 -0.00004
Au22 0.00220 -0.00282 -0.00043
Au23 -0.00166 -0.00071 -0.00054
Au24 0.00210 0.00144 -0.00130
Au25 -0.00043 0.00116 0.00220
Au26 -0.00024 -0.00386 -0.00048
Au27 -0.00201 -0.00162 0.00151
Au28 0.00056 0.00391 0.00050
Au29 0.00035 -0.00108 -0.00220
Au30 0.00171 0.00049 0.00051

Zn6 moved by -0.00060 -0.01499 0.00000; energy -490452.226752
Zn1 -0.00221 -0.00077 0.00135
Zn2 -0.00042 -0.01538 -0.01868
Zn3 0.00163 0.00259 0.00168
Zn4 -0.00225 -0.00269 -0.00072
Zn5 -0.00629 0.00512 0.00101
Zn6 0.02209 0.07319 0.00562
Zn7 0.00128 0.00061 0.00034
Zn8 0.00262 0.00015 0.00146
Zn9 -0.00178 -0.00296 -0.00043
Zn10 0.00194 0.00035 -0.00072
Zn11 -0.00119 0.00143 0.00052
Zn12 -0.00068 0.00129 -0.00009
Zn13 0.00228 -0.00120 0.00034
Zn14 0.00101 -0.00021 -0.00082
Zn15 -0.00083 0.00015 0.00073
Zn16 -0.00236 0.00112 -0.00041
Zn17 -0.00379 0.00255 0.00009
Zn18 0.00383 -0.00261 -0.00008
Ba1 0.00124 0.00116 0.00197
Ba2 0.00630 -0.01099 0.00308
Ba3 0.00252 -0.00037 0.00256
Ba4 -0.00186 0.00028 -0.00097
Ba5 -0.00276 0.00020 -0.00254
Ba6 0.00008 -0.00002 -0.00004
Au1 0.00130 0.00114 -0.00310
Au2 0.00015 0.00071 -0.00201
Au3 -0.00655 -0.00615 0.01357
Au4 0.00038 0.00079 -0.00097
Au5 0.00247 0.00197 0.00076
Au6 -0.01341 -0.01852 -0.01259
Au7 0.00469 -0.00267 -0.00685
Au8 0.00014 0.00158 -0.00142
Au9 -0.01476 -0.01574 0.01186
Au10 0.00772 -0.00994 0.00369
Au11 -0.00192 -0.00050 0.00110
Au12 0.00094 -0.00116 -0.00068
Au13 -0.00064 -0.00005 0.00061
Au14 0.00151 -0.00080 -0.00131
Au15 0.00009 0.00149 0.00163
Au16 -0.00013 -0.00156 0.00199
Au17 -0.00032 -0.00076 0.00112
Au18 0.00051 -0.00063 -0.00102
Au19 -0.00018 -0.00204 -0.00021
Au20 -0.00192 -0.00056 -0.00167
Au21 -0.00215 0.00275 -0.00002
Au22 0.00206 -0.00262 0.00049
Au23 -0.00187 -0.00018 -0.00065
Au24 0.00211 0.00139 -0.00126
Au25 -0.00027 0.00103 0.00216
Au26 -0.00071 -0.00382 -0.00050
Au27 -0.00220 -0.00121 0.00104
Au28 0.00038 0.00377 0.00049
Au29 0.00035 -0.00111 -0.00216
Au30 0.00181 0.00040 0.00068

Zn6 moved by 0.00011 -0.00001 0.01500; energy -490452.226762
Zn1 -0.00228 -0.00101 0.00209
Zn2 0.00175 0.01682 0.01150
Zn3 0.00131 0.00319 0.00166
Zn4 -0.00253 -0.00070 -0.00109
Zn5 -0.00360 -0.00232 -0.00624
Zn6 0.01273 -0.00877 -0.07501
Zn7 0.00099 0.00085 0.00055
Zn8 0.00137 0.00102 0.00217
Zn9 -0.00171 -0.00300 -0.00044
Zn10 0.00188 0.00040 -0.00076
Zn11 -0.00107 0.00123 0.00035
Zn12 -0.00062 0.00130 -0.00013
Zn13 0.00229 -0.00125 0.00027
Zn14 0.00102 -0.00011 -0.00076
Zn15 -0.00078 0.00022 0.00103
Zn16 -0.00236 0.00082 -0.00046
Zn17 -0.00377 0.00250 0.00018
Zn18 0.00379 -0.00271 -0.00022
Ba1 0.00397 -0.00244 0.00875
Ba2 0.00262 -0.00248 -0.00038
Ba3 0.00256 -0.00040 0.00241
Ba4 -0.00164 0.00023 -0.00131
Ba5 -0.00264 0.00003 -0.00158
Ba6 0.00006 0.00008 -0.00009
Au1 0.00192 -0.00123 -0.00202
Au2 0.00060 0.00357 0.00126
Au3 -0.01250 -0.01331 0.01434
Au4 0.00018 0.00011 -0.00174
Au5 0.00749 -0.00143 0.01237
Au6 0.01070 0.01331 0.00846
Au7 -0.01436 0.01206 0.01966
Au8 0.00024 0.00196 -0.00163
Au9 -0.00791 -0.01287 0.00452
Au10 0.00266 -0.00052 -0.00085
Au11 -0.00194 -0.00003 0.00288
Au12 0.00087 -0.00100 -0.00066
Au13 -0.00059 -0.00001 0.00107
Au14 0.00192 -0.00085 -0.00095
Au15 -0.00003 0.00136 0.00115
Au16 -0.00016 -0.00154 0.00196
Au17 -0.00027 -0.00065 0.00110
Au18 0.00008 -0.00082 -0.00098
Au19 -0.00036 -0.00207 -0.00017
Au20 -0.00170 -0.00033 -0.00172
Au21 -0.00216 0.00274 0.00005
Au22 0.00198 -0.00257 -0.00018
Au23 -0.00173 -0.00053 -0.00061
Au24 0.00216 0.00127 -0.00124
Au25 -0.00039 0.00105 0.00230
Au26 -0.00079 -0.00404 -0.00008
Au27 -0.00197 -0.00054 0.00031
Au28 0.00048 0.00379 0.00047
Au29 0.00053 -0.00095 -0.00207
Au30 0.00170 0.00062 0.00052

Zn6 moved by -0.00011 0.00001 -0.01500; energy -490452.226780
Zn1 -0.00159 0.00008 -0.00065
Zn2 -0.00055 -0.02015 -0.01170
Zn3 0.00218 0.00278 -0.00094
Zn4 -0.00182 -0.00033 -0.00136
Zn5 0.00129 0.00073 0.00516
Zn6 -0.01000 0.00533 0.07505
Zn7 0.00125 0.00072 0.00055
Zn8 0.00295 0.00004 0.00032
Zn9 -0.00178 -0.00292 -0.00034
Zn10 0.00199 0.00055 -0.00069
Zn11 -0.00114 0.00132 0.00060
Zn12 -0.00062 0.00127 -0.00010
Zn13 0.00231 -0.00108 0.00033
Zn14 0.00094 -0.00028 -0.00083
Zn15 -0.00118 0.00017 0.00055
Zn16 -0.00224 0.00151 -0.00014
Zn17 -0.00393 0.00247 0.00001
Zn18 0.00390 -0.00225 0.00004
Ba1 -0.00383 0.00234 -0.00847
Ba2 0.00081 0.00197 0.00288
Ba3 0.00239 -0.00051 0.00249
Ba4 -0.00179 0.00030 -0.00117
Ba5 -0.00232 0.00087 -0.00334
Ba6 -0.00007 -0.00007 0.00008
Au1 0.00181 0.00166 -0.00082
Au2 -0.00248 -0.00151 0.00013
Au3 0.01697 0.01491 -0.01167
Au4 0.00041 0.00141 -0.00052
Au5 -0.00752 0.00580 -0.01305
Au6 -0.01081 -0.01136 -0.00637
Au7 0.00971 -0.01019 -0.01647
Au8 0.00009 0.00105 -0.00234
Au9 0.00789 0.00978 -0.00691
Au10 -0.00163 0.00064 -0.00091
Au11 -0.00177 -0.00039 -0.00002
Au12 0.00099 -0.00104 -0.00069
Au13 -0.00048 -0.00008 0.00064
Au14 0.00190 -0.00041 -0.00132
Au15 -0.00021 0.00142 0.00128
Au16 -0.00017 -0.00148 0.00199
Au17 -0.00032 -0.00090 0.00115
Au18 0.00034 -0.00070 -0.00107
Au19 -0.00022 -0.00215 -0.00024
Au20 -0.00187 -0.00050 -0.00169
Au21 -0.00209 0.00269 -0.00011
Au22 0.00227 -0.00285 0.00023
Au23 -0.00179 -0.00035 -0.00058
Au24 0.00206 0.00156 -0.00132
Au25 -0.00031 0.00114 0.00207
Au26 -0.00015 -0.00364 -0.00090
Au27 -0.00224 -0.00228 0.00225
Au28 0.00046 0.00389 0.00051
Au29 0.00018 -0.00124 -0.00229
Au30 0.00182 0.00027 0.00067

Zn13 moved by 0.01500 -0.00006 0.00001; energy -490452.226711
Zn1 -0.00196 -0.00055 0.00046
Zn2 0.00064 -0.00111 0.00018
Zn3 0.00174 0.00267 0.00033
Zn4 -0.00236 -0.00054 -0.00128
Zn5 -0.00109 -0.00068 -0.00052
Zn6 0.00105 -0.00126 -0.00049
Zn7 0.00090 0.00073 0.00056
Zn8 0.00223 0.00044 0.00129
Zn9 -0.00168 -0.00319 -0.00077
Zn10 0.00247 0.00050 -0.00030
Zn11 -0.00084 0.00133 0.00042
Zn12 -0.00053 0.00105 0.00000
Zn13 -0.08623 0.02566 -0.02970
Zn14 0.00177 -0.00100 -0.00019
Zn15 -0.00098 -0.00005 0.00075
Zn16 0.00028 0.00139 -0.00060
Zn17 0.03536 0.00595 -0.00295
Zn18 -0.00029 -0.00162 0.00113
Ba1 -0.00001 -0.00003 -0.00016
Ba2 0.00162 -0.00022 0.00120
Ba3 0.00321 0.00035 -0.00068
Ba4 -0.00176 0.00052 -0.00097
Ba5 -0.00245 0.00085 -0.00263
Ba6 0.00155 0.00422 -0.00142
Au1 0.00198 0.00001 -0.00161
Au2 -0.00085 0.00111 0.00070
Au3 0.00172 0.00043 0.00166
Au4 0.00026 0.00072 -0.00080
Au5 0.00038 0.00221 0.00035
Au6 -0.00017 0.00072 0.00108
Au7 -0.00194 0.00059 0.00107
Au8 0.00028 0.00144 -0.00162
Au9 0.00011 -0.00141 -0.00124
Au10 0.00053 0.00010 -0.00086
Au11 -0.00188 -0.00013 0.00156
Au12 0.00075 -0.00108 -0.00076
Au13 -0.00054 0.00011 0.00078
Au14 0.00198 -0.00056 -0.00113
Au15 -0.00018 0.00140 0.00094
Au16 -0.00016 -0.00152 0.00152
Au17 0.00002 -0.00095 0.00158
Au18 0.00027 -0.00072 -0.00100
Au19 -0.00030 -0.00235 -0.00020
Au20 -0.00164 -0.00049 -0.00162
Au21 -0.00151 0.00338 0.00035
Au22 0.00206 -0.00284 -0.00007
Au23 -0.00081 0.00015 -0.00210
Au24 0.01309 0.01246 0.01728
Au25 0.00974 -0.02382 0.01025
Au26 -0.00041 -0.00405 -0.00091
Au27 -0.00198 -0.00086 0.00132
Au28 0.00978 -0.01069 -0.01323
Au29 0.00159 0.00126 -0.00336
Au30 0.01518 -0.01003 0.02645

Zn13 moved by -0.01500 0.00006 -0.00001; energy -490452.226628
Zn1 -0.00192 -0.00041 0.00099
Zn2 0.00060 -0.00146 0.00005
Zn3 0.00175 0.00324 0.00045
Zn4 -0.00198 -0.00049 -0.00117
Zn5 -0.00114 -0.00089 -0.00058
Zn6 0.00116 -0.00129 -0.00046
Zn7 0.00133 0.00084 0.00053
Zn8 0.00211 0.00059 0.00116
Zn9 -0.00181 -0.00273 -0.00002
Zn10 0.00140 0.00045 -0.00120
Zn11 -0.00137 0.00123 0.00054
Zn12 -0.00071 0.00152 -0.00023
Zn13 0.09047 -0.02750 0.03095
Zn14 0.00018 0.00061 -0.00142
Zn15 -0.00099 0.00044 0.00084
Zn16 -0.00488 0.00098 0.00002
Zn17 -0.04273 -0.00091 0.00310
Zn18 0.00796 -0.00346 -0.00143
Ba1 0.00001 0.00003 0.00016
Ba2 0.00181 -0.00031 0.00127
Ba3 0.00172 -0.00125 0.00556
Ba4 -0.00167 0.00001 -0.00150
Ba5 -0.00251 0.00007 -0.00226
Ba6 -0.00153 -0.00427 0.00145
Au1 0.00174 0.00043 -0.00124
Au2 -0.00100 0.00093 0.00065
Au3 0.00185 0.00040 0.00175
Au4 0.00034 0.00083 -0.00146
Au5 0.00020 0.00201 0.00007
Au6 -0.00026 0.00081 0.00096
Au7 -0.00188 0.00066 0.00120
Au8 0.00005 0.00158 -0.00233
Au9 0.00013 -0.00137 -0.00118
Au10 0.00053 -0.00001 -0.00087
Au11 -0.00183 -0.00030 0.00129
Au12 0.00110 -0.00095 -0.00059
Au13 -0.00052 -0.00019 0.00095
Au14 0.00183 -0.00069 -0.00114
Au15 -0.00006 0.00138 0.00148
Au16 -0.00017 -0.00151 0.00244
Au17 -0.00061 -0.00059 0.00067
Au18 0.00016 -0.00081 -0.00105
Au19 -0.00028 -0.00187 -0.00020
Au20 -0.00194 -0.00034 -0.00180
Au21 -0.00274 0.00205 -0.00040
Au22 0.00220 -0.00262 0.00016
Au23 -0.00272 -0.00095 0.00090
Au24 -0.00908 -0.01002 -0.02061
Au25 -0.01055 0.02685 -0.00619
Au26 -0.00053 -0.00363 -0.00007
Au27 -0.00224 -0.00197 0.00125
Au28 -0.00870 0.01778 0.01370
Au29 -0.00087 -0.00346 -0.00086
Au30 -0.01142 0.01056 -0.02428

Zn13 moved by 0.00060 0.01499 0.00000; energy -490452.226712
Zn1 -0.00155 -0.00054 0.00067
Zn2 0.00046 -0.00131 0.00008
Zn3 0.00152 0.00279 0.00002
Zn4 -0.00218 -0.00054 -0.00120
Zn5 -0.00094 -0.00092 -0.00056
Zn6 0.00093 -0.00124 -0.00056
Zn7 0.00132 0.00076 0.00052
Zn8 0.00218 0.00056 0.00129
Zn9 -0.00198 -0.00272 0.00025
Zn10 0.00239 0.00046 -0.00083
Zn11 -0.00134 0.00133 0.00013
Zn12 -0.00074 0.00130 -0.00016
Zn13 0.02542 -0.08123 -0.01113
Zn14 -0.00027 0.00169 0.00007
Zn15 -0.00108 0.00046 0.00026
Zn16 -0.00199 0.00180 0.00172
Zn17 -0.00562 -0.00213 -0.00170
Zn18 0.00494 0.00805 0.01727
Ba1 -0.00003 0.00005 -0.00008
Ba2 0.00171 -0.00032 0.00115
Ba3 0.00382 -0.00113 0.00000
Ba4 -0.00152 0.00027 -0.00119
Ba5 -0.00268 0.00036 -0.00300
Ba6 0.00501 0.00972 -0.00263
Au1 0.00191 0.00015 -0.00140
Au2 -0.00074 0.00096 0.00055
Au3 0.00177 0.00042 0.00191
Au4 0.00026 0.00074 -0.00134
Au5 0.00037 0.00225 0.00008
Au6 -0.00018 0.00086 0.00098
Au7 -0.00189 0.00063 0.00119
Au8 0.00015 0.00153 -0.00181
Au9 0.00013 -0.00134 -0.00104
Au10 0.00053 -0.00004 -0.00085
Au11 -0.00194 -0.00018 0.00145
Au12 0.00075 -0.00092 -0.00046
Au13 -0.00055 -0.00002 0.00086
Au14 0.00190 -0.00062 -0.00117
Au15 -0.00015 0.00130 0.00129
Au16 -0.00020 -0.00137 0.00218
Au17 -0.00075 -0.00068 0.00110
Au18 0.00023 -0.00074 -0.00090
Au19 -0.00014 -0.00208 -0.00033
Au20 -0.00203 -0.00038 -0.00150
Au21 -0.00252 0.00548 -0.00034
Au22 0.00178 -0.00247 -0.00083
Au23 0.00291 0.00434 -0.00239
Au24 0.01287 0.00627 0.01142
Au25 -0.02341 0.03085 -0.01246
Au26 -0.00065 -0.00439 -0.00108
Au27 -0.00211 -0.00064 0.00111
Au28 -0.01275 0.02056 0.01351
Au29 0.00165 -0.00193 -0.00197
Au30 -0.00498 0.00394 -0.00816

Zn13 moved by -0.00060 -0.01499 0.00000; energy -490452.226784
Zn1 -0.00232 -0.00042 0.00077
Zn2 0.00078 -0.00126 0.00015
Zn3 0.00197 0.00313 0.00076
Zn4 -0.00216 -0.00049 -0.00125
Zn5 -0.00128 -0.00064 -0.00054
Zn6 0.00128 -0.00131 -0.00039
Zn7 0.00091 0.00081 0.00058
Zn8 0.00216 0.00047 0.00116
Zn9 -0.00150 -0.00320 -0.00102
Zn10 0.00149 0.00050 -0.00066
Zn11 -0.00087 0.00122 0.00083
Zn12 -0.00050 0.00127 -0.00007
Zn13 -0.01998 0.07691 0.01291
Zn14 0.00221 -0.00205 -0.00172
Zn15 -0.00088 -0.00007 0.00131
Zn16 -0.00260 0.00050 -0.00230
Zn17 -0.00206 0.00702 0.00189
Zn18 0.00279 -0.01261 -0.01671
Ba1 0.00003 -0.00005 0.00007
Ba2 0.00172 -0.00021 0.00133
Ba3 0.00115 0.00020 0.00485
Ba4 -0.00191 0.00026 -0.00129
Ba5 -0.00227 0.00055 -0.00191
Ba6 -0.00519 -0.00997 0.00276
Au1 0.00181 0.00028 -0.00145
Au2 -0.00112 0.00108 0.00081
Au3 0.00181 0.00042 0.00150
Au4 0.00033 0.00080 -0.00091
Au5 0.00021 0.00198 0.00033
Au6 -0.00024 0.00067 0.00107
Au7 -0.00192 0.00063 0.00108
Au8 0.00018 0.00148 -0.00215
Au9 0.00011 -0.00144 -0.00138
Au10 0.00053 0.00012 -0.00087
Au11 -0.00177 -0.00025 0.00141
Au12 0.00110 -0.00112 -0.00090
Au13 -0.00051 -0.00007 0.00085
Au14 0.00192 -0.00063 -0.00110
Au15 -0.00009 0.00148 0.00113
Au16 -0.00013 -0.00166 0.00179
Au17 0.00016 -0.00085 0.00116
Au18 0.00019 -0.00078 -0.00114
Au19 -0.00043 -0.00215 -0.00008
Au20 -0.00156 -0.00045 -0.00192
Au21 -0.00174 -0.00006 0.00027
Au22 0.00247 -0.00296 0.00090
Au23 -0.00621 -0.00484 0.00117
Au24 -0.00887 -0.00334 -0.01425
Au25 0.02119 -0.02684 0.01597
Au26 -0.00028 -0.00328 0.00010
Au27 -0.00211 -0.00218 0.00147
Au28 0.01443 -0.01350 -0.01323
Au29 -0.00091 -0.00023 -0.00244
Au30 0.00849 -0.00286 0.00932

Zn13 moved by 0.00011 -0.00001 0.01500; energy -490452.226627
Zn1 -0.00230 -0.00054 0.00096
Zn2 0.00070 -0.00130 0.00015
Zn3 0.00183 0.00305 0.00063
Zn4 -0.00217 -0.00059 -0.00124
Zn5 -0.00118 -0.00076 -0.00053
Zn6 0.00106 -0.00131 -0.00051
Zn7 0.00115 0.00077 0.00058
Zn8 0.00219 0.00045 0.00130
Zn9 -0.00160 -0.00234 0.00082
Zn10 0.00235 0.00153 0.00047
Zn11 -0.00102 0.00138 0.00031
Zn12 -0.00058 0.00112 -0.00033
Zn13 -0.02904 -0.01096 -0.09566
Zn14 0.00040 -0.00130 -0.00013
Zn15 -0.00079 -0.00098 0.00225
Zn16 -0.00259 0.00320 -0.00008
Zn17 -0.00028 0.00069 -0.00569
Zn18 0.00489 0.01586 0.01275
Ba1 -0.00003 0.00001 -0.00005
Ba2 0.00165 -0.00023 0.00127
Ba3 -0.00121 -0.00371 0.01060
Ba4 -0.00168 0.00037 -0.00107
Ba5 -0.00275 0.00096 -0.00146
Ba6 -0.00144 -0.00304 -0.00100
Au1 0.00190 0.00022 -0.00138
Au2 -0.00100 0.00087 0.00065
Au3 0.00176 0.00043 0.00157
Au4 0.00041 0.00085 -0.00116
Au5 0.00027 0.00207 0.00037
Au6 -0.00024 0.00074 0.00104
Au7 -0.00190 0.00053 0.00115
Au8 0.00033 0.00148 -0.00184
Au9 0.00019 -0.00128 -0.00116
Au10 0.00055 0.00003 -0.00089
Au11 -0.00194 -0.00029 0.00140
Au12 0.00081 -0.00098 -0.00085
Au13 -0.00052 0.00006 0.00083
Au14 0.00188 -0.00061 -0.00115
Au15 -0.00021 0.00142 0.00120
Au16 -0.00035 -0.00165 0.00209
Au17 -0.00055 -0.00029 0.00133
Au18 0.00024 -0.00062 -0.00103
Au19 -0.00024 -0.00205 -0.00020
Au20 -0.00174 -0.00036 -0.00163
Au21 -0.00140 0.00291 0.00049
Au22 0.00242 -0.00144 -0.00057
Au23 -0.00261 -0.00035 -0.00132
Au24 0.02088 0.01299 0.02470
Au25 0.00691 -0.01006 0.00429
Au26 -0.00043 -0.00379 -0.00026
Au27 -0.00202 -0.00132 0.00112
Au28 -0.01297 0.01897 0.01080
Au29 -0.00604 -0.00392 0.00467
Au30 0.02808 -0.01688 0.03142

Zn13 moved by -0.00011 0.00001 -0.01500; energy -490452.226607
Zn1 -0.00157 -0.00041 0.00049
Zn2 0.00054 -0.00127 0.00008
Zn3 0.00167 0.00287 0.00015
Zn4 -0.00218 -0.00045 -0.00121
Zn5 -0.00106 -0.00081 -0.00057
Zn6 0.00115 -0.00124 -0.00045
Zn7 0.00108 0.00079 0.00052
Zn8 0.00215 0.00058 0.00115
Zn9 -0.00189 -0.00360 -0.00162
Zn10 0.00151 -0.00061 -0.00198
Zn11 -0.00119 0.00117 0.00064
Zn12 -0.00066 0.00145 0.00011
Zn13 0.03298 0.01024 0.09497
Zn14 0.00157 0.00088 -0.00146
Zn15 -0.00118 0.00134 -0.00064
Zn16 -0.00202 -0.00084 -0.00054
Zn17 -0.00747 0.00430 0.00585
Zn18 0.00286 -0.02008 -0.01245
Ba1 0.00003 -0.00001 0.00005
Ba2 0.00178 -0.00030 0.00121
Ba3 0.00631 0.00293 -0.00596
Ba4 -0.00176 0.00016 -0.00139
Ba5 -0.00221 -0.00004 -0.00342
Ba6 0.00143 0.00301 0.00098
Au1 0.00182 0.00021 -0.00147
Au2 -0.00085 0.00116 0.00070
Au3 0.00182 0.00041 0.00184
Au4 0.00019 0.00070 -0.00111
Au5 0.00030 0.00215 0.00005
Au6 -0.00018 0.00078 0.00100
Au7 -0.00191 0.00073 0.00112
Au8 0.00000 0.00154 -0.00212
Au9 0.00004 -0.00150 -0.00126
Au10 0.00052 0.00006 -0.00083
Au11 -0.00178 -0.00014 0.00146
Au12 0.00104 -0.00107 -0.00050
Au13 -0.00054 -0.00014 0.00089
Au14 0.00194 -0.00065 -0.00112
Au15 -0.00003 0.00135 0.00121
Au16 0.00001 -0.00137 0.00187
Au17 -0.00004 -0.00124 0.00093
Au18 0.00018 -0.00091 -0.00101
Au19 -0.00033 -0.00217 -0.00021
Au20 -0.00185 -0.00047 -0.00178
Au21 -0.00286 0.00253 -0.00055
Au22 0.00185 -0.00403 0.00069
Au23 -0.00094 -0.00056 0.00014
Au24 -0.01789 -0.01094 -0.02858
Au25 -0.00763 0.01225 0.00024
Au26 -0.00051 -0.00387 -0.00071
Au27 -0.00221 -0.00149 0.00145
Au28 0.01443 -0.01190 -0.01001
Au29 0.00642 0.00167 -0.00845
Au30 -0.02291 0.01687 -0.02839

Zn14 moved by 0.01500 -0.00006 0.00001; energy -490452.226738
Zn1 -0.00183 -0.00049 0.00072
Zn2 0.00070 -0.00129 0.00013
Zn3 0.00164 0.00289 0.00038
Zn4 -0.00214 -0.00049 -0.00119
Zn5 -0.00127 -0.00075 -0.00047
Zn6 0.00124 -0.00131 -0.00044
Zn7 0.00115 0.00053 0.00049
Zn8 0.00220 0.00056 0.00107
Zn9 -0.00022 -0.00227 0.00037
Zn10 -0.00163 0.00120 -0.00139
Zn11 -0.00129 0.00113 0.00069
Zn12 -0.00053 0.00105 -0.00020
Zn13 0.00309 -0.00246 -0.00027
Zn14 -0.07945 0.01492 0.01580
Zn15 -0.00078 0.00009 0.00075
Zn16 -0.00229 0.00106 -0.00010
Zn17 -0.00351 0.00279 -0.00050
Zn18 0.00437 -0.00231 -0.00073
Ba1 -0.00002 0.00010 -0.00002
Ba2 0.00171 -0.00035 0.00145
Ba3 0.00410 0.00420 0.00496
Ba4 -0.00173 0.00060 -0.00137
Ba5 -0.00246 0.00060 -0.00259
Ba6 0.00149 0.00170 0.00543
Au1 0.00185 0.00022 -0.00142
Au2 -0.00097 0.00108 0.00062
Au3 0.00175 0.00047 0.00174
Au4 0.00025 0.00091 -0.00114
Au5 0.00029 0.00209 0.00014
Au6 -0.00025 0.00075 0.00105
Au7 -0.00193 0.00068 0.00114
Au8 0.00014 0.00155 -0.00179
Au9 0.00017 -0.00138 -0.00126
Au10 0.00048 -0.00001 -0.00078
Au11 -0.00190 -0.00020 0.00134
Au12 0.00105 -0.00123 -0.00096
Au13 -0.00061 0.00002 0.00071
Au14 0.00180 -0.00064 -0.00110
Au15 -0.00004 0.00127 0.00108
Au16 -0.00012 -0.00087 0.00207
Au17 0.00791 -0.00722 -0.02180
Au18 0.00028 -0.00069 -0.00113
Au19 -0.00017 -0.00218 -0.00024
Au20 -0.00171 -0.00018 -0.00174
Au21 0.04843 0.00799 0.00662
Au22 0.00191 -0.00276 0.00018
Au23 0.00476 0.00987 -0.01272
Au24 0.00240 0.00174 -0.00068
Au25 0.00572 -0.01209 0.01240
Au26 -0.00043 -0.00404 -0.00058
Au27 -0.00203 -0.00144 0.00127
Au28 0.00604 -0.01490 -0.00460
Au29 0.00040 -0.00105 -0.00180
Au30 0.00200 0.00055 0.00041

Zn14 moved by -0.01500 0.00006 -0.00001; energy -490452.226718
Zn1 -0.00205 -0.00046 0.00073
Zn2 0.00054 -0.00128 0.00010
Zn3 0.00185 0.00304 0.00040
Zn4 -0.00220 -0.00055 -0.00126
Zn5 -0.00096 -0.00081 -0.00063
Zn6 0.00097 -0.00124 -0.00052
Zn7 0.00108 0.00103 0.00061
Zn8 0.00214 0.00047 0.00138
Zn9 -0.00328 -0.00361 -0.00119
Zn10 0.00548 -0.00035 0.00004
Zn11 -0.00092 0.00141 0.00028
Zn12 -0.00072 0.00150 -0.00003
Zn13 0.00151 0.00010 0.00090
Zn14 0.08185 -0.01490 -0.01764
Zn15 -0.00118 0.00030 0.00083
Zn16 -0.00230 0.00127 -0.00049
Zn17 -0.00417 0.00217 0.00069
Zn18 0.00332 -0.00266 0.00060
Ba1 0.00002 -0.00009 0.00002
Ba2 0.00173 -0.00018 0.00102
Ba3 0.00089 -0.00522 -0.00012
Ba4 -0.00171 -0.00006 -0.00111
Ba5 -0.00249 0.00032 -0.00232
Ba6 -0.00153 -0.00167 -0.00532
Au1 0.00187 0.00022 -0.00143
Au2 -0.00089 0.00096 0.00073
Au3 0.00183 0.00037 0.00167
Au4 0.00035 0.00063 -0.00112
Au5 0.00028 0.00213 0.00027
Au6 -0.00017 0.00078 0.00100
Au7 -0.00188 0.00057 0.00113
Au8 0.00018 0.00147 -0.00217
Au9 0.00007 -0.00139 -0.00115
Au10 0.00058 0.00009 -0.00094
Au11 -0.00181 -0.00023 0.00152
Au12 0.00081 -0.00084 -0.00042
Au13 -0.00046 -0.00010 0.00102
Au14 0.00202 -0.00061 -0.00117
Au15 -0.00020 0.00150 0.00133
Au16 -0.00017 -0.00215 0.00188
Au17 -0.00846 0.00550 0.02335
Au18 0.00014 -0.00084 -0.00092
Au19 -0.00040 -0.00204 -0.00017
Au20 -0.00187 -0.00065 -0.00167
Au21 -0.05314 -0.00227 -0.00687
Au22 0.00234 -0.00267 -0.00012
Au23 -0.00838 -0.01114 0.01202
Au24 0.00177 0.00112 -0.00187
Au25 -0.00634 0.01378 -0.00767
Au26 -0.00051 -0.00365 -0.00041
Au27 -0.00219 -0.00139 0.00129
Au28 -0.00507 0.02313 0.00572
Au29 0.00030 -0.00114 -0.00257
Au30 0.00153 0.00033 0.00077

Zn14 moved by 0.00060 0.01499 0.00000; energy -490452.226754
Zn1 -0.00202 -0.00038 0.00099
Zn2 0.00065 -0.00130 0.00006
Zn3 0.00176 0.00294 0.00038
Zn4 -0.00218 -0.00062 -0.00124
Zn5 -0.00115 -0.00078 -0.00049
Zn6 0.00122 -0.00127 -0.00039
Zn7 0.00081 0.00078 0.00074
Zn8 0.00216 0.00051 0.00121
Zn9 -0.00190 -0.00218 -0.00199
Zn10 0.00300 0.01004 -0.01555
Zn11 -0.00082 0.00131 0.00050
Zn12 -0.00071 0.00134 0.00023
Zn13 0.00153 0.00068 -0.00078
Zn14 0.01281 -0.07274 0.00898
Zn15 -0.00108 -0.00013 0.00091
Zn16 -0.00254 0.00144 -0.00144
Zn17 -0.00422 0.00520 0.00047
Zn18 0.00456 -0.00221 -0.00020
Ba1 0.00003 -0.00001 0.00015
Ba2 0.00169 -0.00017 0.00129
Ba3 0.00788 0.00908 0.00608
Ba4 -0.00188 0.00010 -0.00059
Ba5 -0.00230 0.00053 -0.00242
Ba6 0.00197 -0.00079 0.00391
Au1 0.00186 0.00021 -0.00137
Au2 -0.00097 0.00113 0.00065
Au3 0.00186 0.00042 0.00176
Au4 0.00033 0.00076 -0.00103
Au5 0.00026 0.00203 0.00013
Au6 -0.00020 0.00079 0.00096
Au7 -0.00194 0.00061 0.00105
Au8 0.00014 0.00144 -0.00200
Au9 0.00006 -0.00137 -0.00128
Au10 0.00054 0.00005 -0.00094
Au11 -0.00183 -0.00021 0.00154
Au12 0.00067 -0.00108 -0.00008
Au13 -0.00055 0.00002 0.00102
Au14 0.00183 -0.00064 -0.00121
Au15 -0.00016 0.00139 0.00111
Au16 0.00052 -0.00214 0.00149
Au17 -0.00341 0.00122 0.00637
Au18 0.00024 -0.00078 -0.00093
Au19 -0.00054 -0.00237 0.00048
Au20 -0.00164 -0.00014 -0.00145
Au21 -0.00607 -0.00241 0.00325
Au22 0.00200 -0.00291 0.00021
Au23 0.00926 0.00742 -0.01263
Au24 0.00591 0.00392 -0.00074
Au25 -0.01223 0.01780 -0.00701
Au26 -0.00046 -0.00377 -0.00043
Au27 -0.00211 -0.00143 0.00093
Au28 -0.01445 0.02897 0.01146
Au29 0.00041 -0.00094 -0.00292
Au30 0.00144 0.00066 0.00081

Zn14 moved by -0.00060 -0.01499 0.00000; energy -490452.226843
Zn1 -0.00185 -0.00058 0.00046
Zn2 0.00058 -0.00127 0.00017
Zn3 0.00174 0.00298 0.00039
Zn4 -0.00216 -0.00041 -0.00121
Zn5 -0.00108 -0.00079 -0.00061
Zn6 0.00099 -0.00128 -0.00057
Zn7 0.00142 0.00079 0.00036
Zn8 0.00218 0.00053 0.00124
Zn9 -0.00158 -0.00377 0.00121
Zn10 0.00089 -0.00869 0.01345
Zn11 -0.00139 0.00124 0.00045
Zn12 -0.00053 0.00123 -0.00046
Zn13 0.00306 -0.00302 0.00143
Zn14 -0.00989 0.07111 -0.01178
Zn15 -0.00088 0.00052 0.00067
Zn16 -0.00205 0.00090 0.00085
Zn17 -0.00346 -0.00023 -0.00025
Zn18 0.00312 -0.00276 0.00006
Ba1 -0.00003 0.00001 -0.00016
Ba2 0.00174 -0.00035 0.00119
Ba3 -0.00312 -0.01022 -0.00133
Ba4 -0.00154 0.00043 -0.00188
Ba5 -0.00265 0.00039 -0.00249
Ba6 -0.00195 0.00076 -0.00389
Au1 0.00186 0.00022 -0.00148
Au2 -0.00088 0.00091 0.00070
Au3 0.00172 0.00042 0.00165
Au4 0.00026 0.00078 -0.00122
Au5 0.00032 0.00220 0.00029
Au6 -0.00023 0.00073 0.00108
Au7 -0.00187 0.00065 0.00122
Au8 0.00019 0.00158 -0.00196
Au9 0.00018 -0.00141 -0.00114
Au10 0.00052 0.00004 -0.00078
Au11 -0.00189 -0.00022 0.00131
Au12 0.00119 -0.00095 -0.00127
Au13 -0.00052 -0.00010 0.00069
Au14 0.00199 -0.00061 -0.00106
Au15 -0.00008 0.00139 0.00131
Au16 -0.00085 -0.00087 0.00249
Au17 0.00276 -0.00263 -0.00398
Au18 0.00018 -0.00075 -0.00111
Au19 -0.00002 -0.00185 -0.00090
Au20 -0.00194 -0.00069 -0.00197
Au21 0.00189 0.00776 -0.00329
Au22 0.00226 -0.00253 -0.00014
Au23 -0.01318 -0.00844 0.01193
Au24 -0.00165 -0.00103 -0.00180
Au25 0.01226 -0.01638 0.01198
Au26 -0.00048 -0.00391 -0.00055
Au27 -0.00211 -0.00140 0.00163
Au28 0.01419 -0.01940 -0.00987
Au29 0.00029 -0.00125 -0.00146
Au30 0.00209 0.00023 0.00037

Zn14 moved by 0.00011 -0.00001 0.01500; energy -490452.226802
Zn1 -0.00194 -0.00049 0.00062
Zn2 0.00059 -0.00119 0.00020
Zn3 0.00171 0.00298 0.00034
Zn4 -0.00215 -0.00055 -0.00114
Zn5 -0.00108 -0.00066 -0.00057
Zn6 0.00105 -0.00124 -0.00044
Zn7 0.00114 0.00081 0.00063
Zn8 0.00211 0.00048 0.00122
Zn9 -0.00206 -0.00443 0.00022
Zn10 0.00191 -0.01322 0.00896
Zn11 -0.00086 0.00132 0.00072
Zn12 -0.00085 0.00206 0.00097
Zn13 0.00293 -0.00033 0.00095
Zn14 0.01652 0.01028 -0.07521
Zn15 -0.00102 0.00031 0.00045
Zn16 -0.00234 0.00064 0.00116
Zn17 -0.00449 0.00168 0.00027
Zn18 0.00330 -0.00341 0.00073
Ba1 -0.00004 0.00008 0.00020
Ba2 0.00173 -0.00039 0.00115
Ba3 0.00419 0.00370 0.00221
Ba4 -0.00188 -0.00028 -0.00051
Ba5 -0.00257 0.00042 -0.00251
Ba6 0.00664 0.00424 0.01124
Au1 0.00196 0.00030 -0.00146
Au2 -0.00082 0.00107 0.00067
Au3 0.00173 0.00045 0.00178
Au4 0.00031 0.00061 -0.00108
Au5 0.00029 0.00204 0.00023
Au6 -0.00026 0.00080 0.00101
Au7 -0.00186 0.00060 0.00114
Au8 0.00016 0.00149 -0.00196
Au9 0.00016 -0.00144 -0.00117
Au10 0.00056 0.00016 -0.00078
Au11 -0.00192 -0.00020 0.00151
Au12 0.00120 -0.00179 -0.00136
Au13 -0.00052 -0.00014 0.00089
Au14 0.00200 -0.00071 -0.00117
Au15 -0.00035 0.00137 0.00136
Au16 0.00343 -0.00048 0.00362
Au17 -0.01802 0.01177 0.02880
Au18 0.00039 -0.00079 -0.00102
Au19 -0.00022 -0.00207 -0.00048
Au20 -0.00217 -0.00041 -0.00180
Au21 -0.00743 0.00583 -0.00527
Au22 0.00209 -0.00264 -0.00014
Au23 -0.01458 -0.01062 0.01626
Au24 0.00325 0.00156 -0.00215
Au25 0.01066 -0.01058 0.00922
Au26 -0.00035 -0.00400 -0.00049
Au27 -0.00223 -0.00144 0.00124
Au28 -0.00211 0.00741 0.00223
Au29 0.00024 -0.00115 -0.00231
Au30 0.00190 0.00019 0.00086

Zn14 moved by -0.00011 0.00001 -0.01500; energy -490452.226741
Zn1 -0.00194 -0.00047 0.00083
Zn2 0.00065 -0.00138 0.00002
Zn3 0.00179 0.00294 0.00043
Zn4 -0.00220 -0.00049 -0.00131
Zn5 -0.00115 -0.00090 -0.00053
Zn6 0.00116 -0.00131 -0.00051
Zn7 0.00108 0.00076 0.00046
Zn8 0.00224 0.00055 0.00123
Zn9 -0.00144 -0.00149 -0.00097
Zn10 0.00200 0.01480 -0.01078
Zn11 -0.00134 0.00123 0.00024
Zn12 -0.00039 0.00048 -0.00122
Zn13 0.00168 -0.00205 -0.00036
Zn14 -0.01588 -0.00939 0.07506
Zn15 -0.00094 0.00008 0.00113
Zn16 -0.00225 0.00168 -0.00174
Zn17 -0.00321 0.00328 -0.00009
Zn18 0.00438 -0.00156 -0.00085
Ba1 0.00004 -0.00008 -0.00020
Ba2 0.00170 -0.00014 0.00133
Ba3 0.00073 -0.00463 0.00271
Ba4 -0.00157 0.00081 -0.00198
Ba5 -0.00238 0.00049 -0.00240
Ba6 -0.00642 -0.00409 -0.01094
Au1 0.00176 0.00013 -0.00139
Au2 -0.00103 0.00097 0.00069
Au3 0.00185 0.00039 0.00164
Au4 0.00029 0.00093 -0.00118
Au5 0.00029 0.00219 0.00019
Au6 -0.00016 0.00073 0.00104
Au7 -0.00196 0.00065 0.00113
Au8 0.00017 0.00153 -0.00200
Au9 0.00008 -0.00134 -0.00125
Au10 0.00050 -0.00007 -0.00094
Au11 -0.00180 -0.00023 0.00134
Au12 0.00067 -0.00027 -0.00004
Au13 -0.00055 0.00007 0.00084
Au14 0.00182 -0.00055 -0.00110
Au15 0.00011 0.00141 0.00106
Au16 -0.00381 -0.00256 0.00030
Au17 0.01888 -0.01403 -0.02859
Au18 0.00003 -0.00074 -0.00102
Au19 -0.00034 -0.00213 0.00005
Au20 -0.00142 -0.00041 -0.00162
Au21 0.00323 -0.00043 0.00528
Au22 0.00216 -0.00280 0.00020
Au23 0.01035 0.00908 -0.01674
Au24 0.00095 0.00126 -0.00042
Au25 -0.01102 0.01235 -0.00478
Au26 -0.00059 -0.00368 -0.00049
Au27 -0.00199 -0.00138 0.00132
Au28 0.00310 0.00016 -0.00135
Au29 0.00046 -0.00105 -0.00206
Au30 0.00163 0.00071 0.00033

Zn17 moved by 0.01500 -0.00006 0.00001; energy -490452.226606
Zn1 -0.00197 -0.00030 0.00091
Zn2 0.00061 -0.00147 0.00006
Zn3 0.00172 0.00325 0.00067
Zn4 -0.00197 -0.00041 -0.00119
Zn5 -0.00119 -0.00085 -0.00057
Zn6 0.00116 -0.00133 -0.00040
Zn7 0.00139 0.00079 0.00058
Zn8 0.00212 0.00055 0.00119
Zn9 -0.00105 -0.00322 -0.00103
Zn10 0.00203 0.00085 -0.00045
Zn11 -0.00134 0.00130 0.00043
Zn12 -0.00067 0.00147 -0.00014
Zn13 0.04116 -0.00455 0.00360
Zn14 0.00130 -0.00060 -0.00143
Zn15 -0.00046 0.00088 0.00027
Zn16 -0.00643 0.00232 0.00062
Zn17 -0.09049 -0.02061 0.02889
Zn18 0.00673 -0.00298 0.00016
Ba1 -0.00001 0.00000 0.00017
Ba2 0.00173 -0.00030 0.00126
Ba3 0.00367 -0.00122 0.00530
Ba4 -0.00173 0.00005 -0.00151
Ba5 -0.00257 -0.00003 -0.00228
Ba6 0.00077 -0.00386 0.00131
Au1 0.00171 0.00036 -0.00131
Au2 -0.00097 0.00092 0.00061
Au3 0.00173 0.00040 0.00173
Au4 0.00039 0.00088 -0.00141
Au5 0.00023 0.00196 0.00010
Au6 -0.00026 0.00082 0.00097
Au7 -0.00191 0.00062 0.00114
Au8 0.00020 0.00161 -0.00231
Au9 0.00009 -0.00133 -0.00120
Au10 0.00055 -0.00003 -0.00085
Au11 -0.00182 -0.00024 0.00135
Au12 0.00110 -0.00106 -0.00085
Au13 -0.00057 -0.00019 0.00095
Au14 0.00187 -0.00068 -0.00110
Au15 -0.00004 0.00142 0.00144
Au16 -0.00008 -0.00156 0.00233
Au17 -0.00031 -0.00071 0.00085
Au18 0.00023 -0.00079 -0.00106
Au19 -0.00020 -0.00188 -0.00019
Au20 -0.00162 -0.00042 -0.00185
Au21 -0.00268 0.00220 -0.00001
Au22 0.00255 -0.00257 0.00017
Au23 -0.00017 -0.00312 0.00192
Au24 0.01149 -0.01092 -0.01972
Au25 0.01353 0.02561 -0.00686
Au26 -0.00028 -0.00380 -0.00016
Au27 -0.00211 -0.00188 0.00118
Au28 0.00916 0.01751 0.01201
Au29 0.00125 -0.00279 -0.00146
Au30 0.01240 0.00995 -0.02283

Zn17 moved by -0.01500 0.00006 -0.00001; energy -490452.226762
Zn1 -0.00191 -0.00066 0.00054
Zn2 0.00063 -0.00110 0.00016
Zn3 0.00178 0.00267 0.00010
Zn4 -0.00237 -0.00062 -0.00126
Zn5 -0.00104 -0.00071 -0.00053
Zn6 0.00104 -0.00122 -0.00056
Zn7 0.00084 0.00078 0.00052
Zn8 0.00222 0.00048 0.00126
Zn9 -0.00244 -0.00271 0.00021
Zn10 0.00184 0.00010 -0.00101
Zn11 -0.00087 0.00125 0.00052
Zn12 -0.00057 0.00110 -0.00009
Zn13 -0.03687 0.00212 -0.00300
Zn14 0.00065 0.00021 -0.00015
Zn15 -0.00151 -0.00052 0.00134
Zn16 0.00181 -0.00010 -0.00134
Zn17 0.08294 0.02595 -0.02804
Zn18 0.00096 -0.00197 -0.00031
Ba1 0.00001 0.00000 -0.00016
Ba2 0.00170 -0.00023 0.00120
Ba3 0.00129 0.00032 -0.00043
Ba4 -0.00171 0.00047 -0.00097
Ba5 -0.00238 0.00095 -0.00261
Ba6 -0.00080 0.00382 -0.00129
Au1 0.00201 0.00008 -0.00154
Au2 -0.00088 0.00112 0.00075
Au3 0.00185 0.00043 0.00168
Au4 0.00020 0.00066 -0.00084
Au5 0.00035 0.00226 0.00032
Au6 -0.00016 0.00071 0.00107
Au7 -0.00191 0.00064 0.00113
Au8 0.00013 0.00141 -0.00165
Au9 0.00015 -0.00144 -0.00121
Au10 0.00052 0.00012 -0.00087
Au11 -0.00190 -0.00019 0.00151
Au12 0.00076 -0.00098 -0.00050
Au13 -0.00049 0.00010 0.00077
Au14 0.00194 -0.00057 -0.00117
Au15 -0.00020 0.00136 0.00098
Au16 -0.00024 -0.00146 0.00163
Au17 -0.00029 -0.00083 0.00141
Au18 0.00019 -0.00074 -0.00099
Au19 -0.00037 -0.00234 -0.00022
Au20 -0.00195 -0.00042 -0.00157
Au21 -0.00157 0.00324 -0.00008
Au22 0.00170 -0.00285 -0.00012
Au23 -0.00332 0.00241 -0.00311
Au24 -0.00714 0.01336 0.01645
Au25 -0.01392 -0.02244 0.01088
Au26 -0.00066 -0.00388 -0.00082
Au27 -0.00211 -0.00096 0.00138
Au28 -0.00833 -0.01035 -0.01146
Au29 -0.00057 0.00058 -0.00279
Au30 -0.00903 -0.00942 0.02487

Zn17 moved by 0.00060 0.01499 0.00000; energy -490452.226699
Zn1 -0.00165 -0.00061 0.00056
Zn2 0.00055 -0.00136 0.00006
Zn3 0.00152 0.00292 0.00056
Zn4 -0.00216 -0.00043 -0.00119
Zn5 -0.00106 -0.00080 -0.00056
Zn6 0.00100 -0.00134 -0.00046
Zn7 0.00136 0.00074 0.00021
Zn8 0.00221 0.00049 0.00122
Zn9 -0.00259 -0.00295 -0.00043
Zn10 0.00234 0.00072 -0.00004
Zn11 -0.00128 0.00141 0.00024
Zn12 -0.00073 0.00144 -0.00002
Zn13 0.00728 -0.00603 -0.00138
Zn14 0.00131 0.00250 -0.00163
Zn15 -0.00078 0.00049 -0.00016
Zn16 -0.00149 0.01171 0.01805
Zn17 -0.03123 -0.08116 -0.01113
Zn18 0.00345 -0.00268 0.00184
Ba1 -0.00001 0.00003 -0.00018
Ba2 0.00167 -0.00034 0.00117
Ba3 0.00131 -0.00129 0.00066
Ba4 -0.00183 0.00018 -0.00097
Ba5 -0.00236 0.00021 -0.00293
Ba6 -0.00458 0.01036 -0.00264
Au1 0.00190 0.00018 -0.00148
Au2 -0.00080 0.00094 0.00069
Au3 0.00171 0.00041 0.00179
Au4 0.00022 0.00084 -0.00121
Au5 0.00028 0.00217 0.00011
Au6 -0.00021 0.00084 0.00099
Au7 -0.00196 0.00063 0.00117
Au8 0.00029 0.00156 -0.00196
Au9 0.00018 -0.00137 -0.00109
Au10 0.00058 0.00003 -0.00076
Au11 -0.00193 -0.00017 0.00145
Au12 0.00098 -0.00114 -0.00084
Au13 -0.00050 0.00005 0.00092
Au14 0.00197 -0.00065 -0.00106
Au15 -0.00019 0.00127 0.00119
Au16 -0.00023 -0.00154 0.00247
Au17 0.00009 -0.00042 0.00130
Au18 0.00016 -0.00075 -0.00092
Au19 -0.00012 -0.00196 -0.00031
Au20 -0.00152 -0.00028 -0.00152
Au21 -0.00230 0.00238 0.00195
Au22 0.00262 -0.00208 -0.00044
Au23 -0.00936 0.00946 -0.00408
Au24 -0.00929 0.00640 0.01200
Au25 0.02419 0.02765 -0.01228
Au26 -0.00008 -0.00407 -0.00083
Au27 -0.00243 -0.00064 0.00094
Au28 0.01496 0.02298 0.01400
Au29 -0.00112 -0.00191 -0.00224
Au30 0.00966 0.00497 -0.01077

Zn17 moved by -0.00060 -0.01499 0.00000; energy -490452.226715
Zn1 -0.00223 -0.00034 0.00090
Zn2 0.00069 -0.00121 0.00017
Zn3 0.00197 0.00300 0.00021
Zn4 -0.00218 -0.00060 -0.00126
Zn5 -0.00117 -0.00077 -0.00053
Zn6 0.00121 -0.00121 -0.00050
Zn7 0.00086 0.00082 0.00089
Zn8 0.00213 0.00054 0.00123
Zn9 -0.00090 -0.00297 -0.00038
Zn10 0.00154 0.00023 -0.00142
Zn11 -0.00093 0.00115 0.00071
Zn12 -0.00051 0.00113 -0.00021
Zn13 -0.00269 0.00367 0.00201
Zn14 0.00065 -0.00287 0.00001
Zn15 -0.00118 -0.00010 0.00173
Zn16 -0.00307 -0.00897 -0.01793
Zn17 0.02299 0.08415 0.01239
Zn18 0.00423 -0.00233 -0.00200
Ba1 0.00001 -0.00003 0.00019
Ba2 0.00176 -0.00018 0.00131
Ba3 0.00362 0.00037 0.00421
Ba4 -0.00160 0.00034 -0.00150
Ba5 -0.00260 0.00071 -0.00197
Ba6 0.00474 -0.01062 0.00277
Au1 0.00182 0.00025 -0.00137
Au2 -0.00106 0.00110 0.00067
Au3 0.00187 0.00043 0.00162
Au4 0.00037 0.00070 -0.00105
Au5 0.00029 0.00205 0.00030
Au6 -0.00021 0.00069 0.00105
Au7 -0.00186 0.00063 0.00110
Au8 0.00004 0.00146 -0.00201
Au9 0.00006 -0.00141 -0.00133
Au10 0.00048 0.00005 -0.00096
Au11 -0.00178 -0.00027 0.00140
Au12 0.00088 -0.00089 -0.00052
Au13 -0.00056 -0.00014 0.00080
Au14 0.00184 -0.00061 -0.00121
Au15 -0.00005 0.00151 0.00123
Au16 -0.00010 -0.00148 0.00150
Au17 -0.00068 -0.00112 0.00096
Au18 0.00026 -0.00078 -0.00112
Au19 -0.00046 -0.00226 -0.00010
Au20 -0.00205 -0.00055 -0.00190
Au21 -0.00196 0.00305 -0.00207
Au22 0.00163 -0.00336 0.00050
Au23 0.00542 -0.00953 0.00284
Au24 0.01372 -0.00347 -0.01481
Au25 -0.02333 -0.02384 0.01588
Au26 -0.00086 -0.00359 -0.00014
Au27 -0.00178 -0.00218 0.00163
Au28 -0.01485 -0.01615 -0.01387
Au29 0.00180 -0.00026 -0.00215
Au30 -0.00622 -0.00396 0.01208

Zn17 moved by 0.00011 -0.00001 0.01500; energy -490452.226677
Zn1 -0.00208 -0.00024 0.00055
Zn2 0.00067 -0.00147 0.00008
Zn3 0.00191 0.00291 0.00060
Zn4 -0.00225 -0.00044 -0.00116
Zn5 -0.00106 -0.00080 -0.00064
Zn6 0.00106 -0.00128 -0.00039
Zn7 0.00110 0.00078 0.00034
Zn8 0.00219 0.00048 0.00125
Zn9 -0.00272 -0.00208 0.00142
Zn10 0.00179 0.00104 0.00078
Zn11 -0.00112 0.00127 0.00035
Zn12 -0.00070 0.00139 -0.00007
Zn13 -0.00040 -0.00285 -0.00544
Zn14 0.00039 0.00018 -0.00061
Zn15 -0.00165 0.00007 0.00161
Zn16 -0.00097 0.01850 0.01254
Zn17 0.02425 -0.00973 -0.09040
Zn18 0.00412 -0.00056 0.00069
Ba1 0.00003 -0.00001 -0.00011
Ba2 0.00179 -0.00016 0.00154
Ba3 0.00631 -0.00310 0.00986
Ba4 -0.00163 0.00027 -0.00092
Ba5 -0.00258 0.00070 -0.00189
Ba6 0.00096 -0.00315 -0.00103
Au1 0.00187 0.00021 -0.00129
Au2 -0.00114 0.00110 0.00064
Au3 0.00186 0.00042 0.00155
Au4 0.00049 0.00096 -0.00120
Au5 0.00041 0.00219 0.00023
Au6 -0.00024 0.00068 0.00099
Au7 -0.00187 0.00068 0.00116
Au8 -0.00002 0.00130 -0.00191
Au9 0.00003 -0.00148 -0.00128
Au10 0.00051 0.00006 -0.00092
Au11 -0.00186 -0.00022 0.00138
Au12 0.00089 -0.00108 -0.00091
Au13 -0.00058 -0.00002 0.00081
Au14 0.00194 -0.00062 -0.00119
Au15 -0.00009 0.00138 0.00122
Au16 -0.00054 -0.00179 0.00222
Au17 0.00015 -0.00044 0.00114
Au18 0.00017 -0.00075 -0.00111
Au19 -0.00020 -0.00196 -0.00018
Au20 -0.00174 -0.00031 -0.00161
Au21 -0.00237 0.00010 0.00004
Au22 0.00175 -0.00360 0.00146
Au23 -0.00073 -0.00002 -0.00147
Au24 -0.01650 0.01432 0.02397
Au25 -0.00735 -0.00792 0.00457
Au26 -0.00025 -0.00366 -0.00031
Au27 -0.00225 -0.00146 0.00086
Au28 0.01449 0.01899 0.01006
Au29 0.00527 -0.00287 0.00291
Au30 -0.02151 -0.01590 0.02924

Zn17 moved by -0.00011 0.00001 -0.01500; energy -490452.226646
Zn1 -0.00180 -0.00072 0.00091
Zn2 0.00057 -0.00110 0.00015
Zn3 0.00158 0.00301 0.00017
Zn4 -0.00210 -0.00059 -0.00129
Zn5 -0.00117 -0.00077 -0.00045
Zn6 0.00115 -0.00127 -0.00056
Zn7 0.00113 0.00078 0.00075
Zn8 0.00215 0.00056 0.00120
Zn9 -0.00076 -0.00388 -0.00225
Zn10 0.00208 -0.00010 -0.00225
Zn11 -0.00109 0.00128 0.00061
Zn12 -0.00053 0.00117 -0.00015
Zn13 0.00507 0.00055 0.00600
Zn14 0.00157 -0.00058 -0.00097
Zn15 -0.00032 0.00027 0.00003
Zn16 -0.00359 -0.01541 -0.01266
Zn17 -0.03140 0.01644 0.08941
Zn18 0.00358 -0.00438 -0.00091
Ba1 -0.00003 0.00001 0.00011
Ba2 0.00165 -0.00037 0.00094
Ba3 -0.00149 0.00229 -0.00519
Ba4 -0.00181 0.00026 -0.00155
Ba5 -0.00237 0.00022 -0.00297
Ba6 -0.00094 0.00311 0.00100
Au1 0.00184 0.00022 -0.00156
Au2 -0.00072 0.00094 0.00072
Au3 0.00171 0.00042 0.00187
Au4 0.00010 0.00059 -0.00106
Au5 0.00016 0.00204 0.00018
Au6 -0.00018 0.00085 0.00105
Au7 -0.00195 0.00058 0.00111
Au8 0.00036 0.00173 -0.00206
Au9 0.00021 -0.00130 -0.00114
Au10 0.00055 0.00002 -0.00080
Au11 -0.00186 -0.00022 0.00147
Au12 0.00097 -0.00096 -0.00043
Au13 -0.00048 -0.00006 0.00091
Au14 0.00188 -0.00063 -0.00108
Au15 -0.00015 0.00140 0.00120
Au16 0.00021 -0.00123 0.00174
Au17 -0.00075 -0.00110 0.00112
Au18 0.00025 -0.00078 -0.00093
Au19 -0.00037 -0.00227 -0.00024
Au20 -0.00184 -0.00053 -0.00180
Au21 -0.00189 0.00532 -0.00012
Au22 0.00251 -0.00184 -0.00140
Au23 -0.00274 -0.00094 0.00032
Au24 0.02186 -0.01232 -0.02776
Au25 0.00663 0.01008 -0.00002
Au26 -0.00069 -0.00400 -0.00066
Au27 -0.00196 -0.00137 0.00171
Au28 -0.01402 -0.01191 -0.00927
Au29 -0.00431 0.00065 -0.00682
Au30 0.02351 0.01585 -0.02633

Ba1 moved by 0.01500 -0.00006 0.00001; energy -490452.226918
Zn1 -0.00201 -0.00054 0.00069
Zn2 0.00062 -0.00152 0.00024
Zn3 0.00168 0.00311 0.00036
Zn4 -0.00062 0.00479 0.00013
Zn5 -0.00006 0.00052 -0.00437
Zn6 0.00224 -0.00255 0.00340
Zn7 0.00220 0.00206 -0.00321
Zn8 0.00367 0.00589 0.00261
Zn9 -0.00182 -0.00281 -0.00041
Zn10 0.00186 0.00042 -0.00076
Zn11 0.00000 -0.00002 0.00440
Zn12 -0.00063 0.00105 0.00003
Zn13 0.00229 -0.00119 0.00027
Zn14 0.00096 -0.00017 -0.00083
Zn15 -0.00100 0.00023 0.00076
Zn16 -0.00231 0.00114 -0.00033
Zn17 -0.00386 0.00247 0.00012
Zn18 0.00383 -0.00249 -0.00006
Ba1 -0.05534 -0.00110 0.00218
Ba2 0.00163 -0.00028 0.00127
Ba3 0.00261 -0.00052 0.00251
Ba4 -0.00180 0.00025 -0.00118
Ba5 -0.00234 0.00039 -0.00240
Ba6 -0.00001 0.00001 -0.00005
Au1 0.00335 -0.00411 -0.00230
Au2 -0.00096 0.00154 0.00028
Au3 0.00175 0.00026 0.00159
Au4 0.00032 0.00085 -0.00106
Au5 0.00002 0.00210 0.00016
Au6 -0.00003 0.00100 0.00083
Au7 0.00877 0.00066 0.00185
Au8 0.00019 0.00143 -0.00196
Au9 0.01259 -0.00236 -0.00418
Au10 0.00022 0.00032 -0.00001
Au11 -0.00034 -0.00452 0.00056
Au12 0.00090 -0.00050 -0.00106
Au13 -0.00084 0.00020 0.00165
Au14 0.01258 -0.00099 -0.00018
Au15 0.01233 0.00065 -0.00130
Au16 -0.00014 -0.00160 0.00201
Au17 -0.00027 -0.00069 0.00120
Au18 0.00038 -0.00052 -0.00122
Au19 -0.00055 -0.00212 -0.00025
Au20 -0.00183 -0.00056 -0.00182
Au21 -0.00213 0.00267 0.00002
Au22 0.00212 -0.00276 0.00009
Au23 -0.00172 -0.00039 -0.00065
Au24 0.00206 0.00142 -0.00133
Au25 -0.00033 0.00104 0.00216
Au26 -0.00060 -0.00388 -0.00051
Au27 -0.00216 -0.00142 0.00124
Au28 0.00034 0.00380 0.00047
Au29 0.00037 -0.00115 -0.00220
Au30 0.00180 0.00050 0.00054

Ba1 moved by 0.00060 0.01499 0.00000; energy -490452.226737
Zn1 -0.00197 -0.00049 0.00061
Zn2 0.00086 -0.00151 0.00089
Zn3 0.00178 0.00299 0.00036
Zn4 0.00349 0.01086 0.00202
Zn5 -0.00026 -0.00168 -0.00345
Zn6 0.00033 -0.00246 -0.00269
Zn7 0.00196 -0.00008 -0.00236
Zn8 0.00806 0.01219 0.00464
Zn9 -0.00171 -0.00293 -0.00041
Zn10 0.00191 0.00046 -0.00084
Zn11 -0.00187 0.00013 -0.00176
Zn12 -0.00038 0.00105 0.00066
Zn13 0.00227 -0.00112 0.00031
Zn14 0.00107 -0.00021 -0.00071
Zn15 -0.00088 0.00018 0.00087
Zn16 -0.00233 0.00122 -0.00030
Zn17 -0.00385 0.00251 0.00008
Zn18 0.00385 -0.00245 -0.00010
Ba1 -0.00365 -0.07944 -0.01417
Ba2 0.00164 0.00038 0.00131
Ba3 0.00246 -0.00058 0.00243
Ba4 -0.00181 0.00089 -0.00115
Ba5 -0.00250 0.00034 -0.00247
Ba6 0.00003 0.00000 -0.00001
Au1 -0.00152 0.01043 0.00076
Au2 -0.00088 0.00126 0.00086
Au3 0.00190 0.00015 0.00105
Au4 0.00033 0.00093 -0.00117
Au5 0.00023 0.00229 0.00032
Au6 -0.00003 0.01014 -0.00536
Au7 -0.00250 0.00605 -0.00168
Au8 0.00020 0.00152 -0.00185
Au9 -0.00057 -0.00203 0.00193
Au10 0.00073 0.00552 0.01072
Au11 -0.00543 0.01037 0.00377
Au12 0.00098 -0.00079 -0.00050
Au13 -0.00031 0.00548 0.01268
Au14 0.00128 0.00470 -0.00386
Au15 -0.00080 0.00073 0.00437
Au16 -0.00013 -0.00150 0.00211
Au17 -0.00026 -0.00061 0.00108
Au18 0.00040 0.00827 -0.00710
Au19 -0.00035 -0.00193 -0.00009
Au20 -0.00168 -0.00067 -0.00235
Au21 -0.00219 0.00272 0.00005
Au22 0.00206 -0.00272 0.00011
Au23 -0.00176 -0.00051 -0.00069
Au24 0.00220 0.00129 -0.00115
Au25 -0.00035 0.00113 0.00223
Au26 -0.00056 -0.00395 -0.00040
Au27 -0.00202 -0.00155 0.00142
Au28 0.00039 0.00373 0.00058
Au29 0.00035 -0.00107 -0.00213
Au30 0.00176 0.00037 0.00050

Ba1 moved by 0.00011 -0.00001 0.01500; energy -490452.226690
Zn1 -0.00159 -0.00054 0.00089
Zn2 0.00072 -0.00192 0.00082
Zn3 0.00137 0.00304 0.00035
Zn4 -0.00031 0.00339 -0.00209
Zn5 -0.00455 -0.00245 0.00703
Zn6 0.00423 -0.00332 0.00801
Zn7 -0.00248 -0.00099 0.00838
Zn8 0.00404 0.00442 0.00032
Zn9 -0.00213 -0.00288 -0.00043
Zn10 0.00229 0.00041 -0.00055
Zn11 0.00217 -0.00087 0.00923
Zn12 -0.00051 0.00064 0.00060
Zn13 0.00214 -0.00124 0.00025
Zn14 0.00096 -0.00004 -0.00059
Zn15 -0.00100 0.00035 0.00099
Zn16 -0.00246 0.00110 -0.00035
Zn17 -0.00368 0.00229 -0.00002
Zn18 0.00401 -0.00267 -0.00021
Ba1 0.00175 -0.01427 -0.08567
Ba2 0.00151 -0.00007 0.00163
Ba3 0.00232 -0.00044 0.00285
Ba4 -0.00193 0.00047 -0.00086
Ba5 -0.00264 0.00047 -0.00207
Ba6 -0.00001 0.00029 0.00016
Au1 0.00097 0.00363 -0.00138
Au2 -0.00061 0.00094 0.00062
Au3 0.00165 0.00028 0.00277
Au4 0.00037 0.00082 -0.00114
Au5 0.00003 0.00149 -0.00039
Au6 -0.00079 -0.00556 0.00357
Au7 -0.00162 -0.00334 0.00147
Au8 0.00036 0.00182 -0.00227
Au9 -0.00116 0.00234 0.00510
Au10 0.00029 0.01079 0.01534
Au11 -0.00275 0.00320 0.00145
Au12 0.00123 -0.00109 -0.00073
Au13 -0.00073 0.01118 0.01767
Au14 0.00220 -0.00461 -0.00080
Au15 -0.00144 0.00523 0.00765
Au16 0.00003 -0.00120 0.00171
Au17 -0.00022 -0.00073 0.00110
Au18 -0.00038 -0.00727 0.00160
Au19 -0.00055 -0.00272 -0.00079
Au20 -0.00193 -0.00057 -0.00061
Au21 -0.00185 0.00283 0.00006
Au22 0.00240 -0.00261 0.00012
Au23 -0.00179 -0.00051 -0.00062
Au24 0.00215 0.00169 -0.00155
Au25 -0.00029 0.00112 0.00233
Au26 -0.00040 -0.00407 -0.00074
Au27 -0.00207 -0.00114 0.00101
Au28 0.00054 0.00361 0.00024
Au29 0.00042 -0.00107 -0.00203
Au30 0.00173 0.00038 0.00057

Ba2 moved by 0.01500 -0.00006 0.00001; energy -490452.227016
Zn1 -0.00109 -0.00121 -0.00193
Zn2 0.00210 0.00409 -0.00190
Zn3 0.00247 0.00395 0.00311
Zn4 -0.00055 0.00148 0.00522
Zn5 0.00053 0.00344 -0.00129
Zn6 0.00228 -0.00606 0.00042
Zn7 0.00109 0.00081 0.00048
Zn8 0.00247 0.00037 0.00111
Zn9 -0.00177 -0.00292 -0.00030
Zn10 0.00193 0.00043 -0.00080
Zn11 -0.00120 0.00142 0.00055
Zn12 -0.00062 0.00125 -0.00014
Zn13 0.00221 -0.00117 0.00024
Zn14 0.00097 -0.00022 -0.00077
Zn15 -0.00100 0.00003 0.00064
Zn16 -0.00235 0.00136 -0.00026
Zn17 -0.00383 0.00244 0.00016
Zn18 0.00384 -0.00260 0.00000
Ba1 -0.00008 -0.00009 -0.00020
Ba2 -0.04218 0.00190 -0.00187
Ba3 0.00247 -0.00043 0.00246
Ba4 -0.00156 0.00018 -0.00118
Ba5 -0.00238 0.00038 -0.00237
Ba6 0.00006 -0.00004 0.00001
Au1 0.00400 -0.00170 -0.00814
Au2 0.00040 -0.00374 0.00236
Au3 0.01099 0.00002 0.00166
Au4 -0.00013 0.00114 -0.00176
Au5 -0.00010 0.00204 0.00025
Au6 0.00965 0.00055 0.00304
Au7 -0.00185 0.00062 0.00091
Au8 0.00980 0.00071 0.00130
Au9 -0.00042 -0.00123 -0.00098
Au10 0.00661 -0.00145 -0.00219
Au11 -0.00182 0.00002 0.00178
Au12 0.00094 -0.00109 -0.00066
Au13 -0.00058 0.00008 0.00084
Au14 0.00173 -0.00067 -0.00123
Au15 -0.00011 0.00129 0.00106
Au16 -0.00015 -0.00155 0.00200
Au17 -0.00029 -0.00083 0.00111
Au18 0.00006 -0.00080 -0.00127
Au19 -0.00039 -0.00206 -0.00015
Au20 -0.00181 -0.00035 -0.00170
Au21 -0.00212 0.00279 -0.00012
Au22 0.00205 -0.00240 0.00025
Au23 -0.00175 -0.00038 -0.00053
Au24 0.00212 0.00141 -0.00125
Au25 -0.00043 0.00105 0.00218
Au26 -0.00068 -0.00380 -0.00052
Au27 -0.00221 -0.00164 0.00146
Au28 0.00048 0.00383 0.00052
Au29 0.00035 -0.00115 -0.00220
Au30 0.00183 0.00050 0.00060

Ba2 moved by -0.01500 0.00006 -0.00001; energy -490452.226992
Zn1 -0.00282 0.00025 0.00335
Zn2 -0.00091 -0.00659 0.00209
Zn3 0.00105 0.00196 -0.00237
Zn4 -0.00384 -0.00248 -0.00758
Zn5 -0.00272 -0.00505 0.00020
Zn6 -0.00012 0.00348 -0.00138
Zn7 0.00113 0.00076 0.00061
Zn8 0.00189 0.00066 0.00136
Zn9 -0.00173 -0.00300 -0.00047
Zn10 0.00195 0.00052 -0.00065
Zn11 -0.00101 0.00113 0.00040
Zn12 -0.00062 0.00132 -0.00009
Zn13 0.00239 -0.00116 0.00037
Zn14 0.00099 -0.00017 -0.00081
Zn15 -0.00097 0.00037 0.00094
Zn16 -0.00226 0.00097 -0.00034
Zn17 -0.00386 0.00253 0.00002
Zn18 0.00386 -0.00237 -0.00018
Ba1 0.00009 0.00008 0.00022
Ba2 0.04572 -0.00232 0.00434
Ba3 0.00248 -0.00049 0.00244
Ba4 -0.00188 0.00034 -0.00130
Ba5 -0.00257 0.00054 -0.00255
Ba6 -0.00006 0.00004 -0.00001
Au1 -0.00026 0.00215 0.00535
Au2 -0.00222 0.00580 -0.00102
Au3 -0.00743 0.00047 0.00153
Au4 0.00071 0.00037 -0.00044
Au5 0.00066 0.00222 0.00020
Au6 -0.01004 0.00075 -0.00064
Au7 -0.00197 0.00062 0.00134
Au8 -0.00953 0.00247 -0.00565
Au9 0.00065 -0.00155 -0.00143
Au10 -0.00555 0.00180 0.00060
Au11 -0.00190 -0.00045 0.00109
Au12 0.00092 -0.00095 -0.00071
Au13 -0.00048 -0.00017 0.00088
Au14 0.00209 -0.00059 -0.00105
Au15 -0.00013 0.00150 0.00137
Au16 -0.00017 -0.00146 0.00196
Au17 -0.00031 -0.00072 0.00115
Au18 0.00037 -0.00073 -0.00077
Au19 -0.00019 -0.00216 -0.00026
Au20 -0.00178 -0.00049 -0.00172
Au21 -0.00213 0.00265 0.00006
Au22 0.00221 -0.00303 -0.00020
Au23 -0.00177 -0.00051 -0.00065
Au24 0.00210 0.00142 -0.00131
Au25 -0.00028 0.00115 0.00219
Au26 -0.00026 -0.00388 -0.00046
Au27 -0.00200 -0.00119 0.00111
Au28 0.00046 0.00385 0.00046
Au29 0.00036 -0.00104 -0.00217
Au30 0.00169 0.00039 0.00060

Ba2 moved by 0.00060 0.01499 0.00000; energy -490452.226780
Zn1 -0.00238 -0.00123 0.00277
Zn2 0.00585 0.00946 -0.00466
Zn3 0.00232 0.00235 0.00325
Zn4 -0.00057 -0.00109 0.00288
Zn5 0.00341 0.00935 -0.00198
Zn6 -0.00303 0.00943 -0.00258
Zn7 0.00101 0.00081 0.00047
Zn8 0.00242 0.00032 0.00122
Zn9 -0.00168 -0.00297 -0.00032
Zn10 0.00181 0.00045 -0.00071
Zn11 -0.00103 0.00126 0.00044
Zn12 -0.00053 0.00124 -0.00009
Zn13 0.00234 -0.00122 0.00033
Zn14 0.00090 -0.00010 -0.00092
Zn15 -0.00065 0.00001 0.00024
Zn16 -0.00205 0.00117 -0.00019
Zn17 -0.00388 0.00240 0.00020
Zn18 0.00364 -0.00256 -0.00008
Ba1 -0.00002 0.00064 0.00020
Ba2 0.00176 -0.07531 0.00445
Ba3 0.00249 -0.00051 0.00246
Ba4 -0.00179 0.00020 -0.00110
Ba5 -0.00284 0.00096 -0.00285
Ba6 -0.00002 0.00003 0.00003
Au1 0.00078 -0.00037 0.00256
Au2 -0.00526 0.01282 -0.00334
Au3 0.00154 0.00484 0.00383
Au4 0.00041 0.00382 -0.01022
Au5 0.00106 0.01288 0.00788
Au6 -0.00097 0.00137 -0.00199
Au7 -0.00219 0.00486 -0.00469
Au8 -0.00057 0.00073 -0.00386
Au9 0.00000 0.00770 0.00371
Au10 -0.00061 0.00189 0.00046
Au11 -0.00181 0.00034 0.00181
Au12 0.00087 -0.00099 -0.00072
Au13 -0.00047 -0.00010 0.00096
Au14 0.00194 -0.00116 -0.00071
Au15 -0.00008 0.00170 0.00102
Au16 -0.00014 -0.00160 0.00188
Au17 -0.00028 -0.00085 0.00116
Au18 0.00029 -0.00070 -0.00100
Au19 -0.00033 -0.00230 -0.00031
Au20 -0.00179 -0.00042 -0.00183
Au21 -0.00203 0.00272 -0.00003
Au22 0.00210 -0.00249 -0.00006
Au23 -0.00181 -0.00051 -0.00055
Au24 0.00209 0.00143 -0.00133
Au25 -0.00029 0.00109 0.00205
Au26 -0.00062 -0.00381 -0.00083
Au27 -0.00206 -0.00161 0.00197
Au28 0.00051 0.00406 0.00048
Au29 0.00044 -0.00113 -0.00212
Au30 0.00182 0.00071 0.00035

Ba2 moved by -0.00060 -0.01499 0.00000; energy -490452.226760
Zn1 -0.00148 0.00031 -0.00131
Zn2 -0.00442 -0.01177 0.00472
Zn3 0.00116 0.00360 -0.00248
Zn4 -0.00378 0.00002 -0.00534
Zn5 -0.00584 -0.01119 0.00100
Zn6 0.00541 -0.01227 0.00172
Zn7 0.00122 0.00075 0.00063
Zn8 0.00192 0.00072 0.00122
Zn9 -0.00182 -0.00295 -0.00045
Zn10 0.00207 0.00051 -0.00073
Zn11 -0.00117 0.00129 0.00051
Zn12 -0.00071 0.00133 -0.00015
Zn13 0.00226 -0.00111 0.00027
Zn14 0.00106 -0.00029 -0.00067
Zn15 -0.00130 0.00038 0.00135
Zn16 -0.00255 0.00116 -0.00041
Zn17 -0.00381 0.00256 -0.00002
Zn18 0.00406 -0.00241 -0.00010
Ba1 0.00001 -0.00063 -0.00018
Ba2 0.00171 0.07489 -0.00172
Ba3 0.00246 -0.00041 0.00244
Ba4 -0.00164 0.00033 -0.00139
Ba5 -0.00212 -0.00004 -0.00206
Ba6 0.00002 -0.00003 -0.00003
Au1 0.00293 0.00078 -0.00543
Au2 0.00321 -0.01036 0.00446
Au3 0.00200 -0.00412 -0.00051
Au4 0.00020 -0.00227 0.00780
Au5 -0.00047 -0.00907 -0.00782
Au6 0.00055 0.00016 0.00408
Au7 -0.00162 -0.00368 0.00714
Au8 0.00091 0.00230 -0.00011
Au9 0.00025 -0.01019 -0.00584
Au10 0.00166 -0.00172 -0.00212
Au11 -0.00192 -0.00076 0.00103
Au12 0.00099 -0.00105 -0.00064
Au13 -0.00059 0.00002 0.00076
Au14 0.00188 -0.00010 -0.00156
Au15 -0.00016 0.00107 0.00141
Au16 -0.00019 -0.00142 0.00208
Au17 -0.00031 -0.00069 0.00109
Au18 0.00013 -0.00083 -0.00104
Au19 -0.00025 -0.00193 -0.00011
Au20 -0.00179 -0.00042 -0.00158
Au21 -0.00222 0.00272 -0.00003
Au22 0.00215 -0.00296 0.00013
Au23 -0.00172 -0.00037 -0.00065
Au24 0.00213 0.00140 -0.00122
Au25 -0.00042 0.00110 0.00232
Au26 -0.00032 -0.00388 -0.00015
Au27 -0.00216 -0.00122 0.00058
Au28 0.00043 0.00362 0.00050
Au29 0.00027 -0.00106 -0.00225
Au30 0.00171 0.00017 0.00085

Ba2 moved by 0.00011 -0.00001 0.01500; energy -490452.226794
Zn1 -0.00380 0.00069 0.00620
Zn2 -0.00202 -0.00517 -0.00023
Zn3 0.00418 0.00430 0.00652
Zn4 0.00388 0.00320 0.01002
Zn5 -0.00166 -0.00288 -0.00239
Zn6 0.00152 -0.00322 -0.00212
Zn7 0.00137 0.00073 0.00044
Zn8 0.00225 0.00017 0.00218
Zn9 -0.00160 -0.00290 -0.00039
Zn10 0.00183 0.00061 -0.00078
Zn11 -0.00141 0.00102 0.00041
Zn12 -0.00055 0.00115 -0.00002
Zn13 0.00227 -0.00125 0.00033
Zn14 0.00119 -0.00016 -0.00088
Zn15 -0.00110 0.00084 0.00152
Zn16 -0.00204 0.00120 -0.00014
Zn17 -0.00382 0.00241 0.00039
Zn18 0.00358 -0.00221 0.00023
Ba1 0.00004 0.00008 0.00039
Ba2 -0.00160 0.00281 -0.07685
Ba3 0.00247 -0.00051 0.00240
Ba4 -0.00166 0.00041 -0.00092
Ba5 -0.00225 0.00027 -0.00196
Ba6 0.00012 -0.00012 0.00021
Au1 -0.00354 0.00413 0.01321
Au2 0.00094 -0.00407 0.00189
Au3 0.00178 0.00410 0.00211
Au4 0.00068 -0.00776 0.01331
Au5 0.00090 0.01018 0.00412
Au6 0.00072 -0.00185 0.00552
Au7 -0.00204 -0.00457 0.00892
Au8 0.00243 -0.00119 0.00430
Au9 0.00037 0.00330 0.00080
Au10 -0.00003 0.00224 -0.00097
Au11 -0.00192 -0.00056 0.00194
Au12 0.00067 -0.00099 -0.00080
Au13 -0.00068 -0.00011 0.00069
Au14 0.00186 -0.00060 -0.00075
Au15 -0.00016 0.00123 0.00124
Au16 -0.00011 -0.00151 0.00192
Au17 -0.00035 -0.00086 0.00116
Au18 0.00005 -0.00051 -0.00074
Au19 -0.00038 -0.00186 -0.00027
Au20 -0.00176 -0.00069 -0.00189
Au21 -0.00241 0.00279 0.00005
Au22 0.00176 -0.00281 0.00021
Au23 -0.00176 -0.00044 -0.00071
Au24 0.00218 0.00134 -0.00117
Au25 -0.00036 0.00097 0.00220
Au26 -0.00024 -0.00312 -0.00144
Au27 -0.00211 -0.00130 0.00205
Au28 0.00032 0.00393 0.00073
Au29 0.00042 -0.00129 -0.00276
Au30 0.00161 0.00042 0.00055

Ba2 moved by -0.00011 0.00001 -0.01500; energy -490452.226700
Zn1 0.00002 -0.00171 -0.00492
Zn2 0.00328 0.00262 0.00049
Zn3 -0.00080 0.00154 -0.00594
Zn4 -0.00799 -0.00408 -0.01215
Zn5 -0.00057 0.00135 0.00127
Zn6 0.00070 0.00068 0.00113
Zn7 0.00086 0.00084 0.00066
Zn8 0.00208 0.00084 0.00030
Zn9 -0.00189 -0.00302 -0.00038
Zn10 0.00205 0.00035 -0.00067
Zn11 -0.00080 0.00153 0.00054
Zn12 -0.00068 0.00142 -0.00021
Zn13 0.00234 -0.00108 0.00027
Zn14 0.00076 -0.00024 -0.00070
Zn15 -0.00085 -0.00046 0.00005
Zn16 -0.00257 0.00112 -0.00046
Zn17 -0.00388 0.00256 -0.00021
Zn18 0.00412 -0.00276 -0.00041
Ba1 -0.00005 -0.00007 -0.00038
Ba2 0.00515 -0.00368 0.07918
Ba3 0.00248 -0.00040 0.00251
Ba4 -0.00178 0.00012 -0.00156
Ba5 -0.00271 0.00066 -0.00293
Ba6 -0.00012 0.00012 -0.00021
Au1 0.00698 -0.00349 -0.01549
Au2 -0.00283 0.00615 -0.00052
Au3 0.00180 -0.00330 0.00131
Au4 -0.00004 0.00970 -0.01617
Au5 -0.00033 -0.00615 -0.00376
Au6 -0.00111 0.00326 -0.00338
Au7 -0.00179 0.00553 -0.00637
Au8 -0.00218 0.00431 -0.00843
Au9 -0.00011 -0.00594 -0.00318
Au10 0.00108 -0.00214 -0.00077
Au11 -0.00178 0.00012 0.00090
Au12 0.00118 -0.00105 -0.00056
Au13 -0.00039 0.00003 0.00102
Au14 0.00196 -0.00064 -0.00152
Au15 -0.00007 0.00156 0.00120
Au16 -0.00022 -0.00151 0.00204
Au17 -0.00025 -0.00068 0.00109
Au18 0.00035 -0.00104 -0.00127
Au19 -0.00020 -0.00236 -0.00014
Au20 -0.00183 -0.00014 -0.00152
Au21 -0.00184 0.00265 -0.00011
Au22 0.00248 -0.00262 -0.00016
Au23 -0.00176 -0.00044 -0.00048
Au24 0.00204 0.00149 -0.00139
Au25 -0.00034 0.00122 0.00217
Au26 -0.00071 -0.00456 0.00046
Au27 -0.00210 -0.00153 0.00048
Au28 0.00062 0.00375 0.00025
Au29 0.00028 -0.00091 -0.00161
Au30 0.00192 0.00047 0.00065

Ba3 moved by 0.01500 -0.00006 0.00001; energy -490452.227152
Zn1 -0.00188 -0.00058 0.00064
Zn2 0.00059 -0.00133 0.00012
Zn3 0.00160 0.00297 0.00046
Zn4 -0.00225 -0.00046 -0.00130
Zn5 -0.00104 -0.00077 -0.00061
Zn6 0.00101 -0.00132 -0.00039
Zn7 0.00128 0.00071 0.00071
Zn8 0.00218 0.00055 0.00123
Zn9 -0.00008 0.00136 0.00060
Zn10 0.00307 -0.00416 -0.00143
Zn11 -0.00109 0.00156 0.00032
Zn12 0.00116 0.00361 -0.00732
Zn13 0.00306 0.00013 -0.00344
Zn14 0.00257 0.00524 0.00094
Zn15 -0.00096 0.00037 0.00070
Zn16 -0.00228 0.00096 -0.00057
Zn17 -0.00267 0.00127 0.00401
Zn18 0.00376 -0.00236 -0.00019
Ba1 0.00013 -0.00003 -0.00016
Ba2 0.00171 -0.00024 0.00123
Ba3 -0.02653 0.00015 0.00329
Ba4 -0.00162 -0.00011 -0.00102
Ba5 -0.00244 0.00041 -0.00254
Ba6 0.00014 -0.00015 -0.00025
Au1 0.00188 0.00006 -0.00150
Au2 -0.00092 0.00109 0.00082
Au3 0.00181 0.00048 0.00171
Au4 0.00034 0.00082 -0.00119
Au5 0.00032 0.00217 0.00017
Au6 -0.00026 0.00072 0.00101
Au7 -0.00192 0.00068 0.00114
Au8 0.00003 0.00149 -0.00198
Au9 0.00009 -0.00145 -0.00122
Au10 0.00056 0.00006 -0.00085
Au11 -0.00198 -0.00010 0.00142
Au12 0.00333 -0.00350 0.00737
Au13 -0.00079 -0.00010 0.00103
Au14 0.00205 -0.00061 -0.00115
Au15 -0.00029 0.00138 0.00141
Au16 -0.00092 -0.00149 0.00179
Au17 0.00471 -0.00243 0.00253
Au18 0.00023 -0.00084 -0.00092
Au19 0.00402 -0.00156 -0.00104
Au20 -0.00227 -0.00044 -0.00169
Au21 -0.00097 -0.00182 -0.00145
Au22 0.00216 -0.00288 0.00016
Au23 -0.00287 -0.00011 -0.00025
Au24 0.00947 0.00233 -0.00193
Au25 0.00379 0.00036 -0.00017
Au26 -0.00053 -0.00373 -0.00055
Au27 -0.00195 -0.00143 0.00137
Au28 -0.00041 0.00367 0.00049
Au29 0.00028 -0.00111 -0.00221
Au30 0.00157 0.00050 0.00066

Ba3 moved by -0.01500 0.00006 -0.00001; energy -490452.227080
Zn1 -0.00200 -0.00038 0.00081
Zn2 0.00065 -0.00124 0.00011
Zn3 0.00190 0.00295 0.00031
Zn4 -0.00210 -0.00057 -0.00115
Zn5 -0.00119 -0.00080 -0.00049
Zn6 0.00120 -0.00123 -0.00056
Zn7 0.00096 0.00086 0.00038
Zn8 0.00216 0.00048 0.00123
Zn9 -0.00337 -0.00732 -0.00139
Zn10 0.00076 0.00510 -0.00002
Zn11 -0.00113 0.00100 0.00063
Zn12 -0.00244 -0.00101 0.00701
Zn13 0.00158 -0.00248 0.00406
Zn14 -0.00065 -0.00556 -0.00248
Zn15 -0.00100 0.00003 0.00088
Zn16 -0.00233 0.00138 -0.00002
Zn17 -0.00505 0.00367 -0.00380
Zn18 0.00394 -0.00261 0.00002
Ba1 -0.00014 0.00003 0.00016
Ba2 0.00172 -0.00028 0.00124
Ba3 0.03158 -0.00101 0.00169
Ba4 -0.00181 0.00063 -0.00147
Ba5 -0.00251 0.00050 -0.00236
Ba6 -0.00014 0.00016 0.00026
Au1 0.00185 0.00038 -0.00136
Au2 -0.00094 0.00094 0.00054
Au3 0.00177 0.00036 0.00171
Au4 0.00025 0.00072 -0.00107
Au5 0.00026 0.00205 0.00024
Au6 -0.00017 0.00081 0.00104
Au7 -0.00189 0.00057 0.00113
Au8 0.00030 0.00153 -0.00198
Au9 0.00015 -0.00133 -0.00120
Au10 0.00051 0.00003 -0.00087
Au11 -0.00173 -0.00033 0.00144
Au12 -0.00145 0.00148 -0.00880
Au13 -0.00027 0.00002 0.00069
Au14 0.00177 -0.00064 -0.00112
Au15 0.00005 0.00140 0.00101
Au16 0.00058 -0.00154 0.00217
Au17 -0.00531 0.00111 -0.00038
Au18 0.00019 -0.00069 -0.00113
Au19 -0.00458 -0.00280 0.00045
Au20 -0.00132 -0.00040 -0.00173
Au21 -0.00325 0.00727 0.00140
Au22 0.00209 -0.00255 -0.00010
Au23 -0.00067 -0.00081 -0.00099
Au24 -0.00530 0.00019 -0.00046
Au25 -0.00452 0.00193 0.00473
Au26 -0.00041 -0.00395 -0.00042
Au27 -0.00227 -0.00140 0.00119
Au28 0.00133 0.00406 0.00046
Au29 0.00043 -0.00109 -0.00216
Au30 0.00195 0.00039 0.00052

Ba3 moved by 0.00060 0.01499 0.00000; energy -490452.226785
Zn1 -0.00196 -0.00050 0.00070
Zn2 0.00057 -0.00123 0.00017
Zn3 0.00178 0.00297 0.00039
Zn4 -0.00214 -0.00053 -0.00129
Zn5 -0.00109 -0.00086 -0.00051
Zn6 0.00103 -0.00137 -0.00042
Zn7 0.00136 0.00072 0.00022
Zn8 0.00210 0.00045 0.00134
Zn9 0.00252 0.00639 0.00135
Zn10 -0.00177 0.01009 0.00128
Zn11 -0.00121 0.00155 0.00005
Zn12 0.00124 0.00083 -0.00459
Zn13 0.00312 -0.00180 -0.00317
Zn14 0.00588 0.00960 0.00348
Zn15 -0.00084 0.00026 0.00075
Zn16 -0.00191 0.00105 0.00018
Zn17 -0.00456 0.00164 -0.00243
Zn18 0.00335 -0.00271 0.00014
Ba1 -0.00006 -0.00012 0.00001
Ba2 0.00174 -0.00031 0.00118
Ba3 0.00163 -0.06977 0.01012
Ba4 -0.00179 0.00075 -0.00143
Ba5 -0.00252 0.00043 -0.00257
Ba6 -0.00029 0.00063 0.00033
Au1 0.00176 0.00011 -0.00144
Au2 -0.00084 0.00104 0.00077
Au3 0.00180 0.00049 0.00173
Au4 0.00024 0.00075 -0.00112
Au5 0.00034 0.00226 0.00013
Au6 -0.00016 0.00077 0.00098
Au7 -0.00191 0.00069 0.00121
Au8 0.00017 0.00155 -0.00194
Au9 0.00012 -0.00151 -0.00114
Au10 0.00055 -0.00002 -0.00091
Au11 -0.00180 -0.00023 0.00151
Au12 -0.00053 -0.00161 -0.00527
Au13 -0.00067 -0.00034 0.00071
Au14 0.00178 -0.00066 -0.00109
Au15 -0.00003 0.00123 0.00129
Au16 -0.00014 0.00699 -0.00310
Au17 -0.00164 0.00003 0.00052
Au18 0.00009 -0.00063 -0.00081
Au19 -0.00073 -0.00188 0.00049
Au20 -0.00175 0.00179 0.00105
Au21 -0.00581 0.01434 0.00341
Au22 0.00204 -0.00266 -0.00005
Au23 -0.00150 0.00261 0.00748
Au24 0.00305 0.00479 -0.00221
Au25 -0.00150 0.00076 0.00287
Au26 -0.00032 -0.00390 -0.00057
Au27 -0.00212 -0.00120 0.00146
Au28 0.00133 0.01736 -0.00940
Au29 0.00013 -0.00121 -0.00157
Au30 0.00187 0.00010 -0.00027

Ba3 moved by -0.00060 -0.01499 0.00000; energy -490452.226842
Zn1 -0.00191 -0.00046 0.00075
Zn2 0.00067 -0.00134 0.00006
Zn3 0.00171 0.00296 0.00038
Zn4 -0.00220 -0.00050 -0.00116
Zn5 -0.00114 -0.00070 -0.00058
Zn6 0.00118 -0.00119 -0.00054
Zn7 0.00087 0.00084 0.00088
Zn8 0.00224 0.00059 0.00111
Zn9 -0.00620 -0.01257 -0.00223
Zn10 0.00581 -0.00940 -0.00281
Zn11 -0.00101 0.00100 0.00091
Zn12 -0.00248 0.00169 0.00437
Zn13 0.00146 -0.00051 0.00379
Zn14 -0.00373 -0.00976 -0.00492
Zn15 -0.00112 0.00013 0.00083
Zn16 -0.00269 0.00129 -0.00079
Zn17 -0.00311 0.00335 0.00263
Zn18 0.00434 -0.00226 -0.00034
Ba1 0.00006 0.00012 -0.00001
Ba2 0.00169 -0.00021 0.00129
Ba3 0.00339 0.06904 -0.00565
Ba4 -0.00164 -0.00022 -0.00106
Ba5 -0.00243 0.00049 -0.00234
Ba6 0.00029 -0.00063 -0.00032
Au1 0.00196 0.00033 -0.00141
Au2 -0.00102 0.00100 0.00058
Au3 0.00178 0.00034 0.00168
Au4 0.00036 0.00080 -0.00113
Au5 0.00024 0.00196 0.00028
Au6 -0.00026 0.00076 0.00107
Au7 -0.00190 0.00057 0.00106
Au8 0.00016 0.00147 -0.00202
Au9 0.00012 -0.00126 -0.00127
Au10 0.00051 0.00010 -0.00081
Au11 -0.00192 -0.00021 0.00134
Au12 0.00238 -0.00047 0.00393
Au13 -0.00040 0.00025 0.00102
Au14 0.00204 -0.00059 -0.00118
Au15 -0.00021 0.00154 0.00111
Au16 -0.00018 -0.00975 0.00678
Au17 0.00104 -0.00149 0.00168
Au18 0.00033 -0.00089 -0.00124
Au19 0.00018 -0.00236 -0.00094
Au20 -0.00183 -0.00264 -0.00457
Au21 0.00137 -0.00847 -0.00326
Au22 0.00220 -0.00278 0.00011
Au23 -0.00201 -0.00348 -0.00851
Au24 0.00109 -0.00209 -0.00026
Au25 0.00079 0.00144 0.00153
Au26 -0.00062 -0.00377 -0.00040
Au27 -0.00210 -0.00163 0.00110
Au28 -0.00037 -0.01020 0.01082
Au29 0.00057 -0.00098 -0.00278
Au30 0.00166 0.00079 0.00146

Ba3 moved by 0.00011 -0.00001 0.01500; energy -490452.226837
Zn1 -0.00184 -0.00042 0.00083
Zn2 0.00045 -0.00130 0.00003
Zn3 0.00172 0.00292 0.00037
Zn4 -0.00208 -0.00036 -0.00114
Zn5 -0.00125 -0.00080 -0.00061
Zn6 0.00119 -0.00138 -0.00052
Zn7 0.00071 0.00128 0.00193
Zn8 0.00216 0.00055 0.00112
Zn9 -0.00087 -0.00060 -0.00184
Zn10 0.00154 0.00262 -0.00208
Zn11 -0.00070 0.00135 0.00135
Zn12 -0.00681 -0.00274 0.01207
Zn13 -0.00090 -0.00352 0.00870
Zn14 0.00356 0.00346 -0.00106
Zn15 -0.00112 0.00024 0.00074
Zn16 -0.00249 0.00062 0.00069
Zn17 -0.00091 0.00053 0.00774
Zn18 0.00401 -0.00297 0.00046
Ba1 0.00006 -0.00002 0.00038
Ba2 0.00173 -0.00025 0.00118
Ba3 0.00319 0.00723 -0.07173
Ba4 -0.00163 -0.00013 -0.00075
Ba5 -0.00257 0.00035 -0.00273
Ba6 -0.00007 0.00031 0.00077
Au1 0.00193 0.00016 -0.00154
Au2 -0.00072 0.00107 0.00085
Au3 0.00174 0.00039 0.00192
Au4 0.00034 0.00079 -0.00109
Au5 0.00030 0.00209 0.00036
Au6 -0.00011 0.00069 0.00099
Au7 -0.00189 0.00085 0.00107
Au8 0.00015 0.00159 -0.00191
Au9 0.00009 -0.00145 -0.00134
Au10 0.00055 0.00009 -0.00072
Au11 -0.00183 0.00003 0.00149
Au12 0.00735 -0.00565 0.01531
Au13 -0.00081 0.00028 0.00104
Au14 0.00191 -0.00062 -0.00109
Au15 -0.00016 0.00089 0.00085
Au16 -0.00043 -0.00621 0.00417
Au17 0.00041 -0.00274 0.00105
Au18 0.00037 -0.00047 -0.00116
Au19 -0.00071 -0.00128 0.00102
Au20 -0.00174 0.00170 0.00283
Au21 -0.00389 0.00780 0.00067
Au22 0.00240 -0.00295 0.00005
Au23 -0.00147 0.00717 0.01231
Au24 0.00173 -0.00079 -0.00094
Au25 -0.00244 0.00139 0.00400
Au26 -0.00042 -0.00356 -0.00105
Au27 -0.00209 -0.00131 0.00127
Au28 0.00007 -0.00593 0.00535
Au29 0.00022 -0.00183 -0.00359
Au30 0.00206 0.00083 0.00193

Ba3 moved by -0.00011 0.00001 -0.01500; energy -490452.226717
Zn1 -0.00204 -0.00053 0.00063
Zn2 0.00079 -0.00128 0.00020
Zn3 0.00178 0.00300 0.00041
Zn4 -0.00226 -0.00067 -0.00131
Zn5 -0.00098 -0.00076 -0.00050
Zn6 0.00102 -0.00117 -0.00043
Zn7 0.00152 0.00026 -0.00087
Zn8 0.00218 0.00048 0.00134
Zn9 -0.00262 -0.00531 0.00109
Zn10 0.00233 -0.00165 0.00066
Zn11 -0.00151 0.00121 -0.00040
Zn12 0.00581 0.00547 -0.01263
Zn13 0.00536 0.00106 -0.00785
Zn14 -0.00158 -0.00382 -0.00056
Zn15 -0.00084 0.00015 0.00085
Zn16 -0.00212 0.00170 -0.00127
Zn17 -0.00665 0.00433 -0.00733
Zn18 0.00368 -0.00200 -0.00061
Ba1 -0.00006 0.00002 -0.00039
Ba2 0.00171 -0.00027 0.00129
Ba3 0.00189 -0.00851 0.07674
Ba4 -0.00181 0.00067 -0.00172
Ba5 -0.00238 0.00057 -0.00217
Ba6 0.00007 -0.00029 -0.00078
Au1 0.00179 0.00028 -0.00131
Au2 -0.00114 0.00097 0.00051
Au3 0.00184 0.00044 0.00149
Au4 0.00025 0.00075 -0.00116
Au5 0.00028 0.00213 0.00005
Au6 -0.00032 0.00085 0.00105
Au7 -0.00193 0.00040 0.00119
Au8 0.00017 0.00143 -0.00205
Au9 0.00015 -0.00133 -0.00108
Au10 0.00051 -0.00001 -0.00100
Au11 -0.00188 -0.00048 0.00137
Au12 -0.00583 0.00384 -0.01729
Au13 -0.00025 -0.00035 0.00069
Au14 0.00191 -0.00064 -0.00117
Au15 -0.00010 0.00189 0.00154
Au16 0.00012 0.00334 -0.00026
Au17 -0.00102 0.00123 0.00121
Au18 0.00005 -0.00105 -0.00091
Au19 0.00016 -0.00301 -0.00151
Au20 -0.00184 -0.00271 -0.00642
Au21 -0.00038 -0.00233 -0.00075
Au22 0.00185 -0.00249 0.00001
Au23 -0.00202 -0.00770 -0.01298
Au24 0.00249 0.00360 -0.00161
Au25 0.00166 0.00086 0.00046
Au26 -0.00052 -0.00412 0.00007
Au27 -0.00212 -0.00151 0.00128
Au28 0.00088 0.01338 -0.00431
Au29 0.00048 -0.00037 -0.00078
Au30 0.00147 0.00006 -0.00071

Ba6 moved by 0.01500 -0.00006 0.00001; energy -490452.227161
Zn1 -0.00188 -0.00032 0.00090
Zn2 0.00067 -0.00128 0.00015
Zn3 0.00185 0.00281 0.00028
Zn4 -0.00217 -0.00055 -0.00123
Zn5 -0.00121 -0.00073 -0.00056
Zn6 0.00114 -0.00135 -0.00041
Zn7 0.00102 0.00084 0.00054
Zn8 0.00218 0.00049 0.00122
Zn9 -0.00164 -0.00312 -0.00050
Zn10 0.00200 0.00062 -0.00056
Zn11 -0.00108 0.00120 0.00054
Zn12 -0.00057 0.00130 -0.00008
Zn13 0.00383 0.00385 -0.00114
Zn14 0.00251 0.00169 0.00568
Zn15 0.00051 0.00212 0.00733
Zn16 -0.00074 0.00614 -0.00173
Zn17 -0.00304 -0.00225 0.00104
Zn18 0.00460 -0.00723 0.00087
Ba1 -0.00001 0.00003 -0.00001
Ba2 0.00178 -0.00028 0.00136
Ba3 0.00261 -0.00075 0.00238
Ba4 -0.00165 0.00024 -0.00111
Ba5 -0.00234 0.00015 -0.00252
Ba6 -0.02301 0.00128 -0.00093
Au1 0.00184 0.00031 -0.00150
Au2 -0.00100 0.00110 0.00077
Au3 0.00193 0.00038 0.00170
Au4 -0.00010 0.00073 -0.00137
Au5 0.00019 0.00210 0.00013
Au6 -0.00026 0.00070 0.00102
Au7 -0.00183 0.00067 0.00118
Au8 -0.00006 0.00152 -0.00221
Au9 0.00006 -0.00144 -0.00112
Au10 0.00060 0.00007 -0.00086
Au11 -0.00188 -0.00013 0.00135
Au12 0.00085 -0.00093 -0.00058
Au13 -0.00046 -0.00002 0.00087
Au14 0.00199 -0.00059 -0.00109
Au15 -0.00018 0.00134 0.00129
Au16 -0.00039 -0.00151 0.00175
Au17 -0.00068 -0.00081 0.00089
Au18 0.00016 -0.00083 -0.00102
Au19 -0.00039 -0.00212 -0.00030
Au20 -0.00165 -0.00045 -0.00171
Au21 -0.00038 0.00110 -0.00626
Au22 0.00390 -0.00432 -0.00616
Au23 0.00294 -0.00279 -0.00138
Au24 0.00162 0.00114 -0.00108
Au25 -0.00168 0.00183 0.00294
Au26 0.00285 -0.00297 0.00026
Au27 -0.00258 -0.00169 0.00147
Au28 0.00378 0.00481 0.00109
Au29 -0.00099 -0.00042 -0.00146
Au30 0.00645 -0.00169 -0.00009

Ba6 moved by 0.00060 0.01499 0.00000; energy -490452.226775
Zn1 -0.00223 -0.00017 0.00105
Zn2 0.00068 -0.00135 0.00006
Zn3 0.00204 0.00318 0.00062
Zn4 -0.00221 -0.00047 -0.00125
Zn5 -0.00111 -0.00080 -0.00050
Zn6 0.00109 -0.00125 -0.00040
Zn7 0.00112 0.00076 0.00060
Zn8 0.00214 0.00057 0.00120
Zn9 -0.00145 -0.00274 -0.00015
Zn10 0.00165 0.00078 -0.00039
Zn11 -0.00112 0.00130 0.00055
Zn12 -0.00056 0.00122 -0.00017
Zn13 0.00674 0.00884 -0.00287
Zn14 0.00271 -0.00094 0.00361
Zn15 0.00076 -0.00059 0.00521
Zn16 0.00195 0.01091 -0.00335
Zn17 -0.00769 0.01306 -0.00303
Zn18 0.00017 0.00784 -0.00309
Ba1 0.00001 0.00000 0.00029
Ba2 0.00168 -0.00023 0.00112
Ba3 0.00233 0.00017 0.00274
Ba4 -0.00175 0.00029 -0.00135
Ba5 -0.00262 0.00108 -0.00215
Ba6 0.00006 -0.07457 -0.01772
Au1 0.00198 0.00030 -0.00153
Au2 -0.00103 0.00089 0.00057
Au3 0.00182 0.00019 0.00150
Au4 0.00046 0.00017 -0.00072
Au5 0.00031 0.00199 0.00034
Au6 -0.00024 0.00073 0.00095
Au7 -0.00185 0.00069 0.00111
Au8 0.00015 0.00155 -0.00230
Au9 0.00008 -0.00142 -0.00131
Au10 0.00050 0.00001 -0.00093
Au11 -0.00174 -0.00013 0.00132
Au12 0.00082 -0.00114 -0.00078
Au13 -0.00056 -0.00007 0.00080
Au14 0.00196 -0.00057 -0.00116
Au15 -0.00016 0.00136 0.00110
Au16 -0.00018 -0.00147 0.00165
Au17 -0.00013 -0.00137 0.00154
Au18 0.00019 -0.00080 -0.00109
Au19 -0.00026 -0.00223 -0.00007
Au20 -0.00176 -0.00065 -0.00190
Au21 -0.00302 0.00212 0.00337
Au22 0.00121 -0.00333 0.00343
Au23 -0.00324 -0.00027 -0.00091
Au24 0.00231 0.00309 -0.00481
Au25 0.00001 0.01701 0.01244
Au26 -0.00103 -0.00375 -0.00046
Au27 -0.00190 0.00023 -0.00215
Au28 -0.00010 0.00394 0.00048
Au29 0.00074 0.01535 0.00854
Au30 0.00025 0.00070 0.00034

Ba6 moved by 0.00011 -0.00001 0.01500; energy -490452.226821
Zn1 -0.00234 -0.00056 0.00163
Zn2 0.00059 -0.00120 0.00017
Zn3 0.00215 0.00259 0.00156
Zn4 -0.00212 -0.00052 -0.00129
Zn5 -0.00114 -0.00085 -0.00050
Zn6 0.00109 -0.00123 -0.00056
Zn7 0.00109 0.00071 0.00059
Zn8 0.00222 0.00051 0.00116
Zn9 -0.00135 -0.00333 0.00075
Zn10 0.00153 0.00039 0.00016
Zn11 -0.00112 0.00132 0.00039
Zn12 -0.00065 0.00137 -0.00006
Zn13 0.00087 -0.00377 -0.00067
Zn14 0.00626 0.00342 0.01015
Zn15 0.00452 0.00398 0.01205
Zn16 -0.00374 -0.00144 -0.00131
Zn17 -0.00255 -0.00032 -0.00091
Zn18 0.00515 -0.00529 -0.00113
Ba1 -0.00005 -0.00001 0.00016
Ba2 0.00173 -0.00024 0.00145
Ba3 0.00223 -0.00013 0.00323
Ba4 -0.00170 0.00029 -0.00103
Ba5 -0.00273 0.00079 -0.00168
Ba6 -0.00114 -0.01767 -0.06838
Au1 0.00179 0.00032 -0.00139
Au2 -0.00110 0.00091 0.00064
Au3 0.00189 0.00018 0.00171
Au4 0.00063 0.00027 -0.00099
Au5 0.00029 0.00183 -0.00013
Au6 -0.00028 0.00068 0.00100
Au7 -0.00187 0.00063 0.00117
Au8 0.00011 0.00204 -0.00260
Au9 0.00008 -0.00137 -0.00104
Au10 0.00054 -0.00010 -0.00104
Au11 -0.00193 -0.00012 0.00147
Au12 0.00074 -0.00113 -0.00070
Au13 -0.00052 -0.00018 0.00068
Au14 0.00195 -0.00062 -0.00110
Au15 -0.00016 0.00140 0.00138
Au16 -0.00021 -0.00099 0.00135
Au17 0.00004 -0.00128 0.00127
Au18 0.00014 -0.00084 -0.00104
Au19 -0.00028 -0.00239 -0.00054
Au20 -0.00169 -0.00064 -0.00170
Au21 -0.00627 0.00577 0.01198
Au22 -0.00224 0.00052 0.01252
Au23 -0.00287 0.00114 -0.00064
Au24 0.00192 -0.00172 0.00387
Au25 0.00023 0.01066 0.00681
Au26 0.00003 -0.00375 0.00027
Au27 -0.00229 -0.00475 0.00664
Au28 0.00094 0.00398 0.00117
Au29 0.00095 0.00869 0.00248
Au30 0.00063 0.00206 0.00055

Au1 moved by 0.01500 -0.00006 0.00001; energy -490452.226659
Zn1 -0.00189 -0.00046 0.00075
Zn2 0.00082 -0.00157 -0.00017
Zn3 0.00177 0.00285 0.00043
Zn4 0.04759 -0.00702 -0.00724
Zn5 -0.00048 -0.00114 -0.00029
Zn6 0.00085 -0.00069 -0.00043
Zn7 0.00112 0.00104 0.00087
Zn8 -0.00337 0.00353 -0.00101
Zn9 -0.00180 -0.00313 -0.00051
Zn10 0.00203 0.00040 -0.00070
Zn11 -0.00107 0.00134 0.00040
Zn12 -0.00074 0.00143 -0.00034
Zn13 0.00242 -0.00112 0.00034
Zn14 0.00097 -0.00020 -0.00069
Zn15 -0.00103 0.00023 0.00073
Zn16 -0.00232 0.00108 -0.00038
Zn17 -0.00399 0.00253 0.00011
Zn18 0.00389 -0.00256 -0.00009
Ba1 0.00151 -0.00353 -0.00091
Ba2 0.00385 -0.00143 -0.00411
Ba3 0.00249 -0.00055 0.00252
Ba4 -0.00168 0.00031 -0.00130
Ba5 -0.00260 0.00052 -0.00243
Ba6 -0.00002 0.00012 -0.00007
Au1 -0.09119 -0.02646 -0.01923
Au2 -0.00098 0.00082 0.00063
Au3 0.00177 0.00030 0.00204
Au4 0.00033 0.00071 -0.00129
Au5 0.00060 0.00203 0.00024
Au6 0.01091 0.01898 0.01165
Au7 -0.00181 -0.00083 -0.00083
Au8 0.00000 0.00133 -0.00149
Au9 0.00768 0.01975 -0.01319
Au10 0.00818 -0.01345 0.01530
Au11 0.00367 -0.00041 0.00079
Au12 0.00082 -0.00086 -0.00048
Au13 -0.00033 -0.00024 0.00014
Au14 0.01371 0.01248 0.02226
Au15 -0.00037 0.00131 0.00158
Au16 -0.00022 -0.00145 0.00186
Au17 -0.00027 -0.00075 0.00113
Au18 0.00113 -0.00318 -0.00536
Au19 -0.00023 -0.00206 -0.00041
Au20 -0.00168 0.00003 -0.00078
Au21 -0.00219 0.00264 0.00001
Au22 0.00216 -0.00266 0.00007
Au23 -0.00178 -0.00034 -0.00067
Au24 0.00219 0.00129 -0.00124
Au25 -0.00034 0.00101 0.00228
Au26 -0.00042 -0.00380 -0.00047
Au27 -0.00214 -0.00131 0.00122
Au28 0.00044 0.00383 0.00040
Au29 0.00027 -0.00114 -0.00221
Au30 0.00175 0.00043 0.00057

Au1 moved by -0.01500 0.00006 -0.00001; energy -490452.226608
Zn1 -0.00199 -0.00050 0.00070
Zn2 0.00041 -0.00100 0.00036
Zn3 0.00172 0.00307 0.00034
Zn4 -0.05259 0.00630 0.00464
Zn5 -0.00176 -0.00042 -0.00081
Zn6 0.00137 -0.00186 -0.00055
Zn7 0.00111 0.00054 0.00026
Zn8 0.00778 -0.00233 0.00330
Zn9 -0.00169 -0.00279 -0.00027
Zn10 0.00185 0.00055 -0.00075
Zn11 -0.00113 0.00122 0.00057
Zn12 -0.00050 0.00114 0.00011
Zn13 0.00218 -0.00121 0.00026
Zn14 0.00099 -0.00019 -0.00089
Zn15 -0.00093 0.00017 0.00085
Zn16 -0.00228 0.00125 -0.00022
Zn17 -0.00370 0.00243 0.00007
Zn18 0.00380 -0.00240 -0.00009
Ba1 -0.00150 0.00363 0.00093
Ba2 -0.00042 0.00089 0.00645
Ba3 0.00246 -0.00036 0.00238
Ba4 -0.00176 0.00021 -0.00116
Ba5 -0.00235 0.00039 -0.00247
Ba6 0.00002 -0.00012 0.00007
Au1 0.09557 0.02563 0.01715
Au2 -0.00088 0.00122 0.00073
Au3 0.00181 0.00054 0.00138
Au4 0.00026 0.00083 -0.00096
Au5 -0.00004 0.00220 0.00017
Au6 -0.01164 -0.01831 -0.01012
Au7 -0.00208 0.00206 0.00309
Au8 0.00033 0.00170 -0.00248
Au9 -0.00736 -0.02187 0.01048
Au10 -0.00719 0.01395 -0.01760
Au11 -0.00740 -0.00014 0.00217
Au12 0.00104 -0.00118 -0.00087
Au13 -0.00074 0.00014 0.00158
Au14 -0.00963 -0.01315 -0.02367
Au15 0.00014 0.00147 0.00084
Au16 -0.00011 -0.00157 0.00211
Au17 -0.00033 -0.00080 0.00113
Au18 -0.00063 0.00165 0.00341
Au19 -0.00035 -0.00216 0.00000
Au20 -0.00191 -0.00087 -0.00264
Au21 -0.00206 0.00279 -0.00007
Au22 0.00209 -0.00277 -0.00001
Au23 -0.00175 -0.00054 -0.00052
Au24 0.00202 0.00154 -0.00132
Au25 -0.00036 0.00118 0.00208
Au26 -0.00053 -0.00389 -0.00051
Au27 -0.00207 -0.00152 0.00134
Au28 0.00051 0.00385 0.00057
Au29 0.00043 -0.00105 -0.00216
Au30 0.00177 0.00045 0.00062

Au1 moved by 0.00060 0.01499 0.00000; energy -490452.226662
Zn1 -0.00187 -0.00033 0.00084
Zn2 0.00065 -0.00138 0.00069
Zn3 0.00161 0.00301 0.00040
Zn4 0.00520 -0.00763 0.00151
Zn5 -0.00078 0.00212 -0.00076
Zn6 0.00082 -0.00218 -0.00194
Zn7 0.00096 0.00041 0.00081
Zn8 0.00326 0.02757 -0.02922
Zn9 -0.00171 -0.00284 -0.00029
Zn10 0.00191 0.00061 -0.00083
Zn11 -0.00101 0.00157 0.00066
Zn12 -0.00073 0.00130 -0.00026
Zn13 0.00209 -0.00122 0.00031
Zn14 0.00098 -0.00020 -0.00070
Zn15 -0.00096 0.00020 0.00081
Zn16 -0.00221 0.00120 -0.00038
Zn17 -0.00371 0.00244 0.00008
Zn18 0.00382 -0.00243 -0.00009
Ba1 -0.00431 0.01061 0.00348
Ba2 -0.00011 -0.00079 0.00483
Ba3 0.00232 -0.00057 0.00240
Ba4 -0.00148 0.00081 -0.00159
Ba5 -0.00237 0.00045 -0.00220
Ba6 0.00009 0.00008 0.00010
Au1 -0.02832 -0.09344 0.01824
Au2 -0.00073 0.00117 0.00007
Au3 0.00167 0.00049 0.00216
Au4 0.00036 0.00052 -0.00109
Au5 0.00004 0.00233 0.00005
Au6 0.01455 0.01877 0.01613
Au7 -0.00605 0.00595 0.00541
Au8 0.00004 0.00156 -0.00204
Au9 0.01874 0.02380 -0.01642
Au10 -0.01189 0.00805 -0.01687
Au11 -0.00175 -0.00100 -0.00308
Au12 0.00106 -0.00145 -0.00030
Au13 -0.00084 0.00001 0.00168
Au14 0.01354 0.00651 0.01646
Au15 -0.00035 0.00108 0.00196
Au16 -0.00014 -0.00151 0.00208
Au17 -0.00038 -0.00079 0.00120
Au18 -0.00030 -0.00245 -0.00215
Au19 -0.00006 -0.00214 0.00004
Au20 -0.00164 -0.00053 -0.00185
Au21 -0.00217 0.00285 -0.00003
Au22 0.00213 -0.00264 -0.00019
Au23 -0.00164 -0.00047 -0.00059
Au24 0.00224 0.00140 -0.00137
Au25 -0.00038 0.00114 0.00218
Au26 -0.00046 -0.00396 -0.00058
Au27 -0.00207 -0.00129 0.00128
Au28 0.00035 0.00384 0.00051
Au29 0.00025 -0.00116 -0.00220
Au30 0.00177 0.00053 0.00065

Au1 moved by -0.00060 -0.01499 0.00000; energy -490452.226576
Zn1 -0.00201 -0.00063 0.00061
Zn2 0.00057 -0.00120 -0.00048
Zn3 0.00188 0.00291 0.00037
Zn4 -0.00938 0.00659 -0.00391
Zn5 -0.00144 -0.00368 -0.00038
Zn6 0.00137 -0.00038 0.00094
Zn7 0.00128 0.00114 0.00029
Zn8 0.00098 -0.02790 0.03348
Zn9 -0.00178 -0.00308 -0.00048
Zn10 0.00197 0.00034 -0.00062
Zn11 -0.00121 0.00100 0.00030
Zn12 -0.00051 0.00127 0.00003
Zn13 0.00251 -0.00111 0.00029
Zn14 0.00098 -0.00019 -0.00088
Zn15 -0.00100 0.00019 0.00078
Zn16 -0.00239 0.00114 -0.00022
Zn17 -0.00398 0.00252 0.00010
Zn18 0.00387 -0.00253 -0.00009
Ba1 0.00411 -0.01025 -0.00335
Ba2 0.00357 0.00029 -0.00238
Ba3 0.00264 -0.00035 0.00250
Ba4 -0.00196 -0.00028 -0.00089
Ba5 -0.00258 0.00047 -0.00270
Ba6 -0.00009 -0.00008 -0.00010
Au1 0.03205 0.09494 -0.02112
Au2 -0.00113 0.00088 0.00129
Au3 0.00191 0.00035 0.00126
Au4 0.00024 0.00102 -0.00117
Au5 0.00053 0.00190 0.00036
Au6 -0.01618 -0.01843 -0.01495
Au7 0.00241 -0.00508 -0.00325
Au8 0.00029 0.00145 -0.00192
Au9 -0.01735 -0.02516 0.01310
Au10 0.01253 -0.00788 0.01463
Au11 -0.00193 0.00059 0.00597
Au12 0.00079 -0.00059 -0.00103
Au13 -0.00022 -0.00011 0.00005
Au14 -0.00938 -0.00776 -0.01821
Au15 0.00012 0.00169 0.00048
Au16 -0.00018 -0.00151 0.00188
Au17 -0.00021 -0.00075 0.00106
Au18 0.00078 0.00089 0.00002
Au19 -0.00051 -0.00208 -0.00045
Au20 -0.00194 -0.00031 -0.00155
Au21 -0.00208 0.00258 -0.00003
Au22 0.00212 -0.00280 0.00026
Au23 -0.00188 -0.00041 -0.00060
Au24 0.00197 0.00143 -0.00119
Au25 -0.00032 0.00105 0.00218
Au26 -0.00048 -0.00372 -0.00040
Au27 -0.00214 -0.00155 0.00128
Au28 0.00059 0.00384 0.00047
Au29 0.00045 -0.00103 -0.00216
Au30 0.00175 0.00035 0.00054

Au1 moved by 0.00011 -0.00001 0.01500; energy -490452.226665
Zn1 -0.00191 -0.00038 0.00072
Zn2 0.00077 -0.00202 -0.00069
Zn3 0.00195 0.00288 0.00026
Zn4 0.00424 0.00206 -0.00675
Zn5 -0.00077 -0.00081 -0.00051
Zn6 0.00078 0.00045 -0.00107
Zn7 0.00115 -0.00028 0.00068
Zn8 -0.00068 -0.03087 0.02469
Zn9 -0.00164 -0.00257 -0.00041
Zn10 0.00190 0.00067 -0.00079
Zn11 -0.00066 0.00159 0.00193
Zn12 -0.00058 0.00155 -0.00004
Zn13 0.00212 -0.00113 0.00035
Zn14 0.00099 -0.00014 -0.00083
Zn15 -0.00107 0.00032 0.00088
Zn16 -0.00217 0.00118 -0.00033
Zn17 -0.00373 0.00242 0.00023
Zn18 0.00377 -0.00246 -0.00013
Ba1 -0.00086 0.00230 0.00003
Ba2 -0.00486 0.00391 0.01533
Ba3 0.00241 -0.00048 0.00234
Ba4 -0.00137 0.00064 -0.00071
Ba5 -0.00249 0.00054 -0.00239
Ba6 -0.00008 -0.00010 0.00004
Au1 -0.01699 0.02034 -0.08990
Au2 -0.00111 0.00043 0.00204
Au3 0.00193 0.00100 0.00239
Au4 0.00027 0.00052 -0.00102
Au5 0.00029 0.00203 0.00048
Au6 0.00767 0.01117 0.00563
Au7 -0.00218 -0.00057 -0.00005
Au8 -0.00007 0.00139 -0.00199
Au9 -0.00962 -0.01571 0.00135
Au10 0.01379 -0.01322 0.01723
Au11 -0.00254 -0.00474 0.00113
Au12 0.00098 -0.00115 -0.00132
Au13 -0.00041 0.00082 0.00009
Au14 0.01992 0.01827 0.02028
Au15 -0.00055 0.00157 0.00163
Au16 -0.00026 -0.00194 0.00235
Au17 -0.00022 -0.00066 0.00094
Au18 -0.00606 0.00447 0.00859
Au19 0.00002 -0.00213 0.00029
Au20 -0.00187 -0.00128 -0.00305
Au21 -0.00221 0.00281 0.00036
Au22 0.00222 -0.00271 -0.00006
Au23 -0.00181 -0.00048 -0.00053
Au24 0.00198 0.00140 -0.00128
Au25 -0.00026 0.00118 0.00208
Au26 -0.00038 -0.00386 -0.00047
Au27 -0.00213 -0.00142 0.00134
Au28 0.00040 0.00391 0.00041
Au29 0.00033 -0.00110 -0.00226
Au30 0.00167 0.00040 0.00052

Au1 moved by -0.00011 0.00001 -0.01500; energy -490452.226685
Zn1 -0.00197 -0.00057 0.00074
Zn2 0.00045 -0.00054 0.00089
Zn3 0.00155 0.00305 0.00051
Zn4 -0.00863 -0.00316 0.00428
Zn5 -0.00146 -0.00077 -0.00058
Zn6 0.00145 -0.00300 0.00011
Zn7 0.00110 0.00185 0.00046
Zn8 0.00492 0.03028 -0.02121
Zn9 -0.00185 -0.00335 -0.00037
Zn10 0.00198 0.00029 -0.00066
Zn11 -0.00155 0.00098 -0.00095
Zn12 -0.00066 0.00101 -0.00018
Zn13 0.00248 -0.00120 0.00025
Zn14 0.00097 -0.00025 -0.00075
Zn15 -0.00089 0.00008 0.00070
Zn16 -0.00243 0.00115 -0.00027
Zn17 -0.00396 0.00254 -0.00005
Zn18 0.00393 -0.00251 -0.00004
Ba1 0.00084 -0.00225 -0.00003
Ba2 0.00858 -0.00462 -0.01339
Ba3 0.00255 -0.00044 0.00257
Ba4 -0.00206 -0.00011 -0.00175
Ba5 -0.00246 0.00037 -0.00251
Ba6 0.00008 0.00010 -0.00004
Au1 0.02053 -0.02012 0.08540
Au2 -0.00073 0.00163 -0.00072
Au3 0.00165 -0.00017 0.00102
Au4 0.00033 0.00101 -0.00123
Au5 0.00028 0.00220 -0.00007
Au6 -0.00830 -0.00989 -0.00354
Au7 -0.00168 0.00187 0.00234
Au8 0.00040 0.00163 -0.00198
Au9 0.01006 0.01321 -0.00368
Au10 -0.01353 0.01413 -0.01978
Au11 -0.00121 0.00427 0.00168
Au12 0.00088 -0.00089 0.00000
Au13 -0.00066 -0.00093 0.00165
Au14 -0.01487 -0.01849 -0.02131
Au15 0.00032 0.00118 0.00080
Au16 -0.00007 -0.00107 0.00160
Au17 -0.00038 -0.00087 0.00132
Au18 0.00615 -0.00586 -0.00998
Au19 -0.00059 -0.00209 -0.00070
Au20 -0.00172 0.00044 -0.00040
Au21 -0.00204 0.00263 -0.00042
Au22 0.00204 -0.00272 0.00012
Au23 -0.00172 -0.00040 -0.00067
Au24 0.00223 0.00143 -0.00127
Au25 -0.00044 0.00101 0.00228
Au26 -0.00057 -0.00382 -0.00051
Au27 -0.00208 -0.00140 0.00121
Au28 0.00054 0.00377 0.00057
Au29 0.00038 -0.00109 -0.00210
Au30 0.00185 0.00049 0.00066

Au2 moved by 0.01500 -0.00006 0.00001; energy -490452.226470
Zn1 -0.00199 -0.00028 0.00079
Zn2 0.05387 -0.00797 0.00635
Zn3 0.00214 0.00247 -0.00007
Zn4 -0.00237 -0.00070 -0.00126
Zn5 -0.00615 -0.00024 0.00090
Zn6 0.00421 -0.00244 0.00106
Zn7 0.00108 0.00066 0.00052
Zn8 0.00208 0.00055 0.00144
Zn9 -0.00164 -0.00294 -0.00041
Zn10 0.00183 0.00053 -0.00073
Zn11 -0.00104 0.00126 0.00042
Zn12 -0.00070 0.00131 -0.00024
Zn13 0.00238 -0.00098 0.00023
Zn14 0.00094 -0.00024 -0.00069
Zn15 -0.00086 -0.00007 0.00104
Zn16 -0.00247 0.00100 -0.00042
Zn17 -0.00389 0.00261 -0.00012
Zn18 0.00402 -0.00244 -0.00013
Ba1 -0.00003 0.00006 0.00032
Ba2 0.00302 -0.00466 0.00316
Ba3 0.00249 -0.00037 0.00266
Ba4 -0.00171 0.00020 -0.00150
Ba5 -0.00008 -0.00108 0.00406
Ba6 -0.00007 -0.00010 -0.00018
Au1 0.00181 0.00041 -0.00161
Au2 -0.11115 -0.02631 0.03032
Au3 0.00253 -0.00039 0.00301
Au4 0.01037 -0.01668 -0.02148
Au5 0.01541 0.02748 -0.01010
Au6 -0.00002 0.00100 0.00096
Au7 -0.00143 0.00041 0.00118
Au8 0.00963 0.02590 0.00987
Au9 0.00130 -0.00218 0.00068
Au10 0.01822 0.01112 -0.03186
Au11 -0.00197 -0.00008 0.00148
Au12 0.00090 -0.00109 -0.00061
Au13 -0.00054 0.00000 0.00093
Au14 0.00189 -0.00059 -0.00159
Au15 -0.00013 0.00147 0.00128
Au16 -0.00018 -0.00147 0.00182
Au17 -0.00029 -0.00081 0.00123
Au18 0.00024 -0.00072 -0.00087
Au19 -0.00026 -0.00206 -0.00009
Au20 -0.00175 -0.00059 -0.00178
Au21 -0.00211 0.00275 0.00002
Au22 0.00209 -0.00271 0.00022
Au23 -0.00181 -0.00049 -0.00068
Au24 0.00222 0.00146 -0.00116
Au25 -0.00038 0.00095 0.00215
Au26 -0.00010 -0.00406 -0.00053
Au27 -0.00201 -0.00183 0.00106
Au28 0.00040 0.00366 0.00046
Au29 0.00031 -0.00100 -0.00225
Au30 0.00175 0.00031 0.00074

Au2 moved by -0.01500 0.00006 -0.00001; energy -490452.226553
Zn1 -0.00191 -0.00070 0.00063
Zn2 -0.05166 0.00516 -0.00620
Zn3 0.00136 0.00345 0.00083
Zn4 -0.00198 -0.00035 -0.00116
Zn5 0.00391 -0.00150 -0.00217
Zn6 -0.00199 -0.00006 -0.00195
Zn7 0.00116 0.00091 0.00058
Zn8 0.00226 0.00049 0.00101
Zn9 -0.00186 -0.00298 -0.00037
Zn10 0.00205 0.00043 -0.00072
Zn11 -0.00118 0.00129 0.00054
Zn12 -0.00054 0.00126 0.00001
Zn13 0.00222 -0.00136 0.00038
Zn14 0.00102 -0.00015 -0.00089
Zn15 -0.00110 0.00046 0.00051
Zn16 -0.00213 0.00133 -0.00019
Zn17 -0.00380 0.00235 0.00030
Zn18 0.00367 -0.00252 -0.00005
Ba1 0.00003 -0.00005 -0.00031
Ba2 0.00040 0.00402 -0.00063
Ba3 0.00247 -0.00054 0.00224
Ba4 -0.00173 0.00032 -0.00098
Ba5 -0.00487 0.00202 -0.00913
Ba6 0.00008 0.00010 0.00018
Au1 0.00191 0.00002 -0.00123
Au2 0.10839 0.02950 -0.02853
Au3 0.00112 0.00126 0.00040
Au4 -0.00967 0.01767 0.01855
Au5 -0.01450 -0.02213 0.01012
Au6 -0.00042 0.00054 0.00110
Au7 -0.00238 0.00087 0.00109
Au8 -0.00946 -0.02371 -0.01418
Au9 -0.00112 -0.00058 -0.00306
Au10 -0.01751 -0.01151 0.03140
Au11 -0.00175 -0.00036 0.00138
Au12 0.00096 -0.00095 -0.00075
Au13 -0.00052 -0.00008 0.00079
Au14 0.00192 -0.00066 -0.00069
Au15 -0.00011 0.00131 0.00113
Au16 -0.00015 -0.00155 0.00214
Au17 -0.00031 -0.00074 0.00103
Au18 0.00019 -0.00081 -0.00117
Au19 -0.00032 -0.00216 -0.00032
Au20 -0.00183 -0.00025 -0.00164
Au21 -0.00214 0.00268 -0.00008
Au22 0.00217 -0.00273 -0.00016
Au23 -0.00171 -0.00039 -0.00051
Au24 0.00200 0.00137 -0.00140
Au25 -0.00032 0.00125 0.00222
Au26 -0.00082 -0.00362 -0.00045
Au27 -0.00220 -0.00102 0.00150
Au28 0.00054 0.00402 0.00052
Au29 0.00039 -0.00119 -0.00211
Au30 0.00177 0.00058 0.00045

Au2 moved by 0.00060 0.01499 0.00000; energy -490452.226509
Zn1 -0.00233 -0.00130 0.00254
Zn2 0.00825 -0.00829 -0.00302
Zn3 0.00227 0.00556 0.00040
Zn4 -0.00209 -0.00097 -0.00156
Zn5 -0.00193 0.02549 0.03131
Zn6 0.00184 -0.00105 0.00214
Zn7 0.00107 0.00071 0.00043
Zn8 0.00205 0.00071 0.00126
Zn9 -0.00187 -0.00298 -0.00034
Zn10 0.00201 0.00047 -0.00068
Zn11 -0.00108 0.00142 0.00049
Zn12 -0.00063 0.00126 -0.00014
Zn13 0.00240 -0.00123 0.00016
Zn14 0.00104 -0.00009 -0.00074
Zn15 -0.00116 0.00012 0.00003
Zn16 -0.00238 0.00126 -0.00026
Zn17 -0.00395 0.00241 0.00016
Zn18 0.00381 -0.00260 -0.00015
Ba1 0.00052 0.00022 -0.00007
Ba2 -0.00284 0.01114 -0.00365
Ba3 0.00255 -0.00044 0.00251
Ba4 -0.00179 0.00030 -0.00122
Ba5 -0.00488 -0.00009 -0.00693
Ba6 0.00008 -0.00013 -0.00012
Au1 0.00166 0.00037 -0.00202
Au2 -0.03398 -0.10435 -0.02418
Au3 -0.00313 0.00560 -0.00120
Au4 -0.01499 0.01299 0.01864
Au5 0.02421 0.02876 -0.01509
Au6 -0.00012 0.00053 0.00026
Au7 -0.00277 0.00102 0.00022
Au8 0.02099 0.03079 0.01227
Au9 0.00007 -0.00244 0.00076
Au10 0.00916 0.00059 -0.01445
Au11 -0.00171 -0.00065 0.00131
Au12 0.00086 -0.00102 -0.00057
Au13 -0.00051 -0.00002 0.00085
Au14 0.00181 -0.00066 -0.00129
Au15 -0.00008 0.00147 0.00108
Au16 -0.00011 -0.00153 0.00191
Au17 -0.00023 -0.00074 0.00113
Au18 0.00045 -0.00083 -0.00107
Au19 -0.00029 -0.00217 -0.00021
Au20 -0.00183 -0.00039 -0.00159
Au21 -0.00212 0.00277 -0.00009
Au22 0.00235 -0.00231 0.00086
Au23 -0.00171 -0.00037 -0.00078
Au24 0.00213 0.00143 -0.00123
Au25 -0.00047 0.00100 0.00230
Au26 -0.00079 -0.00366 -0.00008
Au27 -0.00236 -0.00115 0.00055
Au28 0.00038 0.00375 0.00061
Au29 0.00039 -0.00107 -0.00210
Au30 0.00174 0.00040 0.00066

Au2 moved by -0.00060 -0.01499 0.00000; energy -490452.226566
Zn1 -0.00154 0.00032 -0.00113
Zn2 -0.00715 0.00571 0.00331
Zn3 0.00122 0.00038 0.00033
Zn4 -0.00226 -0.00006 -0.00088
Zn5 -0.00030 -0.02586 -0.03072
Zn6 0.00037 -0.00155 -0.00305
Zn7 0.00116 0.00085 0.00067
Zn8 0.00230 0.00032 0.00119
Zn9 -0.00162 -0.00294 -0.00044
Zn10 0.00186 0.00048 -0.00077
Zn11 -0.00113 0.00114 0.00046
Zn12 -0.00061 0.00131 -0.00009
Zn13 0.00221 -0.00111 0.00045
Zn14 0.00092 -0.00030 -0.00084
Zn15 -0.00078 0.00027 0.00153
Zn16 -0.00223 0.00107 -0.00035
Zn17 -0.00375 0.00256 0.00002
Zn18 0.00388 -0.00236 -0.00003
Ba1 -0.00052 -0.00021 0.00007
Ba2 0.00648 -0.01207 0.00633
Ba3 0.00240 -0.00048 0.00239
Ba4 -0.00165 0.00023 -0.00126
Ba5 -0.00009 0.00098 0.00200
Ba6 -0.00008 0.00013 0.00012
Au1 0.00206 0.00005 -0.00081
Au2 0.03150 0.10548 0.02608
Au3 0.00659 -0.00454 0.00453
Au4 0.01618 -0.01168 -0.02161
Au5 -0.02204 -0.02286 0.01476
Au6 -0.00034 0.00102 0.00180
Au7 -0.00106 0.00025 0.00206
Au8 -0.02208 -0.02944 -0.01718
Au9 0.00015 -0.00033 -0.00323
Au10 -0.00813 -0.00032 0.01280
Au11 -0.00201 0.00021 0.00156
Au12 0.00100 -0.00102 -0.00079
Au13 -0.00056 -0.00007 0.00087
Au14 0.00200 -0.00060 -0.00097
Au15 -0.00015 0.00131 0.00134
Au16 -0.00022 -0.00149 0.00205
Au17 -0.00036 -0.00080 0.00112
Au18 -0.00002 -0.00069 -0.00098
Au19 -0.00029 -0.00205 -0.00020
Au20 -0.00175 -0.00045 -0.00182
Au21 -0.00214 0.00267 0.00003
Au22 0.00190 -0.00313 -0.00079
Au23 -0.00182 -0.00051 -0.00041
Au24 0.00208 0.00140 -0.00133
Au25 -0.00023 0.00119 0.00207
Au26 -0.00014 -0.00403 -0.00089
Au27 -0.00185 -0.00168 0.00200
Au28 0.00057 0.00393 0.00037
Au29 0.00031 -0.00111 -0.00226
Au30 0.00178 0.00049 0.00054

Au2 moved by 0.00011 -0.00001 0.01500; energy -490452.226628
Zn1 -0.00154 -0.00231 0.00036
Zn2 -0.00599 -0.00460 -0.00496
Zn3 0.00124 0.00294 0.00065
Zn4 -0.00244 0.00074 -0.00165
Zn5 0.00117 0.02902 0.02306
Zn6 0.00046 0.00146 0.00008
Zn7 0.00091 0.00064 0.00055
Zn8 0.00212 0.00011 0.00102
Zn9 -0.00177 -0.00296 -0.00027
Zn10 0.00198 0.00051 -0.00047
Zn11 -0.00099 0.00127 0.00049
Zn12 -0.00056 0.00125 -0.00013
Zn13 0.00232 -0.00130 0.00028
Zn14 0.00092 -0.00022 -0.00080
Zn15 -0.00124 0.00080 0.00012
Zn16 -0.00238 0.00139 -0.00048
Zn17 -0.00392 0.00250 0.00006
Zn18 0.00367 -0.00263 -0.00033
Ba1 -0.00039 0.00020 -0.00004
Ba2 0.00342 -0.00430 0.00244
Ba3 0.00262 -0.00037 0.00262
Ba4 -0.00169 0.00022 -0.00136
Ba5 0.00543 -0.00437 0.01354
Ba6 0.00010 -0.00011 -0.00003
Au1 0.00180 -0.00041 -0.00003
Au2 0.02820 -0.02526 -0.09911
Au3 0.00209 0.00165 0.00100
Au4 -0.01603 0.01747 0.02027
Au5 -0.00481 -0.00489 0.00012
Au6 0.00065 -0.00038 0.00136
Au7 -0.00235 0.00037 0.00088
Au8 0.01063 0.01677 0.00087
Au9 0.00585 -0.00412 0.00401
Au10 -0.02753 -0.01683 0.03150
Au11 -0.00166 0.00014 0.00078
Au12 0.00100 -0.00092 -0.00032
Au13 -0.00055 -0.00001 0.00106
Au14 0.00177 -0.00035 -0.00113
Au15 -0.00001 0.00168 0.00131
Au16 -0.00023 -0.00169 0.00187
Au17 -0.00027 -0.00078 0.00114
Au18 -0.00004 -0.00087 -0.00055
Au19 -0.00026 -0.00213 -0.00026
Au20 -0.00161 -0.00028 -0.00183
Au21 -0.00210 0.00265 -0.00002
Au22 0.00237 -0.00191 0.00168
Au23 -0.00176 -0.00056 -0.00053
Au24 0.00217 0.00145 -0.00135
Au25 -0.00037 0.00116 0.00216
Au26 -0.00068 -0.00370 -0.00031
Au27 -0.00229 -0.00185 0.00174
Au28 0.00040 0.00393 0.00039
Au29 0.00046 -0.00089 -0.00193
Au30 0.00169 0.00068 0.00051

Au2 moved by -0.00011 0.00001 -0.01500; energy -490452.226560
Zn1 -0.00235 0.00133 0.00108
Zn2 0.00721 0.00208 0.00513
Zn3 0.00226 0.00300 0.00012
Zn4 -0.00193 -0.00177 -0.00075
Zn5 -0.00333 -0.02899 -0.02313
Zn6 0.00174 -0.00398 -0.00108
Zn7 0.00132 0.00093 0.00055
Zn8 0.00222 0.00092 0.00142
Zn9 -0.00173 -0.00297 -0.00050
Zn10 0.00189 0.00045 -0.00098
Zn11 -0.00122 0.00127 0.00046
Zn12 -0.00068 0.00132 -0.00010
Zn13 0.00228 -0.00104 0.00033
Zn14 0.00103 -0.00017 -0.00078
Zn15 -0.00071 -0.00041 0.00143
Zn16 -0.00222 0.00094 -0.00013
Zn17 -0.00378 0.00247 0.00013
Zn18 0.00402 -0.00233 0.00015
Ba1 0.00040 -0.00020 0.00005
Ba2 0.00005 0.00371 0.00003
Ba3 0.00234 -0.00055 0.00228
Ba4 -0.00174 0.00030 -0.00112
Ba5 -0.01072 0.00551 -0.01903
Ba6 -0.00010 0.00011 0.00003
Au1 0.00191 0.00081 -0.00279
Au2 -0.02891 0.02779 0.09857
Au3 0.00153 -0.00084 0.00242
Au4 0.01754 -0.01691 -0.02336
Au5 0.00536 0.00907 0.00044
Au6 -0.00108 0.00192 0.00070
Au7 -0.00144 0.00092 0.00141
Au8 -0.01052 -0.01404 -0.00476
Au9 -0.00548 0.00127 -0.00617
Au10 0.02684 0.01602 -0.03134
Au11 -0.00206 -0.00058 0.00210
Au12 0.00085 -0.00113 -0.00104
Au13 -0.00051 -0.00008 0.00066
Au14 0.00205 -0.00089 -0.00116
Au15 -0.00023 0.00110 0.00111
Au16 -0.00010 -0.00133 0.00209
Au17 -0.00032 -0.00077 0.00111
Au18 0.00047 -0.00065 -0.00149
Au19 -0.00031 -0.00209 -0.00015
Au20 -0.00197 -0.00055 -0.00158
Au21 -0.00215 0.00278 -0.00003
Au22 0.00187 -0.00354 -0.00165
Au23 -0.00176 -0.00033 -0.00066
Au24 0.00204 0.00138 -0.00121
Au25 -0.00033 0.00103 0.00221
Au26 -0.00025 -0.00398 -0.00067
Au27 -0.00193 -0.00098 0.00082
Au28 0.00054 0.00375 0.00059
Au29 0.00024 -0.00130 -0.00245
Au30 0.00184 0.00021 0.00068

Au3 moved by 0.01500 -0.00006 0.00001; energy -490452.226645
Zn1 0.00435 -0.00747 0.01427
Zn2 0.00092 0.00196 -0.00108
Zn3 0.01232 0.01169 -0.01957
Zn4 -0.00214 -0.00065 -0.00122
Zn5 0.00933 -0.01143 0.01957
Zn6 0.00906 0.00667 -0.01487
Zn7 0.00102 0.00075 0.00044
Zn8 0.00227 0.00033 0.00128
Zn9 -0.00178 -0.00296 -0.00043
Zn10 0.00192 0.00037 -0.00073
Zn11 -0.00102 0.00140 0.00056
Zn12 -0.00065 0.00125 -0.00016
Zn13 0.00224 -0.00118 0.00027
Zn14 0.00094 -0.00012 -0.00084
Zn15 -0.00090 0.00035 0.00041
Zn16 -0.00216 0.00092 -0.00025
Zn17 -0.00391 0.00240 0.00017
Zn18 0.00401 -0.00223 -0.00005
Ba1 -0.00004 0.00011 -0.00014
Ba2 0.01094 -0.00071 0.00125
Ba3 0.00250 -0.00045 0.00240
Ba4 -0.00173 0.00026 -0.00120
Ba5 -0.00295 0.00048 -0.00241
Ba6 0.00014 0.00003 0.00011
Au1 0.00184 0.00010 -0.00129
Au2 -0.00026 -0.00393 0.00095
Au3 -0.09377 -0.00121 -0.00124
Au4 0.00111 0.00050 -0.00078
Au5 0.05442 0.00730 0.00413
Au6 -0.00170 0.00044 0.00076
Au7 -0.00155 0.00034 0.00172
Au8 -0.00281 0.00208 -0.00208
Au9 -0.00149 -0.00123 -0.00110
Au10 0.00093 -0.00008 -0.00073
Au11 -0.00174 -0.00007 0.00136
Au12 0.00097 -0.00106 -0.00050
Au13 -0.00057 -0.00003 0.00086
Au14 0.00197 -0.00053 -0.00112
Au15 -0.00006 0.00132 0.00129
Au16 -0.00025 -0.00155 0.00208
Au17 -0.00021 -0.00076 0.00106
Au18 0.00019 -0.00082 -0.00100
Au19 -0.00029 -0.00208 -0.00018
Au20 -0.00179 -0.00043 -0.00176
Au21 -0.00208 0.00276 0.00003
Au22 0.00214 -0.00323 0.00031
Au23 -0.00205 -0.00058 -0.00058
Au24 0.00201 0.00146 -0.00129
Au25 -0.00031 0.00122 0.00218
Au26 -0.00080 -0.00394 -0.00071
Au27 -0.00173 -0.00117 0.00105
Au28 0.00049 0.00383 0.00047
Au29 0.00047 -0.00095 -0.00231
Au30 0.00226 0.00053 0.00069

Au3 moved by -0.01500 0.00006 -0.00001; energy -490452.226583
Zn1 -0.00831 0.00683 -0.01341
Zn2 0.00034 -0.00456 0.00129
Zn3 -0.00862 -0.00534 0.01950
Zn4 -0.00221 -0.00039 -0.00123
Zn5 -0.01141 0.00941 -0.01988
Zn6 -0.00705 -0.00962 0.01457
Zn7 0.00121 0.00082 0.00066
Zn8 0.00208 0.00071 0.00118
Zn9 -0.00171 -0.00296 -0.00034
Zn10 0.00196 0.00058 -0.00073
Zn11 -0.00119 0.00115 0.00040
Zn12 -0.00059 0.00132 -0.00006
Zn13 0.00237 -0.00115 0.00034
Zn14 0.00102 -0.00027 -0.00073
Zn15 -0.00106 0.00006 0.00117
Zn16 -0.00245 0.00140 -0.00036
Zn17 -0.00379 0.00256 0.00002
Zn18 0.00369 -0.00275 -0.00014
Ba1 0.00004 -0.00011 0.00014
Ba2 -0.00748 0.00052 0.00144
Ba3 0.00246 -0.00047 0.00250
Ba4 -0.00170 0.00026 -0.00127
Ba5 -0.00200 0.00038 -0.00251
Ba6 -0.00014 -0.00003 -0.00010
Au1 0.00187 0.00034 -0.00156
Au2 -0.00164 0.00589 0.00041
Au3 0.09830 0.00353 0.00549
Au4 -0.00053 0.00105 -0.00148
Au5 -0.05487 -0.00449 -0.00468
Au6 0.00129 0.00105 0.00124
Au7 -0.00226 0.00090 0.00056
Au8 0.00314 0.00082 -0.00188
Au9 0.00172 -0.00154 -0.00130
Au10 0.00013 0.00016 -0.00100
Au11 -0.00197 -0.00036 0.00150
Au12 0.00089 -0.00098 -0.00086
Au13 -0.00050 -0.00006 0.00086
Au14 0.00185 -0.00073 -0.00115
Au15 -0.00017 0.00146 0.00113
Au16 -0.00008 -0.00147 0.00188
Au17 -0.00039 -0.00078 0.00119
Au18 0.00024 -0.00071 -0.00104
Au19 -0.00029 -0.00215 -0.00023
Au20 -0.00179 -0.00041 -0.00166
Au21 -0.00217 0.00268 -0.00009
Au22 0.00212 -0.00220 -0.00026
Au23 -0.00148 -0.00031 -0.00061
Au24 0.00221 0.00138 -0.00127
Au25 -0.00039 0.00097 0.00218
Au26 -0.00014 -0.00375 -0.00027
Au27 -0.00248 -0.00165 0.00149
Au28 0.00045 0.00385 0.00052
Au29 0.00024 -0.00123 -0.00205
Au30 0.00126 0.00034 0.00051

Au3 moved by 0.00060 0.01499 0.00000; energy -490452.226996
Zn1 -0.01054 0.00128 -0.00867
Zn2 0.00095 0.00097 -0.00033
Zn3 0.01319 0.00602 -0.01305
Zn4 -0.00219 -0.00041 -0.00109
Zn5 -0.01297 0.00685 -0.01957
Zn6 0.00970 0.00527 -0.01499
Zn7 0.00117 0.00083 0.00067
Zn8 0.00187 0.00043 0.00073
Zn9 -0.00183 -0.00296 -0.00028
Zn10 0.00202 0.00051 -0.00070
Zn11 -0.00115 0.00142 0.00056
Zn12 -0.00050 0.00125 -0.00014
Zn13 0.00231 -0.00116 0.00031
Zn14 0.00103 -0.00020 -0.00077
Zn15 -0.00074 0.00048 0.00077
Zn16 -0.00237 0.00119 -0.00024
Zn17 -0.00386 0.00247 0.00010
Zn18 0.00386 -0.00234 0.00002
Ba1 -0.00016 -0.00025 -0.00015
Ba2 0.00190 0.00426 0.00500
Ba3 0.00254 -0.00038 0.00242
Ba4 -0.00165 0.00026 -0.00151
Ba5 -0.00250 0.00264 -0.00033
Ba6 -0.00003 -0.00023 -0.00022
Au1 0.00174 0.00029 -0.00083
Au2 -0.00166 0.00582 0.00193
Au3 -0.00471 -0.04917 0.04600
Au4 0.00016 0.00193 -0.00269
Au5 0.00750 -0.00007 0.00577
Au6 -0.00006 0.00026 -0.00318
Au7 -0.00178 0.00060 0.00188
Au8 0.00012 0.01704 -0.00026
Au9 -0.00004 -0.00217 0.00030
Au10 0.00097 0.00270 -0.00091
Au11 -0.00141 -0.00034 0.00056
Au12 0.00076 -0.00099 -0.00053
Au13 -0.00054 -0.00010 0.00088
Au14 0.00199 -0.00037 -0.00120
Au15 -0.00014 0.00155 0.00134
Au16 -0.00017 -0.00150 0.00212
Au17 -0.00037 -0.00063 0.00110
Au18 0.00011 -0.00074 -0.00075
Au19 -0.00028 -0.00215 -0.00022
Au20 -0.00180 -0.00075 -0.00183
Au21 -0.00221 0.00276 0.00006
Au22 0.00196 -0.00248 0.00014
Au23 -0.00178 -0.00035 -0.00063
Au24 0.00209 0.00141 -0.00127
Au25 -0.00038 0.00108 0.00223
Au26 -0.00049 -0.00360 0.00012
Au27 -0.00231 -0.00148 0.00237
Au28 0.00048 0.00387 0.00047
Au29 0.00035 -0.00098 -0.00229
Au30 0.00186 0.00037 0.00078

Au3 moved by -0.00060 -0.01499 0.00000; energy -490452.226932
Zn1 0.00653 -0.00231 0.00995
Zn2 0.00029 -0.00356 0.00055
Zn3 -0.00949 -0.00017 0.01353
Zn4 -0.00216 -0.00062 -0.00136
Zn5 0.01110 -0.00844 0.01903
Zn6 -0.00782 -0.00790 0.01451
Zn7 0.00106 0.00073 0.00043
Zn8 0.00247 0.00060 0.00172
Zn9 -0.00166 -0.00296 -0.00050
Zn10 0.00186 0.00045 -0.00075
Zn11 -0.00106 0.00113 0.00039
Zn12 -0.00074 0.00131 -0.00008
Zn13 0.00229 -0.00117 0.00029
Zn14 0.00093 -0.00019 -0.00082
Zn15 -0.00122 -0.00007 0.00080
Zn16 -0.00224 0.00114 -0.00036
Zn17 -0.00383 0.00250 0.00009
Zn18 0.00384 -0.00263 -0.00020
Ba1 0.00016 0.00025 0.00015
Ba2 0.00157 -0.00466 -0.00239
Ba3 0.00242 -0.00053 0.00248
Ba4 -0.00179 0.00026 -0.00096
Ba5 -0.00244 -0.00179 -0.00474
Ba6 0.00003 0.00023 0.00023
Au1 0.00199 0.00015 -0.00201
Au2 -0.00010 -0.00400 -0.00060
Au3 0.00820 0.04894 -0.04253
Au4 0.00044 -0.00033 0.00041
Au5 -0.00710 0.00449 -0.00550
Au6 -0.00036 0.00125 0.00518
Au7 -0.00204 0.00066 0.00037
Au8 0.00025 -0.01270 -0.00407
Au9 0.00029 -0.00064 -0.00270
Au10 0.00007 -0.00269 -0.00077
Au11 -0.00231 -0.00010 0.00229
Au12 0.00109 -0.00105 -0.00083
Au13 -0.00053 0.00002 0.00084
Au14 0.00183 -0.00088 -0.00107
Au15 -0.00009 0.00123 0.00108
Au16 -0.00016 -0.00152 0.00184
Au17 -0.00023 -0.00091 0.00115
Au18 0.00032 -0.00078 -0.00130
Au19 -0.00030 -0.00207 -0.00019
Au20 -0.00178 -0.00008 -0.00157
Au21 -0.00205 0.00267 -0.00012
Au22 0.00229 -0.00295 -0.00010
Au23 -0.00175 -0.00054 -0.00057
Au24 0.00212 0.00143 -0.00129
Au25 -0.00032 0.00111 0.00215
Au26 -0.00046 -0.00408 -0.00108
Au27 -0.00190 -0.00135 0.00017
Au28 0.00046 0.00380 0.00051
Au29 0.00035 -0.00119 -0.00207
Au30 0.00166 0.00051 0.00042

Au3 moved by 0.00011 -0.00001 0.01500; energy -490452.226732
Zn1 0.01080 -0.00837 0.02036
Zn2 -0.00022 -0.00211 -0.00024
Zn3 -0.01660 -0.00718 0.02665
Zn4 -0.00216 -0.00032 -0.00066
Zn5 0.02155 -0.01786 0.02321
Zn6 -0.01523 -0.01302 0.01294
Zn7 0.00110 0.00077 0.00056
Zn8 0.00142 0.00071 0.00087
Zn9 -0.00172 -0.00296 -0.00030
Zn10 0.00193 0.00054 -0.00064
Zn11 -0.00109 0.00124 0.00047
Zn12 -0.00058 0.00138 -0.00023
Zn13 0.00225 -0.00096 0.00016
Zn14 0.00101 -0.00014 -0.00072
Zn15 -0.00102 0.00046 0.00069
Zn16 -0.00221 0.00136 -0.00023
Zn17 -0.00382 0.00256 -0.00007
Zn18 0.00371 -0.00229 0.00000
Ba1 -0.00012 -0.00064 0.00109
Ba2 0.00186 0.00194 0.00164
Ba3 0.00248 -0.00043 0.00267
Ba4 -0.00171 0.00014 -0.00142
Ba5 -0.00245 0.00318 0.00208
Ba6 0.00000 -0.00020 0.00001
Au1 0.00219 0.00066 -0.00074
Au2 0.00036 -0.00193 -0.00005
Au3 -0.00243 0.04494 -0.08685
Au4 0.00015 0.00112 -0.00065
Au5 0.00401 0.00819 -0.00665
Au6 -0.00086 0.00738 0.00583
Au7 -0.00125 -0.00059 0.00228
Au8 -0.00032 -0.01058 -0.00185
Au9 0.00003 0.00039 -0.00188
Au10 0.00071 -0.00035 -0.00134
Au11 -0.00092 -0.00041 0.00008
Au12 0.00086 -0.00090 -0.00080
Au13 -0.00059 0.00013 0.00094
Au14 0.00201 -0.00045 -0.00126
Au15 -0.00005 0.00143 0.00160
Au16 -0.00016 -0.00164 0.00212
Au17 -0.00036 -0.00070 0.00126
Au18 0.00023 -0.00074 -0.00075
Au19 -0.00019 -0.00223 -0.00018
Au20 -0.00184 -0.00055 -0.00181
Au21 -0.00226 0.00272 -0.00004
Au22 0.00208 -0.00187 -0.00043
Au23 -0.00181 -0.00047 -0.00088
Au24 0.00202 0.00138 -0.00116
Au25 -0.00030 0.00118 0.00245
Au26 -0.00046 -0.00435 0.00113
Au27 -0.00263 -0.00256 0.00190
Au28 0.00050 0.00369 0.00050
Au29 0.00042 -0.00116 -0.00243
Au30 0.00167 0.00046 0.00076

Au3 moved by -0.00011 0.00001 -0.01500; energy -490452.226607
Zn1 -0.01558 0.00803 -0.01997
Zn2 0.00146 -0.00046 0.00046
Zn3 0.02133 0.01388 -0.02724
Zn4 -0.00218 -0.00071 -0.00179
Zn5 -0.02253 0.01514 -0.02300
Zn6 0.01654 0.00972 -0.01310
Zn7 0.00113 0.00080 0.00054
Zn8 0.00291 0.00033 0.00157
Zn9 -0.00178 -0.00296 -0.00047
Zn10 0.00195 0.00041 -0.00082
Zn11 -0.00112 0.00131 0.00049
Zn12 -0.00066 0.00119 0.00000
Zn13 0.00235 -0.00138 0.00044
Zn14 0.00095 -0.00025 -0.00086
Zn15 -0.00095 -0.00006 0.00088
Zn16 -0.00239 0.00096 -0.00037
Zn17 -0.00387 0.00240 0.00025
Zn18 0.00398 -0.00268 -0.00019
Ba1 0.00012 0.00065 -0.00107
Ba2 0.00158 -0.00238 0.00085
Ba3 0.00248 -0.00048 0.00223
Ba4 -0.00173 0.00039 -0.00105
Ba5 -0.00251 -0.00244 -0.00716
Ba6 0.00000 0.00020 -0.00001
Au1 0.00153 -0.00022 -0.00210
Au2 -0.00224 0.00399 0.00140
Au3 0.00529 -0.04391 0.09017
Au4 0.00044 0.00042 -0.00161
Au5 -0.00343 -0.00400 0.00724
Au6 0.00041 -0.00562 -0.00337
Au7 -0.00255 0.00182 0.00006
Au8 0.00066 0.01378 -0.00209
Au9 0.00021 -0.00316 -0.00051
Au10 0.00035 0.00040 -0.00039
Au11 -0.00278 -0.00003 0.00274
Au12 0.00100 -0.00114 -0.00056
Au13 -0.00047 -0.00022 0.00078
Au14 0.00181 -0.00080 -0.00100
Au15 -0.00018 0.00136 0.00082
Au16 -0.00017 -0.00138 0.00184
Au17 -0.00024 -0.00084 0.00100
Au18 0.00019 -0.00078 -0.00129
Au19 -0.00039 -0.00199 -0.00023
Au20 -0.00174 -0.00029 -0.00160
Au21 -0.00199 0.00272 -0.00002
Au22 0.00219 -0.00357 0.00047
Au23 -0.00172 -0.00043 -0.00032
Au24 0.00220 0.00145 -0.00140
Au25 -0.00040 0.00101 0.00191
Au26 -0.00048 -0.00332 -0.00217
Au27 -0.00157 -0.00026 0.00061
Au28 0.00044 0.00399 0.00048
Au29 0.00029 -0.00101 -0.00193
Au30 0.00186 0.00042 0.00044

Au4 moved by 0.01500 -0.00006 0.00001; energy -490452.226501
Zn1 -0.00011 -0.00983 -0.00175
Zn2 0.00709 0.01099 0.01274
Zn3 0.00288 0.00684 0.00058
Zn4 -0.00205 -0.00059 -0.00108
Zn5 -0.00071 -0.00053 -0.00048
Zn6 0.00118 -0.00136 -0.00058
Zn7 0.00112 0.00079 0.00046
Zn8 0.00209 0.00043 0.00124
Zn9 -0.00173 -0.00305 -0.00033
Zn10 0.00194 0.00052 -0.00061
Zn11 -0.00109 0.00129 0.00050
Zn12 -0.00065 0.00128 -0.00013
Zn13 0.00226 -0.00121 0.00041
Zn14 0.00093 -0.00016 -0.00078
Zn15 0.00725 -0.00332 -0.01812
Zn16 -0.00198 0.00070 -0.00056
Zn17 -0.00375 0.00240 0.00029
Zn18 0.00383 -0.00210 0.00036
Ba1 0.00002 0.00003 0.00007
Ba2 0.00129 -0.00017 0.00168
Ba3 0.00252 -0.00052 0.00250
Ba4 -0.00171 0.00028 -0.00129
Ba5 0.00255 -0.00098 -0.00183
Ba6 -0.00039 0.00019 0.00033
Au1 0.00189 0.00027 -0.00146
Au2 0.00907 -0.01473 -0.01588
Au3 0.00261 0.00024 0.00156
Au4 -0.11262 0.01551 -0.01605
Au5 0.00058 0.00229 0.00020
Au6 -0.00050 0.00067 0.00099
Au7 -0.00180 0.00080 0.00125
Au8 0.06069 -0.00723 0.00895
Au9 0.00021 -0.00132 -0.00112
Au10 0.00021 -0.00035 -0.00152
Au11 -0.00183 -0.00031 0.00150
Au12 0.00094 -0.00095 -0.00065
Au13 -0.00058 -0.00006 0.00082
Au14 0.00189 -0.00057 -0.00115
Au15 -0.00004 0.00143 0.00118
Au16 -0.00014 -0.00150 0.00200
Au17 -0.00020 -0.00084 0.00110
Au18 0.00015 -0.00078 -0.00111
Au19 -0.00037 -0.00213 -0.00020
Au20 -0.00170 -0.00049 -0.00177
Au21 -0.00221 0.00263 0.00000
Au22 0.02088 0.00490 0.02748
Au23 -0.00191 -0.00046 -0.00052
Au24 0.00194 0.00131 -0.00130
Au25 -0.00015 0.00123 0.00209
Au26 -0.00020 -0.00395 0.00001
Au27 -0.00189 -0.00060 0.00107
Au28 0.00061 0.00387 0.00044
Au29 0.00007 -0.00144 -0.00216
Au30 0.00161 0.00063 0.00066

Au4 moved by -0.01500 0.00006 -0.00001; energy -490452.226482
Zn1 -0.00376 0.00850 0.00313
Zn2 -0.00574 -0.01306 -0.01195
Zn3 0.00061 -0.00111 0.00016
Zn4 -0.00229 -0.00045 -0.00137
Zn5 -0.00153 -0.00104 -0.00062
Zn6 0.00104 -0.00118 -0.00035
Zn7 0.00111 0.00078 0.00064
Zn8 0.00226 0.00060 0.00121
Zn9 -0.00177 -0.00287 -0.00044
Zn10 0.00194 0.00043 -0.00084
Zn11 -0.00112 0.00126 0.00045
Zn12 -0.00059 0.00128 -0.00009
Zn13 0.00234 -0.00113 0.00019
Zn14 0.00103 -0.00023 -0.00080
Zn15 -0.00914 0.00354 0.01896
Zn16 -0.00261 0.00163 -0.00004
Zn17 -0.00394 0.00256 -0.00010
Zn18 0.00385 -0.00287 -0.00054
Ba1 -0.00002 -0.00003 -0.00008
Ba2 0.00213 -0.00039 0.00086
Ba3 0.00243 -0.00040 0.00240
Ba4 -0.00173 0.00025 -0.00119
Ba5 -0.00747 0.00212 -0.00319
Ba6 0.00039 -0.00018 -0.00035
Au1 0.00182 0.00016 -0.00140
Au2 -0.01098 0.01735 0.01796
Au3 0.00097 0.00060 0.00186
Au4 0.11160 -0.01290 0.01319
Au5 0.00000 0.00195 0.00021
Au6 0.00008 0.00086 0.00106
Au7 -0.00202 0.00046 0.00102
Au8 -0.05856 0.00910 -0.01142
Au9 0.00003 -0.00145 -0.00129
Au10 0.00084 0.00045 -0.00016
Au11 -0.00189 -0.00013 0.00134
Au12 0.00092 -0.00108 -0.00070
Au13 -0.00049 -0.00002 0.00090
Au14 0.00192 -0.00068 -0.00112
Au15 -0.00020 0.00135 0.00123
Au16 -0.00019 -0.00153 0.00196
Au17 -0.00040 -0.00070 0.00115
Au18 0.00027 -0.00075 -0.00093
Au19 -0.00021 -0.00209 -0.00022
Au20 -0.00188 -0.00034 -0.00164
Au21 -0.00205 0.00280 -0.00006
Au22 -0.01698 -0.01077 -0.02871
Au23 -0.00161 -0.00042 -0.00066
Au24 0.00228 0.00152 -0.00126
Au25 -0.00055 0.00096 0.00228
Au26 -0.00073 -0.00376 -0.00100
Au27 -0.00233 -0.00223 0.00149
Au28 0.00033 0.00381 0.00054
Au29 0.00064 -0.00076 -0.00219
Au30 0.00192 0.00025 0.00051

Au4 moved by 0.00060 0.01499 0.00000; energy -490452.226954
Zn1 -0.00634 0.01302 0.00170
Zn2 0.01230 0.00898 0.01246
Zn3 0.00239 0.00691 -0.00069
Zn4 -0.00226 -0.00042 -0.00130
Zn5 -0.00111 -0.00024 0.00018
Zn6 0.00103 -0.00129 -0.00112
Zn7 0.00102 0.00075 0.00055
Zn8 0.00222 0.00052 0.00098
Zn9 -0.00165 -0.00303 -0.00030
Zn10 0.00189 0.00036 -0.00065
Zn11 -0.00103 0.00126 0.00060
Zn12 -0.00058 0.00138 -0.00018
Zn13 0.00224 -0.00120 0.00039
Zn14 0.00112 -0.00021 -0.00095
Zn15 -0.00699 0.00232 0.01294
Zn16 -0.00246 0.00124 0.00016
Zn17 -0.00373 0.00254 0.00029
Zn18 0.00391 -0.00212 0.00025
Ba1 0.00008 0.00016 0.00005
Ba2 0.00209 0.00276 -0.00736
Ba3 0.00253 -0.00049 0.00248
Ba4 -0.00177 0.00018 -0.00133
Ba5 -0.00405 0.00127 -0.00442
Ba6 -0.00005 -0.00059 -0.00049
Au1 0.00180 -0.00003 -0.00167
Au2 -0.01797 0.01352 0.01767
Au3 0.00155 0.00153 0.00205
Au4 0.00980 -0.05233 -0.04379
Au5 0.00040 0.00766 0.00082
Au6 -0.00019 0.00064 0.00104
Au7 -0.00196 0.00082 0.00099
Au8 -0.00599 -0.00610 -0.00819
Au9 0.00015 -0.00139 -0.00169
Au10 0.00064 0.00057 -0.00223
Au11 -0.00183 -0.00024 0.00153
Au12 0.00089 -0.00099 -0.00068
Au13 -0.00057 -0.00010 0.00097
Au14 0.00195 -0.00067 -0.00110
Au15 -0.00008 0.00146 0.00128
Au16 -0.00012 -0.00161 0.00203
Au17 -0.00036 -0.00073 0.00120
Au18 0.00033 -0.00070 -0.00099
Au19 -0.00028 -0.00210 -0.00031
Au20 -0.00178 -0.00028 -0.00164
Au21 -0.00228 0.00279 0.00001
Au22 0.01474 -0.00187 0.01832
Au23 -0.00172 -0.00039 -0.00037
Au24 0.00206 0.00157 -0.00126
Au25 -0.00038 0.00092 0.00242
Au26 0.00021 -0.00199 -0.00062
Au27 -0.00212 0.00208 0.00166
Au28 0.00045 0.00382 0.00072
Au29 0.00048 -0.00097 -0.00212
Au30 0.00143 0.00103 -0.00030

Au4 moved by -0.00060 -0.01499 0.00000; energy -490452.226919
Zn1 0.00308 -0.01516 -0.00042
Zn2 -0.01056 -0.01127 -0.01162
Zn3 0.00088 -0.00133 0.00144
Zn4 -0.00208 -0.00061 -0.00115
Zn5 -0.00112 -0.00130 -0.00125
Zn6 0.00119 -0.00123 0.00019
Zn7 0.00121 0.00081 0.00055
Zn8 0.00213 0.00051 0.00146
Zn9 -0.00184 -0.00289 -0.00047
Zn10 0.00199 0.00060 -0.00080
Zn11 -0.00118 0.00129 0.00035
Zn12 -0.00066 0.00118 -0.00005
Zn13 0.00235 -0.00114 0.00023
Zn14 0.00084 -0.00018 -0.00063
Zn15 0.00505 -0.00177 -0.01142
Zn16 -0.00213 0.00109 -0.00077
Zn17 -0.00396 0.00242 -0.00010
Zn18 0.00378 -0.00285 -0.00045
Ba1 -0.00008 -0.00016 -0.00005
Ba2 0.00132 -0.00331 0.01008
Ba3 0.00243 -0.00042 0.00242
Ba4 -0.00166 0.00034 -0.00115
Ba5 -0.00092 -0.00027 -0.00053
Ba6 0.00006 0.00059 0.00049
Au1 0.00192 0.00045 -0.00118
Au2 0.01547 -0.01122 -0.01558
Au3 0.00202 -0.00074 0.00136
Au4 -0.00917 0.05435 0.04044
Au5 0.00018 -0.00350 -0.00040
Au6 -0.00023 0.00091 0.00100
Au7 -0.00186 0.00045 0.00129
Au8 0.00615 0.00931 0.00423
Au9 0.00008 -0.00139 -0.00075
Au10 0.00042 -0.00047 0.00048
Au11 -0.00189 -0.00018 0.00132
Au12 0.00096 -0.00106 -0.00068
Au13 -0.00049 0.00002 0.00077
Au14 0.00187 -0.00059 -0.00118
Au15 -0.00016 0.00133 0.00114
Au16 -0.00021 -0.00141 0.00194
Au17 -0.00023 -0.00081 0.00107
Au18 0.00010 -0.00084 -0.00105
Au19 -0.00029 -0.00211 -0.00011
Au20 -0.00181 -0.00055 -0.00178
Au21 -0.00197 0.00265 -0.00007
Au22 -0.01059 -0.00336 -0.01850
Au23 -0.00180 -0.00050 -0.00082
Au24 0.00217 0.00126 -0.00131
Au25 -0.00032 0.00128 0.00194
Au26 -0.00116 -0.00573 -0.00034
Au27 -0.00211 -0.00496 0.00085
Au28 0.00049 0.00385 0.00026
Au29 0.00023 -0.00124 -0.00219
Au30 0.00210 -0.00014 0.00148

Au4 moved by 0.00011 -0.00001 0.01500; energy -490452.226410
Zn1 -0.00501 0.00461 0.00025
Zn2 0.01417 0.01338 0.01903
Zn3 0.00435 0.00560 -0.00018
Zn4 -0.00233 -0.00062 -0.00117
Zn5 -0.00144 -0.00029 -0.00055
Zn6 0.00127 -0.00144 -0.00109
Zn7 0.00119 0.00085 0.00062
Zn8 0.00217 0.00045 0.00132
Zn9 -0.00177 -0.00284 -0.00039
Zn10 0.00193 0.00041 -0.00080
Zn11 -0.00123 0.00129 0.00045
Zn12 -0.00071 0.00128 -0.00006
Zn13 0.00262 -0.00140 0.00028
Zn14 0.00097 -0.00010 -0.00074
Zn15 -0.02278 0.00592 0.02847
Zn16 -0.00184 0.00112 -0.00010
Zn17 -0.00413 0.00241 0.00003
Zn18 0.00356 -0.00230 -0.00008
Ba1 0.00007 -0.00005 -0.00001
Ba2 0.00098 -0.00944 0.01628
Ba3 0.00242 -0.00045 0.00249
Ba4 -0.00173 0.00030 -0.00120
Ba5 -0.00099 -0.00018 -0.00253
Ba6 -0.00025 0.00042 0.00014
Au1 0.00169 0.00027 -0.00132
Au2 -0.02130 0.02237 0.02295
Au3 0.00214 -0.00117 0.00219
Au4 -0.01494 -0.04068 -0.11746
Au5 0.00067 0.00355 0.00038
Au6 -0.00010 0.00078 0.00072
Au7 -0.00190 0.00034 0.00135
Au8 0.01213 -0.00584 -0.00644
Au9 0.00021 -0.00145 -0.00076
Au10 0.00054 0.00067 0.00017
Au11 -0.00186 -0.00015 0.00124
Au12 0.00102 -0.00102 -0.00067
Au13 -0.00055 -0.00013 0.00071
Au14 0.00200 -0.00051 -0.00129
Au15 -0.00013 0.00121 0.00109
Au16 -0.00009 -0.00144 0.00202
Au17 -0.00032 -0.00070 0.00109
Au18 0.00019 -0.00088 -0.00087
Au19 -0.00027 -0.00206 -0.00025
Au20 -0.00186 -0.00044 -0.00158
Au21 -0.00205 0.00275 0.00013
Au22 0.03267 0.00857 0.03083
Au23 -0.00173 -0.00071 -0.00093
Au24 0.00208 0.00133 -0.00135
Au25 -0.00031 0.00108 0.00235
Au26 -0.00069 -0.00573 0.00096
Au27 -0.00226 -0.00065 0.00150
Au28 0.00046 0.00366 0.00053
Au29 0.00036 -0.00378 0.00079
Au30 0.00271 0.00180 0.00148

Au4 moved by -0.00011 0.00001 -0.01500; energy -490452.226497
Zn1 0.00114 -0.00556 0.00131
Zn2 -0.01216 -0.01512 -0.01800
Zn3 -0.00086 0.00031 0.00100
Zn4 -0.00201 -0.00041 -0.00128
Zn5 -0.00080 -0.00125 -0.00053
Zn6 0.00096 -0.00110 0.00014
Zn7 0.00104 0.00072 0.00048
Zn8 0.00217 0.00058 0.00113
Zn9 -0.00173 -0.00308 -0.00038
Zn10 0.00195 0.00054 -0.00065
Zn11 -0.00098 0.00127 0.00050
Zn12 -0.00052 0.00128 -0.00017
Zn13 0.00196 -0.00094 0.00033
Zn14 0.00099 -0.00029 -0.00084
Zn15 0.02226 -0.00623 -0.02898
Zn16 -0.00275 0.00122 -0.00049
Zn17 -0.00355 0.00255 0.00016
Zn18 0.00412 -0.00266 -0.00011
Ba1 -0.00007 0.00004 0.00002
Ba2 0.00240 0.00853 -0.01322
Ba3 0.00254 -0.00047 0.00242
Ba4 -0.00170 0.00023 -0.00127
Ba5 -0.00397 0.00113 -0.00236
Ba6 0.00024 -0.00042 -0.00015
Au1 0.00202 0.00018 -0.00153
Au2 0.01843 -0.01929 -0.02072
Au3 0.00144 0.00196 0.00124
Au4 0.01620 0.04226 0.11712
Au5 -0.00010 0.00066 0.00003
Au6 -0.00032 0.00076 0.00132
Au7 -0.00191 0.00091 0.00092
Au8 -0.01174 0.00881 0.00218
Au9 0.00003 -0.00133 -0.00163
Au10 0.00051 -0.00058 -0.00185
Au11 -0.00186 -0.00029 0.00161
Au12 0.00083 -0.00102 -0.00070
Au13 -0.00051 0.00005 0.00101
Au14 0.00181 -0.00074 -0.00097
Au15 -0.00011 0.00157 0.00132
Au16 -0.00024 -0.00158 0.00194
Au17 -0.00027 -0.00084 0.00116
Au18 0.00023 -0.00065 -0.00117
Au19 -0.00030 -0.00217 -0.00016
Au20 -0.00172 -0.00039 -0.00184
Au21 -0.00220 0.00269 -0.00019
Au22 -0.03025 -0.01488 -0.03274
Au23 -0.00179 -0.00018 -0.00026
Au24 0.00214 0.00150 -0.00121
Au25 -0.00039 0.00112 0.00201
Au26 -0.00025 -0.00197 -0.00195
Au27 -0.00196 -0.00220 0.00107
Au28 0.00048 0.00402 0.00045
Au29 0.00034 0.00166 -0.00515
Au30 0.00081 -0.00088 -0.00035

Au5 moved by 0.01500 -0.00006 0.00001; energy -490452.226591
Zn1 0.00466 0.01124 -0.01186
Zn2 0.00549 -0.01409 0.00300
Zn3 0.01030 -0.00987 0.01255
Zn4 -0.00210 -0.00041 -0.00146
Zn5 0.00000 -0.00026 -0.00493
Zn6 0.00294 -0.00357 0.00721
Zn7 0.00111 0.00070 0.00054
Zn8 0.00220 0.00030 0.00106
Zn9 -0.00170 -0.00297 -0.00040
Zn10 0.00193 0.00054 -0.00072
Zn11 -0.00110 0.00117 0.00041
Zn12 -0.00066 0.00130 -0.00005
Zn13 0.00239 -0.00109 0.00029
Zn14 0.00098 -0.00023 -0.00079
Zn15 -0.00087 -0.00006 0.00084
Zn16 -0.00231 0.00131 -0.00026
Zn17 -0.00391 0.00248 0.00022
Zn18 0.00393 -0.00232 -0.00001
Ba1 -0.00026 -0.00005 -0.00025
Ba2 0.00133 0.00051 0.00184
Ba3 0.00251 -0.00041 0.00246
Ba4 -0.00182 0.00023 -0.00133
Ba5 0.00183 -0.00025 -0.00302
Ba6 -0.00010 0.00003 0.00001
Au1 0.00218 -0.00004 -0.00142
Au2 0.01386 0.02292 -0.00431
Au3 0.05693 0.00623 0.00547
Au4 0.00059 0.00085 -0.00074
Au5 -0.09802 -0.01051 -0.00415
Au6 -0.00004 0.00091 0.00134
Au7 -0.00133 0.00056 0.00112
Au8 0.00044 0.00124 -0.00223
Au9 0.00022 -0.00142 -0.00130
Au10 0.00048 0.00066 -0.00089
Au11 -0.00180 0.00000 0.00174
Au12 0.00095 -0.00102 -0.00065
Au13 -0.00059 -0.00003 0.00083
Au14 0.00205 -0.00060 -0.00118
Au15 -0.00008 0.00143 0.00119
Au16 -0.00009 -0.00152 0.00189
Au17 -0.00038 -0.00076 0.00114
Au18 0.00016 -0.00078 -0.00101
Au19 -0.00030 -0.00201 -0.00022
Au20 -0.00179 -0.00041 -0.00160
Au21 -0.00213 0.00262 0.00002
Au22 0.00224 -0.00257 -0.00085
Au23 -0.00172 -0.00042 -0.00056
Au24 0.00209 0.00144 -0.00129
Au25 -0.00029 0.00101 0.00217
Au26 -0.00012 -0.00359 -0.00053
Au27 -0.00286 -0.00139 0.00194
Au28 0.00034 0.00374 0.00050
Au29 0.00065 -0.00131 -0.00222
Au30 0.00156 0.00055 0.00047

Au5 moved by -0.01500 0.00006 -0.00001; energy -490452.226607
Zn1 -0.00844 -0.01165 0.01281
Zn2 -0.00426 0.01106 -0.00264
Zn3 -0.00692 0.01640 -0.01228
Zn4 -0.00225 -0.00062 -0.00099
Zn5 -0.00227 -0.00136 0.00407
Zn6 -0.00069 0.00092 -0.00781
Zn7 0.00112 0.00086 0.00056
Zn8 0.00215 0.00074 0.00140
Zn9 -0.00180 -0.00295 -0.00038
Zn10 0.00194 0.00042 -0.00073
Zn11 -0.00112 0.00138 0.00055
Zn12 -0.00057 0.00127 -0.00018
Zn13 0.00221 -0.00124 0.00032
Zn14 0.00098 -0.00017 -0.00079
Zn15 -0.00109 0.00047 0.00073
Zn16 -0.00229 0.00102 -0.00035
Zn17 -0.00379 0.00248 -0.00003
Zn18 0.00376 -0.00265 -0.00018
Ba1 0.00027 0.00005 0.00026
Ba2 0.00209 -0.00097 0.00067
Ba3 0.00245 -0.00050 0.00244
Ba4 -0.00162 0.00030 -0.00115
Ba5 -0.00677 0.00101 -0.00209
Ba6 0.00010 -0.00002 0.00000
Au1 0.00154 0.00048 -0.00144
Au2 -0.01602 -0.02191 0.00601
Au3 -0.05235 -0.00400 -0.00110
Au4 0.00001 0.00070 -0.00150
Au5 0.09789 0.01389 0.00364
Au6 -0.00038 0.00062 0.00071
Au7 -0.00249 0.00071 0.00114
Au8 -0.00012 0.00180 -0.00172
Au9 0.00002 -0.00136 -0.00112
Au10 0.00059 -0.00059 -0.00080
Au11 -0.00192 -0.00044 0.00112
Au12 0.00090 -0.00102 -0.00070
Au13 -0.00047 -0.00005 0.00089
Au14 0.00176 -0.00066 -0.00109
Au15 -0.00016 0.00134 0.00124
Au16 -0.00024 -0.00150 0.00206
Au17 -0.00022 -0.00078 0.00111
Au18 0.00026 -0.00075 -0.00104
Au19 -0.00027 -0.00222 -0.00019
Au20 -0.00179 -0.00042 -0.00181
Au21 -0.00212 0.00282 -0.00007
Au22 0.00199 -0.00285 0.00091
Au23 -0.00180 -0.00047 -0.00062
Au24 0.00213 0.00139 -0.00127
Au25 -0.00041 0.00118 0.00220
Au26 -0.00081 -0.00407 -0.00046
Au27 -0.00134 -0.00144 0.00064
Au28 0.00060 0.00394 0.00048
Au29 0.00005 -0.00089 -0.00214
Au30 0.00197 0.00034 0.00071

Au5 moved by 0.00060 0.01499 0.00000; energy -490452.226645
Zn1 0.01038 0.01631 -0.01403
Zn2 -0.01651 0.01968 -0.00404
Zn3 -0.01101 0.01903 -0.01359
Zn4 -0.00211 -0.00064 -0.00155
Zn5 0.00225 -0.00102 -0.00368
Zn6 -0.00189 -0.00109 -0.00375
Zn7 0.00105 0.00069 0.00062
Zn8 0.00223 0.00038 0.00133
Zn9 -0.00173 -0.00298 -0.00042
Zn10 0.00196 0.00056 -0.00069
Zn11 -0.00100 0.00120 0.00052
Zn12 -0.00063 0.00132 -0.00007
Zn13 0.00241 -0.00104 0.00026
Zn14 0.00096 -0.00028 -0.00086
Zn15 -0.00104 -0.00007 0.00083
Zn16 -0.00254 0.00122 -0.00024
Zn17 -0.00400 0.00255 0.00017
Zn18 0.00408 -0.00233 0.00006
Ba1 -0.00002 0.00018 -0.00061
Ba2 0.00164 0.01096 0.00961
Ba3 0.00254 -0.00030 0.00244
Ba4 -0.00167 0.00007 -0.00099
Ba5 -0.00169 0.00064 -0.00163
Ba6 -0.00002 -0.00012 -0.00028
Au1 0.00179 0.00043 -0.00151
Au2 0.02380 0.02589 -0.00634
Au3 0.00992 -0.00201 0.00792
Au4 0.00051 0.00637 0.00029
Au5 -0.01604 -0.09413 0.03237
Au6 -0.00002 0.00085 0.00212
Au7 -0.00199 0.00095 0.00192
Au8 0.00034 0.00361 -0.00477
Au9 0.00000 -0.00125 -0.00195
Au10 0.00054 0.00113 0.00076
Au11 -0.00180 -0.00024 0.00142
Au12 0.00098 -0.00108 -0.00070
Au13 -0.00060 0.00008 0.00100
Au14 0.00189 -0.00051 -0.00129
Au15 -0.00008 0.00143 0.00125
Au16 -0.00021 -0.00157 0.00201
Au17 -0.00032 -0.00076 0.00118
Au18 0.00023 -0.00074 -0.00090
Au19 -0.00019 -0.00208 -0.00008
Au20 -0.00176 -0.00045 -0.00183
Au21 -0.00222 0.00256 -0.00007
Au22 0.00206 -0.00306 0.00082
Au23 -0.00171 -0.00041 -0.00043
Au24 0.00202 0.00155 -0.00126
Au25 -0.00043 0.00095 0.00215
Au26 -0.00029 -0.00369 0.00017
Au27 -0.00246 -0.00166 -0.00249
Au28 0.00045 0.00373 0.00037
Au29 0.00024 -0.00101 -0.00197
Au30 0.00172 0.00020 0.00044

Au5 moved by -0.00060 -0.01499 0.00000; energy -490452.226557
Zn1 -0.01354 -0.01651 0.01462
Zn2 0.01883 -0.02396 0.00490
Zn3 0.01377 -0.01246 0.01363
Zn4 -0.00223 -0.00039 -0.00091
Zn5 -0.00450 -0.00050 0.00261
Zn6 0.00411 -0.00141 0.00282
Zn7 0.00119 0.00087 0.00048
Zn8 0.00211 0.00066 0.00112
Zn9 -0.00177 -0.00294 -0.00035
Zn10 0.00192 0.00039 -0.00076
Zn11 -0.00122 0.00135 0.00044
Zn12 -0.00061 0.00125 -0.00016
Zn13 0.00220 -0.00130 0.00034
Zn14 0.00100 -0.00011 -0.00072
Zn15 -0.00091 0.00047 0.00076
Zn16 -0.00207 0.00112 -0.00037
Zn17 -0.00370 0.00241 0.00001
Zn18 0.00362 -0.00263 -0.00025
Ba1 0.00002 -0.00018 0.00064
Ba2 0.00177 -0.01106 -0.00677
Ba3 0.00242 -0.00061 0.00247
Ba4 -0.00176 0.00045 -0.00148
Ba5 -0.00328 0.00026 -0.00332
Ba6 0.00002 0.00012 0.00028
Au1 0.00193 0.00001 -0.00134
Au2 -0.02721 -0.02555 0.00841
Au3 -0.00622 0.00262 -0.00444
Au4 0.00010 -0.00478 -0.00263
Au5 0.01706 0.09999 -0.03207
Au6 -0.00040 0.00069 -0.00006
Au7 -0.00183 0.00031 0.00036
Au8 -0.00004 -0.00059 0.00080
Au9 0.00024 -0.00153 -0.00045
Au10 0.00052 -0.00108 -0.00247
Au11 -0.00191 -0.00019 0.00143
Au12 0.00088 -0.00096 -0.00066
Au13 -0.00046 -0.00016 0.00072
Au14 0.00192 -0.00075 -0.00099
Au15 -0.00016 0.00135 0.00117
Au16 -0.00012 -0.00145 0.00195
Au17 -0.00027 -0.00078 0.00107
Au18 0.00019 -0.00080 -0.00115
Au19 -0.00039 -0.00214 -0.00033
Au20 -0.00182 -0.00038 -0.00159
Au21 -0.00203 0.00288 0.00002
Au22 0.00217 -0.00236 -0.00077
Au23 -0.00181 -0.00049 -0.00076
Au24 0.00219 0.00128 -0.00130
Au25 -0.00027 0.00123 0.00222
Au26 -0.00066 -0.00399 -0.00114
Au27 -0.00176 -0.00116 0.00500
Au28 0.00049 0.00395 0.00061
Au29 0.00046 -0.00119 -0.00239
Au30 0.00180 0.00070 0.00074

Au5 moved by 0.00011 -0.00001 0.01500; energy -490452.227000
Zn1 -0.01259 -0.01282 0.00930
Zn2 0.00589 -0.01276 0.00213
Zn3 0.01437 -0.01052 0.00960
Zn4 -0.00217 -0.00082 -0.00114
Zn5 -0.00287 0.00040 0.00569
Zn6 0.00592 -0.00208 0.01276
Zn7 0.00109 0.00074 0.00057
Zn8 0.00236 0.00066 0.00161
Zn9 -0.00175 -0.00298 -0.00030
Zn10 0.00192 0.00049 -0.00067
Zn11 -0.00111 0.00128 0.00051
Zn12 -0.00073 0.00129 -0.00016
Zn13 0.00244 -0.00129 0.00046
Zn14 0.00091 -0.00027 -0.00077
Zn15 -0.00101 0.00089 0.00052
Zn16 -0.00230 0.00105 -0.00030
Zn17 -0.00396 0.00239 0.00012
Zn18 0.00386 -0.00258 -0.00006
Ba1 -0.00005 0.00012 -0.00059
Ba2 0.00177 0.00774 0.00525
Ba3 0.00244 -0.00053 0.00260
Ba4 -0.00166 0.00016 -0.00131
Ba5 -0.00317 0.00116 -0.00123
Ba6 -0.00008 0.00014 -0.00033
Au1 0.00190 0.00005 -0.00115
Au2 -0.01101 -0.01338 0.00047
Au3 0.00662 0.00593 -0.00533
Au4 0.00030 0.00139 -0.00095
Au5 -0.00433 0.03391 -0.04724
Au6 0.00002 0.00039 0.00162
Au7 -0.00209 -0.00023 0.00287
Au8 0.00073 0.00380 -0.00184
Au9 0.00019 -0.00183 0.00152
Au10 -0.00011 0.00014 0.00044
Au11 -0.00207 0.00005 0.00193
Au12 0.00104 -0.00103 -0.00073
Au13 -0.00054 -0.00013 0.00106
Au14 0.00192 -0.00069 -0.00105
Au15 -0.00016 0.00134 0.00122
Au16 -0.00018 -0.00145 0.00193
Au17 -0.00029 -0.00087 0.00109
Au18 0.00025 -0.00086 -0.00099
Au19 -0.00030 -0.00197 -0.00014
Au20 -0.00177 -0.00043 -0.00167
Au21 -0.00201 0.00262 0.00002
Au22 0.00202 -0.00131 -0.00003
Au23 -0.00166 -0.00079 -0.00035
Au24 0.00219 0.00154 -0.00135
Au25 -0.00039 0.00104 0.00183
Au26 -0.00065 -0.00461 -0.00046
Au27 -0.00185 0.00181 0.00414
Au28 0.00048 0.00397 0.00039
Au29 0.00032 -0.00087 -0.00178
Au30 0.00191 0.00060 0.00028

Au5 moved by -0.00011 0.00001 -0.01500; energy -490452.226958
Zn1 0.00922 0.01251 -0.00814
Zn2 -0.00461 0.01004 -0.00197
Zn3 -0.01143 0.01708 -0.00908
Zn4 -0.00217 -0.00022 -0.00131
Zn5 0.00036 -0.00201 -0.00635
Zn6 -0.00313 -0.00064 -0.01270
Zn7 0.00115 0.00083 0.00053
Zn8 0.00198 0.00038 0.00085
Zn9 -0.00174 -0.00294 -0.00047
Zn10 0.00196 0.00047 -0.00078
Zn11 -0.00110 0.00128 0.00044
Zn12 -0.00051 0.00128 -0.00007
Zn13 0.00216 -0.00104 0.00014
Zn14 0.00104 -0.00012 -0.00081
Zn15 -0.00095 -0.00049 0.00105
Zn16 -0.00230 0.00130 -0.00031
Zn17 -0.00373 0.00258 0.00007
Zn18 0.00383 -0.00237 -0.00012
Ba1 0.00005 -0.00012 0.00060
Ba2 0.00166 -0.00798 -0.00266
Ba3 0.00251 -0.00038 0.00229
Ba4 -0.00177 0.00037 -0.00117
Ba5 -0.00175 -0.00032 -0.00376
Ba6 0.00009 -0.00014 0.00033
Au1 0.00183 0.00037 -0.00170
Au2 0.00912 0.01533 0.00073
Au3 -0.00306 -0.00506 0.00858
Au4 0.00030 0.00017 -0.00130
Au5 0.00462 -0.03071 0.04706
Au6 -0.00044 0.00112 0.00047
Au7 -0.00174 0.00150 -0.00054
Au8 -0.00040 -0.00081 -0.00213
Au9 0.00003 -0.00099 -0.00389
Au10 0.00117 -0.00005 -0.00214
Au11 -0.00165 -0.00047 0.00093
Au12 0.00081 -0.00101 -0.00062
Au13 -0.00052 0.00004 0.00067
Au14 0.00190 -0.00058 -0.00122
Au15 -0.00008 0.00145 0.00120
Au16 -0.00015 -0.00156 0.00203
Au17 -0.00031 -0.00067 0.00117
Au18 0.00017 -0.00068 -0.00105
Au19 -0.00028 -0.00224 -0.00027
Au20 -0.00181 -0.00040 -0.00173
Au21 -0.00224 0.00282 -0.00008
Au22 0.00222 -0.00411 0.00008
Au23 -0.00186 -0.00010 -0.00085
Au24 0.00204 0.00129 -0.00121
Au25 -0.00031 0.00115 0.00253
Au26 -0.00029 -0.00304 -0.00058
Au27 -0.00237 -0.00474 -0.00164
Au28 0.00046 0.00370 0.00059
Au29 0.00037 -0.00134 -0.00259
Au30 0.00161 0.00029 0.00090

Au6 moved by 0.01500 -0.00006 0.00001; energy -490452.226735
Zn1 -0.00194 -0.00036 0.00074
Zn2 0.00074 -0.00159 -0.00036
Zn3 0.00177 0.00306 0.00033
Zn4 0.00178 -0.00844 -0.00375
Zn5 0.00659 -0.01592 -0.01168
Zn6 0.00864 0.01168 0.00994
Zn7 0.00131 0.00065 0.00075
Zn8 0.00204 0.00155 0.00340
Zn9 -0.00172 -0.00299 -0.00042
Zn10 0.00196 0.00036 -0.00062
Zn11 -0.00099 0.00097 0.00035
Zn12 -0.00066 0.00119 0.00022
Zn13 0.00235 -0.00114 0.00027
Zn14 0.00094 -0.00018 -0.00084
Zn15 -0.00091 0.00022 0.00097
Zn16 -0.00224 0.00119 -0.00027
Zn17 -0.00390 0.00248 0.00006
Zn18 0.00387 -0.00253 -0.00013
Ba1 0.00018 0.00011 -0.00054
Ba2 0.01154 -0.00130 0.00192
Ba3 0.00243 -0.00041 0.00255
Ba4 -0.00187 0.00035 -0.00138
Ba5 -0.00246 0.00034 -0.00229
Ba6 -0.00005 -0.00002 -0.00007
Au1 0.01326 0.01547 0.00665
Au2 -0.00072 0.00112 0.00155
Au3 0.00029 0.00062 0.00108
Au4 0.00001 0.00080 -0.00102
Au5 0.00045 0.00228 0.00044
Au6 -0.07828 -0.00221 -0.00091
Au7 0.03505 -0.00158 0.00278
Au8 0.00110 0.00143 -0.00200
Au9 0.00056 -0.00152 -0.00124
Au10 0.00058 0.00002 -0.00105
Au11 -0.00096 -0.00076 -0.00460
Au12 0.00096 -0.00079 -0.00093
Au13 0.00005 0.00003 0.00070
Au14 0.00056 -0.00023 -0.00147
Au15 -0.00007 0.00153 0.00065
Au16 -0.00017 -0.00148 0.00210
Au17 -0.00035 -0.00065 0.00111
Au18 0.00040 -0.00064 -0.00101
Au19 -0.00034 -0.00209 -0.00017
Au20 -0.00182 -0.00052 -0.00168
Au21 -0.00221 0.00267 0.00002
Au22 0.00214 -0.00263 -0.00003
Au23 -0.00173 -0.00055 -0.00060
Au24 0.00200 0.00137 -0.00127
Au25 -0.00032 0.00112 0.00220
Au26 -0.00042 -0.00387 -0.00041
Au27 -0.00205 -0.00135 0.00118
Au28 0.00053 0.00388 0.00045
Au29 0.00022 -0.00118 -0.00224
Au30 0.00190 0.00041 0.00056

Au6 moved by -0.01500 0.00006 -0.00001; energy -490452.226763
Zn1 -0.00194 -0.00060 0.00071
Zn2 0.00050 -0.00098 0.00058
Zn3 0.00172 0.00285 0.00045
Zn4 -0.00614 0.00778 0.00146
Zn5 -0.00871 0.01370 0.01013
Zn6 -0.00656 -0.01485 -0.01137
Zn7 0.00093 0.00092 0.00035
Zn8 0.00230 -0.00050 -0.00086
Zn9 -0.00177 -0.00293 -0.00035
Zn10 0.00192 0.00059 -0.00083
Zn11 -0.00122 0.00158 0.00061
Zn12 -0.00058 0.00138 -0.00044
Zn13 0.00225 -0.00119 0.00033
Zn14 0.00102 -0.00021 -0.00074
Zn15 -0.00105 0.00017 0.00061
Zn16 -0.00236 0.00115 -0.00033
Zn17 -0.00379 0.00248 0.00012
Zn18 0.00382 -0.00243 -0.00005
Ba1 -0.00017 -0.00017 0.00058
Ba2 -0.00814 0.00102 0.00021
Ba3 0.00252 -0.00051 0.00235
Ba4 -0.00156 0.00018 -0.00108
Ba5 -0.00249 0.00058 -0.00261
Ba6 0.00005 0.00002 0.00007
Au1 -0.00926 -0.01424 -0.00908
Au2 -0.00112 0.00091 -0.00020
Au3 0.00328 0.00020 0.00237
Au4 0.00058 0.00074 -0.00125
Au5 0.00011 0.00193 -0.00003
Au6 0.07759 0.00464 0.00235
Au7 -0.03885 0.00181 0.00039
Au8 -0.00077 0.00160 -0.00195
Au9 -0.00032 -0.00127 -0.00118
Au10 0.00048 0.00003 -0.00065
Au11 -0.00273 0.00038 0.00765
Au12 0.00090 -0.00125 -0.00042
Au13 -0.00111 -0.00012 0.00102
Au14 0.00326 -0.00101 -0.00077
Au15 -0.00017 0.00126 0.00176
Au16 -0.00016 -0.00154 0.00186
Au17 -0.00024 -0.00089 0.00115
Au18 0.00002 -0.00089 -0.00105
Au19 -0.00024 -0.00213 -0.00025
Au20 -0.00177 -0.00032 -0.00173
Au21 -0.00204 0.00276 -0.00008
Au22 0.00212 -0.00280 0.00009
Au23 -0.00180 -0.00033 -0.00059
Au24 0.00221 0.00146 -0.00129
Au25 -0.00038 0.00107 0.00216
Au26 -0.00052 -0.00382 -0.00057
Au27 -0.00217 -0.00148 0.00138
Au28 0.00041 0.00380 0.00053
Au29 0.00048 -0.00101 -0.00213
Au30 0.00162 0.00047 0.00063

Au6 moved by 0.00060 0.01499 0.00000; energy -490452.226706
Zn1 -0.00194 -0.00063 0.00077
Zn2 0.00047 -0.00151 -0.00040
Zn3 0.00171 0.00289 0.00036
Zn4 -0.01583 0.01472 0.00424
Zn5 -0.01501 0.01762 0.01174
Zn6 0.01506 0.01796 0.01174
Zn7 0.00113 0.00079 0.00054
Zn8 0.00387 0.00033 0.00361
Zn9 -0.00174 -0.00306 -0.00039
Zn10 0.00196 0.00038 -0.00071
Zn11 -0.00108 0.00112 0.00041
Zn12 -0.00063 0.00123 -0.00018
Zn13 0.00226 -0.00107 0.00028
Zn14 0.00096 -0.00016 -0.00076
Zn15 -0.00090 0.00018 0.00077
Zn16 -0.00225 0.00119 -0.00015
Zn17 -0.00380 0.00255 0.00000
Zn18 0.00382 -0.00246 -0.00008
Ba1 0.00029 0.00902 -0.00627
Ba2 0.00202 0.00030 -0.00131
Ba3 0.00243 -0.00044 0.00238
Ba4 -0.00176 0.00033 -0.00097
Ba5 -0.00255 0.00059 -0.00216
Ba6 -0.00007 -0.00003 -0.00008
Au1 0.02161 0.01927 0.00971
Au2 -0.00068 0.00076 -0.00045
Au3 0.00142 -0.00005 0.00815
Au4 0.00020 0.00064 -0.00111
Au5 0.00044 0.00219 -0.00016
Au6 -0.00727 -0.08141 -0.03393
Au7 -0.00067 -0.00231 -0.00449
Au8 0.00005 0.00168 -0.00225
Au9 0.00057 0.00110 0.00052
Au10 0.00020 0.00386 -0.00329
Au11 -0.00424 -0.00183 0.00635
Au12 0.00097 -0.00109 -0.00080
Au13 -0.00041 -0.00002 0.00079
Au14 0.00160 -0.00123 -0.00325
Au15 0.00011 0.00163 0.00083
Au16 -0.00006 -0.00152 0.00196
Au17 -0.00031 -0.00070 0.00102
Au18 0.00035 -0.00031 -0.00089
Au19 -0.00031 -0.00208 -0.00029
Au20 -0.00184 -0.00040 -0.00168
Au21 -0.00206 0.00269 0.00003
Au22 0.00200 -0.00256 -0.00008
Au23 -0.00182 -0.00042 -0.00065
Au24 0.00211 0.00137 -0.00129
Au25 -0.00032 0.00095 0.00207
Au26 -0.00045 -0.00398 -0.00051
Au27 -0.00219 -0.00117 0.00133
Au28 0.00047 0.00380 0.00051
Au29 0.00037 -0.00114 -0.00223
Au30 0.00177 0.00043 0.00068

Au6 moved by -0.00060 -0.01499 0.00000; energy -490452.226727
Zn1 -0.00193 -0.00033 0.00068
Zn2 0.00076 -0.00107 0.00063
Zn3 0.00178 0.00303 0.00042
Zn4 0.01073 -0.01463 -0.00601
Zn5 0.01364 -0.02005 -0.01361
Zn6 -0.01375 -0.02154 -0.01358
Zn7 0.00110 0.00077 0.00055
Zn8 0.00047 0.00068 -0.00115
Zn9 -0.00175 -0.00286 -0.00039
Zn10 0.00192 0.00057 -0.00074
Zn11 -0.00113 0.00143 0.00054
Zn12 -0.00060 0.00133 -0.00004
Zn13 0.00234 -0.00126 0.00032
Zn14 0.00099 -0.00023 -0.00083
Zn15 -0.00106 0.00021 0.00081
Zn16 -0.00235 0.00114 -0.00045
Zn17 -0.00390 0.00241 0.00018
Zn18 0.00387 -0.00250 -0.00010
Ba1 -0.00029 -0.00938 0.00660
Ba2 0.00142 -0.00082 0.00373
Ba3 0.00252 -0.00047 0.00252
Ba4 -0.00168 0.00019 -0.00150
Ba5 -0.00241 0.00033 -0.00275
Ba6 0.00007 0.00003 0.00008
Au1 -0.01671 -0.01764 -0.01171
Au2 -0.00115 0.00127 0.00179
Au3 0.00217 0.00089 -0.00479
Au4 0.00040 0.00089 -0.00116
Au5 0.00013 0.00201 0.00057
Au6 0.00650 0.08285 0.03593
Au7 -0.00323 0.00375 0.00683
Au8 0.00028 0.00134 -0.00171
Au9 -0.00032 -0.00389 -0.00296
Au10 0.00084 -0.00383 0.00146
Au11 0.00053 0.00137 -0.00352
Au12 0.00088 -0.00097 -0.00056
Au13 -0.00065 -0.00007 0.00094
Au14 0.00223 -0.00003 0.00097
Au15 -0.00034 0.00115 0.00160
Au16 -0.00027 -0.00149 0.00200
Au17 -0.00028 -0.00084 0.00125
Au18 0.00008 -0.00123 -0.00114
Au19 -0.00027 -0.00213 -0.00012
Au20 -0.00174 -0.00043 -0.00173
Au21 -0.00219 0.00274 -0.00009
Au22 0.00225 -0.00288 0.00014
Au23 -0.00170 -0.00047 -0.00054
Au24 0.00211 0.00146 -0.00127
Au25 -0.00038 0.00124 0.00230
Au26 -0.00049 -0.00369 -0.00047
Au27 -0.00203 -0.00165 0.00122
Au28 0.00047 0.00388 0.00047
Au29 0.00034 -0.00106 -0.00214
Au30 0.00176 0.00045 0.00051

Au6 moved by 0.00011 -0.00001 0.01500; energy -490452.226972
Zn1 -0.00203 0.00013 0.00056
Zn2 0.00066 -0.00167 0.00033
Zn3 0.00187 0.00354 0.00039
Zn4 -0.00819 0.01059 0.00146
Zn5 -0.01346 0.01353 0.00656
Zn6 0.01234 0.01213 0.00687
Zn7 0.00101 0.00074 0.00086
Zn8 0.00295 -0.00091 0.00310
Zn9 -0.00171 -0.00301 -0.00047
Zn10 0.00190 0.00048 -0.00071
Zn11 -0.00094 0.00127 0.00052
Zn12 -0.00072 0.00132 0.00022
Zn13 0.00236 -0.00122 0.00032
Zn14 0.00100 -0.00026 -0.00081
Zn15 -0.00108 0.00029 0.00080
Zn16 -0.00227 0.00128 -0.00031
Zn17 -0.00390 0.00246 0.00006
Zn18 0.00381 -0.00238 -0.00018
Ba1 -0.00022 -0.00635 0.00264
Ba2 0.00358 -0.00332 0.00562
Ba3 0.00246 -0.00050 0.00242
Ba4 -0.00198 0.00029 -0.00097
Ba5 -0.00237 0.00066 -0.00257
Ba6 0.00000 -0.00007 -0.00002
Au1 0.01302 0.01561 0.00314
Au2 -0.00099 0.00025 0.00101
Au3 0.00153 -0.00375 0.00610
Au4 0.00026 0.00078 -0.00144
Au5 0.00060 0.00316 0.00076
Au6 -0.00246 -0.03383 -0.04506
Au7 -0.00155 -0.00373 -0.00352
Au8 0.00007 0.00047 -0.00134
Au9 -0.00021 -0.00368 -0.00089
Au10 0.00071 0.00103 -0.00067
Au11 -0.00644 -0.00108 0.01102
Au12 0.00107 -0.00108 -0.00021
Au13 -0.00045 0.00059 0.00144
Au14 0.00250 -0.00043 -0.00095
Au15 -0.00043 0.00160 0.00142
Au16 -0.00008 -0.00140 0.00185
Au17 -0.00039 -0.00073 0.00129
Au18 0.00024 -0.00063 0.00064
Au19 -0.00027 -0.00197 -0.00019
Au20 -0.00177 -0.00014 -0.00143
Au21 -0.00213 0.00265 -0.00010
Au22 0.00225 -0.00258 0.00003
Au23 -0.00177 -0.00034 -0.00059
Au24 0.00209 0.00132 -0.00123
Au25 -0.00037 0.00113 0.00230
Au26 -0.00051 -0.00388 -0.00050
Au27 -0.00221 -0.00154 0.00160
Au28 0.00050 0.00388 0.00048
Au29 0.00039 -0.00115 -0.00212
Au30 0.00173 0.00043 0.00047

Au6 moved by -0.00011 0.00001 -0.01500; energy -490452.227004
Zn1 -0.00183 -0.00110 0.00089
Zn2 0.00058 -0.00092 -0.00012
Zn3 0.00160 0.00237 0.00038
Zn4 0.00374 -0.01133 -0.00391
Zn5 0.01161 -0.01556 -0.00772
Zn6 -0.01052 -0.01521 -0.00794
Zn7 0.00122 0.00083 0.00024
Zn8 0.00145 0.00193 -0.00053
Zn9 -0.00178 -0.00291 -0.00031
Zn10 0.00198 0.00048 -0.00074
Zn11 -0.00127 0.00128 0.00044
Zn12 -0.00052 0.00125 -0.00044
Zn13 0.00224 -0.00112 0.00028
Zn14 0.00096 -0.00013 -0.00077
Zn15 -0.00087 0.00010 0.00079
Zn16 -0.00233 0.00105 -0.00029
Zn17 -0.00379 0.00251 0.00012
Zn18 0.00388 -0.00259 0.00000
Ba1 0.00022 0.00611 -0.00252
Ba2 -0.00021 0.00292 -0.00327
Ba3 0.00249 -0.00041 0.00248
Ba4 -0.00147 0.00023 -0.00149
Ba5 -0.00259 0.00024 -0.00234
Ba6 0.00000 0.00007 0.00002
Au1 -0.00902 -0.01481 -0.00599
Au2 -0.00085 0.00178 0.00033
Au3 0.00207 0.00460 -0.00308
Au4 0.00033 0.00074 -0.00083
Au5 -0.00004 0.00101 -0.00040
Au6 0.00221 0.03591 0.04704
Au7 -0.00222 0.00493 0.00563
Au8 0.00026 0.00257 -0.00262
Au9 0.00043 0.00088 -0.00153
Au10 0.00033 -0.00100 -0.00106
Au11 0.00235 0.00072 -0.00752
Au12 0.00077 -0.00097 -0.00114
Au13 -0.00060 -0.00068 0.00031
Au14 0.00134 -0.00081 -0.00128
Au15 0.00020 0.00120 0.00102
Au16 -0.00025 -0.00162 0.00212
Au17 -0.00020 -0.00081 0.00098
Au18 0.00019 -0.00087 -0.00265
Au19 -0.00030 -0.00223 -0.00023
Au20 -0.00181 -0.00069 -0.00198
Au21 -0.00212 0.00278 0.00004
Au22 0.00200 -0.00286 0.00003
Au23 -0.00175 -0.00054 -0.00060
Au24 0.00214 0.00150 -0.00133
Au25 -0.00033 0.00106 0.00207
Au26 -0.00043 -0.00379 -0.00049
Au27 -0.00202 -0.00128 0.00095
Au28 0.00044 0.00379 0.00051
Au29 0.00031 -0.00105 -0.00225
Au30 0.00180 0.00046 0.00072

Au7 moved by 0.01500 -0.00006 0.00001; energy -490452.226711
Zn1 -0.00178 -0.00034 0.00068
Zn2 0.00084 -0.00093 0.00039
Zn3 0.00194 0.00295 0.00058
Zn4 -0.00175 0.00175 0.00004
Zn5 0.00874 0.00918 0.01791
Zn6 0.00709 -0.00836 -0.01287
Zn7 0.00119 0.00073 0.00032
Zn8 0.00839 -0.00365 -0.00974
Zn9 -0.00177 -0.00304 -0.00030
Zn10 0.00192 0.00064 -0.00079
Zn11 -0.00104 0.00168 0.00049
Zn12 -0.00051 0.00115 -0.00019
Zn13 0.00227 -0.00115 0.00030
Zn14 0.00096 -0.00023 -0.00074
Zn15 -0.00109 0.00012 0.00088
Zn16 -0.00223 0.00115 -0.00034
Zn17 -0.00385 0.00243 0.00013
Zn18 0.00381 -0.00241 -0.00006
Ba1 0.01066 -0.00125 0.00034
Ba2 0.00177 -0.00056 0.00112
Ba3 0.00246 -0.00046 0.00247
Ba4 -0.00190 0.00030 -0.00128
Ba5 -0.00234 0.00032 -0.00245
Ba6 0.00008 0.00005 0.00004
Au1 0.00200 -0.00399 -0.00165
Au2 -0.00046 0.00014 0.00021
Au3 0.00215 0.00053 0.00235
Au4 0.00041 0.00071 -0.00112
Au5 0.00087 0.00201 0.00004
Au6 0.03675 0.00108 0.00065
Au7 -0.08353 -0.00489 -0.01289
Au8 0.00000 0.00174 -0.00209
Au9 -0.00192 -0.00153 -0.00151
Au10 0.00109 -0.00036 -0.00103
Au11 0.00993 0.01101 0.01909
Au12 0.00091 -0.00111 -0.00082
Au13 -0.00028 -0.00001 0.00076
Au14 0.00243 -0.00071 -0.00126
Au15 -0.00074 0.00110 0.00167
Au16 -0.00017 -0.00160 0.00194
Au17 -0.00032 -0.00073 0.00122
Au18 -0.00114 -0.00102 -0.00043
Au19 -0.00014 -0.00213 -0.00020
Au20 -0.00173 -0.00034 -0.00161
Au21 -0.00208 0.00269 -0.00018
Au22 0.00212 -0.00277 0.00001
Au23 -0.00175 -0.00046 -0.00050
Au24 0.00205 0.00138 -0.00128
Au25 -0.00031 0.00110 0.00214
Au26 -0.00036 -0.00383 -0.00054
Au27 -0.00221 -0.00141 0.00128
Au28 0.00047 0.00387 0.00047
Au29 0.00037 -0.00101 -0.00217
Au30 0.00175 0.00046 0.00054

Au7 moved by -0.01500 0.00006 -0.00001; energy -490452.226731
Zn1 -0.00209 -0.00062 0.00077
Zn2 0.00041 -0.00164 -0.00017
Zn3 0.00155 0.00298 0.00020
Zn4 -0.00261 -0.00274 -0.00250
Zn5 -0.01115 -0.01121 -0.01982
Zn6 -0.00480 0.00548 0.01135
Zn7 0.00105 0.00084 0.00078
Zn8 -0.00414 0.00496 0.01273
Zn9 -0.00172 -0.00288 -0.00048
Zn10 0.00196 0.00032 -0.00067
Zn11 -0.00117 0.00087 0.00046
Zn12 -0.00073 0.00142 -0.00004
Zn13 0.00233 -0.00118 0.00030
Zn14 0.00100 -0.00016 -0.00084
Zn15 -0.00087 0.00027 0.00070
Zn16 -0.00237 0.00118 -0.00027
Zn17 -0.00385 0.00253 0.00005
Zn18 0.00388 -0.00255 -0.00012
Ba1 -0.01067 0.00087 -0.00010
Ba2 0.00166 0.00006 0.00133
Ba3 0.00249 -0.00045 0.00243
Ba4 -0.00154 0.00022 -0.00119
Ba5 -0.00262 0.00060 -0.00244
Ba6 -0.00008 -0.00005 -0.00004
Au1 0.00176 0.00452 -0.00116
Au2 -0.00140 0.00189 0.00113
Au3 0.00144 0.00029 0.00104
Au4 0.00019 0.00083 -0.00113
Au5 -0.00029 0.00222 0.00037
Au6 -0.03716 0.00149 0.00051
Au7 0.07967 0.00523 0.01584
Au8 0.00033 0.00128 -0.00188
Au9 0.00215 -0.00116 -0.00091
Au10 -0.00003 0.00042 -0.00068
Au11 -0.01341 -0.01097 -0.01540
Au12 0.00094 -0.00092 -0.00054
Au13 -0.00078 -0.00007 0.00098
Au14 0.00139 -0.00055 -0.00102
Au15 0.00049 0.00172 0.00073
Au16 -0.00016 -0.00142 0.00202
Au17 -0.00028 -0.00081 0.00104
Au18 0.00157 -0.00050 -0.00160
Au19 -0.00043 -0.00209 -0.00021
Au20 -0.00185 -0.00049 -0.00180
Au21 -0.00217 0.00275 0.00012
Au22 0.00213 -0.00266 0.00006
Au23 -0.00177 -0.00043 -0.00069
Au24 0.00216 0.00146 -0.00128
Au25 -0.00039 0.00109 0.00223
Au26 -0.00058 -0.00386 -0.00044
Au27 -0.00200 -0.00142 0.00128
Au28 0.00047 0.00381 0.00051
Au29 0.00033 -0.00118 -0.00219
Au30 0.00177 0.00042 0.00065

Au7 moved by 0.00060 0.01499 0.00000; energy -490452.226969
Zn1 -0.00202 -0.00043 0.00063
Zn2 0.00084 -0.00094 0.00015
Zn3 0.00179 0.00300 0.00041
Zn4 -0.00131 0.00093 -0.00139
Zn5 0.01154 0.00492 0.01521
Zn6 -0.00842 0.00212 0.01010
Zn7 0.00104 0.00076 0.00019
Zn8 -0.00532 0.00376 0.01319
Zn9 -0.00173 -0.00297 -0.00049
Zn10 0.00186 0.00053 -0.00084
Zn11 -0.00100 0.00146 0.00026
Zn12 -0.00063 0.00127 0.00030
Zn13 0.00226 -0.00116 0.00020
Zn14 0.00103 -0.00022 -0.00081
Zn15 -0.00100 0.00018 0.00071
Zn16 -0.00223 0.00117 -0.00028
Zn17 -0.00386 0.00248 0.00014
Zn18 0.00379 -0.00250 -0.00008
Ba1 0.00027 0.00528 -0.00390
Ba2 0.00174 0.00405 -0.00394
Ba3 0.00253 -0.00040 0.00268
Ba4 -0.00177 -0.00026 -0.00123
Ba5 -0.00246 0.00042 -0.00244
Ba6 0.00005 0.00006 0.00000
Au1 0.00035 0.00580 -0.00263
Au2 -0.00114 0.00137 0.00037
Au3 0.00153 0.00040 0.00052
Au4 0.00048 0.00095 -0.00141
Au5 0.00024 0.00243 -0.00066
Au6 -0.00038 -0.00228 -0.00335
Au7 -0.01043 -0.04655 -0.04064
Au8 0.00005 0.00143 -0.00183
Au9 -0.00047 0.00955 -0.00424
Au10 0.00056 0.00075 0.00026
Au11 0.01163 0.00687 0.02067
Au12 0.00096 -0.00105 -0.00041
Au13 -0.00042 0.00047 0.00040
Au14 0.00186 0.00071 -0.00147
Au15 0.00029 0.00142 0.00518
Au16 -0.00031 -0.00153 0.00182
Au17 -0.00024 -0.00081 0.00125
Au18 0.00055 -0.00137 -0.00080
Au19 -0.00025 -0.00199 -0.00025
Au20 -0.00169 -0.00016 -0.00153
Au21 -0.00227 0.00273 -0.00008
Au22 0.00216 -0.00277 -0.00010
Au23 -0.00174 -0.00046 -0.00060
Au24 0.00211 0.00127 -0.00126
Au25 -0.00037 0.00106 0.00222
Au26 -0.00050 -0.00379 -0.00053
Au27 -0.00213 -0.00131 0.00126
Au28 0.00046 0.00381 0.00053
Au29 0.00034 -0.00096 -0.00215
Au30 0.00179 0.00053 0.00070

Au7 moved by -0.00060 -0.01499 0.00000; energy -490452.226979
Zn1 -0.00186 -0.00052 0.00082
Zn2 0.00041 -0.00164 0.00005
Zn3 0.00170 0.00293 0.00036
Zn4 -0.00302 -0.00194 -0.00107
Zn5 -0.01405 -0.00644 -0.01672
Zn6 0.01081 -0.00462 -0.01129
Zn7 0.00119 0.00080 0.00091
Zn8 0.00952 -0.00273 -0.01045
Zn9 -0.00176 -0.00295 -0.00028
Zn10 0.00201 0.00042 -0.00061
Zn11 -0.00121 0.00109 0.00070
Zn12 -0.00061 0.00130 -0.00053
Zn13 0.00234 -0.00117 0.00040
Zn14 0.00093 -0.00017 -0.00077
Zn15 -0.00096 0.00021 0.00087
Zn16 -0.00237 0.00116 -0.00032
Zn17 -0.00384 0.00248 0.00004
Zn18 0.00391 -0.00246 -0.00010
Ba1 -0.00031 -0.00540 0.00403
Ba2 0.00169 -0.00447 0.00616
Ba3 0.00242 -0.00051 0.00223
Ba4 -0.00167 0.00079 -0.00125
Ba5 -0.00250 0.00050 -0.00246
Ba6 -0.00005 -0.00006 -0.00001
Au1 0.00319 -0.00500 -0.00020
Au2 -0.00072 0.00066 0.00095
Au3 0.00205 0.00043 0.00288
Au4 0.00012 0.00059 -0.00084
Au5 0.00034 0.00179 0.00109
Au6 0.00005 0.00365 0.00529
Au7 0.00658 0.04852 0.04321
Au8 0.00027 0.00158 -0.00213
Au9 0.00070 -0.01339 0.00160
Au10 0.00049 -0.00073 -0.00200
Au11 -0.01495 -0.00725 -0.01724
Au12 0.00089 -0.00098 -0.00095
Au13 -0.00065 -0.00055 0.00130
Au14 0.00196 -0.00195 -0.00076
Au15 -0.00054 0.00138 -0.00282
Au16 -0.00002 -0.00149 0.00214
Au17 -0.00035 -0.00073 0.00101
Au18 -0.00011 -0.00011 -0.00123
Au19 -0.00033 -0.00223 -0.00015
Au20 -0.00189 -0.00067 -0.00188
Au21 -0.00198 0.00271 0.00002
Au22 0.00210 -0.00267 0.00016
Au23 -0.00179 -0.00042 -0.00059
Au24 0.00211 0.00156 -0.00129
Au25 -0.00033 0.00113 0.00215
Au26 -0.00045 -0.00389 -0.00044
Au27 -0.00209 -0.00152 0.00129
Au28 0.00048 0.00386 0.00045
Au29 0.00036 -0.00123 -0.00222
Au30 0.00174 0.00035 0.00050

Au7 moved by 0.00011 -0.00001 0.01500; energy -490452.226654
Zn1 -0.00171 -0.00062 0.00093
Zn2 0.00055 -0.00168 -0.00008
Zn3 0.00155 0.00279 0.00041
Zn4 -0.00102 0.00108 -0.00111
Zn5 0.01709 0.01146 0.02670
Zn6 -0.01106 0.00694 0.01712
Zn7 0.00144 0.00085 0.00088
Zn8 -0.01421 0.00937 0.01741
Zn9 -0.00167 -0.00299 -0.00034
Zn10 0.00184 0.00048 -0.00069
Zn11 -0.00138 0.00146 0.00067
Zn12 -0.00042 0.00109 -0.00017
Zn13 0.00224 -0.00111 0.00032
Zn14 0.00098 -0.00028 -0.00078
Zn15 -0.00095 0.00012 0.00075
Zn16 -0.00230 0.00113 -0.00032
Zn17 -0.00384 0.00252 0.00011
Zn18 0.00389 -0.00241 -0.00015
Ba1 0.00091 -0.00285 0.00033
Ba2 0.00149 -0.00603 0.00874
Ba3 0.00248 -0.00038 0.00239
Ba4 -0.00180 0.00069 -0.00085
Ba5 -0.00249 0.00051 -0.00241
Ba6 0.00004 -0.00003 0.00003
Au1 -0.00008 0.00458 -0.00262
Au2 -0.00089 0.00009 0.00040
Au3 0.00237 0.00115 0.00279
Au4 0.00042 0.00062 -0.00091
Au5 0.00028 0.00288 0.00188
Au6 0.00125 -0.00492 -0.00349
Au7 -0.01700 -0.04090 -0.09101
Au8 0.00010 0.00176 -0.00213
Au9 0.00045 0.00940 -0.00131
Au10 0.00063 -0.00025 -0.00055
Au11 0.02188 0.01682 0.02282
Au12 0.00047 -0.00117 -0.00067
Au13 -0.00016 0.00076 0.00235
Au14 0.00180 -0.00098 -0.00154
Au15 -0.00019 -0.00362 0.00350
Au16 -0.00023 -0.00161 0.00223
Au17 -0.00031 -0.00073 0.00097
Au18 -0.00016 -0.00287 -0.00085
Au19 -0.00033 -0.00226 -0.00012
Au20 -0.00177 -0.00048 -0.00183
Au21 -0.00212 0.00255 -0.00011
Au22 0.00207 -0.00274 -0.00006
Au23 -0.00179 -0.00052 -0.00052
Au24 0.00215 0.00158 -0.00129
Au25 -0.00037 0.00130 0.00217
Au26 -0.00054 -0.00388 -0.00025
Au27 -0.00207 -0.00179 0.00124
Au28 0.00044 0.00389 0.00057
Au29 0.00030 -0.00117 -0.00210
Au30 0.00178 0.00039 0.00055

Au7 moved by -0.00011 0.00001 -0.01500; energy -490452.226629
Zn1 -0.00216 -0.00033 0.00052
Zn2 0.00071 -0.00090 0.00029
Zn3 0.00194 0.00313 0.00037
Zn4 -0.00333 -0.00212 -0.00135
Zn5 -0.02056 -0.01396 -0.02923
Zn6 0.01411 -0.01012 -0.01902
Zn7 0.00078 0.00071 0.00022
Zn8 0.01766 -0.00756 -0.01388
Zn9 -0.00182 -0.00293 -0.00043
Zn10 0.00204 0.00047 -0.00075
Zn11 -0.00083 0.00109 0.00029
Zn12 -0.00081 0.00147 -0.00006
Zn13 0.00237 -0.00122 0.00028
Zn14 0.00098 -0.00011 -0.00080
Zn15 -0.00101 0.00028 0.00083
Zn16 -0.00231 0.00120 -0.00028
Zn17 -0.00386 0.00245 0.00007
Zn18 0.00381 -0.00256 -0.00003
Ba1 -0.00090 0.00278 -0.00033
Ba2 0.00197 0.00580 -0.00656
Ba3 0.00247 -0.00053 0.00251
Ba4 -0.00163 -0.00016 -0.00161
Ba5 -0.00246 0.00041 -0.00249
Ba6 -0.00004 0.00002 -0.00004
Au1 0.00381 -0.00416 -0.00027
Au2 -0.00098 0.00195 0.00094
Au3 0.00120 -0.00032 0.00057
Au4 0.00018 0.00093 -0.00134
Au5 0.00030 0.00132 -0.00152
Au6 -0.00166 0.00651 0.00568
Au7 0.01320 0.04198 0.09329
Au8 0.00023 0.00125 -0.00183
Au9 -0.00022 -0.01229 -0.00108
Au10 0.00043 0.00033 -0.00117
Au11 -0.02435 -0.01621 -0.01868
Au12 0.00137 -0.00088 -0.00070
Au13 -0.00090 -0.00084 -0.00058
Au14 0.00203 -0.00028 -0.00073
Au15 -0.00004 0.00624 -0.00088
Au16 -0.00009 -0.00141 0.00172
Au17 -0.00028 -0.00081 0.00129
Au18 0.00058 0.00133 -0.00119
Au19 -0.00025 -0.00197 -0.00029
Au20 -0.00180 -0.00035 -0.00157
Au21 -0.00213 0.00288 0.00005
Au22 0.00218 -0.00270 0.00012
Au23 -0.00174 -0.00037 -0.00067
Au24 0.00206 0.00125 -0.00126
Au25 -0.00033 0.00089 0.00220
Au26 -0.00040 -0.00381 -0.00073
Au27 -0.00215 -0.00103 0.00131
Au28 0.00051 0.00379 0.00041
Au29 0.00040 -0.00102 -0.00226
Au30 0.00174 0.00049 0.00064

Au8 moved by 0.01500 -0.00006 0.00001; energy -490452.226582
Zn1 0.00756 0.01466 0.00877
Zn2 0.00652 -0.01471 -0.00800
Zn3 0.01183 -0.01720 -0.00996
Zn4 -0.00230 -0.00042 -0.00114
Zn5 -0.00082 -0.00079 -0.00064
Zn6 0.00099 -0.00124 -0.00041
Zn7 0.00113 0.00083 0.00063
Zn8 0.00225 0.00063 0.00129
Zn9 -0.00171 -0.00289 -0.00050
Zn10 0.00191 0.00051 -0.00070
Zn11 -0.00111 0.00124 0.00048
Zn12 -0.00060 0.00128 -0.00015
Zn13 0.00242 -0.00119 0.00046
Zn14 0.00096 -0.00022 -0.00080
Zn15 -0.00095 0.00089 0.00438
Zn16 -0.00230 0.00113 -0.00048
Zn17 -0.00381 0.00261 -0.00010
Zn18 0.00392 -0.00255 -0.00046
Ba1 0.00002 0.00004 0.00019
Ba2 0.01140 -0.00147 0.00368
Ba3 0.00235 -0.00044 0.00244
Ba4 -0.00171 0.00029 -0.00118
Ba5 -0.00322 0.00048 -0.00271
Ba6 -0.00022 -0.00001 -0.00005
Au1 0.00169 0.00010 -0.00166
Au2 0.00868 0.02249 0.01136
Au3 -0.00119 0.00049 0.00125
Au4 0.05900 -0.00711 0.00964
Au5 0.00057 0.00228 0.00076
Au6 0.00073 0.00061 0.00092
Au7 -0.00208 0.00053 0.00107
Au8 -0.10033 0.00708 -0.01218
Au9 0.00021 -0.00126 -0.00114
Au10 0.00013 0.00020 -0.00094
Au11 -0.00191 -0.00020 0.00133
Au12 0.00092 -0.00096 -0.00075
Au13 -0.00048 -0.00006 0.00085
Au14 0.00190 -0.00077 -0.00121
Au15 -0.00010 0.00147 0.00127
Au16 -0.00010 -0.00154 0.00198
Au17 -0.00027 -0.00073 0.00120
Au18 0.00021 -0.00066 -0.00094
Au19 -0.00022 -0.00216 -0.00023
Au20 -0.00187 -0.00042 -0.00170
Au21 -0.00208 0.00264 -0.00013
Au22 0.00352 -0.00296 -0.00580
Au23 -0.00156 -0.00039 -0.00044
Au24 0.00196 0.00138 -0.00117
Au25 -0.00019 0.00106 0.00204
Au26 -0.00021 -0.00396 -0.00040
Au27 -0.00382 -0.00166 0.00150
Au28 0.00042 0.00375 0.00050
Au29 0.00051 -0.00102 -0.00249
Au30 0.00147 0.00031 0.00045

Au8 moved by -0.01500 0.00006 -0.00001; energy -490452.226564
Zn1 -0.01172 -0.01636 -0.00776
Zn2 -0.00541 0.01276 0.00855
Zn3 -0.00824 0.02232 0.01031
Zn4 -0.00204 -0.00062 -0.00131
Zn5 -0.00140 -0.00077 -0.00045
Zn6 0.00121 -0.00131 -0.00055
Zn7 0.00110 0.00073 0.00047
Zn8 0.00209 0.00040 0.00116
Zn9 -0.00179 -0.00303 -0.00028
Zn10 0.00197 0.00044 -0.00075
Zn11 -0.00110 0.00131 0.00047
Zn12 -0.00063 0.00129 -0.00008
Zn13 0.00218 -0.00115 0.00013
Zn14 0.00100 -0.00017 -0.00078
Zn15 -0.00100 -0.00048 -0.00285
Zn16 -0.00230 0.00121 -0.00012
Zn17 -0.00389 0.00236 0.00028
Zn18 0.00376 -0.00241 0.00028
Ba1 -0.00002 -0.00004 -0.00019
Ba2 -0.00792 0.00078 -0.00081
Ba3 0.00261 -0.00047 0.00246
Ba4 -0.00173 0.00023 -0.00130
Ba5 -0.00172 0.00045 -0.00221
Ba6 0.00023 0.00000 0.00004
Au1 0.00202 0.00034 -0.00119
Au2 -0.01038 -0.01960 -0.00954
Au3 0.00477 0.00049 0.00209
Au4 -0.06025 0.00979 -0.01339
Au5 0.00001 0.00195 -0.00034
Au6 -0.00115 0.00092 0.00112
Au7 -0.00174 0.00073 0.00121
Au8 0.10265 -0.00514 0.00970
Au9 0.00004 -0.00152 -0.00127
Au10 0.00093 -0.00013 -0.00080
Au11 -0.00180 -0.00024 0.00152
Au12 0.00094 -0.00108 -0.00061
Au13 -0.00058 -0.00002 0.00087
Au14 0.00191 -0.00048 -0.00107
Au15 -0.00014 0.00131 0.00114
Au16 -0.00023 -0.00148 0.00199
Au17 -0.00032 -0.00081 0.00105
Au18 0.00022 -0.00087 -0.00110
Au19 -0.00036 -0.00207 -0.00019
Au20 -0.00171 -0.00041 -0.00171
Au21 -0.00217 0.00279 0.00007
Au22 0.00067 -0.00248 0.00571
Au23 -0.00197 -0.00050 -0.00075
Au24 0.00226 0.00145 -0.00139
Au25 -0.00051 0.00113 0.00233
Au26 -0.00072 -0.00372 -0.00057
Au27 -0.00040 -0.00118 0.00106
Au28 0.00052 0.00393 0.00048
Au29 0.00020 -0.00118 -0.00187
Au30 0.00205 0.00057 0.00073

Au8 moved by 0.00060 0.01499 0.00000; energy -490452.226542
Zn1 0.01502 0.01462 0.01270
Zn2 -0.01479 0.01980 0.01038
Zn3 -0.02086 0.02681 0.01696
Zn4 -0.00194 -0.00045 -0.00127
Zn5 -0.00088 0.00005 -0.00002
Zn6 0.00090 -0.00134 -0.00001
Zn7 0.00116 0.00081 0.00063
Zn8 0.00200 0.00038 0.00127
Zn9 -0.00166 -0.00288 -0.00047
Zn10 0.00186 0.00054 -0.00071
Zn11 -0.00109 0.00132 0.00045
Zn12 -0.00068 0.00135 -0.00013
Zn13 0.00224 -0.00114 0.00028
Zn14 0.00101 -0.00026 -0.00081
Zn15 -0.00033 -0.00044 0.00198
Zn16 -0.00230 0.00131 -0.00045
Zn17 -0.00375 0.00253 -0.00013
Zn18 0.00380 -0.00251 -0.00039
Ba1 -0.00009 0.00001 0.00033
Ba2 0.00123 -0.00106 -0.00137
Ba3 0.00245 -0.00041 0.00253
Ba4 -0.00176 0.00018 -0.00124
Ba5 -0.00243 0.00898 -0.00736
Ba6 0.00000 0.00004 0.00052
Au1 0.00167 0.00028 -0.00155
Au2 0.02511 0.03181 0.01683
Au3 0.00234 0.01458 -0.01019
Au4 -0.00540 -0.00705 -0.00793
Au5 0.00003 0.00421 0.00254
Au6 -0.00026 0.00093 -0.00003
Au7 -0.00169 0.00054 0.00139
Au8 0.00127 -0.10510 -0.03931
Au9 0.00029 -0.00130 -0.00149
Au10 0.00024 0.00070 0.00325
Au11 -0.00180 -0.00022 0.00099
Au12 0.00097 -0.00104 -0.00086
Au13 -0.00058 0.00009 0.00104
Au14 0.00181 -0.00065 -0.00124
Au15 -0.00003 0.00145 0.00124
Au16 -0.00019 -0.00158 0.00210
Au17 -0.00028 -0.00087 0.00120
Au18 0.00024 -0.00077 -0.00091
Au19 -0.00030 -0.00218 -0.00016
Au20 -0.00183 -0.00041 -0.00184
Au21 -0.00216 0.00264 -0.00017
Au22 0.00137 -0.00388 0.00248
Au23 -0.00166 -0.00068 -0.00052
Au24 0.00222 0.00136 -0.00131
Au25 -0.00042 0.00135 0.00212
Au26 -0.00053 -0.00373 0.00038
Au27 -0.00213 -0.00174 -0.00097
Au28 0.00042 0.00363 0.00054
Au29 0.00049 -0.00102 -0.00208
Au30 0.00166 0.00039 0.00077

Au8 moved by -0.00060 -0.01499 0.00000; energy -490452.226522
Zn1 -0.01988 -0.01644 -0.01205
Zn2 0.01509 -0.02128 -0.00950
Zn3 0.02561 -0.02223 -0.01729
Zn4 -0.00240 -0.00058 -0.00118
Zn5 -0.00133 -0.00160 -0.00104
Zn6 0.00128 -0.00122 -0.00093
Zn7 0.00107 0.00075 0.00047
Zn8 0.00234 0.00066 0.00118
Zn9 -0.00183 -0.00304 -0.00030
Zn10 0.00202 0.00041 -0.00074
Zn11 -0.00112 0.00123 0.00051
Zn12 -0.00056 0.00122 -0.00010
Zn13 0.00236 -0.00119 0.00032
Zn14 0.00094 -0.00013 -0.00077
Zn15 -0.00161 0.00083 -0.00038
Zn16 -0.00230 0.00102 -0.00016
Zn17 -0.00395 0.00243 0.00031
Zn18 0.00390 -0.00245 0.00020
Ba1 0.00009 -0.00001 -0.00030
Ba2 0.00221 0.00053 0.00394
Ba3 0.00250 -0.00050 0.00238
Ba4 -0.00167 0.00035 -0.00125
Ba5 -0.00250 -0.00776 0.00220
Ba6 0.00000 -0.00004 -0.00052
Au1 0.00205 0.00016 -0.00130
Au2 -0.02547 -0.02812 -0.01447
Au3 0.00118 -0.01510 0.01420
Au4 0.00616 0.00838 0.00566
Au5 0.00056 -0.00002 -0.00212
Au6 -0.00017 0.00061 0.00208
Au7 -0.00213 0.00072 0.00088
Au8 -0.00191 0.10890 0.03497
Au9 -0.00005 -0.00148 -0.00093
Au10 0.00081 -0.00064 -0.00491
Au11 -0.00192 -0.00021 0.00187
Au12 0.00089 -0.00100 -0.00050
Au13 -0.00049 -0.00017 0.00068
Au14 0.00200 -0.00061 -0.00104
Au15 -0.00021 0.00132 0.00117
Au16 -0.00014 -0.00144 0.00187
Au17 -0.00031 -0.00068 0.00105
Au18 0.00018 -0.00076 -0.00113
Au19 -0.00028 -0.00205 -0.00026
Au20 -0.00175 -0.00042 -0.00158
Au21 -0.00209 0.00279 0.00011
Au22 0.00285 -0.00155 -0.00238
Au23 -0.00186 -0.00021 -0.00068
Au24 0.00199 0.00148 -0.00125
Au25 -0.00028 0.00085 0.00224
Au26 -0.00042 -0.00396 -0.00138
Au27 -0.00208 -0.00111 0.00353
Au28 0.00052 0.00405 0.00044
Au29 0.00021 -0.00117 -0.00228
Au30 0.00186 0.00049 0.00042

Au8 moved by 0.00011 -0.00001 0.01500; energy -490452.227051
Zn1 0.00580 0.01188 0.00626
Zn2 -0.00794 0.00838 0.00401
Zn3 -0.00966 0.02062 0.00637
Zn4 -0.00261 -0.00036 -0.00097
Zn5 -0.00104 -0.00061 0.00020
Zn6 0.00118 -0.00185 -0.00011
Zn7 0.00111 0.00077 0.00050
Zn8 0.00232 0.00084 0.00132
Zn9 -0.00182 -0.00306 -0.00029
Zn10 0.00202 0.00046 -0.00075
Zn11 -0.00112 0.00126 0.00046
Zn12 -0.00051 0.00124 -0.00010
Zn13 0.00266 -0.00101 0.00043
Zn14 0.00117 -0.00022 -0.00077
Zn15 -0.00090 -0.00030 0.00245
Zn16 -0.00275 0.00138 -0.00019
Zn17 -0.00418 0.00252 0.00016
Zn18 0.00419 -0.00201 0.00014
Ba1 0.00003 0.00014 -0.00027
Ba2 0.00530 -0.00233 0.00768
Ba3 0.00247 -0.00042 0.00252
Ba4 -0.00170 0.00017 -0.00130
Ba5 -0.00269 -0.00439 -0.00026
Ba6 -0.00023 -0.00031 -0.00063
Au1 0.00236 0.00014 -0.00143
Au2 0.01134 0.01558 0.00344
Au3 0.00167 0.00234 0.00180
Au4 0.01085 -0.00585 -0.00530
Au5 0.00002 -0.00066 0.00036
Au6 -0.00023 0.00049 0.00166
Au7 -0.00201 0.00078 0.00099
Au8 -0.01176 -0.03505 -0.03812
Au9 0.00059 -0.00129 -0.00138
Au10 0.00001 -0.00158 0.00102
Au11 -0.00198 -0.00012 0.00181
Au12 0.00076 -0.00108 -0.00079
Au13 -0.00048 -0.00005 0.00071
Au14 0.00186 -0.00078 -0.00089
Au15 -0.00017 0.00147 0.00136
Au16 -0.00017 -0.00140 0.00192
Au17 -0.00028 -0.00072 0.00116
Au18 0.00033 -0.00078 -0.00116
Au19 -0.00037 -0.00208 -0.00026
Au20 -0.00169 -0.00028 -0.00156
Au21 -0.00229 0.00273 0.00000
Au22 0.00061 -0.00491 0.00497
Au23 -0.00177 -0.00049 -0.00079
Au24 0.00205 0.00152 -0.00102
Au25 -0.00038 0.00118 0.00251
Au26 -0.00022 -0.00273 0.00270
Au27 -0.00233 -0.00293 0.00045
Au28 0.00048 0.00385 0.00050
Au29 0.00036 -0.00042 -0.00259
Au30 0.00173 0.00032 0.00107

Au8 moved by -0.00011 0.00001 -0.01500; energy -490452.227071
Zn1 -0.00999 -0.01323 -0.00484
Zn2 0.00900 -0.01071 -0.00383
Zn3 0.01347 -0.01521 -0.00557
Zn4 -0.00173 -0.00067 -0.00147
Zn5 -0.00118 -0.00094 -0.00127
Zn6 0.00101 -0.00069 -0.00082
Zn7 0.00112 0.00080 0.00060
Zn8 0.00202 0.00019 0.00113
Zn9 -0.00168 -0.00286 -0.00049
Zn10 0.00186 0.00050 -0.00070
Zn11 -0.00109 0.00129 0.00049
Zn12 -0.00073 0.00133 -0.00013
Zn13 0.00194 -0.00133 0.00016
Zn14 0.00079 -0.00017 -0.00081
Zn15 -0.00108 0.00070 -0.00092
Zn16 -0.00184 0.00095 -0.00042
Zn17 -0.00352 0.00245 0.00001
Zn18 0.00349 -0.00296 -0.00033
Ba1 -0.00003 -0.00013 0.00029
Ba2 -0.00178 0.00172 -0.00503
Ba3 0.00248 -0.00049 0.00237
Ba4 -0.00173 0.00036 -0.00119
Ba5 -0.00225 0.00548 -0.00469
Ba6 0.00024 0.00031 0.00061
Au1 0.00137 0.00029 -0.00141
Au2 -0.01295 -0.01318 -0.00217
Au3 0.00191 -0.00148 0.00156
Au4 -0.01037 0.00753 0.00330
Au5 0.00055 0.00488 0.00005
Au6 -0.00020 0.00104 0.00038
Au7 -0.00181 0.00048 0.00129
Au8 0.01191 0.03819 0.03442
Au9 -0.00035 -0.00148 -0.00102
Au10 0.00103 0.00159 -0.00276
Au11 -0.00174 -0.00031 0.00105
Au12 0.00108 -0.00096 -0.00057
Au13 -0.00058 -0.00003 0.00101
Au14 0.00195 -0.00048 -0.00140
Au15 -0.00006 0.00131 0.00106
Au16 -0.00016 -0.00162 0.00205
Au17 -0.00032 -0.00082 0.00110
Au18 0.00009 -0.00075 -0.00089
Au19 -0.00020 -0.00214 -0.00016
Au20 -0.00190 -0.00055 -0.00184
Au21 -0.00196 0.00271 -0.00006
Au22 0.00380 -0.00050 -0.00521
Au23 -0.00176 -0.00040 -0.00042
Au24 0.00218 0.00131 -0.00154
Au25 -0.00033 0.00101 0.00186
Au26 -0.00072 -0.00500 -0.00373
Au27 -0.00189 0.00007 0.00207
Au28 0.00046 0.00382 0.00048
Au29 0.00035 -0.00180 -0.00177
Au30 0.00180 0.00057 0.00010

Au9 moved by 0.01500 -0.00006 0.00001; energy -490452.226609
Zn1 -0.00185 -0.00045 0.00080
Zn2 0.00048 -0.00045 -0.00356
Zn3 0.00182 0.00267 0.00059
Zn4 0.00354 -0.01411 0.00740
Zn5 0.00763 -0.01776 0.00884
Zn6 0.00997 0.01308 -0.00860
Zn7 0.00112 0.00081 0.00060
Zn8 0.00230 0.00068 0.00149
Zn9 -0.00171 -0.00295 -0.00049
Zn10 0.00197 0.00042 -0.00078
Zn11 -0.00116 0.00107 0.00057
Zn12 -0.00058 0.00139 -0.00028
Zn13 0.00229 -0.00116 0.00038
Zn14 0.00103 -0.00026 -0.00075
Zn15 -0.00090 0.00015 0.00056
Zn16 -0.00236 0.00114 -0.00039
Zn17 -0.00388 0.00254 0.00000
Zn18 0.00393 -0.00255 -0.00006
Ba1 0.01245 -0.00107 -0.00118
Ba2 0.00118 -0.00042 0.00145
Ba3 0.00245 -0.00046 0.00243
Ba4 -0.00171 0.00030 -0.00128
Ba5 -0.00265 0.00056 -0.00248
Ba6 -0.00006 -0.00004 -0.00004
Au1 0.00933 0.01750 -0.01104
Au2 0.00031 0.00094 0.00628
Au3 0.00019 0.00033 0.00162
Au4 0.00039 0.00080 -0.00104
Au5 0.00038 0.00198 0.00029
Au6 0.00023 0.00117 0.00071
Au7 -0.00394 0.00002 0.00141
Au8 0.00025 0.00168 -0.00152
Au9 -0.09586 0.00713 0.00796
Au10 0.05566 -0.00899 -0.01162
Au11 -0.00211 -0.00045 0.00099
Au12 0.00092 -0.00099 -0.00057
Au13 -0.00072 -0.00019 0.00083
Au14 0.00129 -0.00019 -0.00119
Au15 0.00056 0.00132 0.00132
Au16 -0.00014 -0.00142 0.00193
Au17 -0.00022 -0.00073 0.00112
Au18 0.00026 -0.00055 -0.00134
Au19 -0.00025 -0.00208 -0.00025
Au20 -0.00173 -0.00045 -0.00165
Au21 -0.00213 0.00270 0.00008
Au22 0.00211 -0.00267 0.00035
Au23 -0.00179 -0.00040 -0.00060
Au24 0.00215 0.00140 -0.00127
Au25 -0.00036 0.00113 0.00221
Au26 -0.00031 -0.00383 -0.00035
Au27 -0.00219 -0.00155 0.00126
Au28 0.00053 0.00387 0.00050
Au29 0.00038 -0.00103 -0.00225
Au30 0.00151 0.00042 0.00061

Au9 moved by -0.01500 0.00006 -0.00001; energy -490452.226632
Zn1 -0.00202 -0.00051 0.00065
Zn2 0.00076 -0.00213 0.00373
Zn3 0.00167 0.00326 0.00018
Zn4 -0.00776 0.01248 -0.00951
Zn5 -0.00994 0.01691 -0.01034
Zn6 -0.00750 -0.01494 0.00722
Zn7 0.00111 0.00075 0.00050
Zn8 0.00204 0.00034 0.00096
Zn9 -0.00178 -0.00297 -0.00028
Zn10 0.00191 0.00054 -0.00067
Zn11 -0.00104 0.00148 0.00039
Zn12 -0.00066 0.00118 0.00006
Zn13 0.00231 -0.00118 0.00023
Zn14 0.00093 -0.00013 -0.00083
Zn15 -0.00106 0.00024 0.00102
Zn16 -0.00223 0.00119 -0.00021
Zn17 -0.00382 0.00242 0.00018
Zn18 0.00376 -0.00241 -0.00012
Ba1 -0.01247 0.00129 0.00163
Ba2 0.00225 -0.00014 0.00100
Ba3 0.00251 -0.00046 0.00248
Ba4 -0.00173 0.00023 -0.00119
Ba5 -0.00231 0.00036 -0.00243
Ba6 0.00006 0.00004 0.00004
Au1 -0.00569 -0.01776 0.00861
Au2 -0.00211 0.00111 -0.00505
Au3 0.00340 0.00052 0.00179
Au4 0.00021 0.00074 -0.00122
Au5 0.00019 0.00223 0.00013
Au6 -0.00065 0.00034 0.00133
Au7 0.00013 0.00113 0.00080
Au8 0.00008 0.00135 -0.00245
Au9 0.09426 -0.00893 -0.00911
Au10 -0.05304 0.00793 0.00855
Au11 -0.00159 0.00000 0.00186
Au12 0.00093 -0.00105 -0.00079
Au13 -0.00034 0.00012 0.00090
Au14 0.00252 -0.00107 -0.00110
Au15 -0.00080 0.00146 0.00109
Au16 -0.00019 -0.00160 0.00203
Au17 -0.00038 -0.00081 0.00113
Au18 0.00016 -0.00099 -0.00070
Au19 -0.00033 -0.00215 -0.00017
Au20 -0.00184 -0.00039 -0.00177
Au21 -0.00212 0.00273 -0.00014
Au22 0.00215 -0.00277 -0.00030
Au23 -0.00173 -0.00048 -0.00059
Au24 0.00206 0.00144 -0.00129
Au25 -0.00034 0.00106 0.00216
Au26 -0.00063 -0.00385 -0.00063
Au27 -0.00203 -0.00127 0.00130
Au28 0.00042 0.00381 0.00047
Au29 0.00032 -0.00116 -0.00212
Au30 0.00202 0.00046 0.00058

Au9 moved by 0.00060 0.01499 0.00000; energy -490452.226607
Zn1 -0.00203 -0.00033 0.00094
Zn2 0.00147 -0.00166 -0.00120
Zn3 0.00187 0.00304 0.00050
Zn4 -0.01540 0.01807 -0.01071
Zn5 -0.02314 0.02134 -0.01784
Zn6 0.01821 0.01301 -0.01262
Zn7 0.00146 0.00079 0.00068
Zn8 0.00234 0.00136 0.00096
Zn9 -0.00167 -0.00290 -0.00056
Zn10 0.00193 0.00054 -0.00075
Zn11 -0.00145 0.00119 0.00046
Zn12 -0.00082 0.00130 -0.00018
Zn13 0.00228 -0.00111 0.00041
Zn14 0.00099 -0.00018 -0.00084
Zn15 -0.00109 0.00020 0.00076
Zn16 -0.00230 0.00107 -0.00027
Zn17 -0.00379 0.00250 0.00000
Zn18 0.00388 -0.00260 -0.00010
Ba1 -0.00035 -0.00067 0.00378
Ba2 0.00188 0.00851 0.00573
Ba3 0.00241 -0.00058 0.00239
Ba4 -0.00182 0.00058 -0.00140
Ba5 -0.00249 0.00031 -0.00295
Ba6 -0.00005 -0.00003 0.00001
Au1 0.02247 0.02387 -0.01596
Au2 -0.00167 -0.00001 -0.00176
Au3 0.00188 -0.00035 0.00348
Au4 0.00037 0.00077 -0.00119
Au5 0.00027 0.00225 -0.00022
Au6 -0.00032 0.00329 -0.00128
Au7 -0.00212 0.01263 0.01224
Au8 0.00030 0.00160 -0.00187
Au9 0.00425 -0.09567 0.03522
Au10 -0.00558 -0.00634 0.00579
Au11 -0.00194 -0.00053 0.00160
Au12 0.00101 -0.00095 -0.00038
Au13 -0.00065 -0.00019 0.00024
Au14 0.00158 -0.00057 -0.00603
Au15 -0.00016 0.00162 0.00224
Au16 -0.00009 -0.00144 0.00205
Au17 -0.00025 -0.00070 0.00095
Au18 0.00035 -0.00052 -0.00083
Au19 -0.00024 -0.00207 -0.00026
Au20 -0.00185 -0.00025 -0.00167
Au21 -0.00207 0.00266 0.00004
Au22 0.00218 -0.00281 0.00014
Au23 -0.00187 -0.00045 -0.00058
Au24 0.00205 0.00134 -0.00120
Au25 -0.00029 0.00115 0.00221
Au26 -0.00052 -0.00370 -0.00046
Au27 -0.00210 -0.00137 0.00125
Au28 0.00051 0.00374 0.00054
Au29 0.00045 -0.00113 -0.00229
Au30 0.00173 0.00039 0.00079

Au9 moved by -0.00060 -0.01499 0.00000; energy -490452.226652
Zn1 -0.00185 -0.00062 0.00051
Zn2 -0.00025 -0.00091 0.00145
Zn3 0.00162 0.00288 0.00028
Zn4 0.01190 -0.02007 0.00890
Zn5 0.01977 -0.02172 0.01568
Zn6 -0.01508 -0.01475 0.01090
Zn7 0.00077 0.00078 0.00042
Zn8 0.00199 -0.00034 0.00152
Zn9 -0.00183 -0.00302 -0.00021
Zn10 0.00195 0.00041 -0.00070
Zn11 -0.00076 0.00137 0.00050
Zn12 -0.00042 0.00127 -0.00005
Zn13 0.00232 -0.00122 0.00019
Zn14 0.00097 -0.00021 -0.00074
Zn15 -0.00087 0.00019 0.00082
Zn16 -0.00231 0.00126 -0.00033
Zn17 -0.00390 0.00246 0.00019
Zn18 0.00382 -0.00236 -0.00009
Ba1 0.00035 0.00066 -0.00368
Ba2 0.00153 -0.00935 -0.00353
Ba3 0.00254 -0.00033 0.00251
Ba4 -0.00162 -0.00006 -0.00106
Ba5 -0.00246 0.00060 -0.00195
Ba6 0.00005 0.00003 -0.00001
Au1 -0.01997 -0.02484 0.01406
Au2 -0.00016 0.00204 0.00316
Au3 0.00170 0.00121 -0.00006
Au4 0.00023 0.00077 -0.00107
Au5 0.00032 0.00197 0.00061
Au6 -0.00012 -0.00173 0.00330
Au7 -0.00167 -0.01028 -0.00949
Au8 0.00003 0.00142 -0.00210
Au9 -0.00331 0.09225 -0.03781
Au10 0.00651 0.00665 -0.00752
Au11 -0.00176 0.00010 0.00124
Au12 0.00085 -0.00110 -0.00097
Au13 -0.00041 0.00010 0.00149
Au14 0.00224 -0.00067 0.00382
Au15 -0.00008 0.00116 0.00018
Au16 -0.00024 -0.00157 0.00190
Au17 -0.00034 -0.00084 0.00131
Au18 0.00007 -0.00101 -0.00120
Au19 -0.00034 -0.00215 -0.00015
Au20 -0.00172 -0.00058 -0.00175
Au21 -0.00219 0.00277 -0.00010
Au22 0.00207 -0.00263 -0.00008
Au23 -0.00165 -0.00044 -0.00061
Au24 0.00216 0.00149 -0.00136
Au25 -0.00041 0.00104 0.00215
Au26 -0.00042 -0.00398 -0.00052
Au27 -0.00212 -0.00146 0.00130
Au28 0.00043 0.00394 0.00044
Au29 0.00025 -0.00106 -0.00207
Au30 0.00179 0.00049 0.00040

Au9 moved by 0.00011 -0.00001 0.01500; energy -490452.227013
Zn1 -0.00217 -0.00075 0.00086
Zn2 0.00075 -0.00061 0.00170
Zn3 0.00211 0.00295 0.00047
Zn4 0.00679 -0.01066 0.00266
Zn5 0.01054 -0.01841 0.00664
Zn6 -0.00652 -0.01335 0.00521
Zn7 0.00131 0.00021 0.00061
Zn8 0.00195 0.00007 0.00189
Zn9 -0.00175 -0.00295 -0.00048
Zn10 0.00198 0.00037 -0.00080
Zn11 -0.00126 0.00085 0.00042
Zn12 -0.00066 0.00118 0.00000
Zn13 0.00228 -0.00100 0.00035
Zn14 0.00093 -0.00026 -0.00075
Zn15 -0.00110 0.00010 0.00093
Zn16 -0.00257 0.00126 -0.00031
Zn17 -0.00384 0.00260 0.00002
Zn18 0.00408 -0.00251 -0.00009
Ba1 -0.00266 0.00331 0.00645
Ba2 0.00195 0.00442 0.00320
Ba3 0.00247 -0.00039 0.00232
Ba4 -0.00187 0.00007 -0.00121
Ba5 -0.00228 0.00054 -0.00281
Ba6 0.00008 -0.00011 0.00017
Au1 -0.01011 -0.01414 0.00108
Au2 0.00088 0.00293 0.00566
Au3 0.00188 0.00193 0.00100
Au4 0.00038 0.00029 -0.00070
Au5 0.00020 0.00139 0.00288
Au6 -0.00023 0.00250 0.00134
Au7 -0.00224 -0.00232 0.00100
Au8 0.00022 0.00124 -0.00217
Au9 0.00820 0.03483 -0.03879
Au10 -0.00843 0.00577 -0.00539
Au11 -0.00148 0.00050 0.00184
Au12 0.00100 -0.00115 -0.00057
Au13 -0.00044 -0.00011 0.00053
Au14 0.00240 0.00338 0.00114
Au15 0.00000 0.00243 0.00208
Au16 -0.00010 -0.00147 0.00213
Au17 -0.00032 -0.00070 0.00101
Au18 -0.00034 -0.00113 -0.00081
Au19 -0.00031 -0.00207 -0.00020
Au20 -0.00171 -0.00029 -0.00132
Au21 -0.00200 0.00270 -0.00015
Au22 0.00202 -0.00275 0.00024
Au23 -0.00185 -0.00028 -0.00053
Au24 0.00200 0.00148 -0.00118
Au25 -0.00035 0.00107 0.00212
Au26 -0.00043 -0.00403 -0.00034
Au27 -0.00209 -0.00171 0.00128
Au28 0.00054 0.00371 0.00066
Au29 0.00030 -0.00115 -0.00228
Au30 0.00190 0.00024 0.00098

Au9 moved by -0.00011 0.00001 -0.01500; energy -490452.227091
Zn1 -0.00170 -0.00020 0.00059
Zn2 0.00052 -0.00198 -0.00154
Zn3 0.00137 0.00297 0.00030
Zn4 -0.01092 0.00932 -0.00512
Zn5 -0.01314 0.01744 -0.00780
Zn6 0.00904 0.01120 -0.00622
Zn7 0.00092 0.00135 0.00050
Zn8 0.00240 0.00094 0.00057
Zn9 -0.00174 -0.00297 -0.00029
Zn10 0.00190 0.00058 -0.00065
Zn11 -0.00094 0.00169 0.00054
Zn12 -0.00057 0.00139 -0.00023
Zn13 0.00233 -0.00134 0.00025
Zn14 0.00103 -0.00013 -0.00083
Zn15 -0.00086 0.00029 0.00064
Zn16 -0.00203 0.00107 -0.00030
Zn17 -0.00385 0.00236 0.00016
Zn18 0.00362 -0.00245 -0.00010
Ba1 0.00261 -0.00320 -0.00632
Ba2 0.00147 -0.00511 -0.00078
Ba3 0.00249 -0.00052 0.00258
Ba4 -0.00156 0.00045 -0.00125
Ba5 -0.00268 0.00037 -0.00212
Ba6 -0.00008 0.00011 -0.00017
Au1 0.01358 0.01418 -0.00398
Au2 -0.00289 -0.00092 -0.00458
Au3 0.00170 -0.00107 0.00237
Au4 0.00022 0.00125 -0.00157
Au5 0.00039 0.00288 -0.00253
Au6 -0.00019 -0.00098 0.00070
Au7 -0.00158 0.00352 0.00123
Au8 0.00010 0.00180 -0.00180
Au9 -0.00774 -0.03770 0.03650
Au10 0.00952 -0.00581 0.00392
Au11 -0.00223 -0.00095 0.00103
Au12 0.00085 -0.00089 -0.00077
Au13 -0.00062 0.00002 0.00119
Au14 0.00143 -0.00460 -0.00323
Au15 -0.00024 0.00038 0.00036
Au16 -0.00023 -0.00154 0.00182
Au17 -0.00028 -0.00084 0.00124
Au18 0.00076 -0.00042 -0.00120
Au19 -0.00026 -0.00215 -0.00021
Au20 -0.00187 -0.00054 -0.00209
Au21 -0.00225 0.00274 0.00010
Au22 0.00223 -0.00269 -0.00019
Au23 -0.00168 -0.00060 -0.00067
Au24 0.00222 0.00135 -0.00138
Au25 -0.00035 0.00112 0.00224
Au26 -0.00051 -0.00365 -0.00064
Au27 -0.00213 -0.00111 0.00126
Au28 0.00040 0.00397 0.00032
Au29 0.00040 -0.00104 -0.00207
Au30 0.00163 0.00065 0.00021

Au10 moved by 0.01500 -0.00006 0.00001; energy -490452.226604
Zn1 -0.00193 -0.00007 0.00034
Zn2 0.00959 -0.00571 0.01866
Zn3 0.00187 0.00278 0.00062
Zn4 0.00432 0.01109 -0.01412
Zn5 -0.00030 0.00255 -0.00090
Zn6 0.00227 -0.00817 0.00162
Zn7 0.00123 0.00076 0.00046
Zn8 0.00241 0.00072 0.00113
Zn9 -0.00172 -0.00288 -0.00030
Zn10 0.00189 0.00052 -0.00071
Zn11 -0.00101 0.00138 0.00042
Zn12 -0.00070 0.00119 -0.00009
Zn13 0.00230 -0.00116 0.00031
Zn14 0.00093 -0.00019 -0.00076
Zn15 -0.00105 0.00018 0.00081
Zn16 -0.00231 0.00115 -0.00029
Zn17 -0.00383 0.00253 0.00007
Zn18 0.00381 -0.00245 -0.00014
Ba1 -0.00031 0.00022 -0.00023
Ba2 0.00778 -0.00178 0.00056
Ba3 0.00250 -0.00044 0.00247
Ba4 -0.00177 0.00033 -0.00138
Ba5 -0.00274 0.00033 -0.00273
Ba6 0.00007 -0.00003 0.00001
Au1 0.00956 -0.01258 0.01254
Au2 0.01707 0.00914 -0.02714
Au3 0.00219 0.00085 0.00188
Au4 -0.00002 0.00089 -0.00112
Au5 0.00023 0.00213 -0.00044
Au6 -0.00017 0.00043 0.00121
Au7 -0.00135 0.00065 0.00123
Au8 -0.00024 0.00125 -0.00247
Au9 0.05372 -0.00904 -0.00996
Au10 -0.10312 0.00983 0.01621
Au11 -0.00166 -0.00053 0.00155
Au12 0.00092 -0.00100 -0.00070
Au13 -0.00077 0.00015 0.00087
Au14 0.00216 -0.00053 -0.00076
Au15 -0.00031 0.00128 0.00130
Au16 -0.00012 -0.00156 0.00202
Au17 -0.00034 -0.00081 0.00111
Au18 0.00079 -0.00067 -0.00095
Au19 -0.00035 -0.00218 -0.00021
Au20 -0.00182 -0.00042 -0.00177
Au21 -0.00209 0.00279 -0.00006
Au22 0.00226 -0.00269 -0.00006
Au23 -0.00178 -0.00054 -0.00059
Au24 0.00221 0.00139 -0.00127
Au25 -0.00034 0.00106 0.00219
Au26 -0.00038 -0.00381 -0.00044
Au27 -0.00218 -0.00129 0.00115
Au28 0.00041 0.00380 0.00048
Au29 0.00035 -0.00120 -0.00223
Au30 0.00186 0.00035 0.00061

Au10 moved by -0.01500 0.00006 -0.00001; energy -490452.226496
Zn1 -0.00194 -0.00087 0.00111
Zn2 -0.00849 0.00336 -0.01922
Zn3 0.00162 0.00315 0.00015
Zn4 -0.00877 -0.01261 0.01227
Zn5 -0.00193 -0.00394 -0.00023
Zn6 -0.00008 0.00591 -0.00265
Zn7 0.00099 0.00081 0.00063
Zn8 0.00194 0.00031 0.00133
Zn9 -0.00177 -0.00304 -0.00047
Zn10 0.00198 0.00043 -0.00074
Zn11 -0.00120 0.00117 0.00053
Zn12 -0.00054 0.00138 -0.00013
Zn13 0.00230 -0.00117 0.00029
Zn14 0.00103 -0.00021 -0.00082
Zn15 -0.00091 0.00021 0.00078
Zn16 -0.00229 0.00118 -0.00031
Zn17 -0.00386 0.00243 0.00011
Zn18 0.00388 -0.00251 -0.00004
Ba1 0.00031 -0.00020 0.00028
Ba2 -0.00437 0.00100 0.00179
Ba3 0.00245 -0.00048 0.00243
Ba4 -0.00167 0.00020 -0.00110
Ba5 -0.00222 0.00058 -0.00218
Ba6 -0.00007 0.00003 -0.00001
Au1 -0.00581 0.01255 -0.01477
Au2 -0.01863 -0.00670 0.02730
Au3 0.00139 0.00000 0.00153
Au4 0.00060 0.00065 -0.00115
Au5 0.00034 0.00212 0.00084
Au6 -0.00027 0.00111 0.00084
Au7 -0.00247 0.00063 0.00104
Au8 0.00057 0.00179 -0.00147
Au9 -0.05498 0.00740 0.00889
Au10 0.10567 -0.01086 -0.01833
Au11 -0.00207 0.00009 0.00132
Au12 0.00094 -0.00104 -0.00066
Au13 -0.00029 -0.00024 0.00085
Au14 0.00166 -0.00073 -0.00150
Au15 0.00007 0.00150 0.00112
Au16 -0.00021 -0.00146 0.00193
Au17 -0.00025 -0.00073 0.00115
Au18 -0.00037 -0.00086 -0.00109
Au19 -0.00023 -0.00205 -0.00020
Au20 -0.00175 -0.00041 -0.00165
Au21 -0.00216 0.00264 0.00000
Au22 0.00200 -0.00275 0.00011
Au23 -0.00174 -0.00035 -0.00060
Au24 0.00200 0.00144 -0.00129
Au25 -0.00036 0.00113 0.00217
Au26 -0.00056 -0.00388 -0.00054
Au27 -0.00204 -0.00153 0.00142
Au28 0.00054 0.00388 0.00050
Au29 0.00035 -0.00100 -0.00214
Au30 0.00167 0.00053 0.00058

Au10 moved by 0.00060 0.01499 0.00000; energy -490452.227016
Zn1 -0.00185 -0.00031 0.00067
Zn2 -0.00564 0.00046 -0.01195
Zn3 0.00153 0.00280 0.00028
Zn4 0.00876 0.00823 -0.01342
Zn5 -0.00080 0.00218 0.00061
Zn6 -0.00148 0.00849 -0.00102
Zn7 0.00092 0.00108 0.00055
Zn8 0.00247 0.00115 0.00041
Zn9 -0.00173 -0.00306 -0.00043
Zn10 0.00189 0.00042 -0.00076
Zn11 -0.00092 0.00128 0.00050
Zn12 -0.00066 0.00131 -0.00001
Zn13 0.00235 -0.00125 0.00029
Zn14 0.00093 -0.00019 -0.00068
Zn15 -0.00092 0.00025 0.00069
Zn16 -0.00215 0.00118 -0.00020
Zn17 -0.00392 0.00248 0.00011
Zn18 0.00370 -0.00238 -0.00007
Ba1 0.00027 0.00553 0.01113
Ba2 0.00035 0.00151 0.00339
Ba3 0.00249 -0.00052 0.00250
Ba4 -0.00160 0.00020 -0.00132
Ba5 -0.00255 0.00016 -0.00214
Ba6 0.00003 -0.00003 -0.00014
Au1 -0.01123 0.00816 -0.01413
Au2 0.01117 0.00126 -0.01704
Au3 0.00170 0.00316 0.00132
Au4 -0.00011 0.00131 -0.00051
Au5 0.00092 0.00320 0.00028
Au6 -0.00021 0.00464 0.00201
Au7 -0.00228 0.00141 0.00085
Au8 0.00031 0.00217 -0.00355
Au9 -0.00610 -0.00798 0.00427
Au10 0.00646 -0.04319 0.03385
Au11 -0.00205 -0.00016 0.00233
Au12 0.00096 -0.00101 -0.00065
Au13 -0.00034 0.00010 0.00124
Au14 0.00196 -0.00013 -0.00033
Au15 -0.00028 0.00125 0.00115
Au16 -0.00018 -0.00138 0.00197
Au17 -0.00032 -0.00083 0.00105
Au18 0.00031 -0.00075 -0.00039
Au19 -0.00028 -0.00199 -0.00030
Au20 -0.00178 -0.00048 -0.00153
Au21 -0.00212 0.00271 0.00006
Au22 0.00206 -0.00263 -0.00034
Au23 -0.00175 -0.00042 -0.00065
Au24 0.00212 0.00143 -0.00134
Au25 -0.00035 0.00099 0.00209
Au26 -0.00048 -0.00360 -0.00062
Au27 -0.00212 -0.00130 0.00122
Au28 0.00046 0.00384 0.00045
Au29 0.00036 -0.00123 -0.00222
Au30 0.00172 0.00050 0.00047

Au10 moved by -0.00060 -0.01499 0.00000; energy -490452.227009
Zn1 -0.00202 -0.00064 0.00077
Zn2 0.00685 -0.00317 0.01211
Zn3 0.00196 0.00313 0.00048
Zn4 -0.01355 -0.00946 0.01156
Zn5 -0.00127 -0.00347 -0.00172
Zn6 0.00325 -0.01016 -0.00007
Zn7 0.00131 0.00049 0.00055
Zn8 0.00187 -0.00013 0.00207
Zn9 -0.00176 -0.00286 -0.00035
Zn10 0.00199 0.00054 -0.00069
Zn11 -0.00129 0.00128 0.00045
Zn12 -0.00057 0.00126 -0.00022
Zn13 0.00224 -0.00108 0.00031
Zn14 0.00103 -0.00020 -0.00091
Zn15 -0.00104 0.00014 0.00090
Zn16 -0.00245 0.00115 -0.00040
Zn17 -0.00377 0.00249 0.00007
Zn18 0.00399 -0.00258 -0.00011
Ba1 -0.00025 -0.00547 -0.01079
Ba2 0.00309 -0.00213 -0.00097
Ba3 0.00246 -0.00040 0.00240
Ba4 -0.00184 0.00032 -0.00115
Ba5 -0.00240 0.00076 -0.00276
Ba6 -0.00003 0.00003 0.00014
Au1 0.01545 -0.00786 0.01188
Au2 -0.01291 0.00062 0.01815
Au3 0.00189 -0.00227 0.00206
Au4 0.00070 0.00022 -0.00176
Au5 -0.00034 0.00106 0.00015
Au6 -0.00023 -0.00303 -0.00004
Au7 -0.00154 -0.00011 0.00142
Au8 0.00001 0.00087 -0.00033
Au9 0.00648 0.00499 -0.00667
Au10 -0.00539 0.04284 -0.03656
Au11 -0.00168 -0.00028 0.00056
Au12 0.00088 -0.00105 -0.00071
Au13 -0.00072 -0.00020 0.00049
Au14 0.00187 -0.00114 -0.00196
Au15 0.00004 0.00152 0.00127
Au16 -0.00015 -0.00164 0.00199
Au17 -0.00028 -0.00071 0.00122
Au18 0.00012 -0.00079 -0.00167
Au19 -0.00030 -0.00222 -0.00013
Au20 -0.00180 -0.00036 -0.00188
Au21 -0.00213 0.00273 -0.00012
Au22 0.00219 -0.00281 0.00040
Au23 -0.00177 -0.00046 -0.00054
Au24 0.00210 0.00140 -0.00122
Au25 -0.00035 0.00121 0.00228
Au26 -0.00047 -0.00408 -0.00037
Au27 -0.00210 -0.00152 0.00135
Au28 0.00048 0.00384 0.00053
Au29 0.00034 -0.00097 -0.00215
Au30 0.00180 0.00039 0.00072

Au10 moved by 0.00011 -0.00001 0.01500; energy -490452.226475
Zn1 -0.00174 -0.00097 0.00088
Zn2 0.02307 -0.00829 0.02620
Zn3 0.00139 0.00258 0.00073
Zn4 -0.01596 -0.01491 0.01892
Zn5 -0.00374 -0.00337 -0.00081
Zn6 0.00416 -0.00592 -0.00041
Zn7 0.00137 0.00088 0.00075
Zn8 0.00242 0.00001 0.00138
Zn9 -0.00181 -0.00300 -0.00043
Zn10 0.00201 0.00036 -0.00075
Zn11 -0.00139 0.00154 0.00069
Zn12 -0.00079 0.00135 -0.00008
Zn13 0.00231 -0.00115 0.00027
Zn14 0.00106 -0.00027 -0.00071
Zn15 -0.00114 0.00037 0.00082
Zn16 -0.00238 0.00117 -0.00033
Zn17 -0.00383 0.00258 0.00003
Zn18 0.00393 -0.00242 -0.00015
Ba1 0.00088 0.01192 0.01679
Ba2 0.00038 0.00106 0.00115
Ba3 0.00248 -0.00051 0.00259
Ba4 -0.00174 0.00037 -0.00140
Ba5 -0.00231 0.00030 -0.00229
Ba6 0.00000 -0.00006 -0.00018
Au1 0.01876 -0.01676 0.01748
Au2 -0.03161 -0.01083 0.03116
Au3 0.00193 0.00035 0.00124
Au4 -0.00038 -0.00057 -0.00014
Au5 0.00025 0.00373 0.00149
Au6 -0.00042 -0.00162 0.00122
Au7 -0.00207 0.00178 0.00145
Au8 0.00011 0.00552 -0.00010
Au9 -0.00950 0.00563 -0.00600
Au10 0.01696 0.03452 -0.11447
Au11 -0.00259 0.00063 0.00066
Au12 0.00100 -0.00103 -0.00048
Au13 -0.00052 0.00033 0.00072
Au14 0.00180 -0.00107 0.00035
Au15 -0.00016 0.00076 0.00088
Au16 -0.00017 -0.00133 0.00183
Au17 -0.00034 -0.00067 0.00098
Au18 0.00005 -0.00083 -0.00044
Au19 -0.00032 -0.00197 -0.00002
Au20 -0.00179 -0.00040 -0.00162
Au21 -0.00217 0.00281 -0.00002
Au22 0.00255 -0.00278 -0.00010
Au23 -0.00178 -0.00041 -0.00063
Au24 0.00205 0.00144 -0.00111
Au25 -0.00036 0.00103 0.00232
Au26 -0.00054 -0.00360 -0.00035
Au27 -0.00206 -0.00128 0.00106
Au28 0.00050 0.00364 0.00042
Au29 0.00034 -0.00103 -0.00206
Au30 0.00187 0.00040 0.00062

Au10 moved by -0.00011 0.00001 -0.01500; energy -490452.226478
Zn1 -0.00213 0.00002 0.00056
Zn2 -0.02327 0.00645 -0.02791
Zn3 0.00210 0.00334 0.00004
Zn4 0.01078 0.01303 -0.02045
Zn5 0.00152 0.00183 -0.00025
Zn6 -0.00196 0.00339 -0.00046
Zn7 0.00086 0.00068 0.00034
Zn8 0.00193 0.00100 0.00109
Zn9 -0.00168 -0.00292 -0.00034
Zn10 0.00187 0.00059 -0.00070
Zn11 -0.00081 0.00101 0.00026
Zn12 -0.00044 0.00122 -0.00014
Zn13 0.00230 -0.00118 0.00034
Zn14 0.00090 -0.00012 -0.00087
Zn15 -0.00082 0.00002 0.00077
Zn16 -0.00221 0.00116 -0.00027
Zn17 -0.00386 0.00239 0.00015
Zn18 0.00375 -0.00254 -0.00004
Ba1 -0.00083 -0.01143 -0.01619
Ba2 0.00306 -0.00161 0.00134
Ba3 0.00247 -0.00041 0.00231
Ba4 -0.00169 0.00016 -0.00107
Ba5 -0.00264 0.00062 -0.00263
Ba6 0.00000 0.00007 0.00018
Au1 -0.01413 0.01628 -0.01948
Au2 0.03154 0.01377 -0.03175
Au3 0.00166 0.00050 0.00219
Au4 0.00099 0.00209 -0.00217
Au5 0.00033 0.00051 -0.00110
Au6 -0.00001 0.00314 0.00082
Au7 -0.00174 -0.00049 0.00083
Au8 0.00022 -0.00264 -0.00387
Au9 0.00976 -0.00837 0.00330
Au10 -0.01638 -0.03473 0.11440
Au11 -0.00115 -0.00105 0.00220
Au12 0.00086 -0.00101 -0.00087
Au13 -0.00054 -0.00041 0.00099
Au14 0.00202 -0.00018 -0.00258
Au15 -0.00008 0.00200 0.00153
Au16 -0.00016 -0.00169 0.00212
Au17 -0.00026 -0.00088 0.00128
Au18 0.00037 -0.00071 -0.00157
Au19 -0.00026 -0.00225 -0.00039
Au20 -0.00179 -0.00043 -0.00178
Au21 -0.00208 0.00262 -0.00004
Au22 0.00169 -0.00266 0.00016
Au23 -0.00175 -0.00047 -0.00057
Au24 0.00217 0.00139 -0.00145
Au25 -0.00034 0.00117 0.00205
Au26 -0.00041 -0.00408 -0.00062
Au27 -0.00215 -0.00154 0.00150
Au28 0.00044 0.00404 0.00055
Au29 0.00036 -0.00117 -0.00231
Au30 0.00166 0.00049 0.00057

Au21 moved by 0.01500 -0.00006 0.00001; energy -490452.226491
Zn1 -0.00221 -0.00043 0.00089
Zn2 0.00059 -0.00133 0.00007
Zn3 0.00199 0.00309 0.00041
Zn4 -0.00221 -0.00052 -0.00122
Zn5 -0.00105 -0.00078 -0.00062
Zn6 0.00105 -0.00125 -0.00052
Zn7 0.00102 0.00088 0.00035
Zn8 0.00216 0.00046 0.00133
Zn9 -0.00621 -0.00343 -0.00073
Zn10 0.00545 -0.00099 -0.00207
Zn11 -0.00109 0.00135 0.00033
Zn12 -0.00084 0.00123 -0.00020
Zn13 0.00291 -0.00160 0.00102
Zn14 0.05196 -0.00635 -0.00643
Zn15 -0.00120 0.00007 0.00076
Zn16 -0.00236 0.00082 0.00000
Zn17 -0.00440 0.00232 -0.00012
Zn18 0.00427 -0.00201 -0.00046
Ba1 -0.00001 -0.00006 0.00027
Ba2 0.00172 -0.00017 0.00096
Ba3 0.00361 -0.00420 0.00064
Ba4 -0.00179 0.00025 -0.00160
Ba5 -0.00244 0.00038 -0.00217
Ba6 0.00175 -0.00096 -0.00420
Au1 0.00180 0.00018 -0.00151
Au2 -0.00091 0.00103 0.00070
Au3 0.00183 0.00034 0.00157
Au4 0.00022 0.00062 -0.00105
Au5 0.00028 0.00202 0.00032
Au6 -0.00029 0.00083 0.00102
Au7 -0.00186 0.00048 0.00114
Au8 0.00021 0.00147 -0.00214
Au9 0.00011 -0.00133 -0.00108
Au10 0.00056 0.00004 -0.00091
Au11 -0.00182 -0.00021 0.00152
Au12 0.00089 -0.00080 -0.00043
Au13 -0.00040 -0.00011 0.00129
Au14 0.00190 -0.00059 -0.00119
Au15 -0.00014 0.00145 0.00111
Au16 0.00122 -0.00229 0.00036
Au17 0.01845 0.01092 0.03175
Au18 0.00022 -0.00090 -0.00090
Au19 -0.00017 -0.00217 -0.00032
Au20 -0.00177 -0.00058 -0.00177
Au21 -0.11025 -0.02142 -0.03338
Au22 0.00240 -0.00265 0.00007
Au23 0.00620 -0.01660 0.01966
Au24 0.00343 -0.00065 -0.00272
Au25 0.00691 0.01874 -0.01008
Au26 -0.00037 -0.00361 -0.00051
Au27 -0.00186 -0.00142 0.00123
Au28 0.01800 0.03170 0.01146
Au29 0.00034 -0.00132 -0.00267
Au30 0.00220 0.00008 0.00082

Au21 moved by -0.01500 0.00006 -0.00001; energy -490452.226559
Zn1 -0.00167 -0.00053 0.00056
Zn2 0.00065 -0.00124 0.00016
Zn3 0.00150 0.00283 0.00037
Zn4 -0.00213 -0.00051 -0.00123
Zn5 -0.00118 -0.00079 -0.00048
Zn6 0.00116 -0.00130 -0.00044
Zn7 0.00120 0.00069 0.00076
Zn8 0.00218 0.00058 0.00112
Zn9 0.00272 -0.00261 0.00008
Zn10 -0.00157 0.00200 0.00057
Zn11 -0.00111 0.00120 0.00062
Zn12 -0.00040 0.00132 -0.00005
Zn13 0.00169 -0.00074 -0.00042
Zn14 -0.04954 0.00566 0.00504
Zn15 -0.00076 0.00031 0.00083
Zn16 -0.00223 0.00151 -0.00056
Zn17 -0.00330 0.00262 0.00032
Zn18 0.00342 -0.00296 0.00029
Ba1 0.00000 0.00007 -0.00027
Ba2 0.00171 -0.00036 0.00152
Ba3 0.00133 0.00317 0.00421
Ba4 -0.00163 0.00029 -0.00088
Ba5 -0.00252 0.00054 -0.00273
Ba6 -0.00177 0.00099 0.00434
Au1 0.00192 0.00026 -0.00134
Au2 -0.00095 0.00101 0.00065
Au3 0.00175 0.00050 0.00184
Au4 0.00037 0.00093 -0.00121
Au5 0.00030 0.00221 0.00009
Au6 -0.00013 0.00070 0.00103
Au7 -0.00195 0.00078 0.00113
Au8 0.00012 0.00155 -0.00182
Au9 0.00013 -0.00145 -0.00133
Au10 0.00050 0.00004 -0.00081
Au11 -0.00190 -0.00022 0.00133
Au12 0.00096 -0.00125 -0.00093
Au13 -0.00066 0.00003 0.00044
Au14 0.00192 -0.00066 -0.00108
Au15 -0.00010 0.00133 0.00131
Au16 -0.00162 -0.00072 0.00355
Au17 -0.01944 -0.01294 -0.03081
Au18 0.00020 -0.00064 -0.00115
Au19 -0.00042 -0.00205 -0.00011
Au20 -0.00180 -0.00025 -0.00165
Au21 0.10555 0.02754 0.03291
Au22 0.00185 -0.00279 -0.00001
Au23 -0.00965 0.01525 -0.02023
Au24 0.00085 0.00357 0.00017
Au25 -0.00770 -0.01714 0.01482
Au26 -0.00057 -0.00407 -0.00047
Au27 -0.00235 -0.00141 0.00133
Au28 -0.01665 -0.02276 -0.01008
Au29 0.00038 -0.00087 -0.00169
Au30 0.00132 0.00080 0.00038

Au21 moved by 0.00060 0.01499 0.00000; energy -490452.226669
Zn1 -0.00196 -0.00044 0.00070
Zn2 0.00064 -0.00120 0.00009
Zn3 0.00180 0.00288 0.00061
Zn4 -0.00211 -0.00057 -0.00123
Zn5 -0.00124 -0.00074 -0.00051
Zn6 0.00121 -0.00131 -0.00046
Zn7 0.00096 0.00103 0.00045
Zn8 0.00211 0.00046 0.00133
Zn9 -0.00323 0.01734 -0.02712
Zn10 0.00244 0.00070 -0.00314
Zn11 -0.00104 0.00118 0.00060
Zn12 -0.00058 0.00064 -0.00007
Zn13 0.00300 0.00156 0.00054
Zn14 0.00807 -0.00572 0.00203
Zn15 -0.00104 0.00000 0.00087
Zn16 -0.00240 0.00140 0.00102
Zn17 -0.00438 0.00216 -0.00250
Zn18 0.00401 -0.00183 -0.00098
Ba1 -0.00005 0.00000 0.00012
Ba2 0.00179 -0.00026 0.00129
Ba3 -0.00187 0.01078 0.00738
Ba4 -0.00140 0.00049 -0.00135
Ba5 -0.00264 0.00052 -0.00267
Ba6 -0.00156 -0.00058 0.00300
Au1 0.00178 0.00035 -0.00134
Au2 -0.00089 0.00107 0.00061
Au3 0.00183 0.00046 0.00170
Au4 0.00021 0.00084 -0.00109
Au5 0.00018 0.00195 0.00011
Au6 -0.00026 0.00075 0.00095
Au7 -0.00194 0.00063 0.00097
Au8 0.00009 0.00144 -0.00198
Au9 0.00010 -0.00144 -0.00123
Au10 0.00061 0.00003 -0.00077
Au11 -0.00180 -0.00014 0.00143
Au12 0.00094 -0.00061 0.00014
Au13 -0.00050 0.00004 0.00082
Au14 0.00185 -0.00068 -0.00116
Au15 -0.00007 0.00130 0.00118
Au16 -0.00037 -0.00269 -0.00027
Au17 0.00827 0.00024 0.01400
Au18 0.00030 -0.00062 -0.00088
Au19 -0.00015 -0.00247 0.00119
Au20 -0.00230 -0.00016 -0.00086
Au21 -0.03189 -0.09683 0.02214
Au22 0.00221 -0.00255 0.00014
Au23 -0.01798 0.01071 -0.02126
Au24 -0.00478 0.00986 0.00200
Au25 0.01643 0.02225 -0.01163
Au26 -0.00022 -0.00391 -0.00070
Au27 -0.00199 -0.00147 0.00130
Au28 0.02786 0.03306 0.01627
Au29 0.00006 -0.00090 -0.00293
Au30 0.00191 0.00099 0.00112

Au21 moved by -0.00060 -0.01499 0.00000; energy -490452.226501
Zn1 -0.00192 -0.00052 0.00075
Zn2 0.00059 -0.00137 0.00014
Zn3 0.00170 0.00304 0.00016
Zn4 -0.00224 -0.00046 -0.00122
Zn5 -0.00099 -0.00083 -0.00058
Zn6 0.00100 -0.00125 -0.00050
Zn7 0.00128 0.00053 0.00065
Zn8 0.00223 0.00058 0.00112
Zn9 -0.00028 -0.02235 0.02494
Zn10 0.00143 0.00020 0.00166
Zn11 -0.00118 0.00137 0.00033
Zn12 -0.00066 0.00193 -0.00016
Zn13 0.00160 -0.00390 0.00011
Zn14 -0.00622 0.00534 -0.00368
Zn15 -0.00093 0.00038 0.00071
Zn16 -0.00218 0.00093 -0.00159
Zn17 -0.00330 0.00280 0.00272
Zn18 0.00369 -0.00313 0.00082
Ba1 0.00004 0.00000 -0.00012
Ba2 0.00165 -0.00026 0.00118
Ba3 0.00702 -0.01210 -0.00268
Ba4 -0.00203 0.00004 -0.00112
Ba5 -0.00232 0.00039 -0.00224
Ba6 0.00152 0.00058 -0.00296
Au1 0.00194 0.00008 -0.00151
Au2 -0.00096 0.00097 0.00074
Au3 0.00175 0.00038 0.00171
Au4 0.00038 0.00070 -0.00116
Au5 0.00039 0.00227 0.00030
Au6 -0.00016 0.00078 0.00109
Au7 -0.00188 0.00062 0.00130
Au8 0.00024 0.00159 -0.00199
Au9 0.00014 -0.00134 -0.00119
Au10 0.00046 0.00006 -0.00095
Au11 -0.00191 -0.00029 0.00141
Au12 0.00091 -0.00145 -0.00151
Au13 -0.00057 -0.00014 0.00090
Au14 0.00197 -0.00058 -0.00111
Au15 -0.00017 0.00147 0.00124
Au16 0.00000 -0.00032 0.00426
Au17 -0.00888 -0.00158 -0.01180
Au18 0.00013 -0.00091 -0.00117
Au19 -0.00044 -0.00174 -0.00161
Au20 -0.00128 -0.00066 -0.00257
Au21 0.02656 0.10052 -0.02301
Au22 0.00205 -0.00287 -0.00009
Au23 0.01503 -0.01178 0.02078
Au24 0.00874 -0.00654 -0.00444
Au25 -0.01812 -0.02113 0.01687
Au26 -0.00072 -0.00377 -0.00027
Au27 -0.00223 -0.00137 0.00126
Au28 -0.02516 -0.02354 -0.01454
Au29 0.00066 -0.00130 -0.00145
Au30 0.00162 -0.00010 0.00008

Au21 moved by 0.00011 -0.00001 0.01500; energy -490452.226585
Zn1 -0.00189 -0.00043 0.00063
Zn2 0.00058 -0.00130 0.00007
Zn3 0.00171 0.00317 0.00019
Zn4 -0.00230 -0.00046 -0.00121
Zn5 -0.00107 -0.00086 -0.00058
Zn6 0.00107 -0.00129 -0.00040
Zn7 0.00100 0.00099 0.00070
Zn8 0.00226 0.00061 0.00116
Zn9 -0.00307 -0.02646 0.02006
Zn10 0.00277 -0.00208 -0.00003
Zn11 -0.00127 0.00082 0.00026
Zn12 -0.00017 -0.00019 -0.00023
Zn13 0.00268 -0.00149 0.00082
Zn14 0.00813 0.00279 -0.00615
Zn15 -0.00083 0.00036 0.00062
Zn16 -0.00242 0.00030 -0.00090
Zn17 -0.00381 0.00448 0.00018
Zn18 0.00400 -0.00296 0.00136
Ba1 0.00005 0.00008 0.00009
Ba2 0.00163 -0.00026 0.00132
Ba3 0.00110 0.00287 0.00315
Ba4 -0.00148 0.00016 -0.00106
Ba5 -0.00234 0.00038 -0.00243
Ba6 -0.00632 0.00374 0.01250
Au1 0.00189 0.00022 -0.00104
Au2 -0.00088 0.00096 0.00068
Au3 0.00185 0.00050 0.00170
Au4 0.00032 0.00081 -0.00097
Au5 0.00033 0.00207 0.00026
Au6 -0.00016 0.00082 0.00096
Au7 -0.00206 0.00058 0.00105
Au8 0.00006 0.00138 -0.00195
Au9 0.00023 -0.00132 -0.00133
Au10 0.00050 0.00013 -0.00085
Au11 -0.00182 -0.00044 0.00133
Au12 0.00112 -0.00022 0.00097
Au13 -0.00061 -0.00040 0.00074
Au14 0.00188 -0.00076 -0.00123
Au15 0.00021 0.00149 0.00142
Au16 -0.00582 0.00111 0.00695
Au17 0.02708 0.01618 0.03198
Au18 0.00016 -0.00087 -0.00102
Au19 -0.00116 -0.00128 -0.00027
Au20 -0.00149 -0.00030 -0.00217
Au21 -0.03532 0.02699 -0.09746
Au22 0.00217 -0.00259 0.00032
Au23 0.01764 -0.01864 0.02417
Au24 0.00178 -0.00063 -0.00296
Au25 -0.01404 -0.01525 0.00852
Au26 -0.00070 -0.00420 -0.00019
Au27 -0.00216 -0.00138 0.00141
Au28 0.00698 0.01289 0.00007
Au29 0.00059 -0.00128 -0.00221
Au30 0.00144 0.00048 0.00101

Au21 moved by -0.00011 0.00001 -0.01500; energy -490452.226603
Zn1 -0.00199 -0.00053 0.00082
Zn2 0.00065 -0.00126 0.00016
Zn3 0.00179 0.00276 0.00058
Zn4 -0.00204 -0.00057 -0.00124
Zn5 -0.00115 -0.00070 -0.00051
Zn6 0.00114 -0.00126 -0.00055
Zn7 0.00123 0.00057 0.00040
Zn8 0.00208 0.00042 0.00130
Zn9 -0.00039 0.02195 -0.02183
Zn10 0.00111 0.00306 -0.00138
Zn11 -0.00093 0.00173 0.00068
Zn12 -0.00110 0.00276 -0.00003
Zn13 0.00192 -0.00084 -0.00022
Zn14 -0.00616 -0.00311 0.00458
Zn15 -0.00112 0.00002 0.00097
Zn16 -0.00218 0.00202 0.00035
Zn17 -0.00389 0.00047 0.00002
Zn18 0.00370 -0.00202 -0.00149
Ba1 -0.00006 -0.00008 -0.00009
Ba2 0.00181 -0.00027 0.00116
Ba3 0.00390 -0.00385 0.00174
Ba4 -0.00194 0.00037 -0.00142
Ba5 -0.00261 0.00055 -0.00247
Ba6 0.00607 -0.00356 -0.01203
Au1 0.00182 0.00022 -0.00182
Au2 -0.00097 0.00108 0.00067
Au3 0.00172 0.00033 0.00172
Au4 0.00027 0.00073 -0.00129
Au5 0.00024 0.00216 0.00015
Au6 -0.00026 0.00071 0.00109
Au7 -0.00176 0.00067 0.00122
Au8 0.00027 0.00164 -0.00201
Au9 0.00000 -0.00146 -0.00108
Au10 0.00056 -0.00005 -0.00087
Au11 -0.00190 0.00002 0.00151
Au12 0.00073 -0.00186 -0.00235
Au13 -0.00044 0.00033 0.00100
Au14 0.00193 -0.00050 -0.00104
Au15 -0.00044 0.00129 0.00100
Au16 0.00565 -0.00420 -0.00329
Au17 -0.02951 -0.01861 -0.03165
Au18 0.00027 -0.00066 -0.00102
Au19 0.00058 -0.00293 -0.00017
Au20 -0.00206 -0.00052 -0.00126
Au21 0.03230 -0.02050 0.09919
Au22 0.00208 -0.00283 -0.00027
Au23 -0.02016 0.01669 -0.02434
Au24 0.00248 0.00341 0.00039
Au25 0.01295 0.01696 -0.00408
Au26 -0.00024 -0.00349 -0.00078
Au27 -0.00205 -0.00144 0.00114
Au28 -0.00609 -0.00528 0.00075
Au29 0.00011 -0.00091 -0.00215
Au30 0.00208 0.00041 0.00018

Au23 moved by 0.01500 -0.00006 0.00001; energy -490452.226299
Zn1 -0.00178 -0.00055 0.00060
Zn2 0.00060 -0.00128 0.00009
Zn3 0.00167 0.00297 0.00035
Zn4 -0.00220 -0.00053 -0.00119
Zn5 -0.00103 -0.00083 -0.00049
Zn6 0.00102 -0.00116 -0.00045
Zn7 0.00094 0.00077 0.00048
Zn8 0.00223 0.00059 0.00121
Zn9 -0.00137 -0.00297 -0.00041
Zn10 0.00181 0.00070 -0.00084
Zn11 -0.00106 0.00123 0.00042
Zn12 -0.00041 0.00126 -0.00010
Zn13 0.00328 0.00324 -0.00053
Zn14 0.00761 0.01095 -0.01355
Zn15 -0.00075 -0.00015 0.00093
Zn16 0.01115 -0.00630 0.02570
Zn17 -0.00229 -0.00517 0.00109
Zn18 0.01449 0.00483 -0.02215
Ba1 0.00004 0.00000 -0.00003
Ba2 0.00173 -0.00031 0.00124
Ba3 0.00138 -0.00019 0.00267
Ba4 -0.00165 0.00031 -0.00138
Ba5 -0.00267 0.00057 -0.00215
Ba6 0.00469 -0.00156 -0.00110
Au1 0.00184 0.00034 -0.00147
Au2 -0.00098 0.00108 0.00068
Au3 0.00151 0.00041 0.00166
Au4 0.00015 0.00082 -0.00110
Au5 0.00033 0.00216 0.00031
Au6 -0.00018 0.00070 0.00101
Au7 -0.00190 0.00065 0.00111
Au8 0.00037 0.00161 -0.00199
Au9 0.00009 -0.00150 -0.00130
Au10 0.00051 0.00005 -0.00088
Au11 -0.00187 -0.00021 0.00134
Au12 0.00092 -0.00104 -0.00075
Au13 -0.00043 -0.00009 0.00097
Au14 0.00190 -0.00060 -0.00112
Au15 -0.00038 0.00137 0.00135
Au16 -0.00046 -0.00160 0.00195
Au17 -0.00045 -0.00110 0.00206
Au18 0.00035 -0.00077 -0.00106
Au19 -0.00049 -0.00214 -0.00006
Au20 -0.00129 -0.00034 -0.00180
Au21 0.00578 -0.01391 0.01855
Au22 0.00257 -0.00260 -0.00028
Au23 -0.13686 0.01325 -0.00698
Au24 0.00268 0.00135 -0.00099
Au25 0.09122 -0.00227 -0.00073
Au26 -0.00109 -0.00387 -0.00061
Au27 -0.00224 -0.00154 0.00110
Au28 -0.00027 0.00374 0.00037
Au29 -0.00017 -0.00098 -0.00218
Au30 0.00139 0.00062 0.00043

Au23 moved by -0.01500 0.00006 -0.00001; energy -490452.226348
Zn1 -0.00210 -0.00040 0.00085
Zn2 0.00064 -0.00129 0.00014
Zn3 0.00182 0.00295 0.00043
Zn4 -0.00214 -0.00050 -0.00126
Zn5 -0.00121 -0.00073 -0.00061
Zn6 0.00119 -0.00139 -0.00051
Zn7 0.00129 0.00080 0.00062
Zn8 0.00212 0.00044 0.00124
Zn9 -0.00213 -0.00294 -0.00039
Zn10 0.00207 0.00026 -0.00063
Zn11 -0.00115 0.00132 0.00054
Zn12 -0.00083 0.00130 -0.00013
Zn13 0.00134 -0.00577 0.00116
Zn14 -0.00553 -0.01089 0.01137
Zn15 -0.00121 0.00053 0.00067
Zn16 -0.01547 0.00828 -0.02523
Zn17 -0.00540 0.00982 -0.00089
Zn18 -0.00693 -0.01014 0.02285
Ba1 -0.00004 0.00000 0.00003
Ba2 0.00170 -0.00022 0.00124
Ba3 0.00357 -0.00076 0.00215
Ba4 -0.00179 0.00022 -0.00108
Ba5 -0.00228 0.00035 -0.00274
Ba6 -0.00470 0.00181 0.00122
Au1 0.00187 0.00010 -0.00138
Au2 -0.00088 0.00096 0.00068
Au3 0.00207 0.00042 0.00175
Au4 0.00045 0.00073 -0.00116
Au5 0.00025 0.00206 0.00011
Au6 -0.00025 0.00082 0.00103
Au7 -0.00192 0.00060 0.00116
Au8 -0.00004 0.00142 -0.00197
Au9 0.00015 -0.00128 -0.00112
Au10 0.00055 0.00003 -0.00084
Au11 -0.00185 -0.00022 0.00151
Au12 0.00094 -0.00101 -0.00060
Au13 -0.00062 0.00001 0.00075
Au14 0.00192 -0.00065 -0.00116
Au15 0.00013 0.00141 0.00107
Au16 0.00012 -0.00142 0.00202
Au17 -0.00013 -0.00043 0.00017
Au18 0.00007 -0.00076 -0.00098
Au19 -0.00008 -0.00207 -0.00035
Au20 -0.00229 -0.00049 -0.00161
Au21 -0.01007 0.01987 -0.01929
Au22 0.00168 -0.00285 0.00035
Au23 0.13256 -0.01274 0.00647
Au24 0.00153 0.00149 -0.00156
Au25 -0.09143 0.00311 0.00362
Au26 0.00016 -0.00383 -0.00040
Au27 -0.00197 -0.00131 0.00147
Au28 0.00121 0.00394 0.00062
Au29 0.00087 -0.00122 -0.00215
Au30 0.00214 0.00026 0.00074

Au23 moved by 0.00060 0.01499 0.00000; energy -490452.226947
Zn1 -0.00195 -0.00058 0.00014
Zn2 0.00074 -0.00119 0.00030
Zn3 0.00181 0.00286 0.00034
Zn4 -0.00227 -0.00044 -0.00126
Zn5 -0.00101 -0.00081 -0.00063
Zn6 0.00095 -0.00153 -0.00056
Zn7 0.00085 0.00070 0.00073
Zn8 0.00223 0.00050 0.00116
Zn9 -0.00191 -0.00238 -0.00097
Zn10 0.00184 0.00047 -0.00027
Zn11 -0.00078 0.00131 0.00065
Zn12 -0.00062 0.00127 0.00002
Zn13 0.00279 0.00341 0.00036
Zn14 0.01200 0.00785 -0.01146
Zn15 -0.00086 0.00039 0.00054
Zn16 -0.01197 0.00478 -0.01599
Zn17 -0.00629 0.01141 0.00062
Zn18 0.01389 0.00195 -0.01678
Ba1 0.00006 -0.00007 -0.00007
Ba2 0.00179 -0.00034 0.00123
Ba3 0.00278 0.00257 0.00978
Ba4 -0.00166 0.00053 -0.00127
Ba5 -0.00243 0.00012 -0.00205
Ba6 -0.00207 0.00028 0.00160
Au1 0.00196 0.00018 -0.00147
Au2 -0.00098 0.00109 0.00056
Au3 0.00164 0.00052 0.00169
Au4 0.00027 0.00083 -0.00140
Au5 0.00032 0.00216 -0.00013
Au6 -0.00032 0.00079 0.00112
Au7 -0.00192 0.00061 0.00106
Au8 0.00023 0.00128 -0.00202
Au9 0.00016 -0.00140 -0.00105
Au10 0.00043 0.00007 -0.00083
Au11 -0.00187 -0.00013 0.00137
Au12 0.00079 -0.00106 -0.00044
Au13 -0.00062 0.00001 0.00082
Au14 0.00193 -0.00054 -0.00118
Au15 -0.00015 0.00134 0.00101
Au16 -0.00031 -0.00156 0.00186
Au17 -0.00011 -0.00020 0.00251
Au18 0.00019 -0.00078 -0.00104
Au19 -0.00019 -0.00237 -0.00005
Au20 -0.00167 -0.00049 -0.00170
Au21 -0.01797 0.01402 -0.01714
Au22 0.00179 -0.00215 0.00006
Au23 0.00571 -0.04858 0.04295
Au24 0.00192 0.00209 -0.00190
Au25 0.00076 -0.00807 0.01071
Au26 -0.00069 -0.00364 -0.00103
Au27 -0.00210 -0.00136 0.00240
Au28 0.00064 0.00895 -0.00033
Au29 0.00030 -0.00056 -0.00108
Au30 0.00195 0.00585 -0.00150

Au23 moved by -0.00060 -0.01499 0.00000; energy -490452.227003
Zn1 -0.00192 -0.00038 0.00130
Zn2 0.00049 -0.00138 -0.00007
Zn3 0.00168 0.00305 0.00043
Zn4 -0.00207 -0.00060 -0.00119
Zn5 -0.00121 -0.00076 -0.00046
Zn6 0.00126 -0.00103 -0.00039
Zn7 0.00138 0.00087 0.00037
Zn8 0.00212 0.00053 0.00129
Zn9 -0.00158 -0.00353 0.00017
Zn10 0.00204 0.00050 -0.00121
Zn11 -0.00143 0.00124 0.00031
Zn12 -0.00062 0.00130 -0.00025
Zn13 0.00157 -0.00609 0.00023
Zn14 -0.00960 -0.00804 0.00938
Zn15 -0.00110 0.00000 0.00105
Zn16 0.00749 -0.00226 0.01553
Zn17 -0.00096 -0.00720 -0.00043
Zn18 -0.00639 -0.00681 0.01690
Ba1 -0.00006 0.00007 0.00006
Ba2 0.00165 -0.00019 0.00125
Ba3 0.00215 -0.00351 -0.00510
Ba4 -0.00177 -0.00001 -0.00121
Ba5 -0.00253 0.00080 -0.00285
Ba6 0.00203 -0.00019 -0.00154
Au1 0.00177 0.00024 -0.00138
Au2 -0.00087 0.00096 0.00079
Au3 0.00194 0.00032 0.00173
Au4 0.00032 0.00071 -0.00087
Au5 0.00026 0.00206 0.00055
Au6 -0.00010 0.00074 0.00092
Au7 -0.00190 0.00065 0.00121
Au8 0.00010 0.00174 -0.00194
Au9 0.00008 -0.00138 -0.00137
Au10 0.00063 0.00002 -0.00090
Au11 -0.00185 -0.00030 0.00147
Au12 0.00105 -0.00099 -0.00091
Au13 -0.00045 -0.00010 0.00091
Au14 0.00189 -0.00072 -0.00109
Au15 -0.00009 0.00144 0.00142
Au16 -0.00003 -0.00145 0.00212
Au17 -0.00048 -0.00133 -0.00023
Au18 0.00023 -0.00076 -0.00100
Au19 -0.00038 -0.00184 -0.00037
Au20 -0.00191 -0.00034 -0.00172
Au21 0.01312 -0.00839 0.01639
Au22 0.00246 -0.00328 0.00001
Au23 -0.00897 0.04799 -0.04320
Au24 0.00229 0.00073 -0.00064
Au25 -0.00165 0.01045 -0.00640
Au26 -0.00024 -0.00407 -0.00003
Au27 -0.00212 -0.00147 0.00017
Au28 0.00031 -0.00132 0.00132
Au29 0.00040 -0.00168 -0.00327
Au30 0.00157 -0.00501 0.00276

Au23 moved by 0.00011 -0.00001 0.01500; energy -490452.226568
Zn1 -0.00158 -0.00071 0.00006
Zn2 0.00051 -0.00131 0.00008
Zn3 0.00150 0.00331 0.00014
Zn4 -0.00216 -0.00050 -0.00122
Zn5 -0.00091 -0.00089 -0.00053
Zn6 0.00093 -0.00121 -0.00049
Zn7 0.00101 0.00085 0.00057
Zn8 0.00224 0.00052 0.00119
Zn9 -0.00127 -0.00335 -0.00020
Zn10 0.00157 0.00088 -0.00127
Zn11 -0.00103 0.00119 0.00039
Zn12 -0.00039 0.00152 -0.00014
Zn13 0.00081 -0.00285 -0.00044
Zn14 -0.01103 -0.01156 0.01534
Zn15 -0.00116 0.00042 0.00106
Zn16 0.02394 -0.00909 0.03053
Zn17 -0.00134 -0.00112 -0.00086
Zn18 -0.02075 -0.01335 0.02858
Ba1 -0.00005 -0.00009 -0.00002
Ba2 0.00178 -0.00022 0.00112
Ba3 0.00285 0.00737 0.01484
Ba4 -0.00172 0.00001 -0.00129
Ba5 -0.00242 -0.00041 -0.00113
Ba6 -0.00070 -0.00025 -0.00005
Au1 0.00179 0.00023 -0.00135
Au2 -0.00101 0.00084 0.00074
Au3 0.00180 0.00039 0.00143
Au4 0.00037 0.00099 -0.00146
Au5 0.00032 0.00228 0.00046
Au6 -0.00021 0.00071 0.00103
Au7 -0.00182 0.00062 0.00120
Au8 0.00032 0.00159 -0.00216
Au9 0.00012 -0.00137 -0.00114
Au10 0.00054 -0.00001 -0.00089
Au11 -0.00188 -0.00016 0.00135
Au12 0.00107 -0.00097 -0.00077
Au13 -0.00051 -0.00017 0.00088
Au14 0.00185 -0.00053 -0.00118
Au15 -0.00011 0.00158 0.00159
Au16 -0.00030 -0.00133 0.00246
Au17 -0.00023 -0.00166 0.00203
Au18 0.00018 -0.00068 -0.00115
Au19 -0.00041 -0.00226 -0.00051
Au20 -0.00170 -0.00024 -0.00155
Au21 0.01725 -0.01869 0.02371
Au22 0.00235 -0.00220 0.00044
Au23 -0.00913 0.04314 -0.10756
Au24 0.00208 0.00283 -0.00104
Au25 -0.00203 0.00812 -0.00739
Au26 -0.00094 -0.00043 0.00374
Au27 -0.00227 -0.00343 0.00130
Au28 -0.00018 0.00205 0.00029
Au29 0.00048 0.00131 -0.00182
Au30 0.00159 -0.00169 0.00102

Au23 moved by -0.00011 0.00001 -0.01500; energy -490452.226507
Zn1 -0.00227 -0.00025 0.00137
Zn2 0.00073 -0.00125 0.00015
Zn3 0.00197 0.00260 0.00063
Zn4 -0.00218 -0.00054 -0.00123
Zn5 -0.00132 -0.00067 -0.00057
Zn6 0.00128 -0.00134 -0.00047
Zn7 0.00123 0.00072 0.00053
Zn8 0.00211 0.00052 0.00126
Zn9 -0.00224 -0.00255 -0.00060
Zn10 0.00233 0.00007 -0.00019
Zn11 -0.00119 0.00137 0.00056
Zn12 -0.00085 0.00105 -0.00009
Zn13 0.00380 0.00052 0.00101
Zn14 0.01374 0.01186 -0.01766
Zn15 -0.00080 -0.00003 0.00053
Zn16 -0.02690 0.01056 -0.02928
Zn17 -0.00637 0.00613 0.00096
Zn18 0.02693 0.00748 -0.02702
Ba1 0.00005 0.00009 0.00002
Ba2 0.00166 -0.00031 0.00135
Ba3 0.00208 -0.00861 -0.01044
Ba4 -0.00172 0.00051 -0.00120
Ba5 -0.00254 0.00132 -0.00377
Ba6 0.00070 0.00029 0.00004
Au1 0.00194 0.00020 -0.00149
Au2 -0.00083 0.00121 0.00061
Au3 0.00178 0.00045 0.00199
Au4 0.00023 0.00054 -0.00080
Au5 0.00026 0.00194 -0.00004
Au6 -0.00021 0.00082 0.00102
Au7 -0.00200 0.00064 0.00107
Au8 0.00001 0.00143 -0.00180
Au9 0.00012 -0.00141 -0.00128
Au10 0.00053 0.00009 -0.00084
Au11 -0.00184 -0.00026 0.00149
Au12 0.00077 -0.00108 -0.00059
Au13 -0.00055 0.00008 0.00084
Au14 0.00197 -0.00074 -0.00109
Au15 -0.00013 0.00119 0.00083
Au16 -0.00002 -0.00168 0.00149
Au17 -0.00037 0.00014 0.00019
Au18 0.00025 -0.00086 -0.00090
Au19 -0.00016 -0.00195 0.00010
Au20 -0.00189 -0.00059 -0.00186
Au21 -0.02258 0.02525 -0.02478
Au22 0.00190 -0.00323 -0.00038
Au23 0.00591 -0.04383 0.10491
Au24 0.00213 -0.00003 -0.00152
Au25 0.00125 -0.00598 0.01197
Au26 -0.00002 -0.00715 -0.00471
Au27 -0.00195 0.00058 0.00133
Au28 0.00113 0.00561 0.00070
Au29 0.00023 -0.00350 -0.00251
Au30 0.00193 0.00256 0.00015

Au24 moved by 0.01500 -0.00006 0.00001; energy -490452.226534
Zn1 -0.00199 -0.00056 0.00089
Zn2 0.00060 -0.00126 0.00021
Zn3 0.00163 0.00279 0.00044
Zn4 -0.00223 -0.00063 -0.00115
Zn5 -0.00113 -0.00071 -0.00058
Zn6 0.00107 -0.00128 -0.00043
Zn7 0.00115 0.00086 0.00051
Zn8 0.00219 0.00052 0.00124
Zn9 0.00831 -0.01292 -0.02322
Zn10 0.01004 0.00719 0.01382
Zn11 -0.00102 0.00137 0.00060
Zn12 -0.00051 0.00108 -0.00018
Zn13 0.01350 0.00950 0.02001
Zn14 0.00132 0.00354 0.00037
Zn15 -0.00090 0.00019 0.00067
Zn16 -0.00218 0.00117 -0.00020
Zn17 0.00540 -0.00920 -0.01880
Zn18 0.00384 -0.00281 -0.00023
Ba1 -0.00005 0.00009 0.00003
Ba2 0.00173 -0.00028 0.00131
Ba3 0.00989 0.00037 0.00193
Ba4 -0.00182 0.00032 -0.00124
Ba5 -0.00232 0.00044 -0.00244
Ba6 -0.00048 0.00018 -0.00014
Au1 0.00195 0.00035 -0.00155
Au2 -0.00082 0.00104 0.00074
Au3 0.00169 0.00041 0.00162
Au4 0.00013 0.00072 -0.00116
Au5 0.00027 0.00203 0.00028
Au6 -0.00032 0.00077 0.00099
Au7 -0.00197 0.00063 0.00118
Au8 0.00001 0.00163 -0.00204
Au9 0.00016 -0.00145 -0.00132
Au10 0.00064 0.00004 -0.00092
Au11 -0.00189 -0.00018 0.00140
Au12 0.00102 -0.00128 -0.00086
Au13 -0.00060 -0.00004 0.00091
Au14 0.00180 -0.00065 -0.00109
Au15 -0.00020 0.00141 0.00123
Au16 -0.00187 -0.00147 0.00177
Au17 -0.00008 -0.00080 0.00098
Au18 0.00027 -0.00085 -0.00112
Au19 -0.00104 -0.00244 0.00007
Au20 -0.00141 -0.00064 -0.00224
Au21 -0.00088 -0.00421 -0.00039
Au22 0.00237 -0.00261 -0.00003
Au23 -0.00118 -0.00065 -0.00063
Au24 -0.11129 0.00444 0.01033
Au25 -0.00211 0.00083 0.00216
Au26 -0.00042 -0.00356 -0.00050
Au27 -0.00152 -0.00142 0.00116
Au28 0.06970 0.00863 -0.00280
Au29 -0.00009 -0.00109 -0.00204
Au30 0.00162 0.00047 0.00045

Au24 moved by -0.01500 0.00006 -0.00001; energy -490452.226425
Zn1 -0.00189 -0.00040 0.00056
Zn2 0.00063 -0.00131 0.00002
Zn3 0.00186 0.00313 0.00033
Zn4 -0.00211 -0.00040 -0.00130
Zn5 -0.00110 -0.00085 -0.00052
Zn6 0.00114 -0.00127 -0.00053
Zn7 0.00108 0.00071 0.00059
Zn8 0.00216 0.00051 0.00121
Zn9 -0.01173 0.00658 0.02164
Zn10 -0.00640 -0.00663 -0.01597
Zn11 -0.00119 0.00119 0.00034
Zn12 -0.00073 0.00149 -0.00005
Zn13 -0.00867 -0.01136 -0.01852
Zn14 0.00066 -0.00399 -0.00193
Zn15 -0.00106 0.00019 0.00092
Zn16 -0.00243 0.00118 -0.00039
Zn17 -0.01323 0.01462 0.01978
Zn18 0.00385 -0.00215 0.00006
Ba1 0.00005 -0.00009 -0.00004
Ba2 0.00170 -0.00024 0.00117
Ba3 -0.00488 -0.00096 0.00278
Ba4 -0.00161 0.00021 -0.00123
Ba5 -0.00263 0.00048 -0.00246
Ba6 0.00047 -0.00024 0.00019
Au1 0.00177 0.00009 -0.00130
Au2 -0.00104 0.00100 0.00062
Au3 0.00189 0.00043 0.00179
Au4 0.00047 0.00082 -0.00110
Au5 0.00031 0.00220 0.00014
Au6 -0.00010 0.00076 0.00105
Au7 -0.00185 0.00063 0.00109
Au8 0.00031 0.00139 -0.00192
Au9 0.00007 -0.00133 -0.00110
Au10 0.00043 0.00004 -0.00080
Au11 -0.00183 -0.00025 0.00145
Au12 0.00083 -0.00076 -0.00050
Au13 -0.00046 -0.00004 0.00082
Au14 0.00201 -0.00061 -0.00118
Au15 -0.00004 0.00138 0.00119
Au16 0.00154 -0.00156 0.00218
Au17 -0.00050 -0.00073 0.00129
Au18 0.00015 -0.00068 -0.00093
Au19 0.00048 -0.00180 -0.00045
Au20 -0.00216 -0.00021 -0.00119
Au21 -0.00343 0.00949 0.00032
Au22 0.00188 -0.00283 0.00009
Au23 -0.00233 -0.00023 -0.00056
Au24 0.11654 -0.00025 -0.01408
Au25 0.00140 0.00133 0.00219
Au26 -0.00052 -0.00411 -0.00048
Au27 -0.00270 -0.00141 0.00139
Au28 -0.06976 -0.00247 0.00490
Au29 0.00080 -0.00111 -0.00232
Au30 0.00190 0.00044 0.00076

Au24 moved by 0.00060 0.01499 0.00000; energy -490452.227036
Zn1 -0.00181 -0.00044 0.00076
Zn2 0.00055 -0.00126 0.00017
Zn3 0.00166 0.00300 0.00040
Zn4 -0.00211 -0.00056 -0.00119
Zn5 -0.00106 -0.00074 -0.00065
Zn6 0.00101 -0.00124 -0.00062
Zn7 0.00063 0.00049 0.00100
Zn8 0.00215 0.00059 0.00117
Zn9 -0.01368 0.00429 0.02074
Zn10 0.00991 0.00618 0.01275
Zn11 -0.00049 0.00105 0.00135
Zn12 -0.00042 0.00139 -0.00011
Zn13 0.01413 0.00358 0.01311
Zn14 0.00131 0.00240 -0.00059
Zn15 -0.00101 0.00018 0.00075
Zn16 -0.00174 0.00192 -0.00021
Zn17 -0.01571 0.00740 0.01285
Zn18 0.00339 -0.00170 -0.00013
Ba1 0.00000 -0.00013 0.00027
Ba2 0.00171 -0.00025 0.00116
Ba3 0.00389 0.00304 0.00018
Ba4 -0.00195 0.00009 -0.00112
Ba5 -0.00248 0.00067 -0.00235
Ba6 -0.00028 0.00164 -0.00314
Au1 0.00174 0.00021 -0.00144
Au2 -0.00087 0.00103 0.00071
Au3 0.00183 0.00040 0.00167
Au4 0.00019 0.00092 -0.00121
Au5 0.00031 0.00224 0.00034
Au6 -0.00026 0.00072 0.00093
Au7 -0.00195 0.00048 0.00130
Au8 0.00013 0.00146 -0.00188
Au9 0.00010 -0.00147 -0.00115
Au10 0.00051 0.00006 -0.00083
Au11 -0.00176 -0.00009 0.00141
Au12 0.00053 -0.00075 -0.00112
Au13 -0.00041 0.00007 0.00099
Au14 0.00191 -0.00053 -0.00152
Au15 -0.00027 0.00144 0.00091
Au16 -0.00048 -0.00184 0.00046
Au17 0.00053 0.00268 0.00186
Au18 0.00028 -0.00052 -0.00116
Au19 -0.00029 -0.00238 0.00312
Au20 -0.00153 -0.00050 -0.00287
Au21 -0.00403 0.01049 -0.00203
Au22 0.00213 -0.00276 0.00006
Au23 -0.00180 0.00027 0.00083
Au24 -0.00037 -0.04085 -0.04725
Au25 -0.00063 0.00377 0.00034
Au26 -0.00034 -0.00390 -0.00078
Au27 -0.00209 -0.00138 0.00154
Au28 0.00735 -0.00037 -0.00594
Au29 0.00031 -0.00096 -0.00243
Au30 0.00164 0.00051 -0.00141

Au24 moved by -0.00060 -0.01499 0.00000; energy -490452.226993
Zn1 -0.00208 -0.00051 0.00069
Zn2 0.00069 -0.00130 0.00006
Zn3 0.00184 0.00292 0.00038
Zn4 -0.00223 -0.00047 -0.00126
Zn5 -0.00117 -0.00083 -0.00045
Zn6 0.00121 -0.00131 -0.00034
Zn7 0.00159 0.00107 0.00010
Zn8 0.00219 0.00044 0.00128
Zn9 0.01048 -0.01017 -0.02201
Zn10 -0.00632 -0.00527 -0.01459
Zn11 -0.00171 0.00150 -0.00039
Zn12 -0.00082 0.00116 -0.00012
Zn13 -0.00924 -0.00595 -0.01216
Zn14 0.00063 -0.00283 -0.00098
Zn15 -0.00096 0.00021 0.00083
Zn16 -0.00286 0.00042 -0.00038
Zn17 0.00776 -0.00249 -0.01238
Zn18 0.00430 -0.00325 -0.00003
Ba1 0.00000 0.00013 -0.00028
Ba2 0.00172 -0.00027 0.00132
Ba3 0.00113 -0.00381 0.00460
Ba4 -0.00149 0.00045 -0.00136
Ba5 -0.00247 0.00024 -0.00255
Ba6 0.00029 -0.00172 0.00333
Au1 0.00199 0.00022 -0.00141
Au2 -0.00098 0.00102 0.00064
Au3 0.00176 0.00043 0.00174
Au4 0.00041 0.00061 -0.00105
Au5 0.00026 0.00197 0.00008
Au6 -0.00016 0.00082 0.00111
Au7 -0.00187 0.00078 0.00097
Au8 0.00021 0.00156 -0.00209
Au9 0.00013 -0.00131 -0.00127
Au10 0.00055 0.00003 -0.00089
Au11 -0.00197 -0.00034 0.00144
Au12 0.00132 -0.00130 -0.00024
Au13 -0.00064 -0.00014 0.00074
Au14 0.00191 -0.00074 -0.00076
Au15 0.00003 0.00134 0.00151
Au16 0.00014 -0.00122 0.00348
Au17 -0.00114 -0.00428 0.00034
Au18 0.00014 -0.00100 -0.00089
Au19 -0.00028 -0.00184 -0.00345
Au20 -0.00205 -0.00033 -0.00052
Au21 0.00002 -0.00552 0.00200
Au22 0.00212 -0.00268 0.00001
Au23 -0.00171 -0.00109 -0.00202
Au24 0.00441 0.04392 0.04469
Au25 -0.00007 -0.00150 0.00400
Au26 -0.00059 -0.00375 -0.00019
Au27 -0.00213 -0.00145 0.00102
Au28 -0.00656 0.00828 0.00706
Au29 0.00039 -0.00122 -0.00197
Au30 0.00188 0.00038 0.00261

Au24 moved by 0.00011 -0.00001 0.01500; energy -490452.226564
Zn1 -0.00187 -0.00053 0.00046
Zn2 0.00055 -0.00124 0.00010
Zn3 0.00170 0.00284 0.00028
Zn4 -0.00220 -0.00044 -0.00125
Zn5 -0.00117 -0.00081 -0.00048
Zn6 0.00115 -0.00130 -0.00044
Zn7 0.00173 0.00076 0.00005
Zn8 0.00221 0.00044 0.00120
Zn9 -0.02451 0.01273 0.02784
Zn10 0.01637 0.00940 0.01266
Zn11 -0.00187 0.00154 -0.00048
Zn12 -0.00061 0.00087 0.00020
Zn13 0.02200 0.01142 0.02762
Zn14 0.00158 0.00034 -0.00165
Zn15 -0.00099 -0.00015 0.00074
Zn16 -0.00227 0.00099 -0.00046
Zn17 -0.02240 0.01699 0.02658
Zn18 0.00375 -0.00283 -0.00051
Ba1 -0.00004 0.00013 -0.00027
Ba2 0.00175 -0.00032 0.00135
Ba3 0.00181 -0.00137 0.00278
Ba4 -0.00154 0.00096 -0.00045
Ba5 -0.00238 0.00063 -0.00245
Ba6 0.00017 -0.00358 0.00536
Au1 0.00190 0.00013 -0.00143
Au2 -0.00080 0.00107 0.00061
Au3 0.00178 0.00043 0.00182
Au4 0.00027 0.00079 -0.00120
Au5 0.00027 0.00213 0.00014
Au6 -0.00021 0.00076 0.00108
Au7 -0.00191 0.00064 0.00112
Au8 0.00027 0.00148 -0.00172
Au9 0.00013 -0.00131 -0.00111
Au10 0.00054 -0.00002 -0.00069
Au11 -0.00192 -0.00021 0.00149
Au12 0.00071 -0.00173 -0.00022
Au13 -0.00067 -0.00010 0.00064
Au14 0.00191 -0.00064 -0.00117
Au15 -0.00014 0.00136 0.00121
Au16 0.00003 -0.00376 0.00116
Au17 -0.00050 -0.00037 0.00134
Au18 0.00011 -0.00070 -0.00070
Au19 0.00033 -0.00584 0.00264
Au20 -0.00199 0.00067 -0.00110
Au21 -0.00356 0.00596 -0.00168
Au22 0.00208 -0.00270 0.00017
Au23 -0.00147 -0.00108 -0.00035
Au24 0.01300 -0.04505 -0.09579
Au25 -0.00005 0.00750 0.00262
Au26 -0.00037 -0.00389 -0.00068
Au27 -0.00221 -0.00115 0.00154
Au28 -0.00219 -0.00248 -0.00833
Au29 0.00018 -0.00093 -0.00080
Au30 0.00158 0.00158 0.00061

Au24 moved by -0.00011 0.00001 -0.01500; energy -490452.226688
Zn1 -0.00201 -0.00042 0.00100
Zn2 0.00069 -0.00133 0.00012
Zn3 0.00180 0.00308 0.00049
Zn4 -0.00214 -0.00060 -0.00120
Zn5 -0.00107 -0.00076 -0.00062
Zn6 0.00106 -0.00126 -0.00051
Zn7 0.00048 0.00080 0.00106
Zn8 0.00213 0.00060 0.00125
Zn9 0.02242 -0.01989 -0.03029
Zn10 -0.01343 -0.00913 -0.01496
Zn11 -0.00031 0.00101 0.00145
Zn12 -0.00062 0.00170 -0.00043
Zn13 -0.01614 -0.01292 -0.02567
Zn14 0.00039 -0.00072 0.00007
Zn15 -0.00097 0.00054 0.00083
Zn16 -0.00234 0.00135 -0.00013
Zn17 0.01354 -0.01115 -0.02513
Zn18 0.00395 -0.00214 0.00034
Ba1 0.00004 -0.00014 0.00027
Ba2 0.00169 -0.00020 0.00112
Ba3 0.00317 0.00052 0.00210
Ba4 -0.00190 -0.00043 -0.00202
Ba5 -0.00257 0.00028 -0.00245
Ba6 -0.00017 0.00340 -0.00514
Au1 0.00182 0.00031 -0.00142
Au2 -0.00105 0.00097 0.00074
Au3 0.00180 0.00041 0.00159
Au4 0.00032 0.00074 -0.00106
Au5 0.00030 0.00209 0.00027
Au6 -0.00022 0.00077 0.00097
Au7 -0.00190 0.00061 0.00115
Au8 0.00006 0.00154 -0.00224
Au9 0.00011 -0.00146 -0.00131
Au10 0.00052 0.00011 -0.00103
Au11 -0.00180 -0.00022 0.00136
Au12 0.00115 -0.00030 -0.00114
Au13 -0.00039 0.00002 0.00108
Au14 0.00191 -0.00061 -0.00111
Au15 -0.00010 0.00142 0.00119
Au16 -0.00036 0.00075 0.00278
Au17 -0.00009 -0.00119 0.00091
Au18 0.00031 -0.00082 -0.00136
Au19 -0.00092 0.00172 -0.00312
Au20 -0.00157 -0.00154 -0.00238
Au21 -0.00072 -0.00048 0.00165
Au22 0.00217 -0.00274 -0.00011
Au23 -0.00204 0.00020 -0.00083
Au24 -0.00941 0.04797 0.09315
Au25 -0.00065 -0.00523 0.00173
Au26 -0.00057 -0.00378 -0.00031
Au27 -0.00200 -0.00168 0.00101
Au28 0.00319 0.01015 0.00915
Au29 0.00053 -0.00124 -0.00351
Au30 0.00194 -0.00067 0.00064

Au25 moved by 0.01500 -0.00006 0.00001; energy -490452.226398
Zn1 -0.00189 -0.00027 0.00082
Zn2 0.00064 -0.00125 0.00014
Zn3 0.00183 0.00297 0.00035
Zn4 -0.00214 -0.00049 -0.00123
Zn5 -0.00115 -0.00077 -0.00058
Zn6 0.00111 -0.00135 -0.00052
Zn7 0.00119 0.00078 0.00062
Zn8 0.00213 0.00048 0.00131
Zn9 -0.00158 -0.00312 -0.00067
Zn10 0.00191 0.00054 -0.00085
Zn11 -0.00109 0.00128 0.00066
Zn12 -0.00069 0.00134 -0.00020
Zn13 0.01251 -0.02445 0.00767
Zn14 0.00695 -0.01246 0.00984
Zn15 -0.00093 0.00025 0.00069
Zn16 -0.00108 0.00240 -0.00639
Zn17 0.00970 0.02505 -0.00679
Zn18 0.00475 -0.00399 0.00481
Ba1 0.00002 -0.00001 0.00007
Ba2 0.00164 -0.00019 0.00122
Ba3 0.00664 -0.00182 0.00024
Ba4 -0.00172 0.00035 -0.00117
Ba5 -0.00255 0.00024 -0.00257
Ba6 -0.00134 0.00039 0.00058
Au1 0.00187 0.00019 -0.00133
Au2 -0.00096 0.00090 0.00066
Au3 0.00183 0.00038 0.00175
Au4 0.00049 0.00073 -0.00109
Au5 0.00035 0.00203 0.00016
Au6 -0.00018 0.00080 0.00101
Au7 -0.00187 0.00061 0.00111
Au8 0.00032 0.00143 -0.00201
Au9 0.00011 -0.00133 -0.00121
Au10 0.00054 0.00005 -0.00087
Au11 -0.00194 -0.00031 0.00140
Au12 0.00089 -0.00098 -0.00057
Au13 -0.00053 -0.00003 0.00085
Au14 0.00193 -0.00064 -0.00118
Au15 -0.00009 0.00149 0.00116
Au16 -0.00001 -0.00138 0.00198
Au17 -0.00058 -0.00064 0.00116
Au18 0.00008 -0.00074 -0.00098
Au19 0.00001 -0.00223 -0.00023
Au20 -0.00168 -0.00042 -0.00164
Au21 0.00521 0.01993 -0.01374
Au22 0.00211 -0.00302 0.00027
Au23 0.08931 -0.00216 -0.00227
Au24 0.00036 0.00122 -0.00097
Au25 -0.13158 -0.00020 0.00909
Au26 -0.00013 -0.00370 -0.00044
Au27 -0.00255 -0.00144 0.00112
Au28 0.00023 0.00424 0.00003
Au29 0.00035 -0.00108 -0.00198
Au30 0.00124 0.00039 0.00071

Au25 moved by -0.01500 0.00006 -0.00001; energy -490452.226296
Zn1 -0.00199 -0.00069 0.00064
Zn2 0.00059 -0.00132 0.00009
Zn3 0.00167 0.00296 0.00044
Zn4 -0.00220 -0.00055 -0.00122
Zn5 -0.00108 -0.00079 -0.00052
Zn6 0.00110 -0.00120 -0.00044
Zn7 0.00103 0.00078 0.00048
Zn8 0.00221 0.00055 0.00114
Zn9 -0.00191 -0.00279 -0.00012
Zn10 0.00195 0.00041 -0.00061
Zn11 -0.00111 0.00127 0.00030
Zn12 -0.00055 0.00122 -0.00002
Zn13 -0.00781 0.02123 -0.00679
Zn14 -0.00511 0.01267 -0.01184
Zn15 -0.00103 0.00014 0.00090
Zn16 -0.00353 -0.00008 0.00605
Zn17 -0.01774 -0.02116 0.00731
Zn18 0.00293 -0.00101 -0.00476
Ba1 -0.00002 0.00000 -0.00006
Ba2 0.00179 -0.00033 0.00125
Ba3 -0.00166 0.00080 0.00441
Ba4 -0.00171 0.00018 -0.00130
Ba5 -0.00240 0.00067 -0.00231
Ba6 0.00134 -0.00035 -0.00055
Au1 0.00185 0.00025 -0.00152
Au2 -0.00090 0.00114 0.00069
Au3 0.00175 0.00045 0.00166
Au4 0.00010 0.00081 -0.00116
Au5 0.00023 0.00220 0.00025
Au6 -0.00024 0.00073 0.00104
Au7 -0.00194 0.00064 0.00116
Au8 0.00000 0.00159 -0.00196
Au9 0.00013 -0.00145 -0.00121
Au10 0.00052 0.00004 -0.00085
Au11 -0.00178 -0.00012 0.00145
Au12 0.00097 -0.00106 -0.00079
Au13 -0.00053 -0.00005 0.00088
Au14 0.00189 -0.00062 -0.00109
Au15 -0.00016 0.00129 0.00126
Au16 -0.00032 -0.00164 0.00199
Au17 -0.00001 -0.00092 0.00111
Au18 0.00034 -0.00078 -0.00107
Au19 -0.00059 -0.00200 -0.00018
Au20 -0.00191 -0.00041 -0.00177
Au21 -0.00939 -0.01386 0.01321
Au22 0.00215 -0.00242 -0.00021
Au23 -0.09334 0.00270 0.00247
Au24 0.00387 0.00167 -0.00155
Au25 0.13171 0.00176 -0.00624
Au26 -0.00081 -0.00398 -0.00053
Au27 -0.00166 -0.00139 0.00145
Au28 0.00070 0.00345 0.00095
Au29 0.00033 -0.00111 -0.00239
Au30 0.00228 0.00046 0.00047

Au25 moved by 0.00060 0.01499 0.00000; energy -490452.226570
Zn1 -0.00193 -0.00043 0.00100
Zn2 0.00067 -0.00135 0.00004
Zn3 0.00176 0.00303 0.00061
Zn4 -0.00206 -0.00048 -0.00119
Zn5 -0.00119 -0.00073 -0.00062
Zn6 0.00116 -0.00122 -0.00052
Zn7 0.00110 0.00077 0.00070
Zn8 0.00216 0.00054 0.00121
Zn9 -0.00131 -0.00284 -0.00119
Zn10 0.00170 0.00024 -0.00106
Zn11 -0.00101 0.00129 0.00063
Zn12 -0.00058 0.00145 0.00004
Zn13 -0.02173 0.02686 -0.00994
Zn14 -0.01201 0.01731 -0.01205
Zn15 -0.00093 0.00035 0.00073
Zn16 0.00012 0.00029 -0.00338
Zn17 0.02006 0.02737 -0.00900
Zn18 0.00219 -0.00329 -0.00164
Ba1 -0.00006 0.00003 0.00003
Ba2 0.00166 -0.00026 0.00112
Ba3 0.00186 -0.00082 0.00260
Ba4 -0.00177 0.00023 -0.00144
Ba5 -0.00249 0.00033 -0.00318
Ba6 0.00072 0.01643 0.00991
Au1 0.00178 0.00025 -0.00134
Au2 -0.00107 0.00093 0.00075
Au3 0.00192 0.00039 0.00179
Au4 0.00044 0.00059 -0.00115
Au5 0.00020 0.00196 0.00015
Au6 -0.00019 0.00063 0.00105
Au7 -0.00191 0.00060 0.00134
Au8 0.00014 0.00175 -0.00190
Au9 0.00015 -0.00133 -0.00124
Au10 0.00049 -0.00006 -0.00094
Au11 -0.00191 -0.00027 0.00142
Au12 0.00102 -0.00101 -0.00047
Au13 -0.00063 -0.00017 0.00094
Au14 0.00200 -0.00050 -0.00121
Au15 -0.00005 0.00136 0.00116
Au16 -0.00008 -0.00142 0.00268
Au17 -0.00065 -0.00062 -0.00159
Au18 0.00012 -0.00081 -0.00107
Au19 -0.00049 -0.00201 0.00003
Au20 -0.00165 -0.00031 -0.00178
Au21 0.01671 0.02489 -0.01727
Au22 0.00191 -0.00252 -0.00014
Au23 -0.00074 -0.00979 0.00640
Au24 0.00180 0.00400 0.00500
Au25 -0.00729 -0.10234 0.03628
Au26 -0.00055 -0.00386 -0.00014
Au27 -0.00212 -0.00128 0.00143
Au28 0.00034 0.00509 -0.00207
Au29 0.00037 -0.00019 -0.00453
Au30 0.00186 0.00098 0.00301

Au25 moved by -0.00060 -0.01499 0.00000; energy -490452.226533
Zn1 -0.00195 -0.00053 0.00046
Zn2 0.00057 -0.00121 0.00019
Zn3 0.00174 0.00289 0.00017
Zn4 -0.00228 -0.00055 -0.00126
Zn5 -0.00104 -0.00083 -0.00048
Zn6 0.00105 -0.00133 -0.00044
Zn7 0.00113 0.00080 0.00039
Zn8 0.00218 0.00049 0.00124
Zn9 -0.00217 -0.00308 0.00040
Zn10 0.00216 0.00071 -0.00039
Zn11 -0.00120 0.00127 0.00032
Zn12 -0.00066 0.00112 -0.00027
Zn13 0.02786 -0.03103 0.01139
Zn14 0.01321 -0.01690 0.00979
Zn15 -0.00104 0.00004 0.00085
Zn16 -0.00470 0.00209 0.00275
Zn17 -0.02931 -0.02405 0.00993
Zn18 0.00549 -0.00165 0.00147
Ba1 0.00006 -0.00003 -0.00002
Ba2 0.00177 -0.00026 0.00136
Ba3 0.00309 -0.00010 0.00224
Ba4 -0.00166 0.00029 -0.00106
Ba5 -0.00246 0.00058 -0.00172
Ba6 -0.00070 -0.01590 -0.00947
Au1 0.00195 0.00017 -0.00151
Au2 -0.00078 0.00111 0.00061
Au3 0.00166 0.00044 0.00162
Au4 0.00016 0.00095 -0.00111
Au5 0.00037 0.00225 0.00027
Au6 -0.00024 0.00090 0.00099
Au7 -0.00191 0.00066 0.00094
Au8 0.00019 0.00126 -0.00207
Au9 0.00009 -0.00144 -0.00118
Au10 0.00057 0.00015 -0.00079
Au11 -0.00181 -0.00015 0.00143
Au12 0.00084 -0.00104 -0.00089
Au13 -0.00043 0.00008 0.00079
Au14 0.00182 -0.00076 -0.00106
Au15 -0.00018 0.00142 0.00127
Au16 -0.00025 -0.00159 0.00130
Au17 0.00005 -0.00094 0.00383
Au18 0.00030 -0.00073 -0.00097
Au19 -0.00009 -0.00221 -0.00044
Au20 -0.00193 -0.00051 -0.00163
Au21 -0.01994 -0.01841 0.01627
Au22 0.00235 -0.00291 0.00020
Au23 -0.00263 0.00870 -0.00754
Au24 0.00242 -0.00128 -0.00775
Au25 0.00618 0.10593 -0.03212
Au26 -0.00039 -0.00381 -0.00083
Au27 -0.00210 -0.00154 0.00114
Au28 0.00061 0.00256 0.00304
Au29 0.00032 -0.00199 0.00018
Au30 0.00167 -0.00013 -0.00181

Au25 moved by 0.00011 -0.00001 0.01500; energy -490452.227092
Zn1 -0.00182 -0.00053 0.00102
Zn2 0.00075 -0.00106 0.00010
Zn3 0.00152 0.00281 0.00069
Zn4 -0.00222 -0.00060 -0.00119
Zn5 -0.00119 -0.00069 -0.00045
Zn6 0.00120 -0.00126 -0.00037
Zn7 0.00109 0.00074 0.00074
Zn8 0.00225 0.00046 0.00120
Zn9 -0.00159 -0.00309 -0.00014
Zn10 0.00177 0.00109 -0.00063
Zn11 -0.00102 0.00126 0.00059
Zn12 -0.00045 0.00113 0.00002
Zn13 0.01059 -0.01599 0.00225
Zn14 0.01083 -0.00998 0.00615
Zn15 -0.00060 -0.00055 0.00066
Zn16 -0.00371 0.00145 0.00649
Zn17 -0.01272 -0.01114 0.00232
Zn18 0.00464 -0.00258 0.00501
Ba1 -0.00002 0.00005 0.00016
Ba2 0.00171 -0.00040 0.00126
Ba3 0.00010 0.00028 0.00416
Ba4 -0.00173 0.00033 -0.00183
Ba5 -0.00250 0.00106 -0.00385
Ba6 0.00078 0.01061 0.00467
Au1 0.00197 0.00020 -0.00153
Au2 -0.00096 0.00115 0.00065
Au3 0.00179 0.00046 0.00198
Au4 0.00021 0.00101 -0.00096
Au5 0.00027 0.00207 -0.00014
Au6 -0.00019 0.00066 0.00113
Au7 -0.00196 0.00068 0.00112
Au8 0.00002 0.00145 -0.00165
Au9 0.00014 -0.00136 -0.00127
Au10 0.00054 -0.00006 -0.00074
Au11 -0.00189 -0.00022 0.00135
Au12 0.00086 -0.00094 -0.00042
Au13 -0.00057 -0.00008 0.00099
Au14 0.00192 -0.00060 -0.00105
Au15 -0.00018 0.00129 0.00111
Au16 -0.00047 -0.00139 0.00156
Au17 -0.00029 -0.00077 0.00411
Au18 0.00016 -0.00082 -0.00095
Au19 -0.00033 -0.00189 0.00020
Au20 -0.00192 -0.00051 -0.00195
Au21 -0.01438 -0.01066 0.00622
Au22 0.00164 -0.00344 0.00000
Au23 -0.00315 0.00823 -0.01038
Au24 0.00208 -0.00037 -0.00081
Au25 0.00639 0.03459 -0.03457
Au26 -0.00069 -0.00463 -0.00106
Au27 -0.00199 -0.00165 0.00266
Au28 0.00100 0.00617 0.00126
Au29 0.00055 -0.00349 0.00314
Au30 0.00175 0.00153 0.00096

Au25 moved by -0.00011 0.00001 -0.01500; energy -490452.227027
Zn1 -0.00207 -0.00041 0.00045
Zn2 0.00049 -0.00151 0.00013
Zn3 0.00199 0.00312 0.00010
Zn4 -0.00212 -0.00044 -0.00126
Zn5 -0.00105 -0.00087 -0.00064
Zn6 0.00102 -0.00129 -0.00059
Zn7 0.00114 0.00083 0.00036
Zn8 0.00208 0.00057 0.00126
Zn9 -0.00189 -0.00282 -0.00065
Zn10 0.00211 -0.00013 -0.00084
Zn11 -0.00120 0.00130 0.00036
Zn12 -0.00080 0.00144 -0.00026
Zn13 -0.00589 0.01347 -0.00178
Zn14 -0.00925 0.01003 -0.00786
Zn15 -0.00137 0.00094 0.00092
Zn16 -0.00121 0.00087 -0.00655
Zn17 0.00493 0.01598 -0.00230
Zn18 0.00330 -0.00242 -0.00478
Ba1 0.00002 -0.00006 -0.00015
Ba2 0.00172 -0.00013 0.00121
Ba3 0.00492 -0.00125 0.00062
Ba4 -0.00171 0.00020 -0.00067
Ba5 -0.00246 -0.00015 -0.00104
Ba6 -0.00076 -0.01031 -0.00461
Au1 0.00176 0.00022 -0.00132
Au2 -0.00089 0.00090 0.00070
Au3 0.00179 0.00038 0.00144
Au4 0.00039 0.00052 -0.00130
Au5 0.00030 0.00215 0.00056
Au6 -0.00023 0.00087 0.00091
Au7 -0.00186 0.00059 0.00114
Au8 0.00031 0.00156 -0.00231
Au9 0.00009 -0.00142 -0.00115
Au10 0.00052 0.00014 -0.00099
Au11 -0.00183 -0.00020 0.00150
Au12 0.00100 -0.00111 -0.00094
Au13 -0.00048 -0.00001 0.00073
Au14 0.00190 -0.00067 -0.00122
Au15 -0.00006 0.00149 0.00132
Au16 0.00015 -0.00162 0.00238
Au17 -0.00031 -0.00083 -0.00183
Au18 0.00027 -0.00072 -0.00110
Au19 -0.00025 -0.00232 -0.00062
Au20 -0.00166 -0.00031 -0.00146
Au21 0.01055 0.01660 -0.00637
Au22 0.00262 -0.00200 0.00005
Au23 -0.00028 -0.00904 0.00898
Au24 0.00215 0.00330 -0.00170
Au25 -0.00725 -0.03324 0.03857
Au26 -0.00025 -0.00306 0.00011
Au27 -0.00224 -0.00118 -0.00005
Au28 -0.00007 0.00147 -0.00028
Au29 0.00016 0.00123 -0.00747
Au30 0.00178 -0.00066 0.00027

Au26 moved by 0.01500 -0.00006 0.00001; energy -490452.226441
Zn1 0.00001 -0.00346 -0.00767
Zn2 0.00058 -0.00110 0.00054
Zn3 0.00310 0.00376 0.00497
Zn4 -0.00218 -0.00057 -0.00122
Zn5 -0.00108 -0.00100 -0.00061
Zn6 0.00120 -0.00105 -0.00079
Zn7 0.00114 0.00076 0.00064
Zn8 0.00209 0.00061 0.00127
Zn9 -0.00172 -0.00289 -0.00036
Zn10 0.00192 0.00053 -0.00095
Zn11 -0.00110 0.00136 0.00048
Zn12 -0.00065 0.00126 -0.00021
Zn13 0.00236 -0.00136 0.00034
Zn14 0.00102 -0.00019 -0.00067
Zn15 0.00460 -0.01418 -0.00181
Zn16 0.00699 -0.01319 -0.01440
Zn17 -0.00364 0.00286 0.00030
Zn18 0.01252 0.01168 0.01377
Ba1 -0.00013 -0.00008 0.00008
Ba2 0.00151 -0.00041 0.00147
Ba3 0.00242 -0.00031 0.00250
Ba4 -0.00171 0.00030 -0.00139
Ba5 -0.00334 0.00125 -0.00278
Ba6 0.00329 -0.00064 0.00036
Au1 0.00191 0.00023 -0.00133
Au2 -0.00057 0.00068 0.00046
Au3 0.00146 0.00041 0.00172
Au4 0.00056 0.00144 -0.00133
Au5 0.00063 0.00228 0.00003
Au6 -0.00016 0.00078 0.00098
Au7 -0.00180 0.00060 0.00106
Au8 0.00042 0.00145 -0.00174
Au9 0.00028 -0.00144 -0.00117
Au10 0.00062 0.00003 -0.00093
Au11 -0.00189 -0.00034 0.00135
Au12 0.00086 -0.00111 -0.00075
Au13 -0.00060 -0.00005 0.00089
Au14 0.00191 -0.00064 -0.00117
Au15 -0.00006 0.00142 0.00128
Au16 -0.00021 -0.00156 0.00199
Au17 -0.00016 -0.00080 0.00112
Au18 0.00027 -0.00077 -0.00099
Au19 -0.00042 -0.00212 -0.00019
Au20 -0.00177 -0.00041 -0.00167
Au21 -0.00202 0.00297 -0.00026
Au22 0.01964 0.02361 0.00659
Au23 -0.00239 -0.00064 -0.00106
Au24 0.00216 0.00154 -0.00118
Au25 -0.00002 0.00100 0.00196
Au26 -0.11682 -0.01749 0.00287
Au27 0.06714 0.00199 -0.00138
Au28 0.00072 0.00361 0.00068
Au29 0.00012 -0.00123 -0.00165
Au30 0.00101 0.00060 -0.00004

Au26 moved by -0.01500 0.00006 -0.00001; energy -490452.226476
Zn1 -0.00391 0.00259 0.00950
Zn2 0.00066 -0.00148 -0.00031
Zn3 0.00041 0.00221 -0.00398
Zn4 -0.00216 -0.00046 -0.00123
Zn5 -0.00116 -0.00057 -0.00048
Zn6 0.00103 -0.00151 -0.00015
Zn7 0.00109 0.00080 0.00045
Zn8 0.00225 0.00042 0.00118
Zn9 -0.00177 -0.00303 -0.00041
Zn10 0.00196 0.00043 -0.00049
Zn11 -0.00111 0.00119 0.00047
Zn12 -0.00059 0.00131 -0.00001
Zn13 0.00224 -0.00099 0.00026
Zn14 0.00094 -0.00020 -0.00091
Zn15 -0.00654 0.01510 0.00353
Zn16 -0.01149 0.01488 0.01327
Zn17 -0.00404 0.00210 -0.00013
Zn18 -0.00498 -0.01731 -0.01450
Ba1 0.00013 0.00008 -0.00007
Ba2 0.00192 -0.00012 0.00101
Ba3 0.00253 -0.00061 0.00240
Ba4 -0.00173 0.00023 -0.00109
Ba5 -0.00161 -0.00040 -0.00208
Ba6 -0.00332 0.00076 -0.00056
Au1 0.00180 0.00021 -0.00152
Au2 -0.00129 0.00136 0.00089
Au3 0.00211 0.00042 0.00169
Au4 0.00002 0.00010 -0.00090
Au5 -0.00006 0.00194 0.00039
Au6 -0.00026 0.00074 0.00107
Au7 -0.00202 0.00066 0.00121
Au8 -0.00008 0.00158 -0.00223
Au9 -0.00004 -0.00134 -0.00125
Au10 0.00044 0.00005 -0.00079
Au11 -0.00182 -0.00010 0.00150
Au12 0.00100 -0.00093 -0.00061
Au13 -0.00047 -0.00003 0.00083
Au14 0.00191 -0.00062 -0.00110
Au15 -0.00017 0.00135 0.00113
Au16 -0.00011 -0.00146 0.00197
Au17 -0.00043 -0.00074 0.00114
Au18 0.00015 -0.00076 -0.00105
Au19 -0.00016 -0.00210 -0.00022
Au20 -0.00181 -0.00043 -0.00174
Au21 -0.00223 0.00247 0.00020
Au22 -0.01499 -0.02782 -0.00616
Au23 -0.00115 -0.00024 -0.00013
Au24 0.00206 0.00128 -0.00138
Au25 -0.00070 0.00119 0.00240
Au26 0.11653 0.01071 -0.00484
Au27 -0.07231 -0.00634 0.00502
Au28 0.00022 0.00407 0.00030
Au29 0.00059 -0.00096 -0.00271
Au30 0.00249 0.00026 0.00124

Au26 moved by 0.00060 0.01499 0.00000; energy -490452.226459
Zn1 -0.00486 -0.00074 0.00407
Zn2 0.00078 -0.00154 0.00055
Zn3 0.00457 0.00252 0.00281
Zn4 -0.00222 -0.00047 -0.00122
Zn5 -0.00118 -0.00093 -0.00067
Zn6 0.00122 -0.00129 -0.00069
Zn7 0.00105 0.00076 0.00055
Zn8 0.00215 0.00053 0.00119
Zn9 -0.00167 -0.00292 -0.00040
Zn10 0.00178 0.00054 -0.00073
Zn11 -0.00100 0.00135 0.00042
Zn12 -0.00050 0.00124 -0.00012
Zn13 0.00208 -0.00172 0.00034
Zn14 0.00079 -0.00012 -0.00094
Zn15 -0.02027 0.02551 0.00476
Zn16 -0.01570 0.01786 0.01429
Zn17 -0.00379 0.00225 0.00027
Zn18 0.01776 0.01667 0.01536
Ba1 -0.00004 -0.00011 -0.00023
Ba2 0.00175 -0.00023 0.00198
Ba3 0.00258 -0.00052 0.00273
Ba4 -0.00172 0.00048 -0.00115
Ba5 -0.00263 0.01402 -0.01190
Ba6 0.00106 0.00004 0.00010
Au1 0.00191 0.00010 -0.00145
Au2 -0.00114 0.00120 0.00081
Au3 0.00168 0.00066 0.00120
Au4 0.00023 0.00268 -0.00300
Au5 0.00054 0.00225 -0.00058
Au6 -0.00023 0.00063 0.00098
Au7 -0.00189 0.00067 0.00110
Au8 0.00006 0.00163 -0.00083
Au9 0.00014 -0.00125 -0.00139
Au10 0.00057 0.00028 -0.00063
Au11 -0.00187 -0.00022 0.00149
Au12 0.00074 -0.00111 -0.00059
Au13 -0.00057 -0.00003 0.00067
Au14 0.00194 -0.00065 -0.00109
Au15 -0.00009 0.00129 0.00108
Au16 -0.00026 -0.00172 0.00199
Au17 -0.00027 -0.00079 0.00095
Au18 0.00026 -0.00081 -0.00097
Au19 -0.00039 -0.00222 -0.00007
Au20 -0.00180 -0.00038 -0.00185
Au21 -0.00189 0.00264 -0.00040
Au22 0.03102 0.02645 0.00955
Au23 -0.00181 -0.00023 0.00272
Au24 0.00238 0.00133 -0.00133
Au25 -0.00019 0.00106 0.00139
Au26 -0.01990 -0.11098 -0.03526
Au27 0.00619 -0.00568 -0.00518
Au28 0.00025 0.00426 0.00042
Au29 0.00075 0.00015 0.00017
Au30 0.00165 0.00557 -0.00125

Au26 moved by -0.00060 -0.01499 0.00000; energy -490452.226605
Zn1 0.00098 -0.00029 -0.00261
Zn2 0.00046 -0.00104 -0.00032
Zn3 -0.00107 0.00335 -0.00200
Zn4 -0.00212 -0.00057 -0.00123
Zn5 -0.00105 -0.00064 -0.00043
Zn6 0.00099 -0.00127 -0.00026
Zn7 0.00118 0.00081 0.00054
Zn8 0.00219 0.00050 0.00126
Zn9 -0.00183 -0.00300 -0.00037
Zn10 0.00210 0.00041 -0.00072
Zn11 -0.00121 0.00120 0.00053
Zn12 -0.00074 0.00133 -0.00010
Zn13 0.00250 -0.00061 0.00026
Zn14 0.00118 -0.00027 -0.00064
Zn15 0.01712 -0.02321 -0.00260
Zn16 0.01188 -0.01622 -0.01568
Zn17 -0.00388 0.00271 -0.00009
Zn18 -0.01092 -0.02251 -0.01646
Ba1 0.00004 0.00011 0.00023
Ba2 0.00169 -0.00029 0.00052
Ba3 0.00237 -0.00039 0.00217
Ba4 -0.00171 0.00004 -0.00132
Ba5 -0.00229 -0.01362 0.00742
Ba6 -0.00104 -0.00003 -0.00015
Au1 0.00181 0.00034 -0.00140
Au2 -0.00073 0.00084 0.00054
Au3 0.00190 0.00017 0.00223
Au4 0.00037 -0.00112 0.00077
Au5 0.00003 0.00196 0.00101
Au6 -0.00019 0.00091 0.00107
Au7 -0.00193 0.00058 0.00117
Au8 0.00028 0.00139 -0.00312
Au9 0.00011 -0.00152 -0.00102
Au10 0.00049 -0.00019 -0.00109
Au11 -0.00185 -0.00022 0.00136
Au12 0.00111 -0.00093 -0.00076
Au13 -0.00049 -0.00005 0.00106
Au14 0.00188 -0.00060 -0.00118
Au15 -0.00015 0.00149 0.00133
Au16 -0.00007 -0.00130 0.00197
Au17 -0.00033 -0.00075 0.00131
Au18 0.00017 -0.00072 -0.00107
Au19 -0.00019 -0.00200 -0.00034
Au20 -0.00178 -0.00045 -0.00156
Au21 -0.00237 0.00279 0.00034
Au22 -0.02503 -0.03002 -0.00875
Au23 -0.00172 -0.00065 -0.00396
Au24 0.00184 0.00149 -0.00123
Au25 -0.00051 0.00113 0.00299
Au26 0.01850 0.10150 0.03429
Au27 -0.01049 0.00308 0.00779
Au28 0.00069 0.00341 0.00057
Au29 -0.00003 -0.00234 -0.00457
Au30 0.00187 -0.00472 0.00235

Au26 moved by 0.00011 -0.00001 0.01500; energy -490452.226964
Zn1 -0.00746 0.00084 0.01521
Zn2 0.00049 -0.00067 -0.00008
Zn3 0.00282 0.00220 0.00553
Zn4 -0.00221 -0.00052 -0.00118
Zn5 -0.00120 -0.00084 -0.00022
Zn6 0.00125 -0.00127 -0.00006
Zn7 0.00121 0.00086 0.00055
Zn8 0.00224 0.00049 0.00122
Zn9 -0.00180 -0.00306 -0.00041
Zn10 0.00206 0.00039 -0.00073
Zn11 -0.00117 0.00128 0.00045
Zn12 -0.00057 0.00139 -0.00005
Zn13 0.00187 -0.00174 0.00052
Zn14 0.00090 -0.00014 -0.00079
Zn15 -0.00605 0.01099 0.00256
Zn16 -0.01535 0.01465 0.00997
Zn17 -0.00351 0.00212 0.00026
Zn18 0.01542 0.01076 0.00946
Ba1 -0.00002 0.00009 -0.00026
Ba2 0.00169 -0.00060 0.00030
Ba3 0.00241 -0.00054 0.00189
Ba4 -0.00169 0.00025 -0.00100
Ba5 -0.00251 -0.00981 0.00243
Ba6 0.00068 0.00000 0.00067
Au1 0.00189 0.00012 -0.00141
Au2 -0.00096 0.00144 0.00086
Au3 0.00158 0.00102 0.00339
Au4 0.00081 0.00062 0.00033
Au5 0.00025 0.00277 0.00029
Au6 -0.00014 0.00074 0.00102
Au7 -0.00196 0.00059 0.00138
Au8 0.00026 0.00241 0.00126
Au9 0.00026 -0.00136 -0.00106
Au10 0.00058 -0.00008 -0.00074
Au11 -0.00195 -0.00018 0.00134
Au12 0.00089 -0.00091 -0.00078
Au13 -0.00054 -0.00008 0.00081
Au14 0.00189 -0.00059 -0.00106
Au15 -0.00010 0.00144 0.00139
Au16 -0.00016 -0.00146 0.00200
Au17 -0.00035 -0.00054 0.00117
Au18 0.00018 -0.00075 -0.00103
Au19 -0.00027 -0.00222 -0.00031
Au20 -0.00182 -0.00043 -0.00169
Au21 -0.00215 0.00251 0.00026
Au22 0.01310 0.01250 -0.00043
Au23 -0.00187 -0.00091 0.00362
Au24 0.00210 0.00111 -0.00147
Au25 -0.00030 0.00143 0.00157
Au26 0.00255 -0.03827 -0.04929
Au27 -0.00542 -0.00775 -0.00755
Au28 0.00066 0.00375 0.00094
Au29 -0.00012 -0.00362 -0.00142
Au30 0.00162 -0.00040 0.00040

Au26 moved by -0.00011 0.00001 -0.01500; energy -490452.226977
Zn1 0.00295 -0.00161 -0.01266
Zn2 0.00075 -0.00189 0.00030
Zn3 0.00088 0.00374 -0.00442
Zn4 -0.00214 -0.00051 -0.00126
Zn5 -0.00104 -0.00073 -0.00086
Zn6 0.00097 -0.00128 -0.00088
Zn7 0.00102 0.00071 0.00054
Zn8 0.00210 0.00055 0.00123
Zn9 -0.00169 -0.00286 -0.00037
Zn10 0.00181 0.00056 -0.00073
Zn11 -0.00103 0.00127 0.00050
Zn12 -0.00067 0.00118 -0.00017
Zn13 0.00272 -0.00060 0.00006
Zn14 0.00106 -0.00027 -0.00079
Zn15 0.00408 -0.01052 -0.00107
Zn16 0.01133 -0.01297 -0.01083
Zn17 -0.00417 0.00284 -0.00010
Zn18 -0.00828 -0.01638 -0.00991
Ba1 0.00002 -0.00009 0.00025
Ba2 0.00175 0.00008 0.00219
Ba3 0.00254 -0.00038 0.00301
Ba4 -0.00174 0.00028 -0.00148
Ba5 -0.00243 0.01041 -0.00723
Ba6 -0.00071 0.00004 -0.00077
Au1 0.00184 0.00031 -0.00145
Au2 -0.00089 0.00062 0.00050
Au3 0.00201 -0.00019 0.00008
Au4 -0.00021 0.00092 -0.00256
Au5 0.00031 0.00146 0.00017
Au6 -0.00029 0.00079 0.00103
Au7 -0.00186 0.00067 0.00090
Au8 0.00007 0.00065 -0.00517
Au9 -0.00002 -0.00141 -0.00136
Au10 0.00048 0.00017 -0.00099
Au11 -0.00177 -0.00024 0.00151
Au12 0.00095 -0.00114 -0.00058
Au13 -0.00052 0.00000 0.00092
Au14 0.00193 -0.00067 -0.00121
Au15 -0.00013 0.00134 0.00103
Au16 -0.00017 -0.00156 0.00197
Au17 -0.00025 -0.00100 0.00109
Au18 0.00025 -0.00078 -0.00101
Au19 -0.00030 -0.00199 -0.00011
Au20 -0.00177 -0.00040 -0.00172
Au21 -0.00211 0.00292 -0.00033
Au22 -0.00880 -0.01782 0.00031
Au23 -0.00165 0.00008 -0.00482
Au24 0.00212 0.00170 -0.00110
Au25 -0.00040 0.00074 0.00275
Au26 -0.00318 0.03175 0.04776
Au27 0.00127 0.00488 0.00993
Au28 0.00028 0.00392 0.00004
Au29 0.00083 0.00146 -0.00296
Au30 0.00189 0.00125 0.00081
```

The force constants are Φ(iα, jβ) = −ΔF(jβ)/Δu(iα), with the forces at rest taken off. In the first cell the force on Zn1 changes by -0.07683 eV/Å along its shift, so its spring that way is 0.07683/0.015 = 5.122 eV/Å² from this one sense. The two senses are averaged, and symmetry supplies the other atoms.

An exact Φ is symmetric, and each row sums to zero over the atoms, since moving the whole crystal costs nothing. The raw one is asymmetric by 0.00014 eV/Å² in root mean square and 0.0018 at most, and its sums miss zero by up to 4.1e-05. Both faults were taken out. That repair, weighted by the masses and applied to a mode's eigenvector, measures the mode's noise, which is taken as no less than the root-mean-square asymmetry divided by the mode's mean mass, weighted by the squared displacements. For the lowest mode its size is 3.03e-06 eV/Å²/amu, which is worth 521.47 × √3.03e-06 = 0.9 cm⁻¹. A mode whose frequency is under its own noise can't be told from zero.

Each site's own block of Φ gives the springs that hold it when all other atoms stand still, and the frequencies at which it would rattle alone:

| Site | Atoms | Principal springs (eV/Å²) | Lone frequencies (cm⁻¹) |
| --- | --- | --- | --- |
| Zn1 | 2 | 3.58 5.11 6.16 | 122 146 160 |
| Zn2 | 2 | 3.24 5.87 6.53 | 116 156 165 |
| Zn3 | 2 | 2.61 6.71 8.96 | 104 167 193 |
| Zn4 | 2 | 2.89 5.60 7.29 | 110 153 174 |
| Zn5 | 2 | 2.50 7.38 8.39 | 102 175 187 |
| Zn6 | 2 | 3.26 5.39 6.21 | 116 150 161 |
| Zn13 | 2 | 2.79 6.46 8.32 | 108 164 186 |
| Zn14 | 2 | 3.25 5.55 6.43 | 116 152 164 |
| Zn17 | 2 | 2.83 6.50 7.92 | 108 164 182 |
| Ba1 | 1 | 3.66 4.56 6.48 | 85 95 113 |
| Ba2 | 2 | 2.91 4.88 5.36 | 76 98 103 |
| Ba3 | 2 | 1.94 4.25 5.34 | 62 92 103 |
| Ba6 | 1 | 1.53 3.57 5.97 | 55 84 109 |
| Au1 | 2 | 3.21 7.08 7.99 | 67 99 105 |
| Au2 | 2 | 3.21 8.52 9.13 | 67 108 112 |
| Au3 | 2 | 1.33 6.41 7.83 | 43 94 104 |
| Au4 | 2 | 1.93 7.63 9.32 | 52 103 113 |
| Au5 | 2 | 1.99 6.28 7.84 | 52 93 104 |
| Au6 | 2 | 1.65 5.15 6.93 | 48 84 98 |
| Au7 | 2 | 1.50 5.08 8.16 | 46 84 106 |
| Au8 | 2 | 1.25 6.89 8.19 | 42 97 106 |
| Au9 | 2 | 1.23 6.41 7.50 | 41 94 102 |
| Au10 | 2 | 1.74 6.81 8.94 | 49 97 111 |
| Au21 | 2 | 3.10 8.02 9.13 | 65 105 112 |
| Au23 | 2 | 1.66 8.02 9.63 | 48 105 115 |
| Au24 | 2 | 1.00 7.06 8.68 | 37 99 109 |
| Au25 | 2 | 1.48 7.80 8.89 | 45 104 111 |
| Au26 | 2 | 2.06 7.23 8.78 | 53 100 110 |

### The modes

Dividing Φ by the square roots of the two masses gives the dynamical matrix, whose eigenvalues are the squared frequencies. Three are the crystal's rigid translations, which leaves 159 optical modes. The matrix was first split by the point group's representations, so that each mode has a label however close two frequencies lie. By symmetry the optical modes are 78Ag, allowed in Raman spectra alone; 81Au, allowed in infrared spectra alone.

For the highest mode the eigenvalue is 0.1825 eV/Å²/amu, and 521.47 × √0.1825 = 222.8 cm⁻¹. The number of atoms that take part is the inverse of the sum of the squares of their shares of the kinetic energy.

| Mode | cm⁻¹ | THz | Symmetry | Allowed in | Atoms taking part | Kinetic energy and motion |
| --- | --- | --- | --- | --- | --- | --- |
| 1 | 18.3 | 0.55 | Au | infrared | 22.6 | Au 76% |
| 2 | 19.2 | 0.58 | Ag | Raman | 32.9 | Au 74% |
| 3 | 20.5 | 0.61 | Au | infrared | 20.8 | Au 82% |
| 4 | 22.4 | 0.67 | Ag | Raman | 23.5 | Au 82% |
| 5 | 24.7 | 0.74 | Au | infrared | 12.3 | Au 87% |
| 6 | 28.8 | 0.86 | Au | infrared | 20.4 | Au 87% |
| 7 | 30.4 | 0.91 | Ag | Raman | 12.8 | Au 91% |
| 8 | 31.2 | 0.93 | Au | infrared | 11.3 | Au 92% |
| 9 | 31.5 | 0.94 | Ag | Raman | 7.7 | Au 90% |
| 10 | 32.3 | 0.97 | Ag | Raman | 7.5 | Au 96% |
| 11 | 32.9 | 0.99 | Au | infrared | 13.0 | Au 69%, Ba 22% |
| 12 | 33.2 | 0.99 | Au | infrared | 22.9 | Au 85% |
| 13 | 35.3 | 1.06 | Au | infrared | 13.1 | Au 88% |
| 14 | 35.5 | 1.06 | Ag | Raman | 20.3 | Au 90% |
| 15 | 36.2 | 1.09 | Ag | Raman | 22.8 | Au 79% |
| 16 | 36.8 | 1.10 | Au | infrared | 16.6 | Au 92% |
| 17 | 38.3 | 1.15 | Ag | Raman | 24.2 | Au 88% |
| 18 | 39.1 | 1.17 | Au | infrared | 27.5 | Au 85% |
| 19 | 40.0 | 1.20 | Au | infrared | 23.0 | Au 89% |
| 20 | 40.9 | 1.23 | Au | infrared | 16.7 | Au 90% |
| 21 | 41.0 | 1.23 | Ag | Raman | 22.2 | Au 91% |
| 22 | 42.1 | 1.26 | Ag | Raman | 8.7 | Au 92% |
| 23 | 43.2 | 1.29 | Ag | Raman | 19.9 | Au 85% |
| 24 | 44.1 | 1.32 | Ag | Raman | 20.1 | Au 90% |
| 25 | 45.0 | 1.35 | Au | infrared | 18.4 | Au 85% |
| 26 | 45.5 | 1.37 | Ag | Raman | 16.4 | Au 94% |
| 27 | 46.0 | 1.38 | Au | infrared | 21.0 | Au 90% |
| 28 | 46.2 | 1.39 | Ag | Raman | 12.5 | Au 88% |
| 29 | 46.4 | 1.39 | Au | infrared | 25.4 | Au 79%, Ba 15% |
| 30 | 47.7 | 1.43 | Ag | Raman | 21.6 | Au 93% |
| 31 | 47.8 | 1.43 | Au | infrared | 13.5 | Au 90% |
| 32 | 48.3 | 1.45 | Ag | Raman | 22.0 | Au 91% |
| 33 | 49.4 | 1.48 | Au | infrared | 26.0 | Au 87% |
| 34 | 49.7 | 1.49 | Ag | Raman | 20.1 | Au 94% |
| 35 | 50.2 | 1.50 | Ag | Raman | 15.7 | Au 92% |
| 36 | 50.4 | 1.51 | Au | infrared | 19.3 | Au 90% |
| 37 | 51.7 | 1.55 | Ag | Raman | 25.6 | Au 87% |
| 38 | 52.1 | 1.56 | Ag | Raman | 23.3 | Au 87% |
| 39 | 53.4 | 1.60 | Ag | Raman | 21.3 | Au 83% |
| 40 | 54.0 | 1.62 | Au | infrared | 19.7 | Au 92% |
| 41 | 54.4 | 1.63 | Au | infrared | 33.0 | Au 74% |
| 42 | 55.1 | 1.65 | Au | infrared | 25.6 | Au 78% |
| 43 | 55.1 | 1.65 | Ag | Raman | 15.9 | Au 89% |
| 44 | 55.4 | 1.66 | Ag | Raman | 25.4 | Au 91% |
| 45 | 56.9 | 1.71 | Au | infrared | 24.5 | Au 75% |
| 46 | 57.8 | 1.73 | Ag | Raman | 31.4 | Au 86% |
| 47 | 58.7 | 1.76 | Au | infrared | 21.9 | Au 71%, Ba 16% |
| 48 | 60.0 | 1.80 | Ag | Raman | 24.2 | Au 82% |
| 49 | 60.6 | 1.82 | Au | infrared | 24.5 | Au 80% |
| 50 | 62.8 | 1.88 | Au | infrared | 9.1 | Ba 50%, Au 43% |
| 51 | 63.6 | 1.91 | Ag | Raman | 16.6 | Au 79% |
| 52 | 65.4 | 1.96 | Ag | Raman | 16.9 | Au 67%, Ba 27% |
| 53 | 66.5 | 1.99 | Au | infrared | 25.3 | Au 68%, Zn 16%, Ba 15% |
| 54 | 67.3 | 2.02 | Ag | Raman | 30.3 | Au 82% |
| 55 | 71.2 | 2.14 | Au | infrared | 14.5 | Au 42%, Ba 32%, Zn 26% |
| 56 | 72.3 | 2.17 | Ag | Raman | 34.4 | Au 70%, Zn 26% |
| 57 | 72.8 | 2.18 | Au | infrared | 26.9 | Au 53%, Ba 27%, Zn 20% |
| 58 | 74.2 | 2.22 | Ag | Raman | 14.9 | Au 57%, Zn 27%, Ba 16% |
| 59 | 74.6 | 2.24 | Au | infrared | 24.9 | Au 51%, Zn 29%, Ba 19% |
| 60 | 76.7 | 2.30 | Ag | Raman | 21.2 | Au 53%, Ba 24%, Zn 23% |
| 61 | 77.2 | 2.32 | Ag | Raman | 25.1 | Au 66%, Zn 21% |
| 62 | 77.7 | 2.33 | Ag | Raman | 25.3 | Au 55%, Zn 25%, Ba 21% |
| 63 | 78.8 | 2.36 | Au | infrared | 12.9 | Ba 42%, Au 36%, Zn 22% |
| 64 | 79.6 | 2.39 | Au | infrared | 26.9 | Au 47%, Zn 27%, Ba 26% |
| 65 | 81.8 | 2.45 | Au | infrared | 18.6 | Au 45%, Zn 29%, Ba 26% |
| 66 | 82.3 | 2.47 | Ag | Raman | 33.5 | Au 54%, Zn 38% |
| 67 | 83.0 | 2.49 | Ag | Raman | 31.3 | Au 63%, Zn 29% |
| 68 | 83.7 | 2.51 | Au | infrared | 24.8 | Au 53%, Ba 25%, Zn 21% |
| 69 | 84.6 | 2.54 | Au | infrared | 29.6 | Au 57%, Zn 24%, Ba 19% |
| 70 | 84.7 | 2.54 | Ag | Raman | 15.4 | Zn 56%, Au 32% |
| 71 | 84.8 | 2.54 | Au | infrared | 15.7 | Zn 51%, Au 28%, Ba 21% |
| 72 | 86.3 | 2.59 | Ag | Raman | 20.1 | Au 42%, Zn 40%, Ba 18% |
| 73 | 86.9 | 2.60 | Au | infrared | 21.5 | Au 48%, Ba 30%, Zn 22% |
| 74 | 87.6 | 2.63 | Ag | Raman | 27.5 | Au 62%, Zn 25% |
| 75 | 87.6 | 2.63 | Au | infrared | 13.7 | Ba 41%, Au 38%, Zn 21% |
| 76 | 88.8 | 2.66 | Au | infrared | 24.5 | Au 49%, Zn 31%, Ba 20% |
| 77 | 89.9 | 2.70 | Ag | Raman | 24.4 | Au 44%, Zn 39%, Ba 17% |
| 78 | 90.0 | 2.70 | Au | infrared | 24.3 | Au 54%, Zn 28%, Ba 18% |
| 79 | 90.7 | 2.72 | Ag | Raman | 13.8 | Au 43%, Ba 37%, Zn 20% |
| 80 | 92.2 | 2.76 | Au | infrared | 16.9 | Ba 39%, Au 34%, Zn 27% |
| 81 | 92.6 | 2.78 | Au | infrared | 29.0 | Au 51%, Zn 25%, Ba 24% |
| 82 | 93.2 | 2.79 | Ag | Raman | 23.7 | Au 51%, Zn 36% |
| 83 | 94.5 | 2.83 | Au | infrared | 27.0 | Au 66%, Ba 21% |
| 84 | 95.0 | 2.85 | Ag | Raman | 28.8 | Au 70%, Zn 22% |
| 85 | 95.4 | 2.86 | Au | infrared | 25.9 | Au 57%, Ba 32% |
| 86 | 95.6 | 2.87 | Ag | Raman | 17.5 | Au 63%, Ba 21%, Zn 16% |
| 87 | 95.6 | 2.87 | Au | infrared | 30.2 | Au 74% |
| 88 | 98.5 | 2.95 | Ag | Raman | 15.5 | Au 55%, Ba 28%, Zn 17% |
| 89 | 98.6 | 2.96 | Au | infrared | 13.9 | Au 44%, Ba 43% |
| 90 | 99.0 | 2.97 | Ag | Raman | 18.3 | Au 55%, Ba 31% |
| 91 | 100.2 | 3.00 | Au | infrared | 25.3 | Au 57%, Ba 25%, Zn 18% |
| 92 | 100.8 | 3.02 | Ag | Raman | 27.8 | Au 54%, Zn 26%, Ba 20% |
| 93 | 102.0 | 3.06 | Au | infrared | 13.2 | Ba 46%, Au 39%, Zn 15% |
| 94 | 103.2 | 3.09 | Ag | Raman | 20.2 | Au 43%, Zn 29%, Ba 27% |
| 95 | 104.4 | 3.13 | Au | infrared | 27.3 | Au 55%, Ba 27%, Zn 18% |
| 96 | 107.2 | 3.22 | Au | infrared | 18.5 | Ba 44%, Au 37%, Zn 18% |
| 97 | 107.8 | 3.23 | Au | infrared | 23.2 | Au 60%, Zn 21%, Ba 19% |
| 98 | 108.6 | 3.26 | Ag | Raman | 28.7 | Au 60%, Zn 36% |
| 99 | 110.6 | 3.32 | Au | infrared | 14.6 | Au 63%, Zn 21%, Ba 16% |
| 100 | 112.4 | 3.37 | Ag | Raman | 35.1 | Au 58%, Zn 36% |
| 101 | 113.1 | 3.39 | Ag | Raman | 28.0 | Au 82%, Zn 16% |
| 102 | 116.2 | 3.48 | Ag | Raman | 20.6 | Au 44%, Zn 31%, Ba 24% |
| 103 | 116.4 | 3.49 | Au | infrared | 28.1 | Au 71%, Zn 18% |
| 104 | 119.3 | 3.58 | Ag | Raman | 25.2 | Zn 51%, Au 47% |
| 105 | 121.0 | 3.63 | Au | infrared | 18.6 | Au 57%, Zn 22%, Ba 21% |
| 106 | 122.5 | 3.67 | Au | infrared | 14.9 | Au 73%, Zn 20% |
| 107 | 123.3 | 3.70 | Au | infrared | 20.3 | Au 58%, Ba 22%, Zn 20% |
| 108 | 124.6 | 3.74 | Ag | Raman | 21.7 | Zn 47%, Au 44% |
| 109 | 125.2 | 3.75 | Ag | Raman | 11.8 | Zn 53%, Au 40% |
| 110 | 126.3 | 3.79 | Ag | Raman | 26.4 | Au 58%, Zn 35% |
| 111 | 127.5 | 3.82 | Au | infrared | 28.3 | Au 56%, Zn 32% |
| 112 | 128.7 | 3.86 | Ag | Raman | 17.1 | Au 46%, Zn 46% |
| 113 | 129.2 | 3.87 | Au | infrared | 22.2 | Au 44%, Zn 43% |
| 114 | 130.5 | 3.91 | Ag | Raman | 28.2 | Zn 47%, Au 47% |
| 115 | 131.9 | 3.95 | Au | infrared | 18.7 | Zn 58%, Ba 23%, Au 20% |
| 116 | 132.5 | 3.97 | Ag | Raman | 26.4 | Zn 54%, Au 43% |
| 117 | 133.1 | 3.99 | Au | infrared | 12.1 | Zn 52%, Ba 25%, Au 23% |
| 118 | 138.4 | 4.15 | Au | infrared | 18.5 | Zn 64%, Au 20%, Ba 16% |
| 119 | 140.0 | 4.20 | Ag | Raman | 12.9 | Zn 65%, Au 21% |
| 120 | 140.7 | 4.22 | Au | infrared | 17.9 | Zn 66%, Au 19%, Ba 15% |
| 121 | 141.4 | 4.24 | Ag | Raman | 12.9 | Zn 66%, Au 26% |
| 122 | 141.8 | 4.25 | Au | infrared | 15.6 | Au 63%, Zn 33% |
| 123 | 144.0 | 4.32 | Au | infrared | 23.9 | Zn 59%, Au 33% |
| 124 | 144.7 | 4.34 | Ag | Raman | 13.3 | Zn 64%, Au 35% |
| 125 | 145.4 | 4.36 | Ag | Raman | 15.5 | Zn 57%, Au 40% |
| 126 | 145.5 | 4.36 | Au | infrared | 14.9 | Zn 61%, Au 32% |
| 127 | 147.4 | 4.42 | Au | infrared | 15.6 | Zn 55%, Au 40% |
| 128 | 151.2 | 4.53 | Ag | Raman | 13.6 | Zn 69%, Au 31% |
| 129 | 160.6 | 4.81 | Au | infrared | 9.1 | Zn 84%, Au 15% |
| 130 | 161.2 | 4.83 | Ag | Raman | 8.0 | Zn 80%, Au 20% |
| 131 | 162.4 | 4.87 | Au | infrared | 13.0 | Zn 78%, Au 21% |
| 132 | 164.3 | 4.93 | Au | infrared | 8.7 | Zn 74%, Au 26% |
| 133 | 165.4 | 4.96 | Ag | Raman | 14.0 | Zn 71%, Au 28% |
| 134 | 167.0 | 5.01 | Au | infrared | 5.3 | Zn 89% |
| 135 | 170.2 | 5.10 | Au | infrared | 4.2 | Zn 74%, Au 26% |
| 136 | 173.7 | 5.21 | Au | infrared | 14.1 | Zn 86% |
| 137 | 174.2 | 5.22 | Ag | Raman | 11.0 | Zn 77%, Au 23% |
| 138 | 175.2 | 5.25 | Ag | Raman | 14.7 | Zn 75%, Au 24% |
| 139 | 180.4 | 5.41 | Ag | Raman | 11.7 | Zn 85% |
| 140 | 180.6 | 5.42 | Au | infrared | 12.5 | Zn 85% |
| 141 | 182.7 | 5.48 | Ag | Raman | 9.4 | Zn 79%, Au 21% |
| 142 | 184.2 | 5.52 | Au | infrared | 9.5 | Zn 76%, Au 24% |
| 143 | 186.1 | 5.58 | Ag | Raman | 13.0 | Zn 67%, Au 33% |
| 144 | 187.4 | 5.62 | Au | infrared | 5.3 | Zn 80%, Au 19% |
| 145 | 188.5 | 5.65 | Ag | Raman | 10.6 | Zn 73%, Au 27% |
| 146 | 189.1 | 5.67 | Ag | Raman | 10.9 | Zn 82%, Au 18% |
| 147 | 189.2 | 5.67 | Au | infrared | 14.6 | Zn 73%, Au 27% |
| 148 | 191.1 | 5.73 | Au | infrared | 13.9 | Zn 73%, Au 27% |
| 149 | 193.9 | 5.81 | Au | infrared | 7.3 | Zn 80%, Au 20% |
| 150 | 194.2 | 5.82 | Ag | Raman | 8.0 | Zn 77%, Au 23% |
| 151 | 199.2 | 5.97 | Au | infrared | 7.9 | Zn 79%, Au 21% |
| 152 | 199.7 | 5.99 | Ag | Raman | 10.8 | Zn 77%, Au 23% |
| 153 | 205.5 | 6.16 | Ag | Raman | 6.3 | Zn 85% |
| 154 | 211.1 | 6.33 | Au | infrared | 5.7 | Zn 88% |
| 155 | 211.4 | 6.34 | Ag | Raman | 6.1 | Zn 86% |
| 156 | 215.7 | 6.47 | Au | infrared | 11.3 | Zn 85% |
| 157 | 216.3 | 6.48 | Ag | Raman | 8.4 | Zn 86% |
| 158 | 219.7 | 6.59 | Au | infrared | 10.5 | Zn 83%, Au 17% |
| 159 | 222.8 | 6.68 | Ag | Raman | 7.8 | Zn 84%, Au 16% |

The eigenvectors of the lowest and highest modes follow, weighted by mass and of unit length, with one partner of any degenerate set:

| Atom | 18 cm⁻¹ (Au) | 19 cm⁻¹ (Ag) | 20 cm⁻¹ (Au) | 220 cm⁻¹ (Au) | 223 cm⁻¹ (Ag) |
| --- | --- | --- | --- | --- | --- |
| Zn1 | -0.001 -0.007 -0.001 | 0.115 -0.017 0.000 | 0.009 -0.035 0.008 | 0.173 0.050 0.057 | 0.110 0.025 0.040 |
| Zn2 | -0.016 -0.006 -0.025 | 0.121 -0.016 -0.006 | 0.021 0.014 -0.023 | -0.028 0.018 0.000 | -0.015 0.010 0.000 |
| Zn3 | -0.003 -0.004 -0.035 | 0.122 -0.009 0.019 | 0.008 -0.044 -0.001 | -0.267 0.118 0.216 | -0.171 0.065 0.151 |
| Zn4 | -0.092 -0.013 -0.006 | 0.075 0.002 0.025 | -0.023 0.068 0.015 | 0.002 -0.001 0.001 | 0.001 -0.001 0.000 |
| Zn5 | -0.085 -0.009 0.005 | 0.062 -0.029 0.015 | -0.042 0.013 0.019 | 0.077 -0.035 0.051 | 0.039 -0.015 0.026 |
| Zn6 | -0.079 -0.010 -0.017 | 0.072 -0.015 0.001 | -0.041 0.033 0.014 | -0.058 -0.024 0.013 | -0.030 -0.011 0.007 |
| Zn7 | -0.085 -0.009 0.005 | -0.062 0.029 -0.015 | -0.042 0.013 0.019 | 0.077 -0.035 0.051 | -0.039 0.015 -0.026 |
| Zn8 | -0.092 -0.013 -0.006 | -0.075 -0.002 -0.025 | -0.023 0.068 0.015 | 0.002 -0.001 0.001 | -0.001 0.001 0.000 |
| Zn9 | -0.003 -0.004 -0.035 | -0.122 0.009 -0.019 | 0.008 -0.044 -0.001 | -0.267 0.118 0.216 | 0.171 -0.065 -0.151 |
| Zn10 | -0.001 -0.007 -0.001 | -0.115 0.017 0.000 | 0.009 -0.035 0.008 | 0.173 0.050 0.057 | -0.110 -0.025 -0.040 |
| Zn11 | -0.079 -0.010 -0.017 | -0.072 0.015 -0.001 | -0.041 0.033 0.014 | -0.058 -0.024 0.013 | 0.030 0.011 -0.007 |
| Zn12 | -0.016 -0.006 -0.025 | -0.121 0.016 0.006 | 0.021 0.014 -0.023 | -0.028 0.018 0.000 | 0.015 -0.010 0.000 |
| Zn13 | 0.095 0.013 0.000 | -0.054 -0.003 0.031 | 0.039 -0.059 -0.009 | 0.282 -0.112 0.192 | -0.352 0.062 -0.243 |
| Zn14 | 0.111 0.024 0.041 | -0.063 0.011 0.015 | 0.014 -0.066 0.001 | 0.022 -0.015 0.005 | -0.049 0.007 0.021 |
| Zn15 | 0.111 0.024 0.041 | 0.063 -0.011 -0.015 | 0.014 -0.066 0.001 | 0.022 -0.015 0.005 | 0.049 -0.007 -0.021 |
| Zn16 | 0.095 0.013 0.000 | 0.054 0.003 -0.031 | 0.039 -0.059 -0.009 | 0.282 -0.112 0.192 | 0.352 -0.062 0.243 |
| Zn17 | 0.099 0.025 -0.019 | -0.058 0.011 -0.024 | 0.036 -0.089 0.018 | -0.263 -0.121 0.141 | 0.327 0.019 -0.221 |
| Zn18 | 0.099 0.025 -0.019 | 0.058 -0.011 0.024 | 0.036 -0.089 0.018 | -0.263 -0.121 0.141 | -0.327 -0.019 0.221 |
| Ba1 | -0.143 -0.024 0.001 | 0.000 0.000 0.000 | -0.074 0.138 0.082 | 0.002 0.000 -0.002 | 0.000 0.000 0.000 |
| Ba2 | -0.083 -0.023 -0.013 | 0.158 -0.029 0.027 | -0.034 0.077 0.022 | -0.003 -0.003 -0.005 | -0.002 -0.002 -0.004 |
| Ba3 | 0.076 0.020 0.000 | -0.176 0.010 -0.011 | 0.064 -0.080 -0.034 | 0.000 0.003 -0.005 | 0.000 -0.004 0.011 |
| Ba4 | -0.083 -0.023 -0.013 | -0.158 0.029 -0.027 | -0.034 0.077 0.022 | -0.003 -0.003 -0.005 | 0.002 0.002 0.004 |
| Ba5 | 0.076 0.020 0.000 | 0.176 -0.010 0.011 | 0.064 -0.080 -0.034 | 0.000 0.003 -0.005 | 0.000 0.004 -0.011 |
| Ba6 | 0.243 0.094 0.043 | 0.000 0.000 0.000 | 0.089 -0.175 -0.059 | 0.000 0.001 0.000 | 0.000 0.000 0.000 |
| Au1 | -0.166 -0.025 -0.018 | 0.109 -0.028 -0.025 | -0.086 0.106 0.003 | -0.002 0.000 0.001 | -0.002 -0.002 0.000 |
| Au2 | -0.039 -0.032 0.044 | 0.223 -0.043 0.025 | 0.019 0.002 0.010 | 0.020 0.006 -0.002 | 0.011 0.003 -0.001 |
| Au3 | -0.047 -0.028 -0.045 | 0.201 -0.023 0.012 | -0.006 0.051 0.034 | 0.013 0.048 -0.076 | 0.010 0.029 -0.048 |
| Au4 | -0.007 -0.008 0.019 | 0.203 -0.055 0.013 | 0.025 -0.007 -0.009 | -0.004 0.001 0.005 | -0.003 0.006 0.014 |
| Au5 | -0.056 -0.024 -0.030 | 0.208 -0.032 0.013 | -0.001 0.029 0.085 | -0.001 -0.025 0.022 | -0.001 -0.013 0.013 |
| Au6 | -0.162 -0.034 0.003 | 0.100 -0.037 0.043 | -0.075 0.110 -0.030 | 0.001 0.011 0.009 | 0.001 0.005 0.005 |
| Au7 | -0.158 -0.032 -0.008 | 0.069 -0.076 0.030 | -0.086 0.131 0.005 | -0.005 -0.009 -0.014 | -0.003 -0.006 -0.008 |
| Au8 | 0.008 0.006 -0.090 | 0.205 -0.029 0.025 | 0.040 0.013 -0.087 | 0.019 -0.086 -0.041 | 0.013 -0.053 -0.022 |
| Au9 | -0.151 -0.021 0.002 | 0.138 -0.005 0.072 | -0.046 0.159 0.206 | -0.003 0.022 -0.011 | -0.001 0.010 -0.005 |
| Au10 | -0.148 -0.012 -0.007 | 0.142 -0.001 0.005 | -0.049 0.228 0.059 | 0.001 -0.002 0.006 | 0.000 -0.001 0.003 |
| Au11 | -0.166 -0.025 -0.018 | -0.109 0.028 0.025 | -0.086 0.106 0.003 | -0.002 0.000 0.001 | 0.002 0.002 0.000 |
| Au12 | -0.039 -0.032 0.044 | -0.223 0.043 -0.025 | 0.019 0.002 0.010 | 0.020 0.006 -0.002 | -0.011 -0.003 0.001 |
| Au13 | -0.148 -0.012 -0.007 | -0.142 0.001 -0.005 | -0.049 0.228 0.059 | 0.001 -0.002 0.006 | 0.000 0.001 -0.003 |
| Au14 | -0.158 -0.032 -0.008 | -0.069 0.076 -0.030 | -0.086 0.131 0.005 | -0.005 -0.009 -0.014 | 0.003 0.006 0.008 |
| Au15 | -0.151 -0.021 0.002 | -0.138 0.005 -0.072 | -0.046 0.159 0.206 | -0.003 0.022 -0.011 | 0.001 -0.010 0.005 |
| Au16 | 0.008 0.006 -0.090 | -0.205 0.029 -0.025 | 0.040 0.013 -0.087 | 0.019 -0.086 -0.041 | -0.013 0.053 0.022 |
| Au17 | -0.007 -0.008 0.019 | -0.203 0.055 -0.013 | 0.025 -0.007 -0.009 | -0.004 0.001 0.005 | 0.003 -0.006 -0.014 |
| Au18 | -0.162 -0.034 0.003 | -0.100 0.037 -0.043 | -0.075 0.110 -0.030 | 0.001 0.011 0.009 | -0.001 -0.005 -0.005 |
| Au19 | -0.056 -0.024 -0.030 | -0.208 0.032 -0.013 | -0.001 0.029 0.085 | -0.001 -0.025 0.022 | 0.001 0.013 -0.013 |
| Au20 | -0.047 -0.028 -0.045 | -0.201 0.023 -0.012 | -0.006 0.051 0.034 | 0.013 0.048 -0.076 | -0.010 -0.029 0.048 |
| Au21 | 0.157 0.006 -0.066 | -0.115 0.001 -0.037 | 0.076 -0.117 -0.018 | -0.015 -0.004 0.004 | 0.037 -0.015 0.022 |
| Au22 | 0.157 0.006 -0.066 | 0.115 -0.001 0.037 | 0.076 -0.117 -0.018 | -0.015 -0.004 0.004 | -0.037 0.015 -0.022 |
| Au23 | 0.213 0.100 -0.006 | -0.064 0.005 -0.018 | 0.015 -0.249 -0.030 | -0.017 0.058 -0.111 | -0.020 0.072 -0.146 |
| Au24 | 0.143 -0.065 0.037 | -0.129 -0.024 0.025 | 0.057 -0.014 -0.050 | 0.022 -0.091 -0.150 | -0.019 0.088 0.152 |
| Au25 | 0.225 0.107 0.201 | -0.059 0.014 0.019 | 0.012 -0.201 -0.219 | 0.009 0.108 -0.048 | 0.006 -0.102 0.026 |
| Au26 | 0.134 0.029 -0.010 | 0.143 -0.015 0.002 | 0.064 -0.127 0.016 | -0.003 0.033 0.024 | -0.008 0.023 0.018 |
| Au27 | 0.143 -0.065 0.037 | 0.129 0.024 -0.025 | 0.057 -0.014 -0.050 | 0.022 -0.091 -0.150 | 0.019 -0.088 -0.152 |
| Au28 | 0.134 0.029 -0.010 | -0.143 0.015 -0.002 | 0.064 -0.127 0.016 | -0.003 0.033 0.024 | 0.008 -0.023 -0.018 |
| Au29 | 0.225 0.107 0.201 | 0.059 -0.014 -0.019 | 0.012 -0.201 -0.219 | 0.009 0.108 -0.048 | -0.006 0.102 -0.026 |
| Au30 | 0.213 0.100 -0.006 | 0.064 -0.005 0.018 | 0.015 -0.249 -0.030 | -0.017 0.058 -0.111 | 0.020 -0.072 0.146 |

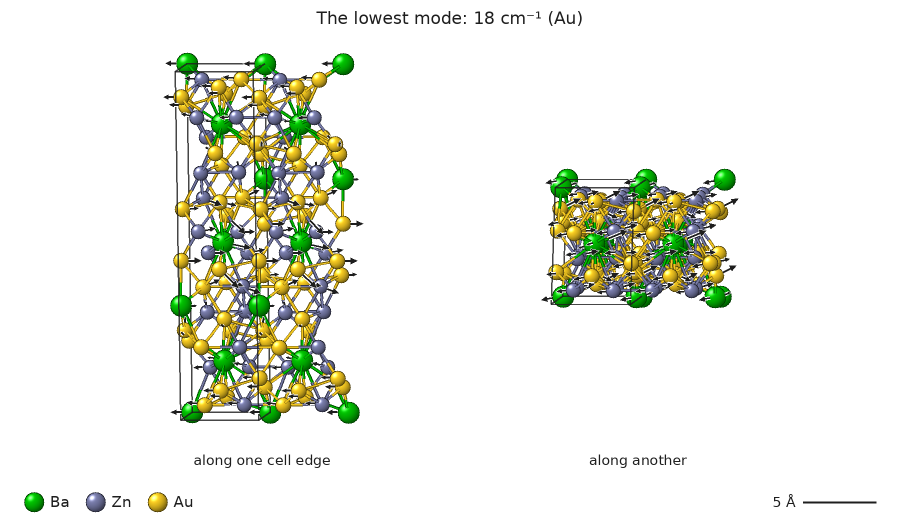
The lowest mode of polymorph F1 of BaZn3Au5, at 18 cm⁻¹ (Au). Its kinetic energy and motion: Au 76%. The arrows give the atoms' displacements, much enlarged and seen along two edges of the cell. Those under 15% of the largest are left out.

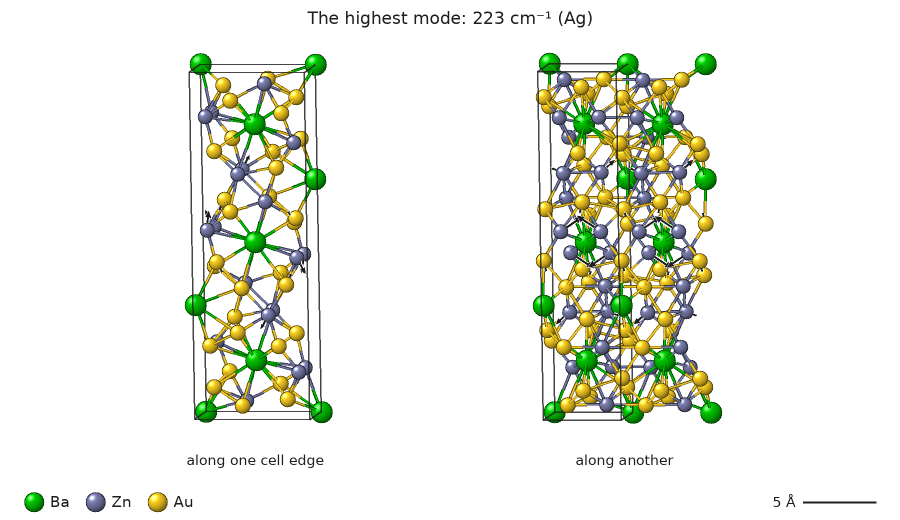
The highest mode of polymorph F1 of BaZn3Au5, at 223 cm⁻¹ (Ag). Its kinetic energy and motion: Zn 84%, Au 16%. The arrows give the atoms' displacements, much enlarged and seen along two edges of the cell. Those under 15% of the largest are left out.

### Convergence and error bars

To test the settings, a mode was frozen in, by 0.03 Å for the atom that moves most, in both senses. The table has its normal coordinate Q in Å √amu, and the returned forces projected on it, in eV/(Å √amu). The frequency is 521.47 times the root of (F₋ − F₊)/2Q.

| Mode | k-mesh | Cutoff (eV) | Q | F₊ | F₋ | cm⁻¹ |
| --- | --- | --- | --- | --- | --- | --- |
| 18 cm⁻¹ (Au) | 7×5×2 | 500 | 1.31674 | -0.001631 | 0.001631 | 18.35 |
| 18 cm⁻¹ (Au) | 10×7×3 | 500 | 1.31674 | -0.001679 | 0.001679 | 18.62 |
| 18 cm⁻¹ (Au) | 7×5×2 | 650 | 1.31674 | -0.001632 | 0.001632 | 18.36 |
| 223 cm⁻¹ (Ag) | 7×5×2 | 500 | 0.56140 | -0.102640 | 0.102845 | 223.08 |
| 223 cm⁻¹ (Ag) | 10×7×3 | 500 | 0.56140 | -0.104496 | 0.100695 | 222.92 |
| 223 cm⁻¹ (Ag) | 7×5×2 | 650 | 0.56140 | -0.102596 | 0.102826 | 223.05 |

So the mode at 18 cm⁻¹ (Au) moves by 0.27 for the finer mesh, 0.00 for the higher cutoff, 0.01 for freezing the mode in place of single atoms and 0.02 for the noise in the force constants, which add in quadrature to ±0.3 cm⁻¹.

So the mode at 223 cm⁻¹ (Ag) moves by 0.16 for the finer mesh, 0.03 for the higher cutoff, 0.29 for freezing the mode in place of single atoms and 0.01 for the noise in the force constants, which add in quadrature to ±0.4 cm⁻¹.

The error bars are numerical, and rounded up. They leave out the functional's own error, which is usually the larger, and all effects of temperature.

### Against the learned potential

The search for structures calculated the same modes in its learned interatomic potential, which is neither PET-MAD nor PET-OMat, and returned the frequencies in the last column.

| Place | DFT (cm⁻¹) | Potential (cm⁻¹) |
| --- | --- | --- |
| 1 | 18 | 19 |
| 2 | 19 | 20 |
| 3 | 20 | 22 |
| 4 | 22 | 24 |
| 5 | 25 | 25 |
| 6 | 29 | 27 |
| 7 | 30 | 30 |
| 8 | 31 | 32 |
| 9 | 32 | 32 |
| 10 | 32 | 33 |
| 11 | 33 | 34 |
| 12 | 33 | 36 |
| 13 | 35 | 36 |
| 14 | 35 | 37 |
| 15 | 36 | 38 |
| 16 | 37 | 38 |
| 17 | 38 | 39 |
| 18 | 39 | 40 |
| 19 | 40 | 40 |
| 20 | 41 | 42 |
| 21 | 41 | 42 |
| 22 | 42 | 43 |
| 23 | 43 | 44 |
| 24 | 44 | 45 |
| 25 | 45 | 45 |
| 26 | 46 | 45 |
| 27 | 46 | 47 |
| 28 | 46 | 47 |
| 29 | 46 | 48 |
| 30 | 48 | 48 |
| 31 | 48 | 49 |
| 32 | 48 | 49 |
| 33 | 49 | 50 |
| 34 | 50 | 50 |
| 35 | 50 | 51 |
| 36 | 50 | 52 |
| 37 | 52 | 53 |
| 38 | 52 | 54 |
| 39 | 53 | 54 |
| 40 | 54 | 55 |
| 41 | 54 | 55 |
| 42 | 55 | 56 |
| 43 | 55 | 57 |
| 44 | 55 | 57 |
| 45 | 57 | 58 |
| 46 | 58 | 60 |
| 47 | 59 | 61 |
| 48 | 60 | 62 |
| 49 | 61 | 64 |
| 50 | 63 | 65 |
| 51 | 64 | 65 |
| 52 | 65 | 68 |
| 53 | 66 | 69 |
| 54 | 67 | 71 |
| 55 | 71 | 73 |
| 56 | 72 | 75 |
| 57 | 73 | 76 |
| 58 | 74 | 76 |
| 59 | 75 | 77 |
| 60 | 77 | 79 |
| 61 | 77 | 81 |
| 62 | 78 | 81 |
| 63 | 79 | 82 |
| 64 | 80 | 83 |
| 65 | 82 | 84 |
| 66 | 82 | 85 |
| 67 | 83 | 85 |
| 68 | 84 | 86 |
| 69 | 85 | 87 |
| 70 | 85 | 88 |
| 71 | 85 | 88 |
| 72 | 86 | 89 |
| 73 | 87 | 90 |
| 74 | 88 | 91 |
| 75 | 88 | 92 |
| 76 | 89 | 93 |
| 77 | 90 | 93 |
| 78 | 90 | 94 |
| 79 | 91 | 95 |
| 80 | 92 | 96 |
| 81 | 93 | 97 |
| 82 | 93 | 97 |
| 83 | 95 | 98 |
| 84 | 95 | 99 |
| 85 | 95 | 100 |
| 86 | 96 | 100 |
| 87 | 96 | 100 |
| 88 | 99 | 102 |
| 89 | 99 | 102 |
| 90 | 99 | 102 |
| 91 | 100 | 104 |
| 92 | 101 | 104 |
| 93 | 102 | 105 |
| 94 | 103 | 107 |
| 95 | 104 | 107 |
| 96 | 107 | 109 |
| 97 | 108 | 111 |
| 98 | 109 | 114 |
| 99 | 111 | 115 |
| 100 | 112 | 116 |
| 101 | 113 | 117 |
| 102 | 116 | 121 |
| 103 | 116 | 121 |
| 104 | 119 | 123 |
| 105 | 121 | 124 |
| 106 | 122 | 127 |
| 107 | 123 | 128 |
| 108 | 125 | 128 |
| 109 | 125 | 130 |
| 110 | 126 | 131 |
| 111 | 127 | 131 |
| 112 | 129 | 133 |
| 113 | 129 | 134 |
| 114 | 131 | 135 |
| 115 | 132 | 135 |
| 116 | 133 | 135 |
| 117 | 133 | 136 |
| 118 | 138 | 142 |
| 119 | 140 | 143 |
| 120 | 141 | 144 |
| 121 | 141 | 144 |
| 122 | 142 | 145 |
| 123 | 144 | 149 |
| 124 | 145 | 150 |
| 125 | 145 | 150 |
| 126 | 145 | 151 |
| 127 | 147 | 151 |
| 128 | 151 | 157 |
| 129 | 161 | 167 |
| 130 | 161 | 167 |
| 131 | 162 | 168 |
| 132 | 164 | 169 |
| 133 | 165 | 171 |
| 134 | 167 | 172 |
| 135 | 170 | 179 |
| 136 | 174 | 181 |
| 137 | 174 | 181 |
| 138 | 175 | 184 |
| 139 | 180 | 186 |
| 140 | 181 | 187 |
| 141 | 183 | 188 |
| 142 | 184 | 190 |
| 143 | 186 | 190 |
| 144 | 187 | 192 |
| 145 | 189 | 193 |
| 146 | 189 | 194 |
| 147 | 189 | 195 |
| 148 | 191 | 197 |
| 149 | 194 | 199 |
| 150 | 194 | 199 |
| 151 | 199 | 204 |
| 152 | 200 | 204 |
| 153 | 206 | 212 |
| 154 | 211 | 218 |
| 155 | 211 | 218 |
| 156 | 216 | 221 |
| 157 | 216 | 222 |
| 158 | 220 | 224 |
| 159 | 223 | 226 |

Paired in order of frequency, the learned potential's 159 optical modes differ from DFT's by 4 cm⁻¹ in root mean square, and by 9 at most. Above 100 cm⁻¹ the potential is 3.1% higher at the median. Its lowest is 19 cm⁻¹ and its highest 226. Each method is on its own relaxed cell.

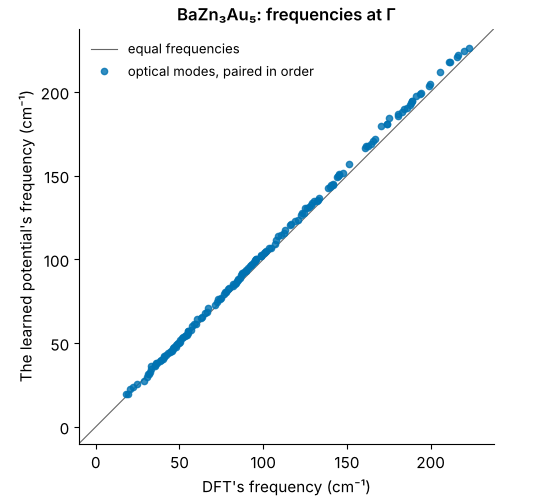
The optical frequencies at Γ of polymorph F1 of BaZn3Au5, in the learned potential against DFT, paired in order of frequency and not by symmetry. An imaginary frequency is drawn as negative.


```
Our DFT code, r²SCAN+rVV10, a relaxation of the cell and the atoms: 54 atoms (P-1 at rest), 7×5×2 k-points, 500 eV, 59 s on one NVIDIA GB200 GPU
Our DFT code, r²SCAN+rVV10, the forces and stress at rest: 54 atoms (P-1 at rest), 7×5×2 k-points, 500 eV, 14 s on one NVIDIA GB200 GPU
Our DFT code, r²SCAN+rVV10, the forces of a displaced cell: 54 atoms (P-1 at rest), 7×5×2 k-points, 500 eV, 18 s (median of 162 runs) on one NVIDIA GB200 GPU
Our DFT code, r²SCAN+rVV10, the forces of a frozen mode: 54 atoms (P-1 at rest), 7×5×2 k-points, 500 eV, 15 s (median of 4 runs) on one NVIDIA GB200 GPU
Our DFT code, r²SCAN+rVV10, the forces of a frozen mode: 54 atoms (P-1 at rest), 10×7×3 k-points, 500 eV, 38 s (median of 4 runs) on one NVIDIA GB200 GPU
Our DFT code, r²SCAN+rVV10, the forces of a frozen mode: 54 atoms (P-1 at rest), 7×5×2 k-points, 650 eV, 22 s (median of 4 runs) on one NVIDIA GB200 GPU
```

### Limits

Only Γ was calculated, so these modes say nothing of distortions that enlarge the cell. They are harmonic, at 0 K.

## The vibrations under pressure: polymorph F1 of BaZn3Au5

The state of this polymorph that was run is F3-1.

The modes are from r²SCAN+rVV10, in our DFT code. The log of the vibrations tells of the occupations.

Pressure shortens bonds and usually raises their frequencies, and a mode that falls instead may point to a coming distortion. The elastic constants and the atoms' shifts under strain, from strained cells, gave the cell and the atoms for a small pressure of each sign. Each of those cells then had its force constants calculated as the relaxed one had, by displacements of 0.015 Å in r²SCAN+rVV10, in our DFT code.

The relaxed cell was strained in each of the six ways, in both senses, with the atoms held at their fractional places. The stress in GPa, positive in tension, and the forces in eV/Å are from r²SCAN+rVV10 on a mesh of 7×5×2 k-points. Shears are engineering strains, and tensors are listed as xx, yy, zz, yz, xz and xy. Our DFT code returned:

```
strain xx +1%
stress 1.5185 0.8121 0.8236 0.0020 -0.0009 0.0070
Zn1 -0.01278 -0.00266 0.01277
Zn2 -0.01994 -0.01759 -0.00427
Zn3 0.01125 0.00246 0.01611
Zn4 0.00944 0.01042 -0.00351
Zn5 -0.00256 0.01093 0.01453
Zn6 0.00433 0.01257 0.01141
Zn7 0.00256 -0.01093 -0.01453
Zn8 -0.00944 -0.01042 0.00351
Zn9 -0.01125 -0.00246 -0.01611
Zn10 0.01278 0.00266 -0.01277
Zn11 -0.00433 -0.01257 -0.01141
Zn12 0.01994 0.01759 0.00427
Zn13 0.00844 -0.00449 -0.01132
Zn14 -0.00956 -0.00672 0.00026
Zn15 0.00956 0.00672 -0.00026
Zn16 -0.00844 0.00449 0.01132
Zn17 -0.00831 0.00026 -0.01011
Zn18 0.00831 -0.00026 0.01011
Ba1 0.00000 0.00000 0.00000
Ba2 -0.00795 -0.00541 0.00019
Ba3 -0.00835 -0.00079 -0.00165
Ba4 0.00795 0.00541 -0.00019
Ba5 0.00835 0.00079 0.00165
Ba6 0.00000 0.00000 0.00000
Au1 -0.01329 0.02517 -0.01077
Au2 0.01767 -0.02215 -0.00491
Au3 -0.01404 -0.00747 -0.00533
Au4 0.03624 -0.00469 -0.00280
Au5 0.01866 -0.00056 0.00526
Au6 0.00168 -0.00400 -0.00118
Au7 -0.00506 -0.00061 -0.00140
Au8 -0.04044 0.01650 -0.01093
Au9 0.03659 -0.01180 -0.00209
Au10 -0.03403 0.00185 -0.01123
Au11 0.01329 -0.02517 0.01077
Au12 -0.01767 0.02215 0.00491
Au13 0.03403 -0.00185 0.01123
Au14 0.00506 0.00061 0.00140
Au15 -0.03659 0.01180 0.00209
Au16 0.04044 -0.01650 0.01093
Au17 -0.03624 0.00469 0.00280
Au18 -0.00168 0.00400 0.00118
Au19 -0.01866 0.00056 -0.00526
Au20 0.01404 0.00747 0.00533
Au21 0.00664 -0.00879 0.00505
Au22 -0.00664 0.00879 -0.00505
Au23 0.01626 -0.01135 -0.00186
Au24 -0.01600 -0.00805 0.01292
Au25 -0.02006 0.00038 0.01631
Au26 -0.01874 0.00163 0.00709
Au27 0.01600 0.00805 -0.01292
Au28 0.01874 -0.00163 -0.00709
Au29 0.02006 -0.00038 -0.01631
Au30 -0.01626 0.01135 0.00186

strain xx -1%
stress -1.6941 -0.8450 -0.8758 0.0048 -0.0036 -0.0053
Zn1 0.01037 0.00264 -0.01188
Zn2 0.02394 0.01542 0.00466
Zn3 -0.00924 0.00425 -0.01590
Zn4 -0.01545 -0.01102 0.00118
Zn5 0.00066 -0.01301 -0.01673
Zn6 -0.00226 -0.01613 -0.01319
Zn7 -0.00066 0.01301 0.01673
Zn8 0.01545 0.01102 -0.00118
Zn9 0.00924 -0.00425 0.01590
Zn10 -0.01037 -0.00264 0.01188
Zn11 0.00226 0.01613 0.01319
Zn12 -0.02394 -0.01542 -0.00466
Zn13 -0.00461 0.00148 0.01182
Zn14 0.01291 0.00702 -0.00262
Zn15 -0.01291 -0.00702 0.00262
Zn16 0.00461 -0.00148 -0.01182
Zn17 0.00102 0.00453 0.00990
Zn18 -0.00102 -0.00453 -0.00990
Ba1 0.00000 0.00000 0.00000
Ba2 0.01192 0.00591 0.00267
Ba3 0.01318 0.00059 0.00575
Ba4 -0.01192 -0.00591 -0.00267
Ba5 -0.01318 -0.00059 -0.00575
Ba6 0.00000 0.00000 0.00000
Au1 0.01898 -0.02662 0.00872
Au2 -0.02235 0.02552 0.00627
Au3 0.02088 0.01187 0.01061
Au4 -0.04083 0.00960 -0.00246
Au5 -0.02023 0.00181 -0.00770
Au6 -0.00230 0.00871 0.00133
Au7 0.00077 -0.00060 0.00647
Au8 0.04698 -0.01651 0.01078
Au9 -0.04113 0.01129 0.00367
Au10 0.03859 -0.00596 0.00624
Au11 -0.01898 0.02662 -0.00872
Au12 0.02235 -0.02552 -0.00627
Au13 -0.03859 0.00596 -0.00624
Au14 -0.00077 0.00060 -0.00647
Au15 0.04113 -0.01129 -0.00367
Au16 -0.04698 0.01651 -0.01078
Au17 0.04083 -0.00960 0.00246
Au18 0.00230 -0.00871 -0.00133
Au19 0.02023 -0.00181 0.00770
Au20 -0.02088 -0.01187 -0.01061
Au21 -0.01177 0.01464 -0.00534
Au22 0.01177 -0.01464 0.00534
Au23 -0.02224 0.01432 0.00412
Au24 0.02352 0.01486 -0.01859
Au25 0.02123 -0.00143 -0.01614
Au26 0.01994 -0.00665 -0.01184
Au27 -0.02352 -0.01486 0.01859
Au28 -0.01994 0.00665 0.01184
Au29 -0.02123 0.00143 0.01614
Au30 0.02224 -0.01432 -0.00412

strain yy +1%
stress 0.7983 1.3008 0.7624 -0.0001 0.0038 -0.0174
Zn1 0.00395 0.01167 0.01413
Zn2 -0.02054 -0.00637 -0.00553
Zn3 -0.01628 0.02967 -0.00101
Zn4 0.01246 -0.00618 0.01781
Zn5 0.01191 -0.01770 -0.00944
Zn6 -0.00462 -0.00008 0.00202
Zn7 -0.01191 0.01770 0.00944
Zn8 -0.01246 0.00618 -0.01781
Zn9 0.01628 -0.02967 0.00101
Zn10 -0.00395 -0.01167 -0.01413
Zn11 0.00462 0.00008 -0.00202
Zn12 0.02054 0.00637 0.00553
Zn13 -0.02149 0.01858 -0.01808
Zn14 -0.02318 0.00687 0.01156
Zn15 0.02318 -0.00687 -0.01156
Zn16 0.02149 -0.01858 0.01808
Zn17 0.01799 0.02086 -0.01374
Zn18 -0.01799 -0.02086 0.01374
Ba1 0.00000 0.00000 0.00000
Ba2 -0.00153 -0.00277 -0.00928
Ba3 -0.00380 -0.00421 0.01467
Ba4 0.00153 0.00277 0.00928
Ba5 0.00380 0.00421 -0.01467
Ba6 0.00000 0.00000 0.00000
Au1 -0.00791 0.00123 0.00780
Au2 0.02069 -0.00074 0.00239
Au3 0.00523 0.01742 -0.00115
Au4 0.00038 -0.01738 0.02459
Au5 -0.01090 -0.01251 0.02854
Au6 0.01166 -0.01722 0.02344
Au7 -0.00040 -0.01160 -0.00734
Au8 0.01586 0.00063 -0.02408
Au9 -0.01013 -0.00798 -0.02513
Au10 -0.00078 0.01709 0.02419
Au11 0.00791 -0.00123 -0.00780
Au12 -0.02069 0.00074 -0.00239
Au13 0.00078 -0.01709 -0.02419
Au14 0.00040 0.01160 0.00734
Au15 0.01013 0.00798 0.02513
Au16 -0.01586 -0.00063 0.02408
Au17 -0.00038 0.01738 -0.02459
Au18 -0.01166 0.01722 -0.02344
Au19 0.01090 0.01251 -0.02854
Au20 -0.00523 -0.01742 0.00115
Au21 0.02494 0.01744 0.00969
Au22 -0.02494 -0.01744 -0.00969
Au23 -0.00477 -0.01637 -0.02096
Au24 0.00884 -0.01233 0.00369
Au25 0.00977 -0.00870 0.03639
Au26 0.01203 0.01139 0.03007
Au27 -0.00884 0.01233 -0.00369
Au28 -0.01203 -0.01139 -0.03007
Au29 -0.00977 0.00870 -0.03639
Au30 0.00477 0.01637 0.02096

strain yy -1%
stress -0.8602 -1.3981 -0.8211 0.0076 -0.0074 0.0239
Zn1 -0.00671 -0.01575 -0.01445
Zn2 0.02359 0.00183 0.00797
Zn3 0.02055 -0.02623 0.00126
Zn4 -0.01806 0.00681 -0.02023
Zn5 -0.01482 0.01840 0.00809
Zn6 0.00602 -0.00086 -0.00427
Zn7 0.01482 -0.01840 -0.00809
Zn8 0.01806 -0.00681 0.02023
Zn9 -0.02055 0.02623 -0.00126
Zn10 0.00671 0.01575 0.01445
Zn11 -0.00602 0.00086 0.00427
Zn12 -0.02359 -0.00183 -0.00797
Zn13 0.02818 -0.02491 0.02090
Zn14 0.02776 -0.01017 -0.01575
Zn15 -0.02776 0.01017 0.01575
Zn16 -0.02818 0.02491 -0.02090
Zn17 -0.02664 -0.01958 0.01562
Zn18 0.02664 0.01958 -0.01562
Ba1 0.00000 0.00000 0.00000
Ba2 0.00502 0.00190 0.01265
Ba3 0.00906 0.00373 -0.01144
Ba4 -0.00502 -0.00190 -0.01265
Ba5 -0.00906 -0.00373 0.01144
Ba6 0.00000 0.00000 0.00000
Au1 0.01250 0.00019 -0.00990
Au2 -0.02396 0.00202 -0.00034
Au3 -0.00236 -0.02086 0.00630
Au4 -0.00094 0.02362 -0.02786
Au5 0.01240 0.02079 -0.03040
Au6 -0.01278 0.01892 -0.02315
Au7 -0.00273 0.01517 0.01094
Au8 -0.01706 0.00461 0.01873
Au9 0.01177 0.00320 0.02222
Au10 0.00193 -0.02151 -0.02744
Au11 -0.01250 -0.00019 0.00990
Au12 0.02396 -0.00202 0.00034
Au13 -0.00193 0.02151 0.02744
Au14 0.00273 -0.01517 -0.01094
Au15 -0.01177 -0.00320 -0.02222
Au16 0.01706 -0.00461 -0.01873
Au17 0.00094 -0.02362 0.02786
Au18 0.01278 -0.01892 0.02315
Au19 -0.01240 -0.02079 0.03040
Au20 0.00236 0.02086 -0.00630
Au21 -0.03157 -0.01587 -0.01106
Au22 0.03157 0.01587 0.01106
Au23 0.00103 0.01956 0.02112
Au24 -0.00574 0.01699 -0.00679
Au25 -0.01210 0.01309 -0.03310
Au26 -0.01370 -0.02322 -0.03309
Au27 0.00574 -0.01699 0.00679
Au28 0.01370 0.02322 0.03309
Au29 0.01210 -0.01309 0.03310
Au30 -0.00103 -0.01956 -0.02112

strain zz +1%
stress 0.8170 0.7733 1.2905 0.0070 -0.0081 -0.0102
Zn1 -0.00420 -0.01324 0.00155
Zn2 0.03291 -0.00723 0.00684
Zn3 0.01608 -0.00001 -0.01378
Zn4 -0.02299 -0.01575 0.00627
Zn5 -0.01389 -0.00808 -0.00990
Zn6 0.00767 0.00524 0.00230
Zn7 0.01389 0.00808 0.00990
Zn8 0.02299 0.01575 -0.00627
Zn9 -0.01608 0.00001 0.01378
Zn10 0.00420 0.01324 -0.00155
Zn11 -0.00767 -0.00524 -0.00230
Zn12 -0.03291 0.00723 -0.00684
Zn13 0.02603 -0.01969 0.00527
Zn14 0.03454 -0.01463 -0.01167
Zn15 -0.03454 0.01463 0.01167
Zn16 -0.02603 0.01969 -0.00527
Zn17 -0.02364 -0.02068 0.00078
Zn18 0.02364 0.02068 -0.00078
Ba1 0.00000 0.00000 0.00000
Ba2 -0.00498 0.01547 0.00525
Ba3 -0.00571 0.01585 -0.00115
Ba4 0.00498 -0.01547 -0.00525
Ba5 0.00571 -0.01585 0.00115
Ba6 0.00000 0.00000 0.00000
Au1 0.01239 -0.00050 0.00897
Au2 -0.02874 -0.00491 0.02244
Au3 0.01452 -0.02444 -0.01596
Au4 -0.01667 -0.03321 -0.01979
Au5 0.00505 0.03084 0.02728
Au6 -0.00639 -0.01489 0.00898
Au7 -0.00077 0.02988 -0.01886
Au8 0.00641 -0.00395 -0.01118
Au9 -0.00628 0.00192 -0.00903
Au10 0.01163 0.04170 -0.01181
Au11 -0.01239 0.00050 -0.00897
Au12 0.02874 0.00491 -0.02244
Au13 -0.01163 -0.04170 0.01181
Au14 0.00077 -0.02988 0.01886
Au15 0.00628 -0.00192 0.00903
Au16 -0.00641 0.00395 0.01118
Au17 0.01667 0.03321 0.01979
Au18 0.00639 0.01489 -0.00898
Au19 -0.00505 -0.03084 -0.02728
Au20 -0.01452 0.02444 0.01596
Au21 -0.02999 -0.01623 -0.01993
Au22 0.02999 0.01623 0.01993
Au23 -0.01032 -0.03125 0.01316
Au24 0.01084 -0.02516 0.01608
Au25 0.00262 0.01974 0.01651
Au26 -0.00662 -0.03858 0.02098
Au27 -0.01084 0.02516 -0.01608
Au28 0.00662 0.03858 -0.02098
Au29 -0.00262 -0.01974 -0.01651
Au30 0.01032 0.03125 -0.01316

strain zz -1%
stress -0.8838 -0.8096 -1.4019 -0.0001 0.0055 0.0141
Zn1 -0.00111 0.01506 0.00209
Zn2 -0.03457 0.00630 -0.00919
Zn3 -0.01308 0.00791 0.01706
Zn4 0.02004 0.01467 -0.01031
Zn5 0.01119 0.00539 0.00996
Zn6 -0.00404 -0.01018 -0.00146
Zn7 -0.01119 -0.00539 -0.00996
Zn8 -0.02004 -0.01467 0.01031
Zn9 0.01308 -0.00791 -0.01706
Zn10 0.00111 -0.01506 -0.00209
Zn11 0.00404 0.01018 0.00146
Zn12 0.03457 -0.00630 0.00919
Zn13 -0.02249 0.01984 -0.00743
Zn14 -0.03572 0.01676 0.01312
Zn15 0.03572 -0.01676 -0.01312
Zn16 0.02249 -0.01984 0.00743
Zn17 0.01706 0.02872 -0.00304
Zn18 -0.01706 -0.02872 0.00304
Ba1 0.00000 0.00000 0.00000
Ba2 0.00918 -0.01720 -0.00316
Ba3 0.01128 -0.01811 0.00583
Ba4 -0.00918 0.01720 0.00316
Ba5 -0.01128 0.01811 -0.00583
Ba6 0.00000 0.00000 0.00000
Au1 -0.00921 -0.00017 -0.01478
Au2 0.03015 0.00782 -0.02470
Au3 -0.01215 0.02571 0.01930
Au4 0.01856 0.03684 0.02154
Au5 -0.00511 -0.02800 -0.03112
Au6 0.00720 0.01783 -0.00798
Au7 -0.00321 -0.02997 0.02149
Au8 -0.00677 0.00719 0.00880
Au9 0.00745 -0.00453 0.00755
Au10 -0.01208 -0.04428 0.01315
Au11 0.00921 0.00017 0.01478
Au12 -0.03015 -0.00782 0.02470
Au13 0.01208 0.04428 -0.01315
Au14 0.00321 0.02997 -0.02149
Au15 -0.00745 0.00453 -0.00755
Au16 0.00677 -0.00719 -0.00880
Au17 -0.01856 -0.03684 -0.02154
Au18 -0.00720 -0.01783 0.00798
Au19 0.00511 0.02800 0.03112
Au20 0.01215 -0.02571 -0.01930
Au21 0.02863 0.02322 0.02342
Au22 -0.02863 -0.02322 -0.02342
Au23 0.00745 0.03201 -0.01692
Au24 -0.00756 0.02887 -0.01884
Au25 -0.00381 -0.01825 -0.01552
Au26 0.00709 0.03247 -0.02641
Au27 0.00756 -0.02887 0.01884
Au28 -0.00709 -0.03247 0.02641
Au29 0.00381 0.01825 0.01552
Au30 -0.00745 -0.03201 0.01692

strain yz +2%
stress -0.0299 -0.0488 -0.0447 0.8789 -0.0087 0.0105
Zn1 0.00240 0.02623 -0.04249
Zn2 0.00047 -0.03019 -0.02822
Zn3 -0.00298 0.00608 -0.03044
Zn4 0.00261 0.01550 -0.01186
Zn5 -0.00492 -0.00015 0.00613
Zn6 -0.00035 0.01000 0.02573
Zn7 0.00492 0.00015 -0.00613
Zn8 -0.00261 -0.01550 0.01186
Zn9 0.00298 -0.00608 0.03044
Zn10 -0.00240 -0.02623 0.04249
Zn11 0.00035 -0.01000 -0.02573
Zn12 -0.00047 0.03019 0.02822
Zn13 0.01264 -0.04170 -0.05439
Zn14 0.00005 0.04141 -0.04678
Zn15 -0.00005 -0.04141 0.04678
Zn16 -0.01264 0.04170 0.05439
Zn17 0.00492 -0.02937 -0.05989
Zn18 -0.00492 0.02937 0.05989
Ba1 0.00000 0.00000 0.00000
Ba2 -0.00124 -0.01315 0.02421
Ba3 0.00700 0.02882 0.02091
Ba4 0.00124 0.01315 -0.02421
Ba5 -0.00700 -0.02882 -0.02091
Ba6 0.00000 0.00000 0.00000
Au1 0.01815 -0.00909 0.01663
Au2 0.01953 -0.03020 -0.03183
Au3 -0.01929 0.00004 0.00737
Au4 -0.02637 0.03903 -0.01052
Au5 0.01305 0.00730 0.02389
Au6 0.01337 -0.00480 -0.01067
Au7 0.00532 -0.01485 0.00621
Au8 0.02320 0.03010 -0.00038
Au9 0.02151 0.01804 0.00930
Au10 -0.01710 0.03738 0.02025
Au11 -0.01815 0.00909 -0.01663
Au12 -0.01953 0.03020 0.03183
Au13 0.01710 -0.03738 -0.02025
Au14 -0.00532 0.01485 -0.00621
Au15 -0.02151 -0.01804 -0.00930
Au16 -0.02320 -0.03010 0.00038
Au17 0.02637 -0.03903 0.01052
Au18 -0.01337 0.00480 0.01067
Au19 -0.01305 -0.00730 -0.02389
Au20 0.01929 -0.00004 -0.00737
Au21 -0.01685 0.04447 -0.04968
Au22 0.01685 -0.04447 0.04968
Au23 0.01781 -0.03117 -0.00088
Au24 0.01404 -0.00123 0.01335
Au25 -0.01387 0.00692 0.03246
Au26 0.00688 0.00238 -0.03263
Au27 -0.01404 0.00123 -0.01335
Au28 -0.00688 -0.00238 0.03263
Au29 0.01387 -0.00692 -0.03246
Au30 -0.01781 0.03117 0.00088

strain yz -2%
stress -0.0245 -0.0337 -0.0587 -0.8812 0.0005 -0.0109
Zn1 -0.00428 -0.02861 0.04523
Zn2 0.00225 0.02674 0.02799
Zn3 0.00366 -0.00559 0.03638
Zn4 -0.00457 -0.01079 0.00538
Zn5 0.00238 0.00585 -0.00265
Zn6 0.00338 -0.01181 -0.02551
Zn7 -0.00238 -0.00585 0.00265
Zn8 0.00457 0.01079 -0.00538
Zn9 -0.00366 0.00559 -0.03638
Zn10 0.00428 0.02861 -0.04523
Zn11 -0.00338 0.01181 0.02551
Zn12 -0.00225 -0.02674 -0.02799
Zn13 -0.01066 0.03925 0.05465
Zn14 0.00250 -0.03996 0.04265
Zn15 -0.00250 0.03996 -0.04265
Zn16 0.01066 -0.03925 -0.05465
Zn17 -0.01117 0.03444 0.05906
Zn18 0.01117 -0.03444 -0.05906
Ba1 0.00000 0.00000 0.00000
Ba2 0.00536 0.01369 -0.02096
Ba3 -0.00109 -0.02876 -0.01890
Ba4 -0.00536 -0.01369 0.02096
Ba5 0.00109 0.02876 0.01890
Ba6 0.00000 0.00000 0.00000
Au1 -0.01478 0.01271 -0.02522
Au2 -0.02324 0.03302 0.02756
Au3 0.02193 0.00065 -0.00637
Au4 0.03032 -0.04245 -0.00134
Au5 -0.01286 -0.01113 -0.02224
Au6 -0.01609 0.00924 0.01455
Au7 -0.01108 0.01707 -0.00305
Au8 -0.02551 -0.02802 -0.00220
Au9 -0.01856 -0.01831 -0.00900
Au10 0.01507 -0.03445 -0.03030
Au11 0.01478 -0.01271 0.02522
Au12 0.02324 -0.03302 -0.02756
Au13 -0.01507 0.03445 0.03030
Au14 0.01108 -0.01707 0.00305
Au15 0.01856 0.01831 0.00900
Au16 0.02551 0.02802 0.00220
Au17 -0.03032 0.04245 0.00134
Au18 0.01609 -0.00924 -0.01455
Au19 0.01286 0.01113 0.02224
Au20 -0.02193 -0.00065 0.00637
Au21 0.01117 -0.03989 0.05155
Au22 -0.01117 0.03989 -0.05155
Au23 -0.01805 0.02602 0.00605
Au24 -0.01097 0.00383 -0.01534
Au25 0.01071 -0.01143 -0.02514
Au26 -0.00806 -0.00286 0.03537
Au27 0.01097 -0.00383 0.01534
Au28 0.00806 0.00286 -0.03537
Au29 -0.01071 0.01143 0.02514
Au30 0.01805 -0.02602 -0.00605

strain xz +2%
stress -0.0274 -0.0165 -0.0713 -0.0009 0.7297 0.0129
Zn1 0.02704 0.01764 0.01077
Zn2 -0.01805 -0.00700 0.04395
Zn3 0.03642 -0.00204 0.01218
Zn4 -0.02862 -0.00525 -0.02817
Zn5 0.03410 -0.00709 -0.00353
Zn6 0.02541 -0.00111 -0.00621
Zn7 -0.03410 0.00709 0.00353
Zn8 0.02862 0.00525 0.02817
Zn9 -0.03642 0.00204 -0.01218
Zn10 -0.02704 -0.01764 -0.01077
Zn11 -0.02541 0.00111 0.00621
Zn12 0.01805 0.00700 -0.04395
Zn13 -0.02813 0.01898 0.03155
Zn14 0.01634 0.00333 0.04695
Zn15 -0.01634 -0.00333 -0.04695
Zn16 0.02813 -0.01898 -0.03155
Zn17 -0.03307 0.00915 -0.02844
Zn18 0.03307 -0.00915 0.02844
Ba1 0.00000 0.00000 0.00000
Ba2 0.00385 -0.00216 -0.00978
Ba3 -0.00331 0.00334 -0.00286
Ba4 -0.00385 0.00216 0.00978
Ba5 0.00331 -0.00334 0.00286
Ba6 0.00000 0.00000 0.00000
Au1 -0.02427 0.01843 0.00961
Au2 -0.00830 0.02733 -0.05049
Au3 -0.03597 -0.02081 0.03566
Au4 0.02014 -0.03361 -0.03221
Au5 0.02953 0.01766 0.00460
Au6 0.00446 0.01354 -0.00788
Au7 -0.03364 0.01406 -0.00309
Au8 -0.04576 0.03046 0.01895
Au9 -0.03145 0.01623 -0.01793
Au10 0.01142 -0.02474 0.02279
Au11 0.02427 -0.01843 -0.00961
Au12 0.00830 -0.02733 0.05049
Au13 -0.01142 0.02474 -0.02279
Au14 0.03364 -0.01406 0.00309
Au15 0.03145 -0.01623 0.01793
Au16 0.04576 -0.03046 -0.01895
Au17 -0.02014 0.03361 0.03221
Au18 -0.00446 -0.01354 0.00788
Au19 -0.02953 -0.01766 -0.00460
Au20 0.03597 0.02081 -0.03566
Au21 0.01436 -0.00426 -0.05002
Au22 -0.01436 0.00426 0.05002
Au23 -0.03156 0.00770 -0.02388
Au24 0.05409 0.01035 0.02434
Au25 0.05492 -0.00693 0.01314
Au26 0.04048 0.00824 -0.00989
Au27 -0.05409 -0.01035 -0.02434
Au28 -0.04048 -0.00824 0.00989
Au29 -0.05492 0.00693 -0.01314
Au30 0.03156 -0.00770 0.02388

strain xz -2%
stress -0.0333 -0.0383 -0.0441 0.0090 -0.7426 -0.0033
Zn1 -0.03140 -0.01279 -0.00855
Zn2 0.01630 0.00816 -0.04413
Zn3 -0.03230 0.01620 -0.01339
Zn4 0.02585 0.00023 0.02951
Zn5 -0.03810 0.00059 -0.00016
Zn6 -0.02155 -0.00682 0.00532
Zn7 0.03810 -0.00059 0.00016
Zn8 -0.02585 -0.00023 -0.02951
Zn9 0.03230 -0.01620 0.01339
Zn10 0.03140 0.01279 0.00855
Zn11 0.02155 0.00682 -0.00532
Zn12 -0.01630 -0.00816 0.04413
Zn13 0.03264 -0.01253 -0.03030
Zn14 -0.01573 0.00067 -0.04948
Zn15 0.01573 -0.00067 0.04948
Zn16 -0.03264 0.01253 0.03030
Zn17 0.02733 0.00517 0.02734
Zn18 -0.02733 -0.00517 -0.02734
Ba1 0.00000 0.00000 0.00000
Ba2 -0.00074 0.00076 0.01156
Ba3 0.00748 -0.00439 0.00780
Ba4 0.00074 -0.00076 -0.01156
Ba5 -0.00748 0.00439 -0.00780
Ba6 0.00000 0.00000 0.00000
Au1 0.02770 -0.02452 -0.01278
Au2 0.01211 -0.01640 0.04679
Au3 0.03882 0.02065 -0.03249
Au4 -0.01827 0.03518 0.04010
Au5 -0.03071 -0.01440 -0.00479
Au6 -0.00574 -0.01375 0.01008
Au7 0.02754 -0.01369 0.00413
Au8 0.04739 -0.02436 -0.02454
Au9 0.03089 -0.02157 0.01518
Au10 -0.01257 0.02349 -0.01462
Au11 -0.02770 0.02452 0.01278
Au12 -0.01211 0.01640 -0.04679
Au13 0.01257 -0.02349 0.01462
Au14 -0.02754 0.01369 -0.00413
Au15 -0.03089 0.02157 -0.01518
Au16 -0.04739 0.02436 0.02454
Au17 0.01827 -0.03518 -0.04010
Au18 0.00574 0.01375 -0.01008
Au19 0.03071 0.01440 0.00479
Au20 -0.03882 -0.02065 0.03249
Au21 -0.01350 0.01710 0.05519
Au22 0.01350 -0.01710 -0.05519
Au23 0.02858 -0.00888 0.01411
Au24 -0.04972 -0.00869 -0.02597
Au25 -0.05882 0.00822 -0.00860
Au26 -0.03977 -0.01439 0.00784
Au27 0.04972 0.00869 0.02597
Au28 0.03977 0.01439 -0.00784
Au29 0.05882 -0.00822 0.00860
Au30 -0.02858 0.00888 -0.01411

strain xy +2%
stress -0.0169 -0.0863 -0.0626 0.0147 0.0050 0.7340
Zn1 -0.02796 -0.00586 -0.00250
Zn2 -0.02550 -0.02531 -0.00187
Zn3 -0.02195 -0.01977 -0.00610
Zn4 0.03133 0.01293 -0.00261
Zn5 0.03059 0.01026 -0.00587
Zn6 0.03735 0.00725 -0.01333
Zn7 -0.03059 -0.01026 0.00587
Zn8 -0.03133 -0.01293 0.00261
Zn9 0.02195 0.01977 0.00610
Zn10 0.02796 0.00586 0.00250
Zn11 -0.03735 -0.00725 0.01333
Zn12 0.02550 0.02531 0.00187
Zn13 -0.02076 -0.04117 0.00630
Zn14 -0.02037 -0.03487 -0.00099
Zn15 0.02037 0.03487 0.00099
Zn16 0.02076 0.04117 -0.00630
Zn17 -0.02270 0.02724 0.01533
Zn18 0.02270 -0.02724 -0.01533
Ba1 0.00000 0.00000 0.00000
Ba2 -0.00776 0.00026 -0.00002
Ba3 -0.00222 -0.00323 -0.00038
Ba4 0.00776 -0.00026 0.00002
Ba5 0.00222 0.00323 0.00038
Ba6 0.00000 0.00000 0.00000
Au1 0.04686 -0.00821 0.02114
Au2 -0.03704 0.03107 0.02609
Au3 -0.04299 0.01447 -0.02256
Au4 -0.04432 -0.01111 -0.02821
Au5 0.04463 -0.01682 0.02479
Au6 -0.04246 0.01824 0.02019
Au7 0.02104 -0.00477 0.00332
Au8 0.03599 0.04151 0.02231
Au9 -0.03362 -0.02557 0.02395
Au10 0.04829 0.00597 -0.01409
Au11 -0.04686 0.00821 -0.02114
Au12 0.03704 -0.03107 -0.02609
Au13 -0.04829 -0.00597 0.01409
Au14 -0.02104 0.00477 -0.00332
Au15 0.03362 0.02557 -0.02395
Au16 -0.03599 -0.04151 -0.02231
Au17 0.04432 0.01111 0.02821
Au18 0.04246 -0.01824 -0.02019
Au19 -0.04463 0.01682 -0.02479
Au20 0.04299 -0.01447 0.02256
Au21 -0.02412 0.04780 -0.02115
Au22 0.02412 -0.04780 0.02115
Au23 -0.05379 -0.01280 0.01140
Au24 -0.04530 0.01966 0.01205
Au25 0.02555 0.02437 0.00152
Au26 -0.04056 0.01645 0.02139
Au27 0.04530 -0.01966 -0.01205
Au28 0.04056 -0.01645 -0.02139
Au29 -0.02555 -0.02437 -0.00152
Au30 0.05379 0.01280 -0.01140

strain xy -2%
stress -0.0403 -0.0054 -0.0145 -0.0070 -0.0117 -0.7336
Zn1 0.02384 0.00295 -0.00041
Zn2 0.02597 0.02526 0.00724
Zn3 0.02541 0.02596 0.00255
Zn4 -0.03517 -0.01760 0.00650
Zn5 -0.03168 -0.01240 -0.00086
Zn6 -0.03665 -0.01189 0.00788
Zn7 0.03168 0.01240 0.00086
Zn8 0.03517 0.01760 -0.00650
Zn9 -0.02541 -0.02596 -0.00255
Zn10 -0.02384 -0.00295 0.00041
Zn11 0.03665 0.01189 -0.00788
Zn12 -0.02597 -0.02526 -0.00724
Zn13 0.02633 0.03562 0.00068
Zn14 0.02387 0.03570 -0.00729
Zn15 -0.02387 -0.03570 0.00729
Zn16 -0.02633 -0.03562 -0.00068
Zn17 0.01444 -0.02484 -0.00963
Zn18 -0.01444 0.02484 0.00963
Ba1 0.00000 0.00000 0.00000
Ba2 0.01130 -0.00106 0.00165
Ba3 0.00817 0.00365 0.00392
Ba4 -0.01130 0.00106 -0.00165
Ba5 -0.00817 -0.00365 -0.00392
Ba6 0.00000 0.00000 0.00000
Au1 -0.04360 0.00603 -0.01665
Au2 0.03494 -0.02783 -0.01697
Au3 0.04821 -0.01406 0.02292
Au4 0.04522 0.01165 0.02410
Au5 -0.04289 0.02997 -0.02480
Au6 0.03930 -0.01779 -0.01801
Au7 -0.02658 0.00656 -0.00322
Au8 -0.03538 -0.03918 -0.02474
Au9 0.03395 0.02243 -0.02649
Au10 -0.04838 -0.00550 0.01100
Au11 0.04360 -0.00603 0.01665
Au12 -0.03494 0.02783 0.01697
Au13 0.04838 0.00550 -0.01100
Au14 0.02658 -0.00656 0.00322
Au15 -0.03395 -0.02243 0.02649
Au16 0.03538 0.03918 0.02474
Au17 -0.04522 -0.01165 -0.02410
Au18 -0.03930 0.01779 0.01801
Au19 0.04289 -0.02997 0.02480
Au20 -0.04821 0.01406 -0.02292
Au21 0.01606 -0.04755 0.01297
Au22 -0.01606 0.04755 -0.01297
Au23 0.05283 0.01062 -0.01120
Au24 0.05026 -0.01821 -0.01216
Au25 -0.02669 -0.01311 0.00323
Au26 0.03733 -0.03399 -0.02002
Au27 -0.05026 0.01821 0.01216
Au28 -0.03733 0.03399 0.02002
Au29 0.02669 0.01311 -0.00323
Au30 -0.05283 -0.01062 0.01120
```

### The squeezed cell

Its vectors, as rows in Å, are:

```
 5.4271  -0.0233   0.0034
 0.3228   8.0180  -0.0039
 0.1844  -0.0164  23.9457
```

It returned this stress in GPa, positive in tension:

```
-1.0931   0.0008  -0.0030
 0.0008  -1.0926   0.0048
-0.0030   0.0048  -1.0992
```

So its pressure is +1.0961 GPa from the relaxed cell's -0.0011, at a volume -1.20% from it. The largest force left on an atom is 5.1 meV/Å. Its displaced cells returned these forces in eV/Å, with the shifts in Å:

```
at rest
Zn1 -0.00129 0.00011 0.00067
Zn2 0.00108 -0.00131 0.00037
Zn3 0.00063 0.00326 0.00028
Zn4 -0.00236 -0.00076 -0.00054
Zn5 -0.00056 -0.00056 0.00001
Zn6 0.00080 -0.00076 0.00089
Zn7 0.00056 0.00056 -0.00001
Zn8 0.00236 0.00076 0.00054
Zn9 -0.00063 -0.00326 -0.00028
Zn10 0.00129 -0.00011 -0.00067
Zn11 -0.00080 0.00076 -0.00089
Zn12 -0.00108 0.00131 -0.00037
Zn13 0.00077 -0.00140 -0.00032
Zn14 0.00150 -0.00078 -0.00079
Zn15 -0.00150 0.00078 0.00079
Zn16 -0.00077 0.00140 0.00032
Zn17 -0.00228 0.00215 -0.00051
Zn18 0.00228 -0.00215 0.00051
Ba1 0.00000 0.00000 0.00000
Ba2 0.00080 -0.00036 0.00120
Ba3 0.00045 0.00088 0.00162
Ba4 -0.00080 0.00036 -0.00120
Ba5 -0.00045 -0.00088 -0.00162
Ba6 0.00000 0.00000 0.00000
Au1 0.00219 0.00060 -0.00097
Au2 -0.00162 0.00097 0.00024
Au3 0.00154 -0.00215 -0.00044
Au4 0.00071 0.00028 -0.00128
Au5 0.00113 0.00135 0.00075
Au6 -0.00074 0.00056 0.00238
Au7 -0.00133 0.00179 0.00011
Au8 0.00001 0.00357 -0.00285
Au9 0.00021 -0.00282 -0.00211
Au10 0.00043 0.00072 -0.00199
Au11 -0.00219 -0.00060 0.00097
Au12 0.00162 -0.00097 -0.00024
Au13 -0.00043 -0.00072 0.00199
Au14 0.00133 -0.00179 -0.00011
Au15 -0.00021 0.00282 0.00211
Au16 -0.00001 -0.00357 0.00285
Au17 -0.00071 -0.00028 0.00128
Au18 0.00074 -0.00056 -0.00238
Au19 -0.00113 -0.00135 -0.00075
Au20 -0.00154 0.00215 0.00044
Au21 -0.00246 0.00121 0.00055
Au22 0.00246 -0.00121 -0.00055
Au23 -0.00135 -0.00002 -0.00041
Au24 0.00159 0.00101 -0.00137
Au25 -0.00079 0.00178 0.00202
Au26 -0.00164 -0.00483 0.00009
Au27 -0.00159 -0.00101 0.00137
Au28 0.00164 0.00483 -0.00009
Au29 0.00079 -0.00178 -0.00202
Au30 0.00135 0.00002 0.00041

Zn1 moved by 0.01500 -0.00006 0.00001
Zn1 -0.08055 -0.01566 -0.01281
Zn2 0.00107 -0.00157 0.00081
Zn3 0.04014 -0.00033 -0.00292
Zn4 -0.00215 -0.00076 -0.00060
Zn5 0.00012 -0.00080 0.00042
Zn6 0.00069 -0.00050 0.00054
Zn7 0.00053 0.00059 0.00001
Zn8 0.00230 0.00077 0.00046
Zn9 -0.00066 -0.00332 -0.00022
Zn10 0.00131 -0.00010 -0.00065
Zn11 -0.00077 0.00074 -0.00092
Zn12 -0.00094 0.00139 -0.00033
Zn13 0.00076 -0.00099 -0.00072
Zn14 0.00161 -0.00088 -0.00080
Zn15 -0.00528 0.00203 0.00085
Zn16 -0.00016 0.00184 0.00075
Zn17 -0.00232 0.00247 -0.00065
Zn18 0.00234 -0.00174 0.00037
Ba1 -0.00008 -0.00002 0.00038
Ba2 0.00169 -0.00091 -0.00087
Ba3 0.00052 0.00084 0.00172
Ba4 -0.00080 0.00023 -0.00131
Ba5 0.00067 -0.00488 -0.00205
Ba6 0.00007 -0.00028 -0.00042
Au1 0.00223 0.00065 -0.00093
Au2 -0.00161 0.00063 0.00066
Au3 0.00787 -0.01117 0.01319
Au4 0.00263 -0.00467 -0.00445
Au5 0.00820 0.01385 -0.01092
Au6 -0.00074 0.00053 0.00223
Au7 -0.00116 0.00173 0.00035
Au8 0.01028 0.02181 0.00581
Au9 0.00029 -0.00294 -0.00233
Au10 0.00045 0.00080 -0.00178
Au11 -0.00209 -0.00061 0.00093
Au12 0.00151 -0.00088 -0.00022
Au13 -0.00049 -0.00077 0.00208
Au14 0.00130 -0.00188 -0.00023
Au15 -0.00017 0.00282 0.00214
Au16 -0.00005 -0.00365 0.00294
Au17 -0.00071 -0.00033 0.00127
Au18 0.00077 -0.00053 -0.00241
Au19 -0.00114 -0.00135 -0.00077
Au20 -0.00157 0.00222 0.00041
Au21 -0.00274 0.00121 0.00058
Au22 0.00599 -0.00074 0.00029
Au23 -0.00119 -0.00001 -0.00001
Au24 0.00153 0.00114 -0.00129
Au25 -0.00074 0.00177 0.00214
Au26 0.00039 -0.00790 -0.00566
Au27 0.00725 0.00755 0.01711
Au28 0.00162 0.00467 0.00004
Au29 0.00077 -0.00209 -0.00219
Au30 0.00121 -0.00001 -0.00001

Zn1 moved by -0.01500 0.00006 -0.00001
Zn1 0.07838 0.01638 0.01347
Zn2 0.00108 -0.00106 -0.00006
Zn3 -0.03931 0.00675 0.00359
Zn4 -0.00257 -0.00077 -0.00048
Zn5 -0.00124 -0.00033 -0.00036
Zn6 0.00090 -0.00103 0.00124
Zn7 0.00060 0.00053 -0.00003
Zn8 0.00243 0.00076 0.00062
Zn9 -0.00061 -0.00321 -0.00035
Zn10 0.00127 -0.00011 -0.00068
Zn11 -0.00083 0.00078 -0.00086
Zn12 -0.00121 0.00123 -0.00042
Zn13 0.00079 -0.00181 0.00008
Zn14 0.00139 -0.00068 -0.00077
Zn15 0.00226 -0.00057 0.00082
Zn16 -0.00139 0.00095 -0.00014
Zn17 -0.00225 0.00182 -0.00038
Zn18 0.00222 -0.00256 0.00065
Ba1 0.00008 0.00002 -0.00037
Ba2 -0.00008 0.00020 0.00329
Ba3 0.00039 0.00092 0.00152
Ba4 -0.00079 0.00049 -0.00109
Ba5 -0.00160 0.00307 -0.00120
Ba6 -0.00006 0.00028 0.00042
Au1 0.00214 0.00055 -0.00100
Au2 -0.00163 0.00134 -0.00013
Au3 -0.00470 0.00665 -0.01356
Au4 -0.00117 0.00544 0.00192
Au5 -0.00601 -0.01160 0.01277
Au6 -0.00074 0.00057 0.00252
Au7 -0.00150 0.00186 -0.00012
Au8 -0.01000 -0.01401 -0.01106
Au9 0.00012 -0.00270 -0.00188
Au10 0.00042 0.00064 -0.00220
Au11 -0.00228 -0.00058 0.00101
Au12 0.00173 -0.00106 -0.00027
Au13 -0.00038 -0.00068 0.00189
Au14 0.00136 -0.00170 0.00000
Au15 -0.00025 0.00282 0.00207
Au16 0.00003 -0.00348 0.00276
Au17 -0.00072 -0.00022 0.00129
Au18 0.00071 -0.00059 -0.00234
Au19 -0.00112 -0.00135 -0.00072
Au20 -0.00152 0.00208 0.00048
Au21 -0.00218 0.00121 0.00051
Au22 -0.00108 -0.00164 -0.00140
Au23 -0.00152 -0.00004 -0.00080
Au24 0.00165 0.00088 -0.00144
Au25 -0.00084 0.00179 0.00189
Au26 -0.00368 -0.00181 0.00558
Au27 -0.01066 -0.01001 -0.01504
Au28 0.00165 0.00498 -0.00021
Au29 0.00081 -0.00146 -0.00184
Au30 0.00149 0.00006 0.00082

Zn1 moved by 0.00060 0.01499 -0.00001
Zn1 -0.02055 -0.07564 0.00349
Zn2 0.00124 0.00095 0.00092
Zn3 0.00561 -0.00201 0.00183
Zn4 -0.00244 -0.00050 -0.00057
Zn5 -0.00117 -0.00029 0.00014
Zn6 0.00111 -0.00048 0.00033
Zn7 0.00063 0.00054 -0.00002
Zn8 0.00252 0.00077 0.00078
Zn9 -0.00067 -0.00324 -0.00030
Zn10 0.00130 -0.00012 -0.00054
Zn11 -0.00084 0.00089 -0.00098
Zn12 -0.00107 0.00126 -0.00035
Zn13 0.00070 -0.00144 -0.00041
Zn14 0.00149 -0.00066 -0.00080
Zn15 -0.00076 0.01146 -0.01490
Zn16 -0.00070 0.00143 0.00148
Zn17 -0.00208 0.00201 -0.00029
Zn18 0.00266 -0.00189 0.00109
Ba1 -0.00007 -0.00003 -0.00002
Ba2 0.00006 -0.00116 0.00239
Ba3 0.00035 0.00087 0.00170
Ba4 -0.00085 0.00032 -0.00107
Ba5 -0.00505 0.00906 0.00054
Ba6 0.00016 0.00030 -0.00012
Au1 0.00222 0.00075 -0.00086
Au2 -0.00133 0.00029 -0.00153
Au3 -0.00536 -0.00036 -0.00820
Au4 -0.00890 0.01570 0.00392
Au5 0.01369 0.01880 -0.01347
Au6 -0.00065 0.00039 0.00304
Au7 -0.00117 0.00181 -0.00001
Au8 0.01723 0.02037 0.01123
Au9 0.00024 -0.00267 -0.00238
Au10 0.00084 0.00086 -0.00249
Au11 -0.00226 -0.00046 0.00116
Au12 0.00165 -0.00099 -0.00021
Au13 -0.00038 -0.00079 0.00188
Au14 0.00149 -0.00176 -0.00010
Au15 -0.00027 0.00289 0.00201
Au16 0.00003 -0.00350 0.00285
Au17 -0.00066 -0.00039 0.00121
Au18 0.00063 -0.00065 -0.00240
Au19 -0.00108 -0.00126 -0.00073
Au20 -0.00165 0.00218 0.00051
Au21 -0.00241 0.00125 0.00061
Au22 0.00103 -0.00095 -0.00305
Au23 -0.00146 -0.00016 -0.00068
Au24 0.00151 0.00104 -0.00141
Au25 -0.00056 0.00183 0.00195
Au26 -0.00471 -0.00513 0.00124
Au27 0.00661 0.00556 0.01242
Au28 0.00169 0.00490 -0.00017
Au29 0.00086 -0.00201 -0.00144
Au30 0.00157 0.00004 0.00079

Zn1 moved by -0.00060 -0.01499 0.00001
Zn1 0.01848 0.07426 -0.00311
Zn2 0.00092 -0.00357 -0.00013
Zn3 -0.00436 0.00852 -0.00129
Zn4 -0.00228 -0.00103 -0.00051
Zn5 0.00003 -0.00082 -0.00009
Zn6 0.00049 -0.00104 0.00145
Zn7 0.00050 0.00058 0.00000
Zn8 0.00221 0.00076 0.00030
Zn9 -0.00060 -0.00329 -0.00026
Zn10 0.00128 -0.00009 -0.00079
Zn11 -0.00076 0.00064 -0.00080
Zn12 -0.00109 0.00136 -0.00040
Zn13 0.00084 -0.00136 -0.00024
Zn14 0.00150 -0.00089 -0.00078
Zn15 -0.00222 -0.00947 0.01578
Zn16 -0.00085 0.00138 -0.00084
Zn17 -0.00248 0.00229 -0.00074
Zn18 0.00191 -0.00240 -0.00008
Ba1 0.00007 0.00003 0.00002
Ba2 0.00153 0.00044 0.00005
Ba3 0.00056 0.00090 0.00153
Ba4 -0.00075 0.00039 -0.00133
Ba5 0.00431 -0.01109 -0.00388
Ba6 -0.00016 -0.00031 0.00012
Au1 0.00216 0.00045 -0.00108
Au2 -0.00191 0.00169 0.00208
Au3 0.00853 -0.00383 0.00741
Au4 0.00967 -0.01388 -0.00630
Au5 -0.01217 -0.01688 0.01579
Au6 -0.00083 0.00072 0.00171
Au7 -0.00149 0.00177 0.00024
Au8 -0.01621 -0.01240 -0.01612
Au9 0.00017 -0.00297 -0.00184
Au10 0.00003 0.00058 -0.00148
Au11 -0.00211 -0.00074 0.00078
Au12 0.00159 -0.00096 -0.00028
Au13 -0.00049 -0.00066 0.00209
Au14 0.00117 -0.00183 -0.00013
Au15 -0.00014 0.00275 0.00221
Au16 -0.00005 -0.00364 0.00286
Au17 -0.00077 -0.00017 0.00135
Au18 0.00085 -0.00046 -0.00236
Au19 -0.00118 -0.00144 -0.00076
Au20 -0.00144 0.00212 0.00038
Au21 -0.00250 0.00117 0.00049
Au22 0.00387 -0.00150 0.00197
Au23 -0.00125 0.00010 -0.00015
Au24 0.00167 0.00098 -0.00131
Au25 -0.00102 0.00173 0.00209
Au26 0.00140 -0.00449 -0.00099
Au27 -0.01007 -0.00762 -0.01005
Au28 0.00159 0.00476 0.00000
Au29 0.00072 -0.00155 -0.00261
Au30 0.00114 0.00001 0.00002

Zn1 moved by 0.00012 -0.00001 0.01500
Zn1 -0.01525 0.00444 -0.07906
Zn2 0.00165 -0.00159 0.00069
Zn3 0.00348 0.00473 -0.00581
Zn4 -0.00223 -0.00071 -0.00057
Zn5 0.00019 -0.00141 0.00137
Zn6 0.00093 -0.00141 0.00224
Zn7 0.00056 0.00057 -0.00004
Zn8 0.00240 0.00082 0.00044
Zn9 -0.00071 -0.00321 -0.00033
Zn10 0.00131 0.00002 -0.00060
Zn11 -0.00078 0.00076 -0.00093
Zn12 -0.00103 0.00132 -0.00031
Zn13 0.00049 -0.00141 -0.00007
Zn14 0.00151 -0.00050 -0.00088
Zn15 -0.00235 -0.01466 0.01159
Zn16 -0.00027 0.00132 0.00155
Zn17 -0.00208 0.00199 -0.00069
Zn18 0.00256 -0.00146 0.00199
Ba1 -0.00004 -0.00011 0.00018
Ba2 -0.00204 0.00193 0.00715
Ba3 0.00036 0.00085 0.00174
Ba4 -0.00087 0.00037 -0.00126
Ba5 -0.00112 0.00117 -0.00300
Ba6 0.00016 0.00037 0.00088
Au1 0.00224 0.00073 -0.00098
Au2 -0.00153 0.00279 -0.00011
Au3 0.01603 -0.01263 0.02074
Au4 -0.00172 0.00136 -0.00197
Au5 -0.01219 -0.01372 0.01003
Au6 -0.00071 0.00059 0.00221
Au7 -0.00138 0.00168 0.00033
Au8 0.00921 0.01688 0.00322
Au9 0.00028 -0.00262 -0.00199
Au10 0.00005 0.00071 -0.00182
Au11 -0.00216 -0.00070 0.00089
Au12 0.00161 -0.00092 0.00000
Au13 -0.00043 -0.00075 0.00196
Au14 0.00126 -0.00191 -0.00008
Au15 -0.00027 0.00279 0.00205
Au16 0.00002 -0.00356 0.00283
Au17 -0.00061 -0.00020 0.00120
Au18 0.00086 -0.00055 -0.00236
Au19 -0.00113 -0.00130 -0.00069
Au20 -0.00155 0.00217 0.00053
Au21 -0.00230 0.00119 0.00047
Au22 0.00105 -0.00357 0.00015
Au23 -0.00151 -0.00067 -0.00113
Au24 0.00177 0.00104 -0.00164
Au25 -0.00070 0.00206 0.00226
Au26 -0.01010 -0.00110 0.01424
Au27 0.01379 0.01291 0.01551
Au28 0.00140 0.00483 -0.00007
Au29 0.00066 -0.00220 -0.00192
Au30 0.00127 0.00048 -0.00015

Zn1 moved by -0.00012 0.00001 -0.01500
Zn1 0.01210 -0.00299 0.08138
Zn2 0.00051 -0.00105 0.00006
Zn3 -0.00209 0.00183 0.00638
Zn4 -0.00249 -0.00082 -0.00052
Zn5 -0.00130 0.00026 -0.00130
Zn6 0.00067 -0.00012 -0.00045
Zn7 0.00057 0.00055 0.00002
Zn8 0.00233 0.00071 0.00065
Zn9 -0.00056 -0.00332 -0.00023
Zn10 0.00127 -0.00023 -0.00073
Zn11 -0.00082 0.00076 -0.00084
Zn12 -0.00113 0.00130 -0.00044
Zn13 0.00105 -0.00140 -0.00058
Zn14 0.00148 -0.00106 -0.00070
Zn15 -0.00062 0.01689 -0.01044
Zn16 -0.00127 0.00143 -0.00098
Zn17 -0.00248 0.00229 -0.00034
Zn18 0.00200 -0.00285 -0.00099
Ba1 0.00004 0.00012 -0.00018
Ba2 0.00353 -0.00255 -0.00456
Ba3 0.00055 0.00091 0.00149
Ba4 -0.00072 0.00034 -0.00114
Ba5 0.00022 -0.00296 -0.00020
Ba6 -0.00016 -0.00036 -0.00091
Au1 0.00214 0.00047 -0.00096
Au2 -0.00172 -0.00084 0.00061
Au3 -0.01203 0.00774 -0.02055
Au4 0.00319 -0.00089 -0.00065
Au5 0.01400 0.01583 -0.00833
Au6 -0.00077 0.00052 0.00255
Au7 -0.00128 0.00191 -0.00011
Au8 -0.00891 -0.00941 -0.00890
Au9 0.00014 -0.00302 -0.00223
Au10 0.00081 0.00074 -0.00215
Au11 -0.00221 -0.00049 0.00105
Au12 0.00163 -0.00102 -0.00049
Au13 -0.00043 -0.00070 0.00201
Au14 0.00141 -0.00168 -0.00015
Au15 -0.00015 0.00285 0.00216
Au16 -0.00004 -0.00357 0.00288
Au17 -0.00082 -0.00035 0.00136
Au18 0.00062 -0.00057 -0.00239
Au19 -0.00114 -0.00139 -0.00081
Au20 -0.00153 0.00212 0.00037
Au21 -0.00262 0.00122 0.00063
Au22 0.00388 0.00115 -0.00122
Au23 -0.00120 0.00062 0.00033
Au24 0.00141 0.00098 -0.00109
Au25 -0.00088 0.00149 0.00177
Au26 0.00750 -0.00874 -0.01529
Au27 -0.01794 -0.01572 -0.01357
Au28 0.00187 0.00482 -0.00010
Au29 0.00092 -0.00133 -0.00211
Au30 0.00144 -0.00043 0.00096

Zn2 moved by 0.01500 -0.00006 0.00001
Zn1 -0.00129 0.00025 0.00123
Zn2 -0.08371 0.01524 -0.02040
Zn3 0.00174 0.00197 0.00068
Zn4 -0.00237 -0.00110 -0.00033
Zn5 0.00084 -0.00008 -0.00096
Zn6 -0.00346 0.00038 0.00207
Zn7 0.00061 0.00061 0.00003
Zn8 0.00234 0.00055 0.00075
Zn9 -0.00079 -0.00323 -0.00031
Zn10 0.00142 -0.00011 -0.00062
Zn11 -0.00089 0.00084 -0.00088
Zn12 -0.00101 0.00130 -0.00036
Zn13 0.00080 -0.00158 -0.00025
Zn14 0.00159 -0.00075 -0.00082
Zn15 -0.00140 0.00069 0.00057
Zn16 -0.00071 0.00128 0.00038
Zn17 -0.00231 0.00207 -0.00046
Zn18 0.00226 -0.00227 0.00043
Ba1 -0.00001 0.00024 0.00010
Ba2 0.00237 0.00485 -0.00150
Ba3 0.00043 0.00084 0.00145
Ba4 -0.00080 0.00045 -0.00113
Ba5 0.00134 0.00101 -0.00831
Ba6 0.00005 0.00006 -0.00004
Au1 0.00246 0.00057 -0.00077
Au2 0.05259 0.00673 -0.00688
Au3 0.00182 -0.00178 -0.00135
Au4 0.00763 0.01221 0.01275
Au5 0.00630 -0.01762 0.00641
Au6 -0.00059 0.00045 0.00242
Au7 -0.00112 0.00197 0.00001
Au8 0.00645 -0.01309 -0.01188
Au9 0.00009 -0.00193 -0.00201
Au10 0.01022 -0.00665 0.02311
Au11 -0.00234 -0.00067 0.00105
Au12 0.00153 -0.00098 -0.00019
Au13 -0.00052 -0.00077 0.00180
Au14 0.00144 -0.00181 0.00009
Au15 -0.00018 0.00260 0.00206
Au16 0.00000 -0.00361 0.00295
Au17 -0.00075 -0.00025 0.00118
Au18 0.00071 -0.00059 -0.00247
Au19 -0.00119 -0.00136 -0.00086
Au20 -0.00156 0.00226 0.00049
Au21 -0.00249 0.00124 0.00052
Au22 0.00225 -0.00115 -0.00004
Au23 -0.00138 0.00012 -0.00053
Au24 0.00157 0.00095 -0.00143
Au25 -0.00076 0.00182 0.00215
Au26 -0.00167 -0.00462 -0.00005
Au27 -0.00147 -0.00084 0.00138
Au28 0.00160 0.00496 -0.00005
Au29 0.00072 -0.00167 -0.00180
Au30 0.00156 0.00001 0.00066

Zn2 moved by -0.01500 0.00006 -0.00001
Zn1 -0.00128 -0.00004 0.00009
Zn2 0.08676 -0.01719 0.02145
Zn3 -0.00048 0.00454 -0.00015
Zn4 -0.00237 -0.00045 -0.00075
Zn5 -0.00197 -0.00099 0.00103
Zn6 0.00501 -0.00207 -0.00043
Zn7 0.00052 0.00051 -0.00005
Zn8 0.00239 0.00097 0.00034
Zn9 -0.00047 -0.00330 -0.00025
Zn10 0.00116 -0.00011 -0.00072
Zn11 -0.00071 0.00069 -0.00089
Zn12 -0.00114 0.00132 -0.00039
Zn13 0.00074 -0.00123 -0.00040
Zn14 0.00140 -0.00080 -0.00075
Zn15 -0.00159 0.00086 0.00099
Zn16 -0.00084 0.00153 0.00027
Zn17 -0.00226 0.00222 -0.00055
Zn18 0.00230 -0.00202 0.00059
Ba1 0.00001 -0.00024 -0.00010
Ba2 -0.00072 -0.00565 0.00395
Ba3 0.00048 0.00093 0.00179
Ba4 -0.00080 0.00026 -0.00127
Ba5 -0.00230 -0.00274 0.00495
Ba6 -0.00005 -0.00006 0.00003
Au1 0.00192 0.00060 -0.00114
Au2 -0.05683 -0.00455 0.00743
Au3 0.00122 -0.00250 0.00045
Au4 -0.00626 -0.01205 -0.01578
Au5 -0.00402 0.02084 -0.00508
Au6 -0.00088 0.00066 0.00234
Au7 -0.00155 0.00162 0.00021
Au8 -0.00634 0.01964 0.00588
Au9 0.00036 -0.00372 -0.00219
Au10 -0.00924 0.00788 -0.02629
Au11 -0.00204 -0.00053 0.00088
Au12 0.00171 -0.00096 -0.00030
Au13 -0.00034 -0.00068 0.00217
Au14 0.00122 -0.00177 -0.00033
Au15 -0.00023 0.00304 0.00216
Au16 -0.00003 -0.00352 0.00276
Au17 -0.00068 -0.00031 0.00138
Au18 0.00077 -0.00053 -0.00227
Au19 -0.00108 -0.00134 -0.00063
Au20 -0.00152 0.00203 0.00040
Au21 -0.00242 0.00118 0.00058
Au22 0.00266 -0.00127 -0.00109
Au23 -0.00133 -0.00017 -0.00028
Au24 0.00161 0.00106 -0.00130
Au25 -0.00082 0.00174 0.00189
Au26 -0.00160 -0.00503 0.00023
Au27 -0.00171 -0.00118 0.00137
Au28 0.00167 0.00470 -0.00012
Au29 0.00086 -0.00189 -0.00223
Au30 0.00114 0.00004 0.00015

Zn2 moved by 0.00060 0.01499 -0.00001
Zn1 -0.00153 0.00238 0.00041
Zn2 0.01388 -0.08484 -0.01244
Zn3 -0.00060 0.00501 0.00112
Zn4 -0.00241 -0.00070 -0.00112
Zn5 -0.00120 0.00029 0.00190
Zn6 0.00303 0.01470 0.02149
Zn7 0.00056 0.00059 -0.00012
Zn8 0.00225 0.00079 0.00035
Zn9 -0.00064 -0.00331 -0.00023
Zn10 0.00138 -0.00016 -0.00065
Zn11 -0.00080 0.00077 -0.00087
Zn12 -0.00109 0.00130 -0.00038
Zn13 0.00096 -0.00144 -0.00036
Zn14 0.00150 -0.00081 -0.00069
Zn15 -0.00172 0.00085 0.00159
Zn16 -0.00102 0.00144 0.00017
Zn17 -0.00248 0.00208 -0.00071
Zn18 0.00248 -0.00197 0.00064
Ba1 -0.00023 -0.00019 -0.00064
Ba2 0.00633 0.01049 -0.00291
Ba3 0.00041 0.00094 0.00158
Ba4 -0.00083 0.00031 -0.00133
Ba5 0.00205 -0.00138 -0.00621
Ba6 0.00003 -0.00007 0.00009
Au1 0.00191 0.00054 -0.00173
Au2 -0.00605 -0.00593 -0.00331
Au3 0.00481 0.00005 -0.00137
Au4 0.01365 0.01097 0.01440
Au5 -0.01276 0.02571 -0.01163
Au6 -0.00105 0.00038 0.00204
Au7 -0.00094 0.00218 -0.00028
Au8 -0.01386 0.02489 0.00673
Au9 0.00106 -0.00320 -0.00142
Au10 -0.00443 0.00264 -0.00957
Au11 -0.00203 -0.00059 0.00125
Au12 0.00164 -0.00099 -0.00028
Au13 -0.00053 -0.00068 0.00205
Au14 0.00122 -0.00182 -0.00028
Au15 -0.00012 0.00281 0.00200
Au16 -0.00002 -0.00350 0.00280
Au17 -0.00072 -0.00019 0.00128
Au18 0.00063 -0.00063 -0.00233
Au19 -0.00112 -0.00131 -0.00075
Au20 -0.00157 0.00212 0.00054
Au21 -0.00252 0.00127 0.00053
Au22 0.00242 -0.00185 -0.00196
Au23 -0.00134 0.00009 -0.00040
Au24 0.00161 0.00104 -0.00133
Au25 -0.00074 0.00168 0.00224
Au26 -0.00145 -0.00507 0.00066
Au27 -0.00179 -0.00093 0.00097
Au28 0.00162 0.00480 0.00002
Au29 0.00085 -0.00159 -0.00217
Au30 0.00132 0.00000 0.00065

Zn2 moved by -0.00060 -0.01499 0.00001
Zn1 -0.00104 -0.00216 0.00089
Zn2 -0.01103 0.08132 0.01429
Zn3 0.00185 0.00151 -0.00062
Zn4 -0.00231 -0.00083 0.00004
Zn5 0.00008 -0.00144 -0.00187
Zn6 -0.00139 -0.01561 -0.01878
Zn7 0.00057 0.00053 0.00010
Zn8 0.00248 0.00074 0.00073
Zn9 -0.00062 -0.00322 -0.00033
Zn10 0.00120 -0.00005 -0.00068
Zn11 -0.00080 0.00076 -0.00090
Zn12 -0.00107 0.00132 -0.00037
Zn13 0.00059 -0.00136 -0.00029
Zn14 0.00149 -0.00075 -0.00088
Zn15 -0.00126 0.00070 -0.00003
Zn16 -0.00053 0.00136 0.00048
Zn17 -0.00208 0.00221 -0.00031
Zn18 0.00209 -0.00232 0.00038
Ba1 0.00024 0.00020 0.00064
Ba2 -0.00495 -0.01146 0.00547
Ba3 0.00050 0.00082 0.00165
Ba4 -0.00076 0.00040 -0.00107
Ba5 -0.00294 -0.00041 0.00298
Ba6 -0.00002 0.00006 -0.00010
Au1 0.00247 0.00068 -0.00021
Au2 0.00294 0.00781 0.00379
Au3 -0.00169 -0.00432 0.00046
Au4 -0.01273 -0.01064 -0.01758
Au5 0.01387 -0.02123 0.01240
Au6 -0.00043 0.00075 0.00273
Au7 -0.00173 0.00142 0.00051
Au8 0.01486 -0.01888 -0.01306
Au9 -0.00065 -0.00244 -0.00281
Au10 0.00525 -0.00104 0.00552
Au11 -0.00235 -0.00060 0.00068
Au12 0.00160 -0.00096 -0.00021
Au13 -0.00033 -0.00077 0.00192
Au14 0.00145 -0.00177 0.00006
Au15 -0.00029 0.00283 0.00222
Au16 -0.00001 -0.00363 0.00290
Au17 -0.00071 -0.00037 0.00127
Au18 0.00085 -0.00049 -0.00242
Au19 -0.00114 -0.00139 -0.00074
Au20 -0.00152 0.00217 0.00034
Au21 -0.00239 0.00114 0.00057
Au22 0.00248 -0.00057 0.00085
Au23 -0.00136 -0.00014 -0.00041
Au24 0.00157 0.00098 -0.00140
Au25 -0.00084 0.00188 0.00180
Au26 -0.00183 -0.00459 -0.00048
Au27 -0.00138 -0.00109 0.00176
Au28 0.00165 0.00485 -0.00020
Au29 0.00072 -0.00196 -0.00186
Au30 0.00139 0.00005 0.00016

Zn2 moved by 0.00012 -0.00001 0.01500
Zn1 -0.00085 0.00061 0.00099
Zn2 -0.02111 -0.01322 -0.08120
Zn3 -0.00004 0.00269 0.00103
Zn4 -0.00223 -0.00177 0.00075
Zn5 -0.00048 0.00092 0.00036
Zn6 0.00161 0.01964 0.01396
Zn7 0.00061 0.00055 0.00010
Zn8 0.00219 0.00061 0.00035
Zn9 -0.00065 -0.00331 -0.00023
Zn10 0.00134 -0.00009 -0.00060
Zn11 -0.00072 0.00071 -0.00091
Zn12 -0.00106 0.00130 -0.00046
Zn13 0.00083 -0.00145 -0.00027
Zn14 0.00151 -0.00083 -0.00070
Zn15 -0.00159 0.00117 0.00190
Zn16 -0.00065 0.00134 0.00009
Zn17 -0.00233 0.00209 -0.00053
Zn18 0.00225 -0.00203 0.00054
Ba1 0.00011 0.00075 0.00068
Ba2 -0.00132 -0.00507 0.00081
Ba3 0.00047 0.00093 0.00152
Ba4 -0.00082 0.00039 -0.00111
Ba5 -0.00782 -0.00515 0.01117
Ba6 0.00003 -0.00006 0.00004
Au1 0.00196 0.00114 -0.00169
Au2 0.00523 -0.00240 -0.00515
Au3 0.00029 -0.00251 -0.00078
Au4 0.01392 0.01280 0.01852
Au5 0.00451 -0.00449 0.00294
Au6 -0.00121 0.00011 0.00264
Au7 -0.00106 0.00186 -0.00005
Au8 -0.00832 0.01409 0.00094
Au9 -0.00347 -0.00406 -0.00034
Au10 0.02153 -0.01350 0.02798
Au11 -0.00243 -0.00074 0.00106
Au12 0.00150 -0.00101 -0.00025
Au13 -0.00042 -0.00062 0.00202
Au14 0.00125 -0.00135 -0.00021
Au15 -0.00035 0.00277 0.00223
Au16 -0.00005 -0.00358 0.00286
Au17 -0.00072 -0.00035 0.00134
Au18 0.00107 -0.00064 -0.00206
Au19 -0.00106 -0.00131 -0.00078
Au20 -0.00160 0.00212 0.00033
Au21 -0.00250 0.00119 0.00051
Au22 0.00240 -0.00116 -0.00064
Au23 -0.00139 0.00017 -0.00046
Au24 0.00168 0.00105 -0.00137
Au25 -0.00075 0.00171 0.00202
Au26 -0.00120 -0.00440 -0.00010
Au27 -0.00164 -0.00103 0.00174
Au28 0.00155 0.00483 -0.00003
Au29 0.00069 -0.00162 -0.00187
Au30 0.00135 0.00018 0.00039

Zn2 moved by -0.00012 0.00001 -0.01500
Zn1 -0.00173 -0.00040 0.00035
Zn2 0.02211 0.01156 0.08044
Zn3 0.00130 0.00382 -0.00045
Zn4 -0.00250 0.00021 -0.00181
Zn5 -0.00066 -0.00204 -0.00036
Zn6 0.00005 -0.02032 -0.01173
Zn7 0.00052 0.00057 -0.00012
Zn8 0.00254 0.00092 0.00075
Zn9 -0.00061 -0.00322 -0.00034
Zn10 0.00124 -0.00013 -0.00073
Zn11 -0.00087 0.00081 -0.00087
Zn12 -0.00109 0.00132 -0.00029
Zn13 0.00071 -0.00136 -0.00038
Zn14 0.00148 -0.00073 -0.00087
Zn15 -0.00139 0.00038 -0.00034
Zn16 -0.00090 0.00146 0.00056
Zn17 -0.00224 0.00220 -0.00049
Zn18 0.00231 -0.00226 0.00047
Ba1 -0.00012 -0.00074 -0.00066
Ba2 0.00289 0.00434 0.00156
Ba3 0.00044 0.00083 0.00171
Ba4 -0.00077 0.00032 -0.00128
Ba5 0.00717 0.00354 -0.01474
Ba6 -0.00003 0.00007 -0.00004
Au1 0.00243 0.00004 -0.00020
Au2 -0.00839 0.00433 0.00562
Au3 0.00279 -0.00180 -0.00010
Au4 -0.01330 -0.01308 -0.02191
Au5 -0.00225 0.00717 -0.00135
Au6 -0.00027 0.00102 0.00212
Au7 -0.00162 0.00173 0.00029
Au8 0.00853 -0.00713 -0.00656
Au9 0.00383 -0.00160 -0.00379
Au10 -0.01915 0.01413 -0.03000
Au11 -0.00194 -0.00045 0.00088
Au12 0.00175 -0.00093 -0.00024
Au13 -0.00045 -0.00083 0.00195
Au14 0.00142 -0.00224 -0.00003
Au15 -0.00006 0.00287 0.00198
Au16 0.00002 -0.00355 0.00285
Au17 -0.00070 -0.00020 0.00122
Au18 0.00040 -0.00047 -0.00270
Au19 -0.00120 -0.00139 -0.00071
Au20 -0.00149 0.00217 0.00056
Au21 -0.00241 0.00122 0.00059
Au22 0.00249 -0.00127 -0.00051
Au23 -0.00132 -0.00022 -0.00035
Au24 0.00150 0.00097 -0.00137
Au25 -0.00082 0.00185 0.00202
Au26 -0.00208 -0.00526 0.00029
Au27 -0.00153 -0.00098 0.00099
Au28 0.00173 0.00483 -0.00014
Au29 0.00088 -0.00194 -0.00216
Au30 0.00135 -0.00012 0.00043

Zn3 moved by 0.01500 -0.00006 0.00001
Zn1 0.03868 0.00356 0.00310
Zn2 0.00218 -0.00258 -0.00029
Zn3 -0.08641 0.03642 0.03659
Zn4 -0.00247 -0.00076 -0.00058
Zn5 -0.00071 -0.00055 0.00034
Zn6 0.00153 -0.00065 0.00043
Zn7 0.00060 0.00049 -0.00002
Zn8 0.00240 0.00070 0.00054
Zn9 -0.00063 -0.00324 -0.00033
Zn10 0.00127 -0.00014 -0.00074
Zn11 -0.00083 0.00081 -0.00088
Zn12 -0.00123 0.00131 -0.00039
Zn13 0.00076 -0.00164 -0.00023
Zn14 0.00139 -0.00075 -0.00081
Zn15 -0.00002 0.00052 0.00046
Zn16 -0.00075 0.00114 0.00046
Zn17 -0.00231 0.00190 -0.00034
Zn18 0.00303 -0.00304 -0.00055
Ba1 -0.00007 0.00003 -0.00039
Ba2 0.00155 0.00028 0.00389
Ba3 0.00029 0.00093 0.00160
Ba4 -0.00081 0.00042 -0.00105
Ba5 0.00130 0.00347 -0.00073
Ba6 0.00012 0.00028 0.00042
Au1 0.00223 0.00048 -0.00076
Au2 -0.00124 0.00150 -0.00026
Au3 0.01236 0.00898 -0.02004
Au4 0.00182 0.00098 0.00134
Au5 0.01086 -0.01332 0.01519
Au6 -0.00071 0.00053 0.00257
Au7 -0.00113 0.00182 -0.00010
Au8 0.01030 -0.02064 -0.01497
Au9 0.00029 -0.00267 -0.00176
Au10 0.00057 0.00050 -0.00236
Au11 -0.00225 -0.00057 0.00106
Au12 0.00174 -0.00112 -0.00025
Au13 -0.00040 -0.00072 0.00190
Au14 0.00131 -0.00177 -0.00002
Au15 -0.00017 0.00289 0.00210
Au16 0.00004 -0.00347 0.00278
Au17 -0.00070 -0.00017 0.00126
Au18 0.00075 -0.00056 -0.00235
Au19 -0.00108 -0.00130 -0.00075
Au20 -0.00158 0.00207 0.00049
Au21 -0.00220 0.00125 0.00052
Au22 -0.00238 -0.00271 -0.00180
Au23 -0.00144 0.00001 -0.00068
Au24 0.00148 0.00093 -0.00142
Au25 -0.00070 0.00181 0.00178
Au26 -0.00027 -0.00206 0.00119
Au27 0.00924 -0.01495 -0.02404
Au28 0.00166 0.00491 -0.00014
Au29 0.00096 -0.00130 -0.00187
Au30 0.00177 -0.00020 0.00090

Zn3 moved by -0.01500 0.00006 -0.00001
Zn1 -0.04082 -0.00327 -0.00184
Zn2 -0.00004 -0.00003 0.00106
Zn3 0.08729 -0.02915 -0.03709
Zn4 -0.00226 -0.00077 -0.00051
Zn5 -0.00042 -0.00057 -0.00030
Zn6 0.00006 -0.00089 0.00140
Zn7 0.00053 0.00063 -0.00001
Zn8 0.00232 0.00083 0.00054
Zn9 -0.00064 -0.00329 -0.00023
Zn10 0.00131 -0.00008 -0.00059
Zn11 -0.00077 0.00072 -0.00090
Zn12 -0.00092 0.00132 -0.00036
Zn13 0.00079 -0.00117 -0.00042
Zn14 0.00161 -0.00080 -0.00076
Zn15 -0.00297 0.00107 0.00108
Zn16 -0.00080 0.00166 0.00018
Zn17 -0.00226 0.00239 -0.00067
Zn18 0.00154 -0.00127 0.00154
Ba1 0.00007 -0.00002 0.00040
Ba2 0.00002 -0.00098 -0.00147
Ba3 0.00061 0.00084 0.00164
Ba4 -0.00078 0.00029 -0.00134
Ba5 -0.00218 -0.00528 -0.00253
Ba6 -0.00013 -0.00027 -0.00043
Au1 0.00214 0.00071 -0.00117
Au2 -0.00199 0.00044 0.00074
Au3 -0.00947 -0.01361 0.01994
Au4 -0.00040 -0.00035 -0.00389
Au5 -0.00843 0.01541 -0.01320
Au6 -0.00077 0.00057 0.00218
Au7 -0.00154 0.00177 0.00034
Au8 -0.01039 0.02854 0.00974
Au9 0.00012 -0.00297 -0.00245
Au10 0.00031 0.00095 -0.00162
Au11 -0.00213 -0.00062 0.00087
Au12 0.00151 -0.00083 -0.00023
Au13 -0.00046 -0.00073 0.00207
Au14 0.00135 -0.00181 -0.00021
Au15 -0.00025 0.00275 0.00211
Au16 -0.00006 -0.00366 0.00292
Au17 -0.00073 -0.00038 0.00130
Au18 0.00072 -0.00055 -0.00240
Au19 -0.00118 -0.00139 -0.00074
Au20 -0.00150 0.00223 0.00039
Au21 -0.00271 0.00117 0.00058
Au22 0.00730 0.00006 0.00092
Au23 -0.00127 -0.00007 -0.00014
Au24 0.00170 0.00109 -0.00131
Au25 -0.00088 0.00175 0.00225
Au26 -0.00300 -0.00762 -0.00113
Au27 -0.01233 0.01250 0.02600
Au28 0.00161 0.00474 -0.00003
Au29 0.00062 -0.00224 -0.00215
Au30 0.00093 0.00024 -0.00009

Zn3 moved by 0.00060 0.01499 -0.00001
Zn1 -0.00325 -0.00491 0.00224
Zn2 -0.00015 0.00046 -0.00018
Zn3 0.02963 -0.08748 0.01183
Zn4 -0.00236 -0.00066 -0.00045
Zn5 -0.00074 -0.00047 -0.00076
Zn6 0.00125 -0.00037 0.00105
Zn7 0.00058 0.00071 -0.00010
Zn8 0.00252 0.00079 0.00063
Zn9 -0.00061 -0.00335 -0.00028
Zn10 0.00123 -0.00008 -0.00062
Zn11 -0.00087 0.00076 -0.00092
Zn12 -0.00105 0.00126 -0.00042
Zn13 0.00046 -0.00156 -0.00025
Zn14 0.00142 -0.00078 -0.00077
Zn15 -0.00073 0.00149 -0.00068
Zn16 -0.00097 0.00165 0.00099
Zn17 -0.00199 0.00209 -0.00057
Zn18 0.00200 -0.00212 0.00140
Ba1 0.00015 0.00001 0.00011
Ba2 0.00189 -0.00105 0.00276
Ba3 0.00046 0.00089 0.00160
Ba4 -0.00075 0.00036 -0.00115
Ba5 0.00407 0.00873 0.00077
Ba6 -0.00014 0.00025 -0.00043
Au1 0.00209 0.00067 -0.00104
Au2 -0.00207 0.00366 0.00018
Au3 0.01077 0.00111 -0.01229
Au4 0.00476 0.00434 0.00144
Au5 -0.01272 0.01821 -0.01355
Au6 -0.00063 0.00047 0.00301
Au7 -0.00135 0.00180 -0.00006
Au8 -0.02046 0.02944 0.01616
Au9 -0.00009 -0.00272 -0.00208
Au10 0.00025 0.00052 -0.00238
Au11 -0.00237 -0.00045 0.00137
Au12 0.00165 -0.00100 -0.00022
Au13 -0.00035 -0.00082 0.00195
Au14 0.00126 -0.00181 -0.00013
Au15 -0.00020 0.00289 0.00211
Au16 0.00006 -0.00348 0.00275
Au17 -0.00080 -0.00033 0.00139
Au18 0.00071 -0.00066 -0.00242
Au19 -0.00112 -0.00137 -0.00077
Au20 -0.00154 0.00214 0.00043
Au21 -0.00230 0.00113 0.00076
Au22 0.00207 0.02116 -0.02785
Au23 -0.00133 -0.00016 -0.00010
Au24 0.00142 0.00105 -0.00149
Au25 -0.00080 0.00185 0.00183
Au26 -0.00081 -0.00520 -0.00072
Au27 -0.01185 0.00699 0.01826
Au28 0.00169 0.00488 -0.00019
Au29 0.00064 -0.00156 -0.00217
Au30 0.00137 0.00065 -0.00001

Zn3 moved by -0.00060 -0.01499 0.00001
Zn1 0.00068 0.00506 -0.00090
Zn2 0.00230 -0.00305 0.00098
Zn3 -0.02810 0.09214 -0.01136
Zn4 -0.00236 -0.00087 -0.00064
Zn5 -0.00039 -0.00065 0.00078
Zn6 0.00035 -0.00114 0.00076
Zn7 0.00054 0.00041 0.00008
Zn8 0.00220 0.00074 0.00046
Zn9 -0.00066 -0.00318 -0.00027
Zn10 0.00135 -0.00013 -0.00072
Zn11 -0.00072 0.00076 -0.00086
Zn12 -0.00111 0.00136 -0.00033
Zn13 0.00108 -0.00124 -0.00042
Zn14 0.00158 -0.00078 -0.00081
Zn15 -0.00225 0.00004 0.00224
Zn16 -0.00057 0.00114 -0.00035
Zn17 -0.00258 0.00220 -0.00044
Zn18 0.00257 -0.00216 -0.00038
Ba1 -0.00015 -0.00001 -0.00010
Ba2 -0.00030 0.00031 -0.00033
Ba3 0.00045 0.00087 0.00163
Ba4 -0.00084 0.00036 -0.00125
Ba5 -0.00515 -0.01074 -0.00412
Ba6 0.00014 -0.00025 0.00042
Au1 0.00229 0.00053 -0.00089
Au2 -0.00118 -0.00171 0.00032
Au3 -0.00782 -0.00528 0.01158
Au4 -0.00309 -0.00345 -0.00395
Au5 0.01575 -0.01616 0.01576
Au6 -0.00085 0.00064 0.00174
Au7 -0.00131 0.00178 0.00029
Au8 0.01921 -0.02101 -0.02076
Au9 0.00050 -0.00292 -0.00214
Au10 0.00062 0.00093 -0.00160
Au11 -0.00200 -0.00074 0.00055
Au12 0.00159 -0.00095 -0.00026
Au13 -0.00052 -0.00063 0.00202
Au14 0.00141 -0.00178 -0.00009
Au15 -0.00021 0.00276 0.00211
Au16 -0.00008 -0.00365 0.00296
Au17 -0.00062 -0.00022 0.00116
Au18 0.00076 -0.00045 -0.00233
Au19 -0.00114 -0.00133 -0.00072
Au20 -0.00154 0.00216 0.00046
Au21 -0.00261 0.00128 0.00034
Au22 0.00282 -0.02260 0.02525
Au23 -0.00137 0.00011 -0.00071
Au24 0.00175 0.00097 -0.00125
Au25 -0.00078 0.00170 0.00221
Au26 -0.00246 -0.00444 0.00090
Au27 0.00896 -0.00896 -0.01596
Au28 0.00158 0.00478 0.00002
Au29 0.00096 -0.00198 -0.00188
Au30 0.00132 -0.00059 0.00080

Zn3 moved by 0.00012 -0.00001 0.01500
Zn1 -0.00427 0.00184 -0.00536
Zn2 0.00151 -0.00048 0.00111
Zn3 0.03685 0.01402 -0.10953
Zn4 -0.00231 -0.00064 -0.00073
Zn5 -0.00070 -0.00151 0.00128
Zn6 0.00031 -0.00210 0.00226
Zn7 0.00061 0.00063 -0.00003
Zn8 0.00234 0.00084 0.00070
Zn9 -0.00068 -0.00327 -0.00037
Zn10 0.00135 -0.00013 -0.00072
Zn11 -0.00085 0.00082 -0.00094
Zn12 -0.00111 0.00136 -0.00032
Zn13 0.00071 -0.00178 -0.00006
Zn14 0.00149 -0.00077 -0.00083
Zn15 -0.00067 -0.00085 0.00141
Zn16 -0.00113 0.00204 0.00152
Zn17 -0.00199 0.00233 -0.00028
Zn18 0.00161 -0.00217 0.00236
Ba1 -0.00001 -0.00001 -0.00006
Ba2 0.00379 0.00260 0.00782
Ba3 0.00054 0.00088 0.00161
Ba4 -0.00070 0.00043 -0.00119
Ba5 0.00059 0.00091 -0.00310
Ba6 -0.00010 0.00030 0.00117
Au1 0.00223 0.00059 -0.00108
Au2 -0.00210 0.00101 0.00051
Au3 -0.01960 -0.01560 0.02868
Au4 0.00086 -0.00085 -0.00193
Au5 0.01479 -0.01433 0.01064
Au6 -0.00080 0.00053 0.00241
Au7 -0.00117 0.00181 0.00013
Au8 -0.01065 0.02211 0.00350
Au9 0.00041 -0.00271 -0.00204
Au10 0.00068 0.00066 -0.00162
Au11 -0.00232 -0.00049 0.00095
Au12 0.00159 -0.00094 -0.00012
Au13 -0.00035 -0.00075 0.00195
Au14 0.00142 -0.00190 -0.00007
Au15 -0.00032 0.00264 0.00200
Au16 -0.00012 -0.00365 0.00294
Au17 -0.00065 -0.00019 0.00127
Au18 0.00070 -0.00057 -0.00243
Au19 -0.00114 -0.00138 -0.00067
Au20 -0.00159 0.00226 0.00053
Au21 -0.00244 0.00143 0.00037
Au22 0.00169 -0.02884 0.02204
Au23 -0.00138 -0.00010 -0.00069
Au24 0.00164 0.00103 -0.00146
Au25 -0.00083 0.00198 0.00226
Au26 0.00275 -0.00253 0.00502
Au27 -0.02410 0.02188 0.03043
Au28 0.00166 0.00483 -0.00010
Au29 0.00054 -0.00260 -0.00175
Au30 0.00134 -0.00059 0.00065

Zn3 moved by -0.00012 0.00001 -0.01500
Zn1 0.00160 -0.00160 0.00674
Zn2 0.00065 -0.00217 -0.00036
Zn3 -0.03571 -0.00673 0.11137
Zn4 -0.00242 -0.00089 -0.00037
Zn5 -0.00042 0.00038 -0.00123
Zn6 0.00127 0.00054 -0.00043
Zn7 0.00051 0.00049 0.00000
Zn8 0.00239 0.00069 0.00039
Zn9 -0.00058 -0.00326 -0.00019
Zn10 0.00123 -0.00009 -0.00062
Zn11 -0.00075 0.00071 -0.00084
Zn12 -0.00105 0.00126 -0.00043
Zn13 0.00083 -0.00103 -0.00060
Zn14 0.00150 -0.00078 -0.00075
Zn15 -0.00234 0.00243 0.00020
Zn16 -0.00043 0.00074 -0.00089
Zn17 -0.00258 0.00196 -0.00073
Zn18 0.00297 -0.00216 -0.00140
Ba1 0.00002 0.00002 0.00005
Ba2 -0.00207 -0.00320 -0.00521
Ba3 0.00037 0.00089 0.00162
Ba4 -0.00090 0.00028 -0.00121
Ba5 -0.00150 -0.00268 -0.00009
Ba6 0.00009 -0.00028 -0.00121
Au1 0.00214 0.00060 -0.00086
Au2 -0.00116 0.00095 -0.00002
Au3 0.02138 0.01054 -0.02814
Au4 0.00055 0.00139 -0.00066
Au5 -0.01202 0.01643 -0.00898
Au6 -0.00068 0.00057 0.00236
Au7 -0.00150 0.00179 0.00009
Au8 0.01038 -0.01455 -0.00925
Au9 -0.00001 -0.00294 -0.00218
Au10 0.00018 0.00080 -0.00235
Au11 -0.00206 -0.00070 0.00099
Au12 0.00165 -0.00101 -0.00037
Au13 -0.00052 -0.00070 0.00202
Au14 0.00125 -0.00168 -0.00016
Au15 -0.00009 0.00300 0.00221
Au16 0.00009 -0.00349 0.00276
Au17 -0.00077 -0.00036 0.00129
Au18 0.00077 -0.00054 -0.00232
Au19 -0.00113 -0.00132 -0.00082
Au20 -0.00150 0.00204 0.00036
Au21 -0.00248 0.00098 0.00074
Au22 0.00328 0.02796 -0.02420
Au23 -0.00133 0.00006 -0.00012
Au24 0.00154 0.00099 -0.00127
Au25 -0.00076 0.00157 0.00178
Au26 -0.00629 -0.00718 -0.00522
Au27 0.02238 -0.02525 -0.02932
Au28 0.00162 0.00483 -0.00007
Au29 0.00106 -0.00092 -0.00229
Au30 0.00134 0.00065 0.00014

Zn4 moved by 0.01500 -0.00006 0.00001
Zn1 -0.00108 0.00002 0.00079
Zn2 0.00108 -0.00136 0.00051
Zn3 0.00052 0.00327 0.00034
Zn4 -0.07965 0.01046 0.01739
Zn5 0.00041 -0.00204 -0.00016
Zn6 0.00101 -0.00072 0.00053
Zn7 0.00062 0.00037 -0.00004
Zn8 0.00312 0.00021 0.00084
Zn9 -0.00059 -0.00310 -0.00030
Zn10 0.00123 0.00005 -0.00063
Zn11 -0.00030 0.00029 -0.00170
Zn12 -0.00111 0.00120 -0.00054
Zn13 0.00058 -0.00140 -0.00032
Zn14 0.00153 -0.00079 -0.00077
Zn15 -0.00147 0.00077 0.00073
Zn16 -0.00071 0.00141 0.00036
Zn17 -0.00209 0.00216 -0.00058
Zn18 0.00223 -0.00212 0.00054
Ba1 0.00155 0.00590 0.00193
Ba2 0.00251 0.00126 0.00737
Ba3 0.00038 0.00091 0.00171
Ba4 -0.00049 0.00061 -0.00113
Ba5 -0.00045 -0.00094 -0.00163
Ba6 0.00000 -0.00003 0.00005
Au1 0.05446 0.00578 0.00531
Au2 -0.00178 0.00108 -0.00007
Au3 0.00159 -0.00221 -0.00042
Au4 0.00085 0.00019 -0.00146
Au5 0.00120 0.00139 0.00073
Au6 0.00356 -0.01427 -0.00433
Au7 -0.00088 0.00269 0.00130
Au8 -0.00012 0.00382 -0.00327
Au9 0.00629 -0.01767 0.00704
Au10 0.00767 0.01274 -0.01699
Au11 -0.00814 0.00081 -0.00189
Au12 0.00151 -0.00109 -0.00030
Au13 -0.00020 -0.00044 0.00226
Au14 0.00807 -0.01000 -0.01706
Au15 -0.00007 0.00300 0.00189
Au16 0.00006 -0.00375 0.00300
Au17 -0.00081 -0.00023 0.00129
Au18 0.00064 0.00117 -0.00155
Au19 -0.00110 -0.00128 -0.00054
Au20 -0.00145 0.00183 -0.00034
Au21 -0.00250 0.00127 0.00043
Au22 0.00245 -0.00125 -0.00046
Au23 -0.00139 -0.00013 -0.00040
Au24 0.00153 0.00109 -0.00140
Au25 -0.00075 0.00190 0.00197
Au26 -0.00164 -0.00488 0.00006
Au27 -0.00157 -0.00105 0.00141
Au28 0.00155 0.00482 -0.00002
Au29 0.00075 -0.00177 -0.00191
Au30 0.00140 0.00007 0.00046

Zn4 moved by -0.01500 0.00006 -0.00001
Zn1 -0.00150 0.00019 0.00054
Zn2 0.00108 -0.00126 0.00023
Zn3 0.00074 0.00326 0.00023
Zn4 0.07430 -0.01283 -0.01785
Zn5 -0.00154 0.00094 0.00016
Zn6 0.00059 -0.00080 0.00124
Zn7 0.00052 0.00076 0.00003
Zn8 0.00161 0.00127 0.00029
Zn9 -0.00068 -0.00342 -0.00026
Zn10 0.00136 -0.00027 -0.00070
Zn11 -0.00131 0.00127 -0.00005
Zn12 -0.00105 0.00142 -0.00020
Zn13 0.00096 -0.00140 -0.00032
Zn14 0.00146 -0.00076 -0.00081
Zn15 -0.00153 0.00079 0.00085
Zn16 -0.00083 0.00140 0.00029
Zn17 -0.00248 0.00213 -0.00044
Zn18 0.00234 -0.00217 0.00048
Ba1 -0.00160 -0.00581 -0.00189
Ba2 -0.00087 -0.00200 -0.00508
Ba3 0.00053 0.00085 0.00152
Ba4 -0.00109 0.00010 -0.00127
Ba5 -0.00046 -0.00082 -0.00161
Ba6 0.00000 0.00003 -0.00005
Au1 -0.04943 -0.00489 -0.00711
Au2 -0.00145 0.00087 0.00051
Au3 0.00149 -0.00210 -0.00046
Au4 0.00058 0.00036 -0.00110
Au5 0.00105 0.00130 0.00076
Au6 -0.00505 0.01497 0.00889
Au7 -0.00175 0.00089 -0.00108
Au8 0.00015 0.00331 -0.00242
Au9 -0.00596 0.01259 -0.01156
Au10 -0.00674 -0.01091 0.01251
Au11 0.00383 -0.00173 0.00357
Au12 0.00173 -0.00086 -0.00019
Au13 -0.00067 -0.00100 0.00171
Au14 -0.00549 0.00671 0.01739
Au15 -0.00034 0.00264 0.00231
Au16 -0.00009 -0.00338 0.00271
Au17 -0.00062 -0.00032 0.00127
Au18 0.00081 -0.00228 -0.00317
Au19 -0.00116 -0.00142 -0.00094
Au20 -0.00163 0.00247 0.00122
Au21 -0.00241 0.00114 0.00067
Au22 0.00247 -0.00116 -0.00064
Au23 -0.00132 0.00009 -0.00042
Au24 0.00164 0.00093 -0.00133
Au25 -0.00082 0.00166 0.00207
Au26 -0.00164 -0.00478 0.00012
Au27 -0.00160 -0.00097 0.00132
Au28 0.00172 0.00484 -0.00016
Au29 0.00082 -0.00178 -0.00213
Au30 0.00130 -0.00003 0.00035

Zn4 moved by 0.00060 0.01499 -0.00001
Zn1 -0.00128 0.00037 0.00073
Zn2 0.00075 -0.00124 -0.00062
Zn3 0.00063 0.00337 0.00041
Zn4 0.00566 -0.09100 0.02886
Zn5 -0.00185 0.00099 -0.00099
Zn6 0.00055 0.00141 0.00070
Zn7 0.00053 0.00052 0.00043
Zn8 0.00187 0.00193 -0.00090
Zn9 -0.00070 -0.00323 -0.00021
Zn10 0.00129 -0.00010 -0.00061
Zn11 -0.00096 0.00112 -0.00042
Zn12 -0.00129 0.00134 -0.00054
Zn13 0.00074 -0.00143 -0.00041
Zn14 0.00153 -0.00089 -0.00081
Zn15 -0.00146 0.00077 0.00076
Zn16 -0.00084 0.00145 0.00026
Zn17 -0.00217 0.00223 -0.00043
Zn18 0.00232 -0.00218 0.00047
Ba1 0.00574 0.01192 0.00411
Ba2 0.00293 -0.00090 0.00525
Ba3 0.00050 0.00088 0.00178
Ba4 -0.00094 0.00016 -0.00154
Ba5 -0.00041 -0.00097 -0.00157
Ba6 -0.00003 0.00005 -0.00002
Au1 -0.00253 -0.00631 0.00194
Au2 -0.00177 0.00057 0.00143
Au3 0.00140 -0.00204 -0.00026
Au4 0.00065 0.00036 -0.00138
Au5 0.00124 0.00121 0.00046
Au6 -0.00909 0.01603 0.01368
Au7 0.00091 0.00323 0.00177
Au8 0.00012 0.00364 -0.00268
Au9 -0.01425 0.01824 -0.01270
Au10 0.01368 0.01016 -0.01822
Au11 0.00058 0.02790 -0.03068
Au12 0.00165 -0.00080 -0.00066
Au13 -0.00020 -0.00006 0.00148
Au14 -0.00338 0.00155 0.00885
Au15 -0.00001 0.00375 0.00167
Au16 0.00011 -0.00372 0.00318
Au17 -0.00080 -0.00027 0.00120
Au18 0.00178 -0.00072 -0.00380
Au19 -0.00137 -0.00147 -0.00060
Au20 -0.00172 0.00205 0.00062
Au21 -0.00247 0.00116 0.00059
Au22 0.00239 -0.00125 -0.00042
Au23 -0.00137 0.00004 -0.00040
Au24 0.00147 0.00097 -0.00128
Au25 -0.00075 0.00183 0.00193
Au26 -0.00170 -0.00479 0.00010
Au27 -0.00159 -0.00094 0.00128
Au28 0.00172 0.00484 -0.00012
Au29 0.00076 -0.00176 -0.00208
Au30 0.00143 0.00002 0.00042

Zn4 moved by -0.00060 -0.01499 0.00001
Zn1 -0.00130 -0.00016 0.00061
Zn2 0.00140 -0.00139 0.00135
Zn3 0.00063 0.00316 0.00015
Zn4 -0.01060 0.09057 -0.03013
Zn5 0.00073 -0.00211 0.00097
Zn6 0.00104 -0.00294 0.00105
Zn7 0.00060 0.00061 -0.00045
Zn8 0.00285 -0.00037 0.00199
Zn9 -0.00057 -0.00330 -0.00035
Zn10 0.00129 -0.00012 -0.00072
Zn11 -0.00064 0.00039 -0.00137
Zn12 -0.00087 0.00128 -0.00021
Zn13 0.00081 -0.00137 -0.00024
Zn14 0.00146 -0.00067 -0.00077
Zn15 -0.00154 0.00079 0.00081
Zn16 -0.00070 0.00135 0.00039
Zn17 -0.00240 0.00206 -0.00059
Zn18 0.00225 -0.00211 0.00055
Ba1 -0.00552 -0.01163 -0.00396
Ba2 -0.00134 0.00023 -0.00284
Ba3 0.00040 0.00088 0.00145
Ba4 -0.00066 0.00055 -0.00084
Ba5 -0.00049 -0.00079 -0.00167
Ba6 0.00003 -0.00005 0.00002
Au1 0.00680 0.00758 -0.00389
Au2 -0.00145 0.00138 -0.00097
Au3 0.00168 -0.00226 -0.00063
Au4 0.00078 0.00018 -0.00118
Au5 0.00102 0.00149 0.00104
Au6 0.00844 -0.01607 -0.00967
Au7 -0.00362 0.00034 -0.00156
Au8 -0.00010 0.00349 -0.00302
Au9 0.01377 -0.02287 0.00784
Au10 -0.01237 -0.00857 0.01368
Au11 -0.00505 -0.03048 0.03454
Au12 0.00159 -0.00115 0.00016
Au13 -0.00065 -0.00140 0.00252
Au14 0.00592 -0.00518 -0.00888
Au15 -0.00042 0.00186 0.00256
Au16 -0.00014 -0.00341 0.00253
Au17 -0.00063 -0.00029 0.00136
Au18 -0.00030 -0.00041 -0.00097
Au19 -0.00089 -0.00123 -0.00089
Au20 -0.00137 0.00225 0.00028
Au21 -0.00244 0.00126 0.00051
Au22 0.00252 -0.00116 -0.00068
Au23 -0.00133 -0.00009 -0.00041
Au24 0.00170 0.00105 -0.00145
Au25 -0.00083 0.00173 0.00210
Au26 -0.00157 -0.00487 0.00008
Au27 -0.00159 -0.00108 0.00145
Au28 0.00155 0.00482 -0.00005
Au29 0.00082 -0.00179 -0.00196
Au30 0.00127 0.00003 0.00040

Zn4 moved by 0.00012 -0.00001 0.01500
Zn1 -0.00135 0.00008 0.00064
Zn2 0.00129 -0.00190 0.00164
Zn3 0.00060 0.00336 0.00010
Zn4 0.01508 0.02818 -0.08466
Zn5 0.00013 0.00008 0.00038
Zn6 0.00021 -0.00122 0.00103
Zn7 0.00033 0.00132 0.00092
Zn8 0.00265 -0.00070 0.00124
Zn9 -0.00063 -0.00317 -0.00013
Zn10 0.00121 0.00014 -0.00077
Zn11 -0.00135 0.00057 0.00010
Zn12 -0.00087 0.00111 -0.00057
Zn13 0.00072 -0.00138 -0.00034
Zn14 0.00153 -0.00079 -0.00071
Zn15 -0.00165 0.00077 0.00080
Zn16 -0.00070 0.00147 0.00041
Zn17 -0.00225 0.00218 -0.00043
Zn18 0.00224 -0.00215 0.00052
Ba1 0.00144 0.00338 -0.00091
Ba2 0.00739 0.00361 0.01263
Ba3 0.00039 0.00081 0.00170
Ba4 -0.00091 0.00037 -0.00024
Ba5 -0.00044 -0.00076 -0.00175
Ba6 0.00000 -0.00002 -0.00005
Au1 -0.00347 0.00362 -0.00670
Au2 -0.00170 0.00061 -0.00022
Au3 0.00158 -0.00199 0.00017
Au4 0.00087 0.00019 -0.00122
Au5 0.00087 0.00105 0.00083
Au6 -0.00379 0.00668 0.00527
Au7 -0.00005 0.00159 0.00022
Au8 0.00010 0.00353 -0.00259
Au9 0.00897 -0.01366 0.00183
Au10 -0.01374 -0.01211 0.01912
Au11 -0.00462 -0.03468 0.02618
Au12 0.00185 -0.00095 -0.00047
Au13 -0.00052 -0.00161 0.00217
Au14 -0.01128 0.01180 0.01754
Au15 0.00007 0.00253 0.00282
Au16 0.00004 -0.00352 0.00294
Au17 -0.00069 -0.00052 0.00137
Au18 0.00290 0.00177 -0.00045
Au19 -0.00130 -0.00124 -0.00037
Au20 -0.00149 0.00163 0.00010
Au21 -0.00246 0.00122 0.00060
Au22 0.00255 -0.00111 -0.00064
Au23 -0.00132 -0.00007 -0.00041
Au24 0.00168 0.00104 -0.00139
Au25 -0.00079 0.00180 0.00205
Au26 -0.00164 -0.00483 0.00013
Au27 -0.00156 -0.00107 0.00135
Au28 0.00167 0.00480 -0.00009
Au29 0.00087 -0.00180 -0.00206
Au30 0.00134 -0.00004 0.00036

Zn4 moved by -0.00012 0.00001 -0.01500
Zn1 -0.00123 0.00013 0.00069
Zn2 0.00087 -0.00072 -0.00091
Zn3 0.00067 0.00317 0.00046
Zn4 -0.01934 -0.02964 0.08251
Zn5 -0.00127 -0.00118 -0.00035
Zn6 0.00139 -0.00030 0.00075
Zn7 0.00080 -0.00018 -0.00093
Zn8 0.00210 0.00223 -0.00018
Zn9 -0.00063 -0.00335 -0.00044
Zn10 0.00137 -0.00035 -0.00057
Zn11 -0.00026 0.00097 -0.00184
Zn12 -0.00129 0.00151 -0.00016
Zn13 0.00082 -0.00142 -0.00030
Zn14 0.00146 -0.00077 -0.00087
Zn15 -0.00134 0.00079 0.00078
Zn16 -0.00084 0.00134 0.00024
Zn17 -0.00231 0.00211 -0.00059
Zn18 0.00232 -0.00214 0.00049
Ba1 -0.00143 -0.00339 0.00087
Ba2 -0.00603 -0.00446 -0.01054
Ba3 0.00051 0.00095 0.00154
Ba4 -0.00068 0.00033 -0.00212
Ba5 -0.00046 -0.00100 -0.00148
Ba6 0.00000 0.00002 0.00005
Au1 0.00781 -0.00241 0.00472
Au2 -0.00152 0.00136 0.00065
Au3 0.00151 -0.00231 -0.00106
Au4 0.00056 0.00035 -0.00133
Au5 0.00140 0.00165 0.00067
Au6 0.00241 -0.00573 -0.00049
Au7 -0.00263 0.00200 0.00002
Au8 -0.00007 0.00360 -0.00311
Au9 -0.00877 0.00827 -0.00599
Au10 0.01548 0.01441 -0.02406
Au11 0.00011 0.03172 -0.02315
Au12 0.00140 -0.00101 -0.00002
Au13 -0.00033 0.00015 0.00182
Au14 0.01299 -0.01458 -0.01669
Au15 -0.00050 0.00308 0.00141
Au16 -0.00007 -0.00362 0.00276
Au17 -0.00073 -0.00003 0.00119
Au18 -0.00133 -0.00286 -0.00418
Au19 -0.00096 -0.00145 -0.00112
Au20 -0.00160 0.00266 0.00078
Au21 -0.00246 0.00119 0.00050
Au22 0.00236 -0.00130 -0.00046
Au23 -0.00139 0.00003 -0.00041
Au24 0.00150 0.00098 -0.00135
Au25 -0.00079 0.00176 0.00199
Au26 -0.00163 -0.00483 0.00005
Au27 -0.00162 -0.00095 0.00138
Au28 0.00161 0.00486 -0.00008
Au29 0.00071 -0.00175 -0.00197
Au30 0.00137 0.00009 0.00045

Zn5 moved by 0.01500 -0.00006 0.00001
Zn1 -0.00061 -0.00051 0.00140
Zn2 0.00247 -0.00203 0.00043
Zn3 0.00049 0.00310 0.00015
Zn4 -0.00139 -0.00211 0.00016
Zn5 -0.08297 0.02911 -0.03583
Zn6 0.03988 0.00300 -0.00194
Zn7 0.00038 0.00058 -0.00008
Zn8 0.00241 0.00073 0.00031
Zn9 -0.00060 -0.00324 -0.00023
Zn10 0.00125 -0.00004 -0.00067
Zn11 -0.00051 0.00058 -0.00102
Zn12 -0.00103 0.00131 -0.00033
Zn13 0.00079 -0.00125 -0.00037
Zn14 0.00133 -0.00080 -0.00075
Zn15 -0.00146 0.00048 0.00082
Zn16 -0.00095 0.00163 0.00035
Zn17 -0.00235 0.00220 -0.00043
Zn18 0.00253 -0.00190 0.00049
Ba1 0.00111 0.00088 -0.00372
Ba2 0.00247 0.00441 0.00059
Ba3 0.00052 0.00089 0.00147
Ba4 -0.00082 0.00025 -0.00094
Ba5 -0.00026 -0.00065 -0.00204
Ba6 -0.00010 0.00001 -0.00002
Au1 0.00279 0.00092 -0.00062
Au2 -0.00704 0.00049 0.00275
Au3 0.01261 -0.01525 0.02259
Au4 0.00116 0.00025 -0.00164
Au5 0.00217 0.00471 -0.00091
Au6 0.00758 -0.01515 -0.01082
Au7 0.00928 0.01494 0.02035
Au8 0.00030 0.00377 -0.00274
Au9 0.00948 -0.02611 0.01061
Au10 0.00123 0.00093 -0.00464
Au11 -0.00214 -0.00076 0.00102
Au12 0.00159 -0.00100 -0.00046
Au13 -0.00031 -0.00095 0.00226
Au14 0.00142 -0.00188 0.00021
Au15 -0.00019 0.00321 0.00228
Au16 0.00000 -0.00353 0.00285
Au17 -0.00070 -0.00036 0.00136
Au18 0.00093 -0.00055 -0.00249
Au19 -0.00113 -0.00143 -0.00076
Au20 -0.00164 0.00221 0.00044
Au21 -0.00238 0.00107 0.00059
Au22 0.00237 -0.00134 -0.00067
Au23 -0.00126 0.00007 -0.00019
Au24 0.00157 0.00106 -0.00143
Au25 -0.00082 0.00173 0.00194
Au26 -0.00160 -0.00490 -0.00001
Au27 -0.00154 -0.00154 0.00212
Au28 0.00168 0.00480 0.00000
Au29 0.00086 -0.00184 -0.00207
Au30 0.00117 -0.00022 0.00027

Zn5 moved by -0.01500 0.00006 -0.00001
Zn1 -0.00197 0.00075 -0.00009
Zn2 -0.00032 -0.00063 0.00029
Zn3 0.00078 0.00344 0.00041
Zn4 -0.00333 0.00057 -0.00122
Zn5 0.08195 -0.03124 0.03486
Zn6 -0.03838 -0.00458 0.00370
Zn7 0.00076 0.00054 0.00005
Zn8 0.00231 0.00080 0.00079
Zn9 -0.00067 -0.00328 -0.00033
Zn10 0.00133 -0.00018 -0.00066
Zn11 -0.00110 0.00094 -0.00076
Zn12 -0.00113 0.00132 -0.00042
Zn13 0.00075 -0.00155 -0.00028
Zn14 0.00167 -0.00076 -0.00082
Zn15 -0.00153 0.00108 0.00076
Zn16 -0.00060 0.00117 0.00030
Zn17 -0.00221 0.00209 -0.00059
Zn18 0.00204 -0.00240 0.00053
Ba1 -0.00109 -0.00088 0.00376
Ba2 -0.00091 -0.00508 0.00179
Ba3 0.00039 0.00087 0.00177
Ba4 -0.00077 0.00046 -0.00145
Ba5 -0.00064 -0.00112 -0.00120
Ba6 0.00010 -0.00001 0.00002
Au1 0.00158 0.00028 -0.00131
Au2 0.00382 0.00173 -0.00203
Au3 -0.00967 0.01144 -0.02424
Au4 0.00027 0.00030 -0.00092
Au5 0.00009 -0.00200 0.00226
Au6 -0.00919 0.01691 0.01598
Au7 -0.01180 -0.01099 -0.01939
Au8 -0.00028 0.00335 -0.00295
Au9 -0.00898 0.01979 -0.01437
Au10 -0.00035 0.00045 0.00068
Au11 -0.00223 -0.00042 0.00095
Au12 0.00166 -0.00095 -0.00004
Au13 -0.00056 -0.00051 0.00171
Au14 0.00124 -0.00171 -0.00044
Au15 -0.00022 0.00243 0.00193
Au16 -0.00002 -0.00360 0.00285
Au17 -0.00072 -0.00019 0.00119
Au18 0.00055 -0.00057 -0.00227
Au19 -0.00113 -0.00127 -0.00072
Au20 -0.00144 0.00208 0.00045
Au21 -0.00254 0.00134 0.00051
Au22 0.00255 -0.00107 -0.00043
Au23 -0.00144 -0.00012 -0.00062
Au24 0.00160 0.00096 -0.00130
Au25 -0.00076 0.00183 0.00210
Au26 -0.00168 -0.00476 0.00019
Au27 -0.00164 -0.00048 0.00061
Au28 0.00160 0.00485 -0.00018
Au29 0.00072 -0.00171 -0.00196
Au30 0.00154 0.00026 0.00055

Zn5 moved by 0.00060 0.01499 -0.00001
Zn1 -0.00150 0.00035 -0.00013
Zn2 0.00158 -0.00048 0.00184
Zn3 0.00064 0.00335 -0.00067
Zn4 -0.00381 0.00078 0.00016
Zn5 0.02588 -0.09657 -0.01908
Zn6 -0.00164 -0.00638 -0.00074
Zn7 0.00058 0.00043 -0.00014
Zn8 0.00217 0.00073 0.00128
Zn9 -0.00070 -0.00311 -0.00021
Zn10 0.00131 -0.00012 -0.00066
Zn11 -0.00074 0.00095 -0.00083
Zn12 -0.00102 0.00134 -0.00038
Zn13 0.00089 -0.00154 -0.00031
Zn14 0.00152 -0.00079 -0.00066
Zn15 -0.00176 0.00078 0.00080
Zn16 -0.00084 0.00140 0.00032
Zn17 -0.00236 0.00215 -0.00053
Zn18 0.00229 -0.00217 0.00050
Ba1 0.00139 -0.00088 -0.00196
Ba2 0.00544 0.01041 -0.00113
Ba3 0.00047 0.00081 0.00159
Ba4 -0.00076 0.00037 -0.00125
Ba5 -0.00051 -0.00094 -0.00111
Ba6 0.00006 -0.00003 -0.00008
Au1 0.00189 0.00356 -0.00096
Au2 -0.00097 0.02778 0.03048
Au3 -0.00932 0.00574 -0.01725
Au4 0.00101 0.00084 -0.00078
Au5 0.00167 0.00120 0.00197
Au6 -0.01685 0.02121 0.01780
Au7 0.00984 0.00759 0.01438
Au8 0.00003 0.00447 -0.00264
Au9 -0.01674 0.01890 -0.01966
Au10 0.00355 0.00320 -0.00468
Au11 -0.00190 -0.00094 -0.00005
Au12 0.00149 -0.00104 -0.00042
Au13 -0.00046 -0.00047 0.00209
Au14 0.00128 -0.00182 -0.00005
Au15 -0.00017 0.00286 0.00151
Au16 0.00003 -0.00355 0.00284
Au17 -0.00071 -0.00030 0.00135
Au18 0.00059 -0.00054 -0.00243
Au19 -0.00121 -0.00145 -0.00078
Au20 -0.00158 0.00220 0.00044
Au21 -0.00245 0.00123 0.00047
Au22 0.00255 -0.00095 -0.00032
Au23 -0.00139 -0.00004 -0.00049
Au24 0.00167 0.00107 -0.00138
Au25 -0.00080 0.00181 0.00210
Au26 -0.00187 -0.00499 0.00003
Au27 -0.00150 -0.00136 0.00141
Au28 0.00162 0.00482 -0.00001
Au29 0.00079 -0.00180 -0.00205
Au30 0.00132 -0.00007 0.00046

Zn5 moved by -0.00060 -0.01499 0.00001
Zn1 -0.00108 -0.00015 0.00147
Zn2 0.00055 -0.00212 -0.00112
Zn3 0.00063 0.00318 0.00123
Zn4 -0.00092 -0.00233 -0.00118
Zn5 -0.02703 0.09703 0.01921
Zn6 0.00319 0.00491 0.00250
Zn7 0.00055 0.00070 0.00011
Zn8 0.00255 0.00080 -0.00020
Zn9 -0.00056 -0.00342 -0.00035
Zn10 0.00126 -0.00009 -0.00067
Zn11 -0.00086 0.00057 -0.00095
Zn12 -0.00113 0.00128 -0.00037
Zn13 0.00065 -0.00127 -0.00034
Zn14 0.00148 -0.00076 -0.00092
Zn15 -0.00124 0.00078 0.00076
Zn16 -0.00071 0.00140 0.00033
Zn17 -0.00220 0.00215 -0.00049
Zn18 0.00227 -0.00213 0.00052
Ba1 -0.00139 0.00091 0.00200
Ba2 -0.00367 -0.01084 0.00342
Ba3 0.00044 0.00096 0.00164
Ba4 -0.00084 0.00034 -0.00114
Ba5 -0.00041 -0.00082 -0.00214
Ba6 -0.00006 0.00003 0.00008
Au1 0.00250 -0.00237 -0.00096
Au2 -0.00228 -0.02706 -0.03180
Au3 0.01208 -0.01005 0.01589
Au4 0.00043 -0.00031 -0.00180
Au5 0.00058 0.00147 -0.00046
Au6 0.01446 -0.01921 -0.01230
Au7 -0.01228 -0.00410 -0.01384
Au8 -0.00002 0.00264 -0.00306
Au9 0.01829 -0.02569 0.01652
Au10 -0.00288 -0.00204 0.00076
Au11 -0.00246 -0.00025 0.00200
Au12 0.00175 -0.00091 -0.00008
Au13 -0.00041 -0.00099 0.00188
Au14 0.00138 -0.00177 -0.00019
Au15 -0.00024 0.00279 0.00270
Au16 -0.00006 -0.00359 0.00286
Au17 -0.00072 -0.00025 0.00121
Au18 0.00089 -0.00057 -0.00233
Au19 -0.00105 -0.00125 -0.00071
Au20 -0.00150 0.00210 0.00045
Au21 -0.00247 0.00118 0.00063
Au22 0.00236 -0.00146 -0.00076
Au23 -0.00132 -0.00001 -0.00033
Au24 0.00150 0.00095 -0.00135
Au25 -0.00078 0.00174 0.00194
Au26 -0.00140 -0.00467 0.00015
Au27 -0.00168 -0.00066 0.00132
Au28 0.00165 0.00484 -0.00016
Au29 0.00079 -0.00176 -0.00199
Au30 0.00138 0.00013 0.00035

Zn5 moved by 0.00012 -0.00001 0.01500
Zn1 -0.00090 0.00022 0.00198
Zn2 0.00011 0.00060 0.00075
Zn3 0.00095 0.00249 0.00152
Zn4 -0.00252 -0.00175 -0.00017
Zn5 -0.03669 -0.01819 -0.10672
Zn6 0.00504 -0.00249 -0.00494
Zn7 0.00050 0.00044 -0.00025
Zn8 0.00232 0.00121 0.00147
Zn9 -0.00064 -0.00335 -0.00030
Zn10 0.00131 -0.00012 -0.00070
Zn11 -0.00064 0.00097 -0.00087
Zn12 -0.00104 0.00120 -0.00026
Zn13 0.00080 -0.00141 -0.00031
Zn14 0.00158 -0.00071 -0.00081
Zn15 -0.00158 0.00096 0.00086
Zn16 -0.00076 0.00138 0.00037
Zn17 -0.00230 0.00214 -0.00060
Zn18 0.00231 -0.00250 0.00029
Ba1 -0.00408 -0.00293 0.00818
Ba2 0.00000 -0.00188 -0.00067
Ba3 0.00039 0.00091 0.00156
Ba4 -0.00087 0.00025 -0.00132
Ba5 -0.00030 -0.00123 -0.00022
Ba6 -0.00001 0.00005 0.00005
Au1 0.00247 0.00043 -0.00089
Au2 0.00012 0.03335 0.02477
Au3 0.02166 -0.02268 0.02313
Au4 0.00076 0.00103 -0.00128
Au5 -0.00303 -0.00163 0.00644
Au6 -0.01232 0.01452 0.00963
Au7 0.01945 0.01841 0.03047
Au8 -0.00010 0.00404 -0.00204
Au9 0.01054 -0.02140 0.00554
Au10 0.00013 0.00192 -0.00232
Au11 -0.00183 -0.00034 0.00117
Au12 0.00159 -0.00111 -0.00026
Au13 -0.00053 -0.00071 0.00221
Au14 0.00108 -0.00217 0.00022
Au15 -0.00013 0.00297 0.00219
Au16 0.00007 -0.00349 0.00280
Au17 -0.00080 -0.00027 0.00135
Au18 0.00097 -0.00056 -0.00208
Au19 -0.00113 -0.00129 -0.00072
Au20 -0.00166 0.00228 0.00046
Au21 -0.00253 0.00125 0.00052
Au22 0.00225 -0.00134 -0.00041
Au23 -0.00131 -0.00009 -0.00038
Au24 0.00155 0.00091 -0.00130
Au25 -0.00081 0.00172 0.00212
Au26 -0.00171 -0.00494 0.00039
Au27 -0.00163 -0.00053 0.00083
Au28 0.00174 0.00482 -0.00008
Au29 0.00087 -0.00162 -0.00182
Au30 0.00128 0.00022 0.00044

Zn5 moved by -0.00012 0.00001 -0.01500
Zn1 -0.00169 0.00003 -0.00070
Zn2 0.00206 -0.00324 0.00002
Zn3 0.00032 0.00406 -0.00098
Zn4 -0.00221 0.00023 -0.00091
Zn5 0.03534 0.01679 0.10778
Zn6 -0.00338 0.00094 0.00675
Zn7 0.00064 0.00068 0.00023
Zn8 0.00240 0.00033 -0.00037
Zn9 -0.00063 -0.00317 -0.00027
Zn10 0.00127 -0.00010 -0.00064
Zn11 -0.00097 0.00055 -0.00091
Zn12 -0.00111 0.00142 -0.00049
Zn13 0.00074 -0.00140 -0.00033
Zn14 0.00141 -0.00084 -0.00076
Zn15 -0.00142 0.00060 0.00069
Zn16 -0.00078 0.00143 0.00027
Zn17 -0.00226 0.00215 -0.00042
Zn18 0.00225 -0.00180 0.00073
Ba1 0.00393 0.00282 -0.00793
Ba2 0.00159 0.00117 0.00310
Ba3 0.00052 0.00086 0.00168
Ba4 -0.00073 0.00046 -0.00108
Ba5 -0.00060 -0.00054 -0.00306
Ba6 0.00001 -0.00005 -0.00005
Au1 0.00192 0.00074 -0.00105
Au2 -0.00344 -0.03310 -0.02537
Au3 -0.01988 0.01959 -0.02530
Au4 0.00068 -0.00050 -0.00129
Au5 0.00561 0.00439 -0.00541
Au6 0.01051 -0.01300 -0.00489
Au7 -0.02083 -0.01390 -0.02875
Au8 0.00011 0.00307 -0.00367
Au9 -0.00978 0.01523 -0.00972
Au10 0.00075 -0.00048 -0.00167
Au11 -0.00252 -0.00082 0.00084
Au12 0.00165 -0.00084 -0.00023
Au13 -0.00034 -0.00075 0.00176
Au14 0.00159 -0.00142 -0.00045
Au15 -0.00028 0.00267 0.00203
Au16 -0.00010 -0.00364 0.00290
Au17 -0.00062 -0.00029 0.00121
Au18 0.00053 -0.00054 -0.00268
Au19 -0.00113 -0.00141 -0.00077
Au20 -0.00143 0.00202 0.00043
Au21 -0.00239 0.00116 0.00058
Au22 0.00266 -0.00108 -0.00067
Au23 -0.00140 0.00004 -0.00043
Au24 0.00162 0.00111 -0.00143
Au25 -0.00077 0.00184 0.00192
Au26 -0.00156 -0.00472 -0.00021
Au27 -0.00155 -0.00149 0.00191
Au28 0.00154 0.00483 -0.00009
Au29 0.00071 -0.00193 -0.00221
Au30 0.00143 -0.00017 0.00037

Zn6 moved by 0.01500 -0.00006 0.00001
Zn1 -0.00139 0.00043 0.00080
Zn2 -0.00313 0.00109 0.00118
Zn3 0.00137 0.00370 -0.00021
Zn4 -0.00216 -0.00102 -0.00112
Zn5 0.03858 -0.00447 0.00395
Zn6 -0.07625 -0.02169 0.01435
Zn7 0.00086 0.00060 0.00015
Zn8 0.00287 0.00059 0.00001
Zn9 -0.00066 -0.00334 -0.00033
Zn10 0.00132 -0.00015 -0.00065
Zn11 -0.00106 0.00085 -0.00086
Zn12 -0.00117 0.00132 -0.00030
Zn13 0.00073 -0.00156 -0.00039
Zn14 0.00165 -0.00067 -0.00085
Zn15 -0.00169 0.00107 0.00105
Zn16 -0.00055 0.00115 0.00043
Zn17 -0.00223 0.00205 -0.00058
Zn18 0.00209 -0.00232 0.00050
Ba1 0.00116 -0.00087 0.00339
Ba2 0.00202 -0.00483 0.00162
Ba3 0.00037 0.00082 0.00172
Ba4 -0.00090 0.00043 -0.00152
Ba5 -0.00046 -0.00097 -0.00121
Ba6 0.00003 -0.00002 -0.00002
Au1 0.00198 0.00034 -0.00129
Au2 0.00152 0.00164 -0.00044
Au3 0.01047 0.00741 -0.01804
Au4 0.00076 0.00023 -0.00107
Au5 0.00288 -0.00169 0.00503
Au6 0.00739 0.01581 0.01440
Au7 0.00470 -0.00825 -0.01280
Au8 -0.00009 0.00334 -0.00282
Au9 0.00945 0.01426 -0.01042
Au10 0.00162 -0.00187 0.00116
Au11 -0.00218 -0.00046 0.00144
Au12 0.00169 -0.00097 -0.00013
Au13 -0.00034 -0.00052 0.00168
Au14 0.00140 -0.00169 -0.00038
Au15 -0.00027 0.00242 0.00197
Au16 -0.00001 -0.00354 0.00282
Au17 -0.00071 -0.00021 0.00114
Au18 0.00088 -0.00055 -0.00220
Au19 -0.00112 -0.00123 -0.00076
Au20 -0.00146 0.00208 0.00044
Au21 -0.00252 0.00132 0.00052
Au22 0.00247 -0.00116 -0.00073
Au23 -0.00144 -0.00017 -0.00060
Au24 0.00155 0.00092 -0.00131
Au25 -0.00079 0.00181 0.00214
Au26 -0.00154 -0.00471 0.00024
Au27 -0.00152 -0.00035 0.00044
Au28 0.00163 0.00490 -0.00015
Au29 0.00081 -0.00162 -0.00190
Au30 0.00140 0.00034 0.00052

Zn6 moved by -0.01500 0.00006 -0.00001
Zn1 -0.00118 -0.00020 0.00054
Zn2 0.00533 -0.00358 -0.00030
Zn3 -0.00010 0.00286 0.00074
Zn4 -0.00257 -0.00050 0.00005
Zn5 -0.03961 0.00345 -0.00386
Zn6 0.07776 0.01939 -0.01327
Zn7 0.00027 0.00052 -0.00018
Zn8 0.00186 0.00095 0.00111
Zn9 -0.00061 -0.00319 -0.00023
Zn10 0.00126 -0.00006 -0.00068
Zn11 -0.00054 0.00067 -0.00092
Zn12 -0.00098 0.00130 -0.00045
Zn13 0.00082 -0.00124 -0.00026
Zn14 0.00134 -0.00088 -0.00073
Zn15 -0.00131 0.00049 0.00054
Zn16 -0.00100 0.00166 0.00022
Zn17 -0.00233 0.00224 -0.00044
Zn18 0.00248 -0.00197 0.00052
Ba1 -0.00118 0.00086 -0.00335
Ba2 -0.00041 0.00416 0.00077
Ba3 0.00054 0.00094 0.00151
Ba4 -0.00070 0.00028 -0.00088
Ba5 -0.00045 -0.00080 -0.00203
Ba6 -0.00003 0.00002 0.00003
Au1 0.00239 0.00084 -0.00060
Au2 -0.00476 0.00028 0.00092
Au3 -0.00718 -0.01126 0.01651
Au4 0.00066 0.00032 -0.00149
Au5 -0.00062 0.00443 -0.00377
Au6 -0.00876 -0.01416 -0.00931
Au7 -0.00745 0.01212 0.01356
Au8 0.00012 0.00379 -0.00288
Au9 -0.00927 -0.02053 0.00663
Au10 -0.00078 0.00314 -0.00510
Au11 -0.00219 -0.00074 0.00048
Au12 0.00155 -0.00098 -0.00036
Au13 -0.00053 -0.00093 0.00229
Au14 0.00128 -0.00190 0.00015
Au15 -0.00013 0.00323 0.00224
Au16 -0.00002 -0.00359 0.00288
Au17 -0.00071 -0.00034 0.00142
Au18 0.00059 -0.00057 -0.00255
Au19 -0.00114 -0.00147 -0.00073
Au20 -0.00163 0.00221 0.00044
Au21 -0.00239 0.00109 0.00058
Au22 0.00245 -0.00125 -0.00038
Au23 -0.00127 0.00013 -0.00021
Au24 0.00162 0.00110 -0.00143
Au25 -0.00078 0.00174 0.00190
Au26 -0.00174 -0.00495 -0.00007
Au27 -0.00166 -0.00167 0.00229
Au28 0.00164 0.00476 -0.00002
Au29 0.00077 -0.00193 -0.00214
Au30 0.00130 -0.00029 0.00030

Zn6 moved by 0.00060 0.01499 -0.00001
Zn1 -0.00103 0.00039 0.00002
Zn2 0.00216 0.01357 0.01991
Zn3 0.00079 0.00365 -0.00106
Zn4 -0.00231 0.00140 -0.00101
Zn5 0.00480 -0.00651 -0.00159
Zn6 -0.02344 -0.07899 -0.00632
Zn7 0.00039 0.00076 0.00021
Zn8 0.00190 0.00114 0.00033
Zn9 -0.00059 -0.00327 -0.00023
Zn10 0.00127 0.00001 -0.00066
Zn11 -0.00072 0.00061 -0.00094
Zn12 -0.00101 0.00131 -0.00042
Zn13 0.00079 -0.00137 -0.00037
Zn14 0.00145 -0.00077 -0.00076
Zn15 -0.00164 0.00083 0.00085
Zn16 -0.00070 0.00146 0.00043
Zn17 -0.00235 0.00208 -0.00052
Zn18 0.00229 -0.00200 0.00049
Ba1 -0.00127 -0.00115 -0.00199
Ba2 -0.00415 0.01096 -0.00080
Ba3 0.00040 0.00078 0.00151
Ba4 -0.00065 0.00033 -0.00148
Ba5 -0.00015 -0.00061 -0.00154
Ba6 -0.00009 0.00002 0.00004
Au1 0.00282 -0.00027 0.00076
Au2 -0.00271 0.00123 0.00298
Au3 0.01121 0.00513 -0.01402
Au4 0.00061 0.00030 -0.00144
Au5 -0.00100 0.00150 0.00032
Au6 0.01431 0.02210 0.01767
Au7 -0.00829 0.00502 0.00862
Au8 0.00004 0.00354 -0.00343
Au9 0.01508 0.01181 -0.01539
Au10 -0.00629 0.00983 -0.00638
Au11 -0.00211 -0.00030 0.00129
Au12 0.00161 -0.00082 -0.00024
Au13 -0.00032 -0.00074 0.00223
Au14 0.00177 -0.00162 0.00007
Au15 -0.00045 0.00272 0.00167
Au16 -0.00005 -0.00351 0.00284
Au17 -0.00068 -0.00029 0.00130
Au18 0.00043 -0.00069 -0.00237
Au19 -0.00124 -0.00142 -0.00074
Au20 -0.00141 0.00227 0.00041
Au21 -0.00243 0.00117 0.00054
Au22 0.00254 -0.00129 -0.00103
Au23 -0.00123 -0.00030 -0.00034
Au24 0.00158 0.00106 -0.00139
Au25 -0.00087 0.00183 0.00202
Au26 -0.00137 -0.00485 0.00011
Au27 -0.00152 -0.00124 0.00165
Au28 0.00172 0.00490 -0.00008
Au29 0.00079 -0.00175 -0.00203
Au30 0.00129 0.00007 0.00032

Zn6 moved by -0.00060 -0.01499 0.00001
Zn1 -0.00155 -0.00017 0.00131
Zn2 -0.00006 -0.01682 -0.02007
Zn3 0.00048 0.00286 0.00162
Zn4 -0.00242 -0.00293 -0.00004
Zn5 -0.00587 0.00541 0.00159
Zn6 0.02449 0.07852 0.00745
Zn7 0.00073 0.00036 -0.00023
Zn8 0.00283 0.00038 0.00076
Zn9 -0.00068 -0.00326 -0.00033
Zn10 0.00131 -0.00023 -0.00067
Zn11 -0.00088 0.00092 -0.00084
Zn12 -0.00115 0.00131 -0.00033
Zn13 0.00075 -0.00143 -0.00028
Zn14 0.00154 -0.00079 -0.00081
Zn15 -0.00135 0.00073 0.00073
Zn16 -0.00084 0.00134 0.00022
Zn17 -0.00221 0.00221 -0.00050
Zn18 0.00227 -0.00229 0.00052
Ba1 0.00126 0.00117 0.00202
Ba2 0.00556 -0.01138 0.00309
Ba3 0.00051 0.00098 0.00172
Ba4 -0.00094 0.00038 -0.00091
Ba5 -0.00076 -0.00115 -0.00170
Ba6 0.00009 -0.00002 -0.00004
Au1 0.00156 0.00145 -0.00264
Au2 -0.00051 0.00075 -0.00248
Au3 -0.00778 -0.00936 0.01269
Au4 0.00081 0.00023 -0.00111
Au5 0.00329 0.00117 0.00124
Au6 -0.01486 -0.01994 -0.01206
Au7 0.00548 -0.00153 -0.00823
Au8 -0.00001 0.00360 -0.00230
Au9 -0.01562 -0.01826 0.01198
Au10 0.00763 -0.00931 0.00255
Au11 -0.00226 -0.00089 0.00064
Au12 0.00163 -0.00113 -0.00025
Au13 -0.00055 -0.00071 0.00174
Au14 0.00091 -0.00196 -0.00030
Au15 0.00005 0.00293 0.00254
Au16 0.00003 -0.00362 0.00287
Au17 -0.00074 -0.00026 0.00126
Au18 0.00104 -0.00042 -0.00238
Au19 -0.00103 -0.00128 -0.00076
Au20 -0.00168 0.00203 0.00048
Au21 -0.00248 0.00125 0.00056
Au22 0.00238 -0.00112 -0.00008
Au23 -0.00147 0.00025 -0.00047
Au24 0.00160 0.00097 -0.00134
Au25 -0.00070 0.00172 0.00202
Au26 -0.00191 -0.00481 0.00007
Au27 -0.00165 -0.00077 0.00107
Au28 0.00155 0.00476 -0.00009
Au29 0.00079 -0.00181 -0.00200
Au30 0.00141 -0.00002 0.00049

Zn6 moved by 0.00012 -0.00001 0.01500
Zn1 -0.00164 -0.00043 0.00201
Zn2 0.00235 0.01839 0.01299
Zn3 0.00016 0.00346 0.00160
Zn4 -0.00272 -0.00093 -0.00041
Zn5 -0.00313 -0.00211 -0.00577
Zn6 0.01429 -0.00878 -0.07756
Zn7 0.00044 0.00063 0.00001
Zn8 0.00154 0.00128 0.00153
Zn9 -0.00062 -0.00330 -0.00033
Zn10 0.00126 -0.00020 -0.00071
Zn11 -0.00077 0.00071 -0.00103
Zn12 -0.00107 0.00132 -0.00039
Zn13 0.00076 -0.00149 -0.00035
Zn14 0.00154 -0.00069 -0.00076
Zn15 -0.00129 0.00078 0.00102
Zn16 -0.00084 0.00104 0.00016
Zn17 -0.00219 0.00215 -0.00044
Zn18 0.00224 -0.00239 0.00037
Ba1 0.00413 -0.00249 0.00902
Ba2 0.00172 -0.00266 -0.00045
Ba3 0.00053 0.00094 0.00158
Ba4 -0.00072 0.00032 -0.00128
Ba5 -0.00062 -0.00135 -0.00076
Ba6 0.00007 0.00008 -0.00008
Au1 0.00226 -0.00083 -0.00152
Au2 -0.00003 0.00361 0.00084
Au3 -0.01385 -0.01696 0.01327
Au4 0.00057 -0.00036 -0.00189
Au5 0.00815 -0.00221 0.01281
Au6 0.01062 0.01376 0.00994
Au7 -0.01430 0.01366 0.01944
Au8 0.00007 0.00404 -0.00244
Au9 -0.00856 -0.01536 0.00418
Au10 0.00255 0.00017 -0.00206
Au11 -0.00226 -0.00038 0.00240
Au12 0.00156 -0.00096 -0.00023
Au13 -0.00049 -0.00070 0.00219
Au14 0.00135 -0.00204 0.00010
Au15 -0.00011 0.00283 0.00205
Au16 0.00001 -0.00360 0.00286
Au17 -0.00068 -0.00014 0.00124
Au18 0.00059 -0.00061 -0.00232
Au19 -0.00121 -0.00133 -0.00071
Au20 -0.00147 0.00223 0.00043
Au21 -0.00248 0.00125 0.00062
Au22 0.00230 -0.00110 -0.00074
Au23 -0.00132 -0.00008 -0.00042
Au24 0.00164 0.00088 -0.00133
Au25 -0.00085 0.00173 0.00211
Au26 -0.00197 -0.00504 0.00049
Au27 -0.00142 -0.00010 0.00028
Au28 0.00164 0.00474 -0.00009
Au29 0.00097 -0.00159 -0.00187
Au30 0.00130 0.00019 0.00035

Zn6 moved by -0.00012 0.00001 -0.01500
Zn1 -0.00093 0.00066 -0.00069
Zn2 -0.00024 -0.02184 -0.01270
Zn3 0.00111 0.00312 -0.00110
Zn4 -0.00202 -0.00060 -0.00068
Zn5 0.00192 0.00097 0.00581
Zn6 -0.01220 0.00641 0.08036
Zn7 0.00069 0.00050 -0.00004
Zn8 0.00317 0.00027 -0.00041
Zn9 -0.00064 -0.00323 -0.00023
Zn10 0.00132 -0.00002 -0.00062
Zn11 -0.00083 0.00082 -0.00075
Zn12 -0.00108 0.00130 -0.00035
Zn13 0.00079 -0.00132 -0.00030
Zn14 0.00145 -0.00086 -0.00082
Zn15 -0.00171 0.00078 0.00056
Zn16 -0.00070 0.00176 0.00049
Zn17 -0.00237 0.00214 -0.00058
Zn18 0.00232 -0.00190 0.00064
Ba1 -0.00398 0.00239 -0.00873
Ba2 -0.00013 0.00196 0.00286
Ba3 0.00038 0.00082 0.00165
Ba4 -0.00087 0.00039 -0.00112
Ba5 -0.00030 -0.00043 -0.00249
Ba6 -0.00008 -0.00008 0.00008
Au1 0.00213 0.00201 -0.00041
Au2 -0.00323 -0.00165 -0.00032
Au3 0.01788 0.01348 -0.01493
Au4 0.00086 0.00089 -0.00067
Au5 -0.00648 0.00506 -0.01240
Au6 -0.01178 -0.01222 -0.00516
Au7 0.01078 -0.00945 -0.01826
Au8 -0.00004 0.00308 -0.00327
Au9 0.00869 0.00938 -0.00836
Au10 -0.00172 0.00131 -0.00195
Au11 -0.00210 -0.00079 -0.00046
Au12 0.00168 -0.00099 -0.00026
Au13 -0.00038 -0.00076 0.00177
Au14 0.00132 -0.00155 -0.00032
Au15 -0.00030 0.00282 0.00217
Au16 -0.00003 -0.00354 0.00284
Au17 -0.00074 -0.00041 0.00132
Au18 0.00087 -0.00050 -0.00243
Au19 -0.00106 -0.00137 -0.00079
Au20 -0.00162 0.00207 0.00046
Au21 -0.00243 0.00116 0.00048
Au22 0.00262 -0.00130 -0.00038
Au23 -0.00139 0.00003 -0.00039
Au24 0.00154 0.00114 -0.00140
Au25 -0.00073 0.00182 0.00193
Au26 -0.00131 -0.00462 -0.00032
Au27 -0.00176 -0.00191 0.00245
Au28 0.00163 0.00492 -0.00008
Au29 0.00061 -0.00196 -0.00216
Au30 0.00141 -0.00013 0.00046

Zn13 moved by 0.01500 -0.00006 0.00001
Zn1 -0.00131 0.00003 0.00038
Zn2 0.00111 -0.00113 0.00044
Zn3 0.00062 0.00295 0.00023
Zn4 -0.00255 -0.00079 -0.00059
Zn5 -0.00055 -0.00044 0.00004
Zn6 0.00075 -0.00074 0.00087
Zn7 0.00039 0.00050 0.00000
Zn8 0.00243 0.00069 0.00061
Zn9 -0.00061 -0.00347 -0.00064
Zn10 0.00190 -0.00006 -0.00020
Zn11 -0.00057 0.00083 -0.00095
Zn12 -0.00101 0.00106 -0.00025
Zn13 -0.09186 0.02893 -0.03296
Zn14 0.00238 -0.00169 -0.00019
Zn15 -0.00151 0.00048 0.00077
Zn16 0.00172 0.00165 0.00001
Zn17 0.03772 0.00580 -0.00364
Zn18 -0.00202 -0.00129 0.00179
Ba1 -0.00001 -0.00003 -0.00018
Ba2 0.00070 -0.00031 0.00115
Ba3 0.00126 0.00174 -0.00170
Ba4 -0.00084 0.00062 -0.00090
Ba5 -0.00043 -0.00047 -0.00184
Ba6 0.00162 0.00439 -0.00146
Au1 0.00231 0.00037 -0.00117
Au2 -0.00154 0.00107 0.00026
Au3 0.00146 -0.00214 -0.00050
Au4 0.00066 0.00020 -0.00091
Au5 0.00123 0.00144 0.00090
Au6 -0.00069 0.00052 0.00244
Au7 -0.00137 0.00177 0.00003
Au8 0.00015 0.00350 -0.00251
Au9 0.00020 -0.00282 -0.00212
Au10 0.00044 0.00077 -0.00198
Au11 -0.00220 -0.00050 0.00112
Au12 0.00145 -0.00107 -0.00034
Au13 -0.00045 -0.00058 0.00186
Au14 0.00141 -0.00174 -0.00009
Au15 -0.00027 0.00281 0.00184
Au16 -0.00002 -0.00358 0.00242
Au17 -0.00037 -0.00047 0.00173
Au18 0.00080 -0.00050 -0.00235
Au19 -0.00112 -0.00153 -0.00079
Au20 -0.00138 0.00210 0.00058
Au21 -0.00183 0.00189 0.00095
Au22 0.00244 -0.00137 -0.00065
Au23 -0.00039 0.00047 -0.00188
Au24 0.01312 0.01234 0.01849
Au25 0.00998 -0.02483 0.01071
Au26 -0.00154 -0.00503 -0.00033
Au27 -0.00147 -0.00043 0.00138
Au28 0.01191 -0.01118 -0.01499
Au29 0.00203 0.00048 -0.00323
Au30 0.01577 -0.01122 0.02832

Zn13 moved by -0.01500 0.00006 -0.00001
Zn1 -0.00127 0.00018 0.00094
Zn2 0.00104 -0.00149 0.00031
Zn3 0.00065 0.00356 0.00034
Zn4 -0.00217 -0.00074 -0.00049
Zn5 -0.00058 -0.00068 -0.00002
Zn6 0.00085 -0.00079 0.00090
Zn7 0.00074 0.00062 -0.00002
Zn8 0.00230 0.00084 0.00047
Zn9 -0.00066 -0.00306 0.00006
Zn10 0.00068 -0.00016 -0.00119
Zn11 -0.00103 0.00070 -0.00082
Zn12 -0.00114 0.00156 -0.00050
Zn13 0.09305 -0.03119 0.03301
Zn14 0.00061 0.00014 -0.00142
Zn15 -0.00149 0.00107 0.00081
Zn16 -0.00325 0.00119 0.00067
Zn17 -0.04199 -0.00143 0.00260
Zn18 0.00656 -0.00314 -0.00090
Ba1 0.00001 0.00003 0.00017
Ba2 0.00090 -0.00040 0.00125
Ba3 -0.00037 0.00002 0.00490
Ba4 -0.00075 0.00009 -0.00150
Ba5 -0.00048 -0.00129 -0.00139
Ba6 -0.00160 -0.00443 0.00149
Au1 0.00207 0.00083 -0.00076
Au2 -0.00170 0.00088 0.00022
Au3 0.00162 -0.00215 -0.00039
Au4 0.00076 0.00035 -0.00166
Au5 0.00104 0.00126 0.00059
Au6 -0.00079 0.00059 0.00231
Au7 -0.00130 0.00181 0.00020
Au8 -0.00012 0.00363 -0.00320
Au9 0.00021 -0.00282 -0.00209
Au10 0.00043 0.00068 -0.00199
Au11 -0.00217 -0.00070 0.00082
Au12 0.00179 -0.00088 -0.00015
Au13 -0.00041 -0.00087 0.00211
Au14 0.00126 -0.00185 -0.00014
Au15 -0.00015 0.00283 0.00237
Au16 -0.00001 -0.00356 0.00328
Au17 -0.00106 -0.00007 0.00083
Au18 0.00068 -0.00061 -0.00240
Au19 -0.00114 -0.00117 -0.00070
Au20 -0.00170 0.00220 0.00031
Au21 -0.00308 0.00052 0.00016
Au22 0.00248 -0.00107 -0.00042
Au23 -0.00233 -0.00043 0.00106
Au24 -0.01015 -0.01070 -0.02204
Au25 -0.01167 0.02926 -0.00701
Au26 -0.00172 -0.00463 0.00050
Au27 -0.00172 -0.00159 0.00135
Au28 -0.00847 0.02020 0.01427
Au29 -0.00043 -0.00404 -0.00066
Au30 -0.01281 0.01089 -0.02648

Zn13 moved by 0.00060 0.01499 -0.00001
Zn1 -0.00088 0.00005 0.00064
Zn2 0.00090 -0.00134 0.00034
Zn3 0.00040 0.00310 -0.00009
Zn4 -0.00237 -0.00080 -0.00052
Zn5 -0.00041 -0.00070 0.00001
Zn6 0.00064 -0.00073 0.00081
Zn7 0.00079 0.00055 -0.00004
Zn8 0.00237 0.00081 0.00061
Zn9 -0.00089 -0.00301 0.00036
Zn10 0.00176 -0.00009 -0.00072
Zn11 -0.00105 0.00083 -0.00125
Zn12 -0.00120 0.00135 -0.00042
Zn13 0.02717 -0.08603 -0.01203
Zn14 0.00014 0.00123 0.00007
Zn15 -0.00159 0.00106 0.00025
Zn16 -0.00044 0.00202 0.00238
Zn17 -0.00426 -0.00259 -0.00233
Zn18 0.00350 0.00946 0.01920
Ba1 -0.00002 0.00006 -0.00009
Ba2 0.00079 -0.00043 0.00111
Ba3 0.00190 0.00022 -0.00096
Ba4 -0.00060 0.00034 -0.00118
Ba5 -0.00068 -0.00096 -0.00216
Ba6 0.00521 0.01003 -0.00276
Au1 0.00223 0.00053 -0.00095
Au2 -0.00141 0.00090 0.00013
Au3 0.00152 -0.00213 -0.00023
Au4 0.00067 0.00024 -0.00149
Au5 0.00123 0.00148 0.00061
Au6 -0.00070 0.00063 0.00233
Au7 -0.00133 0.00179 0.00017
Au8 -0.00001 0.00359 -0.00267
Au9 0.00021 -0.00275 -0.00192
Au10 0.00044 0.00063 -0.00199
Au11 -0.00227 -0.00056 0.00099
Au12 0.00145 -0.00086 0.00001
Au13 -0.00046 -0.00070 0.00201
Au14 0.00132 -0.00178 -0.00016
Au15 -0.00022 0.00272 0.00220
Au16 -0.00004 -0.00340 0.00304
Au17 -0.00120 -0.00021 0.00129
Au18 0.00076 -0.00054 -0.00225
Au19 -0.00094 -0.00130 -0.00097
Au20 -0.00181 0.00216 0.00064
Au21 -0.00285 0.00402 0.00021
Au22 0.00207 -0.00096 -0.00141
Au23 0.00324 0.00472 -0.00216
Au24 0.01239 0.00557 0.01165
Au25 -0.02516 0.03338 -0.01365
Au26 -0.00184 -0.00532 -0.00056
Au27 -0.00157 -0.00019 0.00124
Au28 -0.01276 0.02284 0.01418
Au29 0.00211 -0.00272 -0.00174
Au30 -0.00627 0.00378 -0.00978

Zn13 moved by -0.00060 -0.01499 0.00001
Zn1 -0.00170 0.00016 0.00069
Zn2 0.00125 -0.00129 0.00041
Zn3 0.00087 0.00343 0.00066
Zn4 -0.00236 -0.00074 -0.00056
Zn5 -0.00071 -0.00042 0.00002
Zn6 0.00096 -0.00080 0.00097
Zn7 0.00034 0.00057 0.00001
Zn8 0.00235 0.00072 0.00048
Zn9 -0.00037 -0.00352 -0.00092
Zn10 0.00082 -0.00012 -0.00064
Zn11 -0.00055 0.00069 -0.00053
Zn12 -0.00095 0.00128 -0.00032
Zn13 -0.02482 0.08116 0.01256
Zn14 0.00284 -0.00275 -0.00171
Zn15 -0.00141 0.00049 0.00132
Zn16 -0.00110 0.00075 -0.00171
Zn17 -0.00029 0.00681 0.00133
Zn18 0.00110 -0.01331 -0.01739
Ba1 0.00002 -0.00006 0.00008
Ba2 0.00081 -0.00028 0.00129
Ba3 -0.00098 0.00153 0.00413
Ba4 -0.00099 0.00037 -0.00121
Ba5 -0.00022 -0.00080 -0.00108
Ba6 -0.00540 -0.01030 0.00289
Au1 0.00215 0.00066 -0.00098
Au2 -0.00183 0.00105 0.00036
Au3 0.00156 -0.00216 -0.00067
Au4 0.00076 0.00031 -0.00107
Au5 0.00103 0.00122 0.00088
Au6 -0.00077 0.00048 0.00242
Au7 -0.00134 0.00180 0.00006
Au8 0.00003 0.00354 -0.00303
Au9 0.00020 -0.00289 -0.00229
Au10 0.00042 0.00082 -0.00199
Au11 -0.00210 -0.00063 0.00095
Au12 0.00179 -0.00109 -0.00049
Au13 -0.00041 -0.00075 0.00196
Au14 0.00135 -0.00181 -0.00007
Au15 -0.00019 0.00292 0.00201
Au16 0.00001 -0.00373 0.00267
Au17 -0.00023 -0.00033 0.00128
Au18 0.00072 -0.00057 -0.00250
Au19 -0.00132 -0.00140 -0.00052
Au20 -0.00128 0.00214 0.00024
Au21 -0.00207 -0.00161 0.00087
Au22 0.00285 -0.00146 0.00032
Au23 -0.00573 -0.00439 0.00132
Au24 -0.00941 -0.00342 -0.01463
Au25 0.02199 -0.02795 0.01676
Au26 -0.00142 -0.00432 0.00073
Au27 -0.00160 -0.00183 0.00151
Au28 0.01684 -0.01384 -0.01511
Au29 -0.00050 -0.00080 -0.00234
Au30 0.00898 -0.00353 0.01058

Zn13 moved by 0.00012 -0.00001 0.01500
Zn1 -0.00169 0.00004 0.00092
Zn2 0.00116 -0.00135 0.00043
Zn3 0.00073 0.00334 0.00056
Zn4 -0.00236 -0.00085 -0.00056
Zn5 -0.00061 -0.00054 0.00002
Zn6 0.00073 -0.00081 0.00086
Zn7 0.00059 0.00055 0.00004
Zn8 0.00239 0.00070 0.00063
Zn9 -0.00048 -0.00261 0.00090
Zn10 0.00173 0.00101 0.00057
Zn11 -0.00070 0.00086 -0.00105
Zn12 -0.00102 0.00116 -0.00061
Zn13 -0.03328 -0.01133 -0.10229
Zn14 0.00090 -0.00187 -0.00009
Zn15 -0.00134 -0.00043 0.00226
Zn16 -0.00108 0.00347 0.00055
Zn17 0.00143 0.00032 -0.00646
Zn18 0.00342 0.01755 0.01452
Ba1 -0.00004 0.00000 -0.00006
Ba2 0.00074 -0.00031 0.00125
Ba3 -0.00345 -0.00252 0.01001
Ba4 -0.00075 0.00046 -0.00104
Ba5 -0.00075 -0.00038 -0.00067
Ba6 -0.00149 -0.00309 -0.00099
Au1 0.00223 0.00061 -0.00093
Au2 -0.00170 0.00081 0.00021
Au3 0.00150 -0.00214 -0.00059
Au4 0.00083 0.00037 -0.00135
Au5 0.00110 0.00130 0.00091
Au6 -0.00077 0.00055 0.00239
Au7 -0.00133 0.00168 0.00013
Au8 0.00019 0.00353 -0.00272
Au9 0.00029 -0.00270 -0.00206
Au10 0.00044 0.00073 -0.00201
Au11 -0.00228 -0.00066 0.00092
Au12 0.00148 -0.00091 -0.00042
Au13 -0.00042 -0.00061 0.00197
Au14 0.00130 -0.00179 -0.00011
Au15 -0.00031 0.00286 0.00211
Au16 -0.00021 -0.00372 0.00294
Au17 -0.00097 0.00018 0.00151
Au18 0.00077 -0.00041 -0.00239
Au19 -0.00106 -0.00127 -0.00075
Au20 -0.00148 0.00220 0.00051
Au21 -0.00168 0.00143 0.00104
Au22 0.00280 0.00002 -0.00111
Au23 -0.00221 0.00005 -0.00117
Au24 0.02145 0.01307 0.02648
Au25 0.00719 -0.01079 0.00424
Au26 -0.00162 -0.00473 0.00034
Au27 -0.00149 -0.00092 0.00126
Au28 -0.01265 0.02103 0.01072
Au29 -0.00556 -0.00456 0.00488
Au30 0.02939 -0.01860 0.03333

Zn13 moved by -0.00012 0.00001 -0.01500
Zn1 -0.00089 0.00018 0.00041
Zn2 0.00100 -0.00127 0.00032
Zn3 0.00054 0.00318 0.00002
Zn4 -0.00236 -0.00068 -0.00052
Zn5 -0.00052 -0.00058 0.00000
Zn6 0.00087 -0.00072 0.00091
Zn7 0.00054 0.00057 -0.00006
Zn8 0.00233 0.00083 0.00045
Zn9 -0.00078 -0.00394 -0.00149
Zn10 0.00082 -0.00127 -0.00196
Zn11 -0.00091 0.00066 -0.00073
Zn12 -0.00113 0.00147 -0.00013
Zn13 0.03414 0.01015 0.10034
Zn14 0.00210 0.00028 -0.00149
Zn15 -0.00167 0.00195 -0.00067
Zn16 -0.00048 -0.00065 0.00007
Zn17 -0.00605 0.00400 0.00541
Zn18 0.00121 -0.02104 -0.01298
Ba1 0.00004 0.00000 0.00006
Ba2 0.00086 -0.00040 0.00115
Ba3 0.00450 0.00442 -0.00705
Ba4 -0.00084 0.00026 -0.00134
Ba5 -0.00017 -0.00137 -0.00255
Ba6 0.00148 0.00306 0.00097
Au1 0.00214 0.00058 -0.00101
Au2 -0.00154 0.00113 0.00027
Au3 0.00159 -0.00216 -0.00031
Au4 0.00060 0.00019 -0.00122
Au5 0.00116 0.00140 0.00058
Au6 -0.00071 0.00056 0.00236
Au7 -0.00133 0.00191 0.00010
Au8 -0.00016 0.00359 -0.00298
Au9 0.00012 -0.00294 -0.00215
Au10 0.00043 0.00073 -0.00196
Au11 -0.00210 -0.00052 0.00101
Au12 0.00175 -0.00105 -0.00007
Au13 -0.00044 -0.00084 0.00200
Au14 0.00137 -0.00180 -0.00012
Au15 -0.00011 0.00277 0.00211
Au16 0.00017 -0.00342 0.00277
Au17 -0.00045 -0.00072 0.00104
Au18 0.00070 -0.00071 -0.00236
Au19 -0.00121 -0.00144 -0.00075
Au20 -0.00161 0.00210 0.00038
Au21 -0.00325 0.00098 0.00007
Au22 0.00214 -0.00247 0.00007
Au23 -0.00052 -0.00013 0.00037
Au24 -0.01957 -0.01185 -0.03063
Au25 -0.00880 0.01436 -0.00002
Au26 -0.00165 -0.00490 -0.00015
Au27 -0.00170 -0.00108 0.00149
Au28 0.01647 -0.01199 -0.01107
Au29 0.00682 0.00095 -0.00833
Au30 -0.02495 0.01768 -0.03061

Zn14 moved by 0.01500 -0.00006 0.00001
Zn1 -0.00118 0.00010 0.00068
Zn2 0.00117 -0.00131 0.00039
Zn3 0.00052 0.00319 0.00028
Zn4 -0.00233 -0.00073 -0.00050
Zn5 -0.00073 -0.00053 0.00010
Zn6 0.00095 -0.00081 0.00093
Zn7 0.00060 0.00029 -0.00009
Zn8 0.00239 0.00080 0.00039
Zn9 0.00084 -0.00255 0.00053
Zn10 -0.00249 0.00066 -0.00137
Zn11 -0.00099 0.00062 -0.00067
Zn12 -0.00099 0.00107 -0.00048
Zn13 0.00165 -0.00281 -0.00091
Zn14 -0.08312 0.01621 0.01798
Zn15 -0.00131 0.00068 0.00073
Zn16 -0.00078 0.00131 0.00050
Zn17 -0.00196 0.00245 -0.00113
Zn18 0.00284 -0.00193 -0.00022
Ba1 -0.00003 0.00010 -0.00003
Ba2 0.00079 -0.00044 0.00143
Ba3 0.00213 0.00582 0.00425
Ba4 -0.00082 0.00069 -0.00133
Ba5 -0.00044 -0.00074 -0.00175
Ba6 0.00157 0.00180 0.00578
Au1 0.00218 0.00061 -0.00095
Au2 -0.00166 0.00105 0.00017
Au3 0.00151 -0.00210 -0.00043
Au4 0.00067 0.00042 -0.00129
Au5 0.00113 0.00133 0.00069
Au6 -0.00080 0.00055 0.00241
Au7 -0.00135 0.00183 0.00012
Au8 0.00000 0.00360 -0.00265
Au9 0.00026 -0.00281 -0.00216
Au10 0.00038 0.00069 -0.00190
Au11 -0.00224 -0.00059 0.00088
Au12 0.00178 -0.00122 -0.00057
Au13 -0.00050 -0.00066 0.00183
Au14 0.00122 -0.00178 -0.00009
Au15 -0.00013 0.00270 0.00199
Au16 0.00005 -0.00295 0.00299
Au17 0.00810 -0.00725 -0.02328
Au18 0.00082 -0.00049 -0.00248
Au19 -0.00101 -0.00143 -0.00083
Au20 -0.00146 0.00237 0.00042
Au21 0.04987 0.00669 0.00741
Au22 0.00224 -0.00126 -0.00040
Au23 0.00585 0.01124 -0.01380
Au24 0.00191 0.00137 -0.00075
Au25 0.00582 -0.01263 0.01286
Au26 -0.00158 -0.00500 0.00000
Au27 -0.00151 -0.00106 0.00134
Au28 0.00774 -0.01557 -0.00562
Au29 0.00085 -0.00170 -0.00163
Au30 0.00159 0.00011 0.00021

Zn14 moved by -0.01500 0.00006 -0.00001
Zn1 -0.00140 0.00012 0.00065
Zn2 0.00098 -0.00131 0.00036
Zn3 0.00074 0.00334 0.00028
Zn4 -0.00240 -0.00080 -0.00058
Zn5 -0.00039 -0.00059 -0.00008
Zn6 0.00064 -0.00071 0.00084
Zn7 0.00053 0.00082 0.00007
Zn8 0.00233 0.00073 0.00070
Zn9 -0.00211 -0.00394 -0.00114
Zn10 0.00505 -0.00099 0.00015
Zn11 -0.00061 0.00090 -0.00110
Zn12 -0.00118 0.00154 -0.00027
Zn13 -0.00011 -0.00002 0.00029
Zn14 0.08653 -0.01731 -0.01986
Zn15 -0.00169 0.00088 0.00084
Zn16 -0.00076 0.00149 0.00016
Zn17 -0.00259 0.00184 0.00012
Zn18 0.00171 -0.00237 0.00128
Ba1 0.00003 -0.00010 0.00003
Ba2 0.00081 -0.00027 0.00097
Ba3 -0.00118 -0.00416 -0.00108
Ba4 -0.00077 0.00003 -0.00107
Ba5 -0.00046 -0.00102 -0.00149
Ba6 -0.00162 -0.00177 -0.00567
Au1 0.00219 0.00059 -0.00099
Au2 -0.00158 0.00090 0.00031
Au3 0.00158 -0.00219 -0.00046
Au4 0.00076 0.00013 -0.00128
Au5 0.00113 0.00137 0.00080
Au6 -0.00068 0.00056 0.00235
Au7 -0.00131 0.00175 0.00010
Au8 0.00003 0.00353 -0.00305
Au9 0.00015 -0.00283 -0.00205
Au10 0.00049 0.00076 -0.00208
Au11 -0.00214 -0.00060 0.00106
Au12 0.00146 -0.00076 0.00005
Au13 -0.00037 -0.00079 0.00215
Au14 0.00145 -0.00180 -0.00014
Au15 -0.00029 0.00294 0.00222
Au16 -0.00004 -0.00419 0.00270
Au17 -0.00947 0.00651 0.02509
Au18 0.00066 -0.00063 -0.00228
Au19 -0.00125 -0.00127 -0.00066
Au20 -0.00163 0.00193 0.00047
Au21 -0.05523 -0.00399 -0.00651
Au22 0.00267 -0.00115 -0.00070
Au23 -0.00866 -0.01170 0.01352
Au24 0.00122 0.00068 -0.00197
Au25 -0.00730 0.01565 -0.00844
Au26 -0.00169 -0.00466 0.00017
Au27 -0.00167 -0.00096 0.00140
Au28 -0.00444 0.02581 0.00559
Au29 0.00073 -0.00185 -0.00241
Au30 0.00112 -0.00006 0.00059

Zn14 moved by 0.00060 0.01499 -0.00001
Zn1 -0.00138 0.00023 0.00095
Zn2 0.00111 -0.00134 0.00032
Zn3 0.00065 0.00326 0.00029
Zn4 -0.00238 -0.00087 -0.00055
Zn5 -0.00059 -0.00058 0.00008
Zn6 0.00091 -0.00076 0.00097
Zn7 0.00026 0.00056 0.00016
Zn8 0.00236 0.00076 0.00052
Zn9 -0.00084 -0.00251 -0.00189
Zn10 0.00250 0.01055 -0.01683
Zn11 -0.00052 0.00079 -0.00088
Zn12 -0.00116 0.00138 0.00002
Zn13 -0.00010 0.00056 -0.00138
Zn14 0.01500 -0.07956 0.01000
Zn15 -0.00160 0.00047 0.00091
Zn16 -0.00106 0.00170 -0.00085
Zn17 -0.00264 0.00489 -0.00009
Zn18 0.00308 -0.00183 0.00033
Ba1 0.00003 -0.00001 0.00017
Ba2 0.00077 -0.00025 0.00125
Ba3 0.00614 0.01089 0.00550
Ba4 -0.00097 0.00019 -0.00053
Ba5 -0.00029 -0.00085 -0.00161
Ba6 0.00211 -0.00081 0.00415
Au1 0.00220 0.00061 -0.00090
Au2 -0.00167 0.00107 0.00022
Au3 0.00161 -0.00216 -0.00040
Au4 0.00075 0.00028 -0.00122
Au5 0.00110 0.00128 0.00066
Au6 -0.00073 0.00059 0.00233
Au7 -0.00137 0.00179 0.00002
Au8 -0.00001 0.00349 -0.00287
Au9 0.00015 -0.00281 -0.00220
Au10 0.00044 0.00073 -0.00206
Au11 -0.00217 -0.00059 0.00109
Au12 0.00135 -0.00104 0.00034
Au13 -0.00045 -0.00068 0.00214
Au14 0.00125 -0.00182 -0.00018
Au15 -0.00025 0.00281 0.00202
Au16 0.00068 -0.00420 0.00230
Au17 -0.00438 0.00173 0.00753
Au18 0.00076 -0.00057 -0.00229
Au19 -0.00140 -0.00156 -0.00005
Au20 -0.00136 0.00244 0.00070
Au21 -0.00652 -0.00416 0.00384
Au22 0.00231 -0.00138 -0.00039
Au23 0.01052 0.00833 -0.01369
Au24 0.00543 0.00352 -0.00087
Au25 -0.01367 0.01991 -0.00797
Au26 -0.00161 -0.00476 0.00021
Au27 -0.00159 -0.00102 0.00102
Au28 -0.01465 0.03267 0.01177
Au29 0.00085 -0.00163 -0.00277
Au30 0.00101 0.00025 0.00065

Zn14 moved by -0.00060 -0.01499 0.00001
Zn1 -0.00120 -0.00001 0.00038
Zn2 0.00105 -0.00128 0.00043
Zn3 0.00061 0.00327 0.00028
Zn4 -0.00235 -0.00066 -0.00053
Zn5 -0.00053 -0.00055 -0.00005
Zn6 0.00069 -0.00076 0.00080
Zn7 0.00086 0.00056 -0.00019
Zn8 0.00237 0.00077 0.00056
Zn9 -0.00042 -0.00404 0.00132
Zn10 0.00010 -0.01034 0.01478
Zn11 -0.00108 0.00073 -0.00089
Zn12 -0.00099 0.00124 -0.00077
Zn13 0.00163 -0.00337 0.00079
Zn14 -0.01100 0.07666 -0.01285
Zn15 -0.00140 0.00108 0.00067
Zn16 -0.00047 0.00112 0.00151
Zn17 -0.00192 -0.00060 -0.00089
Zn18 0.00147 -0.00246 0.00073
Ba1 -0.00002 0.00001 -0.00017
Ba2 0.00082 -0.00046 0.00114
Ba3 -0.00544 -0.00937 -0.00243
Ba4 -0.00062 0.00052 -0.00187
Ba5 -0.00061 -0.00091 -0.00163
Ba6 -0.00209 0.00078 -0.00413
Au1 0.00218 0.00058 -0.00104
Au2 -0.00157 0.00088 0.00027
Au3 0.00148 -0.00214 -0.00048
Au4 0.00067 0.00027 -0.00134
Au5 0.00117 0.00142 0.00084
Au6 -0.00075 0.00052 0.00242
Au7 -0.00129 0.00179 0.00021
Au8 0.00004 0.00364 -0.00284
Au9 0.00026 -0.00282 -0.00201
Au10 0.00043 0.00072 -0.00191
Au11 -0.00220 -0.00060 0.00085
Au12 0.00189 -0.00090 -0.00083
Au13 -0.00042 -0.00077 0.00183
Au14 0.00142 -0.00177 -0.00005
Au15 -0.00017 0.00282 0.00219
Au16 -0.00070 -0.00293 0.00342
Au17 0.00290 -0.00214 -0.00485
Au18 0.00071 -0.00055 -0.00246
Au19 -0.00085 -0.00112 -0.00144
Au20 -0.00173 0.00186 0.00018
Au21 0.00167 0.00649 -0.00272
Au22 0.00260 -0.00104 -0.00071
Au23 -0.01365 -0.00850 0.01339
Au24 -0.00221 -0.00145 -0.00185
Au25 0.01287 -0.01719 0.01266
Au26 -0.00166 -0.00490 -0.00004
Au27 -0.00159 -0.00100 0.00171
Au28 0.01664 -0.02100 -0.01127
Au29 0.00073 -0.00192 -0.00127
Au30 0.00169 -0.00020 0.00016

Zn14 moved by 0.00012 -0.00001 0.01500
Zn1 -0.00131 0.00010 0.00058
Zn2 0.00104 -0.00122 0.00046
Zn3 0.00061 0.00328 0.00024
Zn4 -0.00235 -0.00079 -0.00046
Zn5 -0.00053 -0.00043 -0.00001
Zn6 0.00074 -0.00073 0.00092
Zn7 0.00059 0.00057 0.00007
Zn8 0.00230 0.00074 0.00055
Zn9 -0.00094 -0.00470 0.00035
Zn10 0.00122 -0.01511 0.01014
Zn11 -0.00054 0.00081 -0.00066
Zn12 -0.00129 0.00211 0.00074
Zn13 0.00140 -0.00057 0.00036
Zn14 0.01919 0.01070 -0.08074
Zn15 -0.00155 0.00090 0.00044
Zn16 -0.00079 0.00086 0.00180
Zn17 -0.00294 0.00131 -0.00035
Zn18 0.00168 -0.00313 0.00140
Ba1 -0.00004 0.00008 0.00020
Ba2 0.00081 -0.00049 0.00110
Ba3 0.00229 0.00526 0.00139
Ba4 -0.00095 -0.00019 -0.00054
Ba5 -0.00055 -0.00092 -0.00168
Ba6 0.00700 0.00445 0.01181
Au1 0.00229 0.00069 -0.00100
Au2 -0.00152 0.00104 0.00024
Au3 0.00148 -0.00211 -0.00036
Au4 0.00073 0.00011 -0.00123
Au5 0.00114 0.00127 0.00075
Au6 -0.00080 0.00059 0.00235
Au7 -0.00127 0.00176 0.00013
Au8 0.00001 0.00355 -0.00282
Au9 0.00025 -0.00286 -0.00205
Au10 0.00047 0.00083 -0.00191
Au11 -0.00225 -0.00057 0.00105
Au12 0.00188 -0.00167 -0.00093
Au13 -0.00043 -0.00084 0.00200
Au14 0.00144 -0.00187 -0.00014
Au15 -0.00045 0.00280 0.00225
Au16 0.00361 -0.00251 0.00456
Au17 -0.01979 0.01316 0.03110
Au18 0.00091 -0.00060 -0.00236
Au19 -0.00105 -0.00132 -0.00100
Au20 -0.00193 0.00213 0.00037
Au21 -0.00789 0.00435 -0.00495
Au22 0.00241 -0.00115 -0.00072
Au23 -0.01546 -0.01132 0.01811
Au24 0.00282 0.00116 -0.00221
Au25 0.01075 -0.01074 0.00916
Au26 -0.00152 -0.00499 0.00007
Au27 -0.00170 -0.00105 0.00132
Au28 -0.00141 0.00935 0.00156
Au29 0.00068 -0.00184 -0.00216
Au30 0.00149 -0.00020 0.00070

Zn14 moved by -0.00012 0.00001 -0.01500
Zn1 -0.00127 0.00012 0.00076
Zn2 0.00111 -0.00141 0.00029
Zn3 0.00066 0.00324 0.00032
Zn4 -0.00238 -0.00074 -0.00062
Zn5 -0.00060 -0.00069 0.00004
Zn6 0.00086 -0.00079 0.00086
Zn7 0.00053 0.00054 -0.00010
Zn8 0.00242 0.00079 0.00053
Zn9 -0.00033 -0.00182 -0.00088
Zn10 0.00140 0.01558 -0.01188
Zn11 -0.00105 0.00071 -0.00112
Zn12 -0.00088 0.00048 -0.00151
Zn13 0.00015 -0.00227 -0.00102
Zn14 -0.01754 -0.01092 0.08068
Zn15 -0.00145 0.00065 0.00113
Zn16 -0.00074 0.00193 -0.00113
Zn17 -0.00163 0.00297 -0.00067
Zn18 0.00287 -0.00118 -0.00033
Ba1 0.00004 -0.00008 -0.00020
Ba2 0.00079 -0.00023 0.00130
Ba3 -0.00141 -0.00352 0.00186
Ba4 -0.00066 0.00091 -0.00187
Ba5 -0.00036 -0.00084 -0.00156
Ba6 -0.00677 -0.00429 -0.01149
Au1 0.00208 0.00050 -0.00094
Au2 -0.00173 0.00091 0.00025
Au3 0.00160 -0.00218 -0.00053
Au4 0.00070 0.00044 -0.00133
Au5 0.00113 0.00143 0.00074
Au6 -0.00067 0.00052 0.00240
Au7 -0.00139 0.00183 0.00010
Au8 0.00002 0.00358 -0.00288
Au9 0.00016 -0.00278 -0.00217
Au10 0.00040 0.00062 -0.00206
Au11 -0.00213 -0.00062 0.00088
Au12 0.00139 -0.00030 0.00040
Au13 -0.00044 -0.00061 0.00198
Au14 0.00123 -0.00171 -0.00008
Au15 0.00004 0.00284 0.00196
Au16 -0.00369 -0.00464 0.00109
Au17 0.01989 -0.01449 -0.03068
Au18 0.00057 -0.00052 -0.00239
Au19 -0.00120 -0.00136 -0.00051
Au20 -0.00116 0.00218 0.00050
Au21 0.00301 -0.00197 0.00612
Au22 0.00250 -0.00127 -0.00038
Au23 0.01198 0.01057 -0.01816
Au24 0.00035 0.00085 -0.00053
Au25 -0.01199 0.01387 -0.00507
Au26 -0.00175 -0.00467 0.00010
Au27 -0.00148 -0.00096 0.00141
Au28 0.00473 0.00020 -0.00184
Au29 0.00089 -0.00172 -0.00189
Au30 0.00121 0.00026 0.00011

Zn17 moved by 0.01500 -0.00006 0.00001
Zn1 -0.00133 0.00030 0.00087
Zn2 0.00105 -0.00151 0.00033
Zn3 0.00061 0.00356 0.00057
Zn4 -0.00217 -0.00066 -0.00051
Zn5 -0.00063 -0.00064 -0.00001
Zn6 0.00085 -0.00083 0.00098
Zn7 0.00081 0.00056 0.00002
Zn8 0.00231 0.00080 0.00051
Zn9 0.00012 -0.00358 -0.00099
Zn10 0.00135 0.00026 -0.00039
Zn11 -0.00100 0.00078 -0.00093
Zn12 -0.00110 0.00150 -0.00041
Zn13 0.04045 -0.00503 0.00311
Zn14 0.00181 -0.00117 -0.00144
Zn15 -0.00094 0.00155 0.00021
Zn16 -0.00507 0.00268 0.00132
Zn17 -0.09270 -0.02457 0.03032
Zn18 0.00512 -0.00264 0.00081
Ba1 -0.00002 0.00000 0.00018
Ba2 0.00081 -0.00039 0.00124
Ba3 0.00169 0.00005 0.00465
Ba4 -0.00082 0.00013 -0.00150
Ba5 -0.00053 -0.00139 -0.00141
Ba6 0.00079 -0.00402 0.00133
Au1 0.00204 0.00075 -0.00084
Au2 -0.00166 0.00088 0.00018
Au3 0.00149 -0.00215 -0.00042
Au4 0.00082 0.00040 -0.00161
Au5 0.00106 0.00120 0.00062
Au6 -0.00080 0.00060 0.00232
Au7 -0.00133 0.00176 0.00014
Au8 0.00005 0.00368 -0.00318
Au9 0.00018 -0.00278 -0.00211
Au10 0.00045 0.00066 -0.00197
Au11 -0.00215 -0.00063 0.00088
Au12 0.00180 -0.00098 -0.00043
Au13 -0.00046 -0.00086 0.00212
Au14 0.00129 -0.00184 -0.00010
Au15 -0.00012 0.00287 0.00233
Au16 0.00006 -0.00362 0.00319
Au17 -0.00072 -0.00019 0.00101
Au18 0.00077 -0.00059 -0.00241
Au19 -0.00104 -0.00117 -0.00070
Au20 -0.00135 0.00213 0.00027
Au21 -0.00297 0.00071 0.00057
Au22 0.00288 -0.00102 -0.00039
Au23 0.00022 -0.00256 0.00209
Au24 0.01124 -0.01141 -0.02077
Au25 0.01396 0.02794 -0.00772
Au26 -0.00144 -0.00482 0.00041
Au27 -0.00156 -0.00148 0.00129
Au28 0.01107 0.01985 0.01249
Au29 0.00175 -0.00340 -0.00122
Au30 0.01301 0.01033 -0.02490

Zn17 moved by -0.01500 0.00006 -0.00001
Zn1 -0.00125 -0.00010 0.00046
Zn2 0.00111 -0.00111 0.00042
Zn3 0.00066 0.00296 -0.00002
Zn4 -0.00256 -0.00087 -0.00057
Zn5 -0.00050 -0.00048 0.00003
Zn6 0.00075 -0.00069 0.00080
Zn7 0.00032 0.00056 -0.00004
Zn8 0.00242 0.00073 0.00058
Zn9 -0.00138 -0.00296 0.00038
Zn10 0.00123 -0.00048 -0.00095
Zn11 -0.00060 0.00075 -0.00085
Zn12 -0.00106 0.00112 -0.00034
Zn13 -0.03919 0.00211 -0.00376
Zn14 0.00118 -0.00039 -0.00014
Zn15 -0.00207 -0.00002 0.00140
Zn16 0.00350 0.00001 -0.00081
Zn17 0.08826 0.02928 -0.03063
Zn18 -0.00056 -0.00163 0.00024
Ba1 0.00002 0.00000 -0.00018
Ba2 0.00078 -0.00032 0.00115
Ba3 -0.00077 0.00173 -0.00145
Ba4 -0.00077 0.00058 -0.00090
Ba5 -0.00037 -0.00036 -0.00181
Ba6 -0.00082 0.00399 -0.00132
Au1 0.00233 0.00044 -0.00109
Au2 -0.00158 0.00107 0.00031
Au3 0.00159 -0.00214 -0.00047
Au4 0.00061 0.00014 -0.00095
Au5 0.00120 0.00149 0.00088
Au6 -0.00068 0.00051 0.00243
Au7 -0.00134 0.00182 0.00008
Au8 -0.00002 0.00346 -0.00253
Au9 0.00023 -0.00286 -0.00210
Au10 0.00042 0.00078 -0.00200
Au11 -0.00223 -0.00056 0.00106
Au12 0.00144 -0.00096 -0.00006
Au13 -0.00040 -0.00059 0.00185
Au14 0.00137 -0.00174 -0.00013
Au15 -0.00029 0.00277 0.00188
Au16 -0.00008 -0.00352 0.00252
Au17 -0.00070 -0.00036 0.00156
Au18 0.00071 -0.00053 -0.00234
Au19 -0.00122 -0.00153 -0.00079
Au20 -0.00173 0.00217 0.00062
Au21 -0.00195 0.00170 0.00050
Au22 0.00203 -0.00139 -0.00072
Au23 -0.00289 0.00268 -0.00291
Au24 -0.00792 0.01304 0.01730
Au25 -0.01521 -0.02337 0.01138
Au26 -0.00183 -0.00483 -0.00024
Au27 -0.00161 -0.00055 0.00144
Au28 -0.00791 -0.01075 -0.01312
Au29 -0.00018 -0.00016 -0.00270
Au30 -0.01047 -0.01067 0.02663

Zn17 moved by 0.00060 0.01499 -0.00001
Zn1 -0.00097 -0.00003 0.00053
Zn2 0.00100 -0.00138 0.00032
Zn3 0.00039 0.00323 0.00048
Zn4 -0.00234 -0.00067 -0.00050
Zn5 -0.00051 -0.00057 0.00000
Zn6 0.00070 -0.00083 0.00090
Zn7 0.00083 0.00053 -0.00036
Zn8 0.00239 0.00073 0.00054
Zn9 -0.00149 -0.00322 -0.00032
Zn10 0.00170 0.00015 0.00003
Zn11 -0.00098 0.00091 -0.00114
Zn12 -0.00120 0.00150 -0.00026
Zn13 0.00596 -0.00640 -0.00204
Zn14 0.00183 0.00195 -0.00167
Zn15 -0.00125 0.00112 -0.00022
Zn16 0.00004 0.01303 0.02003
Zn17 -0.03347 -0.08604 -0.01182
Zn18 0.00188 -0.00235 0.00249
Ba1 -0.00001 0.00004 -0.00019
Ba2 0.00074 -0.00046 0.00112
Ba3 -0.00078 0.00004 -0.00031
Ba4 -0.00091 0.00024 -0.00094
Ba5 -0.00032 -0.00113 -0.00206
Ba6 -0.00479 0.01068 -0.00275
Au1 0.00221 0.00056 -0.00102
Au2 -0.00147 0.00091 0.00027
Au3 0.00147 -0.00216 -0.00034
Au4 0.00063 0.00035 -0.00137
Au5 0.00113 0.00140 0.00062
Au6 -0.00075 0.00061 0.00235
Au7 -0.00138 0.00179 0.00016
Au8 0.00013 0.00363 -0.00284
Au9 0.00025 -0.00280 -0.00198
Au10 0.00049 0.00070 -0.00191
Au11 -0.00226 -0.00055 0.00099
Au12 0.00168 -0.00111 -0.00042
Au13 -0.00039 -0.00062 0.00207
Au14 0.00141 -0.00180 -0.00005
Au15 -0.00028 0.00269 0.00210
Au16 -0.00008 -0.00359 0.00333
Au17 -0.00030 0.00008 0.00150
Au18 0.00069 -0.00054 -0.00226
Au19 -0.00097 -0.00119 -0.00097
Au20 -0.00127 0.00227 0.00063
Au21 -0.00254 0.00096 0.00250
Au22 0.00296 -0.00056 -0.00099
Au23 -0.00885 0.00975 -0.00386
Au24 -0.00973 0.00553 0.01204
Au25 0.02508 0.02994 -0.01342
Au26 -0.00122 -0.00504 -0.00027
Au27 -0.00194 -0.00015 0.00104
Au28 0.01736 0.02560 0.01485
Au29 -0.00072 -0.00265 -0.00201
Au30 0.01024 0.00492 -0.01258

Zn17 moved by -0.00060 -0.01499 0.00001
Zn1 -0.00161 0.00025 0.00082
Zn2 0.00116 -0.00124 0.00043
Zn3 0.00088 0.00330 0.00008
Zn4 -0.00239 -0.00085 -0.00058
Zn5 -0.00062 -0.00055 0.00002
Zn6 0.00090 -0.00070 0.00088
Zn7 0.00030 0.00059 0.00034
Zn8 0.00234 0.00080 0.00055
Zn9 0.00022 -0.00330 -0.00027
Zn10 0.00088 -0.00036 -0.00137
Zn11 -0.00062 0.00061 -0.00064
Zn12 -0.00095 0.00113 -0.00049
Zn13 -0.00443 0.00357 0.00141
Zn14 0.00117 -0.00349 0.00005
Zn15 -0.00175 0.00045 0.00179
Zn16 -0.00154 -0.00978 -0.01860
Zn17 0.02839 0.08834 0.01187
Zn18 0.00267 -0.00199 -0.00145
Ba1 0.00002 -0.00004 0.00020
Ba2 0.00085 -0.00025 0.00127
Ba3 0.00167 0.00172 0.00351
Ba4 -0.00068 0.00047 -0.00145
Ba5 -0.00059 -0.00064 -0.00117
Ba6 0.00496 -0.01095 0.00288
Au1 0.00217 0.00063 -0.00092
Au2 -0.00177 0.00104 0.00023
Au3 0.00161 -0.00214 -0.00055
Au4 0.00079 0.00020 -0.00119
Au5 0.00114 0.00130 0.00087
Au6 -0.00073 0.00051 0.00240
Au7 -0.00129 0.00179 0.00007
Au8 -0.00010 0.00351 -0.00287
Au9 0.00016 -0.00284 -0.00223
Au10 0.00038 0.00075 -0.00207
Au11 -0.00211 -0.00065 0.00095
Au12 0.00156 -0.00083 -0.00006
Au13 -0.00047 -0.00083 0.00190
Au14 0.00126 -0.00179 -0.00018
Au15 -0.00014 0.00296 0.00211
Au16 0.00005 -0.00355 0.00239
Au17 -0.00112 -0.00062 0.00106
Au18 0.00078 -0.00057 -0.00249
Au19 -0.00129 -0.00151 -0.00053
Au20 -0.00181 0.00203 0.00026
Au21 -0.00238 0.00145 -0.00146
Au22 0.00196 -0.00186 -0.00011
Au23 0.00573 -0.00900 0.00299
Au24 0.01309 -0.00339 -0.01499
Au25 -0.02504 -0.02472 0.01663
Au26 -0.00205 -0.00461 0.00045
Au27 -0.00124 -0.00185 0.00170
Au28 -0.01499 -0.01685 -0.01594
Au29 0.00228 -0.00088 -0.00205
Au30 -0.00765 -0.00474 0.01355

Zn17 moved by 0.00012 -0.00001 0.01500
Zn1 -0.00143 0.00033 0.00051
Zn2 0.00112 -0.00152 0.00035
Zn3 0.00080 0.00320 0.00051
Zn4 -0.00244 -0.00068 -0.00046
Zn5 -0.00049 -0.00058 -0.00008
Zn6 0.00073 -0.00077 0.00096
Zn7 0.00054 0.00055 -0.00023
Zn8 0.00239 0.00072 0.00056
Zn9 -0.00166 -0.00235 0.00158
Zn10 0.00115 0.00048 0.00082
Zn11 -0.00081 0.00075 -0.00103
Zn12 -0.00116 0.00144 -0.00034
Zn13 -0.00201 -0.00312 -0.00623
Zn14 0.00088 -0.00036 -0.00063
Zn15 -0.00225 0.00059 0.00169
Zn16 0.00063 0.02007 0.01433
Zn17 0.02782 -0.01025 -0.09681
Zn18 0.00260 -0.00018 0.00130
Ba1 0.00002 -0.00001 -0.00012
Ba2 0.00088 -0.00024 0.00152
Ba3 0.00448 -0.00194 0.00942
Ba4 -0.00070 0.00036 -0.00087
Ba5 -0.00052 -0.00063 -0.00109
Ba6 0.00099 -0.00322 -0.00102
Au1 0.00220 0.00059 -0.00082
Au2 -0.00184 0.00105 0.00022
Au3 0.00162 -0.00214 -0.00061
Au4 0.00092 0.00050 -0.00140
Au5 0.00125 0.00143 0.00076
Au6 -0.00075 0.00047 0.00237
Au7 -0.00128 0.00184 0.00013
Au8 -0.00017 0.00333 -0.00279
Au9 0.00011 -0.00292 -0.00219
Au10 0.00041 0.00076 -0.00205
Au11 -0.00219 -0.00060 0.00090
Au12 0.00156 -0.00103 -0.00050
Au13 -0.00048 -0.00069 0.00196
Au14 0.00136 -0.00179 -0.00016
Au15 -0.00017 0.00282 0.00213
Au16 -0.00036 -0.00385 0.00306
Au17 -0.00023 0.00002 0.00132
Au18 0.00070 -0.00053 -0.00247
Au19 -0.00107 -0.00118 -0.00073
Au20 -0.00150 0.00225 0.00054
Au21 -0.00270 -0.00134 0.00061
Au22 0.00208 -0.00214 0.00093
Au23 -0.00031 0.00036 -0.00137
Au24 -0.01780 0.01415 0.02538
Au25 -0.00859 -0.00847 0.00460
Au26 -0.00139 -0.00457 0.00031
Au27 -0.00172 -0.00102 0.00100
Au28 0.01656 0.02122 0.01013
Au29 0.00577 -0.00358 0.00330
Au30 -0.02356 -0.01760 0.03081

Zn17 moved by -0.00012 0.00001 -0.01500
Zn1 -0.00115 -0.00013 0.00084
Zn2 0.00103 -0.00111 0.00039
Zn3 0.00047 0.00333 0.00005
Zn4 -0.00229 -0.00085 -0.00062
Zn5 -0.00064 -0.00054 0.00010
Zn6 0.00087 -0.00076 0.00082
Zn7 0.00058 0.00057 0.00020
Zn8 0.00234 0.00081 0.00053
Zn9 0.00041 -0.00422 -0.00219
Zn10 0.00142 -0.00071 -0.00218
Zn11 -0.00079 0.00077 -0.00075
Zn12 -0.00100 0.00117 -0.00041
Zn13 0.00363 0.00034 0.00554
Zn14 0.00212 -0.00121 -0.00094
Zn15 -0.00076 0.00091 -0.00005
Zn16 -0.00213 -0.01645 -0.01317
Zn17 -0.03181 0.01631 0.09461
Zn18 0.00197 -0.00409 -0.00031
Ba1 -0.00002 0.00001 0.00012
Ba2 0.00071 -0.00047 0.00087
Ba3 -0.00372 0.00381 -0.00644
Ba4 -0.00090 0.00035 -0.00152
Ba5 -0.00038 -0.00113 -0.00211
Ba6 -0.00097 0.00318 0.00099
Au1 0.00218 0.00060 -0.00112
Au2 -0.00140 0.00091 0.00027
Au3 0.00146 -0.00215 -0.00028
Au4 0.00050 0.00005 -0.00117
Au5 0.00101 0.00127 0.00073
Au6 -0.00072 0.00064 0.00238
Au7 -0.00139 0.00174 0.00010
Au8 0.00021 0.00380 -0.00291
Au9 0.00031 -0.00271 -0.00202
Au10 0.00045 0.00069 -0.00192
Au11 -0.00218 -0.00059 0.00103
Au12 0.00168 -0.00092 0.00002
Au13 -0.00039 -0.00075 0.00201
Au14 0.00130 -0.00179 -0.00007
Au15 -0.00024 0.00282 0.00209
Au16 0.00034 -0.00328 0.00265
Au17 -0.00119 -0.00057 0.00124
Au18 0.00078 -0.00058 -0.00227
Au19 -0.00119 -0.00153 -0.00077
Au20 -0.00159 0.00205 0.00035
Au21 -0.00223 0.00374 0.00047
Au22 0.00284 -0.00028 -0.00203
Au23 -0.00235 -0.00048 0.00060
Au24 0.02218 -0.01297 -0.02942
Au25 0.00700 0.01201 -0.00037
Au26 -0.00189 -0.00506 -0.00013
Au27 -0.00144 -0.00099 0.00174
Au28 -0.01378 -0.01219 -0.01048
Au29 -0.00393 -0.00002 -0.00687
Au30 0.02467 0.01664 -0.02824

Ba1 moved by 0.01500 -0.00006 0.00001
Zn1 -0.00137 0.00004 0.00063
Zn2 0.00107 -0.00155 0.00048
Zn3 0.00056 0.00341 0.00027
Zn4 -0.00076 0.00472 0.00085
Zn5 0.00052 0.00080 -0.00401
Zn6 0.00199 -0.00206 0.00493
Zn7 0.00168 0.00189 -0.00398
Zn8 0.00391 0.00632 0.00197
Zn9 -0.00070 -0.00311 -0.00030
Zn10 0.00121 -0.00017 -0.00071
Zn11 0.00035 -0.00055 0.00320
Zn12 -0.00110 0.00108 -0.00025
Zn13 0.00076 -0.00143 -0.00036
Zn14 0.00147 -0.00075 -0.00083
Zn15 -0.00153 0.00081 0.00075
Zn16 -0.00078 0.00138 0.00029
Zn17 -0.00230 0.00213 -0.00048
Zn18 0.00226 -0.00216 0.00053
Ba1 -0.05932 -0.00099 0.00261
Ba2 0.00073 -0.00039 0.00123
Ba3 0.00060 0.00082 0.00168
Ba4 -0.00086 0.00033 -0.00113
Ba5 -0.00031 -0.00094 -0.00155
Ba6 -0.00001 0.00001 -0.00005
Au1 0.00371 -0.00395 -0.00189
Au2 -0.00164 0.00152 -0.00015
Au3 0.00151 -0.00231 -0.00056
Au4 0.00074 0.00036 -0.00120
Au5 0.00086 0.00134 0.00069
Au6 -0.00052 0.00080 0.00218
Au7 0.01009 0.00189 0.00078
Au8 0.00003 0.00348 -0.00283
Au9 0.01367 -0.00388 -0.00520
Au10 0.00018 0.00098 -0.00114
Au11 -0.00064 -0.00512 0.00006
Au12 0.00161 -0.00043 -0.00062
Au13 -0.00069 -0.00050 0.00277
Au14 0.01275 -0.00211 0.00080
Au15 0.01324 0.00201 -0.00050
Au16 0.00000 -0.00366 0.00289
Au17 -0.00069 -0.00019 0.00136
Au18 0.00095 -0.00031 -0.00258
Au19 -0.00140 -0.00137 -0.00080
Au20 -0.00158 0.00200 0.00033
Au21 -0.00246 0.00116 0.00060
Au22 0.00245 -0.00126 -0.00049
Au23 -0.00130 0.00004 -0.00045
Au24 0.00154 0.00101 -0.00141
Au25 -0.00076 0.00171 0.00199
Au26 -0.00177 -0.00488 0.00007
Au27 -0.00164 -0.00101 0.00132
Au28 0.00150 0.00478 -0.00011
Au29 0.00081 -0.00185 -0.00204
Au30 0.00140 0.00009 0.00036

Ba1 moved by 0.00060 0.01499 -0.00001
Zn1 -0.00131 0.00008 0.00055
Zn2 0.00132 -0.00152 0.00112
Zn3 0.00066 0.00328 0.00027
Zn4 0.00349 0.01084 0.00277
Zn5 0.00037 -0.00146 -0.00303
Zn6 -0.00003 -0.00196 -0.00137
Zn7 0.00148 -0.00030 -0.00306
Zn8 0.00845 0.01268 0.00403
Zn9 -0.00061 -0.00324 -0.00030
Zn10 0.00127 -0.00014 -0.00078
Zn11 -0.00162 -0.00040 -0.00317
Zn12 -0.00084 0.00110 0.00037
Zn13 0.00074 -0.00134 -0.00032
Zn14 0.00160 -0.00079 -0.00072
Zn15 -0.00140 0.00076 0.00086
Zn16 -0.00080 0.00146 0.00032
Zn17 -0.00228 0.00218 -0.00052
Zn18 0.00228 -0.00211 0.00050
Ba1 -0.00372 -0.08152 -0.01421
Ba2 0.00071 0.00026 0.00130
Ba3 0.00043 0.00075 0.00159
Ba4 -0.00089 0.00096 -0.00108
Ba5 -0.00048 -0.00101 -0.00163
Ba6 0.00003 0.00001 -0.00003
Au1 -0.00137 0.01119 0.00131
Au2 -0.00157 0.00122 0.00039
Au3 0.00165 -0.00243 -0.00109
Au4 0.00075 0.00043 -0.00134
Au5 0.00106 0.00152 0.00085
Au6 -0.00059 0.01004 -0.00408
Au7 -0.00187 0.00755 -0.00292
Au8 0.00005 0.00358 -0.00266
Au9 -0.00050 -0.00351 0.00126
Au10 0.00065 0.00629 0.00966
Au11 -0.00594 0.01039 0.00341
Au12 0.00168 -0.00074 -0.00010
Au13 -0.00019 0.00489 0.01388
Au14 0.00077 0.00387 -0.00306
Au15 -0.00090 0.00211 0.00549
Au16 0.00002 -0.00355 0.00304
Au17 -0.00067 -0.00012 0.00122
Au18 0.00089 0.00859 -0.00851
Au19 -0.00120 -0.00118 -0.00064
Au20 -0.00144 0.00187 -0.00018
Au21 -0.00253 0.00120 0.00064
Au22 0.00239 -0.00122 -0.00046
Au23 -0.00135 -0.00008 -0.00049
Au24 0.00168 0.00087 -0.00121
Au25 -0.00080 0.00179 0.00207
Au26 -0.00172 -0.00494 0.00017
Au27 -0.00149 -0.00115 0.00153
Au28 0.00155 0.00472 0.00000
Au29 0.00078 -0.00176 -0.00196
Au30 0.00136 -0.00003 0.00032

Ba1 moved by 0.00012 -0.00001 0.01500
Zn1 -0.00092 0.00008 0.00084
Zn2 0.00117 -0.00196 0.00104
Zn3 0.00024 0.00338 0.00023
Zn4 -0.00043 0.00323 -0.00141
Zn5 -0.00423 -0.00233 0.00794
Zn6 0.00409 -0.00286 0.00963
Zn7 -0.00326 -0.00131 0.00817
Zn8 0.00430 0.00475 -0.00037
Zn9 -0.00103 -0.00314 -0.00034
Zn10 0.00166 -0.00014 -0.00049
Zn11 0.00264 -0.00143 0.00813
Zn12 -0.00098 0.00066 0.00030
Zn13 0.00060 -0.00148 -0.00038
Zn14 0.00147 -0.00061 -0.00059
Zn15 -0.00152 0.00094 0.00099
Zn16 -0.00095 0.00133 0.00026
Zn17 -0.00210 0.00194 -0.00063
Zn18 0.00246 -0.00235 0.00039
Ba1 0.00215 -0.01433 -0.08772
Ba2 0.00058 -0.00017 0.00157
Ba3 0.00029 0.00087 0.00201
Ba4 -0.00101 0.00055 -0.00084
Ba5 -0.00062 -0.00089 -0.00123
Ba6 0.00000 0.00032 0.00023
Au1 0.00125 0.00412 -0.00093
Au2 -0.00129 0.00091 0.00009
Au3 0.00141 -0.00233 0.00066
Au4 0.00079 0.00031 -0.00134
Au5 0.00088 0.00071 0.00018
Au6 -0.00138 -0.00590 0.00497
Au7 -0.00103 -0.00243 0.00047
Au8 0.00022 0.00392 -0.00308
Au9 -0.00119 0.00125 0.00457
Au10 0.00018 0.01142 0.01426
Au11 -0.00313 0.00293 0.00099
Au12 0.00194 -0.00103 -0.00039
Au13 -0.00064 0.01045 0.01884
Au14 0.00164 -0.00603 0.00023
Au15 -0.00165 0.00701 0.00891
Au16 0.00019 -0.00321 0.00265
Au17 -0.00064 -0.00024 0.00121
Au18 0.00009 -0.00719 0.00030
Au19 -0.00139 -0.00198 -0.00130
Au20 -0.00167 0.00196 0.00157
Au21 -0.00217 0.00132 0.00063
Au22 0.00274 -0.00109 -0.00047
Au23 -0.00138 -0.00008 -0.00041
Au24 0.00162 0.00132 -0.00167
Au25 -0.00072 0.00180 0.00216
Au26 -0.00157 -0.00508 -0.00014
Au27 -0.00155 -0.00070 0.00106
Au28 0.00170 0.00457 -0.00032
Au29 0.00086 -0.00175 -0.00188
Au30 0.00132 -0.00004 0.00040

Ba2 moved by 0.01500 -0.00006 0.00001
Zn1 -0.00042 -0.00067 -0.00215
Zn2 0.00260 0.00425 -0.00173
Zn3 0.00142 0.00432 0.00318
Zn4 -0.00070 0.00133 0.00619
Zn5 0.00115 0.00386 -0.00078
Zn6 0.00199 -0.00573 0.00181
Zn7 0.00054 0.00060 -0.00008
Zn8 0.00267 0.00061 0.00043
Zn9 -0.00065 -0.00321 -0.00018
Zn10 0.00128 -0.00016 -0.00074
Zn11 -0.00090 0.00091 -0.00081
Zn12 -0.00108 0.00127 -0.00040
Zn13 0.00067 -0.00141 -0.00038
Zn14 0.00149 -0.00080 -0.00077
Zn15 -0.00153 0.00061 0.00064
Zn16 -0.00082 0.00160 0.00037
Zn17 -0.00227 0.00209 -0.00043
Zn18 0.00226 -0.00226 0.00061
Ba1 -0.00007 -0.00009 -0.00020
Ba2 -0.04700 0.00206 -0.00199
Ba3 0.00044 0.00091 0.00162
Ba4 -0.00064 0.00028 -0.00114
Ba5 -0.00034 -0.00097 -0.00155
Ba6 0.00007 -0.00004 0.00001
Au1 0.00442 -0.00142 -0.00813
Au2 -0.00027 -0.00397 0.00200
Au3 0.01155 -0.00272 -0.00059
Au4 0.00033 0.00066 -0.00191
Au5 0.00080 0.00129 0.00078
Au6 0.00992 0.00019 0.00469
Au7 -0.00126 0.00178 -0.00010
Au8 0.01078 0.00274 0.00048
Au9 -0.00031 -0.00266 -0.00189
Au10 0.00718 -0.00069 -0.00329
Au11 -0.00215 -0.00035 0.00129
Au12 0.00163 -0.00106 -0.00020
Au13 -0.00048 -0.00060 0.00196
Au14 0.00114 -0.00183 -0.00019
Au15 -0.00019 0.00272 0.00194
Au16 0.00000 -0.00360 0.00286
Au17 -0.00070 -0.00033 0.00125
Au18 0.00057 -0.00059 -0.00263
Au19 -0.00124 -0.00131 -0.00068
Au20 -0.00155 0.00222 0.00045
Au21 -0.00245 0.00128 0.00045
Au22 0.00239 -0.00088 -0.00034
Au23 -0.00134 0.00004 -0.00034
Au24 0.00161 0.00100 -0.00134
Au25 -0.00088 0.00173 0.00202
Au26 -0.00185 -0.00478 0.00005
Au27 -0.00168 -0.00126 0.00156
Au28 0.00166 0.00482 -0.00006
Au29 0.00078 -0.00183 -0.00203
Au30 0.00142 0.00008 0.00041

Ba2 moved by -0.01500 0.00006 -0.00001
Zn1 -0.00219 0.00088 0.00345
Zn2 -0.00049 -0.00680 0.00244
Zn3 -0.00012 0.00219 -0.00265
Zn4 -0.00407 -0.00282 -0.00719
Zn5 -0.00223 -0.00503 0.00082
Zn6 -0.00044 0.00418 -0.00004
Zn7 0.00059 0.00052 0.00005
Zn8 0.00207 0.00092 0.00067
Zn9 -0.00062 -0.00331 -0.00038
Zn10 0.00130 -0.00006 -0.00059
Zn11 -0.00070 0.00061 -0.00097
Zn12 -0.00108 0.00135 -0.00035
Zn13 0.00087 -0.00140 -0.00026
Zn14 0.00150 -0.00075 -0.00080
Zn15 -0.00148 0.00095 0.00093
Zn16 -0.00073 0.00121 0.00028
Zn17 -0.00230 0.00220 -0.00059
Zn18 0.00231 -0.00203 0.00041
Ba1 0.00007 0.00008 0.00023
Ba2 0.04870 -0.00266 0.00440
Ba3 0.00046 0.00085 0.00161
Ba4 -0.00096 0.00044 -0.00127
Ba5 -0.00057 -0.00079 -0.00170
Ba6 -0.00007 0.00004 -0.00002
Au1 -0.00001 0.00263 0.00625
Au2 -0.00294 0.00594 -0.00153
Au3 -0.00849 -0.00195 -0.00053
Au4 0.00108 -0.00013 -0.00059
Au5 0.00145 0.00145 0.00074
Au6 -0.01137 0.00067 0.00044
Au7 -0.00141 0.00180 0.00031
Au8 -0.01081 0.00458 -0.00660
Au9 0.00071 -0.00298 -0.00233
Au10 -0.00631 0.00242 -0.00054
Au11 -0.00223 -0.00083 0.00066
Au12 0.00162 -0.00088 -0.00029
Au13 -0.00039 -0.00086 0.00201
Au14 0.00152 -0.00176 -0.00004
Au15 -0.00022 0.00293 0.00228
Au16 -0.00002 -0.00353 0.00285
Au17 -0.00073 -0.00022 0.00130
Au18 0.00091 -0.00052 -0.00212
Au19 -0.00103 -0.00139 -0.00081
Au20 -0.00153 0.00208 0.00044
Au21 -0.00246 0.00114 0.00065
Au22 0.00253 -0.00153 -0.00077
Au23 -0.00136 -0.00010 -0.00047
Au24 0.00157 0.00102 -0.00139
Au25 -0.00070 0.00183 0.00202
Au26 -0.00142 -0.00488 0.00012
Au27 -0.00149 -0.00076 0.00118
Au28 0.00162 0.00484 -0.00011
Au29 0.00080 -0.00172 -0.00201
Au30 0.00129 -0.00003 0.00041

Ba2 moved by 0.00060 0.01499 -0.00001
Zn1 -0.00181 -0.00068 0.00279
Zn2 0.00654 0.00981 -0.00454
Zn3 0.00128 0.00262 0.00329
Zn4 -0.00068 -0.00133 0.00374
Zn5 0.00419 0.00992 -0.00151
Zn6 -0.00350 0.01024 -0.00129
Zn7 0.00045 0.00058 -0.00012
Zn8 0.00263 0.00055 0.00055
Zn9 -0.00057 -0.00326 -0.00020
Zn10 0.00116 -0.00014 -0.00065
Zn11 -0.00072 0.00075 -0.00092
Zn12 -0.00098 0.00126 -0.00034
Zn13 0.00081 -0.00148 -0.00028
Zn14 0.00141 -0.00067 -0.00092
Zn15 -0.00117 0.00059 0.00024
Zn16 -0.00051 0.00138 0.00043
Zn17 -0.00232 0.00204 -0.00039
Zn18 0.00206 -0.00225 0.00052
Ba1 -0.00003 0.00062 0.00019
Ba2 0.00091 -0.07789 0.00446
Ba3 0.00047 0.00082 0.00164
Ba4 -0.00087 0.00027 -0.00105
Ba5 -0.00085 -0.00040 -0.00205
Ba6 -0.00001 0.00004 0.00004
Au1 0.00102 -0.00002 0.00319
Au2 -0.00611 0.01303 -0.00385
Au3 0.00111 0.00270 0.00199
Au4 0.00083 0.00347 -0.01070
Au5 0.00190 0.01230 0.00854
Au6 -0.00162 0.00122 -0.00092
Au7 -0.00160 0.00617 -0.00580
Au8 -0.00069 0.00273 -0.00497
Au9 0.00007 0.00641 0.00292
Au10 -0.00066 0.00293 -0.00047
Au11 -0.00215 -0.00002 0.00139
Au12 0.00155 -0.00096 -0.00029
Au13 -0.00036 -0.00078 0.00211
Au14 0.00136 -0.00236 0.00030
Au15 -0.00015 0.00316 0.00187
Au16 0.00002 -0.00366 0.00274
Au17 -0.00069 -0.00037 0.00132
Au18 0.00082 -0.00051 -0.00234
Au19 -0.00119 -0.00153 -0.00085
Au20 -0.00154 0.00214 0.00031
Au21 -0.00235 0.00122 0.00053
Au22 0.00244 -0.00096 -0.00064
Au23 -0.00141 -0.00010 -0.00037
Au24 0.00158 0.00103 -0.00144
Au25 -0.00072 0.00179 0.00189
Au26 -0.00181 -0.00479 -0.00024
Au27 -0.00152 -0.00120 0.00206
Au28 0.00168 0.00504 -0.00010
Au29 0.00090 -0.00179 -0.00197
Au30 0.00141 0.00030 0.00017

Ba2 moved by -0.00060 -0.01499 0.00001
Zn1 -0.00076 0.00093 -0.00146
Zn2 -0.00418 -0.01216 0.00510
Zn3 -0.00003 0.00394 -0.00273
Zn4 -0.00405 -0.00024 -0.00483
Zn5 -0.00552 -0.01131 0.00166
Zn6 0.00528 -0.01206 0.00316
Zn7 0.00067 0.00054 0.00009
Zn8 0.00210 0.00098 0.00052
Zn9 -0.00070 -0.00326 -0.00035
Zn10 0.00142 -0.00008 -0.00068
Zn11 -0.00087 0.00078 -0.00086
Zn12 -0.00117 0.00136 -0.00041
Zn13 0.00073 -0.00133 -0.00037
Zn14 0.00158 -0.00088 -0.00066
Zn15 -0.00183 0.00096 0.00136
Zn16 -0.00104 0.00142 0.00022
Zn17 -0.00225 0.00225 -0.00063
Zn18 0.00251 -0.00204 0.00050
Ba1 0.00003 -0.00061 -0.00017
Ba2 0.00070 0.07728 -0.00180
Ba3 0.00043 0.00094 0.00160
Ba4 -0.00072 0.00044 -0.00136
Ba5 -0.00006 -0.00136 -0.00119
Ba6 0.00001 -0.00004 -0.00003
Au1 0.00335 0.00118 -0.00515
Au2 0.00267 -0.01066 0.00410
Au3 0.00194 -0.00710 -0.00298
Au4 0.00061 -0.00291 0.00797
Au5 0.00037 -0.01002 -0.00740
Au6 0.00015 -0.00010 0.00572
Au7 -0.00106 -0.00265 0.00622
Au8 0.00073 0.00440 -0.00075
Au9 0.00036 -0.01176 -0.00684
Au10 0.00152 -0.00139 -0.00344
Au11 -0.00224 -0.00116 0.00054
Au12 0.00169 -0.00099 -0.00020
Au13 -0.00050 -0.00067 0.00186
Au14 0.00131 -0.00124 -0.00053
Au15 -0.00026 0.00248 0.00236
Au16 -0.00004 -0.00347 0.00296
Au17 -0.00073 -0.00019 0.00124
Au18 0.00066 -0.00061 -0.00240
Au19 -0.00108 -0.00117 -0.00065
Au20 -0.00154 0.00215 0.00057
Au21 -0.00256 0.00120 0.00057
Au22 0.00248 -0.00147 -0.00046
Au23 -0.00130 0.00006 -0.00045
Au24 0.00160 0.00099 -0.00129
Au25 -0.00086 0.00176 0.00215
Au26 -0.00146 -0.00488 0.00041
Au27 -0.00165 -0.00082 0.00067
Au28 0.00159 0.00461 -0.00008
Au29 0.00069 -0.00176 -0.00207
Au30 0.00130 -0.00026 0.00065

Ba2 moved by 0.00012 -0.00001 0.01500
Zn1 -0.00331 0.00132 0.00643
Zn2 -0.00165 -0.00535 0.00002
Zn3 0.00325 0.00467 0.00669
Zn4 0.00400 0.00313 0.01122
Zn5 -0.00116 -0.00277 -0.00189
Zn6 0.00123 -0.00276 -0.00078
Zn7 0.00082 0.00049 -0.00014
Zn8 0.00243 0.00040 0.00150
Zn9 -0.00049 -0.00322 -0.00027
Zn10 0.00118 0.00002 -0.00072
Zn11 -0.00112 0.00049 -0.00097
Zn12 -0.00101 0.00118 -0.00029
Zn13 0.00072 -0.00149 -0.00028
Zn14 0.00172 -0.00073 -0.00089
Zn15 -0.00162 0.00145 0.00145
Zn16 -0.00048 0.00140 0.00047
Zn17 -0.00224 0.00207 -0.00018
Zn18 0.00199 -0.00189 0.00083
Ba1 0.00005 0.00011 0.00037
Ba2 -0.00264 0.00275 -0.08033
Ba3 0.00045 0.00081 0.00160
Ba4 -0.00073 0.00051 -0.00090
Ba5 -0.00022 -0.00106 -0.00116
Ba6 0.00012 -0.00011 0.00024
Au1 -0.00361 0.00473 0.01449
Au2 0.00028 -0.00423 0.00154
Au3 0.00145 0.00184 -0.00001
Au4 0.00112 -0.00854 0.01360
Au5 0.00179 0.00967 0.00473
Au6 0.00041 -0.00236 0.00722
Au7 -0.00147 -0.00345 0.00810
Au8 0.00233 0.00048 0.00395
Au9 0.00046 0.00200 0.00000
Au10 -0.00011 0.00314 -0.00213
Au11 -0.00226 -0.00095 0.00145
Au12 0.00136 -0.00092 -0.00040
Au13 -0.00058 -0.00080 0.00180
Au14 0.00128 -0.00177 0.00022
Au15 -0.00026 0.00264 0.00220
Au16 0.00004 -0.00357 0.00277
Au17 -0.00075 -0.00039 0.00135
Au18 0.00056 -0.00028 -0.00208
Au19 -0.00124 -0.00108 -0.00080
Au20 -0.00150 0.00185 0.00029
Au21 -0.00275 0.00130 0.00062
Au22 0.00210 -0.00131 -0.00043
Au23 -0.00135 -0.00007 -0.00056
Au24 0.00167 0.00093 -0.00125
Au25 -0.00080 0.00166 0.00205
Au26 -0.00140 -0.00407 -0.00083
Au27 -0.00159 -0.00086 0.00219
Au28 0.00149 0.00492 0.00015
Au29 0.00086 -0.00197 -0.00258
Au30 0.00116 0.00002 0.00031

Ba2 moved by -0.00012 0.00001 -0.01500
Zn1 0.00083 -0.00118 -0.00527
Zn2 0.00382 0.00274 0.00076
Zn3 -0.00211 0.00177 -0.00633
Zn4 -0.00849 -0.00451 -0.01197
Zn5 0.00003 0.00168 0.00188
Zn6 0.00037 0.00126 0.00252
Zn7 0.00031 0.00063 0.00011
Zn8 0.00228 0.00111 -0.00039
Zn9 -0.00078 -0.00331 -0.00029
Zn10 0.00140 -0.00024 -0.00060
Zn11 -0.00048 0.00104 -0.00082
Zn12 -0.00114 0.00144 -0.00046
Zn13 0.00083 -0.00131 -0.00037
Zn14 0.00127 -0.00082 -0.00068
Zn15 -0.00137 0.00009 0.00012
Zn16 -0.00107 0.00139 0.00017
Zn17 -0.00233 0.00222 -0.00084
Zn18 0.00258 -0.00241 0.00018
Ba1 -0.00005 -0.00010 -0.00036
Ba2 0.00435 -0.00382 0.08256
Ba3 0.00046 0.00096 0.00163
Ba4 -0.00086 0.00021 -0.00150
Ba5 -0.00069 -0.00069 -0.00206
Ba6 -0.00012 0.00012 -0.00025
Au1 0.00769 -0.00332 -0.01583
Au2 -0.00355 0.00623 -0.00103
Au3 0.00163 -0.00616 -0.00087
Au4 0.00035 0.00950 -0.01677
Au5 0.00048 -0.00717 -0.00330
Au6 -0.00184 0.00335 -0.00236
Au7 -0.00121 0.00674 -0.00758
Au8 -0.00239 0.00677 -0.00982
Au9 -0.00003 -0.00750 -0.00417
Au10 0.00096 -0.00167 -0.00186
Au11 -0.00210 -0.00025 0.00048
Au12 0.00188 -0.00103 -0.00010
Au13 -0.00029 -0.00065 0.00217
Au14 0.00139 -0.00180 -0.00046
Au15 -0.00015 0.00301 0.00204
Au16 -0.00006 -0.00357 0.00293
Au17 -0.00067 -0.00016 0.00121
Au18 0.00089 -0.00085 -0.00263
Au19 -0.00102 -0.00162 -0.00069
Au20 -0.00159 0.00244 0.00061
Au21 -0.00216 0.00111 0.00048
Au22 0.00281 -0.00109 -0.00068
Au23 -0.00136 0.00003 -0.00026
Au24 0.00151 0.00109 -0.00149
Au25 -0.00078 0.00189 0.00199
Au26 -0.00188 -0.00558 0.00101
Au27 -0.00158 -0.00116 0.00051
Au28 0.00178 0.00474 -0.00033
Au29 0.00071 -0.00158 -0.00145
Au30 0.00155 0.00002 0.00051

Ba3 moved by 0.01500 -0.00006 0.00001
Zn1 -0.00122 0.00000 0.00057
Zn2 0.00105 -0.00136 0.00039
Zn3 0.00047 0.00328 0.00037
Zn4 -0.00244 -0.00071 -0.00060
Zn5 -0.00050 -0.00055 -0.00005
Zn6 0.00071 -0.00081 0.00097
Zn7 0.00076 0.00050 0.00014
Zn8 0.00236 0.00080 0.00055
Zn9 0.00113 0.00121 0.00074
Zn10 0.00240 -0.00488 -0.00136
Zn11 -0.00081 0.00107 -0.00105
Zn12 0.00072 0.00375 -0.00789
Zn13 0.00161 0.00000 -0.00427
Zn14 0.00313 0.00495 0.00106
Zn15 -0.00149 0.00094 0.00069
Zn16 -0.00076 0.00117 0.00004
Zn17 -0.00107 0.00086 0.00362
Zn18 0.00221 -0.00201 0.00044
Ba1 0.00014 -0.00003 -0.00016
Ba2 0.00079 -0.00034 0.00119
Ba3 -0.03221 0.00159 0.00260
Ba4 -0.00068 -0.00005 -0.00097
Ba5 -0.00040 -0.00091 -0.00170
Ba6 0.00015 -0.00015 -0.00026
Au1 0.00221 0.00042 -0.00106
Au2 -0.00161 0.00105 0.00038
Au3 0.00157 -0.00209 -0.00045
Au4 0.00077 0.00032 -0.00135
Au5 0.00117 0.00141 0.00071
Au6 -0.00077 0.00051 0.00235
Au7 -0.00136 0.00185 0.00012
Au8 -0.00012 0.00354 -0.00286
Au9 0.00017 -0.00288 -0.00211
Au10 0.00047 0.00075 -0.00198
Au11 -0.00232 -0.00046 0.00097
Au12 0.00418 -0.00360 0.00834
Au13 -0.00070 -0.00079 0.00215
Au14 0.00148 -0.00177 -0.00012
Au15 -0.00038 0.00279 0.00229
Au16 -0.00081 -0.00357 0.00266
Au17 0.00492 -0.00174 0.00262
Au18 0.00074 -0.00064 -0.00226
Au19 0.00373 -0.00096 -0.00188
Au20 -0.00201 0.00212 0.00046
Au21 -0.00121 -0.00359 -0.00097
Au22 0.00250 -0.00138 -0.00041
Au23 -0.00247 0.00029 -0.00010
Au24 0.01027 0.00180 -0.00198
Au25 0.00394 0.00104 -0.00036
Au26 -0.00169 -0.00470 0.00001
Au27 -0.00142 -0.00103 0.00146
Au28 0.00084 0.00468 -0.00010
Au29 0.00073 -0.00178 -0.00204
Au30 0.00113 0.00007 0.00045

Ba3 moved by -0.01500 0.00006 -0.00001
Zn1 -0.00136 0.00022 0.00076
Zn2 0.00110 -0.00127 0.00036
Zn3 0.00080 0.00325 0.00019
Zn4 -0.00229 -0.00082 -0.00048
Zn5 -0.00063 -0.00057 0.00008
Zn6 0.00089 -0.00071 0.00081
Zn7 0.00038 0.00062 -0.00017
Zn8 0.00236 0.00072 0.00054
Zn9 -0.00235 -0.00778 -0.00131
Zn10 0.00013 0.00465 0.00002
Zn11 -0.00080 0.00046 -0.00074
Zn12 -0.00292 -0.00109 0.00706
Zn13 -0.00003 -0.00282 0.00365
Zn14 -0.00018 -0.00643 -0.00259
Zn15 -0.00151 0.00062 0.00088
Zn16 -0.00080 0.00164 0.00062
Zn17 -0.00352 0.00341 -0.00460
Zn18 0.00236 -0.00229 0.00058
Ba1 -0.00014 0.00003 0.00017
Ba2 0.00081 -0.00038 0.00121
Ba3 0.03320 0.00025 0.00070
Ba4 -0.00091 0.00075 -0.00144
Ba5 -0.00050 -0.00085 -0.00154
Ba6 -0.00015 0.00016 0.00027
Au1 0.00217 0.00077 -0.00088
Au2 -0.00163 0.00090 0.00011
Au3 0.00152 -0.00221 -0.00044
Au4 0.00065 0.00022 -0.00122
Au5 0.00110 0.00129 0.00078
Au6 -0.00070 0.00060 0.00240
Au7 -0.00131 0.00174 0.00011
Au8 0.00015 0.00359 -0.00284
Au9 0.00025 -0.00276 -0.00210
Au10 0.00040 0.00070 -0.00200
Au11 -0.00206 -0.00074 0.00096
Au12 -0.00091 0.00167 -0.00890
Au13 -0.00016 -0.00066 0.00183
Au14 0.00119 -0.00181 -0.00010
Au15 -0.00003 0.00285 0.00192
Au16 0.00077 -0.00357 0.00304
Au17 -0.00634 0.00143 -0.00018
Au18 0.00073 -0.00047 -0.00249
Au19 -0.00597 -0.00188 0.00019
Au20 -0.00108 0.00217 0.00043
Au21 -0.00367 0.00602 0.00208
Au22 0.00242 -0.00103 -0.00069
Au23 -0.00026 -0.00037 -0.00077
Au24 -0.00713 -0.00013 -0.00056
Au25 -0.00554 0.00263 0.00461
Au26 -0.00158 -0.00495 0.00016
Au27 -0.00176 -0.00099 0.00127
Au28 0.00242 0.00504 -0.00011
Au29 0.00086 -0.00178 -0.00200
Au30 0.00157 -0.00002 0.00035

Ba3 moved by 0.00060 0.01499 -0.00001
Zn1 -0.00133 0.00009 0.00063
Zn2 0.00103 -0.00125 0.00043
Zn3 0.00067 0.00327 0.00028
Zn4 -0.00233 -0.00077 -0.00062
Zn5 -0.00055 -0.00063 0.00003
Zn6 0.00074 -0.00086 0.00095
Zn7 0.00081 0.00049 -0.00035
Zn8 0.00230 0.00068 0.00066
Zn9 0.00376 0.00635 0.00147
Zn10 -0.00251 0.00980 0.00136
Zn11 -0.00089 0.00105 -0.00135
Zn12 0.00087 0.00083 -0.00503
Zn13 0.00165 -0.00202 -0.00395
Zn14 0.00669 0.00950 0.00372
Zn15 -0.00136 0.00081 0.00074
Zn16 -0.00036 0.00130 0.00080
Zn17 -0.00307 0.00130 -0.00321
Zn18 0.00176 -0.00237 0.00076
Ba1 -0.00006 -0.00012 -0.00002
Ba2 0.00083 -0.00041 0.00112
Ba3 -0.00048 -0.07124 0.00965
Ba4 -0.00088 0.00083 -0.00138
Ba5 -0.00048 -0.00089 -0.00174
Ba6 -0.00031 0.00062 0.00042
Au1 0.00209 0.00047 -0.00098
Au2 -0.00153 0.00101 0.00034
Au3 0.00157 -0.00207 -0.00041
Au4 0.00065 0.00025 -0.00126
Au5 0.00118 0.00150 0.00069
Au6 -0.00069 0.00057 0.00233
Au7 -0.00134 0.00183 0.00019
Au8 0.00002 0.00360 -0.00281
Au9 0.00020 -0.00294 -0.00202
Au10 0.00046 0.00067 -0.00203
Au11 -0.00213 -0.00060 0.00107
Au12 0.00007 -0.00164 -0.00496
Au13 -0.00059 -0.00103 0.00186
Au14 0.00119 -0.00181 -0.00007
Au15 -0.00011 0.00265 0.00217
Au16 0.00002 0.00502 -0.00234
Au17 -0.00185 0.00082 0.00048
Au18 0.00064 -0.00042 -0.00211
Au19 -0.00174 -0.00104 0.00025
Au20 -0.00150 0.00449 0.00327
Au21 -0.00634 0.01317 0.00407
Au22 0.00236 -0.00117 -0.00064
Au23 -0.00111 0.00313 0.00794
Au24 0.00243 0.00506 -0.00276
Au25 -0.00194 0.00144 0.00283
Au26 -0.00147 -0.00486 0.00000
Au27 -0.00161 -0.00082 0.00155
Au28 0.00256 0.01861 -0.01015
Au29 0.00057 -0.00189 -0.00141
Au30 0.00147 -0.00035 -0.00049

Ba3 moved by -0.00060 -0.01499 0.00001
Zn1 -0.00126 0.00013 0.00070
Zn2 0.00112 -0.00137 0.00032
Zn3 0.00060 0.00326 0.00028
Zn4 -0.00239 -0.00076 -0.00047
Zn5 -0.00058 -0.00048 -0.00001
Zn6 0.00086 -0.00066 0.00082
Zn7 0.00032 0.00063 0.00033
Zn8 0.00242 0.00085 0.00043
Zn9 -0.00521 -0.01313 -0.00215
Zn10 0.00526 -0.01029 -0.00278
Zn11 -0.00071 0.00048 -0.00042
Zn12 -0.00303 0.00175 0.00430
Zn13 -0.00013 -0.00075 0.00332
Zn14 -0.00349 -0.01082 -0.00514
Zn15 -0.00164 0.00075 0.00083
Zn16 -0.00118 0.00150 -0.00017
Zn17 -0.00148 0.00301 0.00220
Zn18 0.00280 -0.00193 0.00025
Ba1 0.00006 0.00013 0.00002
Ba2 0.00077 -0.00030 0.00128
Ba3 0.00144 0.07319 -0.00686
Ba4 -0.00071 -0.00010 -0.00103
Ba5 -0.00042 -0.00087 -0.00150
Ba6 0.00030 -0.00062 -0.00041
Au1 0.00229 0.00072 -0.00095
Au2 -0.00171 0.00094 0.00015
Au3 0.00151 -0.00222 -0.00048
Au4 0.00077 0.00030 -0.00130
Au5 0.00108 0.00120 0.00080
Au6 -0.00079 0.00055 0.00242
Au7 -0.00132 0.00175 0.00004
Au8 0.00001 0.00353 -0.00289
Au9 0.00021 -0.00269 -0.00219
Au10 0.00041 0.00078 -0.00194
Au11 -0.00224 -0.00060 0.00087
Au12 0.00317 -0.00035 0.00450
Au13 -0.00028 -0.00043 0.00212
Au14 0.00148 -0.00177 -0.00015
Au15 -0.00030 0.00299 0.00203
Au16 -0.00003 -0.01189 0.00775
Au17 0.00043 -0.00129 0.00202
Au18 0.00084 -0.00069 -0.00264
Au19 -0.00050 -0.00168 -0.00177
Au20 -0.00158 -0.00022 -0.00249
Au21 0.00123 -0.01032 -0.00276
Au22 0.00255 -0.00125 -0.00046
Au23 -0.00158 -0.00317 -0.00860
Au24 0.00067 -0.00317 0.00012
Au25 0.00036 0.00213 0.00124
Au26 -0.00180 -0.00480 0.00018
Au27 -0.00156 -0.00121 0.00118
Au28 0.00073 -0.00947 0.01043
Au29 0.00101 -0.00167 -0.00262
Au30 0.00124 0.00040 0.00130

Ba3 moved by 0.00012 -0.00001 0.01500
Zn1 -0.00119 0.00019 0.00079
Zn2 0.00091 -0.00134 0.00028
Zn3 0.00061 0.00325 0.00028
Zn4 -0.00227 -0.00060 -0.00046
Zn5 -0.00072 -0.00058 -0.00005
Zn6 0.00090 -0.00087 0.00085
Zn7 0.00015 0.00108 0.00140
Zn8 0.00235 0.00082 0.00041
Zn9 0.00029 -0.00082 -0.00177
Zn10 0.00089 0.00208 -0.00206
Zn11 -0.00039 0.00083 -0.00003
Zn12 -0.00759 -0.00291 0.01240
Zn13 -0.00261 -0.00387 0.00833
Zn14 0.00419 0.00313 -0.00105
Zn15 -0.00163 0.00079 0.00073
Zn16 -0.00100 0.00087 0.00127
Zn17 0.00084 0.00005 0.00755
Zn18 0.00248 -0.00260 0.00103
Ba1 0.00006 -0.00002 0.00038
Ba2 0.00080 -0.00033 0.00119
Ba3 0.00130 0.00893 -0.07612
Ba4 -0.00073 -0.00008 -0.00074
Ba5 -0.00053 -0.00100 -0.00189
Ba6 -0.00009 0.00026 0.00072
Au1 0.00226 0.00053 -0.00109
Au2 -0.00141 0.00102 0.00042
Au3 0.00149 -0.00219 -0.00024
Au4 0.00077 0.00033 -0.00126
Au5 0.00115 0.00135 0.00093
Au6 -0.00063 0.00046 0.00237
Au7 -0.00133 0.00205 0.00005
Au8 -0.00001 0.00365 -0.00278
Au9 0.00017 -0.00287 -0.00227
Au10 0.00046 0.00079 -0.00182
Au11 -0.00218 -0.00033 0.00102
Au12 0.00852 -0.00583 0.01654
Au13 -0.00070 -0.00039 0.00214
Au14 0.00134 -0.00180 -0.00006
Au15 -0.00023 0.00230 0.00175
Au16 -0.00026 -0.00838 0.00512
Au17 -0.00007 -0.00239 0.00120
Au18 0.00091 -0.00025 -0.00248
Au19 -0.00181 -0.00027 0.00078
Au20 -0.00147 0.00431 0.00510
Au21 -0.00429 0.00642 0.00130
Au22 0.00271 -0.00149 -0.00050
Au23 -0.00111 0.00774 0.01284
Au24 0.00129 -0.00167 -0.00091
Au25 -0.00291 0.00239 0.00428
Au26 -0.00158 -0.00453 -0.00046
Au27 -0.00158 -0.00090 0.00134
Au28 0.00118 -0.00520 0.00487
Au29 0.00066 -0.00252 -0.00345
Au30 0.00164 0.00040 0.00183

Ba3 moved by -0.00012 0.00001 -0.01500
Zn1 -0.00139 0.00003 0.00054
Zn2 0.00124 -0.00129 0.00047
Zn3 0.00066 0.00328 0.00029
Zn4 -0.00246 -0.00093 -0.00062
Zn5 -0.00041 -0.00054 0.00007
Zn6 0.00070 -0.00065 0.00092
Zn7 0.00098 0.00002 -0.00145
Zn8 0.00237 0.00071 0.00068
Zn9 -0.00155 -0.00569 0.00124
Zn10 0.00169 -0.00228 0.00075
Zn11 -0.00121 0.00070 -0.00176
Zn12 0.00570 0.00570 -0.01350
Zn13 0.00401 0.00093 -0.00872
Zn14 -0.00118 -0.00466 -0.00057
Zn15 -0.00137 0.00076 0.00085
Zn16 -0.00055 0.00193 -0.00061
Zn17 -0.00526 0.00413 -0.00833
Zn18 0.00208 -0.00170 0.00001
Ba1 -0.00006 0.00002 -0.00040
Ba2 0.00079 -0.00038 0.00121
Ba3 -0.00026 -0.00754 0.07948
Ba4 -0.00087 0.00080 -0.00165
Ba5 -0.00037 -0.00076 -0.00134
Ba6 0.00009 -0.00024 -0.00073
Au1 0.00211 0.00067 -0.00084
Au2 -0.00183 0.00093 0.00007
Au3 0.00160 -0.00211 -0.00065
Au4 0.00066 0.00023 -0.00130
Au5 0.00111 0.00136 0.00056
Au6 -0.00085 0.00066 0.00238
Au7 -0.00134 0.00154 0.00017
Au8 0.00004 0.00348 -0.00293
Au9 0.00024 -0.00277 -0.00194
Au10 0.00041 0.00066 -0.00215
Au11 -0.00219 -0.00088 0.00092
Au12 -0.00563 0.00412 -0.01768
Au13 -0.00016 -0.00104 0.00184
Au14 0.00134 -0.00179 -0.00016
Au15 -0.00020 0.00334 0.00244
Au16 0.00025 0.00140 0.00053
Au17 -0.00137 0.00187 0.00137
Au18 0.00057 -0.00086 -0.00230
Au19 -0.00043 -0.00251 -0.00236
Au20 -0.00162 -0.00019 -0.00439
Au21 -0.00065 -0.00397 -0.00023
Au22 0.00220 -0.00094 -0.00059
Au23 -0.00156 -0.00742 -0.01312
Au24 0.00189 0.00367 -0.00182
Au25 0.00126 0.00122 -0.00013
Au26 -0.00169 -0.00513 0.00063
Au27 -0.00160 -0.00112 0.00139
Au28 0.00210 0.01464 -0.00498
Au29 0.00092 -0.00104 -0.00059
Au30 0.00106 -0.00035 -0.00099

Ba6 moved by 0.01500 -0.00006 0.00001
Zn1 -0.00123 0.00027 0.00083
Zn2 0.00113 -0.00129 0.00040
Zn3 0.00076 0.00312 0.00019
Zn4 -0.00236 -0.00080 -0.00054
Zn5 -0.00067 -0.00050 0.00000
Zn6 0.00083 -0.00085 0.00096
Zn7 0.00046 0.00062 -0.00002
Zn8 0.00237 0.00073 0.00054
Zn9 -0.00051 -0.00342 -0.00038
Zn10 0.00136 0.00004 -0.00051
Zn11 -0.00077 0.00067 -0.00082
Zn12 -0.00102 0.00134 -0.00034
Zn13 0.00237 0.00382 -0.00181
Zn14 0.00312 0.00125 0.00604
Zn15 0.00008 0.00284 0.00769
Zn16 0.00086 0.00658 -0.00115
Zn17 -0.00145 -0.00281 0.00047
Zn18 0.00306 -0.00711 0.00149
Ba1 -0.00001 0.00003 0.00000
Ba2 0.00086 -0.00037 0.00132
Ba3 0.00060 0.00057 0.00152
Ba4 -0.00073 0.00034 -0.00108
Ba5 -0.00031 -0.00120 -0.00170
Ba6 -0.02575 0.00168 -0.00086
Au1 0.00217 0.00068 -0.00104
Au2 -0.00170 0.00107 0.00035
Au3 0.00168 -0.00219 -0.00046
Au4 0.00029 0.00024 -0.00153
Au5 0.00102 0.00133 0.00066
Au6 -0.00079 0.00049 0.00237
Au7 -0.00126 0.00183 0.00015
Au8 -0.00021 0.00357 -0.00309
Au9 0.00015 -0.00286 -0.00201
Au10 0.00049 0.00074 -0.00198
Au11 -0.00221 -0.00051 0.00089
Au12 0.00154 -0.00088 -0.00014
Au13 -0.00037 -0.00071 0.00199
Au14 0.00141 -0.00175 -0.00008
Au15 -0.00026 0.00278 0.00220
Au16 -0.00024 -0.00356 0.00262
Au17 -0.00113 -0.00031 0.00103
Au18 0.00069 -0.00062 -0.00238
Au19 -0.00124 -0.00137 -0.00084
Au20 -0.00141 0.00210 0.00044
Au21 -0.00062 -0.00057 -0.00616
Au22 0.00432 -0.00296 -0.00722
Au23 0.00397 -0.00249 -0.00124
Au24 0.00114 0.00075 -0.00117
Au25 -0.00207 0.00250 0.00278
Au26 0.00209 -0.00401 0.00099
Au27 -0.00202 -0.00127 0.00155
Au28 0.00535 0.00576 0.00066
Au29 -0.00050 -0.00111 -0.00128
Au30 0.00666 -0.00221 -0.00030

Ba6 moved by 0.00060 0.01499 -0.00001
Zn1 -0.00157 0.00043 0.00104
Zn2 0.00114 -0.00138 0.00031
Zn3 0.00091 0.00350 0.00056
Zn4 -0.00240 -0.00072 -0.00056
Zn5 -0.00056 -0.00058 0.00007
Zn6 0.00078 -0.00074 0.00097
Zn7 0.00057 0.00053 0.00004
Zn8 0.00233 0.00081 0.00052
Zn9 -0.00035 -0.00303 0.00000
Zn10 0.00101 0.00021 -0.00029
Zn11 -0.00082 0.00078 -0.00081
Zn12 -0.00102 0.00124 -0.00044
Zn13 0.00539 0.00893 -0.00354
Zn14 0.00333 -0.00154 0.00382
Zn15 0.00035 -0.00002 0.00542
Zn16 0.00365 0.01146 -0.00277
Zn17 -0.00629 0.01306 -0.00369
Zn18 -0.00156 0.00849 -0.00255
Ba1 0.00001 0.00001 0.00032
Ba2 0.00076 -0.00032 0.00108
Ba3 0.00031 0.00149 0.00186
Ba4 -0.00083 0.00040 -0.00131
Ba5 -0.00060 -0.00027 -0.00136
Ba6 0.00032 -0.07675 -0.01903
Au1 0.00232 0.00067 -0.00108
Au2 -0.00173 0.00086 0.00012
Au3 0.00158 -0.00238 -0.00065
Au4 0.00087 -0.00034 -0.00090
Au5 0.00114 0.00122 0.00086
Au6 -0.00076 0.00052 0.00229
Au7 -0.00127 0.00184 0.00010
Au8 0.00000 0.00358 -0.00314
Au9 0.00015 -0.00284 -0.00222
Au10 0.00040 0.00069 -0.00205
Au11 -0.00206 -0.00052 0.00086
Au12 0.00151 -0.00109 -0.00036
Au13 -0.00047 -0.00076 0.00193
Au14 0.00139 -0.00174 -0.00013
Au15 -0.00026 0.00280 0.00199
Au16 -0.00003 -0.00355 0.00255
Au17 -0.00055 -0.00089 0.00167
Au18 0.00071 -0.00060 -0.00246
Au19 -0.00111 -0.00147 -0.00064
Au20 -0.00151 0.00192 0.00025
Au21 -0.00343 0.00061 0.00413
Au22 0.00147 -0.00182 0.00303
Au23 -0.00290 0.00052 -0.00049
Au24 0.00182 0.00262 -0.00462
Au25 -0.00046 0.01784 0.01227
Au26 -0.00227 -0.00471 -0.00004
Au27 -0.00134 0.00057 -0.00179
Au28 0.00099 0.00496 -0.00025
Au29 0.00114 0.01481 0.00871
Au30 -0.00023 0.00067 0.00038

Ba6 moved by 0.00012 -0.00001 0.01500
Zn1 -0.00171 0.00001 0.00157
Zn2 0.00104 -0.00121 0.00041
Zn3 0.00105 0.00282 0.00148
Zn4 -0.00232 -0.00079 -0.00060
Zn5 -0.00059 -0.00063 0.00007
Zn6 0.00078 -0.00072 0.00081
Zn7 0.00055 0.00048 0.00004
Zn8 0.00241 0.00075 0.00049
Zn9 -0.00021 -0.00370 0.00088
Zn10 0.00087 -0.00021 0.00022
Zn11 -0.00083 0.00080 -0.00097
Zn12 -0.00111 0.00141 -0.00034
Zn13 -0.00070 -0.00413 -0.00129
Zn14 0.00713 0.00307 0.01071
Zn15 0.00436 0.00480 0.01261
Zn16 -0.00225 -0.00133 -0.00068
Zn17 -0.00097 -0.00077 -0.00150
Zn18 0.00361 -0.00507 -0.00052
Ba1 -0.00005 -0.00003 0.00023
Ba2 0.00081 -0.00032 0.00145
Ba3 0.00020 0.00131 0.00235
Ba4 -0.00078 0.00039 -0.00096
Ba5 -0.00072 -0.00045 -0.00089
Ba6 -0.00109 -0.01898 -0.07129
Au1 0.00212 0.00071 -0.00093
Au2 -0.00179 0.00083 0.00019
Au3 0.00164 -0.00238 -0.00045
Au4 0.00105 -0.00023 -0.00116
Au5 0.00113 0.00105 0.00044
Au6 -0.00080 0.00050 0.00233
Au7 -0.00129 0.00180 0.00013
Au8 -0.00005 0.00409 -0.00345
Au9 0.00017 -0.00280 -0.00195
Au10 0.00045 0.00055 -0.00216
Au11 -0.00226 -0.00049 0.00101
Au12 0.00145 -0.00112 -0.00029
Au13 -0.00042 -0.00089 0.00181
Au14 0.00138 -0.00179 -0.00009
Au15 -0.00024 0.00283 0.00227
Au16 -0.00007 -0.00305 0.00224
Au17 -0.00038 -0.00078 0.00140
Au18 0.00068 -0.00061 -0.00242
Au19 -0.00112 -0.00165 -0.00105
Au20 -0.00145 0.00193 0.00045
Au21 -0.00695 0.00451 0.01338
Au22 -0.00229 0.00228 0.01280
Au23 -0.00252 0.00175 -0.00042
Au24 0.00135 -0.00171 0.00344
Au25 -0.00022 0.01145 0.00669
Au26 -0.00100 -0.00501 0.00117
Au27 -0.00183 -0.00392 0.00637
Au28 0.00224 0.00471 0.00091
Au29 0.00138 0.00812 0.00269
Au30 0.00016 0.00183 0.00039

Au1 moved by 0.01500 -0.00006 0.00001
Zn1 -0.00125 0.00014 0.00071
Zn2 0.00134 -0.00160 0.00012
Zn3 0.00068 0.00316 0.00033
Zn4 0.04921 -0.00733 -0.00668
Zn5 0.00003 -0.00090 0.00028
Zn6 0.00060 -0.00011 0.00095
Zn7 0.00061 0.00085 0.00035
Zn8 -0.00358 0.00377 -0.00170
Zn9 -0.00069 -0.00344 -0.00041
Zn10 0.00138 -0.00019 -0.00064
Zn11 -0.00079 0.00085 -0.00096
Zn12 -0.00122 0.00147 -0.00062
Zn13 0.00089 -0.00137 -0.00028
Zn14 0.00149 -0.00077 -0.00068
Zn15 -0.00155 0.00080 0.00073
Zn16 -0.00079 0.00132 0.00023
Zn17 -0.00243 0.00217 -0.00050
Zn18 0.00232 -0.00222 0.00050
Ba1 0.00154 -0.00372 -0.00096
Ba2 0.00301 -0.00162 -0.00454
Ba3 0.00048 0.00078 0.00169
Ba4 -0.00076 0.00040 -0.00127
Ba5 -0.00058 -0.00082 -0.00162
Ba6 -0.00002 0.00013 -0.00007
Au1 -0.09576 -0.02813 -0.02114
Au2 -0.00169 0.00077 0.00019
Au3 0.00151 -0.00222 -0.00009
Au4 0.00075 0.00020 -0.00144
Au5 0.00148 0.00126 0.00079
Au6 0.01142 0.02029 0.01386
Au7 -0.00120 0.00007 -0.00195
Au8 -0.00016 0.00336 -0.00234
Au9 0.00829 0.01955 -0.01456
Au10 0.00877 -0.01376 0.01545
Au11 0.00350 -0.00084 0.00034
Au12 0.00153 -0.00081 -0.00004
Au13 -0.00024 -0.00090 0.00120
Au14 0.01396 0.01214 0.02461
Au15 -0.00046 0.00270 0.00251
Au16 -0.00007 -0.00349 0.00273
Au17 -0.00067 -0.00025 0.00127
Au18 0.00165 -0.00297 -0.00679
Au19 -0.00107 -0.00128 -0.00098
Au20 -0.00142 0.00260 0.00144
Au21 -0.00251 0.00115 0.00058
Au22 0.00249 -0.00118 -0.00052
Au23 -0.00137 0.00009 -0.00050
Au24 0.00166 0.00088 -0.00132
Au25 -0.00077 0.00169 0.00214
Au26 -0.00158 -0.00477 0.00012
Au27 -0.00163 -0.00090 0.00130
Au28 0.00160 0.00481 -0.00017
Au29 0.00071 -0.00183 -0.00208
Au30 0.00134 0.00003 0.00041

Au1 moved by -0.01500 0.00006 -0.00001
Zn1 -0.00134 0.00008 0.00062
Zn2 0.00080 -0.00102 0.00060
Zn3 0.00059 0.00337 0.00023
Zn4 -0.05458 0.00612 0.00544
Zn5 -0.00117 -0.00021 -0.00026
Zn6 0.00100 -0.00141 0.00080
Zn7 0.00052 0.00029 -0.00034
Zn8 0.00837 -0.00205 0.00261
Zn9 -0.00058 -0.00308 -0.00015
Zn10 0.00120 -0.00003 -0.00069
Zn11 -0.00080 0.00069 -0.00081
Zn12 -0.00093 0.00115 -0.00013
Zn13 0.00065 -0.00144 -0.00037
Zn14 0.00151 -0.00079 -0.00089
Zn15 -0.00145 0.00076 0.00085
Zn16 -0.00075 0.00149 0.00042
Zn17 -0.00214 0.00212 -0.00052
Zn18 0.00224 -0.00207 0.00051
Ba1 -0.00153 0.00381 0.00099
Ba2 -0.00143 0.00089 0.00680
Ba3 0.00043 0.00098 0.00154
Ba4 -0.00084 0.00031 -0.00111
Ba5 -0.00032 -0.00094 -0.00162
Ba6 0.00002 -0.00013 0.00007
Au1 0.10080 0.02800 0.02005
Au2 -0.00155 0.00118 0.00030
Au3 0.00158 -0.00207 -0.00079
Au4 0.00067 0.00034 -0.00112
Au5 0.00077 0.00145 0.00070
Au6 -0.01324 -0.02009 -0.00966
Au7 -0.00154 0.00349 0.00217
Au8 0.00019 0.00378 -0.00337
Au9 -0.00780 -0.02449 0.01005
Au10 -0.00798 0.01565 -0.02004
Au11 -0.00788 -0.00047 0.00171
Au12 0.00172 -0.00114 -0.00044
Au13 -0.00064 -0.00056 0.00277
Au14 -0.01101 -0.01512 -0.02394
Au15 0.00006 0.00294 0.00170
Au16 0.00004 -0.00365 0.00297
Au17 -0.00076 -0.00030 0.00128
Au18 -0.00009 0.00186 0.00213
Au19 -0.00119 -0.00141 -0.00051
Au20 -0.00167 0.00169 -0.00056
Au21 -0.00240 0.00127 0.00052
Au22 0.00242 -0.00124 -0.00058
Au23 -0.00134 -0.00014 -0.00031
Au24 0.00151 0.00114 -0.00141
Au25 -0.00080 0.00186 0.00189
Au26 -0.00170 -0.00489 0.00006
Au27 -0.00155 -0.00112 0.00143
Au28 0.00168 0.00485 0.00000
Au29 0.00087 -0.00173 -0.00196
Au30 0.00136 0.00002 0.00040

Au1 moved by 0.00060 0.01499 -0.00001
Zn1 -0.00124 0.00025 0.00080
Zn2 0.00106 -0.00139 0.00091
Zn3 0.00052 0.00333 0.00028
Zn4 0.00510 -0.00820 0.00221
Zn5 -0.00021 0.00238 -0.00015
Zn6 0.00053 -0.00159 -0.00055
Zn7 0.00040 0.00023 0.00025
Zn8 0.00348 0.02932 -0.03179
Zn9 -0.00061 -0.00313 -0.00018
Zn10 0.00128 0.00003 -0.00077
Zn11 -0.00066 0.00106 -0.00068
Zn12 -0.00116 0.00133 -0.00052
Zn13 0.00055 -0.00146 -0.00031
Zn14 0.00151 -0.00076 -0.00069
Zn15 -0.00149 0.00078 0.00081
Zn16 -0.00067 0.00143 0.00025
Zn17 -0.00213 0.00210 -0.00051
Zn18 0.00225 -0.00209 0.00050
Ba1 -0.00453 0.01101 0.00360
Ba2 -0.00113 -0.00091 0.00499
Ba3 0.00028 0.00076 0.00155
Ba4 -0.00055 0.00092 -0.00155
Ba5 -0.00032 -0.00088 -0.00134
Ba6 0.00008 0.00007 0.00011
Au1 -0.03025 -0.09927 0.01979
Au2 -0.00142 0.00114 -0.00041
Au3 0.00143 -0.00207 0.00003
Au4 0.00078 0.00001 -0.00124
Au5 0.00087 0.00159 0.00062
Au6 0.01541 0.02013 0.01858
Au7 -0.00558 0.00762 0.00451
Au8 -0.00013 0.00360 -0.00289
Au9 0.01987 0.02391 -0.01814
Au10 -0.01270 0.00909 -0.01901
Au11 -0.00213 -0.00143 -0.00373
Au12 0.00175 -0.00142 0.00013
Au13 -0.00078 -0.00065 0.00279
Au14 0.01385 0.00578 0.01870
Au15 -0.00045 0.00262 0.00285
Au16 0.00000 -0.00356 0.00296
Au17 -0.00079 -0.00028 0.00133
Au18 0.00022 -0.00227 -0.00351
Au19 -0.00089 -0.00139 -0.00050
Au20 -0.00141 0.00202 0.00029
Au21 -0.00249 0.00134 0.00057
Au22 0.00245 -0.00111 -0.00079
Au23 -0.00123 -0.00007 -0.00041
Au24 0.00172 0.00100 -0.00147
Au25 -0.00081 0.00183 0.00203
Au26 -0.00163 -0.00496 0.00001
Au27 -0.00155 -0.00090 0.00138
Au28 0.00152 0.00484 -0.00007
Au29 0.00068 -0.00185 -0.00203
Au30 0.00136 0.00013 0.00046

Au1 moved by -0.00060 -0.01499 0.00001
Zn1 -0.00134 -0.00004 0.00054
Zn2 0.00107 -0.00123 -0.00018
Zn3 0.00074 0.00320 0.00028
Zn4 -0.00967 0.00666 -0.00324
Zn5 -0.00092 -0.00350 0.00014
Zn6 0.00105 0.00006 0.00228
Zn7 0.00074 0.00088 -0.00027
Zn8 0.00113 -0.02919 0.03476
Zn9 -0.00066 -0.00340 -0.00038
Zn10 0.00130 -0.00025 -0.00056
Zn11 -0.00095 0.00048 -0.00108
Zn12 -0.00100 0.00130 -0.00022
Zn13 0.00100 -0.00135 -0.00034
Zn14 0.00149 -0.00080 -0.00088
Zn15 -0.00150 0.00078 0.00077
Zn16 -0.00087 0.00138 0.00040
Zn17 -0.00243 0.00219 -0.00051
Zn18 0.00232 -0.00219 0.00051
Ba1 0.00433 -0.01063 -0.00346
Ba2 0.00275 0.00022 -0.00261
Ba3 0.00063 0.00100 0.00168
Ba4 -0.00105 -0.00021 -0.00085
Ba5 -0.00059 -0.00088 -0.00189
Ba6 -0.00009 -0.00007 -0.00011
Au1 0.03463 0.10157 -0.02177
Au2 -0.00182 0.00082 0.00090
Au3 0.00165 -0.00222 -0.00090
Au4 0.00065 0.00054 -0.00132
Au5 0.00139 0.00112 0.00087
Au6 -0.01817 -0.02026 -0.01474
Au7 0.00311 -0.00445 -0.00439
Au8 0.00016 0.00353 -0.00281
Au9 -0.01824 -0.02805 0.01299
Au10 0.01313 -0.00756 0.01450
Au11 -0.00221 0.00026 0.00570
Au12 0.00150 -0.00053 -0.00060
Au13 -0.00009 -0.00081 0.00119
Au14 -0.01081 -0.00935 -0.01838
Au15 0.00005 0.00301 0.00139
Au16 -0.00002 -0.00357 0.00274
Au17 -0.00064 -0.00027 0.00123
Au18 0.00132 0.00112 -0.00132
Au19 -0.00137 -0.00130 -0.00099
Au20 -0.00167 0.00227 0.00061
Au21 -0.00242 0.00107 0.00053
Au22 0.00246 -0.00130 -0.00031
Au23 -0.00148 0.00003 -0.00041
Au24 0.00145 0.00102 -0.00127
Au25 -0.00076 0.00172 0.00201
Au26 -0.00165 -0.00470 0.00017
Au27 -0.00163 -0.00113 0.00136
Au28 0.00175 0.00482 -0.00010
Au29 0.00090 -0.00171 -0.00200
Au30 0.00134 -0.00008 0.00035

Au1 moved by 0.00012 -0.00001 0.01500
Zn1 -0.00125 0.00021 0.00066
Zn2 0.00125 -0.00208 -0.00039
Zn3 0.00084 0.00318 0.00017
Zn4 0.00423 0.00182 -0.00636
Zn5 -0.00021 -0.00058 0.00009
Zn6 0.00047 0.00096 0.00034
Zn7 0.00060 -0.00046 0.00017
Zn8 -0.00062 -0.03259 0.02576
Zn9 -0.00054 -0.00286 -0.00031
Zn10 0.00125 0.00009 -0.00075
Zn11 -0.00032 0.00108 0.00055
Zn12 -0.00099 0.00159 -0.00029
Zn13 0.00057 -0.00138 -0.00028
Zn14 0.00152 -0.00071 -0.00082
Zn15 -0.00159 0.00090 0.00087
Zn16 -0.00062 0.00141 0.00028
Zn17 -0.00216 0.00209 -0.00036
Zn18 0.00219 -0.00212 0.00045
Ba1 -0.00089 0.00238 0.00003
Ba2 -0.00622 0.00401 0.01609
Ba3 0.00036 0.00087 0.00149
Ba4 -0.00048 0.00076 -0.00071
Ba5 -0.00045 -0.00078 -0.00157
Ba6 -0.00008 -0.00010 0.00004
Au1 -0.01907 0.02192 -0.09509
Au2 -0.00181 0.00040 0.00166
Au3 0.00170 -0.00154 0.00026
Au4 0.00066 0.00001 -0.00117
Au5 0.00111 0.00127 0.00101
Au6 0.00808 0.01218 0.00737
Au7 -0.00158 0.00059 -0.00115
Au8 -0.00025 0.00345 -0.00285
Au9 -0.00986 -0.01774 0.00035
Au10 0.01484 -0.01374 0.01747
Au11 -0.00286 -0.00531 0.00069
Au12 0.00165 -0.00109 -0.00090
Au13 -0.00033 0.00008 0.00127
Au14 0.02046 0.01818 0.02257
Au15 -0.00064 0.00300 0.00258
Au16 -0.00009 -0.00401 0.00326
Au17 -0.00064 -0.00015 0.00109
Au18 -0.00556 0.00476 0.00750
Au19 -0.00078 -0.00134 -0.00025
Au20 -0.00166 0.00125 -0.00099
Au21 -0.00255 0.00131 0.00095
Au22 0.00254 -0.00120 -0.00065
Au23 -0.00141 -0.00008 -0.00034
Au24 0.00145 0.00100 -0.00137
Au25 -0.00067 0.00188 0.00193
Au26 -0.00153 -0.00488 0.00013
Au27 -0.00162 -0.00100 0.00143
Au28 0.00156 0.00491 -0.00017
Au29 0.00075 -0.00181 -0.00210
Au30 0.00126 -0.00002 0.00034

Au1 moved by -0.00012 0.00001 -0.01500
Zn1 -0.00133 0.00000 0.00068
Zn2 0.00089 -0.00054 0.00111
Zn3 0.00043 0.00335 0.00039
Zn4 -0.00900 -0.00341 0.00525
Zn5 -0.00092 -0.00055 -0.00007
Zn6 0.00115 -0.00248 0.00143
Zn7 0.00054 0.00159 -0.00015
Zn8 0.00525 0.03241 -0.02358
Zn9 -0.00073 -0.00367 -0.00026
Zn10 0.00133 -0.00030 -0.00059
Zn11 -0.00128 0.00047 -0.00230
Zn12 -0.00116 0.00103 -0.00046
Zn13 0.00097 -0.00142 -0.00036
Zn14 0.00148 -0.00085 -0.00076
Zn15 -0.00141 0.00065 0.00070
Zn16 -0.00092 0.00138 0.00037
Zn17 -0.00241 0.00220 -0.00066
Zn18 0.00237 -0.00217 0.00057
Ba1 0.00088 -0.00234 -0.00003
Ba2 0.00811 -0.00491 -0.01425
Ba3 0.00054 0.00089 0.00174
Ba4 -0.00111 -0.00006 -0.00167
Ba5 -0.00046 -0.00098 -0.00167
Ba6 0.00008 0.00010 -0.00004
Au1 0.02329 -0.02091 0.09147
Au2 -0.00142 0.00157 -0.00121
Au3 0.00138 -0.00275 -0.00116
Au4 0.00077 0.00053 -0.00138
Au5 0.00114 0.00144 0.00048
Au6 -0.00978 -0.01135 -0.00257
Au7 -0.00113 0.00304 0.00139
Au8 0.00026 0.00369 -0.00287
Au9 0.01046 0.01238 -0.00447
Au10 -0.01483 0.01607 -0.02232
Au11 -0.00154 0.00408 0.00121
Au12 0.00160 -0.00086 0.00044
Au13 -0.00054 -0.00156 0.00272
Au14 -0.01651 -0.02068 -0.02153
Au15 0.00024 0.00261 0.00165
Au16 0.00007 -0.00311 0.00244
Au17 -0.00079 -0.00040 0.00147
Au18 0.00671 -0.00573 -0.01159
Au19 -0.00148 -0.00136 -0.00123
Au20 -0.00143 0.00303 0.00184
Au21 -0.00236 0.00110 0.00015
Au22 0.00238 -0.00121 -0.00045
Au23 -0.00130 0.00004 -0.00048
Au24 0.00173 0.00102 -0.00136
Au25 -0.00091 0.00167 0.00211
Au26 -0.00175 -0.00478 0.00005
Au27 -0.00155 -0.00102 0.00130
Au28 0.00171 0.00475 0.00000
Au29 0.00083 -0.00175 -0.00193
Au30 0.00144 0.00007 0.00047

Au2 moved by 0.01500 -0.00006 0.00001
Zn1 -0.00128 0.00039 0.00074
Zn2 0.05622 -0.00810 0.00674
Zn3 0.00101 0.00279 -0.00020
Zn4 -0.00254 -0.00092 -0.00062
Zn5 -0.00599 0.00012 0.00162
Zn6 0.00393 -0.00196 0.00249
Zn7 0.00053 0.00043 -0.00005
Zn8 0.00226 0.00079 0.00077
Zn9 -0.00052 -0.00324 -0.00031
Zn10 0.00118 -0.00007 -0.00067
Zn11 -0.00073 0.00075 -0.00095
Zn12 -0.00117 0.00133 -0.00050
Zn13 0.00085 -0.00120 -0.00040
Zn14 0.00146 -0.00083 -0.00068
Zn15 -0.00134 0.00051 0.00101
Zn16 -0.00095 0.00123 0.00019
Zn17 -0.00232 0.00230 -0.00073
Zn18 0.00246 -0.00209 0.00044
Ba1 -0.00002 0.00006 0.00033
Ba2 0.00212 -0.00491 0.00315
Ba3 0.00046 0.00097 0.00182
Ba4 -0.00079 0.00029 -0.00146
Ba5 0.00210 -0.00252 0.00538
Ba6 -0.00008 -0.00011 -0.00017
Au1 0.00212 0.00080 -0.00115
Au2 -0.11735 -0.02889 0.03232
Au3 0.00234 -0.00311 0.00096
Au4 0.01168 -0.01838 -0.02301
Au5 0.01743 0.02846 -0.01039
Au6 -0.00051 0.00078 0.00225
Au7 -0.00085 0.00158 0.00019
Au8 0.01012 0.02954 0.00948
Au9 0.00145 -0.00362 -0.00011
Au10 0.01900 0.01257 -0.03455
Au11 -0.00228 -0.00047 0.00100
Au12 0.00159 -0.00103 -0.00017
Au13 -0.00044 -0.00069 0.00206
Au14 0.00133 -0.00176 -0.00059
Au15 -0.00021 0.00293 0.00219
Au16 -0.00003 -0.00353 0.00271
Au17 -0.00070 -0.00030 0.00139
Au18 0.00076 -0.00049 -0.00222
Au19 -0.00111 -0.00130 -0.00063
Au20 -0.00151 0.00198 0.00038
Au21 -0.00244 0.00125 0.00060
Au22 0.00240 -0.00121 -0.00034
Au23 -0.00140 -0.00008 -0.00049
Au24 0.00170 0.00106 -0.00125
Au25 -0.00082 0.00163 0.00198
Au26 -0.00125 -0.00509 0.00006
Au27 -0.00150 -0.00141 0.00109
Au28 0.00156 0.00462 -0.00010
Au29 0.00074 -0.00174 -0.00213
Au30 0.00134 -0.00011 0.00056

Au2 moved by -0.01500 0.00006 -0.00001
Zn1 -0.00131 -0.00019 0.00057
Zn2 -0.05308 0.00523 -0.00606
Zn3 0.00027 0.00374 0.00075
Zn4 -0.00220 -0.00062 -0.00044
Zn5 0.00485 -0.00143 -0.00178
Zn6 -0.00233 0.00049 -0.00065
Zn7 0.00060 0.00068 0.00002
Zn8 0.00247 0.00073 0.00032
Zn9 -0.00075 -0.00328 -0.00025
Zn10 0.00140 -0.00014 -0.00066
Zn11 -0.00087 0.00078 -0.00083
Zn12 -0.00099 0.00129 -0.00025
Zn13 0.00070 -0.00161 -0.00025
Zn14 0.00154 -0.00073 -0.00089
Zn15 -0.00165 0.00105 0.00052
Zn16 -0.00060 0.00156 0.00045
Zn17 -0.00224 0.00199 -0.00029
Zn18 0.00210 -0.00220 0.00057
Ba1 0.00003 -0.00006 -0.00033
Ba2 -0.00055 0.00409 -0.00070
Ba3 0.00045 0.00079 0.00141
Ba4 -0.00080 0.00042 -0.00094
Ba5 -0.00300 0.00079 -0.00879
Ba6 0.00008 0.00011 0.00017
Au1 0.00225 0.00039 -0.00077
Au2 0.11316 0.03206 -0.03133
Au3 0.00081 -0.00115 -0.00185
Au4 -0.01012 0.01835 0.01973
Au5 -0.01480 -0.02457 0.01145
Au6 -0.00098 0.00034 0.00251
Au7 -0.00181 0.00202 0.00005
Au8 -0.01026 -0.02327 -0.01554
Au9 -0.00110 -0.00201 -0.00406
Au10 -0.01850 -0.01162 0.03188
Au11 -0.00209 -0.00073 0.00095
Au12 0.00165 -0.00092 -0.00032
Au13 -0.00042 -0.00076 0.00191
Au14 0.00134 -0.00182 0.00035
Au15 -0.00020 0.00271 0.00202
Au16 0.00001 -0.00360 0.00300
Au17 -0.00073 -0.00025 0.00117
Au18 0.00072 -0.00062 -0.00253
Au19 -0.00116 -0.00141 -0.00087
Au20 -0.00158 0.00232 0.00051
Au21 -0.00247 0.00117 0.00050
Au22 0.00252 -0.00121 -0.00077
Au23 -0.00130 0.00003 -0.00032
Au24 0.00148 0.00096 -0.00148
Au25 -0.00076 0.00192 0.00206
Au26 -0.00201 -0.00456 0.00011
Au27 -0.00167 -0.00063 0.00166
Au28 0.00171 0.00504 -0.00008
Au29 0.00084 -0.00181 -0.00190
Au30 0.00136 0.00017 0.00025

Au2 moved by 0.00060 0.01499 -0.00001
Zn1 -0.00164 -0.00058 0.00246
Zn2 0.00881 -0.00868 -0.00274
Zn3 0.00119 0.00592 0.00027
Zn4 -0.00227 -0.00118 -0.00091
Zn5 -0.00130 0.02755 0.03419
Zn6 0.00161 -0.00062 0.00359
Zn7 0.00054 0.00049 -0.00015
Zn8 0.00225 0.00094 0.00058
Zn9 -0.00077 -0.00328 -0.00025
Zn10 0.00138 -0.00013 -0.00062
Zn11 -0.00079 0.00092 -0.00087
Zn12 -0.00109 0.00130 -0.00042
Zn13 0.00087 -0.00147 -0.00049
Zn14 0.00157 -0.00068 -0.00072
Zn15 -0.00171 0.00071 0.00010
Zn16 -0.00088 0.00151 0.00038
Zn17 -0.00238 0.00209 -0.00045
Zn18 0.00228 -0.00228 0.00045
Ba1 0.00055 0.00023 -0.00005
Ba2 -0.00395 0.01131 -0.00380
Ba3 0.00053 0.00091 0.00166
Ba4 -0.00089 0.00037 -0.00116
Ba5 -0.00300 -0.00150 -0.00630
Ba6 0.00009 -0.00013 -0.00015
Au1 0.00198 0.00077 -0.00155
Au2 -0.03751 -0.11126 -0.02612
Au3 -0.00333 0.00336 -0.00346
Au4 -0.01543 0.01310 0.01959
Au5 0.02665 0.02983 -0.01556
Au6 -0.00070 0.00038 0.00165
Au7 -0.00225 0.00219 -0.00079
Au8 0.02210 0.03480 0.01224
Au9 0.00015 -0.00385 -0.00011
Au10 0.01001 0.00154 -0.01703
Au11 -0.00203 -0.00104 0.00086
Au12 0.00157 -0.00098 -0.00014
Au13 -0.00041 -0.00069 0.00196
Au14 0.00121 -0.00181 -0.00027
Au15 -0.00015 0.00289 0.00197
Au16 0.00005 -0.00358 0.00280
Au17 -0.00065 -0.00024 0.00129
Au18 0.00099 -0.00064 -0.00243
Au19 -0.00112 -0.00141 -0.00075
Au20 -0.00159 0.00219 0.00057
Au21 -0.00246 0.00125 0.00051
Au22 0.00268 -0.00081 0.00032
Au23 -0.00128 0.00008 -0.00058
Au24 0.00163 0.00105 -0.00133
Au25 -0.00093 0.00166 0.00213
Au26 -0.00196 -0.00466 0.00047
Au27 -0.00187 -0.00075 0.00054
Au28 0.00152 0.00471 0.00004
Au29 0.00079 -0.00173 -0.00191
Au30 0.00135 -0.00004 0.00048

Au2 moved by -0.00060 -0.01499 0.00001
Zn1 -0.00093 0.00077 -0.00117
Zn2 -0.00681 0.00604 0.00355
Zn3 0.00008 0.00062 0.00025
Zn4 -0.00247 -0.00034 -0.00016
Zn5 0.00018 -0.02742 -0.03238
Zn6 -0.00001 -0.00096 -0.00178
Zn7 0.00059 0.00063 0.00012
Zn8 0.00249 0.00058 0.00050
Zn9 -0.00050 -0.00324 -0.00032
Zn10 0.00121 -0.00009 -0.00071
Zn11 -0.00081 0.00060 -0.00090
Zn12 -0.00107 0.00132 -0.00033
Zn13 0.00067 -0.00134 -0.00015
Zn14 0.00143 -0.00087 -0.00085
Zn15 -0.00126 0.00085 0.00145
Zn16 -0.00067 0.00129 0.00026
Zn17 -0.00218 0.00220 -0.00057
Zn18 0.00229 -0.00201 0.00057
Ba1 -0.00054 -0.00022 0.00005
Ba2 0.00575 -0.01242 0.00641
Ba3 0.00038 0.00085 0.00157
Ba4 -0.00071 0.00034 -0.00124
Ba5 0.00207 -0.00029 0.00305
Ba6 -0.00009 0.00012 0.00015
Au1 0.00240 0.00040 -0.00036
Au2 0.03364 0.11226 0.02713
Au3 0.00628 -0.00741 0.00248
Au4 0.01748 -0.01278 -0.02288
Au5 -0.02272 -0.02539 0.01625
Au6 -0.00082 0.00075 0.00311
Au7 -0.00043 0.00140 0.00103
Au8 -0.02357 -0.02945 -0.01892
Au9 0.00023 -0.00178 -0.00415
Au10 -0.00919 0.00011 0.01316
Au11 -0.00235 -0.00015 0.00109
Au12 0.00168 -0.00097 -0.00035
Au13 -0.00046 -0.00076 0.00200
Au14 0.00145 -0.00177 0.00005
Au15 -0.00025 0.00275 0.00224
Au16 -0.00007 -0.00355 0.00290
Au17 -0.00077 -0.00031 0.00127
Au18 0.00049 -0.00047 -0.00232
Au19 -0.00114 -0.00128 -0.00074
Au20 -0.00149 0.00211 0.00032
Au21 -0.00246 0.00116 0.00059
Au22 0.00224 -0.00161 -0.00141
Au23 -0.00143 -0.00013 -0.00023
Au24 0.00155 0.00098 -0.00140
Au25 -0.00065 0.00190 0.00192
Au26 -0.00131 -0.00501 -0.00029
Au27 -0.00130 -0.00127 0.00218
Au28 0.00176 0.00495 -0.00021
Au29 0.00078 -0.00181 -0.00212
Au30 0.00135 0.00009 0.00033

Au2 moved by 0.00012 -0.00001 0.01500
Zn1 -0.00091 -0.00172 0.00029
Zn2 -0.00568 -0.00460 -0.00494
Zn3 0.00014 0.00321 0.00054
Zn4 -0.00266 0.00045 -0.00095
Zn5 0.00194 0.03135 0.02562
Zn6 0.00015 0.00200 0.00146
Zn7 0.00035 0.00040 -0.00003
Zn8 0.00231 0.00036 0.00032
Zn9 -0.00064 -0.00325 -0.00016
Zn10 0.00132 -0.00007 -0.00042
Zn11 -0.00068 0.00076 -0.00087
Zn12 -0.00102 0.00127 -0.00039
Zn13 0.00079 -0.00152 -0.00035
Zn14 0.00143 -0.00080 -0.00079
Zn15 -0.00180 0.00137 0.00011
Zn16 -0.00086 0.00165 0.00015
Zn17 -0.00235 0.00217 -0.00053
Zn18 0.00210 -0.00231 0.00025
Ba1 -0.00038 0.00016 -0.00014
Ba2 0.00257 -0.00447 0.00249
Ba3 0.00059 0.00097 0.00179
Ba4 -0.00075 0.00031 -0.00135
Ba5 0.00798 -0.00585 0.01518
Ba6 0.00010 -0.00012 -0.00005
Au1 0.00213 -0.00008 0.00048
Au2 0.02986 -0.02692 -0.10509
Au3 0.00179 -0.00083 -0.00116
Au4 -0.01671 0.01810 0.02135
Au5 -0.00479 -0.00673 0.00084
Au6 0.00017 -0.00058 0.00276
Au7 -0.00178 0.00163 -0.00012
Au8 0.01072 0.01939 -0.00030
Au9 0.00587 -0.00561 0.00319
Au10 -0.02882 -0.01708 0.03201
Au11 -0.00198 -0.00024 0.00031
Au12 0.00169 -0.00088 0.00012
Au13 -0.00044 -0.00068 0.00222
Au14 0.00120 -0.00150 -0.00011
Au15 -0.00010 0.00311 0.00224
Au16 -0.00008 -0.00376 0.00274
Au17 -0.00069 -0.00028 0.00131
Au18 0.00047 -0.00067 -0.00189
Au19 -0.00110 -0.00137 -0.00080
Au20 -0.00137 0.00230 0.00030
Au21 -0.00243 0.00115 0.00055
Au22 0.00273 -0.00037 0.00112
Au23 -0.00133 -0.00016 -0.00034
Au24 0.00164 0.00102 -0.00143
Au25 -0.00081 0.00186 0.00200
Au26 -0.00183 -0.00467 0.00027
Au27 -0.00181 -0.00148 0.00185
Au28 0.00157 0.00492 -0.00022
Au29 0.00091 -0.00158 -0.00175
Au30 0.00129 0.00029 0.00032

Au2 moved by -0.00012 0.00001 -0.01500
Zn1 -0.00168 0.00192 0.00102
Zn2 0.00781 0.00202 0.00563
Zn3 0.00114 0.00333 0.00002
Zn4 -0.00209 -0.00198 -0.00009
Zn5 -0.00299 -0.03077 -0.02450
Zn6 0.00144 -0.00350 0.00027
Zn7 0.00077 0.00072 0.00000
Zn8 0.00242 0.00117 0.00076
Zn9 -0.00062 -0.00329 -0.00041
Zn10 0.00126 -0.00015 -0.00091
Zn11 -0.00092 0.00076 -0.00090
Zn12 -0.00113 0.00135 -0.00037
Zn13 0.00075 -0.00129 -0.00029
Zn14 0.00157 -0.00075 -0.00079
Zn15 -0.00119 0.00018 0.00143
Zn16 -0.00068 0.00115 0.00050
Zn17 -0.00221 0.00212 -0.00048
Zn18 0.00246 -0.00197 0.00077
Ba1 0.00039 -0.00016 0.00015
Ba2 -0.00095 0.00370 -0.00009
Ba3 0.00032 0.00079 0.00144
Ba4 -0.00084 0.00040 -0.00105
Ba5 -0.00924 0.00432 -0.01902
Ba6 -0.00010 0.00012 0.00005
Au1 0.00224 0.00123 -0.00238
Au2 -0.03195 0.02934 0.10360
Au3 0.00133 -0.00349 0.00028
Au4 0.01911 -0.01857 -0.02477
Au5 0.00703 0.00940 0.00081
Au6 -0.00166 0.00170 0.00201
Au7 -0.00086 0.00199 0.00036
Au8 -0.01089 -0.01253 -0.00531
Au9 -0.00532 -0.00010 -0.00715
Au10 0.02787 0.01757 -0.03405
Au11 -0.00239 -0.00096 0.00165
Au12 0.00155 -0.00108 -0.00060
Au13 -0.00042 -0.00077 0.00176
Au14 0.00147 -0.00207 -0.00014
Au15 -0.00031 0.00253 0.00198
Au16 0.00006 -0.00337 0.00296
Au17 -0.00073 -0.00027 0.00125
Au18 0.00101 -0.00044 -0.00286
Au19 -0.00116 -0.00133 -0.00069
Au20 -0.00172 0.00200 0.00059
Au21 -0.00249 0.00126 0.00056
Au22 0.00218 -0.00206 -0.00225
Au23 -0.00138 0.00012 -0.00047
Au24 0.00154 0.00100 -0.00131
Au25 -0.00077 0.00170 0.00203
Au26 -0.00144 -0.00499 -0.00010
Au27 -0.00137 -0.00054 0.00088
Au28 0.00170 0.00473 0.00005
Au29 0.00068 -0.00198 -0.00230
Au30 0.00141 -0.00024 0.00050

Au3 moved by 0.01500 -0.00006 0.00001
Zn1 0.00496 -0.00695 0.01440
Zn2 0.00140 0.00190 -0.00089
Zn3 0.01164 0.01232 -0.02064
Zn4 -0.00232 -0.00091 -0.00051
Zn5 0.01067 -0.01199 0.02120
Zn6 0.00952 0.00812 -0.01461
Zn7 0.00046 0.00052 -0.00013
Zn8 0.00245 0.00059 0.00060
Zn9 -0.00067 -0.00326 -0.00033
Zn10 0.00127 -0.00021 -0.00068
Zn11 -0.00071 0.00089 -0.00081
Zn12 -0.00110 0.00128 -0.00043
Zn13 0.00069 -0.00142 -0.00036
Zn14 0.00146 -0.00071 -0.00085
Zn15 -0.00142 0.00097 0.00040
Zn16 -0.00062 0.00112 0.00038
Zn17 -0.00233 0.00208 -0.00042
Zn18 0.00247 -0.00188 0.00055
Ba1 -0.00003 0.00011 -0.00013
Ba2 0.01083 -0.00101 0.00113
Ba3 0.00048 0.00091 0.00156
Ba4 -0.00081 0.00035 -0.00115
Ba5 -0.00091 -0.00086 -0.00156
Ba6 0.00013 0.00003 0.00010
Au1 0.00216 0.00049 -0.00081
Au2 -0.00090 -0.00393 0.00046
Au3 -0.09610 -0.00426 -0.00283
Au4 0.00164 -0.00004 -0.00091
Au5 0.05477 0.00683 0.00511
Au6 -0.00245 0.00016 0.00208
Au7 -0.00088 0.00152 0.00071
Au8 -0.00330 0.00424 -0.00297
Au9 -0.00144 -0.00266 -0.00198
Au10 0.00084 0.00059 -0.00184
Au11 -0.00207 -0.00047 0.00086
Au12 0.00166 -0.00102 -0.00007
Au13 -0.00049 -0.00071 0.00199
Au14 0.00139 -0.00170 -0.00010
Au15 -0.00014 0.00276 0.00219
Au16 -0.00009 -0.00362 0.00297
Au17 -0.00062 -0.00026 0.00120
Au18 0.00071 -0.00060 -0.00236
Au19 -0.00114 -0.00132 -0.00071
Au20 -0.00155 0.00214 0.00038
Au21 -0.00242 0.00124 0.00063
Au22 0.00247 -0.00178 -0.00026
Au23 -0.00164 -0.00017 -0.00040
Au24 0.00149 0.00104 -0.00138
Au25 -0.00076 0.00189 0.00201
Au26 -0.00199 -0.00493 -0.00015
Au27 -0.00110 -0.00075 0.00112
Au28 0.00167 0.00483 -0.00010
Au29 0.00088 -0.00163 -0.00215
Au30 0.00187 0.00010 0.00049

Au3 moved by -0.01500 0.00006 -0.00001
Zn1 -0.00762 0.00748 -0.01366
Zn2 0.00077 -0.00456 0.00161
Zn3 -0.01016 -0.00535 0.02033
Zn4 -0.00241 -0.00063 -0.00058
Zn5 -0.01164 0.01039 -0.02035
Zn6 -0.00813 -0.01008 0.01708
Zn7 0.00066 0.00059 0.00010
Zn8 0.00228 0.00095 0.00049
Zn9 -0.00060 -0.00327 -0.00024
Zn10 0.00131 0.00000 -0.00065
Zn11 -0.00089 0.00063 -0.00096
Zn12 -0.00106 0.00134 -0.00032
Zn13 0.00085 -0.00138 -0.00028
Zn14 0.00153 -0.00084 -0.00073
Zn15 -0.00158 0.00060 0.00117
Zn16 -0.00094 0.00167 0.00026
Zn17 -0.00223 0.00221 -0.00059
Zn18 0.00210 -0.00242 0.00046
Ba1 0.00003 -0.00011 0.00013
Ba2 -0.00921 0.00066 0.00150
Ba3 0.00043 0.00085 0.00167
Ba4 -0.00079 0.00036 -0.00124
Ba5 0.00001 -0.00096 -0.00170
Ba6 -0.00013 -0.00003 -0.00009
Au1 0.00222 0.00070 -0.00113
Au2 -0.00240 0.00579 0.00003
Au3 0.10017 0.00149 0.00276
Au4 -0.00022 0.00060 -0.00165
Au5 -0.05358 -0.00553 -0.00463
Au6 0.00099 0.00090 0.00262
Au7 -0.00178 0.00205 -0.00047
Au8 0.00333 0.00275 -0.00272
Au9 0.00185 -0.00297 -0.00222
Au10 0.00003 0.00086 -0.00214
Au11 -0.00231 -0.00072 0.00109
Au12 0.00159 -0.00093 -0.00042
Au13 -0.00037 -0.00074 0.00198
Au14 0.00127 -0.00189 -0.00013
Au15 -0.00027 0.00288 0.00202
Au16 0.00007 -0.00351 0.00273
Au17 -0.00081 -0.00029 0.00135
Au18 0.00077 -0.00051 -0.00240
Au19 -0.00113 -0.00139 -0.00078
Au20 -0.00154 0.00215 0.00051
Au21 -0.00249 0.00117 0.00047
Au22 0.00245 -0.00062 -0.00085
Au23 -0.00106 0.00012 -0.00041
Au24 0.00169 0.00098 -0.00135
Au25 -0.00082 0.00166 0.00202
Au26 -0.00129 -0.00473 0.00032
Au27 -0.00207 -0.00127 0.00159
Au28 0.00161 0.00483 -0.00007
Au29 0.00070 -0.00192 -0.00189
Au30 0.00083 -0.00007 0.00033

Au3 moved by 0.00060 0.01499 -0.00001
Zn1 -0.01000 0.00187 -0.00897
Zn2 0.00146 0.00098 -0.00004
Zn3 0.01249 0.00632 -0.01385
Zn4 -0.00242 -0.00066 -0.00038
Zn5 -0.01323 0.00741 -0.01988
Zn6 0.01035 0.00643 -0.01478
Zn7 0.00063 0.00060 0.00011
Zn8 0.00205 0.00067 0.00003
Zn9 -0.00072 -0.00327 -0.00017
Zn10 0.00136 -0.00009 -0.00064
Zn11 -0.00086 0.00089 -0.00080
Zn12 -0.00096 0.00128 -0.00040
Zn13 0.00077 -0.00139 -0.00031
Zn14 0.00154 -0.00079 -0.00076
Zn15 -0.00128 0.00107 0.00074
Zn16 -0.00081 0.00140 0.00037
Zn17 -0.00229 0.00213 -0.00050
Zn18 0.00227 -0.00202 0.00061
Ba1 -0.00016 -0.00027 -0.00019
Ba2 0.00085 0.00459 0.00526
Ba3 0.00052 0.00095 0.00157
Ba4 -0.00073 0.00035 -0.00149
Ba5 -0.00048 0.00144 0.00055
Ba6 -0.00004 -0.00023 -0.00022
Au1 0.00212 0.00067 -0.00035
Au2 -0.00249 0.00608 0.00158
Au3 -0.00558 -0.05678 0.04681
Au4 0.00060 0.00144 -0.00281
Au5 0.00863 -0.00078 0.00651
Au6 -0.00061 0.00003 -0.00167
Au7 -0.00119 0.00179 0.00082
Au8 0.00006 0.02215 -0.00197
Au9 0.00004 -0.00358 -0.00053
Au10 0.00089 0.00347 -0.00199
Au11 -0.00173 -0.00074 0.00007
Au12 0.00145 -0.00093 -0.00009
Au13 -0.00042 -0.00079 0.00199
Au14 0.00142 -0.00152 -0.00017
Au15 -0.00025 0.00296 0.00225
Au16 -0.00002 -0.00357 0.00302
Au17 -0.00080 -0.00014 0.00126
Au18 0.00064 -0.00054 -0.00211
Au19 -0.00113 -0.00138 -0.00078
Au20 -0.00155 0.00186 0.00036
Au21 -0.00254 0.00125 0.00065
Au22 0.00233 -0.00097 -0.00053
Au23 -0.00136 0.00006 -0.00046
Au24 0.00157 0.00099 -0.00135
Au25 -0.00081 0.00175 0.00206
Au26 -0.00169 -0.00458 0.00071
Au27 -0.00178 -0.00108 0.00247
Au28 0.00166 0.00485 -0.00009
Au29 0.00079 -0.00166 -0.00212
Au30 0.00145 -0.00002 0.00062

Au3 moved by -0.00060 -0.01499 0.00001
Zn1 0.00728 -0.00173 0.01013
Zn2 0.00069 -0.00363 0.00078
Zn3 -0.01102 0.00012 0.01412
Zn4 -0.00231 -0.00087 -0.00071
Zn5 0.01247 -0.00855 0.02049
Zn6 -0.00911 -0.00804 0.01707
Zn7 0.00050 0.00051 -0.00013
Zn8 0.00268 0.00086 0.00105
Zn9 -0.00055 -0.00325 -0.00039
Zn10 0.00122 -0.00013 -0.00069
Zn11 -0.00074 0.00063 -0.00097
Zn12 -0.00119 0.00134 -0.00035
Zn13 0.00077 -0.00141 -0.00033
Zn14 0.00145 -0.00077 -0.00082
Zn15 -0.00172 0.00050 0.00082
Zn16 -0.00074 0.00140 0.00027
Zn17 -0.00228 0.00216 -0.00052
Zn18 0.00230 -0.00228 0.00040
Ba1 0.00016 0.00027 0.00019
Ba2 0.00078 -0.00517 -0.00273
Ba3 0.00039 0.00081 0.00166
Ba4 -0.00087 0.00036 -0.00090
Ba5 -0.00042 -0.00327 -0.00395
Ba6 0.00004 0.00023 0.00022
Au1 0.00227 0.00053 -0.00158
Au2 -0.00063 -0.00438 -0.00112
Au3 0.00857 0.05124 -0.04763
Au4 0.00083 -0.00083 0.00023
Au5 -0.00655 0.00369 -0.00516
Au6 -0.00087 0.00106 0.00638
Au7 -0.00148 0.00181 -0.00062
Au8 0.00001 -0.01349 -0.00418
Au9 0.00038 -0.00209 -0.00367
Au10 -0.00004 -0.00208 -0.00193
Au11 -0.00264 -0.00046 0.00187
Au12 0.00179 -0.00102 -0.00040
Au13 -0.00045 -0.00067 0.00198
Au14 0.00125 -0.00206 -0.00006
Au15 -0.00016 0.00269 0.00196
Au16 -0.00001 -0.00357 0.00269
Au17 -0.00062 -0.00041 0.00130
Au18 0.00084 -0.00057 -0.00265
Au19 -0.00113 -0.00131 -0.00071
Au20 -0.00154 0.00244 0.00054
Au21 -0.00238 0.00116 0.00045
Au22 0.00259 -0.00144 -0.00059
Au23 -0.00134 -0.00012 -0.00036
Au24 0.00160 0.00103 -0.00138
Au25 -0.00077 0.00180 0.00199
Au26 -0.00159 -0.00508 -0.00052
Au27 -0.00140 -0.00094 0.00024
Au28 0.00161 0.00480 -0.00008
Au29 0.00079 -0.00188 -0.00191
Au30 0.00125 0.00006 0.00020

Au3 moved by 0.00012 -0.00001 0.01500
Zn1 0.01164 -0.00798 0.02078
Zn2 0.00018 -0.00217 0.00002
Zn3 -0.01871 -0.00740 0.02798
Zn4 -0.00234 -0.00058 0.00007
Zn5 0.02351 -0.01877 0.02488
Zn6 -0.01696 -0.01376 0.01541
Zn7 0.00056 0.00055 0.00000
Zn8 0.00158 0.00097 0.00021
Zn9 -0.00058 -0.00328 -0.00020
Zn10 0.00125 -0.00005 -0.00058
Zn11 -0.00080 0.00073 -0.00090
Zn12 -0.00103 0.00141 -0.00049
Zn13 0.00072 -0.00118 -0.00046
Zn14 0.00152 -0.00074 -0.00071
Zn15 -0.00152 0.00104 0.00071
Zn16 -0.00064 0.00159 0.00039
Zn17 -0.00226 0.00225 -0.00068
Zn18 0.00211 -0.00195 0.00060
Ba1 -0.00012 -0.00063 0.00112
Ba2 0.00086 0.00217 0.00163
Ba3 0.00045 0.00092 0.00182
Ba4 -0.00079 0.00022 -0.00135
Ba5 -0.00044 0.00191 0.00304
Ba6 -0.00001 -0.00020 0.00000
Au1 0.00254 0.00105 -0.00025
Au2 -0.00023 -0.00208 -0.00049
Au3 -0.00211 0.04530 -0.09531
Au4 0.00059 0.00058 -0.00076
Au5 0.00523 0.00771 -0.00584
Au6 -0.00146 0.00782 0.00853
Au7 -0.00067 0.00055 0.00133
Au8 -0.00053 -0.00952 -0.00272
Au9 0.00013 -0.00106 -0.00274
Au10 0.00060 0.00034 -0.00255
Au11 -0.00118 -0.00080 -0.00047
Au12 0.00156 -0.00085 -0.00039
Au13 -0.00049 -0.00059 0.00206
Au14 0.00146 -0.00161 -0.00023
Au15 -0.00014 0.00287 0.00252
Au16 -0.00001 -0.00371 0.00303
Au17 -0.00078 -0.00020 0.00142
Au18 0.00076 -0.00049 -0.00211
Au19 -0.00103 -0.00147 -0.00074
Au20 -0.00160 0.00206 0.00039
Au21 -0.00258 0.00119 0.00056
Au22 0.00237 -0.00036 -0.00097
Au23 -0.00139 -0.00004 -0.00064
Au24 0.00150 0.00098 -0.00125
Au25 -0.00074 0.00186 0.00227
Au26 -0.00163 -0.00534 0.00169
Au27 -0.00212 -0.00209 0.00213
Au28 0.00167 0.00467 -0.00005
Au29 0.00085 -0.00189 -0.00228
Au30 0.00126 0.00004 0.00056

Au3 moved by -0.00012 0.00001 -0.01500
Zn1 -0.01514 0.00882 -0.02053
Zn2 0.00198 -0.00045 0.00072
Zn3 0.02127 0.01473 -0.02883
Zn4 -0.00238 -0.00095 -0.00115
Zn5 -0.02335 0.01646 -0.02352
Zn6 0.01761 0.01144 -0.01282
Zn7 0.00057 0.00057 -0.00003
Zn8 0.00313 0.00056 0.00087
Zn9 -0.00068 -0.00324 -0.00036
Zn10 0.00133 -0.00017 -0.00075
Zn11 -0.00080 0.00080 -0.00088
Zn12 -0.00112 0.00121 -0.00026
Zn13 0.00083 -0.00163 -0.00018
Zn14 0.00148 -0.00082 -0.00087
Zn15 -0.00148 0.00052 0.00085
Zn16 -0.00091 0.00120 0.00025
Zn17 -0.00231 0.00204 -0.00034
Zn18 0.00245 -0.00234 0.00041
Ba1 0.00012 0.00063 -0.00111
Ba2 0.00074 -0.00278 0.00077
Ba3 0.00046 0.00085 0.00141
Ba4 -0.00080 0.00049 -0.00104
Ba5 -0.00048 -0.00386 -0.00645
Ba6 0.00001 0.00020 0.00000
Au1 0.00184 0.00015 -0.00167
Au2 -0.00303 0.00406 0.00097
Au3 0.00445 -0.04939 0.09422
Au4 0.00083 -0.00003 -0.00180
Au5 -0.00297 -0.00505 0.00751
Au6 -0.00004 -0.00645 -0.00324
Au7 -0.00198 0.00300 -0.00104
Au8 0.00058 0.01684 -0.00295
Au9 0.00029 -0.00457 -0.00144
Au10 0.00026 0.00109 -0.00143
Au11 -0.00318 -0.00040 0.00237
Au12 0.00169 -0.00110 -0.00010
Au13 -0.00038 -0.00087 0.00192
Au14 0.00121 -0.00197 0.00001
Au15 -0.00027 0.00277 0.00169
Au16 -0.00001 -0.00342 0.00268
Au17 -0.00064 -0.00035 0.00114
Au18 0.00072 -0.00061 -0.00264
Au19 -0.00123 -0.00123 -0.00075
Au20 -0.00148 0.00223 0.00050
Au21 -0.00233 0.00123 0.00054
Au22 0.00256 -0.00206 -0.00015
Au23 -0.00132 -0.00002 -0.00018
Au24 0.00168 0.00105 -0.00148
Au25 -0.00084 0.00170 0.00176
Au26 -0.00164 -0.00430 -0.00157
Au27 -0.00105 0.00008 0.00056
Au28 0.00160 0.00498 -0.00011
Au29 0.00073 -0.00164 -0.00176
Au30 0.00144 0.00000 0.00026

Au4 moved by 0.01500 -0.00006 0.00001
Zn1 0.00059 -0.00951 -0.00186
Zn2 0.00808 0.01184 0.01419
Zn3 0.00176 0.00704 0.00042
Zn4 -0.00223 -0.00084 -0.00039
Zn5 -0.00012 -0.00029 0.00005
Zn6 0.00085 -0.00086 0.00076
Zn7 0.00057 0.00057 -0.00010
Zn8 0.00227 0.00068 0.00056
Zn9 -0.00062 -0.00335 -0.00022
Zn10 0.00129 -0.00005 -0.00056
Zn11 -0.00080 0.00079 -0.00086
Zn12 -0.00111 0.00131 -0.00038
Zn13 0.00072 -0.00145 -0.00021
Zn14 0.00145 -0.00074 -0.00077
Zn15 0.00733 -0.00333 -0.01954
Zn16 -0.00043 0.00090 0.00006
Zn17 -0.00218 0.00206 -0.00030
Zn18 0.00227 -0.00174 0.00099
Ba1 0.00002 0.00004 0.00007
Ba2 0.00042 -0.00027 0.00167
Ba3 0.00051 0.00082 0.00167
Ba4 -0.00078 0.00038 -0.00124
Ba5 0.00519 -0.00213 -0.00107
Ba6 -0.00042 0.00018 0.00034
Au1 0.00223 0.00066 -0.00102
Au2 0.00925 -0.01568 -0.01744
Au3 0.00247 -0.00231 -0.00057
Au4 -0.11525 0.01532 -0.01678
Au5 0.00137 0.00155 0.00070
Au6 -0.00105 0.00046 0.00233
Au7 -0.00121 0.00196 0.00024
Au8 0.05948 -0.00562 0.00851
Au9 0.00029 -0.00276 -0.00201
Au10 0.00015 0.00032 -0.00270
Au11 -0.00215 -0.00068 0.00104
Au12 0.00164 -0.00091 -0.00022
Au13 -0.00047 -0.00074 0.00194
Au14 0.00132 -0.00172 -0.00013
Au15 -0.00015 0.00286 0.00208
Au16 0.00001 -0.00355 0.00286
Au17 -0.00061 -0.00034 0.00124
Au18 0.00067 -0.00059 -0.00245
Au19 -0.00122 -0.00137 -0.00072
Au20 -0.00145 0.00205 0.00037
Au21 -0.00254 0.00112 0.00058
Au22 0.02247 0.00736 0.02852
Au23 -0.00151 -0.00003 -0.00033
Au24 0.00142 0.00091 -0.00139
Au25 -0.00060 0.00190 0.00193
Au26 -0.00139 -0.00492 0.00060
Au27 -0.00130 -0.00022 0.00118
Au28 0.00178 0.00484 -0.00014
Au29 0.00046 -0.00214 -0.00195
Au30 0.00121 0.00021 0.00046

Au4 moved by -0.01500 0.00006 -0.00001
Zn1 -0.00317 0.00934 0.00311
Zn2 -0.00581 -0.01395 -0.01284
Zn3 -0.00050 -0.00070 0.00010
Zn4 -0.00250 -0.00069 -0.00070
Zn5 -0.00101 -0.00083 -0.00002
Zn6 0.00075 -0.00066 0.00104
Zn7 0.00055 0.00056 0.00008
Zn8 0.00246 0.00084 0.00052
Zn9 -0.00065 -0.00317 -0.00034
Zn10 0.00129 -0.00016 -0.00077
Zn11 -0.00080 0.00073 -0.00092
Zn12 -0.00104 0.00131 -0.00036
Zn13 0.00082 -0.00136 -0.00043
Zn14 0.00155 -0.00082 -0.00080
Zn15 -0.01025 0.00470 0.02034
Zn16 -0.00111 0.00190 0.00058
Zn17 -0.00238 0.00223 -0.00072
Zn18 0.00229 -0.00256 0.00003
Ba1 -0.00002 -0.00004 -0.00008
Ba2 0.00116 -0.00048 0.00079
Ba3 0.00040 0.00095 0.00156
Ba4 -0.00081 0.00034 -0.00116
Ba5 -0.00606 0.00061 -0.00229
Ba6 0.00043 -0.00018 -0.00035
Au1 0.00215 0.00053 -0.00092
Au2 -0.01256 0.01824 0.01870
Au3 0.00062 -0.00199 -0.00031
Au4 0.11508 -0.01371 0.01364
Au5 0.00090 0.00116 0.00079
Au6 -0.00042 0.00066 0.00242
Au7 -0.00146 0.00163 -0.00001
Au8 -0.05765 0.01159 -0.01273
Au9 0.00012 -0.00287 -0.00220
Au10 0.00070 0.00114 -0.00124
Au11 -0.00223 -0.00052 0.00089
Au12 0.00160 -0.00103 -0.00027
Au13 -0.00039 -0.00070 0.00204
Au14 0.00134 -0.00186 -0.00010
Au15 -0.00026 0.00278 0.00213
Au16 -0.00004 -0.00359 0.00284
Au17 -0.00082 -0.00021 0.00132
Au18 0.00080 -0.00052 -0.00230
Au19 -0.00105 -0.00134 -0.00077
Au20 -0.00164 0.00224 0.00052
Au21 -0.00238 0.00129 0.00052
Au22 -0.01794 -0.01024 -0.03098
Au23 -0.00119 -0.00002 -0.00048
Au24 0.00175 0.00111 -0.00134
Au25 -0.00098 0.00166 0.00212
Au26 -0.00187 -0.00477 -0.00044
Au27 -0.00188 -0.00180 0.00154
Au28 0.00149 0.00482 -0.00004
Au29 0.00113 -0.00143 -0.00206
Au30 0.00151 -0.00016 0.00034

Au4 moved by 0.00060 0.01499 -0.00001
Zn1 -0.00589 0.01411 0.00166
Zn2 0.01377 0.00967 0.01407
Zn3 0.00125 0.00712 -0.00084
Zn4 -0.00244 -0.00067 -0.00062
Zn5 -0.00057 0.00004 0.00079
Zn6 0.00076 -0.00072 0.00028
Zn7 0.00048 0.00054 0.00000
Zn8 0.00240 0.00077 0.00029
Zn9 -0.00053 -0.00333 -0.00019
Zn10 0.00124 -0.00021 -0.00058
Zn11 -0.00073 0.00074 -0.00075
Zn12 -0.00105 0.00140 -0.00045
Zn13 0.00069 -0.00144 -0.00022
Zn14 0.00164 -0.00078 -0.00096
Zn15 -0.00799 0.00291 0.01380
Zn16 -0.00096 0.00145 0.00076
Zn17 -0.00215 0.00221 -0.00027
Zn18 0.00237 -0.00179 0.00082
Ba1 0.00009 0.00015 0.00004
Ba2 0.00118 0.00281 -0.00768
Ba3 0.00051 0.00085 0.00167
Ba4 -0.00085 0.00027 -0.00131
Ba5 -0.00181 0.00023 -0.00374
Ba6 -0.00005 -0.00060 -0.00049
Au1 0.00212 0.00033 -0.00123
Au2 -0.01981 0.01410 0.01836
Au3 0.00126 -0.00102 -0.00014
Au4 0.01038 -0.05571 -0.04806
Au5 0.00125 0.00699 0.00127
Au6 -0.00071 0.00046 0.00244
Au7 -0.00139 0.00204 -0.00002
Au8 -0.00663 -0.00391 -0.00921
Au9 0.00022 -0.00283 -0.00259
Au10 0.00054 0.00131 -0.00332
Au11 -0.00216 -0.00060 0.00110
Au12 0.00160 -0.00094 -0.00025
Au13 -0.00047 -0.00078 0.00210
Au14 0.00137 -0.00184 -0.00007
Au15 -0.00016 0.00289 0.00218
Au16 0.00003 -0.00366 0.00289
Au17 -0.00078 -0.00027 0.00137
Au18 0.00086 -0.00049 -0.00234
Au19 -0.00114 -0.00135 -0.00084
Au20 -0.00152 0.00228 0.00052
Au21 -0.00262 0.00128 0.00058
Au22 0.01604 -0.00006 0.01889
Au23 -0.00131 0.00001 -0.00022
Au24 0.00152 0.00115 -0.00135
Au25 -0.00082 0.00162 0.00229
Au26 -0.00092 -0.00299 0.00007
Au27 -0.00163 0.00241 0.00169
Au28 0.00161 0.00479 0.00010
Au29 0.00093 -0.00161 -0.00175
Au30 0.00099 0.00066 -0.00050

Au4 moved by -0.00060 -0.01499 0.00001
Zn1 0.00394 -0.01512 -0.00050
Zn2 -0.01110 -0.01201 -0.01267
Zn3 -0.00020 -0.00092 0.00139
Zn4 -0.00228 -0.00085 -0.00047
Zn5 -0.00056 -0.00113 -0.00074
Zn6 0.00085 -0.00078 0.00153
Zn7 0.00065 0.00058 -0.00002
Zn8 0.00232 0.00076 0.00079
Zn9 -0.00074 -0.00320 -0.00037
Zn10 0.00134 0.00000 -0.00075
Zn11 -0.00086 0.00078 -0.00102
Zn12 -0.00110 0.00122 -0.00029
Zn13 0.00085 -0.00137 -0.00042
Zn14 0.00136 -0.00078 -0.00062
Zn15 0.00502 -0.00119 -0.01229
Zn16 -0.00058 0.00135 -0.00012
Zn17 -0.00241 0.00208 -0.00074
Zn18 0.00219 -0.00251 0.00019
Ba1 -0.00009 -0.00015 -0.00004
Ba2 0.00039 -0.00355 0.01033
Ba3 0.00040 0.00091 0.00157
Ba4 -0.00074 0.00044 -0.00108
Ba5 0.00090 -0.00190 0.00045
Ba6 0.00005 0.00060 0.00049
Au1 0.00226 0.00086 -0.00071
Au2 0.01590 -0.01189 -0.01711
Au3 0.00181 -0.00331 -0.00075
Au4 -0.00894 0.05676 0.04437
Au5 0.00103 -0.00435 0.00021
Au6 -0.00077 0.00066 0.00231
Au7 -0.00128 0.00155 0.00025
Au8 0.00649 0.01124 0.00351
Au9 0.00018 -0.00280 -0.00164
Au10 0.00033 0.00015 -0.00068
Au11 -0.00221 -0.00059 0.00084
Au12 0.00164 -0.00101 -0.00024
Au13 -0.00040 -0.00067 0.00188
Au14 0.00130 -0.00175 -0.00016
Au15 -0.00025 0.00275 0.00203
Au16 -0.00005 -0.00347 0.00281
Au17 -0.00065 -0.00028 0.00119
Au18 0.00062 -0.00062 -0.00241
Au19 -0.00113 -0.00135 -0.00065
Au20 -0.00157 0.00202 0.00037
Au21 -0.00229 0.00113 0.00052
Au22 -0.01124 -0.00214 -0.02025
Au23 -0.00139 -0.00007 -0.00059
Au24 0.00166 0.00087 -0.00138
Au25 -0.00076 0.00195 0.00175
Au26 -0.00237 -0.00671 0.00012
Au27 -0.00155 -0.00450 0.00101
Au28 0.00166 0.00487 -0.00028
Au29 0.00066 -0.00197 -0.00223
Au30 0.00172 -0.00060 0.00131

Au4 moved by 0.00012 -0.00001 0.01500
Zn1 -0.00444 0.00526 0.00007
Zn2 0.01586 0.01467 0.02101
Zn3 0.00327 0.00587 -0.00034
Zn4 -0.00254 -0.00085 -0.00049
Zn5 -0.00093 -0.00002 0.00003
Zn6 0.00102 -0.00093 0.00028
Zn7 0.00065 0.00063 0.00006
Zn8 0.00237 0.00068 0.00064
Zn9 -0.00065 -0.00315 -0.00029
Zn10 0.00128 -0.00018 -0.00074
Zn11 -0.00094 0.00078 -0.00092
Zn12 -0.00118 0.00132 -0.00031
Zn13 0.00114 -0.00163 -0.00039
Zn14 0.00149 -0.00071 -0.00074
Zn15 -0.02486 0.00756 0.03061
Zn16 -0.00031 0.00139 0.00055
Zn17 -0.00260 0.00207 -0.00062
Zn18 0.00200 -0.00191 0.00055
Ba1 0.00008 -0.00007 -0.00006
Ba2 0.00006 -0.00987 0.01669
Ba3 0.00039 0.00090 0.00164
Ba4 -0.00082 0.00040 -0.00113
Ba5 0.00098 -0.00170 -0.00170
Ba6 -0.00025 0.00040 0.00012
Au1 0.00202 0.00065 -0.00086
Au2 -0.02336 0.02351 0.02379
Au3 0.00191 -0.00371 0.00008
Au4 -0.01517 -0.04526 -0.12559
Au5 0.00154 0.00297 0.00092
Au6 -0.00065 0.00058 0.00210
Au7 -0.00132 0.00149 0.00033
Au8 0.01242 -0.00411 -0.00692
Au9 0.00030 -0.00285 -0.00163
Au10 0.00044 0.00136 -0.00086
Au11 -0.00219 -0.00055 0.00078
Au12 0.00173 -0.00097 -0.00022
Au13 -0.00045 -0.00082 0.00181
Au14 0.00143 -0.00166 -0.00026
Au15 -0.00022 0.00263 0.00199
Au16 0.00007 -0.00349 0.00290
Au17 -0.00075 -0.00019 0.00126
Au18 0.00072 -0.00067 -0.00225
Au19 -0.00111 -0.00129 -0.00079
Au20 -0.00162 0.00213 0.00059
Au21 -0.00237 0.00122 0.00072
Au22 0.03492 0.01143 0.03224
Au23 -0.00132 -0.00027 -0.00070
Au24 0.00157 0.00095 -0.00145
Au25 -0.00076 0.00172 0.00217
Au26 -0.00188 -0.00666 0.00153
Au27 -0.00176 -0.00034 0.00156
Au28 0.00162 0.00465 -0.00001
Au29 0.00080 -0.00464 0.00090
Au30 0.00235 0.00131 0.00136

Au4 moved by -0.00012 0.00001 -0.01500
Zn1 0.00185 -0.00504 0.00138
Zn2 -0.01287 -0.01640 -0.01940
Zn3 -0.00201 0.00064 0.00095
Zn4 -0.00218 -0.00067 -0.00060
Zn5 -0.00021 -0.00107 0.00001
Zn6 0.00060 -0.00058 0.00151
Zn7 0.00048 0.00049 -0.00008
Zn8 0.00235 0.00085 0.00045
Zn9 -0.00061 -0.00338 -0.00027
Zn10 0.00130 -0.00003 -0.00059
Zn11 -0.00066 0.00074 -0.00085
Zn12 -0.00097 0.00130 -0.00043
Zn13 0.00039 -0.00118 -0.00025
Zn14 0.00150 -0.00084 -0.00084
Zn15 0.02337 -0.00677 -0.03122
Zn16 -0.00122 0.00142 0.00010
Zn17 -0.00194 0.00222 -0.00039
Zn18 0.00255 -0.00238 0.00046
Ba1 -0.00008 0.00006 0.00007
Ba2 0.00148 0.00875 -0.01369
Ba3 0.00052 0.00086 0.00160
Ba4 -0.00077 0.00032 -0.00126
Ba5 -0.00190 -0.00003 -0.00152
Ba6 0.00025 -0.00040 -0.00013
Au1 0.00235 0.00055 -0.00107
Au2 0.01905 -0.02046 -0.02239
Au3 0.00117 -0.00063 -0.00096
Au4 0.01725 0.04588 0.12500
Au5 0.00072 -0.00028 0.00056
Au6 -0.00083 0.00054 0.00265
Au7 -0.00135 0.00209 -0.00010
Au8 -0.01232 0.01119 0.00091
Au9 0.00011 -0.00278 -0.00256
Au10 0.00042 0.00010 -0.00306
Au11 -0.00218 -0.00064 0.00115
Au12 0.00151 -0.00098 -0.00027
Au13 -0.00042 -0.00062 0.00216
Au14 0.00124 -0.00193 0.00004
Au15 -0.00019 0.00301 0.00222
Au16 -0.00010 -0.00365 0.00281
Au17 -0.00067 -0.00037 0.00130
Au18 0.00075 -0.00044 -0.00250
Au19 -0.00115 -0.00142 -0.00070
Au20 -0.00147 0.00217 0.00030
Au21 -0.00253 0.00120 0.00037
Au22 -0.03192 -0.01480 -0.03538
Au23 -0.00139 0.00023 -0.00011
Au24 0.00160 0.00107 -0.00129
Au25 -0.00081 0.00185 0.00186
Au26 -0.00140 -0.00301 -0.00136
Au27 -0.00142 -0.00169 0.00118
Au28 0.00165 0.00502 -0.00017
Au29 0.00077 0.00117 -0.00494
Au30 0.00034 -0.00122 -0.00061

Au5 moved by 0.01500 -0.00006 0.00001
Zn1 0.00586 0.01296 -0.01267
Zn2 0.00626 -0.01519 0.00381
Zn3 0.01021 -0.01111 0.01340
Zn4 -0.00229 -0.00066 -0.00080
Zn5 0.00045 -0.00008 -0.00419
Zn6 0.00257 -0.00303 0.00838
Zn7 0.00057 0.00048 -0.00002
Zn8 0.00240 0.00053 0.00037
Zn9 -0.00058 -0.00325 -0.00029
Zn10 0.00128 -0.00006 -0.00066
Zn11 -0.00079 0.00066 -0.00096
Zn12 -0.00113 0.00132 -0.00031
Zn13 0.00087 -0.00131 -0.00035
Zn14 0.00150 -0.00081 -0.00078
Zn15 -0.00138 0.00051 0.00086
Zn16 -0.00076 0.00159 0.00039
Zn17 -0.00235 0.00214 -0.00038
Zn18 0.00238 -0.00199 0.00056
Ba1 -0.00027 -0.00006 -0.00025
Ba2 0.00046 0.00042 0.00184
Ba3 0.00049 0.00093 0.00163
Ba4 -0.00090 0.00031 -0.00130
Ba5 0.00440 -0.00178 -0.00246
Ba6 -0.00010 0.00002 0.00001
Au1 0.00255 0.00032 -0.00099
Au2 0.01431 0.02434 -0.00556
Au3 0.05624 0.00398 0.00371
Au4 0.00095 0.00036 -0.00088
Au5 -0.10021 -0.01146 -0.00378
Au6 -0.00051 0.00074 0.00268
Au7 -0.00079 0.00171 0.00008
Au8 0.00037 0.00328 -0.00311
Au9 0.00030 -0.00284 -0.00220
Au10 0.00035 0.00140 -0.00202
Au11 -0.00213 -0.00035 0.00133
Au12 0.00164 -0.00097 -0.00021
Au13 -0.00049 -0.00071 0.00196
Au14 0.00148 -0.00176 -0.00016
Au15 -0.00018 0.00285 0.00208
Au16 0.00005 -0.00357 0.00274
Au17 -0.00080 -0.00028 0.00130
Au18 0.00071 -0.00058 -0.00235
Au19 -0.00116 -0.00124 -0.00075
Au20 -0.00155 0.00215 0.00055
Au21 -0.00247 0.00110 0.00060
Au22 0.00259 -0.00106 -0.00147
Au23 -0.00132 0.00000 -0.00038
Au24 0.00157 0.00104 -0.00139
Au25 -0.00073 0.00171 0.00201
Au26 -0.00124 -0.00456 0.00005
Au27 -0.00248 -0.00098 0.00217
Au28 0.00151 0.00473 -0.00008
Au29 0.00113 -0.00201 -0.00206
Au30 0.00113 0.00014 0.00029

Au5 moved by -0.01500 0.00006 -0.00001
Zn1 -0.00835 -0.01217 0.01348
Zn2 -0.00411 0.01207 -0.00291
Zn3 -0.00907 0.01830 -0.01338
Zn4 -0.00244 -0.00087 -0.00028
Zn5 -0.00161 -0.00109 0.00444
Zn6 -0.00093 0.00141 -0.00625
Zn7 0.00056 0.00064 -0.00001
Zn8 0.00233 0.00100 0.00072
Zn9 -0.00069 -0.00327 -0.00028
Zn10 0.00130 -0.00016 -0.00067
Zn11 -0.00081 0.00087 -0.00081
Zn12 -0.00102 0.00130 -0.00045
Zn13 0.00068 -0.00149 -0.00029
Zn14 0.00150 -0.00074 -0.00079
Zn15 -0.00161 0.00107 0.00071
Zn16 -0.00078 0.00121 0.00025
Zn17 -0.00221 0.00215 -0.00063
Zn18 0.00219 -0.00230 0.00045
Ba1 0.00027 0.00006 0.00026
Ba2 0.00111 -0.00106 0.00060
Ba3 0.00042 0.00083 0.00160
Ba4 -0.00069 0.00041 -0.00109
Ba5 -0.00529 -0.00015 -0.00100
Ba6 0.00011 -0.00002 0.00000
Au1 0.00183 0.00087 -0.00096
Au2 -0.01789 -0.02349 0.00641
Au3 -0.05211 -0.00690 -0.00361
Au4 0.00048 0.00020 -0.00167
Au5 0.10176 0.01333 0.00435
Au6 -0.00096 0.00037 0.00208
Au7 -0.00188 0.00188 0.00014
Au8 -0.00035 0.00387 -0.00258
Au9 0.00010 -0.00280 -0.00202
Au10 0.00052 0.00004 -0.00191
Au11 -0.00225 -0.00084 0.00062
Au12 0.00160 -0.00098 -0.00028
Au13 -0.00038 -0.00074 0.00201
Au14 0.00119 -0.00183 -0.00007
Au15 -0.00024 0.00279 0.00214
Au16 -0.00008 -0.00356 0.00296
Au17 -0.00063 -0.00027 0.00126
Au18 0.00076 -0.00053 -0.00241
Au19 -0.00111 -0.00147 -0.00075
Au20 -0.00154 0.00215 0.00034
Au21 -0.00245 0.00132 0.00051
Au22 0.00231 -0.00134 0.00037
Au23 -0.00139 -0.00005 -0.00044
Au24 0.00160 0.00098 -0.00134
Au25 -0.00085 0.00185 0.00203
Au26 -0.00203 -0.00508 0.00011
Au27 -0.00067 -0.00103 0.00059
Au28 0.00176 0.00492 -0.00010
Au29 0.00045 -0.00155 -0.00197
Au30 0.00158 -0.00009 0.00052

Au5 moved by 0.00060 0.01499 -0.00001
Zn1 0.01220 0.01835 -0.01518
Zn2 -0.01727 0.02149 -0.00482
Zn3 -0.01366 0.02078 -0.01483
Zn4 -0.00232 -0.00090 -0.00086
Zn5 0.00282 -0.00079 -0.00318
Zn6 -0.00218 -0.00054 -0.00242
Zn7 0.00049 0.00046 0.00005
Zn8 0.00244 0.00064 0.00064
Zn9 -0.00059 -0.00328 -0.00031
Zn10 0.00129 -0.00002 -0.00062
Zn11 -0.00068 0.00068 -0.00087
Zn12 -0.00109 0.00135 -0.00033
Zn13 0.00086 -0.00128 -0.00038
Zn14 0.00148 -0.00085 -0.00087
Zn15 -0.00157 0.00055 0.00081
Zn16 -0.00095 0.00146 0.00041
Zn17 -0.00243 0.00220 -0.00043
Zn18 0.00247 -0.00199 0.00068
Ba1 -0.00002 0.00017 -0.00063
Ba2 0.00074 0.01105 0.00983
Ba3 0.00051 0.00103 0.00161
Ba4 -0.00076 0.00017 -0.00093
Ba5 0.00020 -0.00062 -0.00056
Ba6 -0.00002 -0.00013 -0.00030
Au1 0.00211 0.00082 -0.00105
Au2 0.02484 0.02760 -0.00787
Au3 0.00994 -0.00452 0.00607
Au4 0.00095 0.00597 0.00032
Au5 -0.01555 -0.10208 0.03684
Au6 -0.00055 0.00065 0.00353
Au7 -0.00141 0.00214 0.00088
Au8 0.00024 0.00580 -0.00556
Au9 0.00008 -0.00271 -0.00285
Au10 0.00045 0.00177 -0.00040
Au11 -0.00212 -0.00063 0.00099
Au12 0.00168 -0.00104 -0.00026
Au13 -0.00050 -0.00061 0.00213
Au14 0.00131 -0.00164 -0.00029
Au15 -0.00016 0.00286 0.00214
Au16 -0.00006 -0.00364 0.00287
Au17 -0.00073 -0.00027 0.00135
Au18 0.00076 -0.00053 -0.00225
Au19 -0.00102 -0.00133 -0.00062
Au20 -0.00151 0.00211 0.00033
Au21 -0.00256 0.00105 0.00052
Au22 0.00237 -0.00149 0.00022
Au23 -0.00131 0.00000 -0.00024
Au24 0.00151 0.00113 -0.00134
Au25 -0.00087 0.00164 0.00199
Au26 -0.00140 -0.00464 0.00069
Au27 -0.00200 -0.00128 -0.00285
Au28 0.00162 0.00473 -0.00020
Au29 0.00068 -0.00173 -0.00184
Au30 0.00128 -0.00020 0.00021

Au5 moved by -0.00060 -0.01499 0.00001
Zn1 -0.01400 -0.01732 0.01560
Zn2 0.02056 -0.02590 0.00626
Zn3 0.01413 -0.01356 0.01461
Zn4 -0.00241 -0.00063 -0.00024
Zn5 -0.00397 -0.00029 0.00324
Zn6 0.00380 -0.00094 0.00422
Zn7 0.00064 0.00066 -0.00008
Zn8 0.00229 0.00090 0.00045
Zn9 -0.00068 -0.00324 -0.00025
Zn10 0.00129 -0.00020 -0.00071
Zn11 -0.00092 0.00084 -0.00090
Zn12 -0.00106 0.00127 -0.00042
Zn13 0.00068 -0.00153 -0.00027
Zn14 0.00151 -0.00070 -0.00071
Zn15 -0.00142 0.00101 0.00076
Zn16 -0.00060 0.00134 0.00023
Zn17 -0.00214 0.00208 -0.00059
Zn18 0.00210 -0.00230 0.00033
Ba1 0.00003 -0.00017 0.00065
Ba2 0.00084 -0.01134 -0.00707
Ba3 0.00039 0.00073 0.00162
Ba4 -0.00083 0.00054 -0.00147
Ba5 -0.00112 -0.00115 -0.00272
Ba6 0.00003 0.00013 0.00029
Au1 0.00227 0.00037 -0.00088
Au2 -0.02972 -0.02742 0.00914
Au3 -0.00673 0.00000 -0.00688
Au4 0.00050 -0.00536 -0.00297
Au5 0.01828 0.10643 -0.03550
Au6 -0.00093 0.00046 0.00124
Au7 -0.00126 0.00145 -0.00064
Au8 -0.00024 0.00133 -0.00015
Au9 0.00033 -0.00292 -0.00134
Au10 0.00041 -0.00035 -0.00356
Au11 -0.00225 -0.00056 0.00095
Au12 0.00157 -0.00091 -0.00023
Au13 -0.00036 -0.00083 0.00184
Au14 0.00135 -0.00195 0.00006
Au15 -0.00025 0.00278 0.00207
Au16 0.00004 -0.00350 0.00284
Au17 -0.00069 -0.00028 0.00121
Au18 0.00072 -0.00059 -0.00251
Au19 -0.00125 -0.00138 -0.00087
Au20 -0.00158 0.00219 0.00056
Au21 -0.00235 0.00136 0.00058
Au22 0.00252 -0.00091 -0.00133
Au23 -0.00140 -0.00006 -0.00057
Au24 0.00167 0.00089 -0.00140
Au25 -0.00071 0.00191 0.00205
Au26 -0.00188 -0.00503 -0.00051
Au27 -0.00118 -0.00072 0.00553
Au28 0.00166 0.00493 0.00003
Au29 0.00090 -0.00183 -0.00218
Au30 0.00142 0.00026 0.00059

Au5 moved by 0.00012 -0.00001 0.01500
Zn1 -0.01289 -0.01363 0.00970
Zn2 0.00684 -0.01376 0.00246
Zn3 0.01455 -0.01176 0.00997
Zn4 -0.00238 -0.00105 -0.00047
Zn5 -0.00228 0.00071 0.00614
Zn6 0.00550 -0.00149 0.01402
Zn7 0.00055 0.00052 0.00002
Zn8 0.00257 0.00090 0.00092
Zn9 -0.00064 -0.00329 -0.00021
Zn10 0.00126 -0.00009 -0.00061
Zn11 -0.00082 0.00077 -0.00085
Zn12 -0.00119 0.00131 -0.00040
Zn13 0.00093 -0.00155 -0.00016
Zn14 0.00144 -0.00087 -0.00078
Zn15 -0.00157 0.00148 0.00054
Zn16 -0.00081 0.00119 0.00032
Zn17 -0.00241 0.00203 -0.00049
Zn18 0.00233 -0.00236 0.00053
Ba1 -0.00006 0.00010 -0.00056
Ba2 0.00084 0.00776 0.00527
Ba3 0.00042 0.00082 0.00180
Ba4 -0.00074 0.00025 -0.00125
Ba5 -0.00143 0.00013 -0.00009
Ba6 -0.00009 0.00012 -0.00031
Au1 0.00223 0.00046 -0.00070
Au2 -0.01252 -0.01439 0.00021
Au3 0.00684 0.00355 -0.00722
Au4 0.00068 0.00082 -0.00109
Au5 -0.00366 0.03710 -0.04880
Au6 -0.00050 0.00021 0.00304
Au7 -0.00148 0.00091 0.00179
Au8 0.00061 0.00595 -0.00272
Au9 0.00030 -0.00321 0.00062
Au10 -0.00025 0.00072 -0.00069
Au11 -0.00242 -0.00034 0.00147
Au12 0.00174 -0.00099 -0.00030
Au13 -0.00045 -0.00079 0.00217
Au14 0.00133 -0.00184 -0.00003
Au15 -0.00024 0.00275 0.00212
Au16 -0.00005 -0.00351 0.00279
Au17 -0.00069 -0.00037 0.00123
Au18 0.00079 -0.00064 -0.00235
Au19 -0.00113 -0.00122 -0.00068
Au20 -0.00151 0.00211 0.00045
Au21 -0.00236 0.00112 0.00058
Au22 0.00243 0.00018 -0.00055
Au23 -0.00125 -0.00036 -0.00012
Au24 0.00167 0.00115 -0.00142
Au25 -0.00084 0.00172 0.00168
Au26 -0.00181 -0.00565 0.00022
Au27 -0.00131 0.00269 0.00446
Au28 0.00164 0.00497 -0.00021
Au29 0.00078 -0.00148 -0.00156
Au30 0.00150 0.00013 0.00009

Au5 moved by -0.00012 0.00001 -0.01500
Zn1 0.01084 0.01451 -0.00865
Zn2 -0.00464 0.01097 -0.00179
Zn3 -0.01386 0.01895 -0.00965
Zn4 -0.00235 -0.00048 -0.00062
Zn5 0.00088 -0.00187 -0.00568
Zn6 -0.00333 -0.00019 -0.01124
Zn7 0.00058 0.00059 -0.00004
Zn8 0.00216 0.00063 0.00017
Zn9 -0.00063 -0.00324 -0.00036
Zn10 0.00132 -0.00012 -0.00073
Zn11 -0.00078 0.00075 -0.00093
Zn12 -0.00096 0.00131 -0.00034
Zn13 0.00062 -0.00126 -0.00049
Zn14 0.00155 -0.00069 -0.00079
Zn15 -0.00142 0.00009 0.00103
Zn16 -0.00072 0.00163 0.00032
Zn17 -0.00215 0.00226 -0.00053
Zn18 0.00223 -0.00192 0.00049
Ba1 0.00006 -0.00010 0.00057
Ba2 0.00075 -0.00819 -0.00277
Ba3 0.00049 0.00094 0.00143
Ba4 -0.00086 0.00046 -0.00114
Ba5 0.00056 -0.00197 -0.00324
Ba6 0.00009 -0.00011 0.00030
Au1 0.00215 0.00073 -0.00123
Au2 0.00923 0.01622 0.00011
Au3 -0.00377 -0.00781 0.00615
Au4 0.00076 -0.00024 -0.00146
Au5 0.00564 -0.03547 0.04978
Au6 -0.00096 0.00088 0.00176
Au7 -0.00119 0.00268 -0.00150
Au8 -0.00058 0.00116 -0.00299
Au9 0.00010 -0.00247 -0.00478
Au10 0.00112 0.00073 -0.00325
Au11 -0.00195 -0.00085 0.00048
Au12 0.00150 -0.00096 -0.00019
Au13 -0.00042 -0.00065 0.00180
Au14 0.00134 -0.00175 -0.00020
Au15 -0.00016 0.00289 0.00210
Au16 0.00002 -0.00362 0.00291
Au17 -0.00074 -0.00018 0.00132
Au18 0.00069 -0.00047 -0.00240
Au19 -0.00113 -0.00148 -0.00081
Au20 -0.00158 0.00219 0.00044
Au21 -0.00255 0.00130 0.00052
Au22 0.00247 -0.00257 -0.00057
Au23 -0.00145 0.00030 -0.00070
Au24 0.00151 0.00088 -0.00132
Au25 -0.00074 0.00183 0.00235
Au26 -0.00146 -0.00398 -0.00011
Au27 -0.00187 -0.00480 -0.00184
Au28 0.00163 0.00470 0.00004
Au29 0.00080 -0.00208 -0.00247
Au30 0.00120 -0.00007 0.00072

Au6 moved by 0.01500 -0.00006 0.00001
Zn1 -0.00129 0.00020 0.00070
Zn2 0.00122 -0.00163 -0.00010
Zn3 0.00066 0.00337 0.00022
Zn4 0.00196 -0.00957 -0.00362
Zn5 0.00788 -0.01699 -0.01177
Zn6 0.00881 0.01311 0.01174
Zn7 0.00075 0.00040 0.00021
Zn8 0.00227 0.00182 0.00270
Zn9 -0.00062 -0.00329 -0.00031
Zn10 0.00132 -0.00022 -0.00055
Zn11 -0.00065 0.00045 -0.00103
Zn12 -0.00111 0.00120 -0.00004
Zn13 0.00082 -0.00137 -0.00035
Zn14 0.00144 -0.00077 -0.00085
Zn15 -0.00142 0.00080 0.00096
Zn16 -0.00071 0.00142 0.00036
Zn17 -0.00234 0.00214 -0.00052
Zn18 0.00231 -0.00219 0.00047
Ba1 0.00021 0.00007 -0.00060
Ba2 0.01142 -0.00154 0.00207
Ba3 0.00042 0.00093 0.00173
Ba4 -0.00097 0.00045 -0.00135
Ba5 -0.00045 -0.00098 -0.00144
Ba6 -0.00005 -0.00002 -0.00006
Au1 0.01466 0.01725 0.00806
Au2 -0.00139 0.00102 0.00116
Au3 -0.00018 -0.00195 -0.00114
Au4 0.00040 0.00032 -0.00119
Au5 0.00135 0.00153 0.00097
Au6 -0.08192 -0.00258 0.00039
Au7 0.03533 -0.00024 0.00163
Au8 0.00099 0.00347 -0.00290
Au9 0.00072 -0.00293 -0.00212
Au10 0.00039 0.00074 -0.00219
Au11 -0.00129 -0.00115 -0.00509
Au12 0.00165 -0.00072 -0.00051
Au13 0.00014 -0.00065 0.00182
Au14 -0.00005 -0.00136 -0.00045
Au15 -0.00014 0.00297 0.00154
Au16 -0.00003 -0.00354 0.00299
Au17 -0.00078 -0.00016 0.00126
Au18 0.00093 -0.00042 -0.00237
Au19 -0.00115 -0.00133 -0.00070
Au20 -0.00157 0.00205 0.00046
Au21 -0.00254 0.00115 0.00060
Au22 0.00246 -0.00113 -0.00060
Au23 -0.00132 -0.00014 -0.00041
Au24 0.00147 0.00096 -0.00136
Au25 -0.00074 0.00181 0.00205
Au26 -0.00160 -0.00484 0.00015
Au27 -0.00151 -0.00094 0.00127
Au28 0.00169 0.00488 -0.00014
Au29 0.00067 -0.00186 -0.00208
Au30 0.00149 -0.00001 0.00037

Au6 moved by -0.01500 0.00006 -0.00001
Zn1 -0.00129 0.00001 0.00064
Zn2 0.00094 -0.00100 0.00084
Zn3 0.00060 0.00315 0.00034
Zn4 -0.00670 0.00844 0.00271
Zn5 -0.00889 0.01518 0.01132
Zn6 -0.00734 -0.01528 -0.01045
Zn7 0.00038 0.00071 -0.00023
Zn8 0.00245 -0.00027 -0.00152
Zn9 -0.00065 -0.00324 -0.00025
Zn10 0.00127 0.00000 -0.00078
Zn11 -0.00095 0.00107 -0.00075
Zn12 -0.00105 0.00142 -0.00071
Zn13 0.00073 -0.00144 -0.00030
Zn14 0.00156 -0.00079 -0.00072
Zn15 -0.00157 0.00075 0.00062
Zn16 -0.00083 0.00139 0.00029
Zn17 -0.00222 0.00215 -0.00049
Zn18 0.00226 -0.00210 0.00055
Ba1 -0.00021 -0.00012 0.00064
Ba2 -0.00986 0.00109 -0.00005
Ba3 0.00049 0.00083 0.00150
Ba4 -0.00062 0.00027 -0.00102
Ba5 -0.00046 -0.00077 -0.00179
Ba6 0.00005 0.00003 0.00006
Au1 -0.00998 -0.01521 -0.00954
Au2 -0.00185 0.00092 -0.00068
Au3 0.00326 -0.00235 0.00030
Au4 0.00103 0.00023 -0.00138
Au5 0.00090 0.00116 0.00051
Au6 0.08020 0.00457 0.00375
Au7 -0.03803 0.00281 -0.00048
Au8 -0.00096 0.00367 -0.00279
Au9 -0.00030 -0.00271 -0.00209
Au10 0.00047 0.00068 -0.00176
Au11 -0.00305 0.00002 0.00722
Au12 0.00160 -0.00123 0.00003
Au13 -0.00100 -0.00080 0.00215
Au14 0.00272 -0.00221 0.00025
Au15 -0.00027 0.00268 0.00267
Au16 0.00001 -0.00359 0.00271
Au17 -0.00065 -0.00040 0.00129
Au18 0.00054 -0.00070 -0.00240
Au19 -0.00111 -0.00137 -0.00079
Au20 -0.00151 0.00225 0.00043
Au21 -0.00237 0.00126 0.00050
Au22 0.00245 -0.00129 -0.00050
Au23 -0.00139 0.00009 -0.00040
Au24 0.00170 0.00106 -0.00137
Au25 -0.00084 0.00174 0.00198
Au26 -0.00167 -0.00482 0.00002
Au27 -0.00166 -0.00109 0.00146
Au28 0.00159 0.00477 -0.00003
Au29 0.00091 -0.00170 -0.00196
Au30 0.00121 0.00005 0.00045

Au6 moved by 0.00060 0.01499 -0.00001
Zn1 -0.00131 -0.00006 0.00070
Zn2 0.00097 -0.00151 -0.00010
Zn3 0.00061 0.00318 0.00026
Zn4 -0.01714 0.01611 0.00603
Zn5 -0.01571 0.01919 0.01304
Zn6 0.01570 0.01969 0.01376
Zn7 0.00058 0.00057 -0.00002
Zn8 0.00408 0.00057 0.00293
Zn9 -0.00063 -0.00337 -0.00030
Zn10 0.00132 -0.00020 -0.00065
Zn11 -0.00078 0.00061 -0.00095
Zn12 -0.00111 0.00123 -0.00045
Zn13 0.00074 -0.00132 -0.00033
Zn14 0.00149 -0.00074 -0.00076
Zn15 -0.00143 0.00077 0.00075
Zn16 -0.00071 0.00142 0.00047
Zn17 -0.00224 0.00219 -0.00060
Zn18 0.00225 -0.00213 0.00053
Ba1 0.00030 0.00913 -0.00640
Ba2 0.00099 0.00026 -0.00164
Ba3 0.00040 0.00090 0.00152
Ba4 -0.00084 0.00041 -0.00091
Ba5 -0.00054 -0.00075 -0.00131
Ba6 -0.00007 -0.00004 -0.00006
Au1 0.02356 0.02126 0.01146
Au2 -0.00138 0.00078 -0.00087
Au3 0.00110 -0.00263 0.00663
Au4 0.00060 0.00018 -0.00126
Au5 0.00132 0.00144 0.00042
Au6 -0.00812 -0.08779 -0.03633
Au7 0.00009 -0.00110 -0.00566
Au8 -0.00011 0.00372 -0.00312
Au9 0.00070 -0.00023 -0.00036
Au10 0.00004 0.00452 -0.00467
Au11 -0.00456 -0.00223 0.00597
Au12 0.00169 -0.00105 -0.00037
Au13 -0.00031 -0.00067 0.00193
Au14 0.00103 -0.00237 -0.00223
Au15 0.00004 0.00308 0.00169
Au16 0.00011 -0.00356 0.00285
Au17 -0.00075 -0.00021 0.00116
Au18 0.00089 -0.00016 -0.00224
Au19 -0.00115 -0.00131 -0.00083
Au20 -0.00159 0.00216 0.00050
Au21 -0.00240 0.00119 0.00061
Au22 0.00234 -0.00106 -0.00067
Au23 -0.00142 0.00003 -0.00046
Au24 0.00159 0.00097 -0.00139
Au25 -0.00076 0.00164 0.00192
Au26 -0.00161 -0.00495 0.00005
Au27 -0.00168 -0.00073 0.00138
Au28 0.00165 0.00480 -0.00006
Au29 0.00081 -0.00180 -0.00207
Au30 0.00136 -0.00001 0.00048

Au6 moved by -0.00060 -0.01499 0.00001
Zn1 -0.00127 0.00027 0.00063
Zn2 0.00118 -0.00112 0.00085
Zn3 0.00065 0.00335 0.00030
Zn4 0.01160 -0.01644 -0.00638
Zn5 0.01549 -0.02122 -0.01381
Zn6 -0.01505 -0.02229 -0.01290
Zn7 0.00055 0.00055 -0.00001
Zn8 0.00065 0.00093 -0.00184
Zn9 -0.00063 -0.00315 -0.00027
Zn10 0.00126 -0.00001 -0.00068
Zn11 -0.00082 0.00091 -0.00083
Zn12 -0.00105 0.00138 -0.00030
Zn13 0.00081 -0.00148 -0.00031
Zn14 0.00151 -0.00081 -0.00082
Zn15 -0.00157 0.00079 0.00082
Zn16 -0.00083 0.00138 0.00017
Zn17 -0.00233 0.00210 -0.00042
Zn18 0.00231 -0.00216 0.00049
Ba1 -0.00029 -0.00949 0.00673
Ba2 0.00061 -0.00097 0.00397
Ba3 0.00050 0.00087 0.00171
Ba4 -0.00075 0.00030 -0.00148
Ba5 -0.00037 -0.00102 -0.00193
Ba6 0.00007 0.00004 0.00006
Au1 -0.01794 -0.01881 -0.01248
Au2 -0.00184 0.00116 0.00134
Au3 0.00199 -0.00166 -0.00757
Au4 0.00083 0.00036 -0.00130
Au5 0.00094 0.00125 0.00107
Au6 0.00626 0.08877 0.04099
Au7 -0.00283 0.00486 0.00595
Au8 0.00014 0.00341 -0.00258
Au9 -0.00028 -0.00542 -0.00386
Au10 0.00080 -0.00313 0.00060
Au11 0.00021 0.00101 -0.00405
Au12 0.00155 -0.00090 -0.00012
Au13 -0.00055 -0.00078 0.00204
Au14 0.00164 -0.00121 0.00200
Au15 -0.00045 0.00256 0.00253
Au16 -0.00013 -0.00357 0.00285
Au17 -0.00068 -0.00035 0.00140
Au18 0.00059 -0.00096 -0.00250
Au19 -0.00111 -0.00138 -0.00066
Au20 -0.00149 0.00214 0.00038
Au21 -0.00252 0.00123 0.00049
Au22 0.00258 -0.00136 -0.00043
Au23 -0.00129 -0.00008 -0.00035
Au24 0.00159 0.00106 -0.00134
Au25 -0.00082 0.00192 0.00212
Au26 -0.00166 -0.00471 0.00012
Au27 -0.00150 -0.00128 0.00134
Au28 0.00163 0.00486 -0.00012
Au29 0.00077 -0.00176 -0.00196
Au30 0.00135 0.00006 0.00033

Au6 moved by 0.00012 -0.00001 0.01500
Zn1 -0.00142 0.00078 0.00050
Zn2 0.00112 -0.00168 0.00063
Zn3 0.00082 0.00389 0.00030
Zn4 -0.00894 0.01125 0.00236
Zn5 -0.01364 0.01467 0.00727
Zn6 0.01257 0.01347 0.00839
Zn7 0.00045 0.00052 0.00029
Zn8 0.00320 -0.00068 0.00247
Zn9 -0.00061 -0.00331 -0.00034
Zn10 0.00126 -0.00013 -0.00065
Zn11 -0.00062 0.00076 -0.00084
Zn12 -0.00118 0.00136 -0.00005
Zn13 0.00083 -0.00145 -0.00031
Zn14 0.00153 -0.00083 -0.00081
Zn15 -0.00160 0.00087 0.00080
Zn16 -0.00075 0.00153 0.00031
Zn17 -0.00234 0.00212 -0.00052
Zn18 0.00225 -0.00203 0.00041
Ba1 -0.00023 -0.00641 0.00269
Ba2 0.00295 -0.00370 0.00592
Ba3 0.00043 0.00084 0.00161
Ba4 -0.00106 0.00040 -0.00091
Ba5 -0.00034 -0.00063 -0.00172
Ba6 -0.00001 -0.00009 -0.00005
Au1 0.01424 0.01710 0.00398
Au2 -0.00175 0.00024 0.00062
Au3 0.00125 -0.00617 0.00518
Au4 0.00067 0.00033 -0.00155
Au5 0.00143 0.00246 0.00135
Au6 -0.00308 -0.03776 -0.04713
Au7 -0.00120 -0.00268 -0.00441
Au8 -0.00009 0.00245 -0.00218
Au9 -0.00013 -0.00519 -0.00181
Au10 0.00067 0.00190 -0.00179
Au11 -0.00684 -0.00148 0.01083
Au12 0.00177 -0.00104 0.00024
Au13 -0.00035 -0.00009 0.00258
Au14 0.00191 -0.00155 0.00010
Au15 -0.00055 0.00299 0.00235
Au16 0.00005 -0.00346 0.00269
Au17 -0.00079 -0.00024 0.00141
Au18 0.00076 -0.00041 -0.00066
Au19 -0.00110 -0.00122 -0.00073
Au20 -0.00152 0.00242 0.00071
Au21 -0.00246 0.00116 0.00047
Au22 0.00257 -0.00106 -0.00056
Au23 -0.00136 0.00004 -0.00042
Au24 0.00155 0.00091 -0.00131
Au25 -0.00079 0.00182 0.00215
Au26 -0.00168 -0.00487 0.00011
Au27 -0.00168 -0.00120 0.00176
Au28 0.00166 0.00489 -0.00013
Au29 0.00082 -0.00183 -0.00194
Au30 0.00132 0.00001 0.00030

Au6 moved by -0.00012 0.00001 -0.01500
Zn1 -0.00114 -0.00057 0.00084
Zn2 0.00104 -0.00098 0.00011
Zn3 0.00042 0.00263 0.00026
Zn4 0.00409 -0.01247 -0.00345
Zn5 0.01289 -0.01625 -0.00729
Zn6 -0.01136 -0.01552 -0.00671
Zn7 0.00067 0.00060 -0.00032
Zn8 0.00159 0.00219 -0.00127
Zn9 -0.00066 -0.00322 -0.00022
Zn10 0.00132 -0.00009 -0.00068
Zn11 -0.00098 0.00076 -0.00094
Zn12 -0.00098 0.00126 -0.00069
Zn13 0.00071 -0.00135 -0.00034
Zn14 0.00147 -0.00073 -0.00076
Zn15 -0.00140 0.00069 0.00077
Zn16 -0.00079 0.00127 0.00034
Zn17 -0.00222 0.00217 -0.00050
Zn18 0.00231 -0.00226 0.00061
Ba1 0.00023 0.00617 -0.00257
Ba2 -0.00143 0.00313 -0.00365
Ba3 0.00048 0.00092 0.00162
Ba4 -0.00055 0.00031 -0.00146
Ba5 -0.00057 -0.00115 -0.00153
Ba6 0.00001 0.00009 0.00005
Au1 -0.00957 -0.01551 -0.00592
Au2 -0.00149 0.00168 -0.00015
Au3 0.00185 0.00185 -0.00657
Au4 0.00076 0.00020 -0.00101
Au5 0.00082 0.00019 0.00008
Au6 0.00178 0.03942 0.05192
Au7 -0.00142 0.00620 0.00447
Au8 0.00012 0.00472 -0.00354
Au9 0.00052 -0.00046 -0.00240
Au10 0.00018 -0.00051 -0.00218
Au11 0.00210 0.00035 -0.00823
Au12 0.00147 -0.00092 -0.00072
Au13 -0.00052 -0.00136 0.00141
Au14 0.00077 -0.00202 -0.00029
Au15 0.00014 0.00267 0.00188
Au16 -0.00008 -0.00368 0.00301
Au17 -0.00063 -0.00031 0.00116
Au18 0.00073 -0.00067 -0.00405
Au19 -0.00116 -0.00148 -0.00077
Au20 -0.00156 0.00188 0.00018
Au21 -0.00245 0.00126 0.00063
Au22 0.00234 -0.00136 -0.00054
Au23 -0.00134 -0.00008 -0.00040
Au24 0.00162 0.00111 -0.00143
Au25 -0.00079 0.00174 0.00189
Au26 -0.00160 -0.00479 0.00005
Au27 -0.00150 -0.00080 0.00095
Au28 0.00161 0.00477 -0.00004
Au29 0.00075 -0.00173 -0.00209
Au30 0.00139 0.00004 0.00051

Au7 moved by 0.01500 -0.00006 0.00001
Zn1 -0.00112 0.00026 0.00061
Zn2 0.00130 -0.00093 0.00065
Zn3 0.00084 0.00324 0.00045
Zn4 -0.00194 0.00150 0.00074
Zn5 0.00987 0.00984 0.01959
Zn6 0.00693 -0.00808 -0.01202
Zn7 0.00066 0.00050 -0.00027
Zn8 0.00910 -0.00403 -0.01140
Zn9 -0.00065 -0.00334 -0.00020
Zn10 0.00126 0.00005 -0.00074
Zn11 -0.00074 0.00119 -0.00087
Zn12 -0.00097 0.00119 -0.00046
Zn13 0.00074 -0.00139 -0.00032
Zn14 0.00147 -0.00082 -0.00073
Zn15 -0.00161 0.00070 0.00089
Zn16 -0.00070 0.00138 0.00029
Zn17 -0.00228 0.00210 -0.00046
Zn18 0.00224 -0.00207 0.00054
Ba1 0.01141 -0.00124 0.00036
Ba2 0.00087 -0.00064 0.00108
Ba3 0.00043 0.00087 0.00162
Ba4 -0.00099 0.00039 -0.00125
Ba5 -0.00031 -0.00103 -0.00161
Ba6 0.00008 0.00006 0.00004
Au1 0.00237 -0.00373 -0.00118
Au2 -0.00115 0.00004 -0.00023
Au3 0.00200 -0.00203 0.00020
Au4 0.00084 0.00021 -0.00127
Au5 0.00168 0.00125 0.00060
Au6 0.03598 0.00106 0.00177
Au7 -0.08548 -0.00419 -0.01443
Au8 -0.00016 0.00381 -0.00297
Au9 -0.00204 -0.00295 -0.00241
Au10 0.00106 0.00031 -0.00216
Au11 0.01042 0.01148 0.01973
Au12 0.00161 -0.00110 -0.00038
Au13 -0.00013 -0.00067 0.00187
Au14 0.00188 -0.00191 -0.00024
Au15 -0.00093 0.00251 0.00260
Au16 -0.00002 -0.00365 0.00280
Au17 -0.00072 -0.00024 0.00138
Au18 -0.00065 -0.00080 -0.00178
Au19 -0.00098 -0.00137 -0.00075
Au20 -0.00148 0.00223 0.00057
Au21 -0.00241 0.00117 0.00039
Au22 0.00245 -0.00126 -0.00058
Au23 -0.00135 -0.00003 -0.00031
Au24 0.00153 0.00097 -0.00137
Au25 -0.00075 0.00179 0.00196
Au26 -0.00152 -0.00482 0.00005
Au27 -0.00170 -0.00100 0.00137
Au28 0.00163 0.00485 -0.00009
Au29 0.00081 -0.00170 -0.00202
Au30 0.00133 0.00004 0.00034

Au7 moved by -0.01500 0.00006 -0.00001
Zn1 -0.00146 -0.00005 0.00072
Zn2 0.00087 -0.00170 0.00009
Zn3 0.00043 0.00329 0.00011
Zn4 -0.00281 -0.00299 -0.00183
Zn5 -0.01118 -0.01144 -0.02042
Zn6 -0.00525 0.00623 0.01323
Zn7 0.00047 0.00062 0.00024
Zn8 -0.00448 0.00585 0.01306
Zn9 -0.00061 -0.00319 -0.00036
Zn10 0.00132 -0.00027 -0.00059
Zn11 -0.00086 0.00033 -0.00090
Zn12 -0.00119 0.00143 -0.00028
Zn13 0.00081 -0.00141 -0.00032
Zn14 0.00152 -0.00074 -0.00085
Zn15 -0.00138 0.00086 0.00068
Zn16 -0.00085 0.00142 0.00036
Zn17 -0.00229 0.00219 -0.00056
Zn18 0.00232 -0.00222 0.00048
Ba1 -0.01143 0.00084 -0.00011
Ba2 0.00072 -0.00004 0.00129
Ba3 0.00048 0.00089 0.00161
Ba4 -0.00061 0.00032 -0.00114
Ba5 -0.00060 -0.00073 -0.00161
Ba6 -0.00008 -0.00006 -0.00004
Au1 0.00205 0.00502 -0.00073
Au2 -0.00210 0.00190 0.00070
Au3 0.00110 -0.00228 -0.00111
Au4 0.00059 0.00034 -0.00129
Au5 0.00058 0.00145 0.00089
Au6 -0.03740 0.00108 0.00208
Au7 0.08272 0.00685 0.01532
Au8 0.00019 0.00333 -0.00274
Au9 0.00244 -0.00258 -0.00181
Au10 -0.00020 0.00112 -0.00181
Au11 -0.01454 -0.01217 -0.01692
Au12 0.00163 -0.00085 -0.00011
Au13 -0.00074 -0.00077 0.00212
Au14 0.00078 -0.00168 0.00000
Au15 0.00051 0.00317 0.00158
Au16 -0.00001 -0.00349 0.00290
Au17 -0.00070 -0.00031 0.00118
Au18 0.00213 -0.00030 -0.00295
Au19 -0.00128 -0.00133 -0.00074
Au20 -0.00160 0.00207 0.00032
Au21 -0.00251 0.00124 0.00070
Au22 0.00246 -0.00116 -0.00052
Au23 -0.00136 -0.00001 -0.00050
Au24 0.00164 0.00105 -0.00136
Au25 -0.00083 0.00177 0.00208
Au26 -0.00175 -0.00484 0.00012
Au27 -0.00148 -0.00102 0.00136
Au28 0.00165 0.00481 -0.00008
Au29 0.00077 -0.00185 -0.00202
Au30 0.00137 0.00001 0.00047

Au7 moved by 0.00060 0.01499 -0.00001
Zn1 -0.00135 0.00014 0.00055
Zn2 0.00127 -0.00093 0.00044
Zn3 0.00067 0.00327 0.00030
Zn4 -0.00144 0.00075 -0.00071
Zn5 0.01268 0.00522 0.01663
Zn6 -0.00903 0.00266 0.01188
Zn7 0.00048 0.00053 -0.00040
Zn8 -0.00577 0.00426 0.01344
Zn9 -0.00061 -0.00329 -0.00039
Zn10 0.00120 -0.00007 -0.00079
Zn11 -0.00069 0.00095 -0.00113
Zn12 -0.00109 0.00128 0.00006
Zn13 0.00075 -0.00140 -0.00044
Zn14 0.00154 -0.00078 -0.00082
Zn15 -0.00149 0.00075 0.00072
Zn16 -0.00072 0.00141 0.00033
Zn17 -0.00231 0.00215 -0.00046
Zn18 0.00223 -0.00215 0.00051
Ba1 0.00036 0.00561 -0.00414
Ba2 0.00081 0.00410 -0.00403
Ba3 0.00051 0.00092 0.00187
Ba4 -0.00084 -0.00020 -0.00119
Ba5 -0.00043 -0.00091 -0.00162
Ba6 0.00004 0.00005 0.00001
Au1 0.00042 0.00672 -0.00217
Au2 -0.00182 0.00134 0.00003
Au3 0.00129 -0.00214 -0.00165
Au4 0.00089 0.00051 -0.00158
Au5 0.00107 0.00169 -0.00014
Au6 -0.00075 -0.00245 -0.00211
Au7 -0.01043 -0.04957 -0.04499
Au8 -0.00010 0.00348 -0.00267
Au9 -0.00038 0.01012 -0.00471
Au10 0.00050 0.00144 -0.00090
Au11 0.01215 0.00692 0.02130
Au12 0.00165 -0.00100 0.00003
Au13 -0.00030 -0.00022 0.00153
Au14 0.00125 -0.00032 -0.00053
Au15 0.00022 0.00286 0.00610
Au16 -0.00017 -0.00360 0.00267
Au17 -0.00065 -0.00032 0.00142
Au18 0.00111 -0.00114 -0.00211
Au19 -0.00109 -0.00120 -0.00078
Au20 -0.00144 0.00241 0.00063
Au21 -0.00260 0.00123 0.00048
Au22 0.00247 -0.00128 -0.00067
Au23 -0.00133 -0.00004 -0.00042
Au24 0.00160 0.00086 -0.00136
Au25 -0.00081 0.00175 0.00205
Au26 -0.00167 -0.00479 0.00006
Au27 -0.00161 -0.00091 0.00137
Au28 0.00163 0.00481 -0.00003
Au29 0.00078 -0.00165 -0.00201
Au30 0.00137 0.00014 0.00052

Au7 moved by -0.00060 -0.01499 0.00001
Zn1 -0.00123 0.00008 0.00078
Zn2 0.00089 -0.00171 0.00029
Zn3 0.00060 0.00326 0.00027
Zn4 -0.00328 -0.00225 -0.00039
Zn5 -0.01408 -0.00628 -0.01703
Zn6 0.01081 -0.00413 -0.01034
Zn7 0.00065 0.00058 0.00038
Zn8 0.01035 -0.00275 -0.01204
Zn9 -0.00065 -0.00324 -0.00018
Zn10 0.00138 -0.00015 -0.00055
Zn11 -0.00091 0.00058 -0.00064
Zn12 -0.00106 0.00135 -0.00081
Zn13 0.00079 -0.00140 -0.00021
Zn14 0.00146 -0.00078 -0.00075
Zn15 -0.00150 0.00081 0.00086
Zn16 -0.00083 0.00139 0.00032
Zn17 -0.00225 0.00214 -0.00056
Zn18 0.00234 -0.00214 0.00051
Ba1 -0.00040 -0.00574 0.00428
Ba2 0.00078 -0.00470 0.00617
Ba3 0.00040 0.00085 0.00137
Ba4 -0.00075 0.00091 -0.00122
Ba5 -0.00048 -0.00085 -0.00161
Ba6 -0.00004 -0.00005 -0.00001
Au1 0.00377 -0.00513 0.00026
Au2 -0.00143 0.00061 0.00042
Au3 0.00179 -0.00215 0.00074
Au4 0.00055 0.00004 -0.00098
Au5 0.00119 0.00100 0.00164
Au6 -0.00063 0.00340 0.00675
Au7 0.00774 0.05397 0.04552
Au8 0.00013 0.00364 -0.00303
Au9 0.00077 -0.01697 0.00022
Au10 0.00036 -0.00005 -0.00309
Au11 -0.01611 -0.00806 -0.01876
Au12 0.00159 -0.00095 -0.00052
Au13 -0.00058 -0.00123 0.00242
Au14 0.00142 -0.00325 0.00034
Au15 -0.00063 0.00279 -0.00193
Au16 0.00015 -0.00353 0.00303
Au17 -0.00078 -0.00023 0.00114
Au18 0.00038 0.00007 -0.00263
Au19 -0.00118 -0.00150 -0.00070
Au20 -0.00164 0.00188 0.00026
Au21 -0.00232 0.00119 0.00062
Au22 0.00245 -0.00114 -0.00043
Au23 -0.00138 -0.00001 -0.00039
Au24 0.00158 0.00116 -0.00137
Au25 -0.00077 0.00180 0.00199
Au26 -0.00161 -0.00487 0.00012
Au27 -0.00156 -0.00111 0.00135
Au28 0.00164 0.00485 -0.00014
Au29 0.00079 -0.00190 -0.00202
Au30 0.00134 -0.00010 0.00030

Au7 moved by 0.00012 -0.00001 0.01500
Zn1 -0.00105 -0.00002 0.00089
Zn2 0.00098 -0.00170 0.00020
Zn3 0.00041 0.00310 0.00030
Zn4 -0.00117 0.00087 -0.00045
Zn5 0.01877 0.01238 0.02887
Zn6 -0.01187 0.00783 0.01925
Zn7 0.00088 0.00061 0.00032
Zn8 -0.01525 0.01072 0.01827
Zn9 -0.00054 -0.00329 -0.00023
Zn10 0.00117 -0.00009 -0.00063
Zn11 -0.00107 0.00096 -0.00067
Zn12 -0.00086 0.00113 -0.00047
Zn13 0.00069 -0.00134 -0.00031
Zn14 0.00151 -0.00087 -0.00077
Zn15 -0.00147 0.00071 0.00076
Zn16 -0.00074 0.00136 0.00033
Zn17 -0.00225 0.00219 -0.00049
Zn18 0.00230 -0.00208 0.00046
Ba1 0.00087 -0.00307 0.00035
Ba2 0.00057 -0.00621 0.00889
Ba3 0.00046 0.00096 0.00156
Ba4 -0.00087 0.00078 -0.00085
Ba5 -0.00046 -0.00084 -0.00157
Ba6 0.00004 -0.00002 0.00002
Au1 0.00016 0.00508 -0.00224
Au2 -0.00156 0.00006 -0.00001
Au3 0.00213 -0.00146 0.00071
Au4 0.00084 0.00013 -0.00106
Au5 0.00111 0.00210 0.00236
Au6 0.00059 -0.00527 -0.00200
Au7 -0.01696 -0.04307 -0.09828
Au8 -0.00006 0.00384 -0.00299
Au9 0.00054 0.00869 -0.00224
Au10 0.00055 0.00045 -0.00166
Au11 0.02289 0.01763 0.02363
Au12 0.00114 -0.00112 -0.00023
Au13 -0.00006 0.00013 0.00354
Au14 0.00122 -0.00223 -0.00054
Au15 -0.00028 -0.00258 0.00504
Au16 -0.00009 -0.00368 0.00310
Au17 -0.00073 -0.00023 0.00113
Au18 0.00037 -0.00266 -0.00217
Au19 -0.00118 -0.00152 -0.00065
Au20 -0.00152 0.00209 0.00033
Au21 -0.00247 0.00103 0.00047
Au22 0.00242 -0.00121 -0.00064
Au23 -0.00138 -0.00012 -0.00033
Au24 0.00163 0.00117 -0.00136
Au25 -0.00080 0.00197 0.00200
Au26 -0.00171 -0.00487 0.00032
Au27 -0.00155 -0.00142 0.00135
Au28 0.00160 0.00488 -0.00001
Au29 0.00074 -0.00185 -0.00192
Au30 0.00138 -0.00003 0.00033

Au7 moved by -0.00012 0.00001 -0.01500
Zn1 -0.00152 0.00024 0.00045
Zn2 0.00118 -0.00093 0.00053
Zn3 0.00085 0.00343 0.00026
Zn4 -0.00357 -0.00241 -0.00065
Zn5 -0.02121 -0.01446 -0.03034
Zn6 0.01434 -0.01001 -0.01845
Zn7 0.00024 0.00050 -0.00034
Zn8 0.01904 -0.00836 -0.01604
Zn9 -0.00072 -0.00324 -0.00033
Zn10 0.00141 -0.00013 -0.00070
Zn11 -0.00053 0.00056 -0.00110
Zn12 -0.00128 0.00149 -0.00029
Zn13 0.00086 -0.00146 -0.00034
Zn14 0.00149 -0.00068 -0.00080
Zn15 -0.00152 0.00084 0.00082
Zn16 -0.00080 0.00144 0.00032
Zn17 -0.00231 0.00210 -0.00052
Zn18 0.00227 -0.00221 0.00055
Ba1 -0.00086 0.00300 -0.00035
Ba2 0.00104 0.00581 -0.00679
Ba3 0.00045 0.00080 0.00168
Ba4 -0.00072 -0.00006 -0.00153
Ba5 -0.00045 -0.00092 -0.00167
Ba6 -0.00004 0.00002 -0.00002
Au1 0.00423 -0.00391 0.00027
Au2 -0.00170 0.00189 0.00048
Au3 0.00095 -0.00285 -0.00166
Au4 0.00059 0.00042 -0.00149
Au5 0.00116 0.00058 -0.00093
Au6 -0.00205 0.00644 0.00690
Au7 0.01435 0.04646 0.09847
Au8 0.00009 0.00328 -0.00271
Au9 -0.00014 -0.01444 -0.00193
Au10 0.00032 0.00099 -0.00232
Au11 -0.02597 -0.01773 -0.02037
Au12 0.00209 -0.00083 -0.00027
Au13 -0.00081 -0.00159 0.00048
Au14 0.00145 -0.00136 0.00031
Au15 -0.00013 0.00803 -0.00057
Au16 0.00007 -0.00345 0.00260
Au17 -0.00070 -0.00032 0.00143
Au18 0.00111 0.00154 -0.00257
Au19 -0.00109 -0.00118 -0.00083
Au20 -0.00156 0.00220 0.00057
Au21 -0.00245 0.00138 0.00063
Au22 0.00250 -0.00121 -0.00045
Au23 -0.00133 0.00007 -0.00048
Au24 0.00154 0.00086 -0.00137
Au25 -0.00077 0.00158 0.00204
Au26 -0.00157 -0.00479 -0.00015
Au27 -0.00163 -0.00059 0.00137
Au28 0.00167 0.00477 -0.00016
Au29 0.00084 -0.00170 -0.00211
Au30 0.00133 0.00008 0.00048

Au8 moved by 0.01500 -0.00006 0.00001
Zn1 0.00870 0.01598 0.00938
Zn2 0.00742 -0.01571 -0.00799
Zn3 0.01104 -0.01751 -0.01062
Zn4 -0.00250 -0.00065 -0.00046
Zn5 -0.00027 -0.00054 -0.00009
Zn6 0.00069 -0.00073 0.00094
Zn7 0.00057 0.00060 0.00007
Zn8 0.00244 0.00088 0.00060
Zn9 -0.00058 -0.00320 -0.00038
Zn10 0.00125 -0.00007 -0.00064
Zn11 -0.00080 0.00072 -0.00087
Zn12 -0.00106 0.00131 -0.00041
Zn13 0.00091 -0.00143 -0.00015
Zn14 0.00148 -0.00080 -0.00079
Zn15 -0.00145 0.00148 0.00440
Zn16 -0.00078 0.00138 0.00013
Zn17 -0.00225 0.00226 -0.00070
Zn18 0.00235 -0.00221 0.00016
Ba1 0.00002 0.00003 0.00021
Ba2 0.01162 -0.00158 0.00370
Ba3 0.00032 0.00089 0.00159
Ba4 -0.00079 0.00038 -0.00115
Ba5 -0.00124 -0.00085 -0.00186
Ba6 -0.00022 -0.00001 -0.00007
Au1 0.00201 0.00046 -0.00122
Au2 0.00864 0.02373 0.01116
Au3 -0.00177 -0.00198 -0.00095
Au4 0.05835 -0.00805 0.00992
Au5 0.00150 0.00157 0.00133
Au6 0.00024 0.00039 0.00227
Au7 -0.00151 0.00168 0.00004
Au8 -0.10223 0.00899 -0.01359
Au9 0.00033 -0.00267 -0.00204
Au10 -0.00004 0.00090 -0.00207
Au11 -0.00224 -0.00058 0.00089
Au12 0.00160 -0.00091 -0.00032
Au13 -0.00038 -0.00075 0.00198
Au14 0.00132 -0.00195 -0.00020
Au15 -0.00015 0.00291 0.00218
Au16 0.00005 -0.00360 0.00286
Au17 -0.00068 -0.00024 0.00136
Au18 0.00072 -0.00044 -0.00231
Au19 -0.00106 -0.00140 -0.00078
Au20 -0.00162 0.00215 0.00045
Au21 -0.00241 0.00113 0.00042
Au22 0.00395 -0.00148 -0.00634
Au23 -0.00117 0.00004 -0.00024
Au24 0.00145 0.00099 -0.00126
Au25 -0.00060 0.00175 0.00187
Au26 -0.00133 -0.00494 0.00015
Au27 -0.00337 -0.00128 0.00157
Au28 0.00157 0.00474 -0.00008
Au29 0.00094 -0.00169 -0.00234
Au30 0.00106 -0.00011 0.00026

Au8 moved by -0.01500 0.00006 -0.00001
Zn1 -0.01156 -0.01654 -0.00851
Zn2 -0.00539 0.01373 0.00907
Zn3 -0.00968 0.02322 0.01075
Zn4 -0.00222 -0.00088 -0.00063
Zn5 -0.00085 -0.00056 0.00012
Zn6 0.00090 -0.00079 0.00083
Zn7 0.00055 0.00052 -0.00009
Zn8 0.00229 0.00064 0.00049
Zn9 -0.00068 -0.00333 -0.00018
Zn10 0.00133 -0.00015 -0.00069
Zn11 -0.00080 0.00081 -0.00091
Zn12 -0.00110 0.00132 -0.00034
Zn13 0.00064 -0.00138 -0.00050
Zn14 0.00151 -0.00075 -0.00078
Zn15 -0.00154 0.00009 -0.00288
Zn16 -0.00077 0.00143 0.00051
Zn17 -0.00232 0.00203 -0.00032
Zn18 0.00221 -0.00207 0.00086
Ba1 -0.00001 -0.00003 -0.00020
Ba2 -0.00998 0.00070 -0.00088
Ba3 0.00059 0.00087 0.00165
Ba4 -0.00081 0.00032 -0.00125
Ba5 0.00034 -0.00089 -0.00140
Ba6 0.00023 0.00000 0.00006
Au1 0.00236 0.00073 -0.00071
Au2 -0.01172 -0.02089 -0.01020
Au3 0.00487 -0.00215 -0.00002
Au4 -0.05877 0.00974 -0.01398
Au5 0.00077 0.00115 0.00017
Au6 -0.00172 0.00072 0.00248
Au7 -0.00116 0.00190 0.00019
Au8 0.10426 -0.00299 0.00936
Au9 0.00009 -0.00296 -0.00217
Au10 0.00091 0.00054 -0.00192
Au11 -0.00213 -0.00061 0.00105
Au12 0.00164 -0.00104 -0.00018
Au13 -0.00048 -0.00070 0.00199
Au14 0.00134 -0.00163 -0.00004
Au15 -0.00026 0.00273 0.00203
Au16 -0.00008 -0.00354 0.00285
Au17 -0.00074 -0.00032 0.00120
Au18 0.00076 -0.00067 -0.00244
Au19 -0.00120 -0.00130 -0.00071
Au20 -0.00146 0.00215 0.00044
Au21 -0.00250 0.00129 0.00068
Au22 0.00091 -0.00094 0.00509
Au23 -0.00153 -0.00010 -0.00057
Au24 0.00173 0.00103 -0.00147
Au25 -0.00098 0.00181 0.00216
Au26 -0.00193 -0.00471 0.00004
Au27 0.00019 -0.00076 0.00116
Au28 0.00170 0.00492 -0.00010
Au29 0.00065 -0.00187 -0.00169
Au30 0.00164 0.00016 0.00054

Au8 moved by 0.00060 0.01499 -0.00001
Zn1 0.01657 0.01598 0.01362
Zn2 -0.01543 0.02122 0.01112
Zn3 -0.02279 0.02798 0.01782
Zn4 -0.00211 -0.00069 -0.00058
Zn5 -0.00033 0.00035 0.00051
Zn6 0.00056 -0.00078 0.00138
Zn7 0.00060 0.00058 0.00006
Zn8 0.00218 0.00062 0.00059
Zn9 -0.00054 -0.00318 -0.00036
Zn10 0.00120 -0.00003 -0.00066
Zn11 -0.00078 0.00081 -0.00092
Zn12 -0.00112 0.00138 -0.00039
Zn13 0.00071 -0.00137 -0.00035
Zn14 0.00153 -0.00085 -0.00081
Zn15 -0.00087 0.00015 0.00201
Zn16 -0.00078 0.00157 0.00017
Zn17 -0.00217 0.00220 -0.00075
Zn18 0.00223 -0.00217 0.00021
Ba1 -0.00009 0.00002 0.00037
Ba2 0.00031 -0.00120 -0.00180
Ba3 0.00042 0.00092 0.00171
Ba4 -0.00083 0.00026 -0.00120
Ba5 -0.00044 0.00773 -0.00664
Ba6 0.00000 0.00002 0.00052
Au1 0.00197 0.00064 -0.00110
Au2 0.02610 0.03381 0.01697
Au3 0.00221 0.01486 -0.01330
Au4 -0.00548 -0.00742 -0.00838
Au5 0.00087 0.00359 0.00317
Au6 -0.00080 0.00071 0.00125
Au7 -0.00110 0.00170 0.00039
Au8 0.00089 -0.11144 -0.04191
Au9 0.00040 -0.00270 -0.00235
Au10 0.00011 0.00143 0.00247
Au11 -0.00211 -0.00060 0.00052
Au12 0.00165 -0.00099 -0.00044
Au13 -0.00049 -0.00059 0.00219
Au14 0.00125 -0.00183 -0.00023
Au15 -0.00010 0.00292 0.00215
Au16 -0.00004 -0.00364 0.00296
Au17 -0.00069 -0.00037 0.00137
Au18 0.00076 -0.00055 -0.00226
Au19 -0.00113 -0.00142 -0.00069
Au20 -0.00160 0.00215 0.00030
Au21 -0.00249 0.00112 0.00040
Au22 0.00170 -0.00235 0.00196
Au23 -0.00124 -0.00025 -0.00029
Au24 0.00171 0.00095 -0.00139
Au25 -0.00087 0.00204 0.00195
Au26 -0.00167 -0.00473 0.00091
Au27 -0.00159 -0.00145 -0.00083
Au28 0.00158 0.00461 -0.00004
Au29 0.00094 -0.00169 -0.00193
Au30 0.00125 -0.00003 0.00058

Au8 moved by -0.00060 -0.01499 0.00001
Zn1 -0.02016 -0.01665 -0.01312
Zn2 0.01659 -0.02269 -0.00969
Zn3 0.02534 -0.02281 -0.01839
Zn4 -0.00261 -0.00084 -0.00051
Zn5 -0.00078 -0.00146 -0.00044
Zn6 0.00102 -0.00074 0.00041
Zn7 0.00053 0.00054 -0.00009
Zn8 0.00255 0.00091 0.00049
Zn9 -0.00073 -0.00334 -0.00020
Zn10 0.00138 -0.00018 -0.00067
Zn11 -0.00082 0.00071 -0.00086
Zn12 -0.00103 0.00124 -0.00036
Zn13 0.00083 -0.00143 -0.00030
Zn14 0.00146 -0.00070 -0.00077
Zn15 -0.00210 0.00141 -0.00041
Zn16 -0.00076 0.00124 0.00048
Zn17 -0.00239 0.00208 -0.00026
Zn18 0.00233 -0.00212 0.00081
Ba1 0.00009 -0.00002 -0.00035
Ba2 0.00129 0.00049 0.00429
Ba3 0.00048 0.00085 0.00153
Ba4 -0.00076 0.00045 -0.00121
Ba5 -0.00045 -0.00919 0.00315
Ba6 0.00001 -0.00001 -0.00052
Au1 0.00240 0.00056 -0.00084
Au2 -0.02775 -0.03011 -0.01544
Au3 0.00082 -0.02072 0.01308
Au4 0.00706 0.00775 0.00582
Au5 0.00141 -0.00092 -0.00167
Au6 -0.00069 0.00041 0.00352
Au7 -0.00157 0.00189 -0.00016
Au8 -0.00183 0.11944 0.03577
Au9 0.00002 -0.00293 -0.00186
Au10 0.00075 -0.00001 -0.00637
Au11 -0.00227 -0.00060 0.00142
Au12 0.00159 -0.00096 -0.00005
Au13 -0.00038 -0.00086 0.00178
Au14 0.00141 -0.00176 0.00000
Au15 -0.00031 0.00272 0.00206
Au16 0.00002 -0.00349 0.00274
Au17 -0.00073 -0.00018 0.00119
Au18 0.00072 -0.00056 -0.00249
Au19 -0.00113 -0.00128 -0.00080
Au20 -0.00149 0.00215 0.00059
Au21 -0.00242 0.00129 0.00070
Au22 0.00318 -0.00006 -0.00302
Au23 -0.00146 0.00019 -0.00053
Au24 0.00147 0.00108 -0.00135
Au25 -0.00071 0.00152 0.00209
Au26 -0.00161 -0.00494 -0.00075
Au27 -0.00158 -0.00060 0.00356
Au28 0.00169 0.00505 -0.00014
Au29 0.00064 -0.00186 -0.00210
Au30 0.00146 0.00008 0.00023

Au8 moved by 0.00012 -0.00001 0.01500
Zn1 0.00709 0.01335 0.00670
Zn2 -0.00778 0.00893 0.00410
Zn3 -0.01139 0.02178 0.00668
Zn4 -0.00279 -0.00058 -0.00027
Zn5 -0.00046 -0.00034 0.00083
Zn6 0.00082 -0.00132 0.00132
Zn7 0.00056 0.00055 -0.00006
Zn8 0.00251 0.00108 0.00063
Zn9 -0.00071 -0.00336 -0.00019
Zn10 0.00138 -0.00012 -0.00069
Zn11 -0.00083 0.00075 -0.00088
Zn12 -0.00098 0.00126 -0.00037
Zn13 0.00112 -0.00124 -0.00019
Zn14 0.00170 -0.00080 -0.00076
Zn15 -0.00137 0.00022 0.00252
Zn16 -0.00120 0.00160 0.00041
Zn17 -0.00261 0.00217 -0.00045
Zn18 0.00261 -0.00169 0.00071
Ba1 0.00003 0.00020 -0.00020
Ba2 0.00445 -0.00266 0.00816
Ba3 0.00044 0.00092 0.00169
Ba4 -0.00079 0.00025 -0.00128
Ba5 -0.00066 -0.00584 0.00065
Ba6 -0.00023 -0.00028 -0.00062
Au1 0.00270 0.00054 -0.00096
Au2 0.01113 0.01638 0.00268
Au3 0.00139 -0.00103 -0.00035
Au4 0.01168 -0.00651 -0.00505
Au5 0.00086 -0.00134 0.00088
Au6 -0.00079 0.00028 0.00306
Au7 -0.00145 0.00198 -0.00003
Au8 -0.01246 -0.03462 -0.04105
Au9 0.00070 -0.00269 -0.00221
Au10 -0.00018 -0.00114 -0.00002
Au11 -0.00231 -0.00049 0.00138
Au12 0.00148 -0.00102 -0.00035
Au13 -0.00039 -0.00074 0.00182
Au14 0.00128 -0.00197 0.00013
Au15 -0.00025 0.00289 0.00225
Au16 -0.00001 -0.00346 0.00280
Au17 -0.00070 -0.00023 0.00133
Au18 0.00088 -0.00056 -0.00253
Au19 -0.00124 -0.00133 -0.00081
Au20 -0.00143 0.00231 0.00062
Au21 -0.00263 0.00121 0.00057
Au22 0.00090 -0.00342 0.00446
Au23 -0.00137 -0.00004 -0.00064
Au24 0.00153 0.00111 -0.00111
Au25 -0.00082 0.00187 0.00236
Au26 -0.00138 -0.00376 0.00329
Au27 -0.00182 -0.00267 0.00055
Au28 0.00164 0.00482 -0.00007
Au29 0.00079 -0.00118 -0.00236
Au30 0.00133 -0.00005 0.00092

Au8 moved by -0.00012 0.00001 -0.01500
Zn1 -0.01001 -0.01357 -0.00542
Zn2 0.00977 -0.01132 -0.00341
Zn3 0.01298 -0.01579 -0.00610
Zn4 -0.00194 -0.00095 -0.00081
Zn5 -0.00067 -0.00075 -0.00078
Zn6 0.00076 -0.00019 0.00049
Zn7 0.00057 0.00057 0.00004
Zn8 0.00222 0.00044 0.00045
Zn9 -0.00056 -0.00316 -0.00037
Zn10 0.00120 -0.00010 -0.00064
Zn11 -0.00077 0.00078 -0.00090
Zn12 -0.00117 0.00137 -0.00038
Zn13 0.00043 -0.00157 -0.00046
Zn14 0.00130 -0.00075 -0.00082
Zn15 -0.00165 0.00134 -0.00100
Zn16 -0.00033 0.00119 0.00024
Zn17 -0.00196 0.00212 -0.00057
Zn18 0.00194 -0.00260 0.00030
Ba1 -0.00003 -0.00018 0.00023
Ba2 -0.00277 0.00185 -0.00559
Ba3 0.00046 0.00084 0.00154
Ba4 -0.00080 0.00046 -0.00112
Ba5 -0.00022 0.00425 -0.00394
Ba6 0.00024 0.00028 0.00059
Au1 0.00168 0.00066 -0.00096
Au2 -0.01414 -0.01408 -0.00230
Au3 0.00169 -0.00324 -0.00060
Au4 -0.01040 0.00721 0.00275
Au5 0.00140 0.00405 0.00061
Au6 -0.00069 0.00082 0.00170
Au7 -0.00122 0.00161 0.00026
Au8 0.01234 0.04194 0.03561
Au9 -0.00029 -0.00294 -0.00198
Au10 0.00103 0.00253 -0.00393
Au11 -0.00206 -0.00071 0.00056
Au12 0.00177 -0.00093 -0.00013
Au13 -0.00048 -0.00070 0.00215
Au14 0.00138 -0.00162 -0.00037
Au15 -0.00016 0.00275 0.00196
Au16 -0.00002 -0.00368 0.00290
Au17 -0.00072 -0.00032 0.00123
Au18 0.00060 -0.00055 -0.00222
Au19 -0.00102 -0.00137 -0.00069
Au20 -0.00166 0.00199 0.00027
Au21 -0.00229 0.00121 0.00052
Au22 0.00418 0.00103 -0.00587
Au23 -0.00134 -0.00001 -0.00019
Au24 0.00165 0.00091 -0.00163
Au25 -0.00077 0.00168 0.00168
Au26 -0.00190 -0.00595 -0.00318
Au27 -0.00135 0.00061 0.00215
Au28 0.00163 0.00484 -0.00009
Au29 0.00079 -0.00240 -0.00167
Au30 0.00138 0.00010 -0.00013

Au9 moved by 0.01500 -0.00006 0.00001
Zn1 -0.00120 0.00013 0.00073
Zn2 0.00095 -0.00046 -0.00330
Zn3 0.00072 0.00296 0.00049
Zn4 0.00383 -0.01543 0.00850
Zn5 0.00865 -0.01819 0.00996
Zn6 0.01028 0.01451 -0.00797
Zn7 0.00058 0.00059 0.00007
Zn8 0.00250 0.00096 0.00083
Zn9 -0.00059 -0.00326 -0.00040
Zn10 0.00133 -0.00017 -0.00072
Zn11 -0.00087 0.00052 -0.00079
Zn12 -0.00105 0.00139 -0.00052
Zn13 0.00076 -0.00140 -0.00024
Zn14 0.00155 -0.00084 -0.00074
Zn15 -0.00142 0.00074 0.00054
Zn16 -0.00083 0.00139 0.00023
Zn17 -0.00231 0.00219 -0.00061
Zn18 0.00236 -0.00222 0.00054
Ba1 0.01344 -0.00112 -0.00130
Ba2 0.00028 -0.00053 0.00142
Ba3 0.00042 0.00088 0.00159
Ba4 -0.00078 0.00041 -0.00125
Ba5 -0.00063 -0.00078 -0.00163
Ba6 -0.00005 -0.00005 -0.00003
Au1 0.01018 0.01884 -0.01089
Au2 -0.00032 0.00090 0.00578
Au3 -0.00010 -0.00224 -0.00052
Au4 0.00080 0.00029 -0.00119
Au5 0.00123 0.00121 0.00085
Au6 -0.00023 0.00101 0.00206
Au7 -0.00357 0.00119 0.00039
Au8 0.00014 0.00376 -0.00236
Au9 -0.09788 0.00599 0.00746
Au10 0.05471 -0.00875 -0.01298
Au11 -0.00244 -0.00084 0.00053
Au12 0.00162 -0.00093 -0.00014
Au13 -0.00063 -0.00090 0.00194
Au14 0.00062 -0.00134 -0.00018
Au15 0.00047 0.00276 0.00223
Au16 0.00004 -0.00347 0.00280
Au17 -0.00066 -0.00023 0.00126
Au18 0.00081 -0.00032 -0.00272
Au19 -0.00110 -0.00131 -0.00079
Au20 -0.00148 0.00210 0.00050
Au21 -0.00247 0.00120 0.00067
Au22 0.00244 -0.00115 -0.00021
Au23 -0.00138 0.00002 -0.00041
Au24 0.00162 0.00099 -0.00134
Au25 -0.00079 0.00181 0.00205
Au26 -0.00145 -0.00482 0.00023
Au27 -0.00168 -0.00116 0.00135
Au28 0.00170 0.00487 -0.00008
Au29 0.00082 -0.00172 -0.00209
Au30 0.00109 0.00001 0.00042

Au9 moved by -0.01500 0.00006 -0.00001
Zn1 -0.00137 0.00008 0.00060
Zn2 0.00121 -0.00218 0.00399
Zn3 0.00055 0.00357 0.00008
Zn4 -0.00843 0.01328 -0.00923
Zn5 -0.00985 0.01780 -0.01036
Zn6 -0.00841 -0.01531 0.00930
Zn7 0.00055 0.00053 -0.00008
Zn8 0.00223 0.00056 0.00026
Zn9 -0.00067 -0.00327 -0.00016
Zn10 0.00125 -0.00004 -0.00061
Zn11 -0.00073 0.00101 -0.00098
Zn12 -0.00110 0.00123 -0.00022
Zn13 0.00078 -0.00141 -0.00041
Zn14 0.00144 -0.00072 -0.00083
Zn15 -0.00158 0.00082 0.00103
Zn16 -0.00071 0.00141 0.00042
Zn17 -0.00226 0.00210 -0.00041
Zn18 0.00220 -0.00207 0.00048
Ba1 -0.01346 0.00136 0.00177
Ba2 0.00131 -0.00021 0.00095
Ba3 0.00049 0.00089 0.00165
Ba4 -0.00081 0.00030 -0.00114
Ba5 -0.00028 -0.00098 -0.00161
Ba6 0.00005 0.00005 0.00004
Au1 -0.00588 -0.01838 0.00939
Au2 -0.00287 0.00106 -0.00542
Au3 0.00319 -0.00204 -0.00037
Au4 0.00063 0.00026 -0.00138
Au5 0.00103 0.00148 0.00064
Au6 -0.00125 0.00009 0.00270
Au7 0.00092 0.00228 -0.00023
Au8 -0.00011 0.00338 -0.00335
Au9 0.09644 -0.01063 -0.01040
Au10 -0.05228 0.00905 0.00767
Au11 -0.00192 -0.00036 0.00140
Au12 0.00162 -0.00102 -0.00035
Au13 -0.00024 -0.00055 0.00204
Au14 0.00204 -0.00225 -0.00008
Au15 -0.00089 0.00288 0.00198
Au16 -0.00007 -0.00367 0.00290
Au17 -0.00077 -0.00032 0.00130
Au18 0.00067 -0.00081 -0.00203
Au19 -0.00116 -0.00139 -0.00071
Au20 -0.00160 0.00220 0.00038
Au21 -0.00244 0.00121 0.00043
Au22 0.00248 -0.00126 -0.00089
Au23 -0.00132 -0.00007 -0.00041
Au24 0.00155 0.00103 -0.00139
Au25 -0.00079 0.00174 0.00199
Au26 -0.00182 -0.00484 -0.00006
Au27 -0.00150 -0.00085 0.00138
Au28 0.00158 0.00479 -0.00010
Au29 0.00076 -0.00184 -0.00195
Au30 0.00162 0.00004 0.00039

Au9 moved by 0.00060 0.01499 -0.00001
Zn1 -0.00140 0.00027 0.00087
Zn2 0.00196 -0.00170 -0.00100
Zn3 0.00078 0.00335 0.00040
Zn4 -0.01670 0.01931 -0.01068
Zn5 -0.02361 0.02254 -0.01825
Zn6 0.01913 0.01460 -0.01236
Zn7 0.00096 0.00058 0.00014
Zn8 0.00255 0.00170 0.00029
Zn9 -0.00056 -0.00320 -0.00046
Zn10 0.00129 -0.00004 -0.00069
Zn11 -0.00121 0.00067 -0.00088
Zn12 -0.00130 0.00131 -0.00043
Zn13 0.00077 -0.00134 -0.00020
Zn14 0.00151 -0.00077 -0.00083
Zn15 -0.00161 0.00078 0.00076
Zn16 -0.00079 0.00130 0.00037
Zn17 -0.00225 0.00217 -0.00062
Zn18 0.00234 -0.00229 0.00051
Ba1 -0.00040 -0.00071 0.00413
Ba2 0.00096 0.00856 0.00582
Ba3 0.00039 0.00076 0.00157
Ba4 -0.00090 0.00070 -0.00138
Ba5 -0.00049 -0.00105 -0.00213
Ba6 -0.00004 -0.00002 0.00001
Au1 0.02401 0.02570 -0.01610
Au2 -0.00237 -0.00003 -0.00226
Au3 0.00162 -0.00289 0.00131
Au4 0.00077 0.00026 -0.00131
Au5 0.00112 0.00145 0.00037
Au6 -0.00082 0.00318 -0.00001
Au7 -0.00154 0.01595 0.01197
Au8 0.00016 0.00368 -0.00271
Au9 0.00447 -0.10485 0.03666
Au10 -0.00608 -0.00548 0.00498
Au11 -0.00231 -0.00079 0.00115
Au12 0.00173 -0.00091 0.00005
Au13 -0.00056 -0.00085 0.00131
Au14 0.00098 -0.00173 -0.00538
Au15 -0.00024 0.00300 0.00318
Au16 0.00008 -0.00347 0.00292
Au17 -0.00067 -0.00020 0.00109
Au18 0.00089 -0.00030 -0.00223
Au19 -0.00110 -0.00131 -0.00082
Au20 -0.00160 0.00228 0.00050
Au21 -0.00240 0.00116 0.00062
Au22 0.00253 -0.00131 -0.00045
Au23 -0.00148 -0.00001 -0.00039
Au24 0.00153 0.00094 -0.00128
Au25 -0.00072 0.00181 0.00204
Au26 -0.00168 -0.00468 0.00012
Au27 -0.00158 -0.00096 0.00128
Au28 0.00167 0.00472 -0.00004
Au29 0.00089 -0.00178 -0.00212
Au30 0.00133 -0.00003 0.00062

Au9 moved by -0.00060 -0.01499 0.00001
Zn1 -0.00117 -0.00005 0.00046
Zn2 0.00019 -0.00093 0.00176
Zn3 0.00048 0.00318 0.00016
Zn4 0.01287 -0.02186 0.01028
Zn5 0.02132 -0.02244 0.01718
Zn6 -0.01656 -0.01528 0.01332
Zn7 0.00017 0.00054 -0.00016
Zn8 0.00217 -0.00019 0.00083
Zn9 -0.00071 -0.00333 -0.00010
Zn10 0.00129 -0.00018 -0.00064
Zn11 -0.00039 0.00087 -0.00090
Zn12 -0.00085 0.00131 -0.00033
Zn13 0.00077 -0.00147 -0.00045
Zn14 0.00149 -0.00078 -0.00074
Zn15 -0.00138 0.00078 0.00082
Zn16 -0.00076 0.00151 0.00028
Zn17 -0.00232 0.00212 -0.00040
Zn18 0.00223 -0.00201 0.00051
Ba1 0.00040 0.00070 -0.00402
Ba2 0.00061 -0.00959 -0.00369
Ba3 0.00051 0.00100 0.00166
Ba4 -0.00070 0.00001 -0.00100
Ba5 -0.00042 -0.00072 -0.00110
Ba6 0.00004 0.00002 -0.00001
Au1 -0.02092 -0.02598 0.01515
Au2 -0.00085 0.00198 0.00278
Au3 0.00146 -0.00138 -0.00219
Au4 0.00065 0.00029 -0.00125
Au5 0.00115 0.00125 0.00110
Au6 -0.00067 -0.00205 0.00474
Au7 -0.00110 -0.01112 -0.01121
Au8 -0.00014 0.00345 -0.00300
Au9 -0.00338 0.09849 -0.04108
Au10 0.00682 0.00716 -0.00896
Au11 -0.00204 -0.00039 0.00078
Au12 0.00151 -0.00105 -0.00054
Au13 -0.00030 -0.00061 0.00267
Au14 0.00169 -0.00185 0.00522
Au15 -0.00017 0.00264 0.00103
Au16 -0.00010 -0.00366 0.00278
Au17 -0.00075 -0.00035 0.00147
Au18 0.00059 -0.00082 -0.00252
Au19 -0.00117 -0.00139 -0.00068
Au20 -0.00148 0.00201 0.00039
Au21 -0.00251 0.00126 0.00048
Au22 0.00238 -0.00111 -0.00065
Au23 -0.00123 -0.00004 -0.00043
Au24 0.00165 0.00109 -0.00145
Au25 -0.00086 0.00174 0.00199
Au26 -0.00160 -0.00498 0.00006
Au27 -0.00160 -0.00105 0.00144
Au28 0.00160 0.00494 -0.00013
Au29 0.00068 -0.00177 -0.00191
Au30 0.00138 0.00009 0.00020

Au9 moved by 0.00012 -0.00001 0.01500
Zn1 -0.00151 -0.00015 0.00079
Zn2 0.00118 -0.00062 0.00203
Zn3 0.00097 0.00328 0.00035
Zn4 0.00705 -0.01169 0.00335
Zn5 0.01173 -0.01899 0.00760
Zn6 -0.00756 -0.01379 0.00713
Zn7 0.00074 -0.00005 0.00007
Zn8 0.00215 0.00032 0.00126
Zn9 -0.00063 -0.00326 -0.00039
Zn10 0.00133 -0.00021 -0.00072
Zn11 -0.00094 0.00032 -0.00094
Zn12 -0.00113 0.00120 -0.00025
Zn13 0.00076 -0.00121 -0.00028
Zn14 0.00144 -0.00087 -0.00072
Zn15 -0.00162 0.00070 0.00093
Zn16 -0.00104 0.00151 0.00032
Zn17 -0.00229 0.00227 -0.00060
Zn18 0.00251 -0.00216 0.00052
Ba1 -0.00276 0.00355 0.00682
Ba2 0.00102 0.00442 0.00325
Ba3 0.00045 0.00097 0.00146
Ba4 -0.00097 0.00011 -0.00110
Ba5 -0.00027 -0.00081 -0.00198
Ba6 0.00009 -0.00012 0.00015
Au1 -0.01026 -0.01454 0.00143
Au2 0.00029 0.00290 0.00530
Au3 0.00165 -0.00057 -0.00112
Au4 0.00081 -0.00020 -0.00082
Au5 0.00104 0.00062 0.00341
Au6 -0.00074 0.00231 0.00268
Au7 -0.00166 -0.00070 -0.00007
Au8 0.00007 0.00333 -0.00297
Au9 0.00866 0.03575 -0.04238
Au10 -0.00888 0.00661 -0.00631
Au11 -0.00178 0.00011 0.00144
Au12 0.00170 -0.00111 -0.00011
Au13 -0.00034 -0.00082 0.00168
Au14 0.00186 0.00222 0.00281
Au15 -0.00007 0.00390 0.00300
Au16 0.00006 -0.00352 0.00299
Au17 -0.00074 -0.00020 0.00116
Au18 0.00017 -0.00096 -0.00212
Au19 -0.00116 -0.00131 -0.00073
Au20 -0.00145 0.00229 0.00086
Au21 -0.00235 0.00114 0.00042
Au22 0.00236 -0.00123 -0.00033
Au23 -0.00143 0.00017 -0.00032
Au24 0.00146 0.00109 -0.00126
Au25 -0.00080 0.00172 0.00192
Au26 -0.00161 -0.00502 0.00024
Au27 -0.00155 -0.00133 0.00139
Au28 0.00172 0.00470 0.00010
Au29 0.00074 -0.00183 -0.00210
Au30 0.00149 -0.00019 0.00077

Au9 moved by -0.00012 0.00001 -0.01500
Zn1 -0.00106 0.00037 0.00054
Zn2 0.00101 -0.00202 -0.00136
Zn3 0.00028 0.00325 0.00021
Zn4 -0.01156 0.00985 -0.00446
Zn5 -0.01325 0.01850 -0.00763
Zn6 0.00949 0.01269 -0.00541
Zn7 0.00039 0.00116 -0.00008
Zn8 0.00258 0.00119 -0.00016
Zn9 -0.00063 -0.00327 -0.00017
Zn10 0.00125 -0.00001 -0.00061
Zn11 -0.00066 0.00119 -0.00083
Zn12 -0.00102 0.00142 -0.00050
Zn13 0.00079 -0.00159 -0.00037
Zn14 0.00155 -0.00068 -0.00085
Zn15 -0.00138 0.00086 0.00064
Zn16 -0.00051 0.00130 0.00032
Zn17 -0.00228 0.00202 -0.00042
Zn18 0.00206 -0.00213 0.00049
Ba1 0.00272 -0.00343 -0.00668
Ba2 0.00055 -0.00530 -0.00092
Ba3 0.00046 0.00080 0.00178
Ba4 -0.00063 0.00059 -0.00127
Ba5 -0.00064 -0.00095 -0.00128
Ba6 -0.00009 0.00012 -0.00016
Au1 0.01438 0.01534 -0.00343
Au2 -0.00369 -0.00098 -0.00510
Au3 0.00143 -0.00370 0.00019
Au4 0.00062 0.00075 -0.00175
Au5 0.00123 0.00213 -0.00199
Au6 -0.00073 -0.00120 0.00208
Au7 -0.00101 0.00424 0.00025
Au8 -0.00005 0.00382 -0.00274
Au9 -0.00806 -0.04151 0.03828
Au10 0.00979 -0.00529 0.00259
Au11 -0.00259 -0.00132 0.00052
Au12 0.00154 -0.00084 -0.00037
Au13 -0.00052 -0.00064 0.00229
Au14 0.00082 -0.00579 -0.00281
Au15 -0.00034 0.00176 0.00122
Au16 -0.00009 -0.00361 0.00271
Au17 -0.00069 -0.00035 0.00139
Au18 0.00130 -0.00017 -0.00260
Au19 -0.00110 -0.00139 -0.00075
Au20 -0.00163 0.00201 0.00003
Au21 -0.00257 0.00128 0.00068
Au22 0.00256 -0.00119 -0.00078
Au23 -0.00127 -0.00022 -0.00050
Au24 0.00172 0.00093 -0.00146
Au25 -0.00078 0.00183 0.00211
Au26 -0.00167 -0.00464 -0.00006
Au27 -0.00162 -0.00067 0.00132
Au28 0.00155 0.00495 -0.00027
Au29 0.00084 -0.00172 -0.00193
Au30 0.00121 0.00025 0.00004

Au10 moved by 0.01500 -0.00006 0.00001
Zn1 -0.00127 0.00052 0.00029
Zn2 0.01075 -0.00644 0.02029
Zn3 0.00076 0.00308 0.00053
Zn4 0.00479 0.01167 -0.01481
Zn5 0.00024 0.00270 -0.00032
Zn6 0.00197 -0.00767 0.00298
Zn7 0.00069 0.00053 -0.00011
Zn8 0.00261 0.00097 0.00045
Zn9 -0.00060 -0.00318 -0.00020
Zn10 0.00123 -0.00005 -0.00066
Zn11 -0.00070 0.00087 -0.00095
Zn12 -0.00117 0.00121 -0.00036
Zn13 0.00077 -0.00139 -0.00032
Zn14 0.00144 -0.00077 -0.00075
Zn15 -0.00157 0.00077 0.00080
Zn16 -0.00079 0.00138 0.00033
Zn17 -0.00227 0.00220 -0.00053
Zn18 0.00225 -0.00210 0.00047
Ba1 -0.00025 0.00023 -0.00024
Ba2 0.00753 -0.00186 0.00054
Ba3 0.00049 0.00091 0.00164
Ba4 -0.00084 0.00043 -0.00134
Ba5 -0.00073 -0.00102 -0.00190
Ba6 0.00006 -0.00004 0.00002
Au1 0.01059 -0.01295 0.01420
Au2 0.01726 0.01002 -0.02876
Au3 0.00195 -0.00171 -0.00027
Au4 0.00044 0.00039 -0.00128
Au5 0.00104 0.00139 0.00006
Au6 -0.00079 0.00017 0.00261
Au7 -0.00071 0.00184 0.00023
Au8 -0.00047 0.00328 -0.00343
Au9 0.05295 -0.01084 -0.01123
Au10 -0.10598 0.01069 0.01552
Au11 -0.00199 -0.00095 0.00107
Au12 0.00161 -0.00095 -0.00026
Au13 -0.00066 -0.00052 0.00199
Au14 0.00164 -0.00167 0.00026
Au15 -0.00040 0.00270 0.00220
Au16 0.00004 -0.00362 0.00289
Au17 -0.00075 -0.00031 0.00127
Au18 0.00131 -0.00046 -0.00229
Au19 -0.00119 -0.00142 -0.00076
Au20 -0.00160 0.00216 0.00039
Au21 -0.00242 0.00129 0.00052
Au22 0.00260 -0.00120 -0.00065
Au23 -0.00137 -0.00012 -0.00040
Au24 0.00168 0.00097 -0.00136
Au25 -0.00077 0.00173 0.00202
Au26 -0.00155 -0.00480 0.00014
Au27 -0.00166 -0.00085 0.00120
Au28 0.00158 0.00477 -0.00009
Au29 0.00079 -0.00188 -0.00207
Au30 0.00145 -0.00007 0.00042

Au10 moved by -0.01500 0.00006 -0.00001
Zn1 -0.00130 -0.00029 0.00105
Zn2 -0.00874 0.00405 -0.02037
Zn3 0.00050 0.00345 0.00003
Zn4 -0.00963 -0.01371 0.01436
Zn5 -0.00137 -0.00365 0.00031
Zn6 -0.00039 0.00644 -0.00128
Zn7 0.00044 0.00059 0.00008
Zn8 0.00213 0.00055 0.00064
Zn9 -0.00066 -0.00335 -0.00037
Zn10 0.00135 -0.00016 -0.00067
Zn11 -0.00089 0.00065 -0.00083
Zn12 -0.00099 0.00141 -0.00039
Zn13 0.00077 -0.00141 -0.00033
Zn14 0.00155 -0.00079 -0.00082
Zn15 -0.00143 0.00079 0.00078
Zn16 -0.00075 0.00143 0.00032
Zn17 -0.00229 0.00209 -0.00049
Zn18 0.00231 -0.00219 0.00055
Ba1 0.00025 -0.00021 0.00029
Ba2 -0.00596 0.00088 0.00173
Ba3 0.00042 0.00086 0.00159
Ba4 -0.00075 0.00028 -0.00106
Ba5 -0.00019 -0.00074 -0.00135
Ba6 -0.00006 0.00004 -0.00001
Au1 -0.00618 0.01366 -0.01547
Au2 -0.02020 -0.00764 0.02800
Au3 0.00113 -0.00258 -0.00062
Au4 0.00098 0.00017 -0.00130
Au5 0.00121 0.00134 0.00142
Au6 -0.00070 0.00095 0.00214
Au7 -0.00197 0.00176 0.00000
Au8 0.00048 0.00388 -0.00225
Au9 -0.05404 0.00634 0.00835
Au10 0.10835 -0.01035 -0.01988
Au11 -0.00239 -0.00024 0.00088
Au12 0.00163 -0.00100 -0.00024
Au13 -0.00020 -0.00094 0.00198
Au14 0.00104 -0.00192 -0.00048
Au15 -0.00001 0.00294 0.00202
Au16 -0.00006 -0.00351 0.00280
Au17 -0.00067 -0.00025 0.00129
Au18 0.00017 -0.00065 -0.00245
Au19 -0.00108 -0.00128 -0.00073
Au20 -0.00148 0.00213 0.00050
Au21 -0.00250 0.00113 0.00058
Au22 0.00232 -0.00122 -0.00045
Au23 -0.00134 0.00008 -0.00041
Au24 0.00150 0.00105 -0.00137
Au25 -0.00080 0.00183 0.00202
Au26 -0.00172 -0.00487 0.00003
Au27 -0.00152 -0.00117 0.00154
Au28 0.00170 0.00489 -0.00008
Au29 0.00079 -0.00167 -0.00197
Au30 0.00125 0.00012 0.00039

Au10 moved by 0.00060 0.01499 -0.00001
Zn1 -0.00120 0.00026 0.00064
Zn2 -0.00580 0.00053 -0.01261
Zn3 0.00041 0.00306 0.00022
Zn4 0.00957 0.00854 -0.01416
Zn5 -0.00020 0.00231 0.00119
Zn6 -0.00184 0.00907 0.00036
Zn7 0.00035 0.00083 0.00000
Zn8 0.00266 0.00143 -0.00033
Zn9 -0.00062 -0.00335 -0.00031
Zn10 0.00124 -0.00017 -0.00069
Zn11 -0.00059 0.00075 -0.00086
Zn12 -0.00112 0.00135 -0.00027
Zn13 0.00081 -0.00150 -0.00032
Zn14 0.00146 -0.00077 -0.00068
Zn15 -0.00143 0.00082 0.00067
Zn16 -0.00062 0.00142 0.00044
Zn17 -0.00234 0.00213 -0.00047
Zn18 0.00214 -0.00203 0.00054
Ba1 0.00026 0.00562 0.01108
Ba2 -0.00047 0.00176 0.00356
Ba3 0.00047 0.00083 0.00168
Ba4 -0.00067 0.00030 -0.00128
Ba5 -0.00053 -0.00118 -0.00130
Ba6 0.00002 -0.00004 -0.00017
Au1 -0.01188 0.00892 -0.01484
Au2 0.01131 0.00147 -0.01845
Au3 0.00144 0.00067 -0.00083
Au4 0.00029 0.00088 -0.00065
Au5 0.00181 0.00241 0.00071
Au6 -0.00071 0.00440 0.00355
Au7 -0.00171 0.00257 -0.00015
Au8 0.00017 0.00428 -0.00467
Au9 -0.00648 -0.00924 0.00352
Au10 0.00641 -0.04462 0.03703
Au11 -0.00235 -0.00053 0.00182
Au12 0.00166 -0.00094 -0.00020
Au13 -0.00024 -0.00053 0.00235
Au14 0.00140 -0.00129 0.00075
Au15 -0.00039 0.00270 0.00202
Au16 -0.00003 -0.00343 0.00284
Au17 -0.00073 -0.00033 0.00118
Au18 0.00084 -0.00050 -0.00175
Au19 -0.00112 -0.00124 -0.00082
Au20 -0.00153 0.00209 0.00058
Au21 -0.00245 0.00123 0.00063
Au22 0.00240 -0.00113 -0.00093
Au23 -0.00135 -0.00002 -0.00048
Au24 0.00160 0.00103 -0.00144
Au25 -0.00077 0.00168 0.00195
Au26 -0.00165 -0.00456 -0.00006
Au27 -0.00159 -0.00088 0.00131
Au28 0.00161 0.00483 -0.00012
Au29 0.00080 -0.00192 -0.00205
Au30 0.00132 0.00006 0.00027

Au10 moved by -0.00060 -0.01499 0.00001
Zn1 -0.00137 -0.00004 0.00069
Zn2 0.00792 -0.00331 0.01327
Zn3 0.00085 0.00347 0.00033
Zn4 -0.01476 -0.01026 0.01370
Zn5 -0.00077 -0.00316 -0.00118
Zn6 0.00300 -0.00971 0.00128
Zn7 0.00078 0.00029 -0.00004
Zn8 0.00207 0.00009 0.00144
Zn9 -0.00064 -0.00317 -0.00026
Zn10 0.00134 -0.00005 -0.00064
Zn11 -0.00101 0.00078 -0.00092
Zn12 -0.00103 0.00127 -0.00048
Zn13 0.00073 -0.00131 -0.00032
Zn14 0.00154 -0.00079 -0.00089
Zn15 -0.00156 0.00074 0.00091
Zn16 -0.00092 0.00138 0.00021
Zn17 -0.00222 0.00216 -0.00055
Zn18 0.00242 -0.00226 0.00048
Ba1 -0.00024 -0.00555 -0.01074
Ba2 0.00207 -0.00258 -0.00123
Ba3 0.00043 0.00093 0.00155
Ba4 -0.00092 0.00041 -0.00111
Ba5 -0.00037 -0.00058 -0.00193
Ba6 -0.00002 0.00004 0.00017
Au1 0.01676 -0.00785 0.01353
Au2 -0.01442 0.00030 0.01866
Au3 0.00166 -0.00492 -0.00010
Au4 0.00113 -0.00033 -0.00191
Au5 0.00046 0.00034 0.00080
Au6 -0.00079 -0.00322 0.00112
Au7 -0.00095 0.00104 0.00038
Au8 -0.00016 0.00288 -0.00095
Au9 0.00704 0.00338 -0.00771
Au10 -0.00553 0.04566 -0.04201
Au11 -0.00203 -0.00068 0.00016
Au12 0.00158 -0.00101 -0.00029
Au13 -0.00063 -0.00093 0.00162
Au14 0.00127 -0.00231 -0.00100
Au15 -0.00002 0.00294 0.00219
Au16 0.00001 -0.00371 0.00287
Au17 -0.00069 -0.00022 0.00138
Au18 0.00064 -0.00062 -0.00302
Au19 -0.00115 -0.00146 -0.00068
Au20 -0.00156 0.00221 0.00031
Au21 -0.00246 0.00119 0.00047
Au22 0.00252 -0.00129 -0.00017
Au23 -0.00135 -0.00002 -0.00033
Au24 0.00158 0.00099 -0.00129
Au25 -0.00080 0.00187 0.00209
Au26 -0.00162 -0.00510 0.00023
Au27 -0.00159 -0.00114 0.00143
Au28 0.00167 0.00483 -0.00006
Au29 0.00078 -0.00164 -0.00199
Au30 0.00138 -0.00001 0.00054

Au10 moved by 0.00012 -0.00001 0.01500
Zn1 -0.00108 -0.00040 0.00082
Zn2 0.02506 -0.00949 0.02833
Zn3 0.00026 0.00289 0.00064
Zn4 -0.01761 -0.01649 0.02154
Zn5 -0.00323 -0.00314 -0.00028
Zn6 0.00392 -0.00541 0.00087
Zn7 0.00084 0.00065 0.00021
Zn8 0.00264 0.00022 0.00073
Zn9 -0.00072 -0.00329 -0.00032
Zn10 0.00139 -0.00022 -0.00069
Zn11 -0.00110 0.00102 -0.00068
Zn12 -0.00127 0.00138 -0.00034
Zn13 0.00078 -0.00140 -0.00035
Zn14 0.00159 -0.00085 -0.00072
Zn15 -0.00166 0.00094 0.00080
Zn16 -0.00090 0.00143 0.00031
Zn17 -0.00227 0.00223 -0.00057
Zn18 0.00241 -0.00207 0.00048
Ba1 0.00088 0.01200 0.01684
Ba2 -0.00051 0.00116 0.00108
Ba3 0.00046 0.00084 0.00178
Ba4 -0.00082 0.00048 -0.00139
Ba5 -0.00030 -0.00102 -0.00148
Ba6 0.00001 -0.00006 -0.00018
Au1 0.02041 -0.01746 0.01935
Au2 -0.03387 -0.01224 0.03231
Au3 0.00170 -0.00217 -0.00099
Au4 -0.00002 -0.00103 -0.00020
Au5 0.00108 0.00294 0.00201
Au6 -0.00097 -0.00208 0.00257
Au7 -0.00150 0.00291 0.00045
Au8 -0.00005 0.00792 -0.00091
Au9 -0.00965 0.00453 -0.00669
Au10 0.01731 0.03949 -0.12282
Au11 -0.00298 0.00024 0.00026
Au12 0.00169 -0.00100 -0.00001
Au13 -0.00043 -0.00036 0.00182
Au14 0.00121 -0.00223 0.00144
Au15 -0.00026 0.00213 0.00180
Au16 -0.00002 -0.00336 0.00268
Au17 -0.00076 -0.00016 0.00111
Au18 0.00058 -0.00061 -0.00177
Au19 -0.00116 -0.00121 -0.00056
Au20 -0.00154 0.00215 0.00052
Au21 -0.00251 0.00131 0.00057
Au22 0.00293 -0.00127 -0.00069
Au23 -0.00137 0.00001 -0.00042
Au24 0.00154 0.00106 -0.00119
Au25 -0.00080 0.00169 0.00217
Au26 -0.00171 -0.00455 0.00018
Au27 -0.00152 -0.00094 0.00115
Au28 0.00165 0.00464 -0.00016
Au29 0.00077 -0.00166 -0.00184
Au30 0.00146 -0.00007 0.00044

Au10 moved by -0.00012 0.00001 -0.01500
Zn1 -0.00150 0.00062 0.00051
Zn2 -0.02441 0.00767 -0.02959
Zn3 0.00100 0.00364 -0.00009
Zn4 0.01197 0.01405 -0.02164
Zn5 0.00210 0.00205 0.00034
Zn6 -0.00232 0.00390 0.00099
Zn7 0.00028 0.00047 -0.00024
Zn8 0.00210 0.00129 0.00038
Zn9 -0.00055 -0.00323 -0.00024
Zn10 0.00120 0.00000 -0.00064
Zn11 -0.00049 0.00050 -0.00110
Zn12 -0.00089 0.00124 -0.00041
Zn13 0.00077 -0.00140 -0.00030
Zn14 0.00141 -0.00070 -0.00086
Zn15 -0.00134 0.00062 0.00078
Zn16 -0.00064 0.00137 0.00034
Zn17 -0.00229 0.00207 -0.00044
Zn18 0.00215 -0.00223 0.00053
Ba1 -0.00083 -0.01151 -0.01624
Ba2 0.00212 -0.00190 0.00134
Ba3 0.00044 0.00092 0.00146
Ba4 -0.00077 0.00023 -0.00101
Ba5 -0.00061 -0.00074 -0.00177
Ba6 -0.00001 0.00006 0.00017
Au1 -0.01507 0.01770 -0.02039
Au2 0.03247 0.01515 -0.03383
Au3 0.00140 -0.00211 0.00012
Au4 0.00146 0.00155 -0.00241
Au5 0.00118 -0.00022 -0.00054
Au6 -0.00052 0.00318 0.00218
Au7 -0.00117 0.00071 -0.00021
Au8 0.00007 -0.00093 -0.00483
Au9 0.01008 -0.01013 0.00219
Au10 -0.01690 -0.03831 0.12053
Au11 -0.00142 -0.00142 0.00169
Au12 0.00155 -0.00095 -0.00047
Au13 -0.00044 -0.00109 0.00214
Au14 0.00146 -0.00135 -0.00163
Au15 -0.00015 0.00349 0.00241
Au16 -0.00001 -0.00377 0.00301
Au17 -0.00066 -0.00039 0.00146
Au18 0.00090 -0.00052 -0.00295
Au19 -0.00111 -0.00149 -0.00093
Au20 -0.00155 0.00215 0.00038
Au21 -0.00240 0.00110 0.00053
Au22 0.00197 -0.00115 -0.00041
Au23 -0.00134 -0.00005 -0.00040
Au24 0.00164 0.00096 -0.00155
Au25 -0.00078 0.00187 0.00187
Au26 -0.00156 -0.00511 0.00000
Au27 -0.00166 -0.00108 0.00158
Au28 0.00162 0.00502 -0.00002
Au29 0.00081 -0.00190 -0.00219
Au30 0.00125 0.00012 0.00038

Au21 moved by 0.01500 -0.00006 0.00001
Zn1 -0.00157 0.00016 0.00083
Zn2 0.00104 -0.00138 0.00033
Zn3 0.00089 0.00341 0.00030
Zn4 -0.00241 -0.00078 -0.00054
Zn5 -0.00048 -0.00055 -0.00006
Zn6 0.00073 -0.00074 0.00086
Zn7 0.00047 0.00066 -0.00021
Zn8 0.00235 0.00070 0.00064
Zn9 -0.00547 -0.00363 -0.00083
Zn10 0.00482 -0.00165 -0.00213
Zn11 -0.00078 0.00084 -0.00105
Zn12 -0.00128 0.00128 -0.00043
Zn13 0.00140 -0.00183 0.00046
Zn14 0.05423 -0.00712 -0.00656
Zn15 -0.00171 0.00064 0.00075
Zn16 -0.00079 0.00102 0.00067
Zn17 -0.00280 0.00208 -0.00072
Zn18 0.00271 -0.00167 0.00014
Ba1 -0.00001 -0.00007 0.00028
Ba2 0.00080 -0.00025 0.00090
Ba3 0.00168 -0.00306 -0.00027
Ba4 -0.00087 0.00034 -0.00155
Ba5 -0.00041 -0.00098 -0.00136
Ba6 0.00185 -0.00104 -0.00457
Au1 0.00213 0.00056 -0.00107
Au2 -0.00160 0.00097 0.00027
Au3 0.00158 -0.00223 -0.00057
Au4 0.00063 0.00011 -0.00120
Au5 0.00112 0.00125 0.00085
Au6 -0.00083 0.00062 0.00237
Au7 -0.00128 0.00165 0.00010
Au8 0.00006 0.00353 -0.00302
Au9 0.00019 -0.00276 -0.00200
Au10 0.00047 0.00073 -0.00205
Au11 -0.00215 -0.00060 0.00105
Au12 0.00156 -0.00075 0.00003
Au13 -0.00029 -0.00079 0.00247
Au14 0.00133 -0.00178 -0.00016
Au15 -0.00023 0.00289 0.00201
Au16 0.00146 -0.00436 0.00118
Au17 0.01930 0.01233 0.03382
Au18 0.00074 -0.00068 -0.00226
Au19 -0.00099 -0.00143 -0.00078
Au20 -0.00152 0.00202 0.00034
Au21 -0.11628 -0.02582 -0.03555
Au22 0.00277 -0.00112 -0.00050
Au23 0.00731 -0.01728 0.02126
Au24 0.00285 -0.00089 -0.00277
Au25 0.00700 0.02076 -0.01092
Au26 -0.00156 -0.00461 0.00009
Au27 -0.00133 -0.00100 0.00132
Au28 0.02061 0.03462 0.01167
Au29 0.00075 -0.00204 -0.00253
Au30 0.00181 -0.00030 0.00068

Au21 moved by -0.01500 0.00006 -0.00001
Zn1 -0.00101 0.00005 0.00050
Zn2 0.00111 -0.00124 0.00042
Zn3 0.00038 0.00312 0.00026
Zn4 -0.00232 -0.00076 -0.00054
Zn5 -0.00064 -0.00057 0.00008
Zn6 0.00087 -0.00079 0.00091
Zn7 0.00065 0.00046 0.00019
Zn8 0.00238 0.00083 0.00045
Zn9 0.00421 -0.00304 0.00041
Zn10 -0.00224 0.00149 0.00074
Zn11 -0.00081 0.00068 -0.00073
Zn12 -0.00087 0.00132 -0.00034
Zn13 0.00015 -0.00098 -0.00110
Zn14 -0.05079 0.00525 0.00519
Zn15 -0.00128 0.00091 0.00083
Zn16 -0.00075 0.00179 0.00002
Zn17 -0.00178 0.00219 -0.00028
Zn18 0.00185 -0.00263 0.00089
Ba1 0.00001 0.00007 -0.00028
Ba2 0.00080 -0.00046 0.00149
Ba3 -0.00079 0.00471 0.00344
Ba4 -0.00072 0.00038 -0.00084
Ba5 -0.00049 -0.00078 -0.00188
Ba6 -0.00186 0.00107 0.00471
Au1 0.00225 0.00063 -0.00087
Au2 -0.00164 0.00098 0.00021
Au3 0.00150 -0.00206 -0.00032
Au4 0.00079 0.00044 -0.00136
Au5 0.00114 0.00145 0.00065
Au6 -0.00065 0.00049 0.00238
Au7 -0.00138 0.00194 0.00012
Au8 -0.00003 0.00360 -0.00268
Au9 0.00022 -0.00288 -0.00221
Au10 0.00039 0.00072 -0.00193
Au11 -0.00222 -0.00059 0.00089
Au12 0.00167 -0.00120 -0.00052
Au13 -0.00057 -0.00066 0.00151
Au14 0.00134 -0.00180 -0.00008
Au15 -0.00019 0.00274 0.00221
Au16 -0.00156 -0.00276 0.00446
Au17 -0.02115 -0.01340 -0.03264
Au18 0.00074 -0.00044 -0.00250
Au19 -0.00128 -0.00127 -0.00072
Au20 -0.00155 0.00229 0.00054
Au21 0.11093 0.02898 0.03618
Au22 0.00215 -0.00130 -0.00060
Au23 -0.00994 0.01674 -0.02141
Au24 0.00039 0.00300 0.00004
Au25 -0.00867 -0.01783 0.01535
Au26 -0.00171 -0.00504 0.00008
Au27 -0.00185 -0.00103 0.00141
Au28 -0.01689 -0.02363 -0.01140
Au29 0.00083 -0.00151 -0.00150
Au30 0.00089 0.00034 0.00013

Au21 moved by 0.00060 0.01499 -0.00001
Zn1 -0.00130 0.00015 0.00066
Zn2 0.00110 -0.00125 0.00036
Zn3 0.00068 0.00320 0.00051
Zn4 -0.00230 -0.00082 -0.00053
Zn5 -0.00069 -0.00053 0.00006
Zn6 0.00091 -0.00081 0.00093
Zn7 0.00043 0.00082 -0.00015
Zn8 0.00232 0.00072 0.00064
Zn9 -0.00210 0.01915 -0.02943
Zn10 0.00188 0.00006 -0.00310
Zn11 -0.00076 0.00068 -0.00080
Zn12 -0.00103 0.00067 -0.00032
Zn13 0.00150 0.00137 -0.00005
Zn14 0.00886 -0.00656 0.00206
Zn15 -0.00156 0.00060 0.00085
Zn16 -0.00092 0.00164 0.00160
Zn17 -0.00279 0.00191 -0.00303
Zn18 0.00249 -0.00148 -0.00043
Ba1 -0.00005 -0.00001 0.00013
Ba2 0.00087 -0.00035 0.00128
Ba3 -0.00415 0.01245 0.00668
Ba4 -0.00047 0.00060 -0.00132
Ba5 -0.00063 -0.00084 -0.00188
Ba6 -0.00171 -0.00057 0.00323
Au1 0.00213 0.00073 -0.00087
Au2 -0.00158 0.00102 0.00019
Au3 0.00158 -0.00211 -0.00047
Au4 0.00063 0.00035 -0.00127
Au5 0.00102 0.00120 0.00066
Au6 -0.00080 0.00054 0.00233
Au7 -0.00137 0.00181 -0.00006
Au8 -0.00007 0.00349 -0.00286
Au9 0.00020 -0.00287 -0.00217
Au10 0.00052 0.00074 -0.00188
Au11 -0.00216 -0.00050 0.00098
Au12 0.00161 -0.00058 0.00060
Au13 -0.00042 -0.00065 0.00194
Au14 0.00128 -0.00186 -0.00012
Au15 -0.00015 0.00272 0.00208
Au16 -0.00024 -0.00473 0.00058
Au17 0.00885 0.00103 0.01559
Au18 0.00082 -0.00042 -0.00223
Au19 -0.00100 -0.00164 0.00062
Au20 -0.00212 0.00241 0.00129
Au21 -0.03543 -0.10486 0.02450
Au22 0.00256 -0.00102 -0.00043
Au23 -0.01835 0.01146 -0.02223
Au24 -0.00502 0.00916 0.00186
Au25 0.01708 0.02455 -0.01274
Au26 -0.00138 -0.00489 -0.00007
Au27 -0.00147 -0.00105 0.00139
Au28 0.03072 0.03618 0.01662
Au29 0.00050 -0.00158 -0.00278
Au30 0.00146 0.00059 0.00100

Au21 moved by -0.00060 -0.01499 0.00001
Zn1 -0.00128 0.00006 0.00067
Zn2 0.00105 -0.00138 0.00039
Zn3 0.00059 0.00333 0.00005
Zn4 -0.00243 -0.00071 -0.00055
Zn5 -0.00043 -0.00059 -0.00003
Zn6 0.00069 -0.00072 0.00085
Zn7 0.00070 0.00030 0.00013
Zn8 0.00241 0.00081 0.00044
Zn9 0.00082 -0.02469 0.02735
Zn10 0.00069 -0.00033 0.00174
Zn11 -0.00085 0.00085 -0.00099
Zn12 -0.00113 0.00196 -0.00043
Zn13 0.00005 -0.00418 -0.00055
Zn14 -0.00597 0.00502 -0.00371
Zn15 -0.00144 0.00095 0.00073
Zn16 -0.00061 0.00116 -0.00092
Zn17 -0.00176 0.00237 0.00206
Zn18 0.00208 -0.00281 0.00146
Ba1 0.00005 0.00001 -0.00013
Ba2 0.00073 -0.00037 0.00112
Ba3 0.00526 -0.01111 -0.00365
Ba4 -0.00112 0.00012 -0.00107
Ba5 -0.00029 -0.00093 -0.00135
Ba6 0.00167 0.00057 -0.00319
Au1 0.00225 0.00046 -0.00107
Au2 -0.00166 0.00093 0.00030
Au3 0.00151 -0.00219 -0.00042
Au4 0.00080 0.00020 -0.00129
Au5 0.00124 0.00151 0.00083
Au6 -0.00068 0.00057 0.00242
Au7 -0.00130 0.00178 0.00029
Au8 0.00009 0.00365 -0.00285
Au9 0.00021 -0.00277 -0.00204
Au10 0.00035 0.00071 -0.00209
Au11 -0.00222 -0.00068 0.00095
Au12 0.00162 -0.00139 -0.00110
Au13 -0.00045 -0.00081 0.00202
Au14 0.00139 -0.00173 -0.00011
Au15 -0.00026 0.00292 0.00214
Au16 0.00018 -0.00239 0.00516
Au17 -0.01031 -0.00137 -0.01311
Au18 0.00066 -0.00069 -0.00253
Au19 -0.00129 -0.00105 -0.00212
Au20 -0.00097 0.00190 -0.00042
Au21 0.02938 0.10548 -0.02419
Au22 0.00236 -0.00138 -0.00068
Au23 0.01624 -0.01168 0.02214
Au24 0.00796 -0.00669 -0.00448
Au25 -0.01971 -0.02214 0.01770
Au26 -0.00190 -0.00476 0.00025
Au27 -0.00172 -0.00097 0.00135
Au28 -0.02560 -0.02461 -0.01600
Au29 0.00109 -0.00198 -0.00128
Au30 0.00125 -0.00053 -0.00019

Au21 moved by 0.00012 -0.00001 0.01500
Zn1 -0.00126 0.00016 0.00059
Zn2 0.00104 -0.00133 0.00033
Zn3 0.00061 0.00348 0.00009
Zn4 -0.00249 -0.00072 -0.00049
Zn5 -0.00052 -0.00064 -0.00002
Zn6 0.00077 -0.00077 0.00096
Zn7 0.00044 0.00078 0.00012
Zn8 0.00245 0.00089 0.00046
Zn9 -0.00214 -0.02902 0.02231
Zn10 0.00215 -0.00265 0.00003
Zn11 -0.00098 0.00029 -0.00108
Zn12 -0.00057 -0.00012 -0.00046
Zn13 0.00117 -0.00175 0.00016
Zn14 0.00889 0.00221 -0.00642
Zn15 -0.00135 0.00093 0.00062
Zn16 -0.00089 0.00053 -0.00024
Zn17 -0.00225 0.00412 -0.00043
Zn18 0.00245 -0.00260 0.00201
Ba1 0.00005 0.00009 0.00008
Ba2 0.00070 -0.00037 0.00127
Ba3 -0.00103 0.00429 0.00237
Ba4 -0.00058 0.00026 -0.00108
Ba5 -0.00032 -0.00097 -0.00157
Ba6 -0.00681 0.00394 0.01335
Au1 0.00222 0.00061 -0.00057
Au2 -0.00157 0.00093 0.00023
Au3 0.00162 -0.00205 -0.00044
Au4 0.00074 0.00030 -0.00110
Au5 0.00118 0.00132 0.00078
Au6 -0.00069 0.00062 0.00230
Au7 -0.00149 0.00173 0.00004
Au8 -0.00011 0.00342 -0.00283
Au9 0.00032 -0.00275 -0.00224
Au10 0.00041 0.00081 -0.00196
Au11 -0.00216 -0.00083 0.00087
Au12 0.00183 -0.00014 0.00143
Au13 -0.00053 -0.00110 0.00186
Au14 0.00130 -0.00191 -0.00021
Au15 0.00013 0.00290 0.00232
Au16 -0.00563 -0.00088 0.00790
Au17 0.02830 0.01775 0.03413
Au18 0.00069 -0.00068 -0.00238
Au19 -0.00205 -0.00053 -0.00074
Au20 -0.00123 0.00217 0.00002
Au21 -0.03839 0.02733 -0.10366
Au22 0.00251 -0.00108 -0.00026
Au23 0.01935 -0.01940 0.02606
Au24 0.00128 -0.00109 -0.00303
Au25 -0.01502 -0.01545 0.00835
Au26 -0.00186 -0.00521 0.00040
Au27 -0.00166 -0.00096 0.00149
Au28 0.00890 0.01500 -0.00044
Au29 0.00101 -0.00197 -0.00208
Au30 0.00105 0.00009 0.00081

Au21 moved by -0.00012 0.00001 -0.01500
Zn1 -0.00132 0.00005 0.00075
Zn2 0.00111 -0.00129 0.00042
Zn3 0.00066 0.00305 0.00046
Zn4 -0.00224 -0.00082 -0.00059
Zn5 -0.00060 -0.00048 0.00004
Zn6 0.00083 -0.00075 0.00082
Zn7 0.00068 0.00033 -0.00014
Zn8 0.00227 0.00064 0.00063
Zn9 0.00091 0.02402 -0.02395
Zn10 0.00043 0.00247 -0.00132
Zn11 -0.00062 0.00123 -0.00071
Zn12 -0.00161 0.00274 -0.00032
Zn13 0.00038 -0.00105 -0.00081
Zn14 -0.00587 -0.00370 0.00485
Zn15 -0.00164 0.00062 0.00096
Zn16 -0.00065 0.00226 0.00094
Zn17 -0.00233 0.00016 -0.00058
Zn18 0.00212 -0.00171 -0.00094
Ba1 -0.00006 -0.00009 -0.00009
Ba2 0.00090 -0.00034 0.00113
Ba3 0.00197 -0.00259 0.00085
Ba4 -0.00100 0.00045 -0.00133
Ba5 -0.00059 -0.00078 -0.00166
Ba6 0.00654 -0.00376 -0.01285
Au1 0.00216 0.00058 -0.00137
Au2 -0.00167 0.00102 0.00025
Au3 0.00146 -0.00224 -0.00045
Au4 0.00068 0.00025 -0.00145
Au5 0.00108 0.00138 0.00071
Au6 -0.00078 0.00050 0.00246
Au7 -0.00118 0.00186 0.00019
Au8 0.00014 0.00371 -0.00287
Au9 0.00009 -0.00289 -0.00197
Au10 0.00046 0.00064 -0.00200
Au11 -0.00222 -0.00035 0.00106
Au12 0.00140 -0.00185 -0.00194
Au13 -0.00033 -0.00034 0.00213
Au14 0.00136 -0.00168 -0.00002
Au15 -0.00054 0.00274 0.00189
Au16 0.00576 -0.00632 -0.00250
Au17 -0.03164 -0.01926 -0.03356
Au18 0.00080 -0.00044 -0.00237
Au19 -0.00022 -0.00215 -0.00077
Au20 -0.00183 0.00214 0.00085
Au21 0.03472 -0.02388 0.10663
Au22 0.00240 -0.00132 -0.00085
Au23 -0.02099 0.01824 -0.02579
Au24 0.00195 0.00307 0.00029
Au25 0.01305 0.01851 -0.00425
Au26 -0.00140 -0.00446 -0.00021
Au27 -0.00152 -0.00105 0.00123
Au28 -0.00568 -0.00539 0.00009
Au29 0.00057 -0.00159 -0.00196
Au30 0.00165 -0.00004 0.00000

Au23 moved by 0.01500 -0.00006 0.00001
Zn1 -0.00113 0.00000 0.00051
Zn2 0.00105 -0.00131 0.00034
Zn3 0.00055 0.00329 0.00026
Zn4 -0.00240 -0.00078 -0.00050
Zn5 -0.00048 -0.00060 0.00005
Zn6 0.00072 -0.00064 0.00092
Zn7 0.00038 0.00054 -0.00009
Zn8 0.00241 0.00084 0.00053
Zn9 -0.00022 -0.00325 -0.00029
Zn10 0.00115 0.00011 -0.00076
Zn11 -0.00075 0.00070 -0.00094
Zn12 -0.00087 0.00126 -0.00038
Zn13 0.00177 0.00293 -0.00117
Zn14 0.00882 0.01122 -0.01482
Zn15 -0.00126 0.00042 0.00093
Zn16 0.01367 -0.00701 0.02803
Zn17 -0.00074 -0.00540 0.00050
Zn18 0.01394 0.00611 -0.02312
Ba1 0.00005 0.00000 -0.00003
Ba2 0.00081 -0.00041 0.00120
Ba3 -0.00065 0.00113 0.00178
Ba4 -0.00073 0.00041 -0.00138
Ba5 -0.00067 -0.00075 -0.00132
Ba6 0.00531 -0.00165 -0.00117
Au1 0.00217 0.00072 -0.00102
Au2 -0.00167 0.00105 0.00027
Au3 0.00125 -0.00215 -0.00048
Au4 0.00055 0.00033 -0.00124
Au5 0.00116 0.00139 0.00085
Au6 -0.00070 0.00049 0.00237
Au7 -0.00133 0.00182 0.00009
Au8 0.00019 0.00367 -0.00287
Au9 0.00017 -0.00294 -0.00219
Au10 0.00042 0.00072 -0.00200
Au11 -0.00220 -0.00058 0.00088
Au12 0.00161 -0.00098 -0.00030
Au13 -0.00033 -0.00076 0.00209
Au14 0.00131 -0.00178 -0.00009
Au15 -0.00047 0.00280 0.00225
Au16 -0.00030 -0.00366 0.00283
Au17 -0.00086 -0.00063 0.00227
Au18 0.00088 -0.00056 -0.00241
Au19 -0.00136 -0.00140 -0.00059
Au20 -0.00102 0.00223 0.00035
Au21 0.00615 -0.01623 0.02037
Au22 0.00291 -0.00113 -0.00085
Au23 -0.13815 0.01408 -0.00664
Au24 0.00226 0.00095 -0.00108
Au25 0.08851 -0.00186 -0.00111
Au26 -0.00235 -0.00489 -0.00008
Au27 -0.00166 -0.00114 0.00117
Au28 0.00083 0.00474 -0.00018
Au29 0.00019 -0.00166 -0.00198
Au30 0.00107 0.00019 0.00023

Au23 moved by -0.01500 0.00006 -0.00001
Zn1 -0.00145 0.00022 0.00083
Zn2 0.00110 -0.00132 0.00041
Zn3 0.00072 0.00324 0.00031
Zn4 -0.00233 -0.00075 -0.00058
Zn5 -0.00066 -0.00052 -0.00003
Zn6 0.00088 -0.00089 0.00085
Zn7 0.00075 0.00058 0.00007
Zn8 0.00231 0.00069 0.00056
Zn9 -0.00105 -0.00327 -0.00029
Zn10 0.00144 -0.00033 -0.00059
Zn11 -0.00085 0.00082 -0.00083
Zn12 -0.00129 0.00135 -0.00037
Zn13 -0.00021 -0.00593 0.00054
Zn14 -0.00569 -0.01229 0.01260
Zn15 -0.00173 0.00112 0.00065
Zn16 -0.01493 0.00943 -0.02626
Zn17 -0.00382 0.00939 -0.00150
Zn18 -0.00952 -0.01078 0.02508
Ba1 -0.00005 0.00000 0.00003
Ba2 0.00079 -0.00030 0.00120
Ba3 0.00156 0.00059 0.00136
Ba4 -0.00086 0.00031 -0.00100
Ba5 -0.00024 -0.00101 -0.00190
Ba6 -0.00532 0.00192 0.00129
Au1 0.00220 0.00048 -0.00091
Au2 -0.00157 0.00090 0.00022
Au3 0.00183 -0.00215 -0.00041
Au4 0.00087 0.00023 -0.00132
Au5 0.00110 0.00131 0.00065
Au6 -0.00077 0.00062 0.00239
Au7 -0.00134 0.00177 0.00014
Au8 -0.00017 0.00347 -0.00284
Au9 0.00024 -0.00270 -0.00203
Au10 0.00045 0.00072 -0.00197
Au11 -0.00218 -0.00061 0.00106
Au12 0.00163 -0.00098 -0.00018
Au13 -0.00053 -0.00069 0.00188
Au14 0.00135 -0.00180 -0.00014
Au15 0.00006 0.00283 0.00196
Au16 0.00027 -0.00348 0.00288
Au17 -0.00055 0.00009 0.00027
Au18 0.00060 -0.00055 -0.00234
Au19 -0.00091 -0.00129 -0.00090
Au20 -0.00207 0.00207 0.00054
Au21 -0.01110 0.01919 -0.01999
Au22 0.00200 -0.00130 -0.00024
Au23 0.13464 -0.01270 0.00650
Au24 0.00091 0.00108 -0.00165
Au25 -0.08958 0.00404 0.00365
Au26 -0.00091 -0.00479 0.00023
Au27 -0.00151 -0.00089 0.00157
Au28 0.00245 0.00491 0.00002
Au29 0.00139 -0.00190 -0.00203
Au30 0.00165 -0.00014 0.00057

Au23 moved by 0.00060 0.01499 -0.00001
Zn1 -0.00126 -0.00003 0.00001
Zn2 0.00122 -0.00120 0.00057
Zn3 0.00067 0.00313 0.00020
Zn4 -0.00247 -0.00070 -0.00059
Zn5 -0.00047 -0.00058 -0.00005
Zn6 0.00065 -0.00103 0.00083
Zn7 0.00031 0.00047 0.00018
Zn8 0.00241 0.00076 0.00048
Zn9 -0.00083 -0.00263 -0.00092
Zn10 0.00125 -0.00007 -0.00023
Zn11 -0.00049 0.00079 -0.00073
Zn12 -0.00108 0.00129 -0.00022
Zn13 0.00117 0.00315 -0.00027
Zn14 0.01353 0.00774 -0.01263
Zn15 -0.00140 0.00098 0.00056
Zn16 -0.01116 0.00526 -0.01655
Zn17 -0.00459 0.01096 -0.00001
Zn18 0.01318 0.00265 -0.01749
Ba1 0.00007 -0.00006 -0.00006
Ba2 0.00087 -0.00044 0.00115
Ba3 0.00074 0.00401 0.00908
Ba4 -0.00074 0.00063 -0.00120
Ba5 -0.00042 -0.00125 -0.00124
Ba6 -0.00216 0.00067 0.00179
Au1 0.00230 0.00055 -0.00103
Au2 -0.00168 0.00109 0.00010
Au3 0.00139 -0.00205 -0.00045
Au4 0.00070 0.00032 -0.00153
Au5 0.00116 0.00139 0.00042
Au6 -0.00085 0.00061 0.00243
Au7 -0.00134 0.00178 0.00002
Au8 0.00009 0.00335 -0.00286
Au9 0.00025 -0.00281 -0.00191
Au10 0.00033 0.00073 -0.00196
Au11 -0.00218 -0.00049 0.00092
Au12 0.00148 -0.00104 0.00002
Au13 -0.00052 -0.00069 0.00189
Au14 0.00135 -0.00167 -0.00017
Au15 -0.00023 0.00276 0.00189
Au16 -0.00016 -0.00361 0.00279
Au17 -0.00053 0.00034 0.00259
Au18 0.00071 -0.00059 -0.00239
Au19 -0.00103 -0.00158 -0.00064
Au20 -0.00144 0.00211 0.00046
Au21 -0.01936 0.01284 -0.01767
Au22 0.00215 -0.00063 -0.00049
Au23 0.00643 -0.05037 0.04756
Au24 0.00136 0.00184 -0.00186
Au25 0.00000 -0.00722 0.01065
Au26 -0.00190 -0.00466 -0.00068
Au27 -0.00159 -0.00098 0.00253
Au28 0.00185 0.00995 -0.00080
Au29 0.00074 -0.00123 -0.00087
Au30 0.00153 0.00548 -0.00161

Au23 moved by -0.00060 -0.01499 0.00001
Zn1 -0.00131 0.00024 0.00131
Zn2 0.00093 -0.00142 0.00018
Zn3 0.00060 0.00340 0.00036
Zn4 -0.00225 -0.00084 -0.00050
Zn5 -0.00066 -0.00054 0.00008
Zn6 0.00095 -0.00050 0.00094
Zn7 0.00081 0.00065 -0.00020
Zn8 0.00231 0.00077 0.00061
Zn9 -0.00043 -0.00388 0.00032
Zn10 0.00133 -0.00012 -0.00113
Zn11 -0.00111 0.00074 -0.00105
Zn12 -0.00107 0.00134 -0.00053
Zn13 0.00015 -0.00629 -0.00038
Zn14 -0.01008 -0.00911 0.01053
Zn15 -0.00159 0.00057 0.00102
Zn16 0.00976 -0.00226 0.01736
Zn17 0.00046 -0.00741 -0.00099
Zn18 -0.00883 -0.00683 0.01883
Ba1 -0.00007 0.00006 0.00006
Ba2 0.00073 -0.00028 0.00125
Ba3 0.00016 -0.00228 -0.00608
Ba4 -0.00086 0.00008 -0.00119
Ba5 -0.00049 -0.00050 -0.00200
Ba6 0.00211 -0.00057 -0.00173
Au1 0.00207 0.00064 -0.00091
Au2 -0.00156 0.00086 0.00038
Au3 0.00170 -0.00224 -0.00043
Au4 0.00072 0.00023 -0.00103
Au5 0.00111 0.00132 0.00107
Au6 -0.00062 0.00050 0.00232
Au7 -0.00133 0.00181 0.00021
Au8 -0.00007 0.00379 -0.00283
Au9 0.00016 -0.00283 -0.00229
Au10 0.00053 0.00072 -0.00202
Au11 -0.00219 -0.00070 0.00101
Au12 0.00176 -0.00091 -0.00051
Au13 -0.00035 -0.00077 0.00208
Au14 0.00132 -0.00191 -0.00006
Au15 -0.00018 0.00288 0.00232
Au16 0.00013 -0.00351 0.00293
Au17 -0.00090 -0.00088 -0.00001
Au18 0.00076 -0.00052 -0.00236
Au19 -0.00123 -0.00111 -0.00085
Au20 -0.00165 0.00219 0.00042
Au21 0.01383 -0.01025 0.01806
Au22 0.00276 -0.00178 -0.00060
Au23 -0.00887 0.05059 -0.04742
Au24 0.00180 0.00017 -0.00086
Au25 -0.00177 0.01099 -0.00667
Au26 -0.00137 -0.00504 0.00077
Au27 -0.00159 -0.00104 0.00022
Au28 0.00144 -0.00035 0.00065
Au29 0.00084 -0.00237 -0.00314
Au30 0.00117 -0.00548 0.00249

Au23 moved by 0.00012 -0.00001 0.01500
Zn1 -0.00088 -0.00018 -0.00008
Zn2 0.00095 -0.00130 0.00032
Zn3 0.00035 0.00358 -0.00001
Zn4 -0.00235 -0.00076 -0.00054
Zn5 -0.00035 -0.00065 0.00004
Zn6 0.00061 -0.00069 0.00088
Zn7 0.00043 0.00062 0.00003
Zn8 0.00242 0.00077 0.00050
Zn9 -0.00014 -0.00368 -0.00004
Zn10 0.00089 0.00030 -0.00122
Zn11 -0.00069 0.00067 -0.00095
Zn12 -0.00082 0.00155 -0.00039
Zn13 -0.00069 -0.00305 -0.00111
Zn14 -0.01178 -0.01331 0.01695
Zn15 -0.00168 0.00103 0.00109
Zn16 0.02755 -0.01042 0.03326
Zn17 0.00021 -0.00143 -0.00155
Zn18 -0.02428 -0.01460 0.03094
Ba1 -0.00005 -0.00008 0.00000
Ba2 0.00087 -0.00032 0.00104
Ba3 0.00079 0.00898 0.01434
Ba4 -0.00080 0.00011 -0.00130
Ba5 -0.00041 -0.00178 -0.00021
Ba6 -0.00072 -0.00002 -0.00002
Au1 0.00209 0.00060 -0.00090
Au2 -0.00171 0.00081 0.00031
Au3 0.00155 -0.00219 -0.00067
Au4 0.00079 0.00046 -0.00157
Au5 0.00116 0.00152 0.00104
Au6 -0.00074 0.00050 0.00237
Au7 -0.00124 0.00178 0.00018
Au8 0.00018 0.00369 -0.00307
Au9 0.00021 -0.00280 -0.00201
Au10 0.00044 0.00065 -0.00200
Au11 -0.00218 -0.00054 0.00090
Au12 0.00177 -0.00091 -0.00034
Au13 -0.00042 -0.00086 0.00201
Au14 0.00127 -0.00168 -0.00018
Au15 -0.00019 0.00303 0.00247
Au16 -0.00015 -0.00339 0.00337
Au17 -0.00066 -0.00118 0.00225
Au18 0.00070 -0.00048 -0.00248
Au19 -0.00125 -0.00153 -0.00106
Au20 -0.00146 0.00235 0.00059
Au21 0.01827 -0.02140 0.02592
Au22 0.00274 -0.00062 -0.00014
Au23 -0.00857 0.04798 -0.11506
Au24 0.00156 0.00237 -0.00105
Au25 -0.00273 0.00915 -0.00738
Au26 -0.00219 -0.00116 0.00437
Au27 -0.00174 -0.00295 0.00137
Au28 0.00097 0.00285 -0.00031
Au29 0.00094 0.00064 -0.00169
Au30 0.00117 -0.00203 0.00079

Au23 moved by -0.00012 0.00001 -0.01500
Zn1 -0.00167 0.00039 0.00139
Zn2 0.00120 -0.00131 0.00043
Zn3 0.00089 0.00294 0.00056
Zn4 -0.00237 -0.00077 -0.00054
Zn5 -0.00078 -0.00047 -0.00001
Zn6 0.00099 -0.00084 0.00090
Zn7 0.00071 0.00050 -0.00005
Zn8 0.00231 0.00076 0.00059
Zn9 -0.00113 -0.00283 -0.00054
Zn10 0.00171 -0.00051 -0.00012
Zn11 -0.00091 0.00085 -0.00084
Zn12 -0.00133 0.00108 -0.00035
Zn13 0.00225 0.00025 0.00043
Zn14 0.01559 0.01250 -0.01932
Zn15 -0.00130 0.00053 0.00049
Zn16 -0.02737 0.01229 -0.03069
Zn17 -0.00479 0.00575 0.00045
Zn18 0.02725 0.00933 -0.02813
Ba1 0.00005 0.00009 0.00000
Ba2 0.00073 -0.00039 0.00135
Ba3 0.00009 -0.00756 -0.01161
Ba4 -0.00080 0.00059 -0.00110
Ba5 -0.00050 0.00002 -0.00303
Ba6 0.00073 0.00006 0.00001
Au1 0.00228 0.00059 -0.00104
Au2 -0.00153 0.00115 0.00018
Au3 0.00154 -0.00210 -0.00021
Au4 0.00064 0.00009 -0.00098
Au5 0.00110 0.00119 0.00046
Au6 -0.00073 0.00061 0.00239
Au7 -0.00143 0.00181 0.00004
Au8 -0.00015 0.00345 -0.00262
Au9 0.00021 -0.00284 -0.00220
Au10 0.00043 0.00080 -0.00197
Au11 -0.00220 -0.00065 0.00103
Au12 0.00147 -0.00104 -0.00015
Au13 -0.00045 -0.00059 0.00195
Au14 0.00140 -0.00190 -0.00004
Au15 -0.00022 0.00261 0.00174
Au16 0.00013 -0.00374 0.00232
Au17 -0.00076 0.00064 0.00026
Au18 0.00078 -0.00063 -0.00227
Au19 -0.00101 -0.00116 -0.00043
Au20 -0.00163 0.00194 0.00030
Au21 -0.02434 0.02499 -0.02590
Au22 0.00218 -0.00179 -0.00095
Au23 0.00615 -0.04780 0.11277
Au24 0.00162 -0.00038 -0.00169
Au25 0.00108 -0.00565 0.01165
Au26 -0.00110 -0.00839 -0.00418
Au27 -0.00144 0.00090 0.00143
Au28 0.00231 0.00679 0.00015
Au29 0.00065 -0.00419 -0.00231
Au30 0.00153 0.00206 0.00001

Au24 moved by 0.01500 -0.00006 0.00001
Zn1 -0.00136 0.00003 0.00084
Zn2 0.00106 -0.00129 0.00046
Zn3 0.00052 0.00310 0.00033
Zn4 -0.00242 -0.00088 -0.00045
Zn5 -0.00058 -0.00047 -0.00002
Zn6 0.00077 -0.00077 0.00094
Zn7 0.00062 0.00065 -0.00006
Zn8 0.00238 0.00076 0.00057
Zn9 0.01021 -0.01438 -0.02410
Zn10 0.01012 0.00765 0.01471
Zn11 -0.00073 0.00083 -0.00073
Zn12 -0.00096 0.00110 -0.00043
Zn13 0.01252 0.00928 0.02053
Zn14 0.00187 0.00299 0.00046
Zn15 -0.00142 0.00077 0.00068
Zn16 -0.00065 0.00142 0.00043
Zn17 0.00723 -0.00946 -0.02021
Zn18 0.00231 -0.00250 0.00037
Ba1 -0.00005 0.00010 0.00003
Ba2 0.00082 -0.00037 0.00127
Ba3 0.00917 0.00157 0.00116
Ba4 -0.00088 0.00043 -0.00120
Ba5 -0.00028 -0.00091 -0.00161
Ba6 -0.00044 0.00022 -0.00020
Au1 0.00227 0.00073 -0.00111
Au2 -0.00151 0.00101 0.00029
Au3 0.00144 -0.00216 -0.00053
Au4 0.00055 0.00021 -0.00129
Au5 0.00112 0.00127 0.00083
Au6 -0.00085 0.00056 0.00234
Au7 -0.00139 0.00181 0.00016
Au8 -0.00013 0.00369 -0.00291
Au9 0.00024 -0.00288 -0.00223
Au10 0.00053 0.00073 -0.00204
Au11 -0.00223 -0.00055 0.00093
Au12 0.00170 -0.00127 -0.00047
Au13 -0.00050 -0.00072 0.00205
Au14 0.00122 -0.00182 -0.00007
Au15 -0.00030 0.00283 0.00214
Au16 -0.00179 -0.00351 0.00263
Au17 -0.00042 -0.00033 0.00111
Au18 0.00081 -0.00065 -0.00247
Au19 -0.00203 -0.00174 -0.00045
Au20 -0.00106 0.00193 -0.00010
Au21 -0.00128 -0.00544 0.00020
Au22 0.00272 -0.00109 -0.00062
Au23 -0.00067 -0.00028 -0.00045
Au24 -0.11129 0.00364 0.01023
Au25 -0.00272 0.00156 0.00196
Au26 -0.00161 -0.00457 0.00009
Au27 -0.00098 -0.00102 0.00123
Au28 0.06679 0.00991 -0.00364
Au29 0.00028 -0.00177 -0.00188
Au30 0.00127 0.00003 0.00027

Au24 moved by -0.01500 0.00006 -0.00001
Zn1 -0.00123 0.00018 0.00049
Zn2 0.00109 -0.00133 0.00028
Zn3 0.00074 0.00343 0.00023
Zn4 -0.00231 -0.00065 -0.00063
Zn5 -0.00055 -0.00065 0.00005
Zn6 0.00084 -0.00075 0.00084
Zn7 0.00051 0.00047 0.00003
Zn8 0.00235 0.00077 0.00051
Zn9 -0.01139 0.00739 0.02270
Zn10 -0.00779 -0.00829 -0.01678
Zn11 -0.00087 0.00070 -0.00106
Zn12 -0.00119 0.00152 -0.00032
Zn13 -0.01074 -0.01160 -0.02024
Zn14 0.00115 -0.00460 -0.00201
Zn15 -0.00158 0.00078 0.00090
Zn16 -0.00090 0.00141 0.00022
Zn17 -0.01193 0.01420 0.02001
Zn18 0.00226 -0.00179 0.00066
Ba1 0.00005 -0.00010 -0.00004
Ba2 0.00077 -0.00034 0.00112
Ba3 -0.00822 0.00056 0.00186
Ba4 -0.00070 0.00028 -0.00119
Ba5 -0.00062 -0.00085 -0.00163
Ba6 0.00044 -0.00028 0.00024
Au1 0.00211 0.00047 -0.00083
Au2 -0.00173 0.00094 0.00019
Au3 0.00164 -0.00213 -0.00036
Au4 0.00088 0.00033 -0.00127
Au5 0.00115 0.00143 0.00067
Au6 -0.00062 0.00055 0.00241
Au7 -0.00128 0.00178 0.00007
Au8 0.00015 0.00344 -0.00280
Au9 0.00017 -0.00276 -0.00198
Au10 0.00034 0.00072 -0.00193
Au11 -0.00215 -0.00064 0.00101
Au12 0.00153 -0.00068 -0.00002
Au13 -0.00036 -0.00073 0.00192
Au14 0.00144 -0.00178 -0.00015
Au15 -0.00012 0.00281 0.00207
Au16 0.00176 -0.00363 0.00306
Au17 -0.00099 -0.00020 0.00146
Au18 0.00066 -0.00046 -0.00229
Au19 -0.00022 -0.00098 -0.00100
Au20 -0.00203 0.00235 0.00097
Au21 -0.00370 0.00770 0.00089
Au22 0.00220 -0.00133 -0.00048
Au23 -0.00202 0.00023 -0.00037
Au24 0.11550 -0.00023 -0.01413
Au25 0.00113 0.00195 0.00206
Au26 -0.00166 -0.00508 0.00009
Au27 -0.00220 -0.00100 0.00150
Au28 -0.06452 -0.00175 0.00459
Au29 0.00131 -0.00179 -0.00215
Au30 0.00143 0.00003 0.00056

Au24 moved by 0.00060 0.01499 -0.00001
Zn1 -0.00117 0.00013 0.00071
Zn2 0.00102 -0.00128 0.00042
Zn3 0.00055 0.00330 0.00031
Zn4 -0.00228 -0.00081 -0.00051
Zn5 -0.00052 -0.00050 -0.00009
Zn6 0.00071 -0.00072 0.00076
Zn7 0.00003 0.00023 0.00047
Zn8 0.00232 0.00083 0.00049
Zn9 -0.01372 0.00485 0.02214
Zn10 0.01027 0.00642 0.01398
Zn11 -0.00014 0.00050 0.00002
Zn12 -0.00090 0.00137 -0.00040
Zn13 0.01288 0.00302 0.01300
Zn14 0.00186 0.00182 -0.00058
Zn15 -0.00155 0.00078 0.00074
Zn16 -0.00018 0.00221 0.00041
Zn17 -0.01421 0.00659 0.01244
Zn18 0.00182 -0.00128 0.00050
Ba1 0.00000 -0.00014 0.00031
Ba2 0.00079 -0.00034 0.00112
Ba3 0.00182 0.00505 -0.00114
Ba4 -0.00105 0.00019 -0.00104
Ba5 -0.00046 -0.00069 -0.00151
Ba6 -0.00026 0.00158 -0.00273
Au1 0.00206 0.00060 -0.00098
Au2 -0.00157 0.00101 0.00025
Au3 0.00157 -0.00217 -0.00049
Au4 0.00061 0.00041 -0.00134
Au5 0.00116 0.00147 0.00089
Au6 -0.00079 0.00051 0.00228
Au7 -0.00138 0.00165 0.00027
Au8 -0.00002 0.00351 -0.00276
Au9 0.00019 -0.00290 -0.00203
Au10 0.00040 0.00075 -0.00193
Au11 -0.00207 -0.00049 0.00097
Au12 0.00123 -0.00071 -0.00072
Au13 -0.00028 -0.00060 0.00205
Au14 0.00134 -0.00169 -0.00053
Au15 -0.00036 0.00287 0.00178
Au16 -0.00035 -0.00400 0.00120
Au17 0.00010 0.00310 0.00192
Au18 0.00082 -0.00028 -0.00258
Au19 -0.00114 -0.00164 0.00305
Au20 -0.00126 0.00206 -0.00065
Au21 -0.00421 0.00872 -0.00150
Au22 0.00249 -0.00124 -0.00050
Au23 -0.00138 0.00083 0.00097
Au24 -0.00128 -0.04356 -0.05070
Au25 -0.00107 0.00493 0.00014
Au26 -0.00150 -0.00487 -0.00012
Au27 -0.00158 -0.00098 0.00162
Au28 0.00865 0.00119 -0.00651
Au29 0.00077 -0.00164 -0.00234
Au30 0.00123 0.00006 -0.00151

Au24 moved by -0.00060 -0.01499 0.00001
Zn1 -0.00142 0.00009 0.00063
Zn2 0.00113 -0.00135 0.00033
Zn3 0.00072 0.00323 0.00026
Zn4 -0.00244 -0.00072 -0.00058
Zn5 -0.00061 -0.00062 0.00012
Zn6 0.00089 -0.00081 0.00102
Zn7 0.00109 0.00088 -0.00049
Zn8 0.00240 0.00069 0.00060
Zn9 0.01278 -0.01134 -0.02325
Zn10 -0.00802 -0.00670 -0.01575
Zn11 -0.00145 0.00102 -0.00179
Zn12 -0.00125 0.00124 -0.00035
Zn13 -0.01107 -0.00589 -0.01332
Zn14 0.00112 -0.00342 -0.00099
Zn15 -0.00146 0.00078 0.00084
Zn16 -0.00136 0.00061 0.00024
Zn17 0.00941 -0.00237 -0.01320
Zn18 0.00275 -0.00300 0.00054
Ba1 0.00000 0.00013 -0.00032
Ba2 0.00081 -0.00037 0.00127
Ba3 -0.00085 -0.00314 0.00424
Ba4 -0.00055 0.00054 -0.00135
Ba5 -0.00045 -0.00108 -0.00173
Ba6 0.00027 -0.00165 0.00290
Au1 0.00232 0.00060 -0.00095
Au2 -0.00168 0.00094 0.00023
Au3 0.00152 -0.00213 -0.00041
Au4 0.00081 0.00013 -0.00122
Au5 0.00110 0.00123 0.00061
Au6 -0.00069 0.00060 0.00247
Au7 -0.00129 0.00194 -0.00004
Au8 0.00004 0.00362 -0.00295
Au9 0.00022 -0.00274 -0.00218
Au10 0.00047 0.00070 -0.00204
Au11 -0.00230 -0.00071 0.00096
Au12 0.00200 -0.00124 0.00023
Au13 -0.00059 -0.00084 0.00191
Au14 0.00133 -0.00189 0.00029
Au15 -0.00005 0.00277 0.00243
Au16 0.00032 -0.00318 0.00448
Au17 -0.00153 -0.00373 0.00059
Au18 0.00066 -0.00082 -0.00218
Au19 -0.00112 -0.00106 -0.00446
Au20 -0.00182 0.00224 0.00156
Au21 -0.00048 -0.00675 0.00264
Au22 0.00244 -0.00117 -0.00059
Au23 -0.00131 -0.00082 -0.00178
Au24 0.00429 0.04580 0.04808
Au25 -0.00051 -0.00122 0.00390
Au26 -0.00177 -0.00477 0.00031
Au27 -0.00160 -0.00105 0.00111
Au28 -0.00554 0.00870 0.00648
Au29 0.00082 -0.00191 -0.00173
Au30 0.00148 -0.00001 0.00235

Au24 moved by 0.00012 -0.00001 0.01500
Zn1 -0.00122 0.00005 0.00040
Zn2 0.00102 -0.00128 0.00037
Zn3 0.00058 0.00314 0.00019
Zn4 -0.00240 -0.00068 -0.00056
Zn5 -0.00063 -0.00057 0.00007
Zn6 0.00086 -0.00079 0.00092
Zn7 0.00130 0.00057 -0.00056
Zn8 0.00241 0.00068 0.00052
Zn9 -0.02479 0.01415 0.02877
Zn10 0.01698 0.01019 0.01345
Zn11 -0.00170 0.00108 -0.00196
Zn12 -0.00107 0.00092 0.00000
Zn13 0.02184 0.01146 0.02896
Zn14 0.00211 -0.00028 -0.00162
Zn15 -0.00153 0.00043 0.00074
Zn16 -0.00077 0.00127 0.00021
Zn17 -0.02181 0.01680 0.02756
Zn18 0.00222 -0.00248 0.00014
Ba1 -0.00004 0.00016 -0.00031
Ba2 0.00082 -0.00043 0.00132
Ba3 -0.00018 -0.00049 0.00207
Ba4 -0.00061 0.00105 -0.00036
Ba5 -0.00036 -0.00070 -0.00164
Ba6 0.00017 -0.00330 0.00500
Au1 0.00223 0.00049 -0.00097
Au2 -0.00151 0.00101 0.00018
Au3 0.00153 -0.00214 -0.00033
Au4 0.00068 0.00029 -0.00136
Au5 0.00111 0.00138 0.00069
Au6 -0.00074 0.00053 0.00244
Au7 -0.00134 0.00180 0.00012
Au8 0.00012 0.00354 -0.00259
Au9 0.00023 -0.00274 -0.00201
Au10 0.00044 0.00065 -0.00181
Au11 -0.00225 -0.00058 0.00103
Au12 0.00133 -0.00178 0.00024
Au13 -0.00060 -0.00078 0.00177
Au14 0.00133 -0.00178 -0.00013
Au15 -0.00022 0.00275 0.00213
Au16 0.00017 -0.00577 0.00203
Au17 -0.00089 0.00006 0.00147
Au18 0.00064 -0.00053 -0.00198
Au19 -0.00038 -0.00552 0.00233
Au20 -0.00177 0.00326 0.00120
Au21 -0.00385 0.00440 -0.00108
Au22 0.00241 -0.00119 -0.00042
Au23 -0.00106 -0.00054 -0.00008
Au24 0.01242 -0.04887 -0.10184
Au25 -0.00047 0.00893 0.00249
Au26 -0.00150 -0.00486 -0.00008
Au27 -0.00172 -0.00075 0.00165
Au28 -0.00133 -0.00177 -0.00857
Au29 0.00061 -0.00166 -0.00064
Au30 0.00116 0.00120 0.00040

Au24 moved by -0.00012 0.00001 -0.01500
Zn1 -0.00137 0.00016 0.00094
Zn2 0.00114 -0.00135 0.00037
Zn3 0.00069 0.00338 0.00038
Zn4 -0.00233 -0.00085 -0.00052
Zn5 -0.00050 -0.00055 -0.00005
Zn6 0.00074 -0.00073 0.00086
Zn7 -0.00020 0.00054 0.00054
Zn8 0.00232 0.00086 0.00056
Zn9 0.02497 -0.02198 -0.03100
Zn10 -0.01537 -0.01115 -0.01563
Zn11 0.00014 0.00044 0.00020
Zn12 -0.00108 0.00171 -0.00075
Zn13 -0.01895 -0.01341 -0.02816
Zn14 0.00089 -0.00127 0.00005
Zn15 -0.00147 0.00112 0.00083
Zn16 -0.00079 0.00154 0.00044
Zn17 0.01602 -0.01162 -0.02723
Zn18 0.00236 -0.00182 0.00089
Ba1 0.00004 -0.00017 0.00031
Ba2 0.00077 -0.00028 0.00108
Ba3 0.00111 0.00233 0.00114
Ba4 -0.00099 -0.00033 -0.00204
Ba5 -0.00055 -0.00106 -0.00159
Ba6 -0.00017 0.00313 -0.00479
Au1 0.00215 0.00070 -0.00096
Au2 -0.00173 0.00094 0.00031
Au3 0.00156 -0.00216 -0.00056
Au4 0.00074 0.00025 -0.00120
Au5 0.00115 0.00132 0.00079
Au6 -0.00074 0.00058 0.00232
Au7 -0.00133 0.00178 0.00011
Au8 -0.00009 0.00359 -0.00311
Au9 0.00018 -0.00290 -0.00221
Au10 0.00043 0.00080 -0.00216
Au11 -0.00212 -0.00060 0.00090
Au12 0.00191 -0.00016 -0.00073
Au13 -0.00027 -0.00067 0.00220
Au14 0.00133 -0.00180 -0.00011
Au15 -0.00019 0.00290 0.00206
Au16 -0.00020 -0.00136 0.00364
Au17 -0.00054 -0.00063 0.00109
Au18 0.00083 -0.00057 -0.00279
Au19 -0.00191 0.00294 -0.00396
Au20 -0.00131 0.00100 -0.00037
Au21 -0.00109 -0.00195 0.00221
Au22 0.00250 -0.00123 -0.00068
Au23 -0.00164 0.00050 -0.00072
Au24 -0.00989 0.05102 0.09892
Au25 -0.00111 -0.00528 0.00152
Au26 -0.00176 -0.00479 0.00025
Au27 -0.00146 -0.00127 0.00108
Au28 0.00466 0.01142 0.00822
Au29 0.00098 -0.00188 -0.00335
Au30 0.00155 -0.00113 0.00046

Au25 moved by 0.01500 -0.00006 0.00001
Zn1 -0.00124 0.00034 0.00076
Zn2 0.00111 -0.00126 0.00041
Zn3 0.00073 0.00325 0.00025
Zn4 -0.00233 -0.00072 -0.00055
Zn5 -0.00059 -0.00057 -0.00001
Zn6 0.00080 -0.00085 0.00083
Zn7 0.00063 0.00056 0.00007
Zn8 0.00233 0.00074 0.00062
Zn9 -0.00047 -0.00342 -0.00054
Zn10 0.00127 -0.00004 -0.00080
Zn11 -0.00078 0.00076 -0.00071
Zn12 -0.00114 0.00138 -0.00047
Zn13 0.01166 -0.02602 0.00778
Zn14 0.00800 -0.01408 0.01036
Zn15 -0.00145 0.00083 0.00069
Zn16 0.00045 0.00265 -0.00573
Zn17 0.01211 0.02594 -0.00817
Zn18 0.00324 -0.00370 0.00548
Ba1 0.00002 -0.00001 0.00007
Ba2 0.00071 -0.00028 0.00119
Ba3 0.00520 -0.00052 -0.00064
Ba4 -0.00080 0.00046 -0.00112
Ba5 -0.00052 -0.00110 -0.00173
Ba6 -0.00129 0.00035 0.00057
Au1 0.00220 0.00057 -0.00085
Au2 -0.00165 0.00084 0.00023
Au3 0.00157 -0.00217 -0.00040
Au4 0.00090 0.00024 -0.00125
Au5 0.00120 0.00127 0.00070
Au6 -0.00069 0.00058 0.00237
Au7 -0.00129 0.00177 0.00010
Au8 0.00020 0.00348 -0.00288
Au9 0.00021 -0.00275 -0.00211
Au10 0.00045 0.00074 -0.00200
Au11 -0.00227 -0.00070 0.00093
Au12 0.00157 -0.00097 -0.00013
Au13 -0.00043 -0.00072 0.00197
Au14 0.00135 -0.00180 -0.00017
Au15 -0.00018 0.00292 0.00206
Au16 0.00013 -0.00342 0.00285
Au17 -0.00104 -0.00013 0.00132
Au18 0.00062 -0.00053 -0.00234
Au19 -0.00080 -0.00148 -0.00076
Au20 -0.00146 0.00214 0.00050
Au21 0.00542 0.01951 -0.01370
Au22 0.00242 -0.00151 -0.00033
Au23 0.08744 -0.00195 -0.00233
Au24 -0.00033 0.00083 -0.00103
Au25 -0.13287 0.00072 0.00921
Au26 -0.00123 -0.00467 0.00015
Au27 -0.00210 -0.00102 0.00119
Au28 0.00144 0.00528 -0.00060
Au29 0.00083 -0.00177 -0.00182
Au30 0.00075 -0.00002 0.00054

Au25 moved by -0.01500 0.00006 -0.00001
Zn1 -0.00135 -0.00012 0.00058
Zn2 0.00105 -0.00136 0.00034
Zn3 0.00055 0.00328 0.00033
Zn4 -0.00240 -0.00081 -0.00054
Zn5 -0.00053 -0.00055 0.00003
Zn6 0.00080 -0.00068 0.00095
Zn7 0.00049 0.00056 -0.00009
Zn8 0.00240 0.00079 0.00046
Zn9 -0.00080 -0.00309 -0.00003
Zn10 0.00130 -0.00018 -0.00054
Zn11 -0.00082 0.00076 -0.00106
Zn12 -0.00101 0.00124 -0.00028
Zn13 -0.01002 0.02229 -0.00812
Zn14 -0.00513 0.01316 -0.01238
Zn15 -0.00156 0.00072 0.00090
Zn16 -0.00201 0.00013 0.00664
Zn17 -0.01704 -0.02277 0.00753
Zn18 0.00131 -0.00063 -0.00423
Ba1 -0.00002 0.00001 -0.00007
Ba2 0.00088 -0.00043 0.00120
Ba3 -0.00427 0.00216 0.00361
Ba4 -0.00078 0.00025 -0.00127
Ba5 -0.00039 -0.00067 -0.00148
Ba6 0.00128 -0.00031 -0.00054
Au1 0.00218 0.00062 -0.00108
Au2 -0.00159 0.00111 0.00026
Au3 0.00152 -0.00212 -0.00050
Au4 0.00052 0.00031 -0.00130
Au5 0.00107 0.00143 0.00080
Au6 -0.00079 0.00053 0.00238
Au7 -0.00137 0.00181 0.00013
Au8 -0.00018 0.00365 -0.00283
Au9 0.00020 -0.00289 -0.00210
Au10 0.00042 0.00071 -0.00198
Au11 -0.00211 -0.00049 0.00101
Au12 0.00167 -0.00098 -0.00036
Au13 -0.00043 -0.00073 0.00201
Au14 0.00131 -0.00179 -0.00006
Au15 -0.00024 0.00272 0.00216
Au16 -0.00016 -0.00371 0.00286
Au17 -0.00038 -0.00043 0.00125
Au18 0.00085 -0.00058 -0.00241
Au19 -0.00147 -0.00123 -0.00073
Au20 -0.00163 0.00216 0.00038
Au21 -0.01025 -0.01643 0.01432
Au22 0.00250 -0.00091 -0.00077
Au23 -0.09066 0.00336 0.00294
Au24 0.00352 0.00126 -0.00164
Au25 0.13216 0.00220 -0.00672
Au26 -0.00204 -0.00499 0.00003
Au27 -0.00107 -0.00100 0.00155
Au28 0.00183 0.00439 0.00043
Au29 0.00074 -0.00178 -0.00222
Au30 0.00195 0.00004 0.00027

Au25 moved by 0.00060 0.01499 -0.00001
Zn1 -0.00130 0.00017 0.00095
Zn2 0.00112 -0.00141 0.00030
Zn3 0.00066 0.00334 0.00049
Zn4 -0.00224 -0.00072 -0.00052
Zn5 -0.00061 -0.00052 -0.00005
Zn6 0.00083 -0.00071 0.00084
Zn7 0.00050 0.00055 0.00015
Zn8 0.00237 0.00078 0.00052
Zn9 -0.00015 -0.00308 -0.00115
Zn10 0.00096 -0.00032 -0.00110
Zn11 -0.00065 0.00079 -0.00070
Zn12 -0.00097 0.00150 -0.00022
Zn13 -0.02490 0.02843 -0.01190
Zn14 -0.01270 0.01822 -0.01288
Zn15 -0.00143 0.00092 0.00072
Zn16 0.00155 0.00043 -0.00271
Zn17 0.02326 0.02858 -0.01084
Zn18 0.00069 -0.00302 -0.00106
Ba1 -0.00007 0.00002 0.00003
Ba2 0.00075 -0.00034 0.00108
Ba3 -0.00015 0.00051 0.00209
Ba4 -0.00085 0.00035 -0.00140
Ba5 -0.00046 -0.00100 -0.00236
Ba6 0.00072 0.01658 0.01004
Au1 0.00210 0.00065 -0.00086
Au2 -0.00177 0.00085 0.00033
Au3 0.00166 -0.00218 -0.00036
Au4 0.00084 0.00010 -0.00134
Au5 0.00106 0.00122 0.00069
Au6 -0.00070 0.00041 0.00242
Au7 -0.00132 0.00177 0.00031
Au8 -0.00001 0.00382 -0.00275
Au9 0.00024 -0.00278 -0.00216
Au10 0.00039 0.00063 -0.00207
Au11 -0.00224 -0.00067 0.00094
Au12 0.00166 -0.00094 -0.00004
Au13 -0.00054 -0.00086 0.00211
Au14 0.00141 -0.00167 -0.00019
Au15 -0.00014 0.00282 0.00205
Au16 0.00008 -0.00347 0.00347
Au17 -0.00108 -0.00009 -0.00164
Au18 0.00065 -0.00057 -0.00242
Au19 -0.00135 -0.00129 -0.00045
Au20 -0.00139 0.00226 0.00032
Au21 0.01781 0.02506 -0.01762
Au22 0.00220 -0.00101 -0.00073
Au23 -0.00069 -0.00923 0.00693
Au24 0.00133 0.00400 0.00563
Au25 -0.00757 -0.10914 0.03939
Au26 -0.00172 -0.00481 0.00046
Au27 -0.00159 -0.00087 0.00147
Au28 0.00149 0.00631 -0.00270
Au29 0.00080 -0.00092 -0.00432
Au30 0.00145 0.00057 0.00283

Au25 moved by -0.00060 -0.01499 0.00001
Zn1 -0.00128 0.00005 0.00038
Zn2 0.00104 -0.00121 0.00044
Zn3 0.00060 0.00319 0.00008
Zn4 -0.00249 -0.00081 -0.00056
Zn5 -0.00051 -0.00059 0.00007
Zn6 0.00076 -0.00081 0.00094
Zn7 0.00062 0.00058 -0.00017
Zn8 0.00236 0.00075 0.00057
Zn9 -0.00110 -0.00345 0.00057
Zn10 0.00160 0.00010 -0.00023
Zn11 -0.00095 0.00074 -0.00108
Zn12 -0.00119 0.00113 -0.00053
Zn13 0.02803 -0.03314 0.01216
Zn14 0.01488 -0.01892 0.01058
Zn15 -0.00158 0.00064 0.00085
Zn16 -0.00307 0.00243 0.00333
Zn17 -0.02946 -0.02598 0.01064
Zn18 0.00386 -0.00125 0.00209
Ba1 0.00007 -0.00002 -0.00003
Ba2 0.00085 -0.00038 0.00131
Ba3 0.00106 0.00125 0.00108
Ba4 -0.00074 0.00036 -0.00102
Ba5 -0.00045 -0.00076 -0.00087
Ba6 -0.00070 -0.01604 -0.00959
Au1 0.00227 0.00054 -0.00108
Au2 -0.00147 0.00109 0.00016
Au3 0.00143 -0.00211 -0.00053
Au4 0.00058 0.00044 -0.00121
Au5 0.00120 0.00148 0.00081
Au6 -0.00078 0.00070 0.00234
Au7 -0.00134 0.00182 -0.00008
Au8 0.00003 0.00331 -0.00295
Au9 0.00017 -0.00286 -0.00204
Au10 0.00048 0.00082 -0.00190
Au11 -0.00213 -0.00052 0.00100
Au12 0.00159 -0.00102 -0.00045
Au13 -0.00033 -0.00059 0.00186
Au14 0.00126 -0.00192 -0.00004
Au15 -0.00027 0.00282 0.00217
Au16 -0.00011 -0.00366 0.00224
Au17 -0.00035 -0.00048 0.00416
Au18 0.00082 -0.00054 -0.00233
Au19 -0.00092 -0.00141 -0.00104
Au20 -0.00169 0.00205 0.00057
Au21 -0.02163 -0.02152 0.01773
Au22 0.00273 -0.00140 -0.00038
Au23 -0.00187 0.00896 -0.00769
Au24 0.00185 -0.00216 -0.00859
Au25 0.00558 0.11416 -0.03555
Au26 -0.00156 -0.00485 -0.00027
Au27 -0.00158 -0.00114 0.00127
Au28 0.00179 0.00333 0.00252
Au29 0.00077 -0.00263 0.00030
Au30 0.00126 -0.00056 -0.00201

Au25 moved by 0.00012 -0.00001 0.01500
Zn1 -0.00117 0.00004 0.00092
Zn2 0.00121 -0.00109 0.00037
Zn3 0.00040 0.00309 0.00053
Zn4 -0.00242 -0.00085 -0.00051
Zn5 -0.00065 -0.00048 0.00011
Zn6 0.00092 -0.00076 0.00098
Zn7 0.00051 0.00053 0.00018
Zn8 0.00247 0.00070 0.00050
Zn9 -0.00049 -0.00341 -0.00002
Zn10 0.00112 0.00049 -0.00057
Zn11 -0.00068 0.00074 -0.00075
Zn12 -0.00087 0.00115 -0.00024
Zn13 0.00972 -0.01727 0.00173
Zn14 0.01197 -0.01141 0.00628
Zn15 -0.00112 0.00001 0.00065
Zn16 -0.00221 0.00176 0.00717
Zn17 -0.01186 -0.01240 0.00190
Zn18 0.00316 -0.00218 0.00583
Ba1 -0.00002 0.00005 0.00015
Ba2 0.00080 -0.00049 0.00122
Ba3 -0.00196 0.00174 0.00376
Ba4 -0.00080 0.00041 -0.00177
Ba5 -0.00047 -0.00028 -0.00304
Ba6 0.00079 0.01061 0.00472
Au1 0.00231 0.00060 -0.00106
Au2 -0.00166 0.00108 0.00023
Au3 0.00154 -0.00211 -0.00019
Au4 0.00062 0.00054 -0.00112
Au5 0.00112 0.00132 0.00041
Au6 -0.00071 0.00045 0.00251
Au7 -0.00139 0.00183 0.00010
Au8 -0.00013 0.00350 -0.00251
Au9 0.00023 -0.00279 -0.00220
Au10 0.00043 0.00065 -0.00183
Au11 -0.00225 -0.00061 0.00088
Au12 0.00151 -0.00086 0.00003
Au13 -0.00048 -0.00075 0.00215
Au14 0.00133 -0.00179 -0.00002
Au15 -0.00027 0.00272 0.00203
Au16 -0.00033 -0.00346 0.00249
Au17 -0.00066 -0.00007 0.00421
Au18 0.00068 -0.00061 -0.00230
Au19 -0.00118 -0.00117 -0.00029
Au20 -0.00167 0.00205 0.00019
Au21 -0.01540 -0.01310 0.00681
Au22 0.00194 -0.00194 -0.00061
Au23 -0.00296 0.00875 -0.01003
Au24 0.00152 -0.00082 -0.00085
Au25 0.00626 0.03856 -0.03627
Au26 -0.00186 -0.00556 -0.00044
Au27 -0.00146 -0.00132 0.00274
Au28 0.00221 0.00718 0.00069
Au29 0.00098 -0.00413 0.00342
Au30 0.00137 0.00115 0.00073

Au25 moved by -0.00012 0.00001 -0.01500
Zn1 -0.00142 0.00018 0.00043
Zn2 0.00095 -0.00153 0.00038
Zn3 0.00087 0.00345 0.00005
Zn4 -0.00231 -0.00068 -0.00057
Zn5 -0.00048 -0.00064 -0.00009
Zn6 0.00069 -0.00076 0.00080
Zn7 0.00062 0.00059 -0.00021
Zn8 0.00225 0.00083 0.00059
Zn9 -0.00077 -0.00311 -0.00055
Zn10 0.00146 -0.00069 -0.00077
Zn11 -0.00093 0.00078 -0.00104
Zn12 -0.00130 0.00147 -0.00052
Zn13 -0.00807 0.01427 -0.00252
Zn14 -0.00935 0.01031 -0.00796
Zn15 -0.00188 0.00154 0.00093
Zn16 0.00036 0.00103 -0.00598
Zn17 0.00718 0.01655 -0.00309
Zn18 0.00166 -0.00214 -0.00440
Ba1 0.00002 -0.00006 -0.00014
Ba2 0.00079 -0.00023 0.00117
Ba3 0.00293 -0.00004 -0.00066
Ba4 -0.00079 0.00031 -0.00064
Ba5 -0.00044 -0.00149 -0.00019
Ba6 -0.00078 -0.01031 -0.00466
Au1 0.00206 0.00059 -0.00088
Au2 -0.00158 0.00087 0.00026
Au3 0.00154 -0.00218 -0.00070
Au4 0.00081 0.00000 -0.00143
Au5 0.00114 0.00138 0.00108
Au6 -0.00077 0.00066 0.00224
Au7 -0.00127 0.00176 0.00013
Au8 0.00016 0.00363 -0.00319
Au9 0.00018 -0.00284 -0.00201
Au10 0.00043 0.00079 -0.00214
Au11 -0.00213 -0.00058 0.00106
Au12 0.00174 -0.00109 -0.00052
Au13 -0.00038 -0.00070 0.00181
Au14 0.00133 -0.00180 -0.00021
Au15 -0.00014 0.00292 0.00220
Au16 0.00032 -0.00366 0.00319
Au17 -0.00077 -0.00055 -0.00164
Au18 0.00080 -0.00050 -0.00245
Au19 -0.00109 -0.00152 -0.00120
Au20 -0.00141 0.00225 0.00070
Au21 0.01091 0.01603 -0.00578
Au22 0.00298 -0.00048 -0.00049
Au23 0.00034 -0.00873 0.00900
Au24 0.00166 0.00294 -0.00182
Au25 -0.00799 -0.03583 0.03993
Au26 -0.00141 -0.00411 0.00064
Au27 -0.00172 -0.00070 0.00003
Au28 0.00106 0.00244 -0.00086
Au29 0.00060 0.00050 -0.00741
Au30 0.00133 -0.00112 0.00012

Au26 moved by 0.01500 -0.00006 0.00001
Zn1 0.00074 -0.00299 -0.00796
Zn2 0.00105 -0.00112 0.00081
Zn3 0.00199 0.00407 0.00489
Zn4 -0.00236 -0.00083 -0.00055
Zn5 -0.00053 -0.00080 -0.00006
Zn6 0.00091 -0.00050 0.00057
Zn7 0.00060 0.00054 0.00009
Zn8 0.00228 0.00085 0.00057
Zn9 -0.00061 -0.00321 -0.00026
Zn10 0.00128 -0.00006 -0.00090
Zn11 -0.00081 0.00085 -0.00088
Zn12 -0.00111 0.00130 -0.00047
Zn13 0.00086 -0.00162 -0.00031
Zn14 0.00156 -0.00075 -0.00067
Zn15 0.00462 -0.01494 -0.00228
Zn16 0.00948 -0.01424 -0.01468
Zn17 -0.00208 0.00255 -0.00026
Zn18 0.01169 0.01323 0.01526
Ba1 -0.00013 -0.00008 0.00007
Ba2 0.00058 -0.00052 0.00144
Ba3 0.00040 0.00105 0.00167
Ba4 -0.00078 0.00040 -0.00134
Ba5 -0.00124 -0.00003 -0.00200
Ba6 0.00370 -0.00072 0.00048
Au1 0.00225 0.00061 -0.00086
Au2 -0.00124 0.00064 0.00005
Au3 0.00119 -0.00219 -0.00043
Au4 0.00095 0.00098 -0.00150
Au5 0.00152 0.00157 0.00057
Au6 -0.00070 0.00058 0.00234
Au7 -0.00122 0.00176 0.00004
Au8 0.00032 0.00353 -0.00261
Au9 0.00039 -0.00287 -0.00208
Au10 0.00052 0.00071 -0.00206
Au11 -0.00223 -0.00071 0.00089
Au12 0.00154 -0.00109 -0.00031
Au13 -0.00049 -0.00075 0.00200
Au14 0.00132 -0.00180 -0.00015
Au15 -0.00014 0.00285 0.00219
Au16 -0.00007 -0.00362 0.00286
Au17 -0.00057 -0.00031 0.00127
Au18 0.00079 -0.00055 -0.00235
Au19 -0.00126 -0.00136 -0.00074
Au20 -0.00151 0.00217 0.00048
Au21 -0.00238 0.00147 0.00032
Au22 0.02141 0.02674 0.00677
Au23 -0.00208 -0.00026 -0.00095
Au24 0.00161 0.00114 -0.00124
Au25 -0.00039 0.00168 0.00180
Au26 -0.11821 -0.01893 0.00362
Au27 0.06358 0.00271 -0.00157
Au28 0.00188 0.00457 0.00011
Au29 0.00060 -0.00193 -0.00145
Au30 0.00053 0.00023 -0.00024

Au26 moved by -0.01500 0.00006 -0.00001
Zn1 -0.00334 0.00330 0.00968
Zn2 0.00111 -0.00151 -0.00006
Zn3 -0.00072 0.00251 -0.00411
Zn4 -0.00236 -0.00070 -0.00054
Zn5 -0.00061 -0.00033 0.00009
Zn6 0.00070 -0.00103 0.00122
Zn7 0.00052 0.00058 -0.00011
Zn8 0.00245 0.00068 0.00051
Zn9 -0.00066 -0.00332 -0.00030
Zn10 0.00130 -0.00016 -0.00043
Zn11 -0.00079 0.00068 -0.00090
Zn12 -0.00104 0.00133 -0.00028
Zn13 0.00068 -0.00120 -0.00034
Zn14 0.00144 -0.00080 -0.00090
Zn15 -0.00760 0.01706 0.00401
Zn16 -0.01090 0.01636 0.01475
Zn17 -0.00247 0.00174 -0.00076
Zn18 -0.00729 -0.01823 -0.01482
Ba1 0.00013 0.00008 -0.00007
Ba2 0.00101 -0.00018 0.00096
Ba3 0.00051 0.00071 0.00157
Ba4 -0.00082 0.00031 -0.00105
Ba5 0.00034 -0.00180 -0.00119
Ba6 -0.00373 0.00086 -0.00069
Au1 0.00213 0.00059 -0.00108
Au2 -0.00200 0.00132 0.00044
Au3 0.00189 -0.00211 -0.00046
Au4 0.00046 -0.00043 -0.00103
Au5 0.00073 0.00113 0.00093
Au6 -0.00078 0.00053 0.00242
Au7 -0.00145 0.00183 0.00018
Au8 -0.00028 0.00361 -0.00311
Au9 0.00003 -0.00277 -0.00214
Au10 0.00035 0.00074 -0.00191
Au11 -0.00215 -0.00048 0.00104
Au12 0.00170 -0.00086 -0.00018
Au13 -0.00037 -0.00070 0.00197
Au14 0.00134 -0.00179 -0.00008
Au15 -0.00027 0.00279 0.00202
Au16 0.00005 -0.00352 0.00284
Au17 -0.00086 -0.00025 0.00130
Au18 0.00069 -0.00056 -0.00240
Au19 -0.00101 -0.00134 -0.00075
Au20 -0.00157 0.00213 0.00041
Au21 -0.00253 0.00095 0.00078
Au22 -0.01607 -0.02786 -0.00747
Au23 -0.00063 0.00022 0.00015
Au24 0.00156 0.00087 -0.00150
Au25 -0.00120 0.00187 0.00224
Au26 0.11555 0.01013 -0.00442
Au27 -0.06771 -0.00623 0.00538
Au28 0.00139 0.00509 -0.00028
Au29 0.00099 -0.00163 -0.00258
Au30 0.00215 -0.00020 0.00107

Au26 moved by 0.00060 0.01499 -0.00001
Zn1 -0.00425 -0.00025 0.00415
Zn2 0.00128 -0.00155 0.00082
Zn3 0.00346 0.00278 0.00278
Zn4 -0.00241 -0.00072 -0.00054
Zn5 -0.00063 -0.00073 -0.00010
Zn6 0.00092 -0.00078 0.00067
Zn7 0.00054 0.00055 -0.00001
Zn8 0.00235 0.00078 0.00051
Zn9 -0.00055 -0.00321 -0.00028
Zn10 0.00114 -0.00003 -0.00067
Zn11 -0.00073 0.00083 -0.00098
Zn12 -0.00095 0.00128 -0.00038
Zn13 0.00056 -0.00190 -0.00024
Zn14 0.00133 -0.00070 -0.00094
Zn15 -0.02246 0.02882 0.00574
Zn16 -0.01554 0.01940 0.01595
Zn17 -0.00226 0.00194 -0.00025
Zn18 0.01757 0.01863 0.01721
Ba1 -0.00005 -0.00011 -0.00025
Ba2 0.00084 -0.00032 0.00197
Ba3 0.00058 0.00085 0.00192
Ba4 -0.00080 0.00057 -0.00111
Ba5 -0.00058 0.01294 -0.01133
Ba6 0.00103 0.00006 -0.00016
Au1 0.00225 0.00046 -0.00101
Au2 -0.00187 0.00115 0.00039
Au3 0.00143 -0.00190 -0.00096
Au4 0.00066 0.00218 -0.00310
Au5 0.00141 0.00154 -0.00009
Au6 -0.00075 0.00044 0.00234
Au7 -0.00132 0.00183 0.00007
Au8 -0.00009 0.00367 -0.00174
Au9 0.00023 -0.00267 -0.00230
Au10 0.00047 0.00099 -0.00171
Au11 -0.00221 -0.00059 0.00104
Au12 0.00141 -0.00109 -0.00015
Au13 -0.00049 -0.00072 0.00179
Au14 0.00135 -0.00181 -0.00006
Au15 -0.00016 0.00270 0.00198
Au16 -0.00011 -0.00378 0.00285
Au17 -0.00070 -0.00032 0.00109
Au18 0.00080 -0.00059 -0.00231
Au19 -0.00123 -0.00145 -0.00061
Au20 -0.00154 0.00218 0.00029
Au21 -0.00224 0.00114 0.00016
Au22 0.03335 0.03008 0.01013
Au23 -0.00143 0.00017 0.00316
Au24 0.00185 0.00095 -0.00140
Au25 -0.00061 0.00179 0.00129
Au26 -0.02154 -0.12083 -0.03882
Au27 0.00682 -0.00470 -0.00538
Au28 0.00139 0.00519 -0.00014
Au29 0.00125 -0.00031 0.00035
Au30 0.00126 0.00516 -0.00163

Au26 moved by -0.00060 -0.01499 0.00001
Zn1 0.00168 0.00039 -0.00280
Zn2 0.00088 -0.00107 -0.00007
Zn3 -0.00219 0.00370 -0.00218
Zn4 -0.00231 -0.00080 -0.00055
Zn5 -0.00050 -0.00040 0.00013
Zn6 0.00068 -0.00075 0.00111
Zn7 0.00059 0.00057 -0.00001
Zn8 0.00238 0.00075 0.00057
Zn9 -0.00072 -0.00331 -0.00029
Zn10 0.00145 -0.00018 -0.00067
Zn11 -0.00087 0.00069 -0.00080
Zn12 -0.00120 0.00134 -0.00037
Zn13 0.00096 -0.00090 -0.00041
Zn14 0.00167 -0.00085 -0.00063
Zn15 0.01819 -0.02522 -0.00351
Zn16 0.01484 -0.01732 -0.01614
Zn17 -0.00228 0.00234 -0.00077
Zn18 -0.01394 -0.02386 -0.01718
Ba1 0.00005 0.00011 0.00025
Ba2 0.00076 -0.00039 0.00044
Ba3 0.00033 0.00091 0.00131
Ba4 -0.00079 0.00014 -0.00128
Ba5 -0.00029 -0.01523 0.00852
Ba6 -0.00102 -0.00005 0.00011
Au1 0.00213 0.00073 -0.00092
Au2 -0.00137 0.00080 0.00009
Au3 0.00166 -0.00240 0.00008
Au4 0.00077 -0.00161 0.00056
Au5 0.00086 0.00115 0.00160
Au6 -0.00073 0.00068 0.00241
Au7 -0.00135 0.00176 0.00016
Au8 0.00012 0.00346 -0.00395
Au9 0.00019 -0.00297 -0.00192
Au10 0.00039 0.00046 -0.00226
Au11 -0.00217 -0.00061 0.00089
Au12 0.00183 -0.00085 -0.00034
Au13 -0.00038 -0.00073 0.00218
Au14 0.00131 -0.00177 -0.00017
Au15 -0.00025 0.00293 0.00223
Au16 0.00008 -0.00335 0.00286
Au17 -0.00073 -0.00024 0.00147
Au18 0.00068 -0.00052 -0.00244
Au19 -0.00103 -0.00125 -0.00088
Au20 -0.00154 0.00212 0.00060
Au21 -0.00268 0.00127 0.00094
Au22 -0.02662 -0.03055 -0.01042
Au23 -0.00128 -0.00021 -0.00402
Au24 0.00133 0.00106 -0.00134
Au25 -0.00097 0.00177 0.00276
Au26 0.01783 0.10930 0.03899
Au27 -0.01009 0.00292 0.00817
Au28 0.00189 0.00446 -0.00003
Au29 0.00035 -0.00324 -0.00443
Au30 0.00144 -0.00516 0.00235

Au26 moved by 0.00012 -0.00001 0.01500
Zn1 -0.00723 0.00153 0.01598
Zn2 0.00094 -0.00073 0.00018
Zn3 0.00191 0.00243 0.00559
Zn4 -0.00239 -0.00075 -0.00050
Zn5 -0.00067 -0.00062 0.00032
Zn6 0.00096 -0.00075 0.00129
Zn7 0.00066 0.00063 -0.00001
Zn8 0.00243 0.00073 0.00054
Zn9 -0.00069 -0.00336 -0.00030
Zn10 0.00141 -0.00020 -0.00066
Zn11 -0.00087 0.00077 -0.00089
Zn12 -0.00104 0.00142 -0.00032
Zn13 0.00035 -0.00204 -0.00009
Zn14 0.00141 -0.00066 -0.00080
Zn15 -0.00700 0.01243 0.00245
Zn16 -0.01495 0.01618 0.01110
Zn17 -0.00196 0.00177 -0.00030
Zn18 0.01492 0.01250 0.01070
Ba1 -0.00002 0.00009 -0.00023
Ba2 0.00076 -0.00068 0.00028
Ba3 0.00038 0.00079 0.00107
Ba4 -0.00077 0.00034 -0.00096
Ba5 -0.00050 -0.01133 0.00336
Ba6 0.00083 -0.00016 0.00098
Au1 0.00222 0.00052 -0.00093
Au2 -0.00165 0.00136 0.00043
Au3 0.00131 -0.00152 0.00121
Au4 0.00124 0.00023 0.00018
Au5 0.00110 0.00196 0.00093
Au6 -0.00067 0.00052 0.00241
Au7 -0.00137 0.00176 0.00035
Au8 0.00008 0.00442 0.00042
Au9 0.00035 -0.00280 -0.00196
Au10 0.00049 0.00058 -0.00190
Au11 -0.00227 -0.00057 0.00088
Au12 0.00161 -0.00085 -0.00037
Au13 -0.00044 -0.00076 0.00192
Au14 0.00132 -0.00173 -0.00004
Au15 -0.00019 0.00286 0.00229
Au16 0.00000 -0.00352 0.00286
Au17 -0.00076 -0.00008 0.00135
Au18 0.00069 -0.00052 -0.00242
Au19 -0.00112 -0.00147 -0.00087
Au20 -0.00156 0.00214 0.00048
Au21 -0.00246 0.00105 0.00085
Au22 0.01421 0.01489 -0.00094
Au23 -0.00152 -0.00071 0.00385
Au24 0.00159 0.00078 -0.00153
Au25 -0.00073 0.00213 0.00145
Au26 0.00152 -0.04336 -0.05193
Au27 -0.00518 -0.00733 -0.00712
Au28 0.00183 0.00476 0.00040
Au29 0.00026 -0.00436 -0.00124
Au30 0.00124 -0.00072 0.00018

Au26 moved by -0.00012 0.00001 -0.01500
Zn1 0.00400 -0.00113 -0.01350
Zn2 0.00122 -0.00188 0.00056
Zn3 -0.00043 0.00412 -0.00469
Zn4 -0.00233 -0.00078 -0.00058
Zn5 -0.00047 -0.00050 -0.00028
Zn6 0.00065 -0.00078 0.00050
Zn7 0.00047 0.00049 -0.00002
Zn8 0.00230 0.00080 0.00054
Zn9 -0.00057 -0.00316 -0.00027
Zn10 0.00117 -0.00002 -0.00068
Zn11 -0.00073 0.00076 -0.00089
Zn12 -0.00111 0.00120 -0.00043
Zn13 0.00119 -0.00078 -0.00058
Zn14 0.00158 -0.00091 -0.00078
Zn15 0.00399 -0.01079 -0.00098
Zn16 0.01402 -0.01405 -0.01070
Zn17 -0.00260 0.00251 -0.00074
Zn18 -0.01093 -0.01749 -0.00994
Ba1 0.00002 -0.00008 0.00023
Ba2 0.00084 -0.00003 0.00212
Ba3 0.00053 0.00096 0.00216
Ba4 -0.00082 0.00037 -0.00144
Ba5 -0.00040 0.00926 -0.00649
Ba6 -0.00087 0.00021 -0.00109
Au1 0.00216 0.00068 -0.00101
Au2 -0.00160 0.00060 0.00006
Au3 0.00178 -0.00277 -0.00205
Au4 0.00020 0.00032 -0.00270
Au5 0.00115 0.00076 0.00060
Au6 -0.00080 0.00059 0.00235
Au7 -0.00130 0.00182 -0.00012
Au8 -0.00004 0.00276 -0.00606
Au9 0.00006 -0.00284 -0.00226
Au10 0.00038 0.00087 -0.00207
Au11 -0.00210 -0.00062 0.00105
Au12 0.00163 -0.00110 -0.00011
Au13 -0.00043 -0.00069 0.00205
Au14 0.00134 -0.00185 -0.00019
Au15 -0.00022 0.00277 0.00192
Au16 -0.00002 -0.00362 0.00285
Au17 -0.00066 -0.00046 0.00120
Au18 0.00079 -0.00059 -0.00233
Au19 -0.00114 -0.00124 -0.00062
Au20 -0.00153 0.00215 0.00042
Au21 -0.00247 0.00136 0.00024
Au22 -0.00923 -0.01719 -0.00035
Au23 -0.00118 0.00073 -0.00468
Au24 0.00159 0.00122 -0.00121
Au25 -0.00085 0.00141 0.00253
Au26 -0.00446 0.03491 0.05152
Au27 0.00208 0.00527 0.00966
Au28 0.00144 0.00489 -0.00057
Au29 0.00132 0.00083 -0.00280
Au30 0.00145 0.00073 0.00065
```

### The stretched cell

Its vectors, as rows in Å, are:

```
 5.4461  -0.0214   0.0027
 0.3270   8.0931   0.0003
 0.1818  -0.0036  24.2155
```

It returned this stress in GPa, positive in tension:

```
 1.0220   0.0001  -0.0026
 0.0001   1.0215   0.0046
-0.0026   0.0046   1.0154
```

So its pressure is -1.0185 GPa from the relaxed cell's -0.0011, at a volume +1.20% from it. The largest force left on an atom is 5.3 meV/Å. Its displaced cells returned these forces in eV/Å, with the shifts in Å:

```
at rest
Zn1 -0.00124 0.00018 0.00074
Zn2 0.00104 -0.00129 0.00029
Zn3 0.00063 0.00344 0.00022
Zn4 -0.00232 -0.00077 -0.00061
Zn5 -0.00058 -0.00054 -0.00009
Zn6 0.00082 -0.00077 0.00067
Zn7 0.00058 0.00054 0.00009
Zn8 0.00232 0.00077 0.00061
Zn9 -0.00063 -0.00344 -0.00022
Zn10 0.00124 -0.00018 -0.00074
Zn11 -0.00082 0.00077 -0.00067
Zn12 -0.00104 0.00129 -0.00029
Zn13 0.00087 -0.00136 -0.00027
Zn14 0.00146 -0.00070 -0.00072
Zn15 -0.00146 0.00070 0.00072
Zn16 -0.00087 0.00136 0.00027
Zn17 -0.00233 0.00213 -0.00049
Zn18 0.00233 -0.00213 0.00049
Ba1 0.00000 0.00000 0.00000
Ba2 0.00092 -0.00045 0.00109
Ba3 0.00070 0.00071 0.00174
Ba4 -0.00092 0.00045 -0.00109
Ba5 -0.00070 -0.00071 -0.00174
Ba6 0.00000 0.00000 0.00000
Au1 0.00203 0.00068 -0.00104
Au2 -0.00160 0.00084 0.00024
Au3 0.00147 -0.00197 -0.00010
Au4 0.00065 0.00007 -0.00090
Au5 0.00114 0.00179 0.00023
Au6 -0.00068 0.00047 0.00214
Au7 -0.00128 0.00160 0.00019
Au8 -0.00007 0.00352 -0.00264
Au9 0.00027 -0.00274 -0.00194
Au10 0.00043 0.00045 -0.00178
Au11 -0.00203 -0.00068 0.00104
Au12 0.00160 -0.00084 -0.00024
Au13 -0.00043 -0.00045 0.00178
Au14 0.00128 -0.00160 -0.00019
Au15 -0.00027 0.00274 0.00194
Au16 0.00007 -0.00352 0.00264
Au17 -0.00065 -0.00007 0.00090
Au18 0.00068 -0.00047 -0.00214
Au19 -0.00114 -0.00179 -0.00023
Au20 -0.00147 0.00197 0.00010
Au21 -0.00240 0.00123 0.00049
Au22 0.00240 -0.00123 -0.00049
Au23 -0.00136 -0.00007 -0.00059
Au24 0.00130 0.00159 -0.00154
Au25 -0.00087 0.00148 0.00182
Au26 -0.00165 -0.00499 0.00005
Au27 -0.00130 -0.00159 0.00154
Au28 0.00165 0.00499 -0.00005
Au29 0.00087 -0.00148 -0.00182
Au30 0.00136 0.00007 0.00059

Zn1 moved by 0.01500 -0.00006 0.00001
Zn1 -0.07577 -0.01074 -0.01168
Zn2 0.00109 -0.00157 0.00072
Zn3 0.03892 0.00023 -0.00284
Zn4 -0.00214 -0.00077 -0.00068
Zn5 0.00005 -0.00073 0.00026
Zn6 0.00077 -0.00049 0.00034
Zn7 0.00061 0.00059 0.00009
Zn8 0.00224 0.00078 0.00052
Zn9 -0.00063 -0.00350 -0.00017
Zn10 0.00125 -0.00018 -0.00077
Zn11 -0.00085 0.00078 -0.00075
Zn12 -0.00095 0.00135 -0.00025
Zn13 0.00085 -0.00100 -0.00059
Zn14 0.00157 -0.00079 -0.00071
Zn15 -0.00483 0.00169 0.00082
Zn16 -0.00041 0.00177 0.00062
Zn17 -0.00235 0.00239 -0.00063
Zn18 0.00245 -0.00175 0.00034
Ba1 -0.00007 -0.00003 0.00033
Ba2 0.00177 -0.00086 -0.00067
Ba3 0.00076 0.00069 0.00184
Ba4 -0.00093 0.00031 -0.00120
Ba5 0.00046 -0.00451 -0.00215
Ba6 0.00005 -0.00030 -0.00038
Au1 0.00209 0.00076 -0.00101
Au2 -0.00169 0.00043 0.00069
Au3 0.00787 -0.01079 0.01313
Au4 0.00245 -0.00446 -0.00393
Au5 0.00713 0.01218 -0.00957
Au6 -0.00068 0.00048 0.00209
Au7 -0.00114 0.00150 0.00041
Au8 0.00921 0.01995 0.00472
Au9 0.00036 -0.00281 -0.00219
Au10 0.00043 0.00054 -0.00160
Au11 -0.00195 -0.00073 0.00099
Au12 0.00150 -0.00077 -0.00017
Au13 -0.00045 -0.00050 0.00183
Au14 0.00127 -0.00166 -0.00027
Au15 -0.00025 0.00273 0.00198
Au16 0.00005 -0.00359 0.00271
Au17 -0.00066 -0.00011 0.00089
Au18 0.00069 -0.00046 -0.00219
Au19 -0.00114 -0.00176 -0.00024
Au20 -0.00149 0.00205 0.00011
Au21 -0.00265 0.00121 0.00056
Au22 0.00589 -0.00094 0.00028
Au23 -0.00121 -0.00011 -0.00029
Au24 0.00126 0.00174 -0.00147
Au25 -0.00082 0.00149 0.00194
Au26 0.00021 -0.00795 -0.00489
Au27 0.00609 0.00509 0.01475
Au28 0.00163 0.00483 0.00008
Au29 0.00085 -0.00161 -0.00199
Au30 0.00124 -0.00009 0.00024

Zn1 moved by -0.01500 0.00006 -0.00001
Zn1 0.07384 0.01147 0.01253
Zn2 0.00100 -0.00100 -0.00013
Zn3 -0.03826 0.00656 0.00338
Zn4 -0.00249 -0.00078 -0.00054
Zn5 -0.00122 -0.00037 -0.00042
Zn6 0.00087 -0.00106 0.00101
Zn7 0.00055 0.00050 0.00010
Zn8 0.00239 0.00077 0.00069
Zn9 -0.00063 -0.00338 -0.00027
Zn10 0.00122 -0.00017 -0.00072
Zn11 -0.00079 0.00077 -0.00060
Zn12 -0.00114 0.00122 -0.00034
Zn13 0.00090 -0.00173 0.00007
Zn14 0.00135 -0.00062 -0.00073
Zn15 0.00190 -0.00036 0.00070
Zn16 -0.00134 0.00094 -0.00013
Zn17 -0.00232 0.00186 -0.00036
Zn18 0.00221 -0.00251 0.00064
Ba1 0.00007 0.00003 -0.00033
Ba2 0.00009 -0.00003 0.00286
Ba3 0.00063 0.00072 0.00165
Ba4 -0.00091 0.00058 -0.00098
Ba5 -0.00187 0.00305 -0.00134
Ba6 -0.00004 0.00031 0.00038
Au1 0.00198 0.00060 -0.00107
Au2 -0.00152 0.00127 -0.00018
Au3 -0.00484 0.00662 -0.01281
Au4 -0.00112 0.00482 0.00215
Au5 -0.00492 -0.00899 0.01036
Au6 -0.00068 0.00045 0.00220
Au7 -0.00141 0.00170 -0.00002
Au8 -0.00911 -0.01230 -0.00961
Au9 0.00019 -0.00267 -0.00169
Au10 0.00043 0.00036 -0.00197
Au11 -0.00212 -0.00063 0.00109
Au12 0.00171 -0.00091 -0.00030
Au13 -0.00040 -0.00040 0.00173
Au14 0.00129 -0.00154 -0.00011
Au15 -0.00030 0.00275 0.00190
Au16 0.00009 -0.00345 0.00256
Au17 -0.00064 -0.00004 0.00092
Au18 0.00067 -0.00048 -0.00209
Au19 -0.00113 -0.00183 -0.00021
Au20 -0.00145 0.00188 0.00009
Au21 -0.00214 0.00125 0.00042
Au22 -0.00110 -0.00149 -0.00129
Au23 -0.00152 -0.00002 -0.00089
Au24 0.00134 0.00144 -0.00161
Au25 -0.00092 0.00147 0.00170
Au26 -0.00353 -0.00206 0.00474
Au27 -0.00889 -0.00861 -0.01228
Au28 0.00168 0.00514 -0.00017
Au29 0.00089 -0.00134 -0.00165
Au30 0.00148 0.00022 0.00093

Zn1 moved by 0.00061 0.01499 0.00000
Zn1 -0.01545 -0.06603 0.00327
Zn2 0.00123 0.00088 0.00084
Zn3 0.00535 -0.00156 0.00172
Zn4 -0.00240 -0.00055 -0.00064
Zn5 -0.00120 -0.00030 0.00004
Zn6 0.00116 -0.00047 0.00012
Zn7 0.00065 0.00053 0.00008
Zn8 0.00248 0.00077 0.00084
Zn9 -0.00065 -0.00341 -0.00021
Zn10 0.00123 -0.00021 -0.00062
Zn11 -0.00086 0.00090 -0.00074
Zn12 -0.00104 0.00124 -0.00028
Zn13 0.00080 -0.00140 -0.00034
Zn14 0.00145 -0.00063 -0.00073
Zn15 -0.00081 0.00928 -0.01237
Zn16 -0.00085 0.00133 0.00128
Zn17 -0.00218 0.00200 -0.00026
Zn18 0.00272 -0.00190 0.00103
Ba1 -0.00007 0.00000 -0.00007
Ba2 0.00025 -0.00118 0.00219
Ba3 0.00060 0.00069 0.00178
Ba4 -0.00096 0.00041 -0.00096
Ba5 -0.00502 0.00865 0.00030
Ba6 0.00014 0.00027 -0.00008
Au1 0.00205 0.00082 -0.00096
Au2 -0.00148 -0.00010 -0.00154
Au3 -0.00530 -0.00018 -0.00746
Au4 -0.00845 0.01442 0.00415
Au5 0.01153 0.01654 -0.01120
Au6 -0.00054 0.00034 0.00269
Au7 -0.00115 0.00164 0.00004
Au8 0.01556 0.01871 0.00959
Au9 0.00031 -0.00260 -0.00225
Au10 0.00082 0.00060 -0.00224
Au11 -0.00210 -0.00054 0.00123
Au12 0.00166 -0.00083 -0.00021
Au13 -0.00039 -0.00051 0.00167
Au14 0.00143 -0.00153 -0.00020
Au15 -0.00033 0.00279 0.00183
Au16 0.00010 -0.00346 0.00261
Au17 -0.00062 -0.00021 0.00084
Au18 0.00056 -0.00056 -0.00212
Au19 -0.00107 -0.00171 -0.00022
Au20 -0.00157 0.00200 0.00017
Au21 -0.00237 0.00126 0.00054
Au22 0.00111 -0.00087 -0.00301
Au23 -0.00141 -0.00014 -0.00077
Au24 0.00120 0.00165 -0.00159
Au25 -0.00067 0.00151 0.00178
Au26 -0.00449 -0.00510 0.00102
Au27 0.00484 0.00344 0.00981
Au28 0.00170 0.00503 -0.00011
Au29 0.00092 -0.00175 -0.00122
Au30 0.00158 0.00002 0.00097

Zn1 moved by -0.00061 -0.01499 0.00000
Zn1 0.01330 0.06481 -0.00277
Zn2 0.00086 -0.00345 -0.00022
Zn3 -0.00409 0.00842 -0.00130
Zn4 -0.00223 -0.00100 -0.00057
Zn5 0.00003 -0.00078 -0.00021
Zn6 0.00048 -0.00107 0.00124
Zn7 0.00052 0.00055 0.00011
Zn8 0.00215 0.00078 0.00038
Zn9 -0.00060 -0.00347 -0.00023
Zn10 0.00124 -0.00015 -0.00087
Zn11 -0.00078 0.00065 -0.00061
Zn12 -0.00104 0.00134 -0.00031
Zn13 0.00095 -0.00133 -0.00020
Zn14 0.00147 -0.00078 -0.00071
Zn15 -0.00208 -0.00751 0.01323
Zn16 -0.00090 0.00141 -0.00075
Zn17 -0.00248 0.00226 -0.00074
Zn18 0.00194 -0.00236 -0.00004
Ba1 0.00007 0.00001 0.00008
Ba2 0.00158 0.00028 0.00002
Ba3 0.00079 0.00073 0.00170
Ba4 -0.00088 0.00048 -0.00121
Ba5 0.00379 -0.01032 -0.00388
Ba6 -0.00014 -0.00027 0.00008
Au1 0.00202 0.00054 -0.00112
Au2 -0.00174 0.00181 0.00207
Au3 0.00833 -0.00365 0.00735
Au4 0.00912 -0.01306 -0.00578
Au5 -0.00989 -0.01363 0.01237
Au6 -0.00082 0.00060 0.00160
Au7 -0.00141 0.00156 0.00034
Au8 -0.01476 -0.01086 -0.01413
Au9 0.00024 -0.00288 -0.00164
Au10 0.00003 0.00030 -0.00131
Au11 -0.00197 -0.00082 0.00085
Au12 0.00155 -0.00085 -0.00026
Au13 -0.00047 -0.00039 0.00189
Au14 0.00112 -0.00167 -0.00018
Au15 -0.00022 0.00269 0.00204
Au16 0.00004 -0.00357 0.00268
Au17 -0.00068 0.00006 0.00096
Au18 0.00079 -0.00037 -0.00217
Au19 -0.00120 -0.00187 -0.00023
Au20 -0.00137 0.00193 0.00004
Au21 -0.00243 0.00120 0.00044
Au22 0.00367 -0.00162 0.00204
Au23 -0.00132 0.00000 -0.00041
Au24 0.00139 0.00152 -0.00148
Au25 -0.00107 0.00144 0.00187
Au26 0.00115 -0.00484 -0.00086
Au27 -0.00763 -0.00663 -0.00699
Au28 0.00161 0.00494 0.00002
Au29 0.00082 -0.00121 -0.00243
Au30 0.00116 0.00012 0.00020

Zn1 moved by 0.00011 0.00000 0.01500
Zn1 -0.01413 0.00424 -0.07083
Zn2 0.00162 -0.00148 0.00058
Zn3 0.00330 0.00487 -0.00565
Zn4 -0.00216 -0.00074 -0.00066
Zn5 0.00015 -0.00140 0.00124
Zn6 0.00097 -0.00138 0.00206
Zn7 0.00057 0.00054 0.00009
Zn8 0.00233 0.00084 0.00051
Zn9 -0.00067 -0.00337 -0.00026
Zn10 0.00121 -0.00005 -0.00064
Zn11 -0.00081 0.00077 -0.00070
Zn12 -0.00102 0.00128 -0.00025
Zn13 0.00063 -0.00143 -0.00005
Zn14 0.00144 -0.00046 -0.00083
Zn15 -0.00219 -0.01231 0.00939
Zn16 -0.00046 0.00119 0.00140
Zn17 -0.00217 0.00192 -0.00069
Zn18 0.00260 -0.00146 0.00201
Ba1 -0.00003 -0.00010 0.00016
Ba2 -0.00160 0.00165 0.00646
Ba3 0.00062 0.00069 0.00182
Ba4 -0.00099 0.00046 -0.00113
Ba5 -0.00140 0.00130 -0.00307
Ba6 0.00019 0.00027 0.00088
Au1 0.00205 0.00079 -0.00106
Au2 -0.00152 0.00268 -0.00011
Au3 0.01556 -0.01196 0.02008
Au4 -0.00170 0.00113 -0.00134
Au5 -0.01071 -0.01123 0.00860
Au6 -0.00067 0.00052 0.00199
Au7 -0.00131 0.00152 0.00038
Au8 0.00777 0.01488 0.00244
Au9 0.00037 -0.00252 -0.00180
Au10 0.00004 0.00039 -0.00162
Au11 -0.00201 -0.00079 0.00099
Au12 0.00160 -0.00079 0.00003
Au13 -0.00040 -0.00049 0.00174
Au14 0.00123 -0.00171 -0.00017
Au15 -0.00033 0.00272 0.00186
Au16 0.00008 -0.00350 0.00262
Au17 -0.00053 -0.00001 0.00084
Au18 0.00076 -0.00045 -0.00214
Au19 -0.00113 -0.00177 -0.00019
Au20 -0.00145 0.00200 0.00020
Au21 -0.00224 0.00118 0.00038
Au22 0.00121 -0.00356 0.00021
Au23 -0.00146 -0.00056 -0.00115
Au24 0.00146 0.00161 -0.00180
Au25 -0.00078 0.00173 0.00214
Au26 -0.00966 -0.00153 0.01264
Au27 0.01233 0.01006 0.01411
Au28 0.00143 0.00499 -0.00005
Au29 0.00077 -0.00170 -0.00171
Au30 0.00124 0.00056 0.00006

Zn1 moved by -0.00011 0.00000 -0.01500
Zn1 0.01110 -0.00264 0.07320
Zn2 0.00047 -0.00110 0.00001
Zn3 -0.00191 0.00204 0.00611
Zn4 -0.00247 -0.00081 -0.00055
Zn5 -0.00130 0.00028 -0.00139
Zn6 0.00067 -0.00017 -0.00069
Zn7 0.00060 0.00055 0.00010
Zn8 0.00230 0.00071 0.00071
Zn9 -0.00059 -0.00351 -0.00018
Zn10 0.00126 -0.00031 -0.00085
Zn11 -0.00083 0.00077 -0.00065
Zn12 -0.00107 0.00130 -0.00034
Zn13 0.00112 -0.00131 -0.00048
Zn14 0.00147 -0.00095 -0.00061
Zn15 -0.00070 0.01429 -0.00830
Zn16 -0.00129 0.00148 -0.00094
Zn17 -0.00249 0.00233 -0.00031
Zn18 0.00205 -0.00282 -0.00105
Ba1 0.00003 0.00010 -0.00017
Ba2 0.00335 -0.00246 -0.00411
Ba3 0.00077 0.00072 0.00166
Ba4 -0.00085 0.00043 -0.00104
Ba5 0.00002 -0.00274 -0.00039
Ba6 -0.00018 -0.00026 -0.00090
Au1 0.00202 0.00058 -0.00103
Au2 -0.00170 -0.00100 0.00059
Au3 -0.01173 0.00744 -0.01924
Au4 0.00304 -0.00106 -0.00052
Au5 0.01255 0.01427 -0.00792
Au6 -0.00068 0.00041 0.00230
Au7 -0.00124 0.00168 0.00000
Au8 -0.00768 -0.00757 -0.00772
Au9 0.00019 -0.00296 -0.00208
Au10 0.00082 0.00052 -0.00194
Au11 -0.00206 -0.00058 0.00109
Au12 0.00161 -0.00089 -0.00050
Au13 -0.00045 -0.00041 0.00181
Au14 0.00132 -0.00149 -0.00021
Au15 -0.00022 0.00277 0.00202
Au16 0.00006 -0.00353 0.00266
Au17 -0.00077 -0.00013 0.00097
Au18 0.00059 -0.00048 -0.00215
Au19 -0.00114 -0.00182 -0.00026
Au20 -0.00148 0.00193 0.00001
Au21 -0.00256 0.00128 0.00061
Au22 0.00360 0.00110 -0.00116
Au23 -0.00127 0.00043 -0.00001
Au24 0.00114 0.00157 -0.00127
Au25 -0.00095 0.00122 0.00150
Au26 0.00699 -0.00861 -0.01370
Au27 -0.01584 -0.01392 -0.01184
Au28 0.00188 0.00498 -0.00003
Au29 0.00097 -0.00124 -0.00193
Au30 0.00149 -0.00042 0.00111

Zn2 moved by 0.01500 -0.00006 0.00001
Zn1 -0.00118 0.00035 0.00132
Zn2 -0.07628 0.01208 -0.01553
Zn3 0.00160 0.00234 0.00057
Zn4 -0.00226 -0.00109 -0.00039
Zn5 0.00088 -0.00007 -0.00106
Zn6 -0.00291 0.00020 0.00160
Zn7 0.00065 0.00060 0.00014
Zn8 0.00222 0.00057 0.00078
Zn9 -0.00074 -0.00341 -0.00026
Zn10 0.00133 -0.00018 -0.00072
Zn11 -0.00092 0.00084 -0.00067
Zn12 -0.00100 0.00127 -0.00028
Zn13 0.00088 -0.00151 -0.00020
Zn14 0.00152 -0.00067 -0.00075
Zn15 -0.00137 0.00061 0.00047
Zn16 -0.00077 0.00125 0.00030
Zn17 -0.00233 0.00208 -0.00043
Zn18 0.00226 -0.00221 0.00040
Ba1 0.00000 0.00025 0.00012
Ba2 0.00241 0.00432 -0.00146
Ba3 0.00067 0.00065 0.00157
Ba4 -0.00092 0.00053 -0.00103
Ba5 0.00105 0.00101 -0.00778
Ba6 0.00005 0.00006 -0.00003
Au1 0.00219 0.00074 -0.00089
Au2 0.04886 0.00652 -0.00654
Au3 0.00171 -0.00172 -0.00089
Au4 0.00653 0.01011 0.01085
Au5 0.00568 -0.01471 0.00497
Au6 -0.00057 0.00028 0.00219
Au7 -0.00106 0.00182 0.00013
Au8 0.00551 -0.01096 -0.01102
Au9 0.00015 -0.00189 -0.00178
Au10 0.00884 -0.00569 0.02018
Au11 -0.00214 -0.00081 0.00104
Au12 0.00153 -0.00083 -0.00017
Au13 -0.00049 -0.00049 0.00162
Au14 0.00139 -0.00161 -0.00002
Au15 -0.00023 0.00257 0.00191
Au16 0.00008 -0.00358 0.00275
Au17 -0.00068 -0.00003 0.00082
Au18 0.00063 -0.00047 -0.00225
Au19 -0.00117 -0.00180 -0.00034
Au20 -0.00150 0.00209 0.00014
Au21 -0.00242 0.00125 0.00046
Au22 0.00217 -0.00119 -0.00009
Au23 -0.00138 0.00004 -0.00068
Au24 0.00129 0.00151 -0.00162
Au25 -0.00085 0.00154 0.00195
Au26 -0.00169 -0.00486 -0.00008
Au27 -0.00120 -0.00137 0.00155
Au28 0.00163 0.00510 0.00002
Au29 0.00080 -0.00150 -0.00168
Au30 0.00157 0.00007 0.00079

Zn2 moved by -0.01500 0.00006 -0.00001
Zn1 -0.00128 0.00000 0.00016
Zn2 0.07925 -0.01408 0.01637
Zn3 -0.00034 0.00452 -0.00016
Zn4 -0.00238 -0.00048 -0.00082
Zn5 -0.00205 -0.00098 0.00091
Zn6 0.00451 -0.00187 -0.00037
Zn7 0.00052 0.00049 0.00005
Zn8 0.00241 0.00097 0.00044
Zn9 -0.00051 -0.00347 -0.00018
Zn10 0.00114 -0.00018 -0.00077
Zn11 -0.00072 0.00071 -0.00068
Zn12 -0.00108 0.00130 -0.00031
Zn13 0.00086 -0.00122 -0.00034
Zn14 0.00139 -0.00074 -0.00069
Zn15 -0.00154 0.00080 0.00097
Zn16 -0.00098 0.00148 0.00024
Zn17 -0.00233 0.00218 -0.00055
Zn18 0.00241 -0.00204 0.00058
Ba1 0.00000 -0.00024 -0.00013
Ba2 -0.00052 -0.00530 0.00368
Ba3 0.00072 0.00077 0.00191
Ba4 -0.00092 0.00036 -0.00115
Ba5 -0.00249 -0.00240 0.00418
Ba6 -0.00005 -0.00006 0.00003
Au1 0.00188 0.00060 -0.00116
Au2 -0.05304 -0.00462 0.00709
Au3 0.00119 -0.00220 0.00068
Au4 -0.00529 -0.01032 -0.01307
Au5 -0.00340 0.01877 -0.00465
Au6 -0.00078 0.00065 0.00210
Au7 -0.00150 0.00138 0.00026
Au8 -0.00557 0.01746 0.00545
Au9 0.00044 -0.00359 -0.00209
Au10 -0.00788 0.00641 -0.02303
Au11 -0.00193 -0.00055 0.00103
Au12 0.00168 -0.00085 -0.00030
Au13 -0.00036 -0.00041 0.00194
Au14 0.00116 -0.00159 -0.00037
Au15 -0.00032 0.00291 0.00198
Au16 0.00005 -0.00345 0.00253
Au17 -0.00062 -0.00012 0.00099
Au18 0.00072 -0.00047 -0.00203
Au19 -0.00110 -0.00178 -0.00012
Au20 -0.00144 0.00184 0.00006
Au21 -0.00237 0.00121 0.00053
Au22 0.00262 -0.00127 -0.00093
Au23 -0.00135 -0.00018 -0.00049
Au24 0.00131 0.00167 -0.00146
Au25 -0.00089 0.00142 0.00170
Au26 -0.00161 -0.00511 0.00017
Au27 -0.00139 -0.00181 0.00153
Au28 0.00168 0.00487 -0.00011
Au29 0.00094 -0.00145 -0.00196
Au30 0.00115 0.00006 0.00038

Zn2 moved by 0.00061 0.01499 0.00000
Zn1 -0.00151 0.00237 0.00056
Zn2 0.01104 -0.07352 -0.01042
Zn3 -0.00040 0.00493 0.00115
Zn4 -0.00239 -0.00072 -0.00111
Zn5 -0.00110 0.00032 0.00168
Zn6 0.00266 0.01200 0.01809
Zn7 0.00060 0.00057 -0.00002
Zn8 0.00221 0.00079 0.00044
Zn9 -0.00062 -0.00347 -0.00016
Zn10 0.00130 -0.00023 -0.00075
Zn11 -0.00082 0.00077 -0.00066
Zn12 -0.00105 0.00127 -0.00030
Zn13 0.00103 -0.00140 -0.00025
Zn14 0.00146 -0.00070 -0.00063
Zn15 -0.00167 0.00075 0.00148
Zn16 -0.00109 0.00135 0.00010
Zn17 -0.00250 0.00206 -0.00066
Zn18 0.00250 -0.00202 0.00056
Ba1 -0.00023 -0.00022 -0.00062
Ba2 0.00608 0.00967 -0.00272
Ba3 0.00065 0.00076 0.00174
Ba4 -0.00095 0.00042 -0.00122
Ba5 0.00159 -0.00115 -0.00591
Ba6 0.00000 -0.00006 0.00007
Au1 0.00177 0.00060 -0.00175
Au2 -0.00598 -0.00534 -0.00337
Au3 0.00478 0.00014 -0.00096
Au4 0.01188 0.00936 0.01224
Au5 -0.01066 0.02237 -0.01029
Au6 -0.00097 0.00023 0.00176
Au7 -0.00094 0.00192 -0.00020
Au8 -0.01214 0.02214 0.00579
Au9 0.00109 -0.00311 -0.00128
Au10 -0.00313 0.00217 -0.00714
Au11 -0.00190 -0.00067 0.00129
Au12 0.00162 -0.00088 -0.00027
Au13 -0.00051 -0.00043 0.00182
Au14 0.00114 -0.00160 -0.00037
Au15 -0.00015 0.00276 0.00183
Au16 0.00006 -0.00346 0.00261
Au17 -0.00065 0.00004 0.00089
Au18 0.00059 -0.00050 -0.00213
Au19 -0.00113 -0.00176 -0.00022
Au20 -0.00151 0.00195 0.00019
Au21 -0.00243 0.00134 0.00047
Au22 0.00231 -0.00187 -0.00199
Au23 -0.00136 0.00002 -0.00066
Au24 0.00132 0.00159 -0.00149
Au25 -0.00085 0.00144 0.00206
Au26 -0.00147 -0.00525 0.00069
Au27 -0.00149 -0.00139 0.00111
Au28 0.00163 0.00493 0.00006
Au29 0.00092 -0.00134 -0.00197
Au30 0.00137 0.00007 0.00084

Zn2 moved by -0.00061 -0.01499 0.00000
Zn1 -0.00096 -0.00201 0.00089
Zn2 -0.00830 0.07019 0.01204
Zn3 0.00164 0.00193 -0.00077
Zn4 -0.00224 -0.00082 -0.00011
Zn5 -0.00007 -0.00144 -0.00186
Zn6 -0.00099 -0.01301 -0.01595
Zn7 0.00057 0.00052 0.00021
Zn8 0.00242 0.00076 0.00077
Zn9 -0.00063 -0.00341 -0.00027
Zn10 0.00117 -0.00012 -0.00074
Zn11 -0.00081 0.00077 -0.00069
Zn12 -0.00103 0.00130 -0.00029
Zn13 0.00071 -0.00133 -0.00028
Zn14 0.00145 -0.00071 -0.00081
Zn15 -0.00123 0.00066 -0.00004
Zn16 -0.00066 0.00137 0.00044
Zn17 -0.00216 0.00220 -0.00032
Zn18 0.00217 -0.00223 0.00042
Ba1 0.00024 0.00023 0.00062
Ba2 -0.00444 -0.01080 0.00505
Ba3 0.00074 0.00066 0.00175
Ba4 -0.00089 0.00047 -0.00096
Ba5 -0.00296 -0.00030 0.00243
Ba6 0.00000 0.00006 -0.00007
Au1 0.00230 0.00078 -0.00033
Au2 0.00289 0.00696 0.00383
Au3 -0.00181 -0.00405 0.00074
Au4 -0.01104 -0.00943 -0.01460
Au5 0.01190 -0.01717 0.01014
Au6 -0.00038 0.00072 0.00253
Au7 -0.00161 0.00129 0.00059
Au8 0.01286 -0.01611 -0.01165
Au9 -0.00054 -0.00237 -0.00261
Au10 0.00393 -0.00114 0.00348
Au11 -0.00217 -0.00069 0.00078
Au12 0.00159 -0.00080 -0.00021
Au13 -0.00034 -0.00047 0.00174
Au14 0.00142 -0.00160 0.00000
Au15 -0.00040 0.00272 0.00205
Au16 0.00007 -0.00357 0.00267
Au17 -0.00065 -0.00019 0.00091
Au18 0.00076 -0.00044 -0.00216
Au19 -0.00115 -0.00183 -0.00023
Au20 -0.00143 0.00198 0.00001
Au21 -0.00237 0.00112 0.00051
Au22 0.00247 -0.00059 0.00099
Au23 -0.00137 -0.00015 -0.00052
Au24 0.00127 0.00158 -0.00159
Au25 -0.00089 0.00152 0.00159
Au26 -0.00184 -0.00473 -0.00059
Au27 -0.00111 -0.00178 0.00196
Au28 0.00168 0.00504 -0.00015
Au29 0.00082 -0.00162 -0.00168
Au30 0.00136 0.00007 0.00033

Zn2 moved by 0.00011 0.00000 0.01500
Zn1 -0.00080 0.00069 0.00103
Zn2 -0.01608 -0.01132 -0.07067
Zn3 -0.00005 0.00291 0.00092
Zn4 -0.00214 -0.00171 0.00058
Zn5 -0.00047 0.00099 0.00032
Zn6 0.00145 0.01647 0.01133
Zn7 0.00064 0.00055 0.00021
Zn8 0.00215 0.00060 0.00039
Zn9 -0.00066 -0.00348 -0.00016
Zn10 0.00128 -0.00016 -0.00070
Zn11 -0.00076 0.00076 -0.00069
Zn12 -0.00103 0.00128 -0.00036
Zn13 0.00095 -0.00141 -0.00024
Zn14 0.00146 -0.00077 -0.00063
Zn15 -0.00152 0.00100 0.00178
Zn16 -0.00077 0.00131 0.00007
Zn17 -0.00239 0.00208 -0.00053
Zn18 0.00232 -0.00205 0.00053
Ba1 0.00015 0.00080 0.00076
Ba2 -0.00101 -0.00490 0.00073
Ba3 0.00070 0.00076 0.00166
Ba4 -0.00094 0.00047 -0.00098
Ba5 -0.00745 -0.00465 0.00989
Ba6 0.00004 -0.00004 0.00007
Au1 0.00175 0.00132 -0.00184
Au2 0.00495 -0.00255 -0.00469
Au3 0.00036 -0.00239 -0.00045
Au4 0.01164 0.01014 0.01568
Au5 0.00350 -0.00193 0.00228
Au6 -0.00114 -0.00006 0.00234
Au7 -0.00100 0.00162 -0.00001
Au8 -0.00791 0.01310 0.00145
Au9 -0.00339 -0.00387 -0.00034
Au10 0.01871 -0.01186 0.02433
Au11 -0.00225 -0.00082 0.00110
Au12 0.00148 -0.00085 -0.00026
Au13 -0.00040 -0.00034 0.00180
Au14 0.00122 -0.00120 -0.00023
Au15 -0.00046 0.00267 0.00204
Au16 0.00004 -0.00353 0.00265
Au17 -0.00068 -0.00013 0.00095
Au18 0.00100 -0.00055 -0.00181
Au19 -0.00108 -0.00176 -0.00028
Au20 -0.00151 0.00193 -0.00002
Au21 -0.00243 0.00120 0.00045
Au22 0.00228 -0.00120 -0.00064
Au23 -0.00138 0.00012 -0.00061
Au24 0.00138 0.00164 -0.00156
Au25 -0.00086 0.00140 0.00180
Au26 -0.00124 -0.00458 -0.00014
Au27 -0.00136 -0.00154 0.00179
Au28 0.00155 0.00497 0.00003
Au29 0.00078 -0.00132 -0.00168
Au30 0.00139 0.00019 0.00057

Zn2 moved by -0.00011 0.00000 -0.01500
Zn1 -0.00166 -0.00034 0.00046
Zn2 0.01703 0.00965 0.06988
Zn3 0.00131 0.00395 -0.00047
Zn4 -0.00250 0.00014 -0.00177
Zn5 -0.00070 -0.00207 -0.00055
Zn6 0.00023 -0.01730 -0.00959
Zn7 0.00053 0.00053 -0.00001
Zn8 0.00248 0.00095 0.00083
Zn9 -0.00059 -0.00340 -0.00028
Zn10 0.00119 -0.00019 -0.00079
Zn11 -0.00088 0.00078 -0.00066
Zn12 -0.00106 0.00129 -0.00023
Zn13 0.00080 -0.00132 -0.00029
Zn14 0.00145 -0.00064 -0.00081
Zn15 -0.00138 0.00040 -0.00035
Zn16 -0.00098 0.00141 0.00047
Zn17 -0.00227 0.00218 -0.00045
Zn18 0.00235 -0.00221 0.00045
Ba1 -0.00016 -0.00080 -0.00074
Ba2 0.00283 0.00399 0.00142
Ba3 0.00069 0.00066 0.00182
Ba4 -0.00090 0.00042 -0.00119
Ba5 0.00630 0.00337 -0.01367
Ba6 -0.00004 0.00005 -0.00007
Au1 0.00233 0.00003 -0.00019
Au2 -0.00808 0.00421 0.00513
Au3 0.00258 -0.00156 0.00025
Au4 -0.01103 -0.01070 -0.01820
Au5 -0.00122 0.00547 -0.00175
Au6 -0.00021 0.00101 0.00196
Au7 -0.00156 0.00159 0.00040
Au8 0.00796 -0.00626 -0.00668
Au9 0.00389 -0.00162 -0.00348
Au10 -0.01650 0.01207 -0.02607
Au11 -0.00182 -0.00054 0.00098
Au12 0.00173 -0.00083 -0.00021
Au13 -0.00046 -0.00056 0.00175
Au14 0.00134 -0.00200 -0.00017
Au15 -0.00008 0.00282 0.00184
Au16 0.00010 -0.00351 0.00263
Au17 -0.00062 -0.00002 0.00085
Au18 0.00035 -0.00038 -0.00248
Au19 -0.00119 -0.00183 -0.00017
Au20 -0.00143 0.00200 0.00022
Au21 -0.00236 0.00126 0.00054
Au22 0.00249 -0.00127 -0.00039
Au23 -0.00135 -0.00025 -0.00057
Au24 0.00121 0.00154 -0.00152
Au25 -0.00088 0.00156 0.00185
Au26 -0.00207 -0.00539 0.00024
Au27 -0.00124 -0.00162 0.00128
Au28 0.00176 0.00500 -0.00011
Au29 0.00096 -0.00164 -0.00196
Au30 0.00134 -0.00005 0.00061

Zn3 moved by 0.01500 -0.00006 0.00001
Zn1 0.03768 0.00339 0.00302
Zn2 0.00201 -0.00235 -0.00038
Zn3 -0.08045 0.03066 0.03351
Zn4 -0.00241 -0.00077 -0.00063
Zn5 -0.00064 -0.00061 0.00025
Zn6 0.00143 -0.00071 0.00030
Zn7 0.00055 0.00045 0.00011
Zn8 0.00238 0.00071 0.00063
Zn9 -0.00065 -0.00340 -0.00026
Zn10 0.00123 -0.00020 -0.00078
Zn11 -0.00078 0.00079 -0.00062
Zn12 -0.00116 0.00130 -0.00033
Zn13 0.00088 -0.00158 -0.00021
Zn14 0.00136 -0.00069 -0.00078
Zn15 0.00012 0.00054 0.00039
Zn16 -0.00078 0.00113 0.00040
Zn17 -0.00237 0.00192 -0.00032
Zn18 0.00297 -0.00300 -0.00045
Ba1 -0.00007 0.00005 -0.00036
Ba2 0.00157 0.00004 0.00341
Ba3 0.00056 0.00075 0.00171
Ba4 -0.00094 0.00052 -0.00095
Ba5 0.00087 0.00341 -0.00095
Ba6 0.00009 0.00030 0.00037
Au1 0.00204 0.00052 -0.00084
Au2 -0.00120 0.00130 -0.00029
Au3 0.01143 0.00839 -0.01773
Au4 0.00177 0.00084 0.00166
Au5 0.00887 -0.00984 0.01208
Au6 -0.00065 0.00042 0.00222
Au7 -0.00110 0.00165 0.00002
Au8 0.00957 -0.01901 -0.01354
Au9 0.00034 -0.00264 -0.00155
Au10 0.00055 0.00024 -0.00211
Au11 -0.00209 -0.00063 0.00115
Au12 0.00170 -0.00096 -0.00027
Au13 -0.00041 -0.00043 0.00173
Au14 0.00125 -0.00159 -0.00013
Au15 -0.00024 0.00282 0.00193
Au16 0.00009 -0.00344 0.00258
Au17 -0.00062 0.00000 0.00088
Au18 0.00070 -0.00045 -0.00210
Au19 -0.00109 -0.00179 -0.00024
Au20 -0.00150 0.00188 0.00012
Au21 -0.00217 0.00128 0.00044
Au22 -0.00174 -0.00271 -0.00146
Au23 -0.00142 0.00002 -0.00079
Au24 0.00119 0.00150 -0.00158
Au25 -0.00081 0.00147 0.00160
Au26 -0.00031 -0.00223 0.00077
Au27 0.00798 -0.01314 -0.02092
Au28 0.00168 0.00505 -0.00011
Au29 0.00104 -0.00109 -0.00166
Au30 0.00171 -0.00008 0.00106

Zn3 moved by -0.01500 0.00006 -0.00001
Zn1 -0.03954 -0.00298 -0.00160
Zn2 0.00007 -0.00021 0.00099
Zn3 0.08122 -0.02325 -0.03402
Zn4 -0.00222 -0.00078 -0.00059
Zn5 -0.00052 -0.00048 -0.00042
Zn6 0.00019 -0.00085 0.00110
Zn7 0.00062 0.00063 0.00008
Zn8 0.00225 0.00083 0.00059
Zn9 -0.00060 -0.00348 -0.00018
Zn10 0.00124 -0.00015 -0.00071
Zn11 -0.00086 0.00076 -0.00073
Zn12 -0.00093 0.00128 -0.00026
Zn13 0.00087 -0.00115 -0.00032
Zn14 0.00156 -0.00071 -0.00067
Zn15 -0.00303 0.00091 0.00103
Zn16 -0.00098 0.00160 0.00013
Zn17 -0.00229 0.00233 -0.00065
Zn18 0.00170 -0.00128 0.00140
Ba1 0.00007 -0.00005 0.00036
Ba2 0.00026 -0.00092 -0.00121
Ba3 0.00083 0.00067 0.00177
Ba4 -0.00090 0.00037 -0.00122
Ba5 -0.00224 -0.00487 -0.00255
Ba6 -0.00009 -0.00030 -0.00038
Au1 0.00202 0.00084 -0.00123
Au2 -0.00200 0.00037 0.00076
Au3 -0.00868 -0.01265 0.01826
Au4 -0.00047 -0.00061 -0.00346
Au5 -0.00647 0.01293 -0.01120
Au6 -0.00070 0.00051 0.00207
Au7 -0.00146 0.00155 0.00037
Au8 -0.00982 0.02678 0.00869
Au9 0.00021 -0.00284 -0.00233
Au10 0.00031 0.00066 -0.00145
Au11 -0.00198 -0.00073 0.00092
Au12 0.00151 -0.00073 -0.00020
Au13 -0.00044 -0.00047 0.00182
Au14 0.00131 -0.00161 -0.00025
Au15 -0.00031 0.00266 0.00195
Au16 0.00004 -0.00359 0.00270
Au17 -0.00068 -0.00015 0.00093
Au18 0.00065 -0.00048 -0.00219
Au19 -0.00118 -0.00179 -0.00021
Au20 -0.00144 0.00205 0.00009
Au21 -0.00263 0.00119 0.00055
Au22 0.00654 0.00006 0.00065
Au23 -0.00130 -0.00016 -0.00039
Au24 0.00141 0.00168 -0.00149
Au25 -0.00094 0.00149 0.00205
Au26 -0.00300 -0.00776 -0.00079
Au27 -0.01051 0.00962 0.02330
Au28 0.00163 0.00491 0.00002
Au29 0.00071 -0.00185 -0.00197
Au30 0.00102 0.00020 0.00011

Zn3 moved by 0.00061 0.01499 0.00000
Zn1 -0.00286 -0.00458 0.00228
Zn2 0.00000 0.00023 -0.00022
Zn3 0.02421 -0.07656 0.00830
Zn4 -0.00231 -0.00068 -0.00053
Zn5 -0.00079 -0.00044 -0.00084
Zn6 0.00127 -0.00045 0.00091
Zn7 0.00061 0.00068 0.00002
Zn8 0.00246 0.00079 0.00068
Zn9 -0.00059 -0.00353 -0.00022
Zn10 0.00118 -0.00015 -0.00068
Zn11 -0.00089 0.00078 -0.00071
Zn12 -0.00101 0.00126 -0.00033
Zn13 0.00061 -0.00154 -0.00017
Zn14 0.00138 -0.00073 -0.00071
Zn15 -0.00074 0.00147 -0.00080
Zn16 -0.00111 0.00158 0.00088
Zn17 -0.00205 0.00206 -0.00052
Zn18 0.00216 -0.00217 0.00132
Ba1 0.00016 0.00004 0.00003
Ba2 0.00186 -0.00107 0.00251
Ba3 0.00070 0.00071 0.00168
Ba4 -0.00089 0.00043 -0.00101
Ba5 0.00351 0.00840 0.00048
Ba6 -0.00015 0.00022 -0.00029
Au1 0.00191 0.00071 -0.00111
Au2 -0.00208 0.00341 0.00022
Au3 0.01000 0.00126 -0.01077
Au4 0.00492 0.00434 0.00189
Au5 -0.00986 0.01592 -0.01120
Au6 -0.00058 0.00040 0.00269
Au7 -0.00127 0.00167 0.00001
Au8 -0.01935 0.02765 0.01463
Au9 -0.00001 -0.00265 -0.00196
Au10 0.00025 0.00032 -0.00217
Au11 -0.00219 -0.00057 0.00142
Au12 0.00162 -0.00085 -0.00025
Au13 -0.00035 -0.00055 0.00173
Au14 0.00120 -0.00160 -0.00023
Au15 -0.00026 0.00280 0.00195
Au16 0.00014 -0.00344 0.00254
Au17 -0.00074 -0.00015 0.00102
Au18 0.00064 -0.00056 -0.00219
Au19 -0.00116 -0.00181 -0.00025
Au20 -0.00147 0.00196 0.00011
Au21 -0.00228 0.00114 0.00069
Au22 0.00179 0.01708 -0.02324
Au23 -0.00137 -0.00013 -0.00022
Au24 0.00113 0.00163 -0.00166
Au25 -0.00085 0.00155 0.00169
Au26 -0.00084 -0.00527 -0.00063
Au27 -0.00948 0.00479 0.01510
Au28 0.00173 0.00502 -0.00013
Au29 0.00073 -0.00140 -0.00195
Au30 0.00134 0.00060 0.00023

Zn3 moved by -0.00061 -0.01499 0.00000
Zn1 0.00038 0.00488 -0.00078
Zn2 0.00208 -0.00277 0.00086
Zn3 -0.02252 0.08161 -0.00812
Zn4 -0.00232 -0.00087 -0.00069
Zn5 -0.00038 -0.00065 0.00065
Zn6 0.00037 -0.00108 0.00047
Zn7 0.00055 0.00041 0.00017
Zn8 0.00217 0.00076 0.00054
Zn9 -0.00066 -0.00335 -0.00021
Zn10 0.00129 -0.00021 -0.00082
Zn11 -0.00074 0.00077 -0.00064
Zn12 -0.00107 0.00132 -0.00025
Zn13 0.00114 -0.00119 -0.00038
Zn14 0.00153 -0.00067 -0.00074
Zn15 -0.00216 -0.00009 0.00223
Zn16 -0.00064 0.00114 -0.00034
Zn17 -0.00261 0.00219 -0.00046
Zn18 0.00251 -0.00207 -0.00033
Ba1 -0.00016 -0.00003 -0.00003
Ba2 -0.00002 0.00016 -0.00030
Ba3 0.00070 0.00070 0.00180
Ba4 -0.00095 0.00046 -0.00116
Ba5 -0.00506 -0.01006 -0.00406
Ba6 0.00015 -0.00022 0.00028
Au1 0.00215 0.00065 -0.00096
Au2 -0.00113 -0.00174 0.00027
Au3 -0.00721 -0.00509 0.01076
Au4 -0.00336 -0.00383 -0.00363
Au5 0.01277 -0.01291 0.01228
Au6 -0.00077 0.00053 0.00160
Au7 -0.00128 0.00154 0.00038
Au8 0.01800 -0.01935 -0.01888
Au9 0.00055 -0.00283 -0.00193
Au10 0.00060 0.00059 -0.00139
Au11 -0.00188 -0.00080 0.00065
Au12 0.00159 -0.00083 -0.00023
Au13 -0.00050 -0.00035 0.00182
Au14 0.00136 -0.00160 -0.00016
Au15 -0.00028 0.00268 0.00192
Au16 0.00000 -0.00360 0.00275
Au17 -0.00056 0.00001 0.00078
Au18 0.00071 -0.00038 -0.00210
Au19 -0.00111 -0.00177 -0.00020
Au20 -0.00147 0.00197 0.00009
Au21 -0.00252 0.00132 0.00030
Au22 0.00297 -0.01869 0.02097
Au23 -0.00136 -0.00001 -0.00096
Au24 0.00147 0.00155 -0.00142
Au25 -0.00089 0.00140 0.00197
Au26 -0.00246 -0.00468 0.00073
Au27 0.00708 -0.00789 -0.01235
Au28 0.00158 0.00495 0.00005
Au29 0.00103 -0.00154 -0.00171
Au30 0.00137 -0.00045 0.00092

Zn3 moved by 0.00011 0.00000 0.01500
Zn1 -0.00410 0.00185 -0.00507
Zn2 0.00142 -0.00036 0.00098
Zn3 0.03381 0.01093 -0.09814
Zn4 -0.00223 -0.00066 -0.00074
Zn5 -0.00072 -0.00146 0.00117
Zn6 0.00038 -0.00201 0.00195
Zn7 0.00063 0.00062 0.00009
Zn8 0.00227 0.00084 0.00075
Zn9 -0.00067 -0.00344 -0.00028
Zn10 0.00128 -0.00017 -0.00079
Zn11 -0.00086 0.00081 -0.00072
Zn12 -0.00108 0.00135 -0.00024
Zn13 0.00081 -0.00173 -0.00006
Zn14 0.00144 -0.00072 -0.00077
Zn15 -0.00073 -0.00091 0.00130
Zn16 -0.00128 0.00200 0.00151
Zn17 -0.00207 0.00226 -0.00028
Zn18 0.00180 -0.00217 0.00223
Ba1 -0.00004 -0.00003 -0.00003
Ba2 0.00356 0.00223 0.00715
Ba3 0.00076 0.00071 0.00171
Ba4 -0.00084 0.00049 -0.00110
Ba5 0.00029 0.00106 -0.00316
Ba6 -0.00012 0.00019 0.00112
Au1 0.00208 0.00071 -0.00117
Au2 -0.00203 0.00093 0.00051
Au3 -0.01773 -0.01412 0.02609
Au4 0.00090 -0.00094 -0.00143
Au5 0.01286 -0.01159 0.00917
Au6 -0.00074 0.00044 0.00215
Au7 -0.00108 0.00163 0.00021
Au8 -0.00966 0.02008 0.00290
Au9 0.00047 -0.00265 -0.00184
Au10 0.00064 0.00029 -0.00147
Au11 -0.00214 -0.00059 0.00103
Au12 0.00160 -0.00078 -0.00013
Au13 -0.00034 -0.00050 0.00172
Au14 0.00138 -0.00171 -0.00016
Au15 -0.00037 0.00258 0.00185
Au16 -0.00005 -0.00360 0.00275
Au17 -0.00060 0.00001 0.00090
Au18 0.00064 -0.00046 -0.00224
Au19 -0.00116 -0.00184 -0.00014
Au20 -0.00151 0.00208 0.00019
Au21 -0.00237 0.00145 0.00030
Au22 0.00207 -0.02445 0.01797
Au23 -0.00142 -0.00007 -0.00079
Au24 0.00136 0.00160 -0.00165
Au25 -0.00093 0.00171 0.00216
Au26 0.00268 -0.00282 0.00462
Au27 -0.02186 0.01862 0.02880
Au28 0.00169 0.00495 -0.00007
Au29 0.00059 -0.00216 -0.00155
Au30 0.00133 -0.00045 0.00073

Zn3 moved by -0.00011 0.00000 -0.01500
Zn1 0.00152 -0.00147 0.00661
Zn2 0.00067 -0.00224 -0.00039
Zn3 -0.03269 -0.00321 0.09986
Zn4 -0.00240 -0.00088 -0.00049
Zn5 -0.00045 0.00036 -0.00134
Zn6 0.00123 0.00043 -0.00055
Zn7 0.00054 0.00047 0.00010
Zn8 0.00236 0.00071 0.00047
Zn9 -0.00059 -0.00344 -0.00016
Zn10 0.00119 -0.00018 -0.00071
Zn11 -0.00077 0.00073 -0.00063
Zn12 -0.00100 0.00123 -0.00035
Zn13 0.00094 -0.00101 -0.00049
Zn14 0.00147 -0.00068 -0.00067
Zn15 -0.00219 0.00234 0.00017
Zn16 -0.00048 0.00071 -0.00099
Zn17 -0.00260 0.00199 -0.00070
Zn18 0.00288 -0.00213 -0.00132
Ba1 0.00004 0.00003 0.00002
Ba2 -0.00161 -0.00302 -0.00478
Ba3 0.00063 0.00071 0.00177
Ba4 -0.00100 0.00040 -0.00107
Ba5 -0.00168 -0.00248 -0.00028
Ba6 0.00012 -0.00018 -0.00116
Au1 0.00199 0.00065 -0.00090
Au2 -0.00119 0.00075 -0.00003
Au3 0.01948 0.00948 -0.02499
Au4 0.00038 0.00107 -0.00040
Au5 -0.01012 0.01461 -0.00852
Au6 -0.00061 0.00049 0.00216
Au7 -0.00148 0.00158 0.00017
Au8 0.00928 -0.01268 -0.00824
Au9 0.00006 -0.00284 -0.00205
Au10 0.00021 0.00062 -0.00208
Au11 -0.00193 -0.00077 0.00105
Au12 0.00161 -0.00090 -0.00034
Au13 -0.00051 -0.00040 0.00183
Au14 0.00118 -0.00149 -0.00023
Au15 -0.00017 0.00290 0.00202
Au16 0.00019 -0.00343 0.00253
Au17 -0.00070 -0.00015 0.00090
Au18 0.00071 -0.00048 -0.00205
Au19 -0.00111 -0.00175 -0.00032
Au20 -0.00143 0.00185 0.00002
Au21 -0.00242 0.00100 0.00070
Au22 0.00277 0.02329 -0.01987
Au23 -0.00131 -0.00005 -0.00037
Au24 0.00124 0.00158 -0.00143
Au25 -0.00082 0.00124 0.00148
Au26 -0.00624 -0.00720 -0.00489
Au27 0.02066 -0.02302 -0.02739
Au28 0.00162 0.00502 -0.00002
Au29 0.00116 -0.00076 -0.00210
Au30 0.00137 0.00060 0.00042

Zn4 moved by 0.01500 -0.00006 0.00001
Zn1 -0.00106 0.00008 0.00090
Zn2 0.00111 -0.00136 0.00047
Zn3 0.00053 0.00344 0.00031
Zn4 -0.07241 0.00743 0.01289
Zn5 0.00025 -0.00186 -0.00029
Zn6 0.00107 -0.00070 0.00031
Zn7 0.00072 0.00038 0.00011
Zn8 0.00304 0.00014 0.00090
Zn9 -0.00057 -0.00329 -0.00027
Zn10 0.00116 -0.00001 -0.00073
Zn11 -0.00042 0.00034 -0.00143
Zn12 -0.00114 0.00118 -0.00045
Zn13 0.00069 -0.00137 -0.00025
Zn14 0.00147 -0.00070 -0.00069
Zn15 -0.00142 0.00068 0.00065
Zn16 -0.00082 0.00137 0.00028
Zn17 -0.00214 0.00211 -0.00056
Zn18 0.00229 -0.00208 0.00051
Ba1 0.00146 0.00554 0.00178
Ba2 0.00255 0.00100 0.00665
Ba3 0.00063 0.00075 0.00183
Ba4 -0.00063 0.00067 -0.00100
Ba5 -0.00068 -0.00078 -0.00175
Ba6 0.00001 -0.00004 0.00006
Au1 0.05073 0.00581 0.00490
Au2 -0.00182 0.00092 -0.00001
Au3 0.00150 -0.00195 -0.00010
Au4 0.00076 -0.00003 -0.00105
Au5 0.00120 0.00185 0.00024
Au6 0.00292 -0.01217 -0.00346
Au7 -0.00085 0.00237 0.00130
Au8 -0.00019 0.00373 -0.00309
Au9 0.00543 -0.01536 0.00632
Au10 0.00638 0.01055 -0.01404
Au11 -0.00720 0.00063 -0.00157
Au12 0.00154 -0.00096 -0.00028
Au13 -0.00020 -0.00016 0.00200
Au14 0.00700 -0.00854 -0.01480
Au15 -0.00015 0.00288 0.00171
Au16 0.00014 -0.00367 0.00279
Au17 -0.00073 -0.00003 0.00090
Au18 0.00049 0.00122 -0.00143
Au19 -0.00112 -0.00174 -0.00004
Au20 -0.00137 0.00167 -0.00061
Au21 -0.00243 0.00130 0.00036
Au22 0.00239 -0.00130 -0.00041
Au23 -0.00139 -0.00015 -0.00058
Au24 0.00124 0.00163 -0.00157
Au25 -0.00084 0.00158 0.00179
Au26 -0.00166 -0.00503 0.00001
Au27 -0.00128 -0.00159 0.00158
Au28 0.00158 0.00497 0.00002
Au29 0.00082 -0.00150 -0.00177
Au30 0.00142 0.00012 0.00065

Zn4 moved by -0.01500 0.00006 -0.00001
Zn1 -0.00141 0.00027 0.00059
Zn2 0.00098 -0.00121 0.00010
Zn3 0.00072 0.00343 0.00013
Zn4 0.06711 -0.00970 -0.01357
Zn5 -0.00143 0.00079 0.00008
Zn6 0.00056 -0.00084 0.00103
Zn7 0.00046 0.00072 0.00009
Zn8 0.00160 0.00136 0.00036
Zn9 -0.00069 -0.00358 -0.00017
Zn10 0.00131 -0.00035 -0.00076
Zn11 -0.00123 0.00123 0.00011
Zn12 -0.00095 0.00139 -0.00013
Zn13 0.00106 -0.00135 -0.00028
Zn14 0.00144 -0.00070 -0.00076
Zn15 -0.00149 0.00073 0.00079
Zn16 -0.00093 0.00136 0.00026
Zn17 -0.00252 0.00214 -0.00042
Zn18 0.00238 -0.00218 0.00047
Ba1 -0.00150 -0.00545 -0.00174
Ba2 -0.00066 -0.00192 -0.00459
Ba3 0.00076 0.00067 0.00165
Ba4 -0.00120 0.00021 -0.00117
Ba5 -0.00071 -0.00064 -0.00173
Ba6 -0.00001 0.00004 -0.00006
Au1 -0.04597 -0.00474 -0.00685
Au2 -0.00138 0.00076 0.00044
Au3 0.00144 -0.00199 -0.00010
Au4 0.00053 0.00017 -0.00076
Au5 0.00106 0.00173 0.00022
Au6 -0.00428 0.01273 0.00758
Au7 -0.00167 0.00082 -0.00092
Au8 0.00005 0.00331 -0.00219
Au9 -0.00496 0.01037 -0.01048
Au10 -0.00547 -0.00930 0.01005
Au11 0.00321 -0.00176 0.00343
Au12 0.00167 -0.00072 -0.00019
Au13 -0.00065 -0.00073 0.00154
Au14 -0.00452 0.00561 0.01491
Au15 -0.00040 0.00259 0.00216
Au16 -0.00001 -0.00336 0.00249
Au17 -0.00057 -0.00012 0.00090
Au18 0.00083 -0.00216 -0.00283
Au19 -0.00115 -0.00184 -0.00041
Au20 -0.00156 0.00226 0.00080
Au21 -0.00237 0.00116 0.00062
Au22 0.00241 -0.00116 -0.00056
Au23 -0.00133 0.00002 -0.00060
Au24 0.00136 0.00154 -0.00151
Au25 -0.00090 0.00137 0.00186
Au26 -0.00165 -0.00494 0.00008
Au27 -0.00131 -0.00159 0.00149
Au28 0.00173 0.00500 -0.00011
Au29 0.00092 -0.00146 -0.00188
Au30 0.00131 0.00001 0.00052

Zn4 moved by 0.00061 0.01499 0.00000
Zn1 -0.00122 0.00040 0.00079
Zn2 0.00074 -0.00123 -0.00063
Zn3 0.00063 0.00353 0.00033
Zn4 0.00301 -0.08001 0.02521
Zn5 -0.00170 0.00095 -0.00113
Zn6 0.00055 0.00142 0.00045
Zn7 0.00054 0.00053 0.00053
Zn8 0.00174 0.00188 -0.00078
Zn9 -0.00069 -0.00341 -0.00016
Zn10 0.00123 -0.00018 -0.00068
Zn11 -0.00094 0.00109 -0.00024
Zn12 -0.00125 0.00131 -0.00047
Zn13 0.00084 -0.00139 -0.00032
Zn14 0.00148 -0.00081 -0.00076
Zn15 -0.00140 0.00069 0.00067
Zn16 -0.00094 0.00141 0.00021
Zn17 -0.00222 0.00220 -0.00043
Zn18 0.00236 -0.00215 0.00045
Ba1 0.00538 0.01144 0.00392
Ba2 0.00287 -0.00101 0.00476
Ba3 0.00074 0.00069 0.00189
Ba4 -0.00104 0.00027 -0.00139
Ba5 -0.00067 -0.00077 -0.00172
Ba6 -0.00002 0.00005 0.00001
Au1 -0.00268 -0.00560 0.00183
Au2 -0.00181 0.00037 0.00150
Au3 0.00135 -0.00186 0.00010
Au4 0.00059 0.00017 -0.00103
Au5 0.00124 0.00168 -0.00008
Au6 -0.00740 0.01290 0.01178
Au7 0.00096 0.00291 0.00178
Au8 0.00001 0.00358 -0.00252
Au9 -0.01212 0.01530 -0.01103
Au10 0.01195 0.00877 -0.01533
Au11 0.00077 0.02485 -0.02692
Au12 0.00164 -0.00064 -0.00065
Au13 -0.00020 0.00015 0.00134
Au14 -0.00224 0.00126 0.00676
Au15 -0.00013 0.00348 0.00150
Au16 0.00019 -0.00366 0.00297
Au17 -0.00073 -0.00006 0.00085
Au18 0.00168 -0.00061 -0.00354
Au19 -0.00134 -0.00192 -0.00007
Au20 -0.00167 0.00188 0.00026
Au21 -0.00240 0.00118 0.00055
Au22 0.00234 -0.00130 -0.00042
Au23 -0.00138 0.00002 -0.00056
Au24 0.00119 0.00155 -0.00147
Au25 -0.00085 0.00150 0.00175
Au26 -0.00169 -0.00492 0.00002
Au27 -0.00129 -0.00151 0.00148
Au28 0.00175 0.00500 -0.00006
Au29 0.00083 -0.00144 -0.00187
Au30 0.00143 0.00005 0.00058

Zn4 moved by -0.00061 -0.01499 0.00000
Zn1 -0.00125 -0.00004 0.00070
Zn2 0.00134 -0.00135 0.00120
Zn3 0.00062 0.00334 0.00011
Zn4 -0.00784 0.07946 -0.02664
Zn5 0.00053 -0.00203 0.00090
Zn6 0.00109 -0.00297 0.00088
Zn7 0.00064 0.00056 -0.00034
Zn8 0.00289 -0.00031 0.00200
Zn9 -0.00057 -0.00347 -0.00028
Zn10 0.00123 -0.00018 -0.00081
Zn11 -0.00069 0.00044 -0.00112
Zn12 -0.00084 0.00127 -0.00011
Zn13 0.00091 -0.00134 -0.00021
Zn14 0.00143 -0.00060 -0.00068
Zn15 -0.00151 0.00072 0.00077
Zn16 -0.00081 0.00131 0.00033
Zn17 -0.00244 0.00205 -0.00055
Zn18 0.00230 -0.00211 0.00053
Ba1 -0.00517 -0.01116 -0.00377
Ba2 -0.00104 0.00015 -0.00259
Ba3 0.00064 0.00073 0.00159
Ba4 -0.00080 0.00062 -0.00077
Ba5 -0.00072 -0.00065 -0.00176
Ba6 0.00002 -0.00005 -0.00001
Au1 0.00664 0.00703 -0.00393
Au2 -0.00139 0.00132 -0.00105
Au3 0.00158 -0.00207 -0.00030
Au4 0.00070 -0.00003 -0.00078
Au5 0.00103 0.00190 0.00053
Au6 0.00676 -0.01300 -0.00814
Au7 -0.00356 0.00027 -0.00142
Au8 -0.00015 0.00345 -0.00276
Au9 0.01188 -0.01990 0.00657
Au10 -0.01069 -0.00771 0.01126
Au11 -0.00493 -0.02752 0.03075
Au12 0.00157 -0.00104 0.00017
Au13 -0.00063 -0.00107 0.00224
Au14 0.00469 -0.00448 -0.00698
Au15 -0.00043 0.00197 0.00239
Au16 -0.00005 -0.00338 0.00232
Au17 -0.00056 -0.00008 0.00095
Au18 -0.00032 -0.00035 -0.00077
Au19 -0.00093 -0.00166 -0.00038
Au20 -0.00127 0.00205 -0.00004
Au21 -0.00240 0.00128 0.00044
Au22 0.00245 -0.00116 -0.00056
Au23 -0.00135 -0.00015 -0.00061
Au24 0.00141 0.00162 -0.00161
Au25 -0.00089 0.00145 0.00190
Au26 -0.00162 -0.00505 0.00007
Au27 -0.00130 -0.00166 0.00160
Au28 0.00156 0.00497 -0.00003
Au29 0.00091 -0.00152 -0.00178
Au30 0.00130 0.00009 0.00059

Zn4 moved by 0.00011 0.00000 0.01500
Zn1 -0.00131 0.00015 0.00069
Zn2 0.00126 -0.00179 0.00146
Zn3 0.00061 0.00352 0.00010
Zn4 0.01079 0.02474 -0.07320
Zn5 0.00008 0.00001 0.00016
Zn6 0.00029 -0.00124 0.00080
Zn7 0.00036 0.00124 0.00108
Zn8 0.00259 -0.00063 0.00127
Zn9 -0.00061 -0.00336 -0.00008
Zn10 0.00115 0.00006 -0.00084
Zn11 -0.00133 0.00056 0.00022
Zn12 -0.00088 0.00112 -0.00051
Zn13 0.00082 -0.00134 -0.00027
Zn14 0.00148 -0.00072 -0.00064
Zn15 -0.00161 0.00069 0.00070
Zn16 -0.00081 0.00143 0.00034
Zn17 -0.00230 0.00216 -0.00044
Zn18 0.00230 -0.00213 0.00051
Ba1 0.00135 0.00323 -0.00089
Ba2 0.00696 0.00320 0.01153
Ba3 0.00061 0.00066 0.00184
Ba4 -0.00105 0.00044 -0.00013
Ba5 -0.00070 -0.00060 -0.00184
Ba6 0.00000 -0.00003 -0.00007
Au1 -0.00343 0.00366 -0.00620
Au2 -0.00160 0.00054 -0.00026
Au3 0.00145 -0.00186 0.00042
Au4 0.00078 -0.00001 -0.00086
Au5 0.00092 0.00148 0.00031
Au6 -0.00268 0.00452 0.00461
Au7 -0.00003 0.00140 0.00034
Au8 0.00001 0.00346 -0.00240
Au9 0.00821 -0.01219 0.00193
Au10 -0.01112 -0.00977 0.01573
Au11 -0.00442 -0.03091 0.02284
Au12 0.00180 -0.00082 -0.00042
Au13 -0.00053 -0.00123 0.00191
Au14 -0.00937 0.01008 0.01447
Au15 -0.00003 0.00244 0.00256
Au16 0.00015 -0.00348 0.00274
Au17 -0.00065 -0.00030 0.00100
Au18 0.00287 0.00185 -0.00033
Au19 -0.00130 -0.00167 0.00016
Au20 -0.00143 0.00149 -0.00027
Au21 -0.00239 0.00121 0.00048
Au22 0.00250 -0.00113 -0.00054
Au23 -0.00133 -0.00008 -0.00057
Au24 0.00136 0.00163 -0.00157
Au25 -0.00088 0.00153 0.00186
Au26 -0.00163 -0.00498 0.00009
Au27 -0.00129 -0.00165 0.00151
Au28 0.00171 0.00495 -0.00005
Au29 0.00095 -0.00149 -0.00184
Au30 0.00135 0.00000 0.00057

Zn4 moved by -0.00011 0.00000 -0.01500
Zn1 -0.00117 0.00021 0.00080
Zn2 0.00082 -0.00078 -0.00089
Zn3 0.00065 0.00336 0.00034
Zn4 -0.01492 -0.02621 0.07101
Zn5 -0.00125 -0.00108 -0.00035
Zn6 0.00135 -0.00030 0.00056
Zn7 0.00081 -0.00013 -0.00087
Zn8 0.00205 0.00217 -0.00009
Zn9 -0.00064 -0.00351 -0.00036
Zn10 0.00132 -0.00041 -0.00065
Zn11 -0.00032 0.00100 -0.00153
Zn12 -0.00121 0.00146 -0.00006
Zn13 0.00093 -0.00138 -0.00026
Zn14 0.00143 -0.00069 -0.00081
Zn15 -0.00130 0.00072 0.00074
Zn16 -0.00094 0.00130 0.00020
Zn17 -0.00237 0.00210 -0.00054
Zn18 0.00237 -0.00213 0.00047
Ba1 -0.00134 -0.00324 0.00085
Ba2 -0.00533 -0.00422 -0.00964
Ba3 0.00078 0.00076 0.00165
Ba4 -0.00079 0.00044 -0.00201
Ba5 -0.00069 -0.00082 -0.00164
Ba6 0.00000 0.00003 0.00007
Au1 0.00746 -0.00228 0.00408
Au2 -0.00158 0.00116 0.00068
Au3 0.00149 -0.00208 -0.00063
Au4 0.00052 0.00015 -0.00094
Au5 0.00135 0.00211 0.00015
Au6 0.00141 -0.00371 -0.00031
Au7 -0.00253 0.00181 0.00006
Au8 -0.00015 0.00357 -0.00287
Au9 -0.00788 0.00695 -0.00578
Au10 0.01271 0.01141 -0.02011
Au11 0.00021 0.02797 -0.01980
Au12 0.00141 -0.00086 -0.00006
Au13 -0.00031 0.00031 0.00166
Au14 0.01108 -0.01256 -0.01390
Au15 -0.00054 0.00302 0.00133
Au16 -0.00001 -0.00355 0.00254
Au17 -0.00065 0.00015 0.00081
Au18 -0.00143 -0.00276 -0.00382
Au19 -0.00097 -0.00191 -0.00061
Au20 -0.00151 0.00244 0.00047
Au21 -0.00240 0.00125 0.00050
Au22 0.00229 -0.00133 -0.00044
Au23 -0.00139 -0.00005 -0.00060
Au24 0.00124 0.00155 -0.00151
Au25 -0.00086 0.00142 0.00179
Au26 -0.00168 -0.00499 0.00001
Au27 -0.00130 -0.00152 0.00156
Au28 0.00160 0.00502 -0.00004
Au29 0.00079 -0.00146 -0.00180
Au30 0.00138 0.00014 0.00061

Zn5 moved by 0.01500 -0.00006 0.00001
Zn1 -0.00061 -0.00045 0.00145
Zn2 0.00250 -0.00188 0.00038
Zn3 0.00057 0.00324 0.00009
Zn4 -0.00147 -0.00193 0.00006
Zn5 -0.07713 0.02492 -0.03126
Zn6 0.03838 0.00278 -0.00197
Zn7 0.00042 0.00056 0.00001
Zn8 0.00244 0.00072 0.00038
Zn9 -0.00066 -0.00341 -0.00017
Zn10 0.00127 -0.00011 -0.00076
Zn11 -0.00056 0.00059 -0.00081
Zn12 -0.00098 0.00130 -0.00024
Zn13 0.00089 -0.00118 -0.00034
Zn14 0.00132 -0.00074 -0.00068
Zn15 -0.00142 0.00040 0.00075
Zn16 -0.00111 0.00156 0.00031
Zn17 -0.00240 0.00220 -0.00046
Zn18 0.00263 -0.00191 0.00048
Ba1 0.00105 0.00074 -0.00328
Ba2 0.00246 0.00388 0.00058
Ba3 0.00077 0.00075 0.00162
Ba4 -0.00094 0.00035 -0.00084
Ba5 -0.00055 -0.00046 -0.00213
Ba6 -0.00009 0.00001 -0.00002
Au1 0.00269 0.00096 -0.00070
Au2 -0.00627 0.00018 0.00234
Au3 0.01102 -0.01344 0.02024
Au4 0.00102 0.00007 -0.00120
Au5 0.00239 0.00511 -0.00150
Au6 0.00623 -0.01273 -0.00959
Au7 0.00819 0.01361 0.01813
Au8 0.00022 0.00373 -0.00261
Au9 0.00863 -0.02396 0.00948
Au10 0.00125 0.00057 -0.00436
Au11 -0.00206 -0.00082 0.00107
Au12 0.00156 -0.00090 -0.00043
Au13 -0.00031 -0.00064 0.00201
Au14 0.00133 -0.00167 0.00014
Au15 -0.00028 0.00304 0.00215
Au16 0.00009 -0.00347 0.00263
Au17 -0.00065 -0.00017 0.00096
Au18 0.00087 -0.00046 -0.00225
Au19 -0.00114 -0.00185 -0.00026
Au20 -0.00156 0.00200 0.00008
Au21 -0.00235 0.00111 0.00052
Au22 0.00231 -0.00141 -0.00059
Au23 -0.00127 0.00003 -0.00040
Au24 0.00129 0.00165 -0.00158
Au25 -0.00091 0.00139 0.00177
Au26 -0.00161 -0.00505 -0.00002
Au27 -0.00127 -0.00202 0.00203
Au28 0.00167 0.00488 0.00006
Au29 0.00096 -0.00146 -0.00182
Au30 0.00119 -0.00019 0.00051

Zn5 moved by -0.01500 0.00006 -0.00001
Zn1 -0.00187 0.00083 0.00001
Zn2 -0.00041 -0.00073 0.00018
Zn3 0.00069 0.00365 0.00035
Zn4 -0.00315 0.00038 -0.00125
Zn5 0.07615 -0.02686 0.03018
Zn6 -0.03696 -0.00436 0.00332
Zn7 0.00075 0.00053 0.00017
Zn8 0.00218 0.00083 0.00084
Zn9 -0.00059 -0.00347 -0.00027
Zn10 0.00121 -0.00024 -0.00073
Zn11 -0.00108 0.00096 -0.00054
Zn12 -0.00111 0.00128 -0.00035
Zn13 0.00085 -0.00155 -0.00019
Zn14 0.00159 -0.00067 -0.00076
Zn15 -0.00149 0.00101 0.00069
Zn16 -0.00064 0.00117 0.00022
Zn17 -0.00226 0.00206 -0.00052
Zn18 0.00204 -0.00235 0.00050
Ba1 -0.00103 -0.00075 0.00332
Ba2 -0.00065 -0.00473 0.00158
Ba3 0.00061 0.00067 0.00186
Ba4 -0.00091 0.00054 -0.00133
Ba5 -0.00083 -0.00096 -0.00136
Ba6 0.00009 -0.00001 0.00003
Au1 0.00138 0.00041 -0.00138
Au2 0.00307 0.00174 -0.00166
Au3 -0.00821 0.00994 -0.02113
Au4 0.00028 0.00008 -0.00061
Au5 -0.00011 -0.00151 0.00180
Au6 -0.00770 0.01422 0.01425
Au7 -0.01060 -0.01007 -0.01707
Au8 -0.00036 0.00329 -0.00266
Au9 -0.00800 0.01784 -0.01295
Au10 -0.00038 0.00026 0.00082
Au11 -0.00200 -0.00053 0.00104
Au12 0.00165 -0.00078 -0.00005
Au13 -0.00054 -0.00027 0.00155
Au14 0.00122 -0.00153 -0.00053
Au15 -0.00027 0.00245 0.00172
Au16 0.00005 -0.00356 0.00265
Au17 -0.00064 0.00002 0.00084
Au18 0.00049 -0.00047 -0.00204
Au19 -0.00113 -0.00173 -0.00019
Au20 -0.00138 0.00192 0.00012
Au21 -0.00245 0.00135 0.00046
Au22 0.00248 -0.00105 -0.00039
Au23 -0.00145 -0.00016 -0.00078
Au24 0.00131 0.00153 -0.00150
Au25 -0.00083 0.00156 0.00188
Au26 -0.00170 -0.00492 0.00011
Au27 -0.00132 -0.00115 0.00104
Au28 0.00164 0.00508 -0.00014
Au29 0.00078 -0.00150 -0.00183
Au30 0.00153 0.00032 0.00067

Zn5 moved by 0.00061 0.01499 0.00000
Zn1 -0.00139 0.00039 -0.00006
Zn2 0.00155 -0.00044 0.00181
Zn3 0.00057 0.00354 -0.00070
Zn4 -0.00360 0.00071 0.00000
Zn5 0.02181 -0.08688 -0.01559
Zn6 -0.00130 -0.00628 -0.00092
Zn7 0.00059 0.00041 -0.00001
Zn8 0.00215 0.00076 0.00129
Zn9 -0.00072 -0.00330 -0.00014
Zn10 0.00128 -0.00019 -0.00075
Zn11 -0.00077 0.00091 -0.00061
Zn12 -0.00099 0.00131 -0.00028
Zn13 0.00097 -0.00150 -0.00024
Zn14 0.00148 -0.00068 -0.00062
Zn15 -0.00168 0.00069 0.00075
Zn16 -0.00094 0.00134 0.00025
Zn17 -0.00240 0.00211 -0.00050
Zn18 0.00236 -0.00217 0.00049
Ba1 0.00127 -0.00089 -0.00175
Ba2 0.00516 0.00963 -0.00102
Ba3 0.00071 0.00063 0.00171
Ba4 -0.00091 0.00047 -0.00112
Ba5 -0.00079 -0.00074 -0.00127
Ba6 0.00004 -0.00001 -0.00007
Au1 0.00170 0.00357 -0.00103
Au2 -0.00121 0.02417 0.02657
Au3 -0.00793 0.00526 -0.01481
Au4 0.00091 0.00052 -0.00049
Au5 0.00178 0.00162 0.00130
Au6 -0.01433 0.01839 0.01576
Au7 0.00897 0.00724 0.01299
Au8 -0.00009 0.00426 -0.00252
Au9 -0.01545 0.01714 -0.01798
Au10 0.00368 0.00308 -0.00449
Au11 -0.00181 -0.00110 -0.00006
Au12 0.00148 -0.00090 -0.00037
Au13 -0.00043 -0.00015 0.00190
Au14 0.00123 -0.00162 -0.00010
Au15 -0.00025 0.00274 0.00141
Au16 0.00012 -0.00348 0.00262
Au17 -0.00065 -0.00011 0.00097
Au18 0.00057 -0.00045 -0.00219
Au19 -0.00121 -0.00188 -0.00028
Au20 -0.00151 0.00203 0.00008
Au21 -0.00238 0.00128 0.00042
Au22 0.00248 -0.00100 -0.00029
Au23 -0.00142 -0.00009 -0.00071
Au24 0.00135 0.00161 -0.00158
Au25 -0.00085 0.00154 0.00192
Au26 -0.00184 -0.00512 0.00000
Au27 -0.00124 -0.00186 0.00150
Au28 0.00163 0.00495 0.00003
Au29 0.00087 -0.00150 -0.00188
Au30 0.00135 -0.00002 0.00065

Zn5 moved by -0.00061 -0.01499 0.00000
Zn1 -0.00109 -0.00005 0.00156
Zn2 0.00052 -0.00211 -0.00125
Zn3 0.00069 0.00334 0.00113
Zn4 -0.00103 -0.00228 -0.00116
Zn5 -0.02309 0.08733 0.01540
Zn6 0.00290 0.00479 0.00226
Zn7 0.00058 0.00068 0.00020
Zn8 0.00248 0.00079 -0.00007
Zn9 -0.00054 -0.00358 -0.00029
Zn10 0.00119 -0.00017 -0.00074
Zn11 -0.00087 0.00063 -0.00073
Zn12 -0.00110 0.00126 -0.00031
Zn13 0.00078 -0.00123 -0.00029
Zn14 0.00143 -0.00072 -0.00083
Zn15 -0.00123 0.00072 0.00068
Zn16 -0.00081 0.00139 0.00028
Zn17 -0.00226 0.00215 -0.00049
Zn18 0.00231 -0.00209 0.00049
Ba1 -0.00127 0.00091 0.00179
Ba2 -0.00315 -0.01027 0.00310
Ba3 0.00068 0.00078 0.00177
Ba4 -0.00094 0.00042 -0.00105
Ba5 -0.00061 -0.00067 -0.00222
Ba6 -0.00004 0.00001 0.00007
Au1 0.00238 -0.00220 -0.00103
Au2 -0.00199 -0.02362 -0.02770
Au3 0.01057 -0.00919 0.01419
Au4 0.00040 -0.00040 -0.00134
Au5 0.00048 0.00193 -0.00083
Au6 0.01217 -0.01666 -0.01078
Au7 -0.01131 -0.00411 -0.01230
Au8 -0.00007 0.00275 -0.00277
Au9 0.01707 -0.02372 0.01511
Au10 -0.00303 -0.00248 0.00099
Au11 -0.00225 -0.00026 0.00215
Au12 0.00173 -0.00078 -0.00011
Au13 -0.00042 -0.00076 0.00166
Au14 0.00132 -0.00158 -0.00029
Au15 -0.00030 0.00274 0.00246
Au16 0.00001 -0.00356 0.00266
Au17 -0.00065 -0.00004 0.00084
Au18 0.00078 -0.00049 -0.00210
Au19 -0.00106 -0.00171 -0.00018
Au20 -0.00143 0.00190 0.00012
Au21 -0.00241 0.00117 0.00056
Au22 0.00231 -0.00145 -0.00068
Au23 -0.00131 -0.00004 -0.00047
Au24 0.00125 0.00157 -0.00150
Au25 -0.00089 0.00141 0.00173
Au26 -0.00147 -0.00485 0.00010
Au27 -0.00136 -0.00131 0.00157
Au28 0.00168 0.00502 -0.00012
Au29 0.00087 -0.00146 -0.00176
Au30 0.00138 0.00015 0.00052

Zn5 moved by 0.00011 0.00000 0.01500
Zn1 -0.00090 0.00030 0.00204
Zn2 0.00008 0.00051 0.00075
Zn3 0.00096 0.00269 0.00146
Zn4 -0.00250 -0.00179 -0.00034
Zn5 -0.03202 -0.01479 -0.09615
Zn6 0.00474 -0.00244 -0.00496
Zn7 0.00051 0.00044 -0.00011
Zn8 0.00233 0.00121 0.00159
Zn9 -0.00062 -0.00352 -0.00022
Zn10 0.00123 -0.00019 -0.00075
Zn11 -0.00065 0.00096 -0.00069
Zn12 -0.00100 0.00117 -0.00018
Zn13 0.00091 -0.00137 -0.00025
Zn14 0.00153 -0.00066 -0.00073
Zn15 -0.00150 0.00091 0.00079
Zn16 -0.00086 0.00134 0.00028
Zn17 -0.00235 0.00211 -0.00059
Zn18 0.00236 -0.00245 0.00029
Ba1 -0.00367 -0.00267 0.00749
Ba2 0.00023 -0.00179 -0.00067
Ba3 0.00064 0.00076 0.00169
Ba4 -0.00098 0.00039 -0.00119
Ba5 -0.00052 -0.00104 -0.00039
Ba6 -0.00001 0.00005 0.00003
Au1 0.00229 0.00043 -0.00104
Au2 -0.00018 0.02893 0.02102
Au3 0.01957 -0.02068 0.02134
Au4 0.00076 0.00073 -0.00094
Au5 -0.00339 -0.00107 0.00613
Au6 -0.01102 0.01292 0.00911
Au7 0.01720 0.01654 0.02726
Au8 -0.00016 0.00404 -0.00198
Au9 0.00948 -0.01934 0.00495
Au10 0.00008 0.00160 -0.00205
Au11 -0.00175 -0.00042 0.00113
Au12 0.00157 -0.00095 -0.00023
Au13 -0.00049 -0.00046 0.00196
Au14 0.00106 -0.00192 0.00015
Au15 -0.00025 0.00286 0.00198
Au16 0.00015 -0.00344 0.00258
Au17 -0.00075 -0.00007 0.00098
Au18 0.00086 -0.00048 -0.00184
Au19 -0.00115 -0.00171 -0.00021
Au20 -0.00157 0.00209 0.00011
Au21 -0.00247 0.00126 0.00045
Au22 0.00219 -0.00130 -0.00032
Au23 -0.00129 -0.00018 -0.00057
Au24 0.00126 0.00149 -0.00147
Au25 -0.00091 0.00140 0.00192
Au26 -0.00171 -0.00511 0.00038
Au27 -0.00134 -0.00118 0.00109
Au28 0.00175 0.00499 -0.00004
Au29 0.00092 -0.00135 -0.00164
Au30 0.00131 0.00024 0.00060

Zn5 moved by -0.00011 0.00000 -0.01500
Zn1 -0.00158 0.00009 -0.00060
Zn2 0.00202 -0.00310 -0.00014
Zn3 0.00030 0.00421 -0.00104
Zn4 -0.00213 0.00025 -0.00086
Zn5 0.03062 0.01332 0.09696
Zn6 -0.00304 0.00088 0.00635
Zn7 0.00067 0.00065 0.00030
Zn8 0.00230 0.00034 -0.00036
Zn9 -0.00064 -0.00336 -0.00022
Zn10 0.00124 -0.00017 -0.00074
Zn11 -0.00099 0.00058 -0.00065
Zn12 -0.00109 0.00141 -0.00040
Zn13 0.00084 -0.00136 -0.00028
Zn14 0.00138 -0.00075 -0.00071
Zn15 -0.00142 0.00051 0.00063
Zn16 -0.00089 0.00139 0.00025
Zn17 -0.00231 0.00214 -0.00039
Zn18 0.00230 -0.00181 0.00069
Ba1 0.00353 0.00257 -0.00725
Ba2 0.00160 0.00089 0.00287
Ba3 0.00075 0.00066 0.00179
Ba4 -0.00086 0.00050 -0.00099
Ba5 -0.00087 -0.00039 -0.00313
Ba6 0.00001 -0.00005 -0.00003
Au1 0.00180 0.00092 -0.00103
Au2 -0.00309 -0.02873 -0.02151
Au3 -0.01783 0.01787 -0.02279
Au4 0.00055 -0.00060 -0.00088
Au5 0.00599 0.00471 -0.00616
Au6 0.00935 -0.01158 -0.00480
Au7 -0.01859 -0.01250 -0.02552
Au8 0.00001 0.00296 -0.00330
Au9 -0.00862 0.01338 -0.00880
Au10 0.00078 -0.00069 -0.00152
Au11 -0.00229 -0.00091 0.00101
Au12 0.00164 -0.00073 -0.00025
Au13 -0.00036 -0.00045 0.00158
Au14 0.00149 -0.00128 -0.00053
Au15 -0.00029 0.00262 0.00191
Au16 -0.00001 -0.00360 0.00270
Au17 -0.00055 -0.00007 0.00083
Au18 0.00050 -0.00045 -0.00246
Au19 -0.00112 -0.00187 -0.00024
Au20 -0.00137 0.00184 0.00010
Au21 -0.00232 0.00120 0.00053
Au22 0.00261 -0.00116 -0.00065
Au23 -0.00144 0.00004 -0.00060
Au24 0.00133 0.00168 -0.00161
Au25 -0.00083 0.00156 0.00172
Au26 -0.00159 -0.00486 -0.00029
Au27 -0.00126 -0.00199 0.00200
Au28 0.00156 0.00498 -0.00005
Au29 0.00081 -0.00161 -0.00201
Au30 0.00142 -0.00011 0.00057

Zn6 moved by 0.01500 -0.00006 0.00001
Zn1 -0.00128 0.00052 0.00090
Zn2 -0.00265 0.00070 0.00092
Zn3 0.00125 0.00387 -0.00022
Zn4 -0.00206 -0.00106 -0.00114
Zn5 0.03716 -0.00411 0.00354
Zn6 -0.07126 -0.01661 0.01048
Zn7 0.00084 0.00058 0.00026
Zn8 0.00272 0.00063 0.00012
Zn9 -0.00059 -0.00352 -0.00026
Zn10 0.00120 -0.00022 -0.00073
Zn11 -0.00103 0.00087 -0.00063
Zn12 -0.00114 0.00128 -0.00023
Zn13 0.00082 -0.00155 -0.00030
Zn14 0.00157 -0.00060 -0.00077
Zn15 -0.00163 0.00100 0.00095
Zn16 -0.00059 0.00113 0.00033
Zn17 -0.00227 0.00202 -0.00052
Zn18 0.00207 -0.00228 0.00047
Ba1 0.00107 -0.00076 0.00307
Ba2 0.00212 -0.00458 0.00147
Ba3 0.00059 0.00062 0.00181
Ba4 -0.00101 0.00052 -0.00138
Ba5 -0.00067 -0.00083 -0.00135
Ba6 0.00003 0.00000 -0.00001
Au1 0.00172 0.00040 -0.00136
Au2 0.00147 0.00138 -0.00045
Au3 0.00890 0.00578 -0.01494
Au4 0.00074 -0.00005 -0.00079
Au5 0.00302 -0.00129 0.00473
Au6 0.00651 0.01384 0.01311
Au7 0.00446 -0.00783 -0.01169
Au8 -0.00017 0.00337 -0.00249
Au9 0.00832 0.01209 -0.00884
Au10 0.00160 -0.00204 0.00125
Au11 -0.00198 -0.00061 0.00145
Au12 0.00168 -0.00081 -0.00013
Au13 -0.00033 -0.00029 0.00150
Au14 0.00135 -0.00151 -0.00048
Au15 -0.00032 0.00246 0.00176
Au16 0.00005 -0.00351 0.00263
Au17 -0.00062 0.00001 0.00080
Au18 0.00077 -0.00044 -0.00199
Au19 -0.00112 -0.00170 -0.00023
Au20 -0.00140 0.00194 0.00012
Au21 -0.00244 0.00132 0.00047
Au22 0.00241 -0.00113 -0.00066
Au23 -0.00144 -0.00020 -0.00075
Au24 0.00126 0.00148 -0.00151
Au25 -0.00086 0.00154 0.00188
Au26 -0.00159 -0.00489 0.00017
Au27 -0.00120 -0.00103 0.00090
Au28 0.00167 0.00512 -0.00011
Au29 0.00087 -0.00143 -0.00176
Au30 0.00140 0.00039 0.00064

Zn6 moved by -0.01500 0.00006 -0.00001
Zn1 -0.00118 -0.00016 0.00060
Zn2 0.00477 -0.00317 -0.00023
Zn3 0.00001 0.00303 0.00063
Zn4 -0.00257 -0.00048 -0.00007
Zn5 -0.03811 0.00310 -0.00368
Zn6 0.07270 0.01440 -0.00975
Zn7 0.00033 0.00050 -0.00007
Zn8 0.00190 0.00092 0.00113
Zn9 -0.00067 -0.00336 -0.00017
Zn10 0.00127 -0.00014 -0.00076
Zn11 -0.00061 0.00067 -0.00072
Zn12 -0.00094 0.00129 -0.00036
Zn13 0.00092 -0.00118 -0.00024
Zn14 0.00134 -0.00081 -0.00067
Zn15 -0.00128 0.00041 0.00050
Zn16 -0.00116 0.00160 0.00020
Zn17 -0.00239 0.00224 -0.00046
Zn18 0.00260 -0.00198 0.00051
Ba1 -0.00109 0.00076 -0.00304
Ba2 -0.00026 0.00373 0.00070
Ba3 0.00080 0.00079 0.00167
Ba4 -0.00083 0.00037 -0.00079
Ba5 -0.00072 -0.00060 -0.00213
Ba6 -0.00003 0.00000 0.00001
Au1 0.00234 0.00095 -0.00068
Au2 -0.00469 0.00027 0.00090
Au3 -0.00578 -0.00932 0.01417
Au4 0.00056 0.00019 -0.00101
Au5 -0.00075 0.00492 -0.00452
Au6 -0.00777 -0.01242 -0.00850
Au7 -0.00711 0.01130 0.01259
Au8 0.00005 0.00366 -0.00279
Au9 -0.00799 -0.01814 0.00534
Au10 -0.00077 0.00277 -0.00477
Au11 -0.00208 -0.00075 0.00062
Au12 0.00153 -0.00088 -0.00034
Au13 -0.00052 -0.00062 0.00205
Au14 0.00121 -0.00169 0.00009
Au15 -0.00022 0.00303 0.00212
Au16 0.00009 -0.00352 0.00265
Au17 -0.00067 -0.00015 0.00101
Au18 0.00058 -0.00049 -0.00230
Au19 -0.00115 -0.00188 -0.00023
Au20 -0.00154 0.00199 0.00008
Au21 -0.00236 0.00114 0.00052
Au22 0.00239 -0.00133 -0.00033
Au23 -0.00128 0.00007 -0.00042
Au24 0.00133 0.00169 -0.00157
Au25 -0.00088 0.00141 0.00176
Au26 -0.00173 -0.00509 -0.00008
Au27 -0.00139 -0.00214 0.00217
Au28 0.00164 0.00485 0.00002
Au29 0.00087 -0.00152 -0.00188
Au30 0.00132 -0.00026 0.00054

Zn6 moved by 0.00061 0.01499 0.00000
Zn1 -0.00095 0.00048 0.00014
Zn2 0.00195 0.01098 0.01680
Zn3 0.00073 0.00376 -0.00102
Zn4 -0.00223 0.00141 -0.00109
Zn5 0.00450 -0.00635 -0.00165
Zn6 -0.01810 -0.06968 -0.00570
Zn7 0.00041 0.00070 0.00029
Zn8 0.00189 0.00111 0.00037
Zn9 -0.00061 -0.00344 -0.00018
Zn10 0.00124 -0.00006 -0.00074
Zn11 -0.00073 0.00062 -0.00071
Zn12 -0.00098 0.00128 -0.00031
Zn13 0.00088 -0.00133 -0.00030
Zn14 0.00143 -0.00069 -0.00069
Zn15 -0.00160 0.00076 0.00078
Zn16 -0.00082 0.00139 0.00038
Zn17 -0.00238 0.00206 -0.00049
Zn18 0.00235 -0.00203 0.00048
Ba1 -0.00122 -0.00112 -0.00189
Ba2 -0.00366 0.01026 -0.00080
Ba3 0.00066 0.00063 0.00164
Ba4 -0.00078 0.00043 -0.00134
Ba5 -0.00043 -0.00046 -0.00165
Ba6 -0.00007 0.00003 0.00005
Au1 0.00254 -0.00033 0.00070
Au2 -0.00262 0.00126 0.00290
Au3 0.00920 0.00406 -0.01113
Au4 0.00057 -0.00002 -0.00106
Au5 -0.00105 0.00187 -0.00033
Au6 0.01246 0.01953 0.01574
Au7 -0.00779 0.00479 0.00797
Au8 -0.00003 0.00342 -0.00323
Au9 0.01337 0.00983 -0.01333
Au10 -0.00627 0.00942 -0.00618
Au11 -0.00198 -0.00040 0.00136
Au12 0.00160 -0.00071 -0.00022
Au13 -0.00033 -0.00044 0.00203
Au14 0.00166 -0.00143 -0.00003
Au15 -0.00044 0.00266 0.00153
Au16 0.00004 -0.00348 0.00263
Au17 -0.00064 -0.00008 0.00090
Au18 0.00038 -0.00061 -0.00215
Au19 -0.00124 -0.00186 -0.00023
Au20 -0.00135 0.00212 0.00008
Au21 -0.00238 0.00121 0.00048
Au22 0.00246 -0.00134 -0.00094
Au23 -0.00127 -0.00031 -0.00054
Au24 0.00130 0.00160 -0.00155
Au25 -0.00093 0.00155 0.00185
Au26 -0.00146 -0.00500 0.00004
Au27 -0.00118 -0.00175 0.00171
Au28 0.00174 0.00506 -0.00004
Au29 0.00087 -0.00148 -0.00184
Au30 0.00132 0.00012 0.00050

Zn6 moved by -0.00061 -0.01499 0.00000
Zn1 -0.00152 -0.00013 0.00135
Zn2 0.00010 -0.01409 -0.01698
Zn3 0.00053 0.00310 0.00145
Zn4 -0.00241 -0.00295 -0.00010
Zn5 -0.00563 0.00529 0.00143
Zn6 0.01924 0.06916 0.00633
Zn7 0.00076 0.00039 -0.00010
Zn8 0.00274 0.00043 0.00086
Zn9 -0.00064 -0.00344 -0.00026
Zn10 0.00123 -0.00030 -0.00075
Zn11 -0.00091 0.00092 -0.00064
Zn12 -0.00110 0.00129 -0.00028
Zn13 0.00086 -0.00140 -0.00024
Zn14 0.00148 -0.00072 -0.00076
Zn15 -0.00131 0.00065 0.00066
Zn16 -0.00092 0.00133 0.00016
Zn17 -0.00228 0.00220 -0.00049
Zn18 0.00231 -0.00223 0.00050
Ba1 0.00122 0.00114 0.00192
Ba2 0.00533 -0.01088 0.00288
Ba3 0.00073 0.00079 0.00185
Ba4 -0.00106 0.00046 -0.00083
Ba5 -0.00096 -0.00095 -0.00183
Ba6 0.00007 -0.00002 -0.00005
Au1 0.00154 0.00168 -0.00272
Au2 -0.00057 0.00046 -0.00242
Au3 -0.00597 -0.00794 0.01056
Au4 0.00073 0.00015 -0.00074
Au5 0.00335 0.00168 0.00084
Au6 -0.01298 -0.01765 -0.01066
Au7 0.00510 -0.00166 -0.00743
Au8 -0.00010 0.00362 -0.00207
Au9 -0.01369 -0.01606 0.01016
Au10 0.00760 -0.00946 0.00278
Au11 -0.00208 -0.00095 0.00071
Au12 0.00161 -0.00097 -0.00024
Au13 -0.00052 -0.00047 0.00152
Au14 0.00091 -0.00177 -0.00035
Au15 -0.00011 0.00283 0.00235
Au16 0.00009 -0.00356 0.00265
Au17 -0.00066 -0.00007 0.00091
Au18 0.00097 -0.00033 -0.00214
Au19 -0.00103 -0.00172 -0.00022
Au20 -0.00158 0.00181 0.00013
Au21 -0.00242 0.00125 0.00050
Au22 0.00234 -0.00112 -0.00005
Au23 -0.00145 0.00018 -0.00063
Au24 0.00129 0.00158 -0.00153
Au25 -0.00081 0.00140 0.00179
Au26 -0.00185 -0.00497 0.00005
Au27 -0.00141 -0.00142 0.00135
Au28 0.00157 0.00491 -0.00005
Au29 0.00087 -0.00148 -0.00180
Au30 0.00140 0.00001 0.00067

Zn6 moved by 0.00011 0.00000 0.01500
Zn1 -0.00157 -0.00036 0.00212
Zn2 0.00205 0.01536 0.01055
Zn3 0.00023 0.00370 0.00144
Zn4 -0.00268 -0.00098 -0.00049
Zn5 -0.00299 -0.00207 -0.00569
Zn6 0.01068 -0.00776 -0.07016
Zn7 0.00045 0.00061 0.00008
Zn8 0.00154 0.00126 0.00150
Zn9 -0.00057 -0.00348 -0.00026
Zn10 0.00116 -0.00024 -0.00077
Zn11 -0.00078 0.00074 -0.00078
Zn12 -0.00104 0.00130 -0.00031
Zn13 0.00086 -0.00146 -0.00031
Zn14 0.00150 -0.00062 -0.00069
Zn15 -0.00126 0.00075 0.00097
Zn16 -0.00092 0.00103 0.00011
Zn17 -0.00226 0.00215 -0.00039
Zn18 0.00227 -0.00234 0.00037
Ba1 0.00381 -0.00239 0.00849
Ba2 0.00180 -0.00258 -0.00050
Ba3 0.00078 0.00076 0.00169
Ba4 -0.00086 0.00040 -0.00115
Ba5 -0.00086 -0.00110 -0.00086
Ba6 0.00005 0.00008 -0.00009
Au1 0.00208 -0.00079 -0.00168
Au2 -0.00013 0.00330 0.00079
Au3 -0.01178 -0.01465 0.01152
Au4 0.00056 -0.00061 -0.00151
Au5 0.00852 -0.00174 0.01247
Au6 0.00979 0.01236 0.00943
Au7 -0.01321 0.01259 0.01793
Au8 0.00002 0.00393 -0.00234
Au9 -0.00705 -0.01321 0.00328
Au10 0.00256 -0.00013 -0.00169
Au11 -0.00212 -0.00051 0.00250
Au12 0.00155 -0.00083 -0.00021
Au13 -0.00047 -0.00042 0.00199
Au14 0.00129 -0.00180 -0.00003
Au15 -0.00019 0.00268 0.00188
Au16 0.00006 -0.00355 0.00260
Au17 -0.00063 0.00004 0.00089
Au18 0.00055 -0.00054 -0.00211
Au19 -0.00120 -0.00173 -0.00020
Au20 -0.00138 0.00205 0.00009
Au21 -0.00245 0.00123 0.00058
Au22 0.00227 -0.00105 -0.00073
Au23 -0.00134 -0.00018 -0.00060
Au24 0.00135 0.00144 -0.00150
Au25 -0.00089 0.00145 0.00195
Au26 -0.00197 -0.00518 0.00046
Au27 -0.00119 -0.00077 0.00069
Au28 0.00166 0.00496 -0.00008
Au29 0.00105 -0.00137 -0.00174
Au30 0.00130 0.00026 0.00048

Zn6 moved by -0.00011 0.00000 -0.01500
Zn1 -0.00089 0.00073 -0.00064
Zn2 0.00001 -0.01864 -0.01036
Zn3 0.00103 0.00322 -0.00106
Zn4 -0.00196 -0.00057 -0.00073
Zn5 0.00174 0.00096 0.00552
Zn6 -0.00850 0.00530 0.07248
Zn7 0.00072 0.00048 0.00011
Zn8 0.00307 0.00031 -0.00025
Zn9 -0.00068 -0.00340 -0.00017
Zn10 0.00131 -0.00012 -0.00072
Zn11 -0.00086 0.00081 -0.00058
Zn12 -0.00104 0.00127 -0.00028
Zn13 0.00089 -0.00127 -0.00023
Zn14 0.00141 -0.00079 -0.00076
Zn15 -0.00165 0.00066 0.00048
Zn16 -0.00083 0.00169 0.00043
Zn17 -0.00240 0.00211 -0.00059
Zn18 0.00239 -0.00192 0.00061
Ba1 -0.00367 0.00229 -0.00822
Ba2 0.00004 0.00170 0.00269
Ba3 0.00061 0.00066 0.00179
Ba4 -0.00098 0.00049 -0.00102
Ba5 -0.00054 -0.00033 -0.00264
Ba6 -0.00005 -0.00007 0.00008
Au1 0.00199 0.00214 -0.00039
Au2 -0.00309 -0.00161 -0.00029
Au3 0.01556 0.01144 -0.01244
Au4 0.00073 0.00074 -0.00030
Au5 -0.00687 0.00548 -0.01312
Au6 -0.01083 -0.01101 -0.00508
Au7 0.00986 -0.00880 -0.01665
Au8 -0.00015 0.00310 -0.00295
Au9 0.00737 0.00745 -0.00713
Au10 -0.00173 0.00107 -0.00190
Au11 -0.00194 -0.00084 -0.00042
Au12 0.00166 -0.00085 -0.00026
Au13 -0.00038 -0.00049 0.00156
Au14 0.00126 -0.00140 -0.00035
Au15 -0.00036 0.00280 0.00201
Au16 0.00008 -0.00349 0.00268
Au17 -0.00067 -0.00019 0.00092
Au18 0.00079 -0.00040 -0.00218
Au19 -0.00107 -0.00185 -0.00025
Au20 -0.00155 0.00188 0.00012
Au21 -0.00235 0.00122 0.00041
Au22 0.00253 -0.00140 -0.00027
Au23 -0.00139 0.00005 -0.00057
Au24 0.00125 0.00174 -0.00158
Au25 -0.00085 0.00151 0.00170
Au26 -0.00134 -0.00479 -0.00037
Au27 -0.00140 -0.00240 0.00239
Au28 0.00165 0.00501 -0.00001
Au29 0.00070 -0.00159 -0.00191
Au30 0.00142 -0.00012 0.00069

Zn13 moved by 0.01500 -0.00006 0.00001
Zn1 -0.00126 0.00010 0.00050
Zn2 0.00105 -0.00113 0.00037
Zn3 0.00063 0.00317 0.00015
Zn4 -0.00250 -0.00080 -0.00066
Zn5 -0.00056 -0.00045 -0.00006
Zn6 0.00077 -0.00076 0.00066
Zn7 0.00035 0.00049 0.00011
Zn8 0.00237 0.00070 0.00067
Zn9 -0.00053 -0.00368 -0.00063
Zn10 0.00170 -0.00018 -0.00036
Zn11 -0.00053 0.00081 -0.00072
Zn12 -0.00094 0.00107 -0.00019
Zn13 -0.08366 0.02223 -0.02771
Zn14 0.00217 -0.00141 -0.00013
Zn15 -0.00145 0.00051 0.00066
Zn16 0.00181 0.00156 -0.00001
Zn17 0.03609 0.00541 -0.00344
Zn18 -0.00166 -0.00127 0.00165
Ba1 -0.00001 -0.00003 -0.00015
Ba2 0.00084 -0.00040 0.00106
Ba3 0.00135 0.00146 -0.00122
Ba4 -0.00096 0.00069 -0.00085
Ba5 -0.00066 -0.00033 -0.00188
Ba6 0.00148 0.00406 -0.00138
Au1 0.00215 0.00049 -0.00120
Au2 -0.00153 0.00093 0.00026
Au3 0.00142 -0.00194 -0.00014
Au4 0.00062 0.00004 -0.00062
Au5 0.00122 0.00190 0.00034
Au6 -0.00063 0.00042 0.00219
Au7 -0.00130 0.00154 0.00015
Au8 0.00004 0.00345 -0.00228
Au9 0.00027 -0.00278 -0.00197
Au10 0.00042 0.00051 -0.00177
Au11 -0.00206 -0.00061 0.00115
Au12 0.00143 -0.00087 -0.00032
Au13 -0.00043 -0.00029 0.00173
Au14 0.00135 -0.00153 -0.00022
Au15 -0.00034 0.00277 0.00167
Au16 0.00007 -0.00352 0.00216
Au17 -0.00036 -0.00023 0.00137
Au18 0.00073 -0.00043 -0.00211
Au19 -0.00116 -0.00208 -0.00019
Au20 -0.00134 0.00187 0.00015
Au21 -0.00180 0.00186 0.00085
Au22 0.00230 -0.00131 -0.00059
Au23 -0.00043 0.00063 -0.00212
Au24 0.01170 0.01229 0.01571
Au25 0.00857 -0.02179 0.00931
Au26 -0.00162 -0.00521 -0.00039
Au27 -0.00117 -0.00108 0.00160
Au28 0.01008 -0.00816 -0.01263
Au29 0.00210 0.00097 -0.00297
Au30 0.01382 -0.00969 0.02445

Zn13 moved by -0.01500 0.00006 -0.00001
Zn1 -0.00121 0.00025 0.00099
Zn2 0.00103 -0.00145 0.00022
Zn3 0.00062 0.00370 0.00029
Zn4 -0.00213 -0.00075 -0.00056
Zn5 -0.00060 -0.00064 -0.00013
Zn6 0.00087 -0.00079 0.00069
Zn7 0.00082 0.00060 0.00008
Zn8 0.00226 0.00084 0.00055
Zn9 -0.00073 -0.00320 0.00017
Zn10 0.00077 -0.00018 -0.00118
Zn11 -0.00111 0.00074 -0.00063
Zn12 -0.00115 0.00151 -0.00040
Zn13 0.08503 -0.02452 0.02777
Zn14 0.00073 0.00000 -0.00134
Zn15 -0.00147 0.00090 0.00078
Zn16 -0.00355 0.00120 0.00057
Zn17 -0.04041 -0.00109 0.00243
Zn18 0.00630 -0.00310 -0.00078
Ba1 0.00001 0.00003 0.00015
Ba2 0.00100 -0.00049 0.00111
Ba3 0.00002 -0.00003 0.00468
Ba4 -0.00088 0.00021 -0.00132
Ba5 -0.00073 -0.00108 -0.00159
Ba6 -0.00146 -0.00410 0.00141
Au1 0.00192 0.00087 -0.00088
Au2 -0.00168 0.00075 0.00021
Au3 0.00152 -0.00199 -0.00006
Au4 0.00068 0.00010 -0.00119
Au5 0.00105 0.00169 0.00012
Au6 -0.00072 0.00051 0.00209
Au7 -0.00125 0.00165 0.00023
Au8 -0.00017 0.00358 -0.00300
Au9 0.00028 -0.00270 -0.00190
Au10 0.00044 0.00040 -0.00178
Au11 -0.00201 -0.00076 0.00093
Au12 0.00177 -0.00081 -0.00016
Au13 -0.00042 -0.00061 0.00182
Au14 0.00121 -0.00167 -0.00017
Au15 -0.00021 0.00271 0.00221
Au16 0.00006 -0.00352 0.00312
Au17 -0.00094 0.00009 0.00044
Au18 0.00062 -0.00051 -0.00218
Au19 -0.00111 -0.00151 -0.00026
Au20 -0.00160 0.00206 0.00005
Au21 -0.00299 0.00059 0.00015
Au22 0.00251 -0.00118 -0.00037
Au23 -0.00231 -0.00067 0.00094
Au24 -0.00931 -0.00951 -0.01952
Au25 -0.01041 0.02554 -0.00595
Au26 -0.00169 -0.00476 0.00047
Au27 -0.00143 -0.00210 0.00148
Au28 -0.00664 0.01759 0.01206
Au29 -0.00035 -0.00394 -0.00053
Au30 -0.01087 0.00951 -0.02236

Zn13 moved by 0.00061 0.01499 0.00000
Zn1 -0.00088 0.00012 0.00067
Zn2 0.00089 -0.00131 0.00026
Zn3 0.00041 0.00326 -0.00014
Zn4 -0.00233 -0.00080 -0.00059
Zn5 -0.00040 -0.00068 -0.00010
Zn6 0.00064 -0.00073 0.00058
Zn7 0.00077 0.00051 0.00007
Zn8 0.00232 0.00082 0.00068
Zn9 -0.00085 -0.00322 0.00041
Zn10 0.00167 -0.00023 -0.00089
Zn11 -0.00104 0.00081 -0.00101
Zn12 -0.00115 0.00127 -0.00034
Zn13 0.02098 -0.07707 -0.01133
Zn14 0.00032 0.00106 0.00015
Zn15 -0.00158 0.00096 0.00020
Zn16 -0.00058 0.00201 0.00224
Zn17 -0.00390 -0.00236 -0.00224
Zn18 0.00331 0.00743 0.01662
Ba1 -0.00003 0.00004 -0.00007
Ba2 0.00091 -0.00049 0.00101
Ba3 0.00193 0.00003 -0.00060
Ba4 -0.00072 0.00048 -0.00101
Ba5 -0.00088 -0.00082 -0.00230
Ba6 0.00482 0.00941 -0.00251
Au1 0.00209 0.00062 -0.00100
Au2 -0.00143 0.00079 0.00010
Au3 0.00146 -0.00198 0.00009
Au4 0.00062 0.00005 -0.00110
Au5 0.00120 0.00194 0.00013
Au6 -0.00065 0.00057 0.00210
Au7 -0.00126 0.00160 0.00024
Au8 -0.00008 0.00353 -0.00248
Au9 0.00028 -0.00270 -0.00179
Au10 0.00043 0.00039 -0.00175
Au11 -0.00211 -0.00064 0.00105
Au12 0.00143 -0.00075 -0.00004
Au13 -0.00043 -0.00043 0.00175
Au14 0.00126 -0.00160 -0.00021
Au15 -0.00032 0.00266 0.00202
Au16 0.00002 -0.00339 0.00286
Au17 -0.00107 0.00005 0.00084
Au18 0.00070 -0.00044 -0.00204
Au19 -0.00103 -0.00178 -0.00026
Au20 -0.00167 0.00203 0.00031
Au21 -0.00280 0.00394 0.00020
Au22 0.00210 -0.00099 -0.00135
Au23 0.00338 0.00475 -0.00243
Au24 0.01195 0.00668 0.01074
Au25 -0.02267 0.02942 -0.01186
Au26 -0.00182 -0.00559 -0.00047
Au27 -0.00131 -0.00086 0.00132
Au28 -0.01048 0.02050 0.01177
Au29 0.00215 -0.00221 -0.00167
Au30 -0.00457 0.00334 -0.00683

Zn13 moved by -0.00061 -0.01499 0.00000
Zn1 -0.00160 0.00023 0.00082
Zn2 0.00119 -0.00126 0.00033
Zn3 0.00084 0.00362 0.00058
Zn4 -0.00230 -0.00075 -0.00063
Zn5 -0.00077 -0.00041 -0.00009
Zn6 0.00100 -0.00081 0.00077
Zn7 0.00040 0.00058 0.00012
Zn8 0.00230 0.00073 0.00054
Zn9 -0.00040 -0.00366 -0.00084
Zn10 0.00080 -0.00012 -0.00063
Zn11 -0.00059 0.00073 -0.00034
Zn12 -0.00093 0.00130 -0.00025
Zn13 -0.01837 0.07243 0.01197
Zn14 0.00258 -0.00244 -0.00166
Zn15 -0.00134 0.00045 0.00123
Zn16 -0.00116 0.00068 -0.00168
Zn17 -0.00076 0.00654 0.00127
Zn18 0.00139 -0.01131 -0.01495
Ba1 0.00003 -0.00004 0.00007
Ba2 0.00093 -0.00040 0.00117
Ba3 -0.00052 0.00138 0.00402
Ba4 -0.00112 0.00041 -0.00116
Ba5 -0.00051 -0.00060 -0.00119
Ba6 -0.00499 -0.00966 0.00264
Au1 0.00198 0.00074 -0.00108
Au2 -0.00178 0.00090 0.00038
Au3 0.00148 -0.00195 -0.00029
Au4 0.00068 0.00010 -0.00070
Au5 0.00107 0.00165 0.00032
Au6 -0.00070 0.00036 0.00219
Au7 -0.00130 0.00160 0.00015
Au8 -0.00005 0.00349 -0.00280
Au9 0.00027 -0.00278 -0.00209
Au10 0.00043 0.00052 -0.00181
Au11 -0.00196 -0.00072 0.00102
Au12 0.00177 -0.00093 -0.00043
Au13 -0.00042 -0.00047 0.00180
Au14 0.00129 -0.00159 -0.00017
Au15 -0.00023 0.00282 0.00186
Au16 0.00011 -0.00364 0.00242
Au17 -0.00023 -0.00019 0.00097
Au18 0.00065 -0.00049 -0.00225
Au19 -0.00124 -0.00180 -0.00020
Au20 -0.00127 0.00190 -0.00011
Au21 -0.00200 -0.00149 0.00077
Au22 0.00270 -0.00147 0.00037
Au23 -0.00587 -0.00449 0.00122
Au24 -0.00959 -0.00343 -0.01412
Au25 0.01947 -0.02471 0.01471
Au26 -0.00148 -0.00437 0.00057
Au27 -0.00129 -0.00231 0.00178
Au28 0.01447 -0.01111 -0.01252
Au29 -0.00037 -0.00071 -0.00202
Au30 0.00727 -0.00304 0.00796

Zn13 moved by 0.00011 0.00000 0.01500
Zn1 -0.00157 0.00012 0.00096
Zn2 0.00111 -0.00128 0.00032
Zn3 0.00069 0.00353 0.00044
Zn4 -0.00231 -0.00083 -0.00062
Zn5 -0.00066 -0.00051 -0.00008
Zn6 0.00079 -0.00080 0.00064
Zn7 0.00062 0.00053 0.00011
Zn8 0.00232 0.00071 0.00068
Zn9 -0.00049 -0.00285 0.00101
Zn10 0.00161 0.00080 0.00039
Zn11 -0.00075 0.00088 -0.00084
Zn12 -0.00101 0.00111 -0.00049
Zn13 -0.02783 -0.01093 -0.09038
Zn14 0.00090 -0.00182 -0.00010
Zn15 -0.00124 -0.00043 0.00215
Zn16 -0.00115 0.00335 0.00047
Zn17 0.00109 0.00038 -0.00611
Zn18 0.00329 0.01496 0.01225
Ba1 -0.00003 0.00001 -0.00004
Ba2 0.00086 -0.00043 0.00110
Ba3 -0.00279 -0.00242 0.00965
Ba4 -0.00088 0.00056 -0.00091
Ba5 -0.00095 -0.00020 -0.00071
Ba6 -0.00140 -0.00299 -0.00101
Au1 0.00206 0.00068 -0.00099
Au2 -0.00167 0.00071 0.00021
Au3 0.00145 -0.00195 -0.00024
Au4 0.00076 0.00013 -0.00089
Au5 0.00113 0.00177 0.00037
Au6 -0.00070 0.00044 0.00216
Au7 -0.00127 0.00151 0.00022
Au8 0.00009 0.00348 -0.00249
Au9 0.00034 -0.00265 -0.00189
Au10 0.00045 0.00042 -0.00181
Au11 -0.00210 -0.00075 0.00101
Au12 0.00149 -0.00081 -0.00041
Au13 -0.00040 -0.00036 0.00173
Au14 0.00124 -0.00157 -0.00023
Au15 -0.00036 0.00277 0.00193
Au16 -0.00012 -0.00366 0.00279
Au17 -0.00090 0.00043 0.00107
Au18 0.00071 -0.00033 -0.00215
Au19 -0.00112 -0.00176 -0.00021
Au20 -0.00142 0.00204 0.00018
Au21 -0.00173 0.00138 0.00105
Au22 0.00265 0.00009 -0.00114
Au23 -0.00220 0.00004 -0.00127
Au24 0.01898 0.01262 0.02259
Au25 0.00572 -0.00836 0.00383
Au26 -0.00160 -0.00498 0.00025
Au27 -0.00122 -0.00150 0.00134
Au28 -0.01097 0.01907 0.00975
Au29 -0.00553 -0.00433 0.00498
Au30 0.02601 -0.01605 0.02935

Zn13 moved by -0.00011 0.00000 -0.01500
Zn1 -0.00091 0.00023 0.00052
Zn2 0.00097 -0.00130 0.00027
Zn3 0.00057 0.00334 0.00001
Zn4 -0.00233 -0.00072 -0.00060
Zn5 -0.00051 -0.00058 -0.00012
Zn6 0.00085 -0.00074 0.00071
Zn7 0.00055 0.00056 0.00008
Zn8 0.00231 0.00083 0.00054
Zn9 -0.00076 -0.00405 -0.00148
Zn10 0.00084 -0.00119 -0.00194
Zn11 -0.00089 0.00066 -0.00051
Zn12 -0.00107 0.00146 -0.00009
Zn13 0.02894 0.00978 0.08857
Zn14 0.00202 0.00038 -0.00135
Zn15 -0.00168 0.00181 -0.00069
Zn16 -0.00061 -0.00060 0.00003
Zn17 -0.00582 0.00391 0.00510
Zn18 0.00143 -0.01853 -0.01082
Ba1 0.00003 -0.00001 0.00004
Ba2 0.00099 -0.00046 0.00108
Ba3 0.00432 0.00396 -0.00643
Ba4 -0.00096 0.00034 -0.00125
Ba5 -0.00045 -0.00121 -0.00275
Ba6 0.00139 0.00296 0.00099
Au1 0.00201 0.00068 -0.00109
Au2 -0.00154 0.00096 0.00025
Au3 0.00149 -0.00198 0.00003
Au4 0.00054 0.00002 -0.00093
Au5 0.00114 0.00182 0.00008
Au6 -0.00066 0.00050 0.00213
Au7 -0.00128 0.00168 0.00017
Au8 -0.00023 0.00355 -0.00278
Au9 0.00021 -0.00283 -0.00199
Au10 0.00041 0.00048 -0.00174
Au11 -0.00196 -0.00061 0.00106
Au12 0.00171 -0.00088 -0.00007
Au13 -0.00045 -0.00054 0.00182
Au14 0.00131 -0.00163 -0.00015
Au15 -0.00019 0.00271 0.00195
Au16 0.00024 -0.00338 0.00250
Au17 -0.00039 -0.00057 0.00073
Au18 0.00065 -0.00061 -0.00214
Au19 -0.00115 -0.00183 -0.00024
Au20 -0.00152 0.00190 0.00003
Au21 -0.00307 0.00107 -0.00006
Au22 0.00216 -0.00258 0.00021
Au23 -0.00055 -0.00020 0.00011
Au24 -0.01753 -0.01021 -0.02689
Au25 -0.00747 0.01130 -0.00003
Au26 -0.00171 -0.00497 -0.00015
Au27 -0.00139 -0.00165 0.00174
Au28 0.01477 -0.00969 -0.01004
Au29 0.00695 0.00132 -0.00804
Au30 -0.02173 0.01535 -0.02640

Zn14 moved by 0.01500 -0.00006 0.00001
Zn1 -0.00113 0.00016 0.00073
Zn2 0.00111 -0.00129 0.00030
Zn3 0.00053 0.00337 0.00021
Zn4 -0.00229 -0.00075 -0.00058
Zn5 -0.00072 -0.00051 -0.00002
Zn6 0.00093 -0.00080 0.00072
Zn7 0.00062 0.00031 0.00005
Zn8 0.00235 0.00082 0.00046
Zn9 0.00095 -0.00277 0.00048
Zn10 -0.00214 0.00050 -0.00136
Zn11 -0.00099 0.00063 -0.00048
Zn12 -0.00097 0.00106 -0.00037
Zn13 0.00159 -0.00254 -0.00082
Zn14 -0.07493 0.01268 0.01389
Zn15 -0.00124 0.00059 0.00069
Zn16 -0.00086 0.00124 0.00050
Zn17 -0.00200 0.00243 -0.00106
Zn18 0.00282 -0.00200 -0.00008
Ba1 -0.00001 0.00009 -0.00001
Ba2 0.00091 -0.00053 0.00128
Ba3 0.00228 0.00510 0.00414
Ba4 -0.00092 0.00077 -0.00122
Ba5 -0.00068 -0.00056 -0.00188
Ba6 0.00140 0.00161 0.00509
Au1 0.00203 0.00067 -0.00105
Au2 -0.00164 0.00089 0.00019
Au3 0.00143 -0.00192 -0.00006
Au4 0.00060 0.00021 -0.00091
Au5 0.00114 0.00177 0.00015
Au6 -0.00070 0.00045 0.00217
Au7 -0.00130 0.00166 0.00019
Au8 -0.00009 0.00356 -0.00246
Au9 0.00032 -0.00273 -0.00199
Au10 0.00038 0.00040 -0.00170
Au11 -0.00208 -0.00065 0.00095
Au12 0.00170 -0.00102 -0.00048
Au13 -0.00051 -0.00040 0.00163
Au14 0.00117 -0.00163 -0.00015
Au15 -0.00020 0.00263 0.00181
Au16 0.00010 -0.00285 0.00267
Au17 0.00699 -0.00604 -0.02046
Au18 0.00074 -0.00040 -0.00225
Au19 -0.00103 -0.00185 -0.00022
Au20 -0.00139 0.00220 0.00005
Au21 0.04641 0.00627 0.00692
Au22 0.00218 -0.00126 -0.00035
Au23 0.00452 0.00934 -0.01152
Au24 0.00156 0.00188 -0.00095
Au25 0.00469 -0.01055 0.01141
Au26 -0.00163 -0.00520 -0.00004
Au27 -0.00122 -0.00158 0.00155
Au28 0.00670 -0.01220 -0.00474
Au29 0.00092 -0.00146 -0.00144
Au30 0.00159 0.00021 0.00040

Zn14 moved by -0.01500 0.00006 -0.00001
Zn1 -0.00135 0.00019 0.00076
Zn2 0.00097 -0.00129 0.00029
Zn3 0.00073 0.00351 0.00023
Zn4 -0.00233 -0.00080 -0.00063
Zn5 -0.00045 -0.00057 -0.00017
Zn6 0.00070 -0.00074 0.00063
Zn7 0.00055 0.00077 0.00014
Zn8 0.00228 0.00072 0.00076
Zn9 -0.00221 -0.00406 -0.00096
Zn10 0.00459 -0.00095 -0.00004
Zn11 -0.00064 0.00091 -0.00087
Zn12 -0.00113 0.00150 -0.00022
Zn13 0.00016 -0.00020 0.00031
Zn14 0.07829 -0.01372 -0.01556
Zn15 -0.00167 0.00082 0.00075
Zn16 -0.00088 0.00149 0.00005
Zn17 -0.00265 0.00182 0.00008
Zn18 0.00184 -0.00226 0.00110
Ba1 0.00001 -0.00009 0.00002
Ba2 0.00093 -0.00036 0.00089
Ba3 -0.00085 -0.00379 -0.00072
Ba4 -0.00092 0.00013 -0.00095
Ba5 -0.00072 -0.00085 -0.00160
Ba6 -0.00145 -0.00158 -0.00499
Au1 0.00204 0.00069 -0.00103
Au2 -0.00157 0.00079 0.00028
Au3 0.00151 -0.00201 -0.00014
Au4 0.00070 -0.00006 -0.00089
Au5 0.00113 0.00181 0.00030
Au6 -0.00065 0.00049 0.00212
Au7 -0.00125 0.00154 0.00020
Au8 -0.00005 0.00348 -0.00282
Au9 0.00023 -0.00275 -0.00188
Au10 0.00047 0.00051 -0.00185
Au11 -0.00199 -0.00071 0.00113
Au12 0.00152 -0.00069 -0.00002
Au13 -0.00035 -0.00050 0.00193
Au14 0.00138 -0.00156 -0.00024
Au15 -0.00035 0.00285 0.00206
Au16 0.00008 -0.00419 0.00260
Au17 -0.00824 0.00574 0.02159
Au18 0.00062 -0.00054 -0.00204
Au19 -0.00125 -0.00173 -0.00024
Au20 -0.00155 0.00173 0.00015
Au21 -0.05168 -0.00355 -0.00612
Au22 0.00261 -0.00119 -0.00063
Au23 -0.00734 -0.00984 0.01081
Au24 0.00098 0.00133 -0.00212
Au25 -0.00636 0.01304 -0.00741
Au26 -0.00167 -0.00477 0.00012
Au27 -0.00138 -0.00159 0.00153
Au28 -0.00338 0.02269 0.00477
Au29 0.00083 -0.00150 -0.00221
Au30 0.00114 -0.00007 0.00076

Zn14 moved by 0.00061 0.01499 0.00000
Zn1 -0.00131 0.00026 0.00099
Zn2 0.00108 -0.00129 0.00023
Zn3 0.00063 0.00341 0.00020
Zn4 -0.00232 -0.00088 -0.00062
Zn5 -0.00062 -0.00052 -0.00005
Zn6 0.00093 -0.00076 0.00076
Zn7 0.00028 0.00053 0.00030
Zn8 0.00229 0.00076 0.00059
Zn9 -0.00074 -0.00264 -0.00181
Zn10 0.00217 0.00838 -0.01437
Zn11 -0.00053 0.00081 -0.00063
Zn12 -0.00113 0.00133 0.00000
Zn13 0.00020 0.00036 -0.00136
Zn14 0.01176 -0.06738 0.00806
Zn15 -0.00156 0.00036 0.00084
Zn16 -0.00106 0.00163 -0.00084
Zn17 -0.00272 0.00480 -0.00017
Zn18 0.00297 -0.00189 0.00044
Ba1 0.00003 0.00000 0.00014
Ba2 0.00089 -0.00037 0.00113
Ba3 0.00583 0.00980 0.00512
Ba4 -0.00108 0.00029 -0.00047
Ba5 -0.00051 -0.00061 -0.00168
Ba6 0.00183 -0.00077 0.00368
Au1 0.00202 0.00066 -0.00099
Au2 -0.00165 0.00097 0.00022
Au3 0.00154 -0.00196 -0.00003
Au4 0.00068 0.00006 -0.00078
Au5 0.00111 0.00170 0.00016
Au6 -0.00066 0.00050 0.00207
Au7 -0.00130 0.00156 0.00011
Au8 -0.00010 0.00346 -0.00267
Au9 0.00021 -0.00271 -0.00198
Au10 0.00043 0.00045 -0.00186
Au11 -0.00200 -0.00068 0.00115
Au12 0.00135 -0.00090 0.00037
Au13 -0.00044 -0.00038 0.00195
Au14 0.00120 -0.00160 -0.00029
Au15 -0.00031 0.00275 0.00183
Au16 0.00075 -0.00415 0.00221
Au17 -0.00327 0.00191 0.00521
Au18 0.00070 -0.00048 -0.00204
Au19 -0.00138 -0.00209 0.00044
Au20 -0.00135 0.00224 0.00036
Au21 -0.00622 -0.00366 0.00375
Au22 0.00228 -0.00143 -0.00030
Au23 0.00883 0.00730 -0.01144
Au24 0.00504 0.00407 -0.00095
Au25 -0.01181 0.01683 -0.00659
Au26 -0.00166 -0.00492 0.00005
Au27 -0.00129 -0.00162 0.00120
Au28 -0.01200 0.02757 0.01012
Au29 0.00093 -0.00132 -0.00253
Au30 0.00105 0.00027 0.00077

Zn14 moved by -0.00061 -0.01499 0.00000
Zn1 -0.00116 0.00010 0.00050
Zn2 0.00100 -0.00129 0.00036
Zn3 0.00062 0.00347 0.00024
Zn4 -0.00232 -0.00067 -0.00059
Zn5 -0.00054 -0.00057 -0.00014
Zn6 0.00071 -0.00078 0.00059
Zn7 0.00089 0.00056 -0.00011
Zn8 0.00234 0.00079 0.00063
Zn9 -0.00051 -0.00427 0.00137
Zn10 0.00032 -0.00838 0.01228
Zn11 -0.00110 0.00073 -0.00072
Zn12 -0.00095 0.00125 -0.00059
Zn13 0.00154 -0.00310 0.00088
Zn14 -0.00793 0.06482 -0.01067
Zn15 -0.00135 0.00104 0.00061
Zn16 -0.00068 0.00111 0.00138
Zn17 -0.00194 -0.00055 -0.00078
Zn18 0.00169 -0.00236 0.00058
Ba1 -0.00003 0.00000 -0.00015
Ba2 0.00095 -0.00052 0.00105
Ba3 -0.00462 -0.00860 -0.00179
Ba4 -0.00075 0.00060 -0.00170
Ba5 -0.00087 -0.00081 -0.00180
Ba6 -0.00182 0.00075 -0.00366
Au1 0.00205 0.00070 -0.00109
Au2 -0.00156 0.00071 0.00025
Au3 0.00140 -0.00197 -0.00017
Au4 0.00062 0.00009 -0.00102
Au5 0.00116 0.00189 0.00030
Au6 -0.00069 0.00044 0.00221
Au7 -0.00125 0.00164 0.00027
Au8 -0.00004 0.00357 -0.00262
Au9 0.00034 -0.00277 -0.00190
Au10 0.00042 0.00045 -0.00170
Au11 -0.00207 -0.00068 0.00093
Au12 0.00186 -0.00077 -0.00083
Au13 -0.00041 -0.00053 0.00160
Au14 0.00135 -0.00159 -0.00010
Au15 -0.00023 0.00273 0.00205
Au16 -0.00061 -0.00288 0.00309
Au17 0.00191 -0.00193 -0.00327
Au18 0.00065 -0.00045 -0.00224
Au19 -0.00088 -0.00149 -0.00090
Au20 -0.00159 0.00170 -0.00016
Au21 0.00148 0.00603 -0.00275
Au22 0.00252 -0.00103 -0.00068
Au23 -0.01194 -0.00758 0.01074
Au24 -0.00240 -0.00084 -0.00211
Au25 0.01074 -0.01458 0.01082
Au26 -0.00164 -0.00505 0.00004
Au27 -0.00131 -0.00156 0.00189
Au28 0.01418 -0.01582 -0.00965
Au29 0.00081 -0.00164 -0.00113
Au30 0.00167 -0.00013 0.00040

Zn14 moved by 0.00011 0.00000 0.01500
Zn1 -0.00122 0.00017 0.00063
Zn2 0.00101 -0.00119 0.00039
Zn3 0.00057 0.00345 0.00017
Zn4 -0.00228 -0.00081 -0.00052
Zn5 -0.00055 -0.00044 -0.00010
Zn6 0.00077 -0.00074 0.00071
Zn7 0.00061 0.00058 0.00017
Zn8 0.00225 0.00073 0.00059
Zn9 -0.00095 -0.00493 0.00037
Zn10 0.00123 -0.01270 0.00792
Zn11 -0.00059 0.00082 -0.00043
Zn12 -0.00130 0.00204 0.00076
Zn13 0.00150 -0.00051 0.00035
Zn14 0.01504 0.00879 -0.06991
Zn15 -0.00148 0.00082 0.00038
Zn16 -0.00093 0.00084 0.00170
Zn17 -0.00295 0.00137 -0.00029
Zn18 0.00184 -0.00301 0.00124
Ba1 -0.00003 0.00008 0.00019
Ba2 0.00094 -0.00057 0.00101
Ba3 0.00230 0.00464 0.00149
Ba4 -0.00109 -0.00009 -0.00030
Ba5 -0.00078 -0.00074 -0.00180
Ba6 0.00629 0.00405 0.01070
Au1 0.00213 0.00076 -0.00109
Au2 -0.00150 0.00087 0.00022
Au3 0.00142 -0.00194 -0.00004
Au4 0.00066 -0.00007 -0.00086
Au5 0.00113 0.00172 0.00025
Au6 -0.00072 0.00050 0.00214
Au7 -0.00124 0.00159 0.00019
Au8 -0.00008 0.00349 -0.00263
Au9 0.00032 -0.00280 -0.00192
Au10 0.00045 0.00057 -0.00170
Au11 -0.00209 -0.00067 0.00113
Au12 0.00189 -0.00168 -0.00091
Au13 -0.00041 -0.00054 0.00182
Au14 0.00136 -0.00169 -0.00023
Au15 -0.00050 0.00273 0.00209
Au16 0.00362 -0.00251 0.00421
Au17 -0.01707 0.01164 0.02649
Au18 0.00086 -0.00048 -0.00215
Au19 -0.00108 -0.00174 -0.00051
Au20 -0.00184 0.00200 -0.00002
Au21 -0.00757 0.00431 -0.00448
Au22 0.00236 -0.00113 -0.00066
Au23 -0.01298 -0.00919 0.01472
Au24 0.00235 0.00172 -0.00242
Au25 0.00959 -0.00935 0.00872
Au26 -0.00154 -0.00514 0.00005
Au27 -0.00144 -0.00161 0.00150
Au28 -0.00051 0.00772 0.00178
Au29 0.00076 -0.00152 -0.00194
Au30 0.00148 -0.00021 0.00083

Zn14 moved by -0.00011 0.00000 -0.01500
Zn1 -0.00125 0.00019 0.00086
Zn2 0.00107 -0.00138 0.00020
Zn3 0.00068 0.00342 0.00027
Zn4 -0.00235 -0.00073 -0.00069
Zn5 -0.00062 -0.00065 -0.00009
Zn6 0.00087 -0.00081 0.00064
Zn7 0.00055 0.00051 0.00001
Zn8 0.00238 0.00082 0.00063
Zn9 -0.00032 -0.00194 -0.00077
Zn10 0.00127 0.01292 -0.00975
Zn11 -0.00104 0.00072 -0.00092
Zn12 -0.00080 0.00051 -0.00137
Zn13 0.00026 -0.00226 -0.00089
Zn14 -0.01342 -0.00898 0.06981
Zn15 -0.00143 0.00059 0.00105
Zn16 -0.00081 0.00187 -0.00114
Zn17 -0.00171 0.00288 -0.00070
Zn18 0.00281 -0.00126 -0.00020
Ba1 0.00004 -0.00008 -0.00019
Ba2 0.00090 -0.00032 0.00117
Ba3 -0.00094 -0.00325 0.00201
Ba4 -0.00076 0.00099 -0.00189
Ba5 -0.00061 -0.00067 -0.00168
Ba6 -0.00609 -0.00390 -0.01041
Au1 0.00194 0.00060 -0.00099
Au2 -0.00170 0.00081 0.00025
Au3 0.00151 -0.00199 -0.00016
Au4 0.00064 0.00022 -0.00095
Au5 0.00114 0.00186 0.00020
Au6 -0.00064 0.00043 0.00215
Au7 -0.00131 0.00161 0.00019
Au8 -0.00006 0.00354 -0.00265
Au9 0.00023 -0.00268 -0.00195
Au10 0.00041 0.00033 -0.00186
Au11 -0.00198 -0.00069 0.00095
Au12 0.00133 -0.00002 0.00040
Au13 -0.00045 -0.00036 0.00175
Au14 0.00120 -0.00151 -0.00016
Au15 -0.00005 0.00275 0.00179
Au16 -0.00353 -0.00454 0.00103
Au17 0.01715 -0.01245 -0.02664
Au18 0.00049 -0.00046 -0.00213
Au19 -0.00118 -0.00183 0.00004
Au20 -0.00111 0.00194 0.00021
Au21 0.00283 -0.00188 0.00553
Au22 0.00243 -0.00133 -0.00032
Au23 0.00961 0.00846 -0.01524
Au24 0.00023 0.00145 -0.00066
Au25 -0.01100 0.01190 -0.00499
Au26 -0.00178 -0.00483 0.00004
Au27 -0.00116 -0.00156 0.00158
Au28 0.00387 0.00214 -0.00196
Au29 0.00098 -0.00144 -0.00172
Au30 0.00124 0.00036 0.00034

Zn17 moved by 0.01500 -0.00006 0.00001
Zn1 -0.00125 0.00033 0.00091
Zn2 0.00104 -0.00146 0.00023
Zn3 0.00059 0.00372 0.00048
Zn4 -0.00212 -0.00067 -0.00058
Zn5 -0.00065 -0.00061 -0.00011
Zn6 0.00088 -0.00082 0.00075
Zn7 0.00088 0.00056 0.00013
Zn8 0.00227 0.00081 0.00057
Zn9 0.00001 -0.00364 -0.00079
Zn10 0.00136 0.00020 -0.00048
Zn11 -0.00108 0.00080 -0.00073
Zn12 -0.00112 0.00145 -0.00031
Zn13 0.03893 -0.00451 0.00291
Zn14 0.00178 -0.00112 -0.00134
Zn15 -0.00097 0.00131 0.00025
Zn16 -0.00486 0.00240 0.00111
Zn17 -0.08528 -0.01762 0.02627
Zn18 0.00527 -0.00262 0.00069
Ba1 -0.00001 0.00000 0.00015
Ba2 0.00094 -0.00048 0.00110
Ba3 0.00185 0.00000 0.00442
Ba4 -0.00091 0.00025 -0.00133
Ba5 -0.00079 -0.00117 -0.00161
Ba6 0.00075 -0.00369 0.00129
Au1 0.00190 0.00080 -0.00094
Au2 -0.00165 0.00074 0.00017
Au3 0.00140 -0.00199 -0.00008
Au4 0.00073 0.00016 -0.00114
Au5 0.00109 0.00165 0.00014
Au6 -0.00072 0.00052 0.00210
Au7 -0.00129 0.00161 0.00018
Au8 -0.00003 0.00361 -0.00297
Au9 0.00025 -0.00267 -0.00192
Au10 0.00045 0.00037 -0.00177
Au11 -0.00199 -0.00070 0.00098
Au12 0.00177 -0.00091 -0.00040
Au13 -0.00047 -0.00061 0.00183
Au14 0.00125 -0.00166 -0.00013
Au15 -0.00020 0.00274 0.00217
Au16 0.00016 -0.00357 0.00301
Au17 -0.00066 -0.00003 0.00061
Au18 0.00070 -0.00049 -0.00219
Au19 -0.00106 -0.00152 -0.00024
Au20 -0.00133 0.00199 0.00000
Au21 -0.00298 0.00069 0.00051
Au22 0.00281 -0.00113 -0.00037
Au23 0.00024 -0.00289 0.00195
Au24 0.01038 -0.01059 -0.01898
Au25 0.01217 0.02436 -0.00656
Au26 -0.00146 -0.00491 0.00038
Au27 -0.00132 -0.00202 0.00141
Au28 0.00965 0.01739 0.01047
Au29 0.00172 -0.00323 -0.00118
Au30 0.01104 0.00885 -0.02101

Zn17 moved by -0.01500 0.00006 -0.00001
Zn1 -0.00122 0.00002 0.00059
Zn2 0.00105 -0.00111 0.00035
Zn3 0.00067 0.00315 -0.00005
Zn4 -0.00251 -0.00088 -0.00064
Zn5 -0.00052 -0.00048 -0.00008
Zn6 0.00076 -0.00072 0.00060
Zn7 0.00029 0.00053 0.00006
Zn8 0.00236 0.00074 0.00065
Zn9 -0.00126 -0.00324 0.00031
Zn10 0.00111 -0.00056 -0.00102
Zn11 -0.00056 0.00075 -0.00062
Zn12 -0.00097 0.00112 -0.00028
Zn13 -0.03752 0.00169 -0.00343
Zn14 0.00113 -0.00029 -0.00011
Zn15 -0.00195 0.00007 0.00122
Zn16 0.00310 0.00023 -0.00069
Zn17 0.08078 0.02221 -0.02663
Zn18 -0.00060 -0.00162 0.00032
Ba1 0.00001 0.00000 -0.00015
Ba2 0.00090 -0.00041 0.00106
Ba3 -0.00045 0.00143 -0.00098
Ba4 -0.00093 0.00064 -0.00085
Ba5 -0.00059 -0.00024 -0.00186
Ba6 -0.00078 0.00366 -0.00127
Au1 0.00217 0.00056 -0.00113
Au2 -0.00156 0.00094 0.00031
Au3 0.00154 -0.00194 -0.00012
Au4 0.00056 -0.00002 -0.00066
Au5 0.00118 0.00193 0.00031
Au6 -0.00063 0.00041 0.00219
Au7 -0.00127 0.00159 0.00021
Au8 -0.00011 0.00343 -0.00231
Au9 0.00030 -0.00281 -0.00195
Au10 0.00041 0.00053 -0.00179
Au11 -0.00208 -0.00066 0.00110
Au12 0.00144 -0.00077 -0.00007
Au13 -0.00038 -0.00030 0.00173
Au14 0.00130 -0.00154 -0.00026
Au15 -0.00035 0.00273 0.00171
Au16 -0.00002 -0.00347 0.00228
Au17 -0.00064 -0.00012 0.00120
Au18 0.00066 -0.00045 -0.00209
Au19 -0.00121 -0.00206 -0.00021
Au20 -0.00160 0.00194 0.00020
Au21 -0.00182 0.00177 0.00044
Au22 0.00199 -0.00132 -0.00063
Au23 -0.00294 0.00293 -0.00312
Au24 -0.00764 0.01337 0.01522
Au25 -0.01361 -0.02048 0.00989
Au26 -0.00185 -0.00505 -0.00030
Au27 -0.00127 -0.00116 0.00166
Au28 -0.00645 -0.00790 -0.01096
Au29 0.00001 0.00026 -0.00235
Au30 -0.00844 -0.00903 0.02298

Zn17 moved by 0.00061 0.01499 0.00000
Zn1 -0.00097 0.00005 0.00055
Zn2 0.00099 -0.00136 0.00024
Zn3 0.00042 0.00339 0.00036
Zn4 -0.00232 -0.00069 -0.00058
Zn5 -0.00052 -0.00057 -0.00011
Zn6 0.00071 -0.00084 0.00070
Zn7 0.00082 0.00050 -0.00022
Zn8 0.00236 0.00075 0.00061
Zn9 -0.00146 -0.00346 -0.00027
Zn10 0.00162 0.00006 -0.00006
Zn11 -0.00098 0.00088 -0.00089
Zn12 -0.00113 0.00140 -0.00022
Zn13 0.00564 -0.00608 -0.00192
Zn14 0.00179 0.00195 -0.00152
Zn15 -0.00130 0.00096 -0.00018
Zn16 -0.00007 0.01093 0.01737
Zn17 -0.02618 -0.07722 -0.01156
Zn18 0.00194 -0.00231 0.00237
Ba1 -0.00001 0.00002 -0.00017
Ba2 0.00088 -0.00050 0.00102
Ba3 -0.00040 -0.00012 0.00007
Ba4 -0.00104 0.00040 -0.00082
Ba5 -0.00059 -0.00096 -0.00225
Ba6 -0.00438 0.01004 -0.00254
Au1 0.00210 0.00064 -0.00110
Au2 -0.00150 0.00074 0.00024
Au3 0.00137 -0.00198 -0.00004
Au4 0.00057 0.00013 -0.00097
Au5 0.00113 0.00186 0.00015
Au6 -0.00067 0.00057 0.00211
Au7 -0.00134 0.00160 0.00022
Au8 0.00007 0.00356 -0.00262
Au9 0.00034 -0.00272 -0.00183
Au10 0.00047 0.00046 -0.00167
Au11 -0.00210 -0.00063 0.00106
Au12 0.00165 -0.00095 -0.00038
Au13 -0.00041 -0.00037 0.00182
Au14 0.00134 -0.00163 -0.00011
Au15 -0.00034 0.00264 0.00191
Au16 0.00000 -0.00354 0.00316
Au17 -0.00029 0.00028 0.00102
Au18 0.00063 -0.00045 -0.00206
Au19 -0.00095 -0.00166 -0.00023
Au20 -0.00121 0.00212 0.00029
Au21 -0.00265 0.00081 0.00248
Au22 0.00289 -0.00060 -0.00099
Au23 -0.00906 0.00996 -0.00411
Au24 -0.01012 0.00700 0.01152
Au25 0.02236 0.02644 -0.01173
Au26 -0.00129 -0.00525 -0.00028
Au27 -0.00160 -0.00089 0.00117
Au28 0.01501 0.02261 0.01213
Au29 -0.00055 -0.00223 -0.00194
Au30 0.00834 0.00428 -0.00925

Zn17 moved by -0.00061 -0.01499 0.00000
Zn1 -0.00150 0.00031 0.00095
Zn2 0.00110 -0.00121 0.00034
Zn3 0.00084 0.00349 0.00007
Zn4 -0.00231 -0.00085 -0.00064
Zn5 -0.00065 -0.00052 -0.00008
Zn6 0.00093 -0.00071 0.00065
Zn7 0.00035 0.00059 0.00042
Zn8 0.00227 0.00079 0.00061
Zn9 0.00020 -0.00341 -0.00020
Zn10 0.00085 -0.00041 -0.00143
Zn11 -0.00066 0.00066 -0.00046
Zn12 -0.00096 0.00117 -0.00037
Zn13 -0.00390 0.00333 0.00140
Zn14 0.00113 -0.00334 0.00004
Zn15 -0.00161 0.00045 0.00161
Zn16 -0.00164 -0.00782 -0.01616
Zn17 0.02094 0.07953 0.01165
Zn18 0.00271 -0.00199 -0.00137
Ba1 0.00001 -0.00002 0.00017
Ba2 0.00096 -0.00038 0.00115
Ba3 0.00178 0.00153 0.00337
Ba4 -0.00080 0.00049 -0.00135
Ba5 -0.00080 -0.00045 -0.00123
Ba6 0.00454 -0.01029 0.00267
Au1 0.00197 0.00072 -0.00097
Au2 -0.00171 0.00094 0.00023
Au3 0.00156 -0.00195 -0.00016
Au4 0.00072 0.00001 -0.00084
Au5 0.00114 0.00172 0.00030
Au6 -0.00068 0.00037 0.00217
Au7 -0.00122 0.00160 0.00017
Au8 -0.00020 0.00348 -0.00267
Au9 0.00021 -0.00276 -0.00205
Au10 0.00038 0.00045 -0.00189
Au11 -0.00196 -0.00073 0.00101
Au12 0.00157 -0.00072 -0.00009
Au13 -0.00045 -0.00053 0.00174
Au14 0.00122 -0.00156 -0.00028
Au15 -0.00021 0.00284 0.00197
Au16 0.00013 -0.00349 0.00213
Au17 -0.00101 -0.00042 0.00079
Au18 0.00073 -0.00049 -0.00223
Au19 -0.00132 -0.00193 -0.00023
Au20 -0.00172 0.00181 -0.00009
Au21 -0.00215 0.00165 -0.00156
Au22 0.00191 -0.00186 0.00001
Au23 0.00590 -0.00927 0.00288
Au24 0.01295 -0.00375 -0.01488
Au25 -0.02261 -0.02191 0.01467
Au26 -0.00201 -0.00471 0.00037
Au27 -0.00100 -0.00227 0.00191
Au28 -0.01246 -0.01343 -0.01301
Au29 0.00227 -0.00071 -0.00174
Au30 -0.00568 -0.00402 0.01052

Zn17 moved by 0.00011 0.00000 0.01500
Zn1 -0.00137 0.00042 0.00057
Zn2 0.00110 -0.00146 0.00025
Zn3 0.00079 0.00341 0.00043
Zn4 -0.00239 -0.00071 -0.00056
Zn5 -0.00055 -0.00055 -0.00020
Zn6 0.00079 -0.00077 0.00077
Zn7 0.00058 0.00055 -0.00011
Zn8 0.00233 0.00074 0.00063
Zn9 -0.00154 -0.00259 0.00154
Zn10 0.00109 0.00036 0.00077
Zn11 -0.00084 0.00076 -0.00080
Zn12 -0.00113 0.00136 -0.00025
Zn13 -0.00174 -0.00301 -0.00585
Zn14 0.00089 -0.00038 -0.00051
Zn15 -0.00205 0.00064 0.00147
Zn16 0.00039 0.01747 0.01203
Zn17 0.02376 -0.00984 -0.08528
Zn18 0.00255 -0.00026 0.00128
Ba1 0.00003 -0.00001 -0.00011
Ba2 0.00098 -0.00036 0.00135
Ba3 0.00435 -0.00177 0.00878
Ba4 -0.00085 0.00046 -0.00077
Ba5 -0.00083 -0.00047 -0.00116
Ba6 0.00093 -0.00309 -0.00104
Au1 0.00205 0.00067 -0.00091
Au2 -0.00180 0.00094 0.00019
Au3 0.00153 -0.00197 -0.00025
Au4 0.00083 0.00021 -0.00093
Au5 0.00127 0.00186 0.00025
Au6 -0.00071 0.00038 0.00210
Au7 -0.00125 0.00164 0.00022
Au8 -0.00025 0.00332 -0.00256
Au9 0.00019 -0.00282 -0.00199
Au10 0.00040 0.00046 -0.00184
Au11 -0.00202 -0.00067 0.00101
Au12 0.00158 -0.00090 -0.00045
Au13 -0.00048 -0.00044 0.00170
Au14 0.00131 -0.00159 -0.00027
Au15 -0.00025 0.00273 0.00194
Au16 -0.00032 -0.00380 0.00291
Au17 -0.00023 0.00030 0.00088
Au18 0.00064 -0.00047 -0.00223
Au19 -0.00103 -0.00167 -0.00019
Au20 -0.00143 0.00208 0.00019
Au21 -0.00264 -0.00144 0.00057
Au22 0.00203 -0.00206 0.00088
Au23 -0.00035 0.00040 -0.00138
Au24 -0.01648 0.01418 0.02221
Au25 -0.00713 -0.00639 0.00403
Au26 -0.00146 -0.00488 0.00019
Au27 -0.00145 -0.00165 0.00107
Au28 0.01480 0.01895 0.00889
Au29 0.00570 -0.00324 0.00304
Au30 -0.02032 -0.01508 0.02746

Zn17 moved by -0.00011 0.00000 -0.01500
Zn1 -0.00110 -0.00007 0.00094
Zn2 0.00099 -0.00112 0.00034
Zn3 0.00046 0.00347 0.00001
Zn4 -0.00224 -0.00084 -0.00066
Zn5 -0.00061 -0.00054 0.00001
Zn6 0.00085 -0.00077 0.00058
Zn7 0.00059 0.00054 0.00029
Zn8 0.00230 0.00081 0.00059
Zn9 0.00030 -0.00432 -0.00202
Zn10 0.00138 -0.00073 -0.00229
Zn11 -0.00079 0.00078 -0.00055
Zn12 -0.00095 0.00121 -0.00034
Zn13 0.00356 0.00031 0.00527
Zn14 0.00202 -0.00104 -0.00092
Zn15 -0.00088 0.00072 0.00003
Zn16 -0.00209 -0.01404 -0.01104
Zn17 -0.02790 0.01581 0.08317
Zn18 0.00212 -0.00397 -0.00033
Ba1 -0.00003 0.00001 0.00011
Ba2 0.00086 -0.00053 0.00082
Ba3 -0.00309 0.00329 -0.00552
Ba4 -0.00100 0.00043 -0.00140
Ba5 -0.00055 -0.00094 -0.00229
Ba6 -0.00091 0.00304 0.00101
Au1 0.00202 0.00069 -0.00117
Au2 -0.00141 0.00075 0.00028
Au3 0.00141 -0.00196 0.00005
Au4 0.00046 -0.00006 -0.00088
Au5 0.00101 0.00172 0.00020
Au6 -0.00064 0.00055 0.00219
Au7 -0.00131 0.00156 0.00016
Au8 0.00012 0.00371 -0.00272
Au9 0.00036 -0.00266 -0.00189
Au10 0.00045 0.00045 -0.00172
Au11 -0.00204 -0.00069 0.00107
Au12 0.00163 -0.00078 -0.00002
Au13 -0.00037 -0.00047 0.00185
Au14 0.00124 -0.00161 -0.00012
Au15 -0.00030 0.00275 0.00194
Au16 0.00046 -0.00324 0.00237
Au17 -0.00107 -0.00045 0.00092
Au18 0.00071 -0.00047 -0.00206
Au19 -0.00124 -0.00193 -0.00026
Au20 -0.00151 0.00185 0.00001
Au21 -0.00217 0.00388 0.00040
Au22 0.00277 -0.00040 -0.00186
Au23 -0.00232 -0.00061 0.00024
Au24 0.02016 -0.01182 -0.02644
Au25 0.00536 0.00930 -0.00022
Au26 -0.00184 -0.00507 -0.00009
Au27 -0.00113 -0.00152 0.00201
Au28 -0.01195 -0.00956 -0.00918
Au29 -0.00371 0.00024 -0.00625
Au30 0.02159 0.01434 -0.02462

Ba1 moved by 0.01500 -0.00006 0.00001
Zn1 -0.00130 0.00011 0.00072
Zn2 0.00105 -0.00153 0.00044
Zn3 0.00056 0.00360 0.00018
Zn4 -0.00081 0.00437 0.00070
Zn5 0.00044 0.00070 -0.00372
Zn6 0.00191 -0.00202 0.00440
Zn7 0.00164 0.00176 -0.00347
Zn8 0.00377 0.00598 0.00195
Zn9 -0.00070 -0.00328 -0.00026
Zn10 0.00117 -0.00024 -0.00078
Zn11 0.00024 -0.00049 0.00309
Zn12 -0.00105 0.00106 -0.00013
Zn13 0.00086 -0.00139 -0.00029
Zn14 0.00144 -0.00067 -0.00076
Zn15 -0.00147 0.00074 0.00069
Zn16 -0.00088 0.00134 0.00024
Zn17 -0.00234 0.00212 -0.00046
Zn18 0.00232 -0.00214 0.00052
Ba1 -0.05156 -0.00121 0.00178
Ba2 0.00083 -0.00045 0.00111
Ba3 0.00082 0.00064 0.00178
Ba4 -0.00101 0.00045 -0.00103
Ba5 -0.00057 -0.00077 -0.00170
Ba6 -0.00001 0.00001 -0.00004
Au1 0.00350 -0.00343 -0.00188
Au2 -0.00164 0.00133 -0.00017
Au3 0.00143 -0.00212 -0.00022
Au4 0.00067 0.00014 -0.00085
Au5 0.00087 0.00179 0.00019
Au6 -0.00054 0.00070 0.00196
Au7 0.00869 0.00157 0.00096
Au8 -0.00004 0.00344 -0.00262
Au9 0.01181 -0.00362 -0.00478
Au10 0.00006 0.00074 -0.00093
Au11 -0.00054 -0.00476 0.00021
Au12 0.00157 -0.00035 -0.00063
Au13 -0.00080 -0.00020 0.00257
Au14 0.01124 -0.00201 0.00079
Au15 0.01124 0.00208 -0.00047
Au16 0.00009 -0.00361 0.00267
Au17 -0.00062 0.00000 0.00096
Au18 0.00081 -0.00023 -0.00233
Au19 -0.00140 -0.00180 -0.00026
Au20 -0.00151 0.00182 -0.00002
Au21 -0.00240 0.00118 0.00054
Au22 0.00240 -0.00127 -0.00043
Au23 -0.00132 -0.00002 -0.00064
Au24 0.00125 0.00159 -0.00158
Au25 -0.00085 0.00143 0.00181
Au26 -0.00178 -0.00501 0.00003
Au27 -0.00134 -0.00159 0.00150
Au28 0.00153 0.00496 -0.00006
Au29 0.00089 -0.00153 -0.00183
Au30 0.00140 0.00012 0.00053

Ba1 moved by 0.00061 0.01499 0.00000
Zn1 -0.00127 0.00017 0.00064
Zn2 0.00129 -0.00153 0.00110
Zn3 0.00067 0.00348 0.00019
Zn4 0.00317 0.01037 0.00256
Zn5 0.00020 -0.00144 -0.00286
Zn6 0.00010 -0.00194 -0.00150
Zn7 0.00136 -0.00032 -0.00268
Zn8 0.00802 0.01221 0.00394
Zn9 -0.00058 -0.00340 -0.00025
Zn10 0.00120 -0.00018 -0.00085
Zn11 -0.00153 -0.00036 -0.00287
Zn12 -0.00080 0.00104 0.00051
Zn13 0.00084 -0.00133 -0.00026
Zn14 0.00155 -0.00071 -0.00064
Zn15 -0.00136 0.00070 0.00080
Zn16 -0.00091 0.00141 0.00027
Zn17 -0.00233 0.00215 -0.00049
Zn18 0.00233 -0.00211 0.00048
Ba1 -0.00359 -0.07738 -0.01413
Ba2 0.00084 0.00022 0.00113
Ba3 0.00068 0.00060 0.00172
Ba4 -0.00101 0.00110 -0.00103
Ba5 -0.00071 -0.00082 -0.00175
Ba6 0.00003 -0.00001 0.00001
Au1 -0.00118 0.01052 0.00107
Au2 -0.00156 0.00106 0.00046
Au3 0.00158 -0.00222 -0.00077
Au4 0.00068 0.00024 -0.00092
Au5 0.00108 0.00198 0.00037
Au6 -0.00045 0.00973 -0.00418
Au7 -0.00192 0.00670 -0.00241
Au8 -0.00003 0.00352 -0.00256
Au9 -0.00039 -0.00334 0.00098
Au10 0.00061 0.00584 0.00972
Au11 -0.00543 0.00953 0.00330
Au12 0.00165 -0.00063 -0.00002
Au13 -0.00023 0.00498 0.01351
Au14 0.00061 0.00341 -0.00271
Au15 -0.00093 0.00213 0.00487
Au16 0.00011 -0.00351 0.00272
Au17 -0.00062 0.00009 0.00088
Au18 0.00091 0.00846 -0.00815
Au19 -0.00119 -0.00161 -0.00008
Au20 -0.00136 0.00172 -0.00055
Au21 -0.00246 0.00124 0.00056
Au22 0.00234 -0.00122 -0.00043
Au23 -0.00136 -0.00014 -0.00068
Au24 0.00138 0.00147 -0.00143
Au25 -0.00087 0.00152 0.00187
Au26 -0.00174 -0.00510 0.00015
Au27 -0.00122 -0.00170 0.00165
Au28 0.00157 0.00487 0.00005
Au29 0.00088 -0.00144 -0.00177
Au30 0.00136 -0.00001 0.00049

Ba1 moved by 0.00011 0.00000 0.01500
Zn1 -0.00091 0.00009 0.00091
Zn2 0.00116 -0.00191 0.00103
Zn3 0.00027 0.00348 0.00020
Zn4 -0.00053 0.00304 -0.00146
Zn5 -0.00381 -0.00213 0.00716
Zn6 0.00380 -0.00277 0.00890
Zn7 -0.00279 -0.00113 0.00758
Zn8 0.00411 0.00458 -0.00029
Zn9 -0.00099 -0.00339 -0.00024
Zn10 0.00157 -0.00027 -0.00058
Zn11 0.00230 -0.00132 0.00782
Zn12 -0.00092 0.00065 0.00046
Zn13 0.00072 -0.00143 -0.00031
Zn14 0.00144 -0.00056 -0.00053
Zn15 -0.00147 0.00085 0.00091
Zn16 -0.00102 0.00130 0.00023
Zn17 -0.00218 0.00195 -0.00060
Zn18 0.00248 -0.00230 0.00038
Ba1 0.00138 -0.01421 -0.08365
Ba2 0.00072 -0.00024 0.00150
Ba3 0.00055 0.00075 0.00213
Ba4 -0.00113 0.00066 -0.00069
Ba5 -0.00085 -0.00067 -0.00136
Ba6 -0.00002 0.00025 0.00009
Au1 0.00119 0.00398 -0.00099
Au2 -0.00131 0.00074 0.00027
Au3 0.00131 -0.00208 0.00093
Au4 0.00071 0.00013 -0.00087
Au5 0.00088 0.00119 -0.00040
Au6 -0.00120 -0.00573 0.00464
Au7 -0.00100 -0.00213 0.00051
Au8 0.00011 0.00378 -0.00299
Au9 -0.00089 0.00065 0.00401
Au10 0.00020 0.01123 0.01436
Au11 -0.00288 0.00263 0.00107
Au12 0.00189 -0.00093 -0.00019
Au13 -0.00061 0.01080 0.01853
Au14 0.00155 -0.00535 0.00012
Au15 -0.00148 0.00624 0.00802
Au16 0.00025 -0.00325 0.00231
Au17 -0.00058 -0.00001 0.00092
Au18 0.00015 -0.00684 0.00043
Au19 -0.00139 -0.00239 -0.00084
Au20 -0.00163 0.00184 0.00116
Au21 -0.00214 0.00134 0.00059
Au22 0.00266 -0.00112 -0.00040
Au23 -0.00139 -0.00014 -0.00063
Au24 0.00133 0.00183 -0.00177
Au25 -0.00081 0.00150 0.00198
Au26 -0.00157 -0.00519 -0.00023
Au27 -0.00126 -0.00135 0.00131
Au28 0.00174 0.00478 -0.00032
Au29 0.00093 -0.00145 -0.00167
Au30 0.00133 0.00000 0.00055

Ba2 moved by 0.01500 -0.00006 0.00001
Zn1 -0.00041 -0.00052 -0.00176
Zn2 0.00249 0.00391 -0.00164
Zn3 0.00130 0.00435 0.00278
Zn4 -0.00073 0.00114 0.00555
Zn5 0.00099 0.00349 -0.00078
Zn6 0.00198 -0.00537 0.00155
Zn7 0.00057 0.00056 0.00004
Zn8 0.00260 0.00064 0.00048
Zn9 -0.00065 -0.00340 -0.00014
Zn10 0.00123 -0.00022 -0.00081
Zn11 -0.00091 0.00091 -0.00061
Zn12 -0.00104 0.00126 -0.00032
Zn13 0.00079 -0.00137 -0.00033
Zn14 0.00145 -0.00073 -0.00070
Zn15 -0.00146 0.00054 0.00056
Zn16 -0.00092 0.00156 0.00030
Zn17 -0.00231 0.00209 -0.00043
Zn18 0.00234 -0.00225 0.00057
Ba1 -0.00009 -0.00009 -0.00019
Ba2 -0.03935 0.00147 -0.00192
Ba3 0.00069 0.00073 0.00175
Ba4 -0.00076 0.00037 -0.00104
Ba5 -0.00062 -0.00078 -0.00164
Ba6 0.00006 -0.00004 0.00001
Au1 0.00409 -0.00113 -0.00734
Au2 -0.00030 -0.00373 0.00184
Au3 0.00991 -0.00221 -0.00006
Au4 0.00018 0.00043 -0.00153
Au5 0.00070 0.00171 0.00027
Au6 0.00842 0.00039 0.00389
Au7 -0.00123 0.00161 -0.00004
Au8 0.00854 0.00275 0.00057
Au9 -0.00028 -0.00258 -0.00171
Au10 0.00588 -0.00111 -0.00312
Au11 -0.00200 -0.00045 0.00142
Au12 0.00163 -0.00090 -0.00023
Au13 -0.00049 -0.00034 0.00176
Au14 0.00110 -0.00164 -0.00029
Au15 -0.00027 0.00264 0.00180
Au16 0.00008 -0.00356 0.00267
Au17 -0.00065 -0.00012 0.00090
Au18 0.00054 -0.00049 -0.00240
Au19 -0.00123 -0.00173 -0.00017
Au20 -0.00149 0.00203 0.00012
Au21 -0.00240 0.00129 0.00041
Au22 0.00232 -0.00093 -0.00025
Au23 -0.00135 0.00000 -0.00053
Au24 0.00130 0.00159 -0.00151
Au25 -0.00094 0.00143 0.00182
Au26 -0.00186 -0.00496 0.00003
Au27 -0.00142 -0.00179 0.00170
Au28 0.00166 0.00498 -0.00002
Au29 0.00087 -0.00153 -0.00184
Au30 0.00143 0.00012 0.00059

Ba2 moved by -0.01500 0.00006 -0.00001
Zn1 -0.00209 0.00087 0.00322
Zn2 -0.00045 -0.00641 0.00219
Zn3 -0.00001 0.00251 -0.00237
Zn4 -0.00394 -0.00265 -0.00669
Zn5 -0.00212 -0.00462 0.00060
Zn6 -0.00039 0.00380 -0.00020
Zn7 0.00060 0.00053 0.00015
Zn8 0.00204 0.00091 0.00075
Zn9 -0.00061 -0.00347 -0.00029
Zn10 0.00124 -0.00014 -0.00067
Zn11 -0.00073 0.00063 -0.00074
Zn12 -0.00104 0.00132 -0.00027
Zn13 0.00096 -0.00136 -0.00020
Zn14 0.00146 -0.00068 -0.00074
Zn15 -0.00146 0.00087 0.00088
Zn16 -0.00083 0.00117 0.00023
Zn17 -0.00235 0.00217 -0.00055
Zn18 0.00233 -0.00201 0.00041
Ba1 0.00010 0.00008 0.00022
Ba2 0.04130 -0.00226 0.00407
Ba3 0.00070 0.00068 0.00173
Ba4 -0.00109 0.00053 -0.00114
Ba5 -0.00077 -0.00064 -0.00186
Ba6 -0.00006 0.00004 -0.00001
Au1 0.00000 0.00251 0.00531
Au2 -0.00287 0.00543 -0.00139
Au3 -0.00699 -0.00205 -0.00035
Au4 0.00111 -0.00031 -0.00021
Au5 0.00156 0.00191 0.00021
Au6 -0.00975 0.00033 0.00073
Au7 -0.00133 0.00158 0.00041
Au8 -0.00872 0.00443 -0.00621
Au9 0.00082 -0.00290 -0.00217
Au10 -0.00503 0.00225 -0.00032
Au11 -0.00207 -0.00090 0.00068
Au12 0.00158 -0.00078 -0.00024
Au13 -0.00037 -0.00057 0.00179
Au14 0.00145 -0.00156 -0.00010
Au15 -0.00028 0.00285 0.00208
Au16 0.00005 -0.00347 0.00262
Au17 -0.00065 -0.00002 0.00091
Au18 0.00082 -0.00044 -0.00189
Au19 -0.00104 -0.00185 -0.00028
Au20 -0.00146 0.00190 0.00009
Au21 -0.00240 0.00116 0.00058
Au22 0.00248 -0.00153 -0.00074
Au23 -0.00138 -0.00013 -0.00063
Au24 0.00130 0.00158 -0.00157
Au25 -0.00080 0.00153 0.00183
Au26 -0.00145 -0.00501 0.00007
Au27 -0.00117 -0.00138 0.00138
Au28 0.00165 0.00499 -0.00007
Au29 0.00088 -0.00142 -0.00181
Au30 0.00129 0.00001 0.00058

Ba2 moved by 0.00061 0.01499 0.00000
Zn1 -0.00161 -0.00055 0.00270
Zn2 0.00605 0.00909 -0.00434
Zn3 0.00112 0.00285 0.00294
Zn4 -0.00079 -0.00136 0.00333
Zn5 0.00373 0.00926 -0.00144
Zn6 -0.00316 0.00964 -0.00135
Zn7 0.00049 0.00057 0.00004
Zn8 0.00255 0.00058 0.00060
Zn9 -0.00056 -0.00345 -0.00017
Zn10 0.00110 -0.00021 -0.00073
Zn11 -0.00075 0.00076 -0.00072
Zn12 -0.00096 0.00125 -0.00027
Zn13 0.00091 -0.00141 -0.00025
Zn14 0.00137 -0.00063 -0.00084
Zn15 -0.00114 0.00053 0.00018
Zn16 -0.00064 0.00140 0.00038
Zn17 -0.00237 0.00207 -0.00040
Zn18 0.00214 -0.00217 0.00051
Ba1 0.00000 0.00066 0.00021
Ba2 0.00089 -0.07305 0.00428
Ba3 0.00071 0.00067 0.00174
Ba4 -0.00099 0.00040 -0.00096
Ba5 -0.00103 -0.00019 -0.00211
Ba6 -0.00002 0.00002 0.00003
Au1 0.00103 0.00013 0.00277
Au2 -0.00578 0.01238 -0.00370
Au3 0.00138 0.00206 0.00172
Au4 0.00076 0.00299 -0.00967
Au5 0.00189 0.01239 0.00778
Au6 -0.00131 0.00102 -0.00060
Au7 -0.00158 0.00570 -0.00554
Au8 -0.00082 0.00278 -0.00430
Au9 0.00018 0.00619 0.00289
Au10 -0.00075 0.00196 -0.00066
Au11 -0.00199 -0.00015 0.00139
Au12 0.00156 -0.00079 -0.00027
Au13 -0.00038 -0.00051 0.00186
Au14 0.00132 -0.00210 0.00023
Au15 -0.00025 0.00303 0.00179
Au16 0.00009 -0.00360 0.00255
Au17 -0.00064 -0.00015 0.00094
Au18 0.00076 -0.00040 -0.00213
Au19 -0.00116 -0.00198 -0.00033
Au20 -0.00148 0.00197 -0.00002
Au21 -0.00231 0.00122 0.00050
Au22 0.00238 -0.00101 -0.00058
Au23 -0.00139 -0.00013 -0.00053
Au24 0.00127 0.00160 -0.00157
Au25 -0.00081 0.00145 0.00169
Au26 -0.00178 -0.00496 -0.00032
Au27 -0.00126 -0.00179 0.00223
Au28 0.00168 0.00520 -0.00005
Au29 0.00094 -0.00153 -0.00175
Au30 0.00141 0.00033 0.00033

Ba2 moved by -0.00061 -0.01499 0.00000
Zn1 -0.00085 0.00093 -0.00121
Zn2 -0.00378 -0.01141 0.00476
Zn3 0.00012 0.00405 -0.00250
Zn4 -0.00384 -0.00023 -0.00455
Zn5 -0.00509 -0.01061 0.00136
Zn6 0.00496 -0.01146 0.00279
Zn7 0.00068 0.00051 0.00015
Zn8 0.00208 0.00096 0.00061
Zn9 -0.00070 -0.00342 -0.00027
Zn10 0.00137 -0.00015 -0.00075
Zn11 -0.00088 0.00079 -0.00064
Zn12 -0.00113 0.00132 -0.00032
Zn13 0.00084 -0.00132 -0.00028
Zn14 0.00154 -0.00078 -0.00060
Zn15 -0.00177 0.00088 0.00127
Zn16 -0.00111 0.00133 0.00016
Zn17 -0.00230 0.00219 -0.00058
Zn18 0.00253 -0.00209 0.00047
Ba1 0.00000 -0.00065 -0.00019
Ba2 0.00099 0.07227 -0.00185
Ba3 0.00068 0.00075 0.00174
Ba4 -0.00085 0.00049 -0.00122
Ba5 -0.00037 -0.00123 -0.00138
Ba6 0.00002 -0.00001 -0.00002
Au1 0.00302 0.00121 -0.00486
Au2 0.00238 -0.01029 0.00395
Au3 0.00152 -0.00610 -0.00202
Au4 0.00056 -0.00283 0.00771
Au5 0.00039 -0.00921 -0.00767
Au6 -0.00004 -0.00009 0.00494
Au7 -0.00098 -0.00257 0.00611
Au8 0.00070 0.00426 -0.00100
Au9 0.00039 -0.01139 -0.00648
Au10 0.00159 -0.00097 -0.00285
Au11 -0.00209 -0.00120 0.00068
Au12 0.00165 -0.00089 -0.00020
Au13 -0.00048 -0.00039 0.00169
Au14 0.00124 -0.00110 -0.00062
Au15 -0.00029 0.00245 0.00209
Au16 0.00004 -0.00344 0.00273
Au17 -0.00066 0.00000 0.00087
Au18 0.00059 -0.00054 -0.00215
Au19 -0.00111 -0.00161 -0.00012
Au20 -0.00146 0.00196 0.00022
Au21 -0.00249 0.00124 0.00048
Au22 0.00242 -0.00146 -0.00039
Au23 -0.00133 0.00000 -0.00065
Au24 0.00132 0.00158 -0.00150
Au25 -0.00093 0.00151 0.00196
Au26 -0.00152 -0.00501 0.00040
Au27 -0.00133 -0.00138 0.00084
Au28 0.00163 0.00477 -0.00004
Au29 0.00080 -0.00142 -0.00190
Au30 0.00131 -0.00020 0.00086

Ba2 moved by 0.00011 0.00000 0.01500
Zn1 -0.00295 0.00129 0.00595
Zn2 -0.00152 -0.00503 -0.00003
Zn3 0.00289 0.00472 0.00609
Zn4 0.00344 0.00276 0.01013
Zn5 -0.00108 -0.00254 -0.00189
Zn6 0.00121 -0.00266 -0.00093
Zn7 0.00083 0.00050 -0.00001
Zn8 0.00239 0.00045 0.00156
Zn9 -0.00049 -0.00337 -0.00023
Zn10 0.00113 -0.00005 -0.00079
Zn11 -0.00112 0.00053 -0.00074
Zn12 -0.00098 0.00116 -0.00019
Zn13 0.00085 -0.00144 -0.00026
Zn14 0.00165 -0.00067 -0.00080
Zn15 -0.00159 0.00132 0.00151
Zn16 -0.00065 0.00143 0.00044
Zn17 -0.00231 0.00206 -0.00023
Zn18 0.00209 -0.00186 0.00080
Ba1 0.00004 0.00005 0.00041
Ba2 -0.00227 0.00260 -0.07363
Ba3 0.00069 0.00068 0.00166
Ba4 -0.00087 0.00058 -0.00075
Ba5 -0.00047 -0.00090 -0.00121
Ba6 0.00012 -0.00012 0.00018
Au1 -0.00299 0.00438 0.01280
Au2 0.00024 -0.00413 0.00137
Au3 0.00152 0.00142 0.00025
Au4 0.00100 -0.00818 0.01310
Au5 0.00171 0.00962 0.00407
Au6 0.00006 -0.00185 0.00631
Au7 -0.00140 -0.00354 0.00779
Au8 0.00213 0.00120 0.00313
Au9 0.00051 0.00182 -0.00002
Au10 -0.00016 0.00246 -0.00185
Au11 -0.00209 -0.00103 0.00158
Au12 0.00136 -0.00082 -0.00033
Au13 -0.00056 -0.00052 0.00163
Au14 0.00124 -0.00158 0.00023
Au15 -0.00031 0.00260 0.00192
Au16 0.00013 -0.00352 0.00260
Au17 -0.00071 -0.00014 0.00091
Au18 0.00053 -0.00023 -0.00187
Au19 -0.00121 -0.00156 -0.00029
Au20 -0.00144 0.00170 -0.00011
Au21 -0.00266 0.00127 0.00057
Au22 0.00203 -0.00131 -0.00026
Au23 -0.00137 -0.00003 -0.00066
Au24 0.00136 0.00151 -0.00144
Au25 -0.00089 0.00134 0.00183
Au26 -0.00143 -0.00429 -0.00093
Au27 -0.00130 -0.00151 0.00225
Au28 0.00151 0.00507 0.00019
Au29 0.00093 -0.00166 -0.00240
Au30 0.00125 0.00001 0.00059

Ba2 moved by -0.00011 0.00000 -0.01500
Zn1 0.00057 -0.00100 -0.00462
Zn2 0.00362 0.00247 0.00065
Zn3 -0.00175 0.00208 -0.00584
Zn4 -0.00785 -0.00416 -0.01104
Zn5 -0.00009 0.00148 0.00167
Zn6 0.00043 0.00113 0.00225
Zn7 0.00034 0.00059 0.00020
Zn8 0.00223 0.00108 -0.00032
Zn9 -0.00077 -0.00351 -0.00020
Zn10 0.00135 -0.00030 -0.00070
Zn11 -0.00052 0.00101 -0.00062
Zn12 -0.00110 0.00142 -0.00040
Zn13 0.00090 -0.00128 -0.00027
Zn14 0.00126 -0.00074 -0.00064
Zn15 -0.00132 0.00007 -0.00008
Zn16 -0.00111 0.00129 0.00010
Zn17 -0.00235 0.00219 -0.00076
Zn18 0.00257 -0.00241 0.00017
Ba1 -0.00004 -0.00004 -0.00040
Ba2 0.00423 -0.00382 0.07567
Ba3 0.00070 0.00074 0.00183
Ba4 -0.00097 0.00032 -0.00142
Ba5 -0.00092 -0.00050 -0.00225
Ba6 -0.00012 0.00012 -0.00018
Au1 0.00680 -0.00282 -0.01433
Au2 -0.00348 0.00586 -0.00088
Au3 0.00142 -0.00539 -0.00045
Au4 0.00034 0.00871 -0.01549
Au5 0.00056 -0.00622 -0.00367
Au6 -0.00138 0.00268 -0.00192
Au7 -0.00117 0.00644 -0.00713
Au8 -0.00235 0.00593 -0.00857
Au9 0.00006 -0.00717 -0.00382
Au10 0.00100 -0.00154 -0.00172
Au11 -0.00196 -0.00034 0.00049
Au12 0.00185 -0.00086 -0.00015
Au13 -0.00029 -0.00038 0.00191
Au14 0.00132 -0.00160 -0.00061
Au15 -0.00023 0.00289 0.00198
Au16 0.00000 -0.00352 0.00268
Au17 -0.00059 -0.00001 0.00090
Au18 0.00081 -0.00072 -0.00237
Au19 -0.00106 -0.00202 -0.00016
Au20 -0.00150 0.00223 0.00032
Au21 -0.00213 0.00118 0.00041
Au22 0.00275 -0.00114 -0.00074
Au23 -0.00135 -0.00010 -0.00051
Au24 0.00124 0.00166 -0.00164
Au25 -0.00085 0.00162 0.00182
Au26 -0.00188 -0.00567 0.00102
Au27 -0.00129 -0.00167 0.00080
Au28 0.00180 0.00490 -0.00028
Au29 0.00081 -0.00129 -0.00125
Au30 0.00148 0.00012 0.00059

Ba3 moved by 0.01500 -0.00006 0.00001
Zn1 -0.00117 0.00008 0.00067
Zn2 0.00102 -0.00133 0.00030
Zn3 0.00049 0.00345 0.00029
Zn4 -0.00238 -0.00072 -0.00069
Zn5 -0.00051 -0.00053 -0.00015
Zn6 0.00072 -0.00080 0.00076
Zn7 0.00073 0.00046 0.00027
Zn8 0.00233 0.00080 0.00061
Zn9 0.00095 0.00073 0.00074
Zn10 0.00238 -0.00468 -0.00147
Zn11 -0.00080 0.00104 -0.00084
Zn12 0.00071 0.00351 -0.00720
Zn13 0.00156 -0.00017 -0.00380
Zn14 0.00301 0.00446 0.00089
Zn15 -0.00143 0.00088 0.00063
Zn16 -0.00085 0.00118 0.00002
Zn17 -0.00120 0.00098 0.00325
Zn18 0.00224 -0.00202 0.00035
Ba1 0.00013 -0.00002 -0.00015
Ba2 0.00092 -0.00043 0.00108
Ba3 -0.02505 0.00123 0.00243
Ba4 -0.00084 0.00010 -0.00087
Ba5 -0.00066 -0.00076 -0.00184
Ba6 0.00013 -0.00015 -0.00024
Au1 0.00204 0.00053 -0.00109
Au2 -0.00159 0.00091 0.00038
Au3 0.00148 -0.00191 -0.00010
Au4 0.00068 0.00012 -0.00096
Au5 0.00116 0.00185 0.00019
Au6 -0.00073 0.00043 0.00213
Au7 -0.00128 0.00165 0.00020
Au8 -0.00019 0.00350 -0.00264
Au9 0.00026 -0.00280 -0.00195
Au10 0.00044 0.00046 -0.00177
Au11 -0.00215 -0.00059 0.00101
Au12 0.00387 -0.00319 0.00731
Au13 -0.00067 -0.00050 0.00196
Au14 0.00141 -0.00159 -0.00022
Au15 -0.00044 0.00275 0.00214
Au16 -0.00065 -0.00347 0.00244
Au17 0.00380 -0.00189 0.00234
Au18 0.00070 -0.00053 -0.00204
Au19 0.00267 -0.00110 -0.00081
Au20 -0.00195 0.00194 0.00013
Au21 -0.00133 -0.00305 -0.00083
Au22 0.00243 -0.00138 -0.00037
Au23 -0.00246 0.00030 -0.00022
Au24 0.00754 0.00258 -0.00220
Au25 0.00275 0.00076 -0.00048
Au26 -0.00171 -0.00490 -0.00001
Au27 -0.00115 -0.00160 0.00163
Au28 0.00070 0.00480 -0.00003
Au29 0.00078 -0.00149 -0.00185
Au30 0.00120 0.00013 0.00066

Ba3 moved by -0.01500 0.00006 -0.00001
Zn1 -0.00130 0.00027 0.00082
Zn2 0.00107 -0.00124 0.00029
Zn3 0.00077 0.00343 0.00015
Zn4 -0.00225 -0.00082 -0.00053
Zn5 -0.00066 -0.00055 -0.00004
Zn6 0.00092 -0.00074 0.00059
Zn7 0.00045 0.00064 -0.00009
Zn8 0.00230 0.00075 0.00062
Zn9 -0.00217 -0.00765 -0.00119
Zn10 0.00005 0.00431 -0.00002
Zn11 -0.00085 0.00052 -0.00052
Zn12 -0.00284 -0.00090 0.00653
Zn13 0.00022 -0.00257 0.00328
Zn14 -0.00013 -0.00580 -0.00229
Zn15 -0.00148 0.00053 0.00081
Zn16 -0.00091 0.00155 0.00053
Zn17 -0.00349 0.00326 -0.00420
Zn18 0.00243 -0.00224 0.00063
Ba1 -0.00013 0.00002 0.00015
Ba2 0.00092 -0.00046 0.00109
Ba3 0.02654 0.00022 0.00114
Ba4 -0.00099 0.00078 -0.00132
Ba5 -0.00073 -0.00065 -0.00164
Ba6 -0.00013 0.00016 0.00024
Au1 0.00203 0.00083 -0.00099
Au2 -0.00162 0.00077 0.00010
Au3 0.00146 -0.00202 -0.00010
Au4 0.00062 0.00003 -0.00085
Au5 0.00111 0.00174 0.00026
Au6 -0.00062 0.00050 0.00215
Au7 -0.00127 0.00155 0.00019
Au8 0.00006 0.00353 -0.00264
Au9 0.00029 -0.00268 -0.00192
Au10 0.00041 0.00044 -0.00178
Au11 -0.00191 -0.00077 0.00107
Au12 -0.00063 0.00153 -0.00784
Au13 -0.00018 -0.00040 0.00160
Au14 0.00114 -0.00161 -0.00017
Au15 -0.00011 0.00273 0.00173
Au16 0.00077 -0.00358 0.00284
Au17 -0.00510 0.00194 -0.00063
Au18 0.00065 -0.00040 -0.00225
Au19 -0.00493 -0.00261 0.00019
Au20 -0.00099 0.00198 0.00008
Au21 -0.00343 0.00552 0.00182
Au22 0.00236 -0.00108 -0.00062
Au23 -0.00029 -0.00046 -0.00101
Au24 -0.00498 0.00033 -0.00073
Au25 -0.00451 0.00228 0.00429
Au26 -0.00159 -0.00507 0.00010
Au27 -0.00144 -0.00157 0.00145
Au28 0.00259 0.00522 -0.00009
Au29 0.00096 -0.00146 -0.00180
Au30 0.00153 0.00000 0.00051

Ba3 moved by 0.00061 0.01499 0.00000
Zn1 -0.00125 0.00016 0.00073
Zn2 0.00099 -0.00124 0.00034
Zn3 0.00066 0.00344 0.00022
Zn4 -0.00228 -0.00079 -0.00066
Zn5 -0.00054 -0.00062 -0.00005
Zn6 0.00073 -0.00085 0.00073
Zn7 0.00084 0.00049 -0.00022
Zn8 0.00224 0.00071 0.00072
Zn9 0.00352 0.00567 0.00150
Zn10 -0.00238 0.00915 0.00124
Zn11 -0.00093 0.00103 -0.00106
Zn12 0.00073 0.00086 -0.00459
Zn13 0.00163 -0.00201 -0.00360
Zn14 0.00609 0.00863 0.00333
Zn15 -0.00131 0.00080 0.00068
Zn16 -0.00050 0.00123 0.00075
Zn17 -0.00299 0.00130 -0.00286
Zn18 0.00186 -0.00236 0.00072
Ba1 -0.00006 -0.00011 0.00004
Ba2 0.00095 -0.00048 0.00106
Ba3 -0.00007 -0.06590 0.00906
Ba4 -0.00098 0.00096 -0.00128
Ba5 -0.00075 -0.00075 -0.00186
Ba6 -0.00028 0.00064 0.00023
Au1 0.00194 0.00059 -0.00106
Au2 -0.00152 0.00085 0.00032
Au3 0.00146 -0.00189 -0.00009
Au4 0.00060 0.00005 -0.00090
Au5 0.00118 0.00194 0.00014
Au6 -0.00063 0.00048 0.00210
Au7 -0.00127 0.00167 0.00026
Au8 -0.00006 0.00357 -0.00260
Au9 0.00028 -0.00286 -0.00189
Au10 0.00044 0.00038 -0.00183
Au11 -0.00197 -0.00070 0.00111
Au12 0.00023 -0.00137 -0.00470
Au13 -0.00055 -0.00075 0.00160
Au14 0.00116 -0.00164 -0.00014
Au15 -0.00019 0.00260 0.00204
Au16 0.00010 0.00489 -0.00234
Au17 -0.00216 0.00045 0.00046
Au18 0.00055 -0.00034 -0.00198
Au19 -0.00144 -0.00163 0.00020
Au20 -0.00143 0.00403 0.00278
Au21 -0.00590 0.01251 0.00386
Au22 0.00233 -0.00115 -0.00056
Au23 -0.00109 0.00288 0.00720
Au24 0.00230 0.00435 -0.00206
Au25 -0.00200 0.00115 0.00240
Au26 -0.00152 -0.00508 -0.00003
Au27 -0.00130 -0.00136 0.00171
Au28 0.00245 0.01824 -0.00973
Au29 0.00066 -0.00159 -0.00121
Au30 0.00145 -0.00024 -0.00025

Ba3 moved by -0.00061 -0.01499 0.00000
Zn1 -0.00122 0.00020 0.00076
Zn2 0.00110 -0.00134 0.00024
Zn3 0.00059 0.00344 0.00022
Zn4 -0.00235 -0.00075 -0.00056
Zn5 -0.00063 -0.00047 -0.00014
Zn6 0.00091 -0.00070 0.00062
Zn7 0.00033 0.00060 0.00041
Zn8 0.00238 0.00083 0.00050
Zn9 -0.00495 -0.01279 -0.00205
Zn10 0.00501 -0.00976 -0.00281
Zn11 -0.00071 0.00051 -0.00028
Zn12 -0.00281 0.00167 0.00401
Zn13 0.00009 -0.00069 0.00308
Zn14 -0.00299 -0.00982 -0.00463
Zn15 -0.00160 0.00060 0.00076
Zn16 -0.00125 0.00150 -0.00023
Zn17 -0.00166 0.00299 0.00189
Zn18 0.00280 -0.00190 0.00025
Ba1 0.00006 0.00011 -0.00003
Ba2 0.00090 -0.00040 0.00112
Ba3 0.00153 0.06749 -0.00599
Ba4 -0.00086 -0.00006 -0.00090
Ba5 -0.00064 -0.00066 -0.00162
Ba6 0.00027 -0.00064 -0.00022
Au1 0.00213 0.00078 -0.00101
Au2 -0.00169 0.00083 0.00015
Au3 0.00148 -0.00204 -0.00011
Au4 0.00070 0.00010 -0.00090
Au5 0.00109 0.00164 0.00032
Au6 -0.00073 0.00046 0.00219
Au7 -0.00128 0.00152 0.00012
Au8 -0.00007 0.00347 -0.00268
Au9 0.00026 -0.00262 -0.00199
Au10 0.00041 0.00052 -0.00173
Au11 -0.00210 -0.00066 0.00097
Au12 0.00296 -0.00035 0.00423
Au13 -0.00031 -0.00016 0.00196
Au14 0.00140 -0.00155 -0.00025
Au15 -0.00036 0.00287 0.00182
Au16 0.00005 -0.01166 0.00734
Au17 0.00085 -0.00052 0.00129
Au18 0.00080 -0.00059 -0.00232
Au19 -0.00082 -0.00197 -0.00069
Au20 -0.00150 -0.00012 -0.00268
Au21 0.00092 -0.00963 -0.00267
Au22 0.00246 -0.00132 -0.00042
Au23 -0.00162 -0.00300 -0.00823
Au24 0.00022 -0.00129 -0.00093
Au25 0.00026 0.00182 0.00127
Au26 -0.00178 -0.00489 0.00012
Au27 -0.00129 -0.00182 0.00136
Au28 0.00088 -0.00878 0.01008
Au29 0.00108 -0.00137 -0.00243
Au30 0.00128 0.00037 0.00142

Ba3 moved by 0.00011 0.00000 0.01500
Zn1 -0.00114 0.00022 0.00082
Zn2 0.00088 -0.00129 0.00022
Zn3 0.00060 0.00338 0.00019
Zn4 -0.00223 -0.00062 -0.00051
Zn5 -0.00070 -0.00057 -0.00014
Zn6 0.00089 -0.00088 0.00063
Zn7 0.00020 0.00102 0.00146
Zn8 0.00230 0.00079 0.00051
Zn9 0.00019 -0.00117 -0.00164
Zn10 0.00084 0.00190 -0.00207
Zn11 -0.00043 0.00085 0.00020
Zn12 -0.00692 -0.00255 0.01132
Zn13 -0.00215 -0.00361 0.00789
Zn14 0.00392 0.00271 -0.00101
Zn15 -0.00160 0.00077 0.00067
Zn16 -0.00102 0.00081 0.00130
Zn17 0.00043 0.00031 0.00677
Zn18 0.00245 -0.00265 0.00107
Ba1 0.00004 -0.00002 0.00038
Ba2 0.00093 -0.00044 0.00100
Ba3 0.00127 0.00805 -0.06899
Ba4 -0.00082 0.00008 -0.00056
Ba5 -0.00080 -0.00082 -0.00202
Ba6 -0.00005 0.00035 0.00081
Au1 0.00211 0.00064 -0.00114
Au2 -0.00139 0.00090 0.00039
Au3 0.00142 -0.00197 0.00013
Au4 0.00069 0.00008 -0.00086
Au5 0.00113 0.00177 0.00036
Au6 -0.00058 0.00041 0.00209
Au7 -0.00125 0.00180 0.00013
Au8 -0.00007 0.00359 -0.00257
Au9 0.00025 -0.00281 -0.00204
Au10 0.00044 0.00049 -0.00166
Au11 -0.00199 -0.00046 0.00110
Au12 0.00757 -0.00524 0.01496
Au13 -0.00071 -0.00014 0.00198
Au14 0.00127 -0.00158 -0.00015
Au15 -0.00032 0.00226 0.00159
Au16 -0.00022 -0.00811 0.00477
Au17 0.00011 -0.00191 0.00083
Au18 0.00083 -0.00018 -0.00230
Au19 -0.00134 -0.00119 0.00071
Au20 -0.00143 0.00405 0.00451
Au21 -0.00409 0.00617 0.00114
Au22 0.00269 -0.00142 -0.00049
Au23 -0.00102 0.00739 0.01196
Au24 0.00087 -0.00018 -0.00133
Au25 -0.00291 0.00146 0.00324
Au26 -0.00161 -0.00473 -0.00052
Au27 -0.00128 -0.00149 0.00156
Au28 0.00131 -0.00451 0.00471
Au29 0.00075 -0.00219 -0.00320
Au30 0.00166 0.00046 0.00182

Ba3 moved by -0.00011 0.00000 -0.01500
Zn1 -0.00133 0.00014 0.00067
Zn2 0.00121 -0.00129 0.00037
Zn3 0.00066 0.00350 0.00025
Zn4 -0.00240 -0.00092 -0.00070
Zn5 -0.00047 -0.00052 -0.00005
Zn6 0.00075 -0.00066 0.00072
Zn7 0.00097 0.00005 -0.00130
Zn8 0.00233 0.00075 0.00071
Zn9 -0.00145 -0.00570 0.00123
Zn10 0.00162 -0.00225 0.00061
Zn11 -0.00121 0.00070 -0.00156
Zn12 0.00506 0.00528 -0.01223
Zn13 0.00377 0.00076 -0.00818
Zn14 -0.00099 -0.00408 -0.00047
Zn15 -0.00131 0.00063 0.00078
Zn16 -0.00073 0.00191 -0.00074
Zn17 -0.00497 0.00384 -0.00754
Zn18 0.00221 -0.00162 -0.00006
Ba1 -0.00004 0.00002 -0.00039
Ba2 0.00091 -0.00044 0.00117
Ba3 0.00024 -0.00699 0.07257
Ba4 -0.00103 0.00082 -0.00160
Ba5 -0.00059 -0.00059 -0.00146
Ba6 0.00005 -0.00033 -0.00082
Au1 0.00196 0.00073 -0.00093
Au2 -0.00181 0.00079 0.00008
Au3 0.00152 -0.00196 -0.00033
Au4 0.00060 0.00007 -0.00094
Au5 0.00114 0.00182 0.00010
Au6 -0.00077 0.00053 0.00219
Au7 -0.00131 0.00139 0.00026
Au8 -0.00007 0.00344 -0.00271
Au9 0.00029 -0.00267 -0.00183
Au10 0.00041 0.00041 -0.00190
Au11 -0.00207 -0.00092 0.00099
Au12 -0.00467 0.00379 -0.01604
Au13 -0.00014 -0.00075 0.00158
Au14 0.00129 -0.00162 -0.00023
Au15 -0.00024 0.00322 0.00226
Au16 0.00037 0.00122 0.00047
Au17 -0.00142 0.00179 0.00098
Au18 0.00053 -0.00075 -0.00201
Au19 -0.00092 -0.00246 -0.00124
Au20 -0.00151 -0.00029 -0.00449
Au21 -0.00073 -0.00368 -0.00018
Au22 0.00210 -0.00105 -0.00049
Au23 -0.00168 -0.00718 -0.01262
Au24 0.00172 0.00333 -0.00174
Au25 0.00109 0.00154 0.00050
Au26 -0.00170 -0.00524 0.00060
Au27 -0.00131 -0.00168 0.00151
Au28 0.00201 0.01426 -0.00474
Au29 0.00099 -0.00077 -0.00045
Au30 0.00107 -0.00032 -0.00063

Ba6 moved by 0.01500 -0.00006 0.00001
Zn1 -0.00119 0.00032 0.00093
Zn2 0.00109 -0.00129 0.00033
Zn3 0.00072 0.00329 0.00010
Zn4 -0.00231 -0.00080 -0.00061
Zn5 -0.00068 -0.00050 -0.00010
Zn6 0.00085 -0.00084 0.00073
Zn7 0.00050 0.00059 0.00009
Zn8 0.00232 0.00075 0.00061
Zn9 -0.00054 -0.00360 -0.00034
Zn10 0.00128 -0.00004 -0.00056
Zn11 -0.00079 0.00070 -0.00062
Zn12 -0.00099 0.00129 -0.00025
Zn13 0.00233 0.00347 -0.00166
Zn14 0.00290 0.00105 0.00541
Zn15 -0.00005 0.00250 0.00692
Zn16 0.00062 0.00615 -0.00112
Zn17 -0.00155 -0.00240 0.00043
Zn18 0.00307 -0.00667 0.00142
Ba1 -0.00001 0.00003 -0.00002
Ba2 0.00098 -0.00047 0.00121
Ba3 0.00082 0.00043 0.00168
Ba4 -0.00086 0.00042 -0.00096
Ba5 -0.00056 -0.00100 -0.00179
Ba6 -0.02049 0.00091 -0.00102
Au1 0.00202 0.00077 -0.00111
Au2 -0.00167 0.00092 0.00033
Au3 0.00161 -0.00199 -0.00010
Au4 0.00029 0.00003 -0.00114
Au5 0.00105 0.00179 0.00015
Au6 -0.00072 0.00041 0.00215
Au7 -0.00120 0.00165 0.00024
Au8 -0.00029 0.00353 -0.00287
Au9 0.00020 -0.00280 -0.00186
Au10 0.00051 0.00048 -0.00178
Au11 -0.00205 -0.00059 0.00096
Au12 0.00153 -0.00076 -0.00014
Au13 -0.00035 -0.00042 0.00178
Au14 0.00136 -0.00155 -0.00015
Au15 -0.00035 0.00268 0.00202
Au16 -0.00016 -0.00351 0.00241
Au17 -0.00100 -0.00011 0.00067
Au18 0.00063 -0.00053 -0.00214
Au19 -0.00122 -0.00180 -0.00031
Au20 -0.00133 0.00194 0.00011
Au21 -0.00075 -0.00025 -0.00529
Au22 0.00407 -0.00268 -0.00623
Au23 0.00278 -0.00229 -0.00133
Au24 0.00078 0.00130 -0.00134
Au25 -0.00225 0.00222 0.00256
Au26 0.00130 -0.00408 0.00066
Au27 -0.00180 -0.00187 0.00172
Au28 0.00460 0.00598 0.00043
Au29 -0.00052 -0.00080 -0.00112
Au30 0.00549 -0.00196 -0.00006

Ba6 moved by 0.00061 0.01499 0.00000
Zn1 -0.00154 0.00046 0.00102
Zn2 0.00110 -0.00135 0.00025
Zn3 0.00093 0.00364 0.00040
Zn4 -0.00235 -0.00072 -0.00064
Zn5 -0.00058 -0.00055 -0.00005
Zn6 0.00082 -0.00075 0.00075
Zn7 0.00059 0.00053 0.00014
Zn8 0.00228 0.00082 0.00058
Zn9 -0.00032 -0.00324 -0.00004
Zn10 0.00093 0.00011 -0.00046
Zn11 -0.00082 0.00079 -0.00060
Zn12 -0.00098 0.00123 -0.00034
Zn13 0.00514 0.00833 -0.00339
Zn14 0.00310 -0.00144 0.00348
Zn15 0.00020 -0.00006 0.00494
Zn16 0.00321 0.01080 -0.00274
Zn17 -0.00601 0.01239 -0.00355
Zn18 -0.00119 0.00788 -0.00245
Ba1 0.00001 -0.00001 0.00025
Ba2 0.00088 -0.00043 0.00097
Ba3 0.00055 0.00134 0.00207
Ba4 -0.00096 0.00046 -0.00120
Ba5 -0.00084 -0.00007 -0.00140
Ba6 -0.00020 -0.07251 -0.01641
Au1 0.00215 0.00077 -0.00114
Au2 -0.00170 0.00072 0.00014
Au3 0.00150 -0.00219 -0.00030
Au4 0.00082 -0.00051 -0.00048
Au5 0.00116 0.00167 0.00038
Au6 -0.00070 0.00045 0.00208
Au7 -0.00122 0.00167 0.00016
Au8 -0.00007 0.00358 -0.00298
Au9 0.00024 -0.00277 -0.00203
Au10 0.00040 0.00043 -0.00184
Au11 -0.00192 -0.00059 0.00094
Au12 0.00151 -0.00097 -0.00033
Au13 -0.00045 -0.00047 0.00171
Au14 0.00133 -0.00153 -0.00022
Au15 -0.00031 0.00271 0.00185
Au16 0.00006 -0.00345 0.00229
Au17 -0.00047 -0.00065 0.00133
Au18 0.00065 -0.00049 -0.00220
Au19 -0.00111 -0.00190 -0.00008
Au20 -0.00144 0.00174 -0.00009
Au21 -0.00323 0.00062 0.00373
Au22 0.00155 -0.00185 0.00275
Au23 -0.00277 -0.00025 -0.00111
Au24 0.00145 0.00335 -0.00534
Au25 -0.00047 0.01723 0.01207
Au26 -0.00215 -0.00492 0.00021
Au27 -0.00113 0.00014 -0.00216
Au28 0.00115 0.00506 0.00009
Au29 0.00130 0.01480 0.00888
Au30 -0.00007 -0.00003 0.00011

Ba6 moved by 0.00011 0.00000 0.01500
Zn1 -0.00162 0.00011 0.00165
Zn2 0.00101 -0.00122 0.00036
Zn3 0.00100 0.00314 0.00138
Zn4 -0.00226 -0.00077 -0.00068
Zn5 -0.00061 -0.00061 -0.00006
Zn6 0.00081 -0.00073 0.00059
Zn7 0.00056 0.00048 0.00013
Zn8 0.00237 0.00078 0.00054
Zn9 -0.00025 -0.00374 0.00090
Zn10 0.00085 -0.00024 0.00014
Zn11 -0.00083 0.00082 -0.00076
Zn12 -0.00107 0.00136 -0.00023
Zn13 -0.00052 -0.00385 -0.00125
Zn14 0.00642 0.00270 0.00969
Zn15 0.00371 0.00426 0.01143
Zn16 -0.00228 -0.00112 -0.00075
Zn17 -0.00106 -0.00056 -0.00150
Zn18 0.00361 -0.00482 -0.00055
Ba1 -0.00004 0.00001 0.00009
Ba2 0.00093 -0.00042 0.00127
Ba3 0.00046 0.00094 0.00256
Ba4 -0.00091 0.00047 -0.00091
Ba5 -0.00094 -0.00047 -0.00093
Ba6 -0.00120 -0.01637 -0.06567
Au1 0.00195 0.00078 -0.00099
Au2 -0.00179 0.00076 0.00022
Au3 0.00158 -0.00220 -0.00009
Au4 0.00098 -0.00043 -0.00074
Au5 0.00113 0.00153 -0.00013
Au6 -0.00075 0.00037 0.00215
Au7 -0.00124 0.00160 0.00024
Au8 -0.00011 0.00404 -0.00327
Au9 0.00022 -0.00273 -0.00177
Au10 0.00043 0.00034 -0.00195
Au11 -0.00212 -0.00058 0.00108
Au12 0.00141 -0.00092 -0.00024
Au13 -0.00042 -0.00056 0.00160
Au14 0.00131 -0.00159 -0.00014
Au15 -0.00032 0.00274 0.00211
Au16 0.00003 -0.00300 0.00200
Au17 -0.00031 -0.00058 0.00106
Au18 0.00060 -0.00056 -0.00214
Au19 -0.00113 -0.00205 -0.00058
Au20 -0.00136 0.00174 0.00012
Au21 -0.00621 0.00406 0.01171
Au22 -0.00163 0.00177 0.01119
Au23 -0.00241 0.00134 -0.00066
Au24 0.00117 -0.00198 0.00397
Au25 -0.00028 0.01092 0.00639
Au26 -0.00127 -0.00466 0.00051
Au27 -0.00143 -0.00536 0.00727
Au28 0.00201 0.00536 0.00034
Au29 0.00148 0.00818 0.00278
Au30 0.00030 0.00151 0.00052

Au1 moved by 0.01500 -0.00006 0.00001
Zn1 -0.00118 0.00019 0.00076
Zn2 0.00119 -0.00156 -0.00002
Zn3 0.00064 0.00332 0.00026
Zn4 0.04565 -0.00721 -0.00650
Zn5 0.00007 -0.00092 0.00014
Zn6 0.00051 -0.00025 0.00071
Zn7 0.00056 0.00077 0.00038
Zn8 -0.00285 0.00379 -0.00161
Zn9 -0.00068 -0.00359 -0.00033
Zn10 0.00132 -0.00025 -0.00072
Zn11 -0.00077 0.00082 -0.00076
Zn12 -0.00115 0.00142 -0.00051
Zn13 0.00099 -0.00131 -0.00024
Zn14 0.00145 -0.00072 -0.00063
Zn15 -0.00150 0.00074 0.00067
Zn16 -0.00090 0.00129 0.00020
Zn17 -0.00247 0.00219 -0.00047
Zn18 0.00237 -0.00220 0.00050
Ba1 0.00148 -0.00336 -0.00085
Ba2 0.00297 -0.00153 -0.00390
Ba3 0.00070 0.00061 0.00181
Ba4 -0.00089 0.00049 -0.00115
Ba5 -0.00082 -0.00064 -0.00170
Ba6 -0.00002 0.00012 -0.00008
Au1 -0.08630 -0.02406 -0.01666
Au2 -0.00164 0.00065 0.00019
Au3 0.00146 -0.00213 0.00022
Au4 0.00068 0.00002 -0.00107
Au5 0.00141 0.00172 0.00025
Au6 0.00947 0.01727 0.01196
Au7 -0.00121 0.00038 -0.00167
Au8 -0.00022 0.00336 -0.00216
Au9 0.00733 0.01723 -0.01344
Au10 0.00742 -0.01209 0.01318
Au11 0.00335 -0.00082 0.00040
Au12 0.00149 -0.00069 -0.00004
Au13 -0.00022 -0.00067 0.00111
Au14 0.01231 0.01073 0.02192
Au15 -0.00053 0.00271 0.00228
Au16 0.00001 -0.00348 0.00252
Au17 -0.00063 -0.00005 0.00091
Au18 0.00159 -0.00288 -0.00640
Au19 -0.00107 -0.00175 -0.00041
Au20 -0.00136 0.00240 0.00095
Au21 -0.00246 0.00114 0.00052
Au22 0.00244 -0.00116 -0.00044
Au23 -0.00138 0.00002 -0.00064
Au24 0.00138 0.00148 -0.00149
Au25 -0.00086 0.00139 0.00190
Au26 -0.00161 -0.00496 0.00006
Au27 -0.00132 -0.00150 0.00148
Au28 0.00163 0.00497 -0.00013
Au29 0.00080 -0.00151 -0.00181
Au30 0.00135 0.00004 0.00054

Au1 moved by -0.01500 0.00006 -0.00001
Zn1 -0.00129 0.00016 0.00073
Zn2 0.00089 -0.00101 0.00057
Zn3 0.00062 0.00356 0.00017
Zn4 -0.05096 0.00596 0.00514
Zn5 -0.00125 -0.00016 -0.00034
Zn6 0.00113 -0.00129 0.00061
Zn7 0.00062 0.00033 -0.00016
Zn8 0.00754 -0.00209 0.00268
Zn9 -0.00057 -0.00328 -0.00011
Zn10 0.00115 -0.00011 -0.00077
Zn11 -0.00086 0.00073 -0.00058
Zn12 -0.00094 0.00115 -0.00008
Zn13 0.00076 -0.00142 -0.00029
Zn14 0.00146 -0.00069 -0.00082
Zn15 -0.00141 0.00067 0.00078
Zn16 -0.00085 0.00144 0.00034
Zn17 -0.00219 0.00206 -0.00051
Zn18 0.00229 -0.00205 0.00048
Ba1 -0.00148 0.00345 0.00088
Ba2 -0.00113 0.00062 0.00594
Ba3 0.00069 0.00081 0.00167
Ba4 -0.00096 0.00039 -0.00102
Ba5 -0.00057 -0.00078 -0.00178
Ba6 0.00002 -0.00012 0.00008
Au1 0.09104 0.02420 0.01529
Au2 -0.00157 0.00103 0.00028
Au3 0.00148 -0.00180 -0.00042
Au4 0.00062 0.00012 -0.00074
Au5 0.00084 0.00187 0.00020
Au6 -0.01112 -0.01714 -0.00815
Au7 -0.00141 0.00280 0.00206
Au8 0.00009 0.00368 -0.00313
Au9 -0.00670 -0.02207 0.00927
Au10 -0.00664 0.01338 -0.01728
Au11 -0.00743 -0.00065 0.00178
Au12 0.00172 -0.00099 -0.00043
Au13 -0.00064 -0.00024 0.00244
Au14 -0.00950 -0.01337 -0.02148
Au15 -0.00001 0.00277 0.00160
Au16 0.00013 -0.00355 0.00277
Au17 -0.00067 -0.00010 0.00090
Au18 -0.00016 0.00195 0.00221
Au19 -0.00120 -0.00184 -0.00004
Au20 -0.00158 0.00153 -0.00076
Au21 -0.00233 0.00132 0.00046
Au22 0.00236 -0.00130 -0.00055
Au23 -0.00135 -0.00015 -0.00053
Au24 0.00121 0.00170 -0.00158
Au25 -0.00088 0.00157 0.00175
Au26 -0.00170 -0.00501 0.00004
Au27 -0.00127 -0.00168 0.00159
Au28 0.00168 0.00500 0.00004
Au29 0.00095 -0.00144 -0.00183
Au30 0.00137 0.00009 0.00063

Au1 moved by 0.00061 0.01499 0.00000
Zn1 -0.00115 0.00031 0.00085
Zn2 0.00111 -0.00139 0.00092
Zn3 0.00046 0.00347 0.00025
Zn4 0.00495 -0.00757 0.00211
Zn5 -0.00027 0.00231 -0.00035
Zn6 0.00052 -0.00175 -0.00081
Zn7 0.00044 0.00014 0.00035
Zn8 0.00336 0.02636 -0.02804
Zn9 -0.00058 -0.00333 -0.00013
Zn10 0.00119 -0.00004 -0.00085
Zn11 -0.00075 0.00105 -0.00051
Zn12 -0.00118 0.00131 -0.00044
Zn13 0.00069 -0.00141 -0.00026
Zn14 0.00145 -0.00073 -0.00064
Zn15 -0.00143 0.00071 0.00073
Zn16 -0.00080 0.00140 0.00019
Zn17 -0.00221 0.00209 -0.00050
Zn18 0.00231 -0.00208 0.00050
Ba1 -0.00409 0.01023 0.00337
Ba2 -0.00081 -0.00095 0.00449
Ba3 0.00055 0.00062 0.00170
Ba4 -0.00069 0.00096 -0.00144
Ba5 -0.00061 -0.00073 -0.00151
Ba6 0.00009 0.00009 0.00009
Au1 -0.02601 -0.08700 0.01756
Au2 -0.00141 0.00097 -0.00032
Au3 0.00133 -0.00189 0.00035
Au4 0.00070 -0.00016 -0.00087
Au5 0.00090 0.00200 0.00004
Au6 0.01278 0.01698 0.01622
Au7 -0.00532 0.00646 0.00434
Au8 -0.00017 0.00358 -0.00271
Au9 0.01789 0.02097 -0.01633
Au10 -0.01131 0.00809 -0.01681
Au11 -0.00189 -0.00141 -0.00328
Au12 0.00174 -0.00126 0.00013
Au13 -0.00069 -0.00043 0.00261
Au14 0.01208 0.00513 0.01623
Au15 -0.00048 0.00234 0.00270
Au16 0.00009 -0.00352 0.00273
Au17 -0.00074 -0.00010 0.00099
Au18 0.00018 -0.00213 -0.00325
Au19 -0.00093 -0.00180 0.00003
Au20 -0.00130 0.00187 -0.00003
Au21 -0.00245 0.00137 0.00047
Au22 0.00242 -0.00117 -0.00070
Au23 -0.00125 -0.00009 -0.00058
Au24 0.00143 0.00156 -0.00162
Au25 -0.00091 0.00151 0.00181
Au26 -0.00165 -0.00509 -0.00006
Au27 -0.00127 -0.00145 0.00154
Au28 0.00154 0.00498 -0.00002
Au29 0.00077 -0.00154 -0.00184
Au30 0.00137 0.00014 0.00063

Au1 moved by -0.00061 -0.01499 0.00000
Zn1 -0.00132 0.00004 0.00064
Zn2 0.00096 -0.00119 -0.00035
Zn3 0.00079 0.00341 0.00018
Zn4 -0.00943 0.00602 -0.00327
Zn5 -0.00089 -0.00340 0.00012
Zn6 0.00110 0.00020 0.00211
Zn7 0.00074 0.00094 -0.00016
Zn8 0.00116 -0.02615 0.03099
Zn9 -0.00068 -0.00354 -0.00030
Zn10 0.00128 -0.00032 -0.00064
Zn11 -0.00089 0.00051 -0.00083
Zn12 -0.00091 0.00127 -0.00015
Zn13 0.00106 -0.00132 -0.00027
Zn14 0.00146 -0.00068 -0.00080
Zn15 -0.00148 0.00070 0.00072
Zn16 -0.00095 0.00133 0.00034
Zn17 -0.00245 0.00217 -0.00048
Zn18 0.00235 -0.00218 0.00048
Ba1 0.00390 -0.00988 -0.00324
Ba2 0.00267 0.00007 -0.00234
Ba3 0.00085 0.00080 0.00178
Ba4 -0.00115 -0.00007 -0.00074
Ba5 -0.00078 -0.00069 -0.00197
Ba6 -0.00009 -0.00009 -0.00010
Au1 0.03010 0.08937 -0.01965
Au2 -0.00180 0.00072 0.00079
Au3 0.00160 -0.00204 -0.00054
Au4 0.00060 0.00030 -0.00093
Au5 0.00136 0.00159 0.00041
Au6 -0.01528 -0.01718 -0.01273
Au7 0.00293 -0.00361 -0.00406
Au8 0.00004 0.00344 -0.00257
Au9 -0.01624 -0.02510 0.01159
Au10 0.01175 -0.00710 0.01276
Au11 -0.00215 0.00008 0.00540
Au12 0.00147 -0.00043 -0.00059
Au13 -0.00016 -0.00049 0.00095
Au14 -0.00920 -0.00832 -0.01613
Au15 -0.00006 0.00314 0.00121
Au16 0.00004 -0.00351 0.00255
Au17 -0.00056 -0.00004 0.00081
Au18 0.00124 0.00116 -0.00112
Au19 -0.00134 -0.00177 -0.00048
Au20 -0.00164 0.00206 0.00025
Au21 -0.00235 0.00109 0.00051
Au22 0.00238 -0.00129 -0.00028
Au23 -0.00148 -0.00004 -0.00060
Au24 0.00116 0.00161 -0.00146
Au25 -0.00083 0.00144 0.00183
Au26 -0.00166 -0.00488 0.00015
Au27 -0.00132 -0.00173 0.00154
Au28 0.00177 0.00499 -0.00007
Au29 0.00097 -0.00142 -0.00180
Au30 0.00135 -0.00001 0.00054

Au1 moved by 0.00011 0.00000 0.01500
Zn1 -0.00121 0.00025 0.00073
Zn2 0.00117 -0.00200 -0.00055
Zn3 0.00082 0.00336 0.00008
Zn4 0.00392 0.00179 -0.00585
Zn5 -0.00024 -0.00057 -0.00010
Zn6 0.00049 0.00096 0.00003
Zn7 0.00060 -0.00056 0.00018
Zn8 -0.00039 -0.02873 0.02242
Zn9 -0.00051 -0.00306 -0.00024
Zn10 0.00119 0.00002 -0.00080
Zn11 -0.00040 0.00109 0.00079
Zn12 -0.00104 0.00154 -0.00023
Zn13 0.00072 -0.00132 -0.00021
Zn14 0.00145 -0.00065 -0.00077
Zn15 -0.00154 0.00082 0.00081
Zn16 -0.00077 0.00137 0.00024
Zn17 -0.00224 0.00206 -0.00036
Zn18 0.00227 -0.00210 0.00046
Ba1 -0.00082 0.00221 0.00004
Ba2 -0.00525 0.00353 0.01440
Ba3 0.00064 0.00068 0.00164
Ba4 -0.00055 0.00079 -0.00053
Ba5 -0.00072 -0.00064 -0.00168
Ba6 -0.00008 -0.00010 0.00004
Au1 -0.01458 0.01964 -0.08412
Au2 -0.00179 0.00023 0.00155
Au3 0.00158 -0.00141 0.00055
Au4 0.00063 -0.00016 -0.00080
Au5 0.00116 0.00171 0.00051
Au6 0.00635 0.00972 0.00640
Au7 -0.00157 0.00040 -0.00092
Au8 -0.00028 0.00339 -0.00264
Au9 -0.00914 -0.01647 0.00069
Au10 0.01260 -0.01167 0.01502
Au11 -0.00271 -0.00501 0.00073
Au12 0.00167 -0.00099 -0.00088
Au13 -0.00029 0.00047 0.00096
Au14 0.01822 0.01626 0.01998
Au15 -0.00070 0.00294 0.00231
Au16 -0.00005 -0.00393 0.00297
Au17 -0.00055 0.00001 0.00072
Au18 -0.00555 0.00469 0.00720
Au19 -0.00087 -0.00183 0.00027
Au20 -0.00151 0.00114 -0.00114
Au21 -0.00247 0.00130 0.00086
Au22 0.00250 -0.00122 -0.00057
Au23 -0.00140 -0.00009 -0.00052
Au24 0.00119 0.00158 -0.00155
Au25 -0.00080 0.00154 0.00171
Au26 -0.00157 -0.00499 0.00005
Au27 -0.00130 -0.00161 0.00160
Au28 0.00158 0.00504 -0.00013
Au29 0.00086 -0.00146 -0.00189
Au30 0.00128 0.00002 0.00052

Au1 moved by -0.00011 0.00000 -0.01500
Zn1 -0.00126 0.00010 0.00076
Zn2 0.00090 -0.00057 0.00111
Zn3 0.00043 0.00352 0.00035
Zn4 -0.00859 -0.00340 0.00460
Zn5 -0.00093 -0.00053 -0.00009
Zn6 0.00116 -0.00250 0.00131
Zn7 0.00058 0.00166 0.00005
Zn8 0.00493 0.02874 -0.02023
Zn9 -0.00074 -0.00382 -0.00021
Zn10 0.00128 -0.00036 -0.00069
Zn11 -0.00123 0.00047 -0.00212
Zn12 -0.00105 0.00103 -0.00035
Zn13 0.00103 -0.00141 -0.00032
Zn14 0.00146 -0.00075 -0.00067
Zn15 -0.00137 0.00059 0.00063
Zn16 -0.00098 0.00135 0.00029
Zn17 -0.00242 0.00219 -0.00062
Zn18 0.00239 -0.00216 0.00052
Ba1 0.00080 -0.00217 -0.00004
Ba2 0.00736 -0.00461 -0.01275
Ba3 0.00075 0.00073 0.00185
Ba4 -0.00129 0.00010 -0.00162
Ba5 -0.00067 -0.00078 -0.00180
Ba6 0.00008 0.00010 -0.00004
Au1 0.01845 -0.01852 0.08044
Au2 -0.00141 0.00147 -0.00111
Au3 0.00136 -0.00252 -0.00076
Au4 0.00067 0.00029 -0.00100
Au5 0.00110 0.00188 -0.00006
Au6 -0.00789 -0.00901 -0.00207
Au7 -0.00103 0.00283 0.00132
Au8 0.00014 0.00364 -0.00265
Au9 0.00989 0.01127 -0.00450
Au10 -0.01250 0.01335 -0.01935
Au11 -0.00138 0.00362 0.00131
Au12 0.00154 -0.00069 0.00044
Au13 -0.00057 -0.00139 0.00261
Au14 -0.01448 -0.01846 -0.01916
Au15 0.00017 0.00252 0.00158
Au16 0.00018 -0.00310 0.00230
Au17 -0.00074 -0.00015 0.00109
Au18 0.00658 -0.00549 -0.01083
Au19 -0.00140 -0.00175 -0.00072
Au20 -0.00144 0.00278 0.00131
Au21 -0.00232 0.00116 0.00012
Au22 0.00230 -0.00123 -0.00041
Au23 -0.00133 -0.00004 -0.00066
Au24 0.00140 0.00160 -0.00153
Au25 -0.00095 0.00141 0.00193
Au26 -0.00174 -0.00498 0.00004
Au27 -0.00129 -0.00157 0.00147
Au28 0.00173 0.00493 0.00004
Au29 0.00089 -0.00149 -0.00175
Au30 0.00145 0.00012 0.00065

Au2 moved by 0.01500 -0.00006 0.00001
Zn1 -0.00133 0.00030 0.00082
Zn2 0.05242 -0.00787 0.00640
Zn3 0.00103 0.00294 -0.00021
Zn4 -0.00254 -0.00098 -0.00060
Zn5 -0.00526 -0.00013 0.00122
Zn6 0.00389 -0.00190 0.00215
Zn7 0.00054 0.00042 0.00006
Zn8 0.00225 0.00080 0.00080
Zn9 -0.00053 -0.00342 -0.00023
Zn10 0.00114 -0.00011 -0.00075
Zn11 -0.00074 0.00076 -0.00073
Zn12 -0.00112 0.00130 -0.00042
Zn13 0.00095 -0.00120 -0.00033
Zn14 0.00142 -0.00075 -0.00062
Zn15 -0.00136 0.00045 0.00099
Zn16 -0.00105 0.00120 0.00016
Zn17 -0.00238 0.00223 -0.00069
Zn18 0.00250 -0.00210 0.00046
Ba1 -0.00003 0.00005 0.00030
Ba2 0.00220 -0.00468 0.00298
Ba3 0.00071 0.00079 0.00195
Ba4 -0.00090 0.00040 -0.00134
Ba5 0.00155 -0.00215 0.00430
Ba6 -0.00007 -0.00009 -0.00019
Au1 0.00200 0.00088 -0.00122
Au2 -0.10645 -0.02407 0.02757
Au3 0.00214 -0.00263 0.00111
Au4 0.00989 -0.01624 -0.01994
Au5 0.01515 0.02548 -0.00931
Au6 -0.00051 0.00071 0.00214
Au7 -0.00082 0.00137 0.00022
Au8 0.00877 0.02638 0.00872
Au9 0.00139 -0.00353 -0.00016
Au10 0.01725 0.01082 -0.03122
Au11 -0.00215 -0.00054 0.00111
Au12 0.00157 -0.00092 -0.00016
Au13 -0.00043 -0.00041 0.00185
Au14 0.00126 -0.00156 -0.00063
Au15 -0.00029 0.00280 0.00201
Au16 0.00006 -0.00347 0.00247
Au17 -0.00065 -0.00012 0.00098
Au18 0.00070 -0.00045 -0.00199
Au19 -0.00111 -0.00175 -0.00012
Au20 -0.00142 0.00180 0.00003
Au21 -0.00238 0.00126 0.00053
Au22 0.00237 -0.00121 -0.00033
Au23 -0.00142 -0.00010 -0.00066
Au24 0.00140 0.00163 -0.00141
Au25 -0.00089 0.00133 0.00179
Au26 -0.00131 -0.00516 -0.00002
Au27 -0.00119 -0.00202 0.00139
Au28 0.00159 0.00483 -0.00009
Au29 0.00084 -0.00134 -0.00185
Au30 0.00134 -0.00006 0.00073

Au2 moved by -0.01500 0.00006 -0.00001
Zn1 -0.00116 0.00003 0.00065
Zn2 -0.04937 0.00507 -0.00589
Zn3 0.00024 0.00394 0.00064
Zn4 -0.00210 -0.00058 -0.00059
Zn5 0.00408 -0.00112 -0.00156
Zn6 -0.00225 0.00041 -0.00074
Zn7 0.00063 0.00066 0.00013
Zn8 0.00238 0.00074 0.00041
Zn9 -0.00073 -0.00345 -0.00021
Zn10 0.00134 -0.00024 -0.00074
Zn11 -0.00089 0.00078 -0.00062
Zn12 -0.00097 0.00127 -0.00017
Zn13 0.00080 -0.00154 -0.00020
Zn14 0.00149 -0.00066 -0.00082
Zn15 -0.00154 0.00096 0.00042
Zn16 -0.00070 0.00152 0.00037
Zn17 -0.00229 0.00202 -0.00029
Zn18 0.00217 -0.00216 0.00052
Ba1 0.00004 -0.00004 -0.00029
Ba2 -0.00037 0.00368 -0.00075
Ba3 0.00068 0.00062 0.00153
Ba4 -0.00094 0.00050 -0.00084
Ba5 -0.00295 0.00076 -0.00795
Ba6 0.00007 0.00009 0.00019
Au1 0.00206 0.00048 -0.00085
Au2 0.10237 0.02683 -0.02671
Au3 0.00086 -0.00127 -0.00131
Au4 -0.00849 0.01587 0.01750
Au5 -0.01256 -0.02083 0.00941
Au6 -0.00085 0.00023 0.00216
Au7 -0.00174 0.00184 0.00017
Au8 -0.00905 -0.02013 -0.01434
Au9 -0.00090 -0.00194 -0.00368
Au10 -0.01674 -0.01035 0.02889
Au11 -0.00192 -0.00083 0.00097
Au12 0.00164 -0.00076 -0.00031
Au13 -0.00042 -0.00050 0.00171
Au14 0.00130 -0.00163 0.00023
Au15 -0.00026 0.00268 0.00187
Au16 0.00008 -0.00357 0.00281
Au17 -0.00065 -0.00003 0.00083
Au18 0.00065 -0.00049 -0.00229
Au19 -0.00117 -0.00184 -0.00034
Au20 -0.00152 0.00213 0.00017
Au21 -0.00242 0.00120 0.00045
Au22 0.00243 -0.00125 -0.00066
Au23 -0.00131 -0.00002 -0.00051
Au24 0.00120 0.00154 -0.00167
Au25 -0.00085 0.00163 0.00186
Au26 -0.00199 -0.00480 0.00010
Au27 -0.00140 -0.00117 0.00169
Au28 0.00171 0.00514 0.00000
Au29 0.00090 -0.00162 -0.00180
Au30 0.00138 0.00019 0.00044

Au2 moved by 0.00061 0.01499 0.00000
Zn1 -0.00166 -0.00077 0.00257
Zn2 0.00857 -0.00793 -0.00285
Zn3 0.00112 0.00598 0.00027
Zn4 -0.00225 -0.00126 -0.00091
Zn5 -0.00147 0.02398 0.02958
Zn6 0.00150 -0.00047 0.00320
Zn7 0.00053 0.00048 -0.00001
Zn8 0.00220 0.00098 0.00064
Zn9 -0.00074 -0.00345 -0.00016
Zn10 0.00130 -0.00017 -0.00070
Zn11 -0.00078 0.00090 -0.00066
Zn12 -0.00104 0.00125 -0.00031
Zn13 0.00097 -0.00142 -0.00039
Zn14 0.00151 -0.00058 -0.00068
Zn15 -0.00161 0.00064 -0.00010
Zn16 -0.00092 0.00144 0.00029
Zn17 -0.00243 0.00204 -0.00040
Zn18 0.00227 -0.00223 0.00044
Ba1 0.00049 0.00020 -0.00009
Ba2 -0.00346 0.01071 -0.00369
Ba3 0.00077 0.00072 0.00180
Ba4 -0.00098 0.00050 -0.00108
Ba5 -0.00297 -0.00119 -0.00600
Ba6 0.00008 -0.00013 -0.00009
Au1 0.00184 0.00081 -0.00165
Au2 -0.03195 -0.09792 -0.02317
Au3 -0.00349 0.00291 -0.00291
Au4 -0.01381 0.01169 0.01780
Au5 0.02351 0.02664 -0.01412
Au6 -0.00053 0.00017 0.00134
Au7 -0.00208 0.00197 -0.00074
Au8 0.01953 0.03090 0.01078
Au9 0.00022 -0.00381 0.00001
Au10 0.00817 0.00076 -0.01398
Au11 -0.00189 -0.00110 0.00090
Au12 0.00152 -0.00083 -0.00012
Au13 -0.00040 -0.00044 0.00177
Au14 0.00121 -0.00164 -0.00035
Au15 -0.00026 0.00282 0.00182
Au16 0.00011 -0.00353 0.00256
Au17 -0.00058 -0.00005 0.00090
Au18 0.00089 -0.00053 -0.00219
Au19 -0.00114 -0.00185 -0.00022
Au20 -0.00150 0.00199 0.00021
Au21 -0.00238 0.00128 0.00043
Au22 0.00262 -0.00081 0.00029
Au23 -0.00132 -0.00004 -0.00078
Au24 0.00132 0.00159 -0.00147
Au25 -0.00098 0.00141 0.00195
Au26 -0.00198 -0.00480 0.00048
Au27 -0.00152 -0.00132 0.00091
Au28 0.00158 0.00493 0.00006
Au29 0.00095 -0.00147 -0.00177
Au30 0.00133 0.00005 0.00063

Au2 moved by -0.00061 -0.01499 0.00000
Zn1 -0.00080 0.00110 -0.00112
Zn2 -0.00662 0.00534 0.00350
Zn3 0.00014 0.00091 0.00013
Zn4 -0.00239 -0.00028 -0.00030
Zn5 0.00030 -0.02392 -0.02817
Zn6 0.00014 -0.00113 -0.00182
Zn7 0.00065 0.00061 0.00020
Zn8 0.00244 0.00056 0.00058
Zn9 -0.00052 -0.00343 -0.00028
Zn10 0.00117 -0.00019 -0.00079
Zn11 -0.00086 0.00065 -0.00069
Zn12 -0.00105 0.00133 -0.00028
Zn13 0.00078 -0.00131 -0.00014
Zn14 0.00141 -0.00083 -0.00076
Zn15 -0.00128 0.00077 0.00153
Zn16 -0.00084 0.00128 0.00023
Zn17 -0.00223 0.00222 -0.00058
Zn18 0.00240 -0.00201 0.00055
Ba1 -0.00049 -0.00020 0.00009
Ba2 0.00550 -0.01199 0.00607
Ba3 0.00062 0.00070 0.00168
Ba4 -0.00086 0.00039 -0.00109
Ba5 0.00156 -0.00024 0.00249
Ba6 -0.00008 0.00013 0.00009
Au1 0.00222 0.00053 -0.00040
Au2 0.02812 0.09874 0.02419
Au3 0.00631 -0.00664 0.00262
Au4 0.01568 -0.01178 -0.02029
Au5 -0.01973 -0.02144 0.01387
Au6 -0.00086 0.00078 0.00295
Au7 -0.00049 0.00124 0.00114
Au8 -0.02100 -0.02545 -0.01697
Au9 0.00031 -0.00167 -0.00394
Au10 -0.00733 0.00032 0.01046
Au11 -0.00218 -0.00026 0.00119
Au12 0.00169 -0.00085 -0.00035
Au13 -0.00045 -0.00047 0.00178
Au14 0.00134 -0.00156 -0.00003
Au15 -0.00028 0.00266 0.00206
Au16 0.00002 -0.00350 0.00273
Au17 -0.00072 -0.00009 0.00090
Au18 0.00046 -0.00041 -0.00210
Au19 -0.00113 -0.00173 -0.00023
Au20 -0.00144 0.00194 0.00000
Au21 -0.00242 0.00118 0.00056
Au22 0.00217 -0.00165 -0.00127
Au23 -0.00141 -0.00009 -0.00039
Au24 0.00127 0.00159 -0.00160
Au25 -0.00076 0.00155 0.00170
Au26 -0.00132 -0.00518 -0.00038
Au27 -0.00108 -0.00185 0.00215
Au28 0.00173 0.00504 -0.00015
Au29 0.00079 -0.00147 -0.00188
Au30 0.00139 0.00008 0.00055

Au2 moved by 0.00011 0.00000 0.01500
Zn1 -0.00081 -0.00165 0.00038
Zn2 -0.00541 -0.00464 -0.00455
Zn3 0.00011 0.00344 0.00049
Zn4 -0.00255 0.00051 -0.00105
Zn5 0.00150 0.02728 0.02165
Zn6 0.00017 0.00192 0.00121
Zn7 0.00039 0.00042 0.00010
Zn8 0.00227 0.00037 0.00043
Zn9 -0.00066 -0.00345 -0.00012
Zn10 0.00130 -0.00016 -0.00048
Zn11 -0.00071 0.00078 -0.00065
Zn12 -0.00098 0.00125 -0.00032
Zn13 0.00090 -0.00150 -0.00029
Zn14 0.00141 -0.00072 -0.00074
Zn15 -0.00167 0.00131 0.00005
Zn16 -0.00095 0.00156 0.00010
Zn17 -0.00240 0.00213 -0.00054
Zn18 0.00217 -0.00227 0.00028
Ba1 -0.00039 0.00024 0.00005
Ba2 0.00255 -0.00440 0.00221
Ba3 0.00084 0.00079 0.00189
Ba4 -0.00091 0.00041 -0.00118
Ba5 0.00671 -0.00538 0.01346
Ba6 0.00009 -0.00010 -0.00001
Au1 0.00198 0.00011 0.00031
Au2 0.02529 -0.02386 -0.09417
Au3 0.00182 -0.00080 -0.00081
Au4 -0.01464 0.01571 0.01931
Au5 -0.00321 -0.00421 -0.00002
Au6 0.00015 -0.00069 0.00245
Au7 -0.00173 0.00125 -0.00009
Au8 0.01014 0.01819 0.00048
Au9 0.00606 -0.00541 0.00319
Au10 -0.02644 -0.01554 0.02894
Au11 -0.00184 -0.00033 0.00039
Au12 0.00168 -0.00073 0.00012
Au13 -0.00046 -0.00043 0.00194
Au14 0.00113 -0.00132 -0.00020
Au15 -0.00015 0.00303 0.00201
Au16 0.00000 -0.00368 0.00253
Au17 -0.00062 -0.00008 0.00091
Au18 0.00044 -0.00057 -0.00169
Au19 -0.00112 -0.00181 -0.00029
Au20 -0.00128 0.00209 0.00000
Au21 -0.00237 0.00116 0.00051
Au22 0.00261 -0.00045 0.00112
Au23 -0.00138 -0.00015 -0.00052
Au24 0.00137 0.00164 -0.00160
Au25 -0.00089 0.00153 0.00179
Au26 -0.00189 -0.00485 0.00023
Au27 -0.00143 -0.00197 0.00196
Au28 0.00157 0.00507 -0.00011
Au29 0.00098 -0.00127 -0.00158
Au30 0.00128 0.00027 0.00051

Au2 moved by -0.00011 0.00000 -0.01500
Zn1 -0.00167 0.00199 0.00109
Zn2 0.00748 0.00211 0.00508
Zn3 0.00115 0.00345 -0.00005
Zn4 -0.00211 -0.00206 -0.00012
Zn5 -0.00262 -0.02686 -0.02087
Zn6 0.00146 -0.00344 0.00009
Zn7 0.00077 0.00067 0.00008
Zn8 0.00236 0.00118 0.00078
Zn9 -0.00060 -0.00343 -0.00032
Zn10 0.00118 -0.00020 -0.00101
Zn11 -0.00092 0.00076 -0.00069
Zn12 -0.00111 0.00132 -0.00027
Zn13 0.00085 -0.00122 -0.00025
Zn14 0.00150 -0.00069 -0.00071
Zn15 -0.00122 0.00009 0.00136
Zn16 -0.00079 0.00117 0.00044
Zn17 -0.00226 0.00212 -0.00044
Zn18 0.00250 -0.00199 0.00071
Ba1 0.00040 -0.00024 -0.00004
Ba2 -0.00067 0.00345 -0.00004
Ba3 0.00056 0.00063 0.00158
Ba4 -0.00093 0.00048 -0.00100
Ba5 -0.00842 0.00419 -0.01752
Ba6 -0.00009 0.00010 0.00001
Au1 0.00208 0.00122 -0.00235
Au2 -0.02735 0.02606 0.09283
Au3 0.00116 -0.00315 0.00061
Au4 0.01680 -0.01650 -0.02191
Au5 0.00545 0.00773 0.00061
Au6 -0.00151 0.00163 0.00186
Au7 -0.00080 0.00198 0.00049
Au8 -0.01049 -0.01145 -0.00570
Au9 -0.00537 -0.00014 -0.00682
Au10 0.02560 0.01560 -0.03066
Au11 -0.00223 -0.00104 0.00171
Au12 0.00153 -0.00095 -0.00060
Au13 -0.00039 -0.00047 0.00161
Au14 0.00142 -0.00186 -0.00020
Au15 -0.00039 0.00245 0.00187
Au16 0.00013 -0.00335 0.00275
Au17 -0.00068 -0.00007 0.00090
Au18 0.00092 -0.00037 -0.00259
Au19 -0.00115 -0.00177 -0.00016
Au20 -0.00166 0.00185 0.00021
Au21 -0.00242 0.00130 0.00048
Au22 0.00217 -0.00202 -0.00214
Au23 -0.00135 0.00002 -0.00065
Au24 0.00122 0.00153 -0.00147
Au25 -0.00085 0.00142 0.00185
Au26 -0.00141 -0.00512 -0.00014
Au27 -0.00116 -0.00120 0.00111
Au28 0.00174 0.00490 0.00003
Au29 0.00077 -0.00169 -0.00208
Au30 0.00145 -0.00013 0.00067

Au3 moved by 0.01500 -0.00006 0.00001
Zn1 0.00508 -0.00676 0.01409
Zn2 0.00133 0.00198 -0.00083
Zn3 0.01078 0.01184 -0.01881
Zn4 -0.00229 -0.00089 -0.00063
Zn5 0.00911 -0.01044 0.01899
Zn6 0.00807 0.00631 -0.01268
Zn7 0.00050 0.00051 -0.00001
Zn8 0.00241 0.00057 0.00065
Zn9 -0.00066 -0.00344 -0.00026
Zn10 0.00121 -0.00028 -0.00073
Zn11 -0.00075 0.00088 -0.00059
Zn12 -0.00108 0.00125 -0.00034
Zn13 0.00082 -0.00137 -0.00029
Zn14 0.00141 -0.00063 -0.00077
Zn15 -0.00138 0.00083 0.00035
Zn16 -0.00075 0.00116 0.00031
Zn17 -0.00240 0.00204 -0.00043
Zn18 0.00247 -0.00188 0.00053
Ba1 -0.00004 0.00011 -0.00015
Ba2 0.00938 -0.00071 0.00116
Ba3 0.00071 0.00070 0.00169
Ba4 -0.00094 0.00044 -0.00106
Ba5 -0.00118 -0.00069 -0.00172
Ba6 0.00014 0.00003 0.00012
Au1 0.00203 0.00055 -0.00093
Au2 -0.00101 -0.00415 0.00056
Au3 -0.09205 -0.00309 -0.00353
Au4 0.00136 -0.00016 -0.00057
Au5 0.05567 0.00666 0.00370
Au6 -0.00197 0.00020 0.00191
Au7 -0.00101 0.00131 0.00078
Au8 -0.00273 0.00400 -0.00272
Au9 -0.00129 -0.00258 -0.00185
Au10 0.00081 0.00035 -0.00166
Au11 -0.00193 -0.00052 0.00101
Au12 0.00165 -0.00088 -0.00005
Au13 -0.00044 -0.00043 0.00178
Au14 0.00134 -0.00150 -0.00018
Au15 -0.00023 0.00267 0.00201
Au16 -0.00001 -0.00354 0.00273
Au17 -0.00057 -0.00007 0.00085
Au18 0.00066 -0.00053 -0.00212
Au19 -0.00114 -0.00177 -0.00021
Au20 -0.00147 0.00195 0.00006
Au21 -0.00236 0.00127 0.00054
Au22 0.00241 -0.00168 -0.00023
Au23 -0.00163 -0.00020 -0.00058
Au24 0.00119 0.00164 -0.00155
Au25 -0.00083 0.00160 0.00182
Au26 -0.00196 -0.00508 -0.00016
Au27 -0.00101 -0.00136 0.00133
Au28 0.00167 0.00497 -0.00007
Au29 0.00101 -0.00134 -0.00196
Au30 0.00184 0.00017 0.00069

Au3 moved by -0.01500 0.00006 -0.00001
Zn1 -0.00764 0.00743 -0.01319
Zn2 0.00078 -0.00458 0.00140
Zn3 -0.00931 -0.00454 0.01843
Zn4 -0.00235 -0.00066 -0.00059
Zn5 -0.01014 0.00893 -0.01843
Zn6 -0.00662 -0.00822 0.01465
Zn7 0.00067 0.00058 0.00020
Zn8 0.00222 0.00098 0.00058
Zn9 -0.00060 -0.00344 -0.00018
Zn10 0.00126 -0.00008 -0.00076
Zn11 -0.00089 0.00066 -0.00076
Zn12 -0.00101 0.00133 -0.00025
Zn13 0.00093 -0.00135 -0.00024
Zn14 0.00150 -0.00078 -0.00068
Zn15 -0.00153 0.00059 0.00109
Zn16 -0.00101 0.00156 0.00021
Zn17 -0.00226 0.00222 -0.00055
Zn18 0.00220 -0.00238 0.00044
Ba1 0.00004 -0.00011 0.00015
Ba2 -0.00751 0.00014 0.00121
Ba3 0.00069 0.00072 0.00179
Ba4 -0.00090 0.00045 -0.00111
Ba5 -0.00021 -0.00078 -0.00179
Ba6 -0.00014 -0.00002 -0.00011
Au1 0.00204 0.00081 -0.00115
Au2 -0.00225 0.00575 -0.00008
Au3 0.09588 0.00061 0.00418
Au4 -0.00008 0.00032 -0.00124
Au5 -0.05438 -0.00451 -0.00418
Au6 0.00063 0.00070 0.00234
Au7 -0.00154 0.00188 -0.00038
Au8 0.00260 0.00293 -0.00256
Au9 0.00184 -0.00290 -0.00202
Au10 0.00004 0.00056 -0.00191
Au11 -0.00214 -0.00084 0.00108
Au12 0.00156 -0.00081 -0.00042
Au13 -0.00041 -0.00047 0.00177
Au14 0.00122 -0.00170 -0.00021
Au15 -0.00032 0.00282 0.00187
Au16 0.00015 -0.00349 0.00255
Au17 -0.00073 -0.00007 0.00096
Au18 0.00070 -0.00041 -0.00217
Au19 -0.00113 -0.00182 -0.00023
Au20 -0.00147 0.00198 0.00015
Au21 -0.00244 0.00118 0.00045
Au22 0.00239 -0.00077 -0.00076
Au23 -0.00110 0.00006 -0.00060
Au24 0.00140 0.00154 -0.00153
Au25 -0.00091 0.00135 0.00182
Au26 -0.00135 -0.00489 0.00025
Au27 -0.00157 -0.00180 0.00172
Au28 0.00164 0.00500 -0.00001
Au29 0.00074 -0.00160 -0.00169
Au30 0.00089 -0.00004 0.00049

Au3 moved by 0.00061 0.01499 0.00000
Zn1 -0.00973 0.00195 -0.00841
Zn2 0.00131 0.00092 -0.00017
Zn3 0.01166 0.00649 -0.01254
Zn4 -0.00230 -0.00067 -0.00050
Zn5 -0.01167 0.00676 -0.01824
Zn6 0.00853 0.00518 -0.01274
Zn7 0.00062 0.00060 0.00021
Zn8 0.00203 0.00069 0.00013
Zn9 -0.00072 -0.00344 -0.00011
Zn10 0.00132 -0.00015 -0.00071
Zn11 -0.00084 0.00093 -0.00059
Zn12 -0.00092 0.00126 -0.00033
Zn13 0.00089 -0.00138 -0.00025
Zn14 0.00150 -0.00070 -0.00070
Zn15 -0.00121 0.00098 0.00073
Zn16 -0.00097 0.00142 0.00034
Zn17 -0.00236 0.00211 -0.00049
Zn18 0.00236 -0.00197 0.00061
Ba1 -0.00015 -0.00023 -0.00012
Ba2 0.00121 0.00368 0.00455
Ba3 0.00075 0.00078 0.00173
Ba4 -0.00086 0.00044 -0.00135
Ba5 -0.00072 0.00134 0.00035
Ba6 -0.00002 -0.00023 -0.00022
Au1 0.00187 0.00075 -0.00048
Au2 -0.00220 0.00534 0.00141
Au3 -0.00441 -0.04706 0.04134
Au4 0.00049 0.00124 -0.00250
Au5 0.00803 -0.00044 0.00558
Au6 -0.00051 -0.00001 -0.00214
Au7 -0.00115 0.00155 0.00097
Au8 -0.00018 0.01638 -0.00021
Au9 0.00012 -0.00355 -0.00048
Au10 0.00086 0.00307 -0.00186
Au11 -0.00159 -0.00079 0.00021
Au12 0.00144 -0.00081 -0.00011
Au13 -0.00045 -0.00051 0.00182
Au14 0.00135 -0.00135 -0.00027
Au15 -0.00028 0.00294 0.00206
Au16 0.00006 -0.00351 0.00275
Au17 -0.00071 0.00006 0.00088
Au18 0.00057 -0.00044 -0.00187
Au19 -0.00112 -0.00183 -0.00022
Au20 -0.00149 0.00160 -0.00007
Au21 -0.00247 0.00127 0.00057
Au22 0.00221 -0.00098 -0.00030
Au23 -0.00138 0.00004 -0.00058
Au24 0.00129 0.00160 -0.00152
Au25 -0.00091 0.00146 0.00186
Au26 -0.00164 -0.00475 0.00063
Au27 -0.00152 -0.00166 0.00261
Au28 0.00165 0.00502 -0.00006
Au29 0.00088 -0.00136 -0.00192
Au30 0.00145 -0.00004 0.00073

Au3 moved by -0.00061 -0.01499 0.00000
Zn1 0.00712 -0.00166 0.00974
Zn2 0.00078 -0.00352 0.00075
Zn3 -0.01020 0.00032 0.01269
Zn4 -0.00234 -0.00087 -0.00072
Zn5 0.01084 -0.00786 0.01858
Zn6 -0.00720 -0.00679 0.01454
Zn7 0.00055 0.00048 -0.00002
Zn8 0.00260 0.00085 0.00108
Zn9 -0.00054 -0.00343 -0.00033
Zn10 0.00115 -0.00020 -0.00078
Zn11 -0.00079 0.00061 -0.00076
Zn12 -0.00116 0.00131 -0.00025
Zn13 0.00086 -0.00135 -0.00028
Zn14 0.00142 -0.00071 -0.00075
Zn15 -0.00170 0.00045 0.00070
Zn16 -0.00079 0.00130 0.00019
Zn17 -0.00231 0.00214 -0.00049
Zn18 0.00231 -0.00229 0.00037
Ba1 0.00016 0.00024 0.00012
Ba2 0.00067 -0.00445 -0.00225
Ba3 0.00064 0.00064 0.00175
Ba4 -0.00098 0.00044 -0.00082
Ba5 -0.00065 -0.00282 -0.00399
Ba6 0.00002 0.00022 0.00023
Au1 0.00220 0.00061 -0.00159
Au2 -0.00092 -0.00387 -0.00097
Au3 0.00726 0.04221 -0.04148
Au4 0.00081 -0.00104 0.00068
Au5 -0.00593 0.00423 -0.00528
Au6 -0.00084 0.00093 0.00638
Au7 -0.00141 0.00165 -0.00061
Au8 0.00008 -0.00821 -0.00538
Au9 0.00043 -0.00197 -0.00338
Au10 -0.00003 -0.00223 -0.00165
Au11 -0.00247 -0.00058 0.00186
Au12 0.00177 -0.00087 -0.00037
Au13 -0.00040 -0.00040 0.00173
Au14 0.00121 -0.00184 -0.00011
Au15 -0.00027 0.00255 0.00182
Au16 0.00008 -0.00352 0.00253
Au17 -0.00059 -0.00020 0.00093
Au18 0.00078 -0.00050 -0.00242
Au19 -0.00115 -0.00175 -0.00023
Au20 -0.00145 0.00234 0.00028
Au21 -0.00233 0.00118 0.00042
Au22 0.00259 -0.00147 -0.00071
Au23 -0.00134 -0.00017 -0.00060
Au24 0.00130 0.00158 -0.00155
Au25 -0.00084 0.00149 0.00180
Au26 -0.00167 -0.00522 -0.00053
Au27 -0.00108 -0.00152 0.00044
Au28 0.00166 0.00494 -0.00002
Au29 0.00086 -0.00158 -0.00173
Au30 0.00127 0.00017 0.00045

Au3 moved by 0.00011 0.00000 0.01500
Zn1 0.01130 -0.00751 0.01989
Zn2 0.00026 -0.00208 -0.00006
Zn3 -0.01676 -0.00618 0.02511
Zn4 -0.00231 -0.00057 -0.00008
Zn5 0.02071 -0.01653 0.02259
Zn6 -0.01416 -0.01134 0.01304
Zn7 0.00057 0.00052 0.00010
Zn8 0.00161 0.00095 0.00024
Zn9 -0.00061 -0.00343 -0.00013
Zn10 0.00125 -0.00011 -0.00065
Zn11 -0.00080 0.00075 -0.00069
Zn12 -0.00101 0.00138 -0.00042
Zn13 0.00083 -0.00117 -0.00040
Zn14 0.00150 -0.00063 -0.00066
Zn15 -0.00151 0.00097 0.00060
Zn16 -0.00082 0.00157 0.00034
Zn17 -0.00231 0.00218 -0.00064
Zn18 0.00223 -0.00193 0.00058
Ba1 -0.00012 -0.00066 0.00105
Ba2 0.00114 0.00146 0.00145
Ba3 0.00070 0.00072 0.00197
Ba4 -0.00091 0.00033 -0.00130
Ba5 -0.00067 0.00194 0.00267
Ba6 0.00000 -0.00019 0.00001
Au1 0.00235 0.00111 -0.00038
Au2 -0.00041 -0.00200 -0.00048
Au3 -0.00322 0.03973 -0.08283
Au4 0.00048 0.00046 -0.00047
Au5 0.00448 0.00759 -0.00688
Au6 -0.00125 0.00651 0.00592
Au7 -0.00063 0.00039 0.00125
Au8 -0.00049 -0.00768 -0.00252
Au9 0.00017 -0.00094 -0.00264
Au10 0.00061 0.00010 -0.00216
Au11 -0.00117 -0.00085 -0.00021
Au12 0.00153 -0.00073 -0.00034
Au13 -0.00050 -0.00026 0.00186
Au14 0.00136 -0.00143 -0.00033
Au15 -0.00020 0.00277 0.00231
Au16 0.00007 -0.00363 0.00275
Au17 -0.00071 -0.00001 0.00102
Au18 0.00070 -0.00048 -0.00187
Au19 -0.00104 -0.00192 -0.00017
Au20 -0.00151 0.00180 -0.00004
Au21 -0.00254 0.00125 0.00047
Au22 0.00239 -0.00037 -0.00099
Au23 -0.00141 -0.00010 -0.00090
Au24 0.00121 0.00155 -0.00142
Au25 -0.00082 0.00157 0.00211
Au26 -0.00164 -0.00550 0.00170
Au27 -0.00181 -0.00278 0.00201
Au28 0.00168 0.00484 -0.00005
Au29 0.00094 -0.00150 -0.00207
Au30 0.00127 0.00008 0.00075

Au3 moved by -0.00011 0.00000 -0.01500
Zn1 -0.01466 0.00847 -0.01944
Zn2 0.00183 -0.00049 0.00064
Zn3 0.01920 0.01380 -0.02597
Zn4 -0.00231 -0.00097 -0.00113
Zn5 -0.02068 0.01433 -0.02151
Zn6 0.01494 0.00910 -0.01093
Zn7 0.00060 0.00057 0.00009
Zn8 0.00301 0.00060 0.00097
Zn9 -0.00064 -0.00345 -0.00030
Zn10 0.00122 -0.00024 -0.00084
Zn11 -0.00084 0.00080 -0.00066
Zn12 -0.00108 0.00120 -0.00017
Zn13 0.00092 -0.00156 -0.00013
Zn14 0.00142 -0.00078 -0.00078
Zn15 -0.00141 0.00044 0.00083
Zn16 -0.00092 0.00115 0.00019
Zn17 -0.00235 0.00207 -0.00034
Zn18 0.00243 -0.00233 0.00040
Ba1 0.00012 0.00066 -0.00104
Ba2 0.00071 -0.00226 0.00075
Ba3 0.00069 0.00070 0.00151
Ba4 -0.00094 0.00056 -0.00087
Ba5 -0.00073 -0.00353 -0.00633
Ba6 -0.00001 0.00019 -0.00001
Au1 0.00172 0.00025 -0.00169
Au2 -0.00282 0.00370 0.00095
Au3 0.00549 -0.04348 0.08262
Au4 0.00081 -0.00031 -0.00134
Au5 -0.00220 -0.00404 0.00749
Au6 -0.00013 -0.00537 -0.00131
Au7 -0.00191 0.00277 -0.00080
Au8 0.00037 0.01488 -0.00274
Au9 0.00037 -0.00453 -0.00121
Au10 0.00024 0.00078 -0.00140
Au11 -0.00288 -0.00051 0.00226
Au12 0.00167 -0.00095 -0.00014
Au13 -0.00036 -0.00065 0.00170
Au14 0.00120 -0.00177 -0.00006
Au15 -0.00034 0.00272 0.00157
Au16 0.00006 -0.00341 0.00254
Au17 -0.00059 -0.00014 0.00079
Au18 0.00066 -0.00046 -0.00241
Au19 -0.00124 -0.00166 -0.00028
Au20 -0.00142 0.00214 0.00025
Au21 -0.00225 0.00121 0.00051
Au22 0.00242 -0.00209 0.00000
Au23 -0.00131 -0.00005 -0.00028
Au24 0.00138 0.00162 -0.00166
Au25 -0.00092 0.00139 0.00153
Au26 -0.00167 -0.00446 -0.00166
Au27 -0.00077 -0.00038 0.00102
Au28 0.00162 0.00513 -0.00003
Au29 0.00081 -0.00144 -0.00158
Au30 0.00146 0.00005 0.00044

Au4 moved by 0.01500 -0.00006 0.00001
Zn1 0.00053 -0.00891 -0.00168
Zn2 0.00701 0.01015 0.01182
Zn3 0.00176 0.00742 0.00046
Zn4 -0.00220 -0.00083 -0.00048
Zn5 -0.00022 -0.00030 0.00001
Zn6 0.00091 -0.00085 0.00060
Zn7 0.00058 0.00055 0.00000
Zn8 0.00224 0.00069 0.00061
Zn9 -0.00060 -0.00353 -0.00017
Zn10 0.00123 -0.00014 -0.00063
Zn11 -0.00079 0.00078 -0.00065
Zn12 -0.00107 0.00129 -0.00032
Zn13 0.00085 -0.00139 -0.00016
Zn14 0.00141 -0.00068 -0.00071
Zn15 0.00620 -0.00228 -0.01682
Zn16 -0.00058 0.00093 0.00001
Zn17 -0.00225 0.00205 -0.00031
Zn18 0.00232 -0.00177 0.00091
Ba1 0.00002 0.00003 0.00006
Ba2 0.00045 -0.00036 0.00149
Ba3 0.00072 0.00066 0.00178
Ba4 -0.00092 0.00045 -0.00114
Ba5 0.00377 -0.00229 -0.00106
Ba6 -0.00035 0.00019 0.00033
Au1 0.00206 0.00073 -0.00106
Au2 0.00756 -0.01405 -0.01526
Au3 0.00219 -0.00216 -0.00027
Au4 -0.10936 0.01445 -0.01523
Au5 0.00148 0.00194 0.00026
Au6 -0.00093 0.00039 0.00212
Au7 -0.00118 0.00178 0.00030
Au8 0.06145 -0.00476 0.00783
Au9 0.00037 -0.00267 -0.00186
Au10 0.00008 0.00007 -0.00239
Au11 -0.00201 -0.00077 0.00113
Au12 0.00161 -0.00077 -0.00021
Au13 -0.00048 -0.00047 0.00175
Au14 0.00125 -0.00155 -0.00020
Au15 -0.00017 0.00279 0.00192
Au16 0.00009 -0.00351 0.00267
Au17 -0.00055 -0.00014 0.00089
Au18 0.00062 -0.00047 -0.00225
Au19 -0.00121 -0.00182 -0.00023
Au20 -0.00139 0.00190 0.00004
Au21 -0.00248 0.00115 0.00052
Au22 0.01993 0.00551 0.02538
Au23 -0.00150 -0.00010 -0.00052
Au24 0.00113 0.00148 -0.00156
Au25 -0.00067 0.00162 0.00174
Au26 -0.00137 -0.00511 0.00053
Au27 -0.00116 -0.00076 0.00131
Au28 0.00178 0.00503 -0.00009
Au29 0.00062 -0.00182 -0.00183
Au30 0.00122 0.00026 0.00067

Au4 moved by -0.01500 0.00006 -0.00001
Zn1 -0.00300 0.00890 0.00310
Zn2 -0.00482 -0.01225 -0.01069
Zn3 -0.00051 -0.00074 -0.00006
Zn4 -0.00243 -0.00072 -0.00074
Zn5 -0.00096 -0.00078 -0.00019
Zn6 0.00073 -0.00068 0.00077
Zn7 0.00059 0.00054 0.00020
Zn8 0.00239 0.00085 0.00061
Zn9 -0.00066 -0.00335 -0.00027
Zn10 0.00124 -0.00021 -0.00086
Zn11 -0.00084 0.00076 -0.00070
Zn12 -0.00101 0.00129 -0.00027
Zn13 0.00091 -0.00134 -0.00037
Zn14 0.00150 -0.00073 -0.00073
Zn15 -0.00904 0.00353 0.01757
Zn16 -0.00116 0.00180 0.00052
Zn17 -0.00241 0.00221 -0.00067
Zn18 0.00234 -0.00249 0.00007
Ba1 -0.00002 -0.00003 -0.00007
Ba2 0.00138 -0.00057 0.00075
Ba3 0.00067 0.00076 0.00169
Ba4 -0.00092 0.00044 -0.00103
Ba5 -0.00513 0.00108 -0.00253
Ba6 0.00036 -0.00019 -0.00035
Au1 0.00201 0.00063 -0.00102
Au2 -0.01082 0.01628 0.01642
Au3 0.00075 -0.00177 0.00007
Au4 0.10904 -0.01324 0.01278
Au5 0.00080 0.00166 0.00019
Au6 -0.00042 0.00055 0.00217
Au7 -0.00138 0.00142 0.00009
Au8 -0.05980 0.01066 -0.01163
Au9 0.00018 -0.00281 -0.00201
Au10 0.00076 0.00084 -0.00113
Au11 -0.00206 -0.00059 0.00094
Au12 0.00160 -0.00091 -0.00026
Au13 -0.00037 -0.00043 0.00181
Au14 0.00130 -0.00164 -0.00019
Au15 -0.00038 0.00269 0.00196
Au16 0.00005 -0.00352 0.00262
Au17 -0.00074 0.00000 0.00092
Au18 0.00073 -0.00047 -0.00204
Au19 -0.00106 -0.00177 -0.00023
Au20 -0.00155 0.00203 0.00016
Au21 -0.00232 0.00131 0.00047
Au22 -0.01548 -0.00836 -0.02759
Au23 -0.00122 -0.00003 -0.00065
Au24 0.00147 0.00170 -0.00152
Au25 -0.00108 0.00134 0.00192
Au26 -0.00193 -0.00489 -0.00045
Au27 -0.00144 -0.00242 0.00176
Au28 0.00153 0.00494 0.00000
Au29 0.00113 -0.00115 -0.00179
Au30 0.00152 -0.00012 0.00049

Au4 moved by 0.00061 0.01499 0.00000
Zn1 -0.00545 0.01317 0.00170
Zn2 0.01176 0.00829 0.01137
Zn3 0.00130 0.00748 -0.00079
Zn4 -0.00241 -0.00067 -0.00068
Zn5 -0.00058 -0.00006 0.00058
Zn6 0.00071 -0.00084 0.00001
Zn7 0.00048 0.00051 0.00009
Zn8 0.00236 0.00078 0.00038
Zn9 -0.00055 -0.00352 -0.00014
Zn10 0.00120 -0.00031 -0.00068
Zn11 -0.00074 0.00077 -0.00056
Zn12 -0.00100 0.00140 -0.00035
Zn13 0.00084 -0.00139 -0.00020
Zn14 0.00159 -0.00072 -0.00087
Zn15 -0.00702 0.00282 0.01208
Zn16 -0.00102 0.00147 0.00075
Zn17 -0.00223 0.00218 -0.00034
Zn18 0.00238 -0.00176 0.00088
Ba1 0.00007 0.00017 0.00006
Ba2 0.00128 0.00244 -0.00723
Ba3 0.00074 0.00068 0.00174
Ba4 -0.00097 0.00037 -0.00115
Ba5 -0.00243 -0.00017 -0.00357
Ba6 -0.00006 -0.00057 -0.00049
Au1 0.00198 0.00046 -0.00126
Au2 -0.01755 0.01274 0.01616
Au3 0.00126 -0.00084 0.00028
Au4 0.00992 -0.05011 -0.03975
Au5 0.00125 0.00723 0.00090
Au6 -0.00067 0.00031 0.00212
Au7 -0.00133 0.00173 0.00004
Au8 -0.00571 -0.00422 -0.00869
Au9 0.00032 -0.00273 -0.00241
Au10 0.00054 0.00091 -0.00320
Au11 -0.00201 -0.00072 0.00112
Au12 0.00156 -0.00081 -0.00024
Au13 -0.00047 -0.00051 0.00188
Au14 0.00132 -0.00164 -0.00016
Au15 -0.00024 0.00280 0.00199
Au16 0.00011 -0.00361 0.00269
Au17 -0.00071 0.00000 0.00095
Au18 0.00079 -0.00041 -0.00211
Au19 -0.00112 -0.00177 -0.00033
Au20 -0.00147 0.00210 0.00017
Au21 -0.00255 0.00129 0.00054
Au22 0.01412 -0.00065 0.01671
Au23 -0.00133 0.00000 -0.00032
Au24 0.00126 0.00175 -0.00151
Au25 -0.00089 0.00129 0.00202
Au26 -0.00101 -0.00312 -0.00020
Au27 -0.00128 0.00184 0.00204
Au28 0.00163 0.00499 0.00021
Au29 0.00099 -0.00137 -0.00194
Au30 0.00105 0.00061 -0.00029

Au4 moved by -0.00061 -0.01499 0.00000
Zn1 0.00358 -0.01398 -0.00038
Zn2 -0.00920 -0.01058 -0.01021
Zn3 -0.00028 -0.00095 0.00121
Zn4 -0.00222 -0.00088 -0.00054
Zn5 -0.00060 -0.00100 -0.00075
Zn6 0.00094 -0.00068 0.00137
Zn7 0.00068 0.00057 0.00010
Zn8 0.00227 0.00076 0.00083
Zn9 -0.00070 -0.00335 -0.00030
Zn10 0.00127 -0.00005 -0.00081
Zn11 -0.00090 0.00078 -0.00079
Zn12 -0.00109 0.00118 -0.00024
Zn13 0.00090 -0.00134 -0.00032
Zn14 0.00132 -0.00068 -0.00058
Zn15 0.00413 -0.00126 -0.01068
Zn16 -0.00072 0.00126 -0.00023
Zn17 -0.00242 0.00208 -0.00063
Zn18 0.00228 -0.00249 0.00009
Ba1 -0.00007 -0.00017 -0.00006
Ba2 0.00054 -0.00335 0.00963
Ba3 0.00065 0.00073 0.00174
Ba4 -0.00087 0.00052 -0.00102
Ba5 0.00102 -0.00116 0.00004
Ba6 0.00006 0.00057 0.00049
Au1 0.00208 0.00090 -0.00081
Au2 0.01372 -0.01080 -0.01499
Au3 0.00167 -0.00313 -0.00048
Au4 -0.00857 0.05073 0.03692
Au5 0.00104 -0.00368 -0.00044
Au6 -0.00068 0.00063 0.00217
Au7 -0.00122 0.00147 0.00035
Au8 0.00540 0.01144 0.00342
Au9 0.00023 -0.00274 -0.00148
Au10 0.00031 0.00000 -0.00038
Au11 -0.00206 -0.00064 0.00096
Au12 0.00165 -0.00086 -0.00023
Au13 -0.00038 -0.00039 0.00168
Au14 0.00124 -0.00156 -0.00023
Au15 -0.00031 0.00268 0.00189
Au16 0.00002 -0.00342 0.00259
Au17 -0.00058 -0.00014 0.00085
Au18 0.00056 -0.00053 -0.00218
Au19 -0.00115 -0.00181 -0.00013
Au20 -0.00147 0.00184 0.00004
Au21 -0.00225 0.00116 0.00044
Au22 -0.00941 -0.00161 -0.01791
Au23 -0.00139 -0.00014 -0.00085
Au24 0.00134 0.00142 -0.00157
Au25 -0.00085 0.00168 0.00162
Au26 -0.00231 -0.00690 0.00031
Au27 -0.00132 -0.00505 0.00098
Au28 0.00167 0.00499 -0.00030
Au29 0.00075 -0.00161 -0.00165
Au30 0.00167 -0.00046 0.00146

Au4 moved by 0.00011 0.00000 0.01500
Zn1 -0.00424 0.00520 0.00039
Zn2 0.01345 0.01213 0.01760
Zn3 0.00320 0.00612 -0.00029
Zn4 -0.00246 -0.00089 -0.00056
Zn5 -0.00088 -0.00009 -0.00012
Zn6 0.00094 -0.00093 0.00007
Zn7 0.00064 0.00061 0.00017
Zn8 0.00232 0.00072 0.00070
Zn9 -0.00065 -0.00332 -0.00022
Zn10 0.00122 -0.00024 -0.00081
Zn11 -0.00093 0.00077 -0.00069
Zn12 -0.00113 0.00128 -0.00024
Zn13 0.00115 -0.00158 -0.00024
Zn14 0.00145 -0.00058 -0.00068
Zn15 -0.02174 0.00546 0.02631
Zn16 -0.00040 0.00128 0.00044
Zn17 -0.00257 0.00207 -0.00051
Zn18 0.00203 -0.00200 0.00047
Ba1 0.00006 -0.00003 0.00003
Ba2 0.00019 -0.00930 0.01568
Ba3 0.00064 0.00071 0.00178
Ba4 -0.00093 0.00048 -0.00108
Ba5 0.00082 -0.00118 -0.00182
Ba6 -0.00024 0.00044 0.00016
Au1 0.00186 0.00072 -0.00094
Au2 -0.02067 0.02104 0.02129
Au3 0.00180 -0.00360 0.00033
Au4 -0.01392 -0.03762 -0.10954
Au5 0.00150 0.00308 0.00041
Au6 -0.00055 0.00048 0.00183
Au7 -0.00128 0.00133 0.00040
Au8 0.01142 -0.00349 -0.00749
Au9 0.00035 -0.00282 -0.00153
Au10 0.00045 0.00108 -0.00084
Au11 -0.00203 -0.00059 0.00086
Au12 0.00168 -0.00085 -0.00023
Au13 -0.00046 -0.00053 0.00166
Au14 0.00137 -0.00151 -0.00036
Au15 -0.00027 0.00257 0.00183
Au16 0.00013 -0.00346 0.00267
Au17 -0.00066 -0.00002 0.00086
Au18 0.00064 -0.00057 -0.00197
Au19 -0.00113 -0.00175 -0.00026
Au20 -0.00152 0.00194 0.00022
Au21 -0.00233 0.00129 0.00063
Au22 0.03107 0.00878 0.02837
Au23 -0.00134 -0.00035 -0.00096
Au24 0.00125 0.00148 -0.00160
Au25 -0.00082 0.00151 0.00200
Au26 -0.00185 -0.00692 0.00151
Au27 -0.00143 -0.00065 0.00175
Au28 0.00165 0.00482 -0.00005
Au29 0.00088 -0.00400 0.00119
Au30 0.00225 0.00150 0.00141

Au4 moved by -0.00011 0.00000 -0.01500
Zn1 0.00177 -0.00484 0.00121
Zn2 -0.01065 -0.01394 -0.01627
Zn3 -0.00196 0.00074 0.00078
Zn4 -0.00217 -0.00065 -0.00066
Zn5 -0.00030 -0.00097 -0.00006
Zn6 0.00072 -0.00060 0.00129
Zn7 0.00053 0.00048 0.00002
Zn8 0.00231 0.00082 0.00051
Zn9 -0.00061 -0.00356 -0.00022
Zn10 0.00125 -0.00012 -0.00068
Zn11 -0.00071 0.00077 -0.00066
Zn12 -0.00096 0.00129 -0.00035
Zn13 0.00059 -0.00115 -0.00028
Zn14 0.00146 -0.00082 -0.00077
Zn15 0.02020 -0.00469 -0.02688
Zn16 -0.00134 0.00145 0.00010
Zn17 -0.00209 0.00218 -0.00047
Zn18 0.00262 -0.00226 0.00050
Ba1 -0.00006 0.00002 -0.00002
Ba2 0.00160 0.00804 -0.01293
Ba3 0.00075 0.00070 0.00170
Ba4 -0.00091 0.00041 -0.00109
Ba5 -0.00222 -0.00020 -0.00165
Ba6 0.00024 -0.00043 -0.00017
Au1 0.00220 0.00065 -0.00114
Au2 0.01650 -0.01836 -0.01998
Au3 0.00114 -0.00038 -0.00053
Au4 0.01590 0.03778 0.10958
Au5 0.00077 0.00050 0.00004
Au6 -0.00081 0.00046 0.00246
Au7 -0.00128 0.00186 -0.00002
Au8 -0.01151 0.01048 0.00191
Au9 0.00020 -0.00266 -0.00233
Au10 0.00040 -0.00017 -0.00267
Au11 -0.00204 -0.00077 0.00122
Au12 0.00152 -0.00084 -0.00024
Au13 -0.00040 -0.00037 0.00190
Au14 0.00119 -0.00169 -0.00003
Au15 -0.00028 0.00291 0.00205
Au16 0.00000 -0.00357 0.00261
Au17 -0.00063 -0.00013 0.00094
Au18 0.00071 -0.00036 -0.00232
Au19 -0.00114 -0.00184 -0.00019
Au20 -0.00142 0.00199 -0.00001
Au21 -0.00246 0.00118 0.00035
Au22 -0.02803 -0.01205 -0.03125
Au23 -0.00139 0.00022 -0.00021
Au24 0.00134 0.00170 -0.00148
Au25 -0.00091 0.00146 0.00164
Au26 -0.00146 -0.00306 -0.00143
Au27 -0.00117 -0.00253 0.00133
Au28 0.00166 0.00515 -0.00004
Au29 0.00086 0.00112 -0.00484
Au30 0.00047 -0.00134 -0.00030

Au5 moved by 0.01500 -0.00006 0.00001
Zn1 0.00483 0.01084 -0.01111
Zn2 0.00561 -0.01306 0.00270
Zn3 0.00825 -0.00797 0.01147
Zn4 -0.00225 -0.00067 -0.00083
Zn5 0.00064 0.00003 -0.00466
Zn6 0.00273 -0.00310 0.00855
Zn7 0.00058 0.00047 0.00008
Zn8 0.00233 0.00057 0.00045
Zn9 -0.00058 -0.00346 -0.00024
Zn10 0.00123 -0.00012 -0.00074
Zn11 -0.00081 0.00067 -0.00074
Zn12 -0.00108 0.00130 -0.00024
Zn13 0.00096 -0.00131 -0.00027
Zn14 0.00146 -0.00073 -0.00073
Zn15 -0.00135 0.00046 0.00077
Zn16 -0.00090 0.00146 0.00028
Zn17 -0.00238 0.00213 -0.00036
Zn18 0.00241 -0.00195 0.00059
Ba1 -0.00026 -0.00005 -0.00024
Ba2 0.00049 0.00032 0.00166
Ba3 0.00072 0.00075 0.00174
Ba4 -0.00102 0.00042 -0.00116
Ba5 0.00311 -0.00125 -0.00207
Ba6 -0.00008 0.00003 0.00000
Au1 0.00232 0.00044 -0.00102
Au2 0.01210 0.02132 -0.00402
Au3 0.05696 0.00351 0.00327
Au4 0.00099 0.00015 -0.00054
Au5 -0.09428 -0.01056 -0.00396
Au6 -0.00055 0.00057 0.00248
Au7 -0.00067 0.00153 0.00018
Au8 0.00014 0.00326 -0.00288
Au9 0.00037 -0.00278 -0.00204
Au10 0.00042 0.00102 -0.00179
Au11 -0.00197 -0.00048 0.00131
Au12 0.00163 -0.00085 -0.00022
Au13 -0.00049 -0.00045 0.00174
Au14 0.00142 -0.00157 -0.00023
Au15 -0.00021 0.00279 0.00192
Au16 0.00014 -0.00354 0.00258
Au17 -0.00072 -0.00005 0.00091
Au18 0.00060 -0.00048 -0.00215
Au19 -0.00115 -0.00170 -0.00025
Au20 -0.00148 0.00199 0.00020
Au21 -0.00241 0.00114 0.00054
Au22 0.00250 -0.00108 -0.00132
Au23 -0.00132 -0.00004 -0.00056
Au24 0.00128 0.00161 -0.00154
Au25 -0.00082 0.00139 0.00181
Au26 -0.00134 -0.00475 0.00001
Au27 -0.00193 -0.00156 0.00208
Au28 0.00151 0.00489 -0.00003
Au29 0.00113 -0.00168 -0.00186
Au30 0.00118 0.00016 0.00045

Au5 moved by -0.01500 0.00006 -0.00001
Zn1 -0.00721 -0.00997 0.01213
Zn2 -0.00352 0.01004 -0.00198
Zn3 -0.00709 0.01541 -0.01150
Zn4 -0.00239 -0.00088 -0.00039
Zn5 -0.00184 -0.00117 0.00470
Zn6 -0.00105 0.00146 -0.00684
Zn7 0.00059 0.00062 0.00011
Zn8 0.00230 0.00098 0.00077
Zn9 -0.00068 -0.00341 -0.00020
Zn10 0.00124 -0.00024 -0.00075
Zn11 -0.00083 0.00088 -0.00061
Zn12 -0.00101 0.00127 -0.00035
Zn13 0.00079 -0.00142 -0.00026
Zn14 0.00145 -0.00068 -0.00071
Zn15 -0.00157 0.00096 0.00067
Zn16 -0.00085 0.00126 0.00025
Zn17 -0.00228 0.00213 -0.00062
Zn18 0.00226 -0.00231 0.00038
Ba1 0.00026 0.00004 0.00026
Ba2 0.00134 -0.00114 0.00056
Ba3 0.00067 0.00066 0.00174
Ba4 -0.00082 0.00047 -0.00101
Ba5 -0.00448 -0.00031 -0.00159
Ba6 0.00009 -0.00003 0.00000
Au1 0.00175 0.00092 -0.00107
Au2 -0.01559 -0.02061 0.00480
Au3 -0.05308 -0.00604 -0.00255
Au4 0.00032 0.00001 -0.00126
Au5 0.09586 0.01328 0.00349
Au6 -0.00080 0.00036 0.00181
Au7 -0.00188 0.00167 0.00019
Au8 -0.00028 0.00379 -0.00239
Au9 0.00017 -0.00270 -0.00185
Au10 0.00044 -0.00013 -0.00173
Au11 -0.00210 -0.00089 0.00078
Au12 0.00158 -0.00084 -0.00025
Au13 -0.00036 -0.00046 0.00181
Au14 0.00113 -0.00163 -0.00016
Au15 -0.00034 0.00269 0.00196
Au16 0.00000 -0.00350 0.00270
Au17 -0.00058 -0.00009 0.00089
Au18 0.00075 -0.00046 -0.00214
Au19 -0.00113 -0.00188 -0.00020
Au20 -0.00146 0.00195 0.00000
Au21 -0.00239 0.00132 0.00045
Au22 0.00228 -0.00136 0.00034
Au23 -0.00140 -0.00010 -0.00062
Au24 0.00131 0.00157 -0.00154
Au25 -0.00093 0.00157 0.00183
Au26 -0.00196 -0.00520 0.00007
Au27 -0.00065 -0.00161 0.00101
Au28 0.00179 0.00508 -0.00006
Au29 0.00062 -0.00128 -0.00178
Au30 0.00155 -0.00003 0.00071

Au5 moved by 0.00061 0.01499 0.00000
Zn1 0.00998 0.01561 -0.01295
Zn2 -0.01491 0.01788 -0.00291
Zn3 -0.01071 0.01814 -0.01267
Zn4 -0.00225 -0.00088 -0.00094
Zn5 0.00276 -0.00078 -0.00318
Zn6 -0.00220 -0.00061 -0.00259
Zn7 0.00053 0.00045 0.00017
Zn8 0.00237 0.00064 0.00072
Zn9 -0.00063 -0.00346 -0.00026
Zn10 0.00127 -0.00010 -0.00072
Zn11 -0.00073 0.00069 -0.00062
Zn12 -0.00106 0.00132 -0.00026
Zn13 0.00098 -0.00122 -0.00029
Zn14 0.00144 -0.00079 -0.00079
Zn15 -0.00151 0.00040 0.00077
Zn16 -0.00116 0.00139 0.00031
Zn17 -0.00248 0.00220 -0.00041
Zn18 0.00261 -0.00199 0.00062
Ba1 -0.00001 0.00018 -0.00060
Ba2 0.00083 0.01060 0.00920
Ba3 0.00075 0.00086 0.00172
Ba4 -0.00087 0.00025 -0.00086
Ba5 0.00020 -0.00059 -0.00115
Ba6 -0.00001 -0.00011 -0.00026
Au1 0.00197 0.00087 -0.00112
Au2 0.02146 0.02398 -0.00576
Au3 0.00931 -0.00444 0.00582
Au4 0.00084 0.00555 0.00036
Au5 -0.01477 -0.08754 0.02876
Au6 -0.00049 0.00054 0.00321
Au7 -0.00136 0.00190 0.00101
Au8 0.00007 0.00548 -0.00552
Au9 0.00016 -0.00257 -0.00269
Au10 0.00043 0.00159 -0.00014
Au11 -0.00199 -0.00069 0.00101
Au12 0.00165 -0.00090 -0.00025
Au13 -0.00049 -0.00033 0.00191
Au14 0.00126 -0.00151 -0.00032
Au15 -0.00024 0.00279 0.00199
Au16 0.00003 -0.00357 0.00269
Au17 -0.00068 -0.00005 0.00095
Au18 0.00069 -0.00044 -0.00202
Au19 -0.00104 -0.00176 -0.00010
Au20 -0.00144 0.00192 -0.00002
Au21 -0.00249 0.00107 0.00043
Au22 0.00235 -0.00163 0.00031
Au23 -0.00131 -0.00002 -0.00043
Au24 0.00120 0.00172 -0.00152
Au25 -0.00095 0.00133 0.00180
Au26 -0.00153 -0.00488 0.00077
Au27 -0.00160 -0.00179 -0.00186
Au28 0.00164 0.00486 -0.00017
Au29 0.00077 -0.00137 -0.00159
Au30 0.00134 -0.00020 0.00047

Au5 moved by -0.00061 -0.01499 0.00000
Zn1 -0.01179 -0.01455 0.01364
Zn2 0.01802 -0.02208 0.00406
Zn3 0.01130 -0.01066 0.01242
Zn4 -0.00238 -0.00066 -0.00029
Zn5 -0.00395 -0.00026 0.00302
Zn6 0.00384 -0.00087 0.00396
Zn7 0.00064 0.00063 0.00002
Zn8 0.00226 0.00091 0.00050
Zn9 -0.00063 -0.00342 -0.00017
Zn10 0.00120 -0.00026 -0.00077
Zn11 -0.00091 0.00085 -0.00073
Zn12 -0.00103 0.00125 -0.00033
Zn13 0.00077 -0.00151 -0.00024
Zn14 0.00148 -0.00061 -0.00065
Zn15 -0.00140 0.00102 0.00068
Zn16 -0.00059 0.00134 0.00023
Zn17 -0.00219 0.00205 -0.00057
Zn18 0.00206 -0.00226 0.00036
Ba1 0.00001 -0.00018 0.00062
Ba2 0.00099 -0.01107 -0.00668
Ba3 0.00064 0.00056 0.00177
Ba4 -0.00098 0.00063 -0.00131
Ba5 -0.00161 -0.00084 -0.00238
Ba6 0.00001 0.00011 0.00025
Au1 0.00210 0.00049 -0.00095
Au2 -0.02615 -0.02393 0.00689
Au3 -0.00626 0.00029 -0.00595
Au4 0.00048 -0.00536 -0.00225
Au5 0.01745 0.09271 -0.02841
Au6 -0.00086 0.00040 0.00110
Au7 -0.00120 0.00130 -0.00061
Au8 -0.00022 0.00156 0.00022
Au9 0.00039 -0.00291 -0.00117
Au10 0.00042 -0.00072 -0.00341
Au11 -0.00208 -0.00067 0.00107
Au12 0.00156 -0.00078 -0.00022
Au13 -0.00036 -0.00057 0.00165
Au14 0.00129 -0.00169 -0.00007
Au15 -0.00031 0.00269 0.00189
Au16 0.00010 -0.00346 0.00259
Au17 -0.00062 -0.00009 0.00086
Au18 0.00067 -0.00050 -0.00227
Au19 -0.00123 -0.00183 -0.00035
Au20 -0.00150 0.00201 0.00023
Au21 -0.00231 0.00139 0.00055
Au22 0.00242 -0.00081 -0.00130
Au23 -0.00141 -0.00011 -0.00074
Au24 0.00139 0.00145 -0.00156
Au25 -0.00079 0.00162 0.00186
Au26 -0.00179 -0.00509 -0.00067
Au27 -0.00100 -0.00137 0.00489
Au28 0.00167 0.00510 0.00008
Au29 0.00097 -0.00159 -0.00205
Au30 0.00139 0.00034 0.00069

Au5 moved by 0.00011 0.00000 0.01500
Zn1 -0.01096 -0.01083 0.00885
Zn2 0.00587 -0.01186 0.00225
Zn3 0.01201 -0.00856 0.00893
Zn4 -0.00231 -0.00108 -0.00053
Zn5 -0.00237 0.00057 0.00625
Zn6 0.00575 -0.00165 0.01401
Zn7 0.00055 0.00050 0.00011
Zn8 0.00250 0.00092 0.00099
Zn9 -0.00064 -0.00346 -0.00013
Zn10 0.00122 -0.00017 -0.00071
Zn11 -0.00082 0.00076 -0.00065
Zn12 -0.00115 0.00130 -0.00035
Zn13 0.00098 -0.00147 -0.00012
Zn14 0.00138 -0.00077 -0.00069
Zn15 -0.00144 0.00137 0.00044
Zn16 -0.00083 0.00134 0.00028
Zn17 -0.00242 0.00206 -0.00046
Zn18 0.00232 -0.00212 0.00052
Ba1 -0.00004 0.00014 -0.00062
Ba2 0.00097 0.00743 0.00501
Ba3 0.00066 0.00062 0.00187
Ba4 -0.00087 0.00034 -0.00115
Ba5 -0.00115 -0.00027 -0.00080
Ba6 -0.00008 0.00016 -0.00035
Au1 0.00207 0.00049 -0.00075
Au2 -0.01093 -0.01267 -0.00012
Au3 0.00583 0.00336 -0.00738
Au4 0.00069 0.00075 -0.00071
Au5 -0.00331 0.02997 -0.04544
Au6 -0.00044 0.00006 0.00269
Au7 -0.00147 0.00075 0.00198
Au8 0.00047 0.00574 -0.00249
Au9 0.00033 -0.00322 0.00079
Au10 -0.00017 0.00065 -0.00045
Au11 -0.00221 -0.00041 0.00155
Au12 0.00172 -0.00084 -0.00030
Au13 -0.00043 -0.00055 0.00197
Au14 0.00129 -0.00165 -0.00010
Au15 -0.00031 0.00270 0.00195
Au16 0.00007 -0.00347 0.00259
Au17 -0.00065 -0.00017 0.00086
Au18 0.00071 -0.00055 -0.00211
Au19 -0.00116 -0.00167 -0.00015
Au20 -0.00146 0.00197 0.00016
Au21 -0.00227 0.00112 0.00056
Au22 0.00222 0.00019 -0.00061
Au23 -0.00127 -0.00041 -0.00038
Au24 0.00135 0.00170 -0.00162
Au25 -0.00091 0.00142 0.00146
Au26 -0.00184 -0.00571 -0.00002
Au27 -0.00103 0.00110 0.00441
Au28 0.00167 0.00511 -0.00011
Au29 0.00083 -0.00130 -0.00147
Au30 0.00150 0.00028 0.00029

Au5 moved by -0.00011 0.00000 -0.01500
Zn1 0.00898 0.01180 -0.00765
Zn2 -0.00374 0.00914 -0.00173
Zn3 -0.01128 0.01605 -0.00875
Zn4 -0.00232 -0.00047 -0.00069
Zn5 0.00092 -0.00170 -0.00600
Zn6 -0.00352 -0.00006 -0.01163
Zn7 0.00062 0.00059 0.00008
Zn8 0.00213 0.00063 0.00023
Zn9 -0.00062 -0.00342 -0.00031
Zn10 0.00125 -0.00018 -0.00078
Zn11 -0.00082 0.00078 -0.00070
Zn12 -0.00093 0.00128 -0.00024
Zn13 0.00076 -0.00126 -0.00041
Zn14 0.00153 -0.00063 -0.00075
Zn15 -0.00147 0.00004 0.00099
Zn16 -0.00091 0.00140 0.00025
Zn17 -0.00224 0.00220 -0.00052
Zn18 0.00235 -0.00212 0.00046
Ba1 0.00004 -0.00014 0.00063
Ba2 0.00086 -0.00804 -0.00274
Ba3 0.00073 0.00080 0.00161
Ba4 -0.00098 0.00055 -0.00102
Ba5 -0.00021 -0.00120 -0.00276
Ba6 0.00008 -0.00015 0.00035
Au1 0.00201 0.00086 -0.00132
Au2 0.00769 0.01426 0.00044
Au3 -0.00292 -0.00726 0.00701
Au4 0.00062 -0.00059 -0.00108
Au5 0.00529 -0.02735 0.04522
Au6 -0.00090 0.00086 0.00165
Au7 -0.00109 0.00245 -0.00153
Au8 -0.00060 0.00127 -0.00280
Au9 0.00021 -0.00230 -0.00462
Au10 0.00102 0.00025 -0.00307
Au11 -0.00185 -0.00094 0.00054
Au12 0.00149 -0.00084 -0.00017
Au13 -0.00042 -0.00036 0.00158
Au14 0.00127 -0.00155 -0.00028
Au15 -0.00024 0.00278 0.00193
Au16 0.00007 -0.00356 0.00269
Au17 -0.00065 0.00003 0.00094
Au18 0.00065 -0.00038 -0.00218
Au19 -0.00111 -0.00192 -0.00030
Au20 -0.00148 0.00197 0.00005
Au21 -0.00252 0.00134 0.00042
Au22 0.00257 -0.00264 -0.00039
Au23 -0.00146 0.00027 -0.00080
Au24 0.00124 0.00148 -0.00145
Au25 -0.00083 0.00153 0.00218
Au26 -0.00146 -0.00423 0.00005
Au27 -0.00156 -0.00438 -0.00135
Au28 0.00164 0.00486 0.00003
Au29 0.00091 -0.00167 -0.00217
Au30 0.00122 -0.00014 0.00088

Au6 moved by 0.01500 -0.00006 0.00001
Zn1 -0.00124 0.00031 0.00075
Zn2 0.00115 -0.00159 -0.00018
Zn3 0.00065 0.00353 0.00016
Zn4 0.00129 -0.00787 -0.00262
Zn5 0.00643 -0.01445 -0.01060
Zn6 0.00790 0.01130 0.01066
Zn7 0.00078 0.00043 0.00027
Zn8 0.00214 0.00179 0.00280
Zn9 -0.00060 -0.00347 -0.00025
Zn10 0.00125 -0.00029 -0.00066
Zn11 -0.00073 0.00047 -0.00080
Zn12 -0.00109 0.00120 0.00004
Zn13 0.00092 -0.00135 -0.00029
Zn14 0.00143 -0.00069 -0.00076
Zn15 -0.00140 0.00073 0.00090
Zn16 -0.00082 0.00139 0.00030
Zn17 -0.00238 0.00213 -0.00053
Zn18 0.00235 -0.00218 0.00045
Ba1 0.00014 0.00015 -0.00048
Ba2 0.00999 -0.00134 0.00159
Ba3 0.00064 0.00076 0.00184
Ba4 -0.00106 0.00054 -0.00122
Ba5 -0.00067 -0.00083 -0.00159
Ba6 -0.00004 -0.00002 -0.00007
Au1 0.01245 0.01461 0.00617
Au2 -0.00143 0.00099 0.00107
Au3 0.00017 -0.00175 -0.00065
Au4 0.00040 0.00009 -0.00078
Au5 0.00126 0.00197 0.00046
Au6 -0.07579 -0.00232 0.00026
Au7 0.03595 -0.00079 0.00198
Au8 0.00083 0.00345 -0.00264
Au9 0.00064 -0.00289 -0.00199
Au10 0.00056 0.00040 -0.00196
Au11 -0.00113 -0.00121 -0.00495
Au12 0.00163 -0.00063 -0.00047
Au13 0.00017 -0.00039 0.00162
Au14 -0.00003 -0.00123 -0.00053
Au15 -0.00024 0.00287 0.00140
Au16 0.00007 -0.00348 0.00274
Au17 -0.00070 0.00004 0.00087
Au18 0.00085 -0.00036 -0.00212
Au19 -0.00121 -0.00178 -0.00020
Au20 -0.00149 0.00186 0.00012
Au21 -0.00247 0.00119 0.00055
Au22 0.00241 -0.00114 -0.00056
Au23 -0.00132 -0.00017 -0.00058
Au24 0.00119 0.00154 -0.00153
Au25 -0.00085 0.00150 0.00183
Au26 -0.00160 -0.00502 0.00012
Au27 -0.00126 -0.00153 0.00144
Au28 0.00172 0.00502 -0.00007
Au29 0.00072 -0.00156 -0.00188
Au30 0.00150 0.00004 0.00056

Au6 moved by -0.01500 0.00006 -0.00001
Zn1 -0.00124 0.00004 0.00074
Zn2 0.00094 -0.00099 0.00075
Zn3 0.00060 0.00334 0.00028
Zn4 -0.00594 0.00668 0.00156
Zn5 -0.00750 0.01275 0.00998
Zn6 -0.00638 -0.01344 -0.00977
Zn7 0.00040 0.00066 -0.00009
Zn8 0.00248 -0.00023 -0.00149
Zn9 -0.00066 -0.00341 -0.00019
Zn10 0.00123 -0.00006 -0.00083
Zn11 -0.00091 0.00107 -0.00056
Zn12 -0.00100 0.00137 -0.00062
Zn13 0.00083 -0.00138 -0.00025
Zn14 0.00148 -0.00072 -0.00068
Zn15 -0.00151 0.00068 0.00054
Zn16 -0.00093 0.00135 0.00024
Zn17 -0.00229 0.00212 -0.00046
Zn18 0.00231 -0.00207 0.00053
Ba1 -0.00013 -0.00021 0.00052
Ba2 -0.00818 0.00068 0.00026
Ba3 0.00075 0.00065 0.00164
Ba4 -0.00078 0.00036 -0.00094
Ba5 -0.00072 -0.00058 -0.00189
Ba6 0.00004 0.00002 0.00007
Au1 -0.00812 -0.01251 -0.00785
Au2 -0.00177 0.00068 -0.00060
Au3 0.00277 -0.00219 0.00048
Au4 0.00090 0.00006 -0.00104
Au5 0.00100 0.00161 -0.00001
Au6 0.07415 0.00418 0.00343
Au7 -0.03844 0.00296 -0.00070
Au8 -0.00096 0.00359 -0.00264
Au9 -0.00009 -0.00260 -0.00189
Au10 0.00029 0.00048 -0.00158
Au11 -0.00290 -0.00009 0.00722
Au12 0.00158 -0.00105 0.00001
Au13 -0.00101 -0.00052 0.00194
Au14 0.00259 -0.00195 0.00017
Au15 -0.00031 0.00262 0.00248
Au16 0.00006 -0.00355 0.00254
Au17 -0.00059 -0.00019 0.00093
Au18 0.00050 -0.00058 -0.00218
Au19 -0.00106 -0.00181 -0.00026
Au20 -0.00145 0.00207 0.00008
Au21 -0.00232 0.00126 0.00043
Au22 0.00239 -0.00132 -0.00042
Au23 -0.00140 0.00004 -0.00059
Au24 0.00140 0.00163 -0.00154
Au25 -0.00089 0.00146 0.00181
Au26 -0.00171 -0.00495 -0.00003
Au27 -0.00134 -0.00164 0.00164
Au28 0.00159 0.00495 -0.00002
Au29 0.00102 -0.00140 -0.00177
Au30 0.00123 0.00009 0.00062

Au6 moved by 0.00061 0.01499 0.00000
Zn1 -0.00122 0.00005 0.00080
Zn2 0.00086 -0.00154 -0.00026
Zn3 0.00058 0.00338 0.00019
Zn4 -0.01492 0.01291 0.00384
Zn5 -0.01331 0.01657 0.01147
Zn6 0.01387 0.01730 0.01225
Zn7 0.00060 0.00056 0.00008
Zn8 0.00400 0.00060 0.00299
Zn9 -0.00062 -0.00353 -0.00021
Zn10 0.00124 -0.00028 -0.00072
Zn11 -0.00079 0.00062 -0.00075
Zn12 -0.00105 0.00125 -0.00037
Zn13 0.00083 -0.00126 -0.00030
Zn14 0.00144 -0.00067 -0.00069
Zn15 -0.00138 0.00069 0.00072
Zn16 -0.00083 0.00139 0.00041
Zn17 -0.00228 0.00222 -0.00058
Zn18 0.00231 -0.00211 0.00049
Ba1 0.00028 0.00892 -0.00614
Ba2 0.00132 0.00007 -0.00118
Ba3 0.00066 0.00072 0.00169
Ba4 -0.00095 0.00052 -0.00084
Ba5 -0.00076 -0.00058 -0.00146
Ba6 -0.00006 -0.00002 -0.00010
Au1 0.02026 0.01818 0.00889
Au2 -0.00135 0.00053 -0.00090
Au3 0.00116 -0.00242 0.00579
Au4 0.00056 -0.00009 -0.00089
Au5 0.00125 0.00186 -0.00017
Au6 -0.00740 -0.07582 -0.02929
Au7 -0.00022 -0.00138 -0.00529
Au8 -0.00017 0.00370 -0.00292
Au9 0.00067 -0.00036 -0.00022
Au10 0.00014 0.00429 -0.00397
Au11 -0.00441 -0.00227 0.00589
Au12 0.00163 -0.00089 -0.00035
Au13 -0.00031 -0.00046 0.00169
Au14 0.00096 -0.00222 -0.00230
Au15 -0.00008 0.00297 0.00160
Au16 0.00016 -0.00354 0.00262
Au17 -0.00065 -0.00001 0.00079
Au18 0.00080 0.00003 -0.00202
Au19 -0.00115 -0.00176 -0.00031
Au20 -0.00153 0.00199 0.00009
Au21 -0.00234 0.00120 0.00054
Au22 0.00227 -0.00107 -0.00059
Au23 -0.00141 -0.00007 -0.00064
Au24 0.00130 0.00153 -0.00152
Au25 -0.00083 0.00135 0.00172
Au26 -0.00164 -0.00515 0.00003
Au27 -0.00137 -0.00138 0.00162
Au28 0.00164 0.00494 -0.00005
Au29 0.00088 -0.00154 -0.00187
Au30 0.00137 0.00007 0.00068

Au6 moved by -0.00061 -0.01499 0.00000
Zn1 -0.00125 0.00030 0.00069
Zn2 0.00122 -0.00104 0.00084
Zn3 0.00067 0.00350 0.00025
Zn4 0.00958 -0.01340 -0.00443
Zn5 0.01294 -0.01848 -0.01239
Zn6 -0.01309 -0.01982 -0.01175
Zn7 0.00057 0.00053 0.00010
Zn8 0.00064 0.00092 -0.00177
Zn9 -0.00064 -0.00335 -0.00023
Zn10 0.00123 -0.00007 -0.00076
Zn11 -0.00085 0.00092 -0.00060
Zn12 -0.00104 0.00132 -0.00022
Zn13 0.00092 -0.00147 -0.00024
Zn14 0.00147 -0.00073 -0.00076
Zn15 -0.00153 0.00072 0.00072
Zn16 -0.00091 0.00134 0.00012
Zn17 -0.00238 0.00203 -0.00040
Zn18 0.00235 -0.00215 0.00049
Ba1 -0.00028 -0.00927 0.00647
Ba2 0.00053 -0.00096 0.00329
Ba3 0.00073 0.00070 0.00179
Ba4 -0.00089 0.00037 -0.00132
Ba5 -0.00063 -0.00083 -0.00203
Ba6 0.00006 0.00002 0.00010
Au1 -0.01508 -0.01568 -0.01016
Au2 -0.00185 0.00114 0.00136
Au3 0.00178 -0.00151 -0.00604
Au4 0.00075 0.00023 -0.00092
Au5 0.00102 0.00172 0.00062
Au6 0.00572 0.07669 0.03355
Au7 -0.00241 0.00474 0.00574
Au8 0.00004 0.00334 -0.00235
Au9 -0.00011 -0.00513 -0.00367
Au10 0.00069 -0.00345 0.00032
Au11 0.00036 0.00087 -0.00383
Au12 0.00158 -0.00079 -0.00012
Au13 -0.00054 -0.00044 0.00187
Au14 0.00160 -0.00097 0.00192
Au15 -0.00047 0.00251 0.00229
Au16 -0.00003 -0.00349 0.00266
Au17 -0.00065 -0.00014 0.00101
Au18 0.00056 -0.00097 -0.00225
Au19 -0.00112 -0.00182 -0.00014
Au20 -0.00141 0.00194 0.00011
Au21 -0.00246 0.00126 0.00044
Au22 0.00253 -0.00140 -0.00039
Au23 -0.00131 -0.00006 -0.00054
Au24 0.00130 0.00165 -0.00156
Au25 -0.00091 0.00161 0.00193
Au26 -0.00167 -0.00483 0.00006
Au27 -0.00123 -0.00179 0.00145
Au28 0.00167 0.00504 -0.00004
Au29 0.00086 -0.00141 -0.00177
Au30 0.00136 0.00006 0.00049

Au6 moved by 0.00011 0.00000 0.01500
Zn1 -0.00128 0.00072 0.00059
Zn2 0.00109 -0.00169 0.00047
Zn3 0.00070 0.00397 0.00021
Zn4 -0.00782 0.00949 0.00188
Zn5 -0.01221 0.01288 0.00683
Zn6 0.01153 0.01183 0.00786
Zn7 0.00048 0.00050 0.00041
Zn8 0.00304 -0.00064 0.00242
Zn9 -0.00058 -0.00348 -0.00031
Zn10 0.00119 -0.00015 -0.00074
Zn11 -0.00066 0.00076 -0.00065
Zn12 -0.00115 0.00130 0.00005
Zn13 0.00092 -0.00141 -0.00025
Zn14 0.00148 -0.00078 -0.00073
Zn15 -0.00156 0.00081 0.00071
Zn16 -0.00084 0.00147 0.00026
Zn17 -0.00238 0.00210 -0.00054
Zn18 0.00228 -0.00205 0.00041
Ba1 -0.00021 -0.00628 0.00259
Ba2 0.00252 -0.00323 0.00514
Ba3 0.00069 0.00066 0.00169
Ba4 -0.00118 0.00047 -0.00082
Ba5 -0.00059 -0.00055 -0.00189
Ba6 0.00001 -0.00006 0.00001
Au1 0.01235 0.01503 0.00317
Au2 -0.00161 0.00003 0.00053
Au3 0.00123 -0.00620 0.00336
Au4 0.00062 0.00004 -0.00122
Au5 0.00147 0.00281 0.00072
Au6 -0.00283 -0.03064 -0.04087
Au7 -0.00069 -0.00265 -0.00458
Au8 -0.00016 0.00256 -0.00202
Au9 -0.00004 -0.00496 -0.00160
Au10 0.00056 0.00126 -0.00158
Au11 -0.00653 -0.00155 0.01036
Au12 0.00175 -0.00089 0.00022
Au13 -0.00036 0.00019 0.00233
Au14 0.00186 -0.00144 -0.00004
Au15 -0.00056 0.00299 0.00211
Au16 0.00017 -0.00342 0.00253
Au17 -0.00075 -0.00003 0.00108
Au18 0.00071 -0.00034 -0.00052
Au19 -0.00114 -0.00167 -0.00019
Au20 -0.00145 0.00224 0.00038
Au21 -0.00241 0.00115 0.00043
Au22 0.00253 -0.00110 -0.00049
Au23 -0.00137 0.00007 -0.00058
Au24 0.00127 0.00151 -0.00150
Au25 -0.00090 0.00150 0.00191
Au26 -0.00170 -0.00504 0.00001
Au27 -0.00139 -0.00164 0.00178
Au28 0.00169 0.00502 -0.00003
Au29 0.00092 -0.00153 -0.00176
Au30 0.00133 0.00005 0.00045

Au6 moved by -0.00011 0.00000 -0.01500
Zn1 -0.00117 -0.00038 0.00090
Zn2 0.00100 -0.00091 0.00010
Zn3 0.00054 0.00289 0.00022
Zn4 0.00309 -0.01076 -0.00309
Zn5 0.01142 -0.01442 -0.00710
Zn6 -0.01028 -0.01389 -0.00664
Zn7 0.00069 0.00059 -0.00022
Zn8 0.00166 0.00217 -0.00108
Zn9 -0.00067 -0.00339 -0.00013
Zn10 0.00129 -0.00020 -0.00075
Zn11 -0.00098 0.00079 -0.00071
Zn12 -0.00094 0.00127 -0.00063
Zn13 0.00082 -0.00132 -0.00028
Zn14 0.00143 -0.00063 -0.00071
Zn15 -0.00135 0.00060 0.00073
Zn16 -0.00091 0.00126 0.00027
Zn17 -0.00228 0.00215 -0.00045
Zn18 0.00238 -0.00222 0.00057
Ba1 0.00021 0.00604 -0.00247
Ba2 -0.00074 0.00246 -0.00309
Ba3 0.00071 0.00075 0.00179
Ba4 -0.00067 0.00043 -0.00132
Ba5 -0.00080 -0.00088 -0.00160
Ba6 -0.00001 0.00006 0.00000
Au1 -0.00802 -0.01331 -0.00525
Au2 -0.00159 0.00164 -0.00007
Au3 0.00172 0.00231 -0.00386
Au4 0.00068 0.00009 -0.00059
Au5 0.00079 0.00073 -0.00033
Au6 0.00166 0.03211 0.04503
Au7 -0.00182 0.00579 0.00481
Au8 0.00002 0.00450 -0.00326
Au9 0.00058 -0.00054 -0.00227
Au10 0.00028 -0.00041 -0.00198
Au11 0.00210 0.00025 -0.00764
Au12 0.00146 -0.00079 -0.00068
Au13 -0.00049 -0.00109 0.00124
Au14 0.00071 -0.00174 -0.00031
Au15 0.00001 0.00251 0.00179
Au16 -0.00003 -0.00362 0.00275
Au17 -0.00054 -0.00011 0.00073
Au18 0.00065 -0.00056 -0.00373
Au19 -0.00113 -0.00191 -0.00026
Au20 -0.00150 0.00169 -0.00017
Au21 -0.00238 0.00131 0.00055
Au22 0.00226 -0.00136 -0.00049
Au23 -0.00136 -0.00020 -0.00060
Au24 0.00132 0.00166 -0.00158
Au25 -0.00084 0.00146 0.00174
Au26 -0.00161 -0.00493 0.00006
Au27 -0.00120 -0.00152 0.00128
Au28 0.00162 0.00495 -0.00005
Au29 0.00082 -0.00143 -0.00189
Au30 0.00140 0.00008 0.00072

Au7 moved by 0.01500 -0.00006 0.00001
Zn1 -0.00109 0.00030 0.00071
Zn2 0.00127 -0.00096 0.00056
Zn3 0.00081 0.00344 0.00042
Zn4 -0.00191 0.00149 0.00064
Zn5 0.00872 0.00898 0.01729
Zn6 0.00665 -0.00762 -0.01121
Zn7 0.00064 0.00050 -0.00011
Zn8 0.00804 -0.00281 -0.00944
Zn9 -0.00065 -0.00352 -0.00012
Zn10 0.00122 -0.00002 -0.00079
Zn11 -0.00075 0.00115 -0.00066
Zn12 -0.00093 0.00114 -0.00036
Zn13 0.00085 -0.00134 -0.00026
Zn14 0.00143 -0.00073 -0.00069
Zn15 -0.00156 0.00064 0.00080
Zn16 -0.00081 0.00135 0.00023
Zn17 -0.00234 0.00207 -0.00046
Zn18 0.00230 -0.00207 0.00053
Ba1 0.00996 -0.00126 0.00033
Ba2 0.00096 -0.00075 0.00098
Ba3 0.00069 0.00071 0.00177
Ba4 -0.00109 0.00049 -0.00112
Ba5 -0.00056 -0.00084 -0.00175
Ba6 0.00008 0.00005 0.00003
Au1 0.00214 -0.00343 -0.00129
Au2 -0.00115 0.00002 -0.00023
Au3 0.00174 -0.00186 0.00054
Au4 0.00075 0.00001 -0.00090
Au5 0.00174 0.00169 0.00003
Au6 0.03651 0.00060 0.00200
Au7 -0.08046 -0.00344 -0.01332
Au8 -0.00023 0.00373 -0.00273
Au9 -0.00157 -0.00288 -0.00225
Au10 0.00092 0.00007 -0.00195
Au11 0.00898 0.00974 0.01765
Au12 0.00158 -0.00091 -0.00038
Au13 -0.00022 -0.00043 0.00169
Au14 0.00177 -0.00165 -0.00031
Au15 -0.00080 0.00247 0.00237
Au16 0.00006 -0.00362 0.00261
Au17 -0.00067 -0.00003 0.00099
Au18 -0.00063 -0.00073 -0.00155
Au19 -0.00099 -0.00181 -0.00022
Au20 -0.00141 0.00204 0.00018
Au21 -0.00236 0.00120 0.00035
Au22 0.00239 -0.00129 -0.00050
Au23 -0.00136 -0.00008 -0.00051
Au24 0.00124 0.00155 -0.00154
Au25 -0.00083 0.00148 0.00179
Au26 -0.00156 -0.00497 -0.00001
Au27 -0.00139 -0.00158 0.00154
Au28 0.00166 0.00502 -0.00008
Au29 0.00089 -0.00138 -0.00181
Au30 0.00136 0.00009 0.00054

Au7 moved by -0.01500 0.00006 -0.00001
Zn1 -0.00137 0.00005 0.00078
Zn2 0.00083 -0.00162 0.00001
Zn3 0.00045 0.00344 0.00002
Zn4 -0.00274 -0.00300 -0.00186
Zn5 -0.01006 -0.01052 -0.01826
Zn6 -0.00493 0.00576 0.01201
Zn7 0.00053 0.00059 0.00031
Zn8 -0.00351 0.00461 0.01117
Zn9 -0.00060 -0.00336 -0.00032
Zn10 0.00124 -0.00033 -0.00070
Zn11 -0.00089 0.00040 -0.00069
Zn12 -0.00116 0.00143 -0.00023
Zn13 0.00090 -0.00139 -0.00027
Zn14 0.00148 -0.00068 -0.00076
Zn15 -0.00135 0.00077 0.00064
Zn16 -0.00094 0.00138 0.00030
Zn17 -0.00232 0.00219 -0.00052
Zn18 0.00236 -0.00219 0.00045
Ba1 -0.00997 0.00090 -0.00010
Ba2 0.00087 -0.00011 0.00116
Ba3 0.00070 0.00071 0.00171
Ba4 -0.00075 0.00040 -0.00105
Ba5 -0.00083 -0.00058 -0.00173
Ba6 -0.00008 -0.00005 -0.00003
Au1 0.00196 0.00488 -0.00076
Au2 -0.00207 0.00165 0.00069
Au3 0.00121 -0.00209 -0.00076
Au4 0.00055 0.00013 -0.00090
Au5 0.00053 0.00190 0.00042
Au6 -0.03789 0.00139 0.00141
Au7 0.07790 0.00574 0.01441
Au8 0.00009 0.00330 -0.00256
Au9 0.00211 -0.00251 -0.00164
Au10 -0.00007 0.00082 -0.00160
Au11 -0.01282 -0.01065 -0.01477
Au12 0.00163 -0.00077 -0.00009
Au13 -0.00063 -0.00046 0.00187
Au14 0.00079 -0.00155 -0.00008
Au15 0.00025 0.00305 0.00150
Au16 0.00008 -0.00342 0.00267
Au17 -0.00063 -0.00011 0.00082
Au18 0.00199 -0.00020 -0.00271
Au19 -0.00128 -0.00177 -0.00023
Au20 -0.00153 0.00190 0.00002
Au21 -0.00244 0.00126 0.00063
Au22 0.00241 -0.00117 -0.00048
Au23 -0.00137 -0.00005 -0.00067
Au24 0.00135 0.00162 -0.00153
Au25 -0.00091 0.00148 0.00186
Au26 -0.00175 -0.00500 0.00010
Au27 -0.00120 -0.00159 0.00154
Au28 0.00165 0.00495 -0.00001
Au29 0.00085 -0.00157 -0.00183
Au30 0.00137 0.00004 0.00064

Au7 moved by 0.00061 0.01499 0.00000
Zn1 -0.00133 0.00023 0.00067
Zn2 0.00128 -0.00098 0.00031
Zn3 0.00068 0.00350 0.00025
Zn4 -0.00152 0.00061 -0.00077
Zn5 0.01150 0.00507 0.01483
Zn6 -0.00840 0.00259 0.01085
Zn7 0.00052 0.00052 -0.00023
Zn8 -0.00458 0.00378 0.01169
Zn9 -0.00061 -0.00344 -0.00033
Zn10 0.00117 -0.00010 -0.00086
Zn11 -0.00072 0.00095 -0.00087
Zn12 -0.00105 0.00129 0.00010
Zn13 0.00082 -0.00136 -0.00035
Zn14 0.00152 -0.00075 -0.00073
Zn15 -0.00150 0.00070 0.00064
Zn16 -0.00080 0.00135 0.00030
Zn17 -0.00232 0.00212 -0.00045
Zn18 0.00227 -0.00216 0.00050
Ba1 0.00019 0.00495 -0.00366
Ba2 0.00095 0.00373 -0.00403
Ba3 0.00074 0.00078 0.00195
Ba4 -0.00097 -0.00005 -0.00108
Ba5 -0.00068 -0.00075 -0.00172
Ba6 0.00005 0.00007 0.00000
Au1 0.00077 0.00577 -0.00224
Au2 -0.00182 0.00118 -0.00016
Au3 0.00120 -0.00200 -0.00127
Au4 0.00084 0.00019 -0.00117
Au5 0.00109 0.00209 -0.00063
Au6 -0.00101 -0.00261 -0.00210
Au7 -0.00923 -0.04175 -0.03840
Au8 -0.00017 0.00344 -0.00254
Au9 -0.00032 0.00644 -0.00533
Au10 0.00042 0.00116 -0.00063
Au11 0.01065 0.00600 0.01922
Au12 0.00164 -0.00088 0.00002
Au13 -0.00034 0.00006 0.00131
Au14 0.00126 -0.00038 -0.00047
Au15 0.00013 0.00276 0.00586
Au16 -0.00006 -0.00352 0.00250
Au17 -0.00061 -0.00011 0.00100
Au18 0.00099 -0.00110 -0.00197
Au19 -0.00110 -0.00170 -0.00028
Au20 -0.00137 0.00221 0.00027
Au21 -0.00255 0.00123 0.00046
Au22 0.00245 -0.00127 -0.00063
Au23 -0.00134 -0.00009 -0.00058
Au24 0.00128 0.00144 -0.00152
Au25 -0.00089 0.00143 0.00187
Au26 -0.00168 -0.00493 -0.00001
Au27 -0.00131 -0.00148 0.00149
Au28 0.00164 0.00496 -0.00002
Au29 0.00086 -0.00133 -0.00176
Au30 0.00140 0.00013 0.00068

Au7 moved by -0.00061 -0.01499 0.00000
Zn1 -0.00114 0.00013 0.00083
Zn2 0.00081 -0.00161 0.00026
Zn3 0.00057 0.00338 0.00019
Zn4 -0.00311 -0.00214 -0.00045
Zn5 -0.01295 -0.00612 -0.01543
Zn6 0.01022 -0.00409 -0.00973
Zn7 0.00066 0.00056 0.00043
Zn8 0.00908 -0.00223 -0.01020
Zn9 -0.00064 -0.00344 -0.00011
Zn10 0.00130 -0.00026 -0.00063
Zn11 -0.00092 0.00059 -0.00047
Zn12 -0.00104 0.00129 -0.00069
Zn13 0.00093 -0.00137 -0.00018
Zn14 0.00140 -0.00066 -0.00071
Zn15 -0.00142 0.00071 0.00081
Zn16 -0.00095 0.00137 0.00023
Zn17 -0.00234 0.00213 -0.00054
Zn18 0.00239 -0.00210 0.00048
Ba1 -0.00022 -0.00508 0.00380
Ba2 0.00089 -0.00451 0.00595
Ba3 0.00065 0.00064 0.00154
Ba4 -0.00087 0.00094 -0.00110
Ba5 -0.00071 -0.00066 -0.00176
Ba6 -0.00005 -0.00007 -0.00001
Au1 0.00314 -0.00407 0.00018
Au2 -0.00139 0.00049 0.00060
Au3 0.00174 -0.00193 0.00105
Au4 0.00047 -0.00005 -0.00064
Au5 0.00118 0.00149 0.00109
Au6 -0.00025 0.00339 0.00629
Au7 0.00663 0.04557 0.03908
Au8 0.00003 0.00359 -0.00275
Au9 0.00085 -0.01284 0.00127
Au10 0.00042 -0.00032 -0.00295
Au11 -0.01434 -0.00731 -0.01659
Au12 0.00157 -0.00080 -0.00050
Au13 -0.00053 -0.00096 0.00222
Au14 0.00130 -0.00279 0.00012
Au15 -0.00068 0.00274 -0.00204
Au16 0.00020 -0.00351 0.00278
Au17 -0.00069 -0.00003 0.00081
Au18 0.00038 0.00020 -0.00231
Au19 -0.00117 -0.00188 -0.00017
Au20 -0.00157 0.00172 -0.00007
Au21 -0.00225 0.00123 0.00052
Au22 0.00235 -0.00119 -0.00035
Au23 -0.00139 -0.00004 -0.00060
Au24 0.00131 0.00173 -0.00155
Au25 -0.00085 0.00152 0.00178
Au26 -0.00163 -0.00504 0.00010
Au27 -0.00128 -0.00170 0.00158
Au28 0.00167 0.00501 -0.00006
Au29 0.00089 -0.00163 -0.00189
Au30 0.00133 0.00000 0.00050

Au7 moved by 0.00011 0.00000 0.01500
Zn1 -0.00102 0.00002 0.00094
Zn2 0.00099 -0.00168 0.00008
Zn3 0.00045 0.00326 0.00024
Zn4 -0.00120 0.00079 -0.00048
Zn5 0.01653 0.01104 0.02562
Zn6 -0.01085 0.00707 0.01751
Zn7 0.00092 0.00062 0.00043
Zn8 -0.01289 0.00858 0.01534
Zn9 -0.00057 -0.00348 -0.00018
Zn10 0.00115 -0.00019 -0.00072
Zn11 -0.00110 0.00095 -0.00051
Zn12 -0.00086 0.00109 -0.00033
Zn13 0.00083 -0.00132 -0.00024
Zn14 0.00145 -0.00079 -0.00072
Zn15 -0.00141 0.00061 0.00069
Zn16 -0.00090 0.00134 0.00023
Zn17 -0.00234 0.00216 -0.00046
Zn18 0.00240 -0.00204 0.00041
Ba1 0.00095 -0.00264 0.00031
Ba2 0.00068 -0.00612 0.00841
Ba3 0.00070 0.00078 0.00168
Ba4 -0.00102 0.00088 -0.00066
Ba5 -0.00072 -0.00065 -0.00170
Ba6 0.00005 -0.00003 0.00005
Au1 0.00019 0.00492 -0.00216
Au2 -0.00159 -0.00010 -0.00007
Au3 0.00205 -0.00120 0.00090
Au4 0.00076 -0.00009 -0.00069
Au5 0.00114 0.00259 0.00195
Au6 0.00093 -0.00509 -0.00248
Au7 -0.01585 -0.03673 -0.08604
Au8 -0.00013 0.00375 -0.00280
Au9 0.00059 0.00738 -0.00201
Au10 0.00051 0.00014 -0.00149
Au11 0.02040 0.01522 0.02119
Au12 0.00117 -0.00099 -0.00024
Au13 -0.00006 0.00029 0.00320
Au14 0.00117 -0.00189 -0.00057
Au15 -0.00034 -0.00192 0.00372
Au16 0.00000 -0.00359 0.00289
Au17 -0.00066 -0.00004 0.00074
Au18 0.00031 -0.00257 -0.00200
Au19 -0.00118 -0.00192 -0.00013
Au20 -0.00146 0.00189 -0.00003
Au21 -0.00238 0.00108 0.00041
Au22 0.00233 -0.00127 -0.00058
Au23 -0.00139 -0.00012 -0.00052
Au24 0.00134 0.00176 -0.00157
Au25 -0.00090 0.00168 0.00182
Au26 -0.00173 -0.00501 0.00029
Au27 -0.00125 -0.00193 0.00148
Au28 0.00162 0.00503 0.00004
Au29 0.00083 -0.00155 -0.00176
Au30 0.00138 0.00002 0.00056

Au7 moved by -0.00011 0.00000 -0.01500
Zn1 -0.00144 0.00033 0.00056
Zn2 0.00111 -0.00090 0.00049
Zn3 0.00080 0.00362 0.00020
Zn4 -0.00344 -0.00235 -0.00075
Zn5 -0.01888 -0.01301 -0.02717
Zn6 0.01331 -0.00923 -0.01708
Zn7 0.00025 0.00046 -0.00024
Zn8 0.01669 -0.00632 -0.01310
Zn9 -0.00069 -0.00340 -0.00026
Zn10 0.00132 -0.00017 -0.00077
Zn11 -0.00054 0.00060 -0.00084
Zn12 -0.00122 0.00148 -0.00026
Zn13 0.00092 -0.00141 -0.00029
Zn14 0.00146 -0.00062 -0.00072
Zn15 -0.00150 0.00080 0.00076
Zn16 -0.00085 0.00138 0.00030
Zn17 -0.00232 0.00210 -0.00052
Zn18 0.00227 -0.00221 0.00057
Ba1 -0.00093 0.00257 -0.00031
Ba2 0.00118 0.00552 -0.00652
Ba3 0.00069 0.00064 0.00181
Ba4 -0.00082 0.00002 -0.00150
Ba5 -0.00067 -0.00076 -0.00178
Ba6 -0.00005 0.00003 -0.00005
Au1 0.00389 -0.00357 0.00005
Au2 -0.00164 0.00179 0.00052
Au3 0.00088 -0.00274 -0.00116
Au4 0.00054 0.00023 -0.00111
Au5 0.00113 0.00098 -0.00156
Au6 -0.00226 0.00607 0.00692
Au7 0.01328 0.03977 0.08649
Au8 -0.00001 0.00328 -0.00248
Au9 -0.00006 -0.01297 -0.00184
Au10 0.00034 0.00076 -0.00207
Au11 -0.02328 -0.01557 -0.01787
Au12 0.00203 -0.00070 -0.00024
Au13 -0.00079 -0.00120 0.00040
Au14 0.00139 -0.00131 0.00018
Au15 -0.00021 0.00725 0.00032
Au16 0.00013 -0.00344 0.00238
Au17 -0.00064 -0.00010 0.00107
Au18 0.00105 0.00163 -0.00228
Au19 -0.00110 -0.00167 -0.00032
Au20 -0.00148 0.00205 0.00024
Au21 -0.00241 0.00138 0.00057
Au22 0.00247 -0.00119 -0.00040
Au23 -0.00134 -0.00001 -0.00065
Au24 0.00125 0.00142 -0.00150
Au25 -0.00084 0.00127 0.00183
Au26 -0.00158 -0.00496 -0.00020
Au27 -0.00134 -0.00123 0.00159
Au28 0.00169 0.00494 -0.00013
Au29 0.00091 -0.00140 -0.00188
Au30 0.00135 0.00011 0.00061

Au8 moved by 0.01500 -0.00006 0.00001
Zn1 0.00778 0.01456 0.00816
Zn2 0.00653 -0.01379 -0.00756
Zn3 0.01039 -0.01611 -0.00959
Zn4 -0.00244 -0.00069 -0.00053
Zn5 -0.00029 -0.00056 -0.00018
Zn6 0.00070 -0.00074 0.00076
Zn7 0.00060 0.00060 0.00018
Zn8 0.00239 0.00089 0.00069
Zn9 -0.00060 -0.00337 -0.00034
Zn10 0.00122 -0.00015 -0.00073
Zn11 -0.00084 0.00075 -0.00068
Zn12 -0.00103 0.00128 -0.00033
Zn13 0.00098 -0.00138 -0.00011
Zn14 0.00144 -0.00073 -0.00073
Zn15 -0.00144 0.00139 0.00427
Zn16 -0.00087 0.00132 0.00009
Zn17 -0.00230 0.00227 -0.00068
Zn18 0.00242 -0.00219 0.00010
Ba1 0.00003 0.00004 0.00019
Ba2 0.00957 -0.00163 0.00346
Ba3 0.00057 0.00072 0.00175
Ba4 -0.00091 0.00047 -0.00102
Ba5 -0.00140 -0.00068 -0.00202
Ba6 -0.00022 0.00000 -0.00005
Au1 0.00188 0.00058 -0.00124
Au2 0.00737 0.02106 0.01066
Au3 -0.00120 -0.00197 -0.00050
Au4 0.06036 -0.00735 0.00940
Au5 0.00135 0.00192 0.00075
Au6 0.00022 0.00032 0.00205
Au7 -0.00144 0.00150 0.00014
Au8 -0.09885 0.00918 -0.01225
Au9 0.00033 -0.00262 -0.00188
Au10 0.00007 0.00060 -0.00185
Au11 -0.00209 -0.00065 0.00093
Au12 0.00160 -0.00079 -0.00030
Au13 -0.00037 -0.00047 0.00177
Au14 0.00127 -0.00173 -0.00026
Au15 -0.00028 0.00281 0.00199
Au16 0.00013 -0.00355 0.00262
Au17 -0.00063 -0.00003 0.00097
Au18 0.00069 -0.00037 -0.00204
Au19 -0.00107 -0.00183 -0.00023
Au20 -0.00155 0.00196 0.00011
Au21 -0.00236 0.00116 0.00041
Au22 0.00370 -0.00145 -0.00635
Au23 -0.00114 -0.00002 -0.00045
Au24 0.00114 0.00155 -0.00143
Au25 -0.00074 0.00144 0.00168
Au26 -0.00145 -0.00510 0.00016
Au27 -0.00293 -0.00182 0.00176
Au28 0.00161 0.00490 -0.00004
Au29 0.00104 -0.00141 -0.00211
Au30 0.00106 -0.00006 0.00044

Au8 moved by -0.01500 0.00006 -0.00001
Zn1 -0.01053 -0.01493 -0.00708
Zn2 -0.00456 0.01181 0.00847
Zn3 -0.00903 0.02221 0.00962
Zn4 -0.00219 -0.00086 -0.00070
Zn5 -0.00087 -0.00051 0.00000
Zn6 0.00092 -0.00081 0.00058
Zn7 0.00057 0.00049 0.00001
Zn8 0.00224 0.00065 0.00053
Zn9 -0.00065 -0.00351 -0.00010
Zn10 0.00125 -0.00021 -0.00076
Zn11 -0.00080 0.00080 -0.00067
Zn12 -0.00106 0.00129 -0.00026
Zn13 0.00077 -0.00134 -0.00043
Zn14 0.00147 -0.00067 -0.00071
Zn15 -0.00146 0.00003 -0.00288
Zn16 -0.00088 0.00141 0.00045
Zn17 -0.00237 0.00199 -0.00031
Zn18 0.00224 -0.00206 0.00088
Ba1 -0.00003 -0.00004 -0.00018
Ba2 -0.00768 0.00059 -0.00092
Ba3 0.00082 0.00070 0.00174
Ba4 -0.00093 0.00042 -0.00115
Ba5 0.00002 -0.00072 -0.00148
Ba6 0.00023 -0.00001 0.00003
Au1 0.00219 0.00078 -0.00083
Au2 -0.01043 -0.01856 -0.00974
Au3 0.00414 -0.00183 0.00024
Au4 -0.06089 0.00863 -0.01269
Au5 0.00093 0.00167 -0.00029
Au6 -0.00157 0.00061 0.00224
Au7 -0.00112 0.00170 0.00025
Au8 0.10068 -0.00318 0.00844
Au9 0.00022 -0.00285 -0.00200
Au10 0.00078 0.00030 -0.00172
Au11 -0.00197 -0.00071 0.00115
Au12 0.00161 -0.00089 -0.00017
Au13 -0.00048 -0.00044 0.00178
Au14 0.00129 -0.00147 -0.00013
Au15 -0.00026 0.00268 0.00189
Au16 0.00001 -0.00349 0.00266
Au17 -0.00067 -0.00012 0.00084
Au18 0.00067 -0.00056 -0.00224
Au19 -0.00121 -0.00176 -0.00023
Au20 -0.00139 0.00197 0.00010
Au21 -0.00244 0.00130 0.00057
Au22 0.00104 -0.00102 0.00522
Au23 -0.00159 -0.00011 -0.00073
Au24 0.00145 0.00163 -0.00165
Au25 -0.00100 0.00152 0.00197
Au26 -0.00185 -0.00486 -0.00006
Au27 0.00033 -0.00137 0.00131
Au28 0.00170 0.00508 -0.00005
Au29 0.00071 -0.00155 -0.00153
Au30 0.00165 0.00019 0.00072

Au8 moved by 0.00061 0.01499 0.00000
Zn1 0.01483 0.01448 0.01178
Zn2 -0.01330 0.01841 0.01008
Zn3 -0.02116 0.02644 0.01586
Zn4 -0.00211 -0.00071 -0.00066
Zn5 -0.00034 0.00021 0.00046
Zn6 0.00066 -0.00087 0.00110
Zn7 0.00064 0.00058 0.00018
Zn8 0.00217 0.00064 0.00065
Zn9 -0.00055 -0.00336 -0.00031
Zn10 0.00116 -0.00012 -0.00073
Zn11 -0.00081 0.00081 -0.00070
Zn12 -0.00111 0.00134 -0.00031
Zn13 0.00081 -0.00134 -0.00029
Zn14 0.00149 -0.00076 -0.00074
Zn15 -0.00078 0.00007 0.00188
Zn16 -0.00087 0.00149 0.00012
Zn17 -0.00224 0.00217 -0.00069
Zn18 0.00229 -0.00215 0.00019
Ba1 -0.00008 0.00001 0.00028
Ba2 0.00043 -0.00120 -0.00114
Ba3 0.00068 0.00076 0.00181
Ba4 -0.00097 0.00037 -0.00109
Ba5 -0.00062 0.00772 -0.00654
Ba6 0.00000 0.00006 0.00052
Au1 0.00187 0.00075 -0.00117
Au2 0.02281 0.02965 0.01578
Au3 0.00193 0.00972 -0.01113
Au4 -0.00454 -0.00787 -0.00739
Au5 0.00089 0.00375 0.00249
Au6 -0.00071 0.00065 0.00117
Au7 -0.00107 0.00152 0.00042
Au8 0.00123 -0.09520 -0.03819
Au9 0.00042 -0.00267 -0.00225
Au10 0.00016 0.00107 0.00203
Au11 -0.00200 -0.00069 0.00062
Au12 0.00165 -0.00086 -0.00041
Au13 -0.00046 -0.00033 0.00193
Au14 0.00117 -0.00160 -0.00027
Au15 -0.00020 0.00277 0.00196
Au16 0.00004 -0.00358 0.00276
Au17 -0.00064 -0.00017 0.00096
Au18 0.00071 -0.00049 -0.00204
Au19 -0.00115 -0.00185 -0.00018
Au20 -0.00150 0.00197 -0.00001
Au21 -0.00244 0.00116 0.00037
Au22 0.00164 -0.00240 0.00189
Au23 -0.00127 -0.00032 -0.00055
Au24 0.00141 0.00153 -0.00158
Au25 -0.00093 0.00172 0.00178
Au26 -0.00174 -0.00486 0.00096
Au27 -0.00133 -0.00181 -0.00074
Au28 0.00161 0.00478 -0.00001
Au29 0.00099 -0.00142 -0.00171
Au30 0.00126 0.00002 0.00076

Au8 moved by -0.00061 -0.01499 0.00000
Zn1 -0.01825 -0.01498 -0.01104
Zn2 0.01451 -0.01995 -0.00886
Zn3 0.02366 -0.02087 -0.01647
Zn4 -0.00252 -0.00083 -0.00056
Zn5 -0.00081 -0.00128 -0.00061
Zn6 0.00096 -0.00068 0.00026
Zn7 0.00053 0.00050 0.00001
Zn8 0.00247 0.00090 0.00057
Zn9 -0.00071 -0.00352 -0.00013
Zn10 0.00131 -0.00023 -0.00076
Zn11 -0.00082 0.00074 -0.00065
Zn12 -0.00098 0.00123 -0.00028
Zn13 0.00094 -0.00139 -0.00024
Zn14 0.00142 -0.00065 -0.00070
Zn15 -0.00211 0.00133 -0.00042
Zn16 -0.00088 0.00124 0.00041
Zn17 -0.00242 0.00208 -0.00029
Zn18 0.00238 -0.00210 0.00078
Ba1 0.00008 -0.00001 -0.00026
Ba2 0.00141 0.00031 0.00340
Ba3 0.00071 0.00066 0.00167
Ba4 -0.00087 0.00052 -0.00109
Ba5 -0.00075 -0.00884 0.00281
Ba6 0.00000 -0.00006 -0.00052
Au1 0.00220 0.00061 -0.00090
Au2 -0.02461 -0.02642 -0.01434
Au3 0.00097 -0.01483 0.01146
Au4 0.00601 0.00781 0.00557
Au5 0.00139 -0.00020 -0.00202
Au6 -0.00065 0.00030 0.00312
Au7 -0.00149 0.00169 -0.00004
Au8 -0.00231 0.10296 0.03259
Au9 0.00013 -0.00281 -0.00163
Au10 0.00068 -0.00019 -0.00553
Au11 -0.00207 -0.00067 0.00146
Au12 0.00156 -0.00082 -0.00007
Au13 -0.00040 -0.00057 0.00162
Au14 0.00138 -0.00160 -0.00012
Au15 -0.00035 0.00271 0.00191
Au16 0.00010 -0.00345 0.00253
Au17 -0.00066 0.00002 0.00084
Au18 0.00064 -0.00045 -0.00225
Au19 -0.00112 -0.00174 -0.00028
Au20 -0.00144 0.00196 0.00021
Au21 -0.00235 0.00130 0.00061
Au22 0.00312 -0.00004 -0.00284
Au23 -0.00146 0.00018 -0.00063
Au24 0.00119 0.00165 -0.00150
Au25 -0.00082 0.00124 0.00186
Au26 -0.00158 -0.00512 -0.00089
Au27 -0.00126 -0.00139 0.00382
Au28 0.00170 0.00519 -0.00009
Au29 0.00075 -0.00154 -0.00193
Au30 0.00146 0.00012 0.00041

Au8 moved by 0.00011 0.00000 0.01500
Zn1 0.00590 0.01168 0.00581
Zn2 -0.00720 0.00779 0.00434
Zn3 -0.01020 0.02025 0.00582
Zn4 -0.00277 -0.00064 -0.00037
Zn5 -0.00055 -0.00040 0.00058
Zn6 0.00096 -0.00135 0.00099
Zn7 0.00058 0.00052 0.00004
Zn8 0.00246 0.00109 0.00071
Zn9 -0.00069 -0.00354 -0.00011
Zn10 0.00131 -0.00021 -0.00077
Zn11 -0.00083 0.00076 -0.00071
Zn12 -0.00093 0.00125 -0.00028
Zn13 0.00123 -0.00122 -0.00013
Zn14 0.00164 -0.00074 -0.00071
Zn15 -0.00143 0.00027 0.00232
Zn16 -0.00134 0.00160 0.00041
Zn17 -0.00266 0.00217 -0.00041
Zn18 0.00269 -0.00164 0.00075
Ba1 0.00003 0.00009 -0.00033
Ba2 0.00441 -0.00229 0.00701
Ba3 0.00070 0.00075 0.00181
Ba4 -0.00090 0.00036 -0.00113
Ba5 -0.00091 -0.00546 0.00038
Ba6 -0.00023 -0.00033 -0.00064
Au1 0.00252 0.00059 -0.00104
Au2 0.01016 0.01457 0.00328
Au3 0.00138 0.00065 -0.00002
Au4 0.01075 -0.00636 -0.00547
Au5 0.00088 -0.00107 0.00038
Au6 -0.00067 0.00018 0.00276
Au7 -0.00137 0.00171 0.00004
Au8 -0.01137 -0.03137 -0.03690
Au9 0.00072 -0.00267 -0.00218
Au10 -0.00001 -0.00089 0.00012
Au11 -0.00216 -0.00059 0.00138
Au12 0.00143 -0.00092 -0.00035
Au13 -0.00038 -0.00046 0.00166
Au14 0.00124 -0.00174 0.00006
Au15 -0.00033 0.00283 0.00210
Au16 0.00005 -0.00340 0.00257
Au17 -0.00062 -0.00002 0.00093
Au18 0.00078 -0.00050 -0.00225
Au19 -0.00120 -0.00174 -0.00028
Au20 -0.00138 0.00208 0.00021
Au21 -0.00255 0.00124 0.00053
Au22 0.00093 -0.00339 0.00436
Au23 -0.00136 -0.00013 -0.00072
Au24 0.00124 0.00172 -0.00128
Au25 -0.00090 0.00155 0.00213
Au26 -0.00142 -0.00383 0.00320
Au27 -0.00151 -0.00298 0.00071
Au28 0.00167 0.00501 -0.00002
Au29 0.00088 -0.00072 -0.00228
Au30 0.00132 -0.00011 0.00101

Au8 moved by -0.00011 0.00000 -0.01500
Zn1 -0.00865 -0.01169 -0.00435
Zn2 0.00911 -0.01012 -0.00379
Zn3 0.01175 -0.01386 -0.00535
Zn4 -0.00186 -0.00091 -0.00085
Zn5 -0.00061 -0.00066 -0.00074
Zn6 0.00066 -0.00018 0.00038
Zn7 0.00059 0.00057 0.00016
Zn8 0.00216 0.00045 0.00051
Zn9 -0.00057 -0.00333 -0.00033
Zn10 0.00116 -0.00014 -0.00072
Zn11 -0.00081 0.00079 -0.00064
Zn12 -0.00115 0.00132 -0.00031
Zn13 0.00052 -0.00151 -0.00041
Zn14 0.00128 -0.00067 -0.00073
Zn15 -0.00150 0.00114 -0.00092
Zn16 -0.00039 0.00112 0.00012
Zn17 -0.00201 0.00209 -0.00058
Zn18 0.00196 -0.00263 0.00022
Ba1 -0.00003 -0.00007 0.00035
Ba2 -0.00248 0.00131 -0.00467
Ba3 0.00069 0.00067 0.00167
Ba4 -0.00095 0.00053 -0.00105
Ba5 -0.00046 0.00422 -0.00392
Ba6 0.00024 0.00034 0.00062
Au1 0.00156 0.00077 -0.00103
Au2 -0.01313 -0.01253 -0.00287
Au3 0.00156 -0.00454 -0.00023
Au4 -0.00956 0.00665 0.00392
Au5 0.00139 0.00465 0.00006
Au6 -0.00068 0.00075 0.00152
Au7 -0.00119 0.00149 0.00035
Au8 0.01103 0.03846 0.03186
Au9 -0.00016 -0.00280 -0.00168
Au10 0.00084 0.00172 -0.00369
Au11 -0.00191 -0.00077 0.00071
Au12 0.00178 -0.00076 -0.00013
Au13 -0.00047 -0.00044 0.00189
Au14 0.00131 -0.00146 -0.00045
Au15 -0.00022 0.00265 0.00177
Au16 0.00008 -0.00363 0.00272
Au17 -0.00068 -0.00012 0.00087
Au18 0.00057 -0.00044 -0.00204
Au19 -0.00108 -0.00184 -0.00018
Au20 -0.00156 0.00186 0.00000
Au21 -0.00225 0.00122 0.00046
Au22 0.00402 0.00096 -0.00565
Au23 -0.00137 -0.00002 -0.00047
Au24 0.00136 0.00145 -0.00180
Au25 -0.00085 0.00141 0.00152
Au26 -0.00190 -0.00619 -0.00317
Au27 -0.00108 -0.00022 0.00233
Au28 0.00163 0.00496 -0.00006
Au29 0.00087 -0.00226 -0.00136
Au30 0.00141 0.00025 0.00015

Au9 moved by 0.01500 -0.00006 0.00001
Zn1 -0.00115 0.00020 0.00084
Zn2 0.00090 -0.00047 -0.00337
Zn3 0.00069 0.00316 0.00042
Zn4 0.00294 -0.01335 0.00761
Zn5 0.00771 -0.01689 0.00877
Zn6 0.00909 0.01271 -0.00675
Zn7 0.00057 0.00057 0.00012
Zn8 0.00244 0.00091 0.00087
Zn9 -0.00059 -0.00343 -0.00032
Zn10 0.00126 -0.00023 -0.00080
Zn11 -0.00087 0.00061 -0.00058
Zn12 -0.00100 0.00141 -0.00048
Zn13 0.00087 -0.00136 -0.00020
Zn14 0.00150 -0.00077 -0.00068
Zn15 -0.00139 0.00066 0.00050
Zn16 -0.00094 0.00132 0.00018
Zn17 -0.00236 0.00219 -0.00057
Zn18 0.00241 -0.00220 0.00052
Ba1 0.01151 -0.00101 -0.00107
Ba2 0.00037 -0.00058 0.00129
Ba3 0.00068 0.00072 0.00172
Ba4 -0.00091 0.00047 -0.00112
Ba5 -0.00086 -0.00061 -0.00178
Ba6 -0.00007 -0.00003 -0.00005
Au1 0.00900 0.01704 -0.01034
Au2 -0.00043 0.00076 0.00589
Au3 -0.00009 -0.00205 -0.00020
Au4 0.00075 0.00011 -0.00083
Au5 0.00123 0.00167 0.00029
Au6 -0.00031 0.00083 0.00184
Au7 -0.00312 0.00100 0.00046
Au8 -0.00001 0.00366 -0.00220
Au9 -0.09365 0.00548 0.00681
Au10 0.05635 -0.00813 -0.01227
Au11 -0.00228 -0.00088 0.00060
Au12 0.00159 -0.00083 -0.00011
Au13 -0.00061 -0.00059 0.00176
Au14 0.00075 -0.00118 -0.00024
Au15 0.00040 0.00266 0.00204
Au16 0.00006 -0.00344 0.00258
Au17 -0.00055 -0.00004 0.00091
Au18 0.00071 -0.00028 -0.00243
Au19 -0.00107 -0.00176 -0.00026
Au20 -0.00142 0.00196 0.00017
Au21 -0.00240 0.00120 0.00060
Au22 0.00238 -0.00118 -0.00018
Au23 -0.00139 -0.00003 -0.00059
Au24 0.00135 0.00157 -0.00154
Au25 -0.00089 0.00151 0.00185
Au26 -0.00152 -0.00498 0.00018
Au27 -0.00137 -0.00172 0.00151
Au28 0.00170 0.00501 -0.00003
Au29 0.00091 -0.00141 -0.00188
Au30 0.00112 0.00004 0.00060

Au9 moved by -0.01500 0.00006 -0.00001
Zn1 -0.00132 0.00014 0.00066
Zn2 0.00119 -0.00211 0.00390
Zn3 0.00056 0.00372 0.00001
Zn4 -0.00746 0.01124 -0.00849
Zn5 -0.00896 0.01649 -0.00935
Zn6 -0.00721 -0.01360 0.00770
Zn7 0.00059 0.00051 0.00008
Zn8 0.00219 0.00062 0.00035
Zn9 -0.00066 -0.00345 -0.00012
Zn10 0.00121 -0.00012 -0.00069
Zn11 -0.00077 0.00094 -0.00076
Zn12 -0.00109 0.00117 -0.00010
Zn13 0.00088 -0.00137 -0.00033
Zn14 0.00141 -0.00064 -0.00076
Zn15 -0.00153 0.00075 0.00094
Zn16 -0.00081 0.00140 0.00036
Zn17 -0.00230 0.00206 -0.00041
Zn18 0.00225 -0.00206 0.00047
Ba1 -0.01153 0.00123 0.00149
Ba2 0.00147 -0.00034 0.00086
Ba3 0.00071 0.00070 0.00176
Ba4 -0.00093 0.00043 -0.00104
Ba5 -0.00053 -0.00080 -0.00171
Ba6 0.00007 0.00003 0.00005
Au1 -0.00501 -0.01634 0.00868
Au2 -0.00272 0.00093 -0.00555
Au3 0.00304 -0.00187 0.00000
Au4 0.00056 0.00003 -0.00098
Au5 0.00104 0.00191 0.00017
Au6 -0.00104 0.00009 0.00245
Au7 0.00057 0.00210 -0.00013
Au8 -0.00013 0.00338 -0.00308
Au9 0.09238 -0.01000 -0.00942
Au10 -0.05395 0.00790 0.00737
Au11 -0.00177 -0.00049 0.00147
Au12 0.00162 -0.00085 -0.00036
Au13 -0.00024 -0.00031 0.00181
Au14 0.00180 -0.00203 -0.00016
Au15 -0.00095 0.00282 0.00183
Au16 0.00008 -0.00359 0.00270
Au17 -0.00075 -0.00011 0.00090
Au18 0.00064 -0.00067 -0.00185
Au19 -0.00120 -0.00182 -0.00019
Au20 -0.00151 0.00197 0.00003
Au21 -0.00240 0.00126 0.00038
Au22 0.00242 -0.00128 -0.00081
Au23 -0.00134 -0.00011 -0.00058
Au24 0.00124 0.00160 -0.00154
Au25 -0.00086 0.00145 0.00179
Au26 -0.00179 -0.00499 -0.00009
Au27 -0.00123 -0.00145 0.00156
Au28 0.00161 0.00496 -0.00007
Au29 0.00083 -0.00154 -0.00177
Au30 0.00161 0.00009 0.00058

Au9 moved by 0.00061 0.01499 0.00000
Zn1 -0.00130 0.00032 0.00097
Zn2 0.00188 -0.00166 -0.00098
Zn3 0.00073 0.00351 0.00032
Zn4 -0.01450 0.01640 -0.00945
Zn5 -0.02160 0.02064 -0.01644
Zn6 0.01675 0.01248 -0.01042
Zn7 0.00088 0.00053 0.00022
Zn8 0.00246 0.00152 0.00034
Zn9 -0.00055 -0.00338 -0.00039
Zn10 0.00123 -0.00013 -0.00077
Zn11 -0.00111 0.00070 -0.00073
Zn12 -0.00121 0.00132 -0.00038
Zn13 0.00084 -0.00132 -0.00017
Zn14 0.00146 -0.00067 -0.00078
Zn15 -0.00156 0.00072 0.00070
Zn16 -0.00085 0.00128 0.00029
Zn17 -0.00226 0.00214 -0.00057
Zn18 0.00234 -0.00223 0.00048
Ba1 -0.00031 -0.00062 0.00345
Ba2 0.00108 0.00818 0.00546
Ba3 0.00063 0.00059 0.00167
Ba4 -0.00102 0.00074 -0.00123
Ba5 -0.00069 -0.00084 -0.00222
Ba6 -0.00006 -0.00003 0.00000
Au1 0.02148 0.02293 -0.01498
Au2 -0.00234 -0.00020 -0.00214
Au3 0.00156 -0.00275 0.00169
Au4 0.00072 0.00008 -0.00098
Au5 0.00111 0.00196 -0.00024
Au6 -0.00080 0.00288 -0.00009
Au7 -0.00149 0.01171 0.01060
Au8 0.00005 0.00359 -0.00256
Au9 0.00424 -0.08974 0.03222
Au10 -0.00527 -0.00609 0.00455
Au11 -0.00207 -0.00108 0.00122
Au12 0.00166 -0.00076 0.00006
Au13 -0.00054 -0.00061 0.00122
Au14 0.00097 -0.00155 -0.00474
Au15 -0.00033 0.00300 0.00291
Au16 0.00013 -0.00348 0.00272
Au17 -0.00060 -0.00002 0.00073
Au18 0.00080 -0.00024 -0.00192
Au19 -0.00108 -0.00175 -0.00027
Au20 -0.00154 0.00216 0.00013
Au21 -0.00234 0.00117 0.00056
Au22 0.00244 -0.00130 -0.00037
Au23 -0.00146 -0.00009 -0.00058
Au24 0.00125 0.00151 -0.00147
Au25 -0.00081 0.00155 0.00186
Au26 -0.00171 -0.00486 0.00008
Au27 -0.00128 -0.00156 0.00155
Au28 0.00169 0.00490 0.00000
Au29 0.00096 -0.00154 -0.00192
Au30 0.00133 0.00003 0.00077

Au9 moved by -0.00061 -0.01499 0.00000
Zn1 -0.00117 0.00004 0.00052
Zn2 0.00019 -0.00092 0.00158
Zn3 0.00052 0.00336 0.00012
Zn4 0.01065 -0.01885 0.00884
Zn5 0.01933 -0.02057 0.01522
Zn6 -0.01423 -0.01325 0.01105
Zn7 0.00029 0.00056 -0.00002
Zn8 0.00216 0.00001 0.00091
Zn9 -0.00071 -0.00350 -0.00005
Zn10 0.00125 -0.00023 -0.00072
Zn11 -0.00053 0.00086 -0.00062
Zn12 -0.00087 0.00126 -0.00021
Zn13 0.00091 -0.00141 -0.00036
Zn14 0.00145 -0.00073 -0.00066
Zn15 -0.00135 0.00069 0.00074
Zn16 -0.00090 0.00145 0.00024
Zn17 -0.00240 0.00211 -0.00041
Zn18 0.00232 -0.00203 0.00050
Ba1 0.00031 0.00062 -0.00335
Ba2 0.00074 -0.00938 -0.00355
Ba3 0.00076 0.00083 0.00181
Ba4 -0.00082 0.00015 -0.00093
Ba5 -0.00070 -0.00058 -0.00126
Ba6 0.00006 0.00003 0.00000
Au1 -0.01857 -0.02290 0.01382
Au2 -0.00084 0.00188 0.00266
Au3 0.00137 -0.00115 -0.00188
Au4 0.00058 0.00007 -0.00082
Au5 0.00118 0.00162 0.00067
Au6 -0.00056 -0.00192 0.00435
Au7 -0.00104 -0.00754 -0.00977
Au8 -0.00019 0.00344 -0.00273
Au9 -0.00299 0.08367 -0.03625
Au10 0.00598 0.00721 -0.00812
Au11 -0.00198 -0.00027 0.00084
Au12 0.00155 -0.00092 -0.00052
Au13 -0.00031 -0.00030 0.00235
Au14 0.00159 -0.00163 0.00441
Au15 -0.00022 0.00248 0.00096
Au16 0.00000 -0.00354 0.00256
Au17 -0.00070 -0.00013 0.00107
Au18 0.00055 -0.00070 -0.00236
Au19 -0.00119 -0.00184 -0.00018
Au20 -0.00140 0.00177 0.00007
Au21 -0.00246 0.00129 0.00042
Au22 0.00235 -0.00117 -0.00061
Au23 -0.00127 -0.00004 -0.00060
Au24 0.00135 0.00167 -0.00161
Au25 -0.00093 0.00141 0.00178
Au26 -0.00160 -0.00511 0.00001
Au27 -0.00132 -0.00162 0.00152
Au28 0.00161 0.00507 -0.00009
Au29 0.00078 -0.00141 -0.00172
Au30 0.00140 0.00011 0.00040

Au9 moved by 0.00011 0.00000 0.01500
Zn1 -0.00148 -0.00011 0.00089
Zn2 0.00121 -0.00063 0.00181
Zn3 0.00101 0.00340 0.00032
Zn4 0.00620 -0.01015 0.00324
Zn5 0.01045 -0.01738 0.00673
Zn6 -0.00611 -0.01196 0.00586
Zn7 0.00080 0.00001 0.00013
Zn8 0.00209 0.00032 0.00123
Zn9 -0.00064 -0.00343 -0.00030
Zn10 0.00127 -0.00029 -0.00083
Zn11 -0.00099 0.00036 -0.00074
Zn12 -0.00108 0.00118 -0.00019
Zn13 0.00084 -0.00121 -0.00022
Zn14 0.00140 -0.00074 -0.00070
Zn15 -0.00158 0.00060 0.00087
Zn16 -0.00115 0.00145 0.00026
Zn17 -0.00232 0.00224 -0.00054
Zn18 0.00256 -0.00217 0.00049
Ba1 -0.00255 0.00308 0.00609
Ba2 0.00115 0.00415 0.00296
Ba3 0.00068 0.00076 0.00163
Ba4 -0.00106 0.00030 -0.00111
Ba5 -0.00050 -0.00061 -0.00209
Ba6 0.00008 -0.00010 0.00017
Au1 -0.00945 -0.01290 0.00155
Au2 0.00010 0.00273 0.00513
Au3 0.00155 -0.00051 -0.00084
Au4 0.00073 -0.00040 -0.00051
Au5 0.00104 0.00106 0.00290
Au6 -0.00071 0.00220 0.00248
Au7 -0.00161 -0.00173 0.00009
Au8 -0.00001 0.00321 -0.00289
Au9 0.00796 0.03121 -0.03701
Au10 -0.00815 0.00602 -0.00650
Au11 -0.00169 0.00004 0.00141
Au12 0.00167 -0.00096 -0.00016
Au13 -0.00034 -0.00050 0.00143
Au14 0.00173 0.00236 0.00157
Au15 -0.00016 0.00372 0.00275
Au16 0.00012 -0.00349 0.00280
Au17 -0.00067 -0.00002 0.00079
Au18 0.00013 -0.00080 -0.00197
Au19 -0.00116 -0.00174 -0.00022
Au20 -0.00140 0.00209 0.00047
Au21 -0.00226 0.00125 0.00037
Au22 0.00229 -0.00126 -0.00029
Au23 -0.00145 0.00006 -0.00055
Au24 0.00121 0.00163 -0.00144
Au25 -0.00086 0.00148 0.00180
Au26 -0.00161 -0.00516 0.00020
Au27 -0.00129 -0.00185 0.00152
Au28 0.00171 0.00485 0.00012
Au29 0.00083 -0.00153 -0.00194
Au30 0.00149 -0.00014 0.00098

Au9 moved by -0.00011 0.00000 -0.01500
Zn1 -0.00098 0.00047 0.00060
Zn2 0.00090 -0.00196 -0.00128
Zn3 0.00023 0.00347 0.00012
Zn4 -0.01061 0.00831 -0.00446
Zn5 -0.01197 0.01687 -0.00698
Zn6 0.00804 0.01078 -0.00456
Zn7 0.00037 0.00108 0.00007
Zn8 0.00255 0.00120 0.00000
Zn9 -0.00062 -0.00346 -0.00013
Zn10 0.00120 -0.00007 -0.00066
Zn11 -0.00064 0.00117 -0.00061
Zn12 -0.00101 0.00140 -0.00039
Zn13 0.00091 -0.00152 -0.00032
Zn14 0.00151 -0.00067 -0.00073
Zn15 -0.00133 0.00081 0.00057
Zn16 -0.00060 0.00127 0.00028
Zn17 -0.00235 0.00202 -0.00044
Zn18 0.00210 -0.00209 0.00049
Ba1 0.00251 -0.00297 -0.00596
Ba2 0.00067 -0.00520 -0.00085
Ba3 0.00071 0.00066 0.00185
Ba4 -0.00078 0.00059 -0.00105
Ba5 -0.00090 -0.00081 -0.00142
Ba6 -0.00008 0.00009 -0.00017
Au1 0.01326 0.01387 -0.00367
Au2 -0.00346 -0.00108 -0.00494
Au3 0.00139 -0.00340 0.00060
Au4 0.00058 0.00054 -0.00131
Au5 0.00124 0.00257 -0.00251
Au6 -0.00064 -0.00126 0.00181
Au7 -0.00094 0.00487 0.00025
Au8 -0.00013 0.00384 -0.00240
Au9 -0.00716 -0.03675 0.03326
Au10 0.00903 -0.00524 0.00319
Au11 -0.00237 -0.00142 0.00068
Au12 0.00153 -0.00072 -0.00031
Au13 -0.00051 -0.00042 0.00213
Au14 0.00084 -0.00551 -0.00182
Au15 -0.00039 0.00178 0.00114
Au16 0.00002 -0.00354 0.00247
Au17 -0.00063 -0.00013 0.00101
Au18 0.00122 -0.00016 -0.00229
Au19 -0.00112 -0.00184 -0.00023
Au20 -0.00154 0.00185 -0.00027
Au21 -0.00254 0.00121 0.00061
Au22 0.00250 -0.00120 -0.00070
Au23 -0.00127 -0.00020 -0.00063
Au24 0.00138 0.00154 -0.00163
Au25 -0.00088 0.00148 0.00185
Au26 -0.00170 -0.00480 -0.00010
Au27 -0.00130 -0.00131 0.00154
Au28 0.00159 0.00511 -0.00021
Au29 0.00092 -0.00143 -0.00170
Au30 0.00124 0.00027 0.00019

Au10 moved by 0.01500 -0.00006 0.00001
Zn1 -0.00123 0.00057 0.00036
Zn2 0.00935 -0.00508 0.01751
Zn3 0.00075 0.00326 0.00043
Zn4 0.00356 0.01005 -0.01224
Zn5 0.00024 0.00285 -0.00048
Zn6 0.00198 -0.00764 0.00278
Zn7 0.00070 0.00053 0.00003
Zn8 0.00255 0.00097 0.00050
Zn9 -0.00061 -0.00336 -0.00013
Zn10 0.00121 -0.00014 -0.00072
Zn11 -0.00072 0.00086 -0.00072
Zn12 -0.00111 0.00121 -0.00026
Zn13 0.00086 -0.00136 -0.00025
Zn14 0.00141 -0.00070 -0.00070
Zn15 -0.00154 0.00069 0.00075
Zn16 -0.00088 0.00136 0.00029
Zn17 -0.00231 0.00217 -0.00051
Zn18 0.00229 -0.00210 0.00044
Ba1 -0.00037 0.00020 -0.00021
Ba2 0.00637 -0.00196 0.00040
Ba3 0.00071 0.00072 0.00176
Ba4 -0.00098 0.00050 -0.00122
Ba5 -0.00094 -0.00082 -0.00203
Ba6 0.00008 -0.00003 0.00001
Au1 0.00908 -0.01140 0.01180
Au2 0.01552 0.00809 -0.02641
Au3 0.00186 -0.00154 0.00008
Au4 0.00031 0.00020 -0.00089
Au5 0.00112 0.00181 -0.00037
Au6 -0.00055 0.00018 0.00228
Au7 -0.00078 0.00158 0.00027
Au8 -0.00043 0.00328 -0.00305
Au9 0.05468 -0.01001 -0.01030
Au10 -0.10058 0.01004 0.01483
Au11 -0.00183 -0.00096 0.00118
Au12 0.00160 -0.00082 -0.00027
Au13 -0.00067 -0.00027 0.00178
Au14 0.00149 -0.00152 0.00018
Au15 -0.00046 0.00264 0.00203
Au16 0.00012 -0.00355 0.00268
Au17 -0.00070 -0.00012 0.00088
Au18 0.00127 -0.00038 -0.00208
Au19 -0.00120 -0.00185 -0.00023
Au20 -0.00148 0.00194 0.00003
Au21 -0.00238 0.00129 0.00045
Au22 0.00252 -0.00118 -0.00056
Au23 -0.00139 -0.00016 -0.00058
Au24 0.00141 0.00157 -0.00153
Au25 -0.00086 0.00145 0.00184
Au26 -0.00157 -0.00495 0.00009
Au27 -0.00136 -0.00150 0.00143
Au28 0.00159 0.00496 -0.00006
Au29 0.00087 -0.00157 -0.00186
Au30 0.00145 -0.00002 0.00061

Au10 moved by -0.01500 0.00006 -0.00001
Zn1 -0.00123 -0.00021 0.00113
Zn2 -0.00739 0.00269 -0.01767
Zn3 0.00050 0.00362 0.00000
Zn4 -0.00829 -0.01206 0.01158
Zn5 -0.00141 -0.00377 0.00025
Zn6 -0.00035 0.00640 -0.00150
Zn7 0.00047 0.00055 0.00016
Zn8 0.00209 0.00057 0.00072
Zn9 -0.00064 -0.00352 -0.00031
Zn10 0.00126 -0.00022 -0.00077
Zn11 -0.00091 0.00068 -0.00063
Zn12 -0.00097 0.00137 -0.00032
Zn13 0.00088 -0.00136 -0.00029
Zn14 0.00150 -0.00071 -0.00074
Zn15 -0.00138 0.00072 0.00071
Zn16 -0.00087 0.00137 0.00025
Zn17 -0.00235 0.00209 -0.00047
Zn18 0.00237 -0.00215 0.00054
Ba1 0.00037 -0.00018 0.00026
Ba2 -0.00455 0.00084 0.00166
Ba3 0.00068 0.00070 0.00172
Ba4 -0.00086 0.00039 -0.00096
Ba5 -0.00045 -0.00060 -0.00147
Ba6 -0.00008 0.00003 -0.00001
Au1 -0.00499 0.01232 -0.01330
Au2 -0.01844 -0.00604 0.02572
Au3 0.00108 -0.00238 -0.00028
Au4 0.00098 -0.00005 -0.00093
Au5 0.00114 0.00180 0.00082
Au6 -0.00081 0.00076 0.00201
Au7 -0.00178 0.00163 0.00011
Au8 0.00029 0.00377 -0.00221
Au9 -0.05563 0.00565 0.00777
Au10 0.10291 -0.01025 -0.01880
Au11 -0.00225 -0.00041 0.00092
Au12 0.00161 -0.00087 -0.00021
Au13 -0.00018 -0.00064 0.00177
Au14 0.00108 -0.00169 -0.00055
Au15 -0.00009 0.00285 0.00186
Au16 0.00002 -0.00348 0.00259
Au17 -0.00059 -0.00003 0.00093
Au18 0.00009 -0.00056 -0.00220
Au19 -0.00107 -0.00173 -0.00022
Au20 -0.00146 0.00199 0.00017
Au21 -0.00242 0.00116 0.00053
Au22 0.00228 -0.00127 -0.00043
Au23 -0.00134 0.00002 -0.00059
Au24 0.00119 0.00160 -0.00155
Au25 -0.00088 0.00150 0.00181
Au26 -0.00174 -0.00503 0.00000
Au27 -0.00123 -0.00167 0.00165
Au28 0.00172 0.00501 -0.00003
Au29 0.00087 -0.00139 -0.00178
Au30 0.00127 0.00016 0.00056

Au10 moved by 0.00061 0.01499 0.00000
Zn1 -0.00115 0.00034 0.00066
Zn2 -0.00466 0.00039 -0.01093
Zn3 0.00042 0.00331 0.00006
Zn4 0.00767 0.00741 -0.01146
Zn5 -0.00030 0.00251 0.00102
Zn6 -0.00172 0.00893 0.00011
Zn7 0.00041 0.00086 0.00008
Zn8 0.00261 0.00138 -0.00015
Zn9 -0.00061 -0.00353 -0.00026
Zn10 0.00118 -0.00023 -0.00078
Zn11 -0.00065 0.00079 -0.00064
Zn12 -0.00108 0.00131 -0.00018
Zn13 0.00093 -0.00143 -0.00030
Zn14 0.00140 -0.00070 -0.00060
Zn15 -0.00141 0.00078 0.00064
Zn16 -0.00071 0.00137 0.00036
Zn17 -0.00241 0.00214 -0.00049
Zn18 0.00217 -0.00204 0.00050
Ba1 0.00028 0.00544 0.01117
Ba2 -0.00053 0.00098 0.00304
Ba3 0.00070 0.00064 0.00178
Ba4 -0.00081 0.00038 -0.00116
Ba5 -0.00075 -0.00100 -0.00145
Ba6 0.00003 -0.00002 -0.00011
Au1 -0.01014 0.00824 -0.01265
Au2 0.00970 0.00084 -0.01656
Au3 0.00139 0.00074 -0.00045
Au4 0.00025 0.00054 -0.00027
Au5 0.00172 0.00294 0.00041
Au6 -0.00071 0.00437 0.00295
Au7 -0.00163 0.00238 -0.00011
Au8 0.00007 0.00414 -0.00392
Au9 -0.00546 -0.00948 0.00339
Au10 0.00629 -0.04080 0.02886
Au11 -0.00224 -0.00066 0.00199
Au12 0.00165 -0.00083 -0.00022
Au13 -0.00025 -0.00034 0.00215
Au14 0.00130 -0.00109 0.00056
Au15 -0.00042 0.00258 0.00190
Au16 0.00005 -0.00340 0.00264
Au17 -0.00067 -0.00014 0.00082
Au18 0.00077 -0.00048 -0.00151
Au19 -0.00113 -0.00168 -0.00032
Au20 -0.00145 0.00191 0.00029
Au21 -0.00240 0.00119 0.00058
Au22 0.00233 -0.00112 -0.00083
Au23 -0.00135 -0.00003 -0.00063
Au24 0.00129 0.00161 -0.00159
Au25 -0.00088 0.00136 0.00170
Au26 -0.00165 -0.00478 -0.00006
Au27 -0.00131 -0.00150 0.00147
Au28 0.00166 0.00499 -0.00009
Au29 0.00089 -0.00159 -0.00187
Au30 0.00131 0.00015 0.00047

Au10 moved by -0.00061 -0.01499 0.00000
Zn1 -0.00132 0.00001 0.00082
Zn2 0.00672 -0.00309 0.01145
Zn3 0.00083 0.00358 0.00037
Zn4 -0.01272 -0.00916 0.01080
Zn5 -0.00070 -0.00331 -0.00123
Zn6 0.00292 -0.00959 0.00110
Zn7 0.00076 0.00023 0.00010
Zn8 0.00202 0.00016 0.00140
Zn9 -0.00065 -0.00334 -0.00017
Zn10 0.00129 -0.00012 -0.00071
Zn11 -0.00098 0.00076 -0.00071
Zn12 -0.00100 0.00127 -0.00041
Zn13 0.00082 -0.00130 -0.00024
Zn14 0.00151 -0.00070 -0.00084
Zn15 -0.00150 0.00063 0.00082
Zn16 -0.00104 0.00135 0.00018
Zn17 -0.00225 0.00212 -0.00050
Zn18 0.00249 -0.00221 0.00047
Ba1 -0.00026 -0.00538 -0.01083
Ba2 0.00238 -0.00197 -0.00093
Ba3 0.00069 0.00078 0.00170
Ba4 -0.00103 0.00051 -0.00101
Ba5 -0.00063 -0.00041 -0.00203
Ba6 -0.00003 0.00003 0.00012
Au1 0.01468 -0.00702 0.01114
Au2 -0.01282 0.00068 0.01680
Au3 0.00155 -0.00460 0.00022
Au4 0.00104 -0.00041 -0.00153
Au5 0.00056 0.00069 0.00006
Au6 -0.00067 -0.00336 0.00126
Au7 -0.00092 0.00086 0.00050
Au8 -0.00021 0.00291 -0.00128
Au9 0.00616 0.00380 -0.00725
Au10 -0.00542 0.04125 -0.03337
Au11 -0.00183 -0.00072 0.00012
Au12 0.00156 -0.00086 -0.00026
Au13 -0.00060 -0.00057 0.00141
Au14 0.00125 -0.00211 -0.00097
Au15 -0.00013 0.00289 0.00197
Au16 0.00008 -0.00364 0.00265
Au17 -0.00063 -0.00001 0.00098
Au18 0.00059 -0.00046 -0.00279
Au19 -0.00114 -0.00191 -0.00014
Au20 -0.00149 0.00202 -0.00009
Au21 -0.00239 0.00127 0.00040
Au22 0.00247 -0.00134 -0.00015
Au23 -0.00138 -0.00010 -0.00055
Au24 0.00130 0.00156 -0.00149
Au25 -0.00086 0.00160 0.00195
Au26 -0.00166 -0.00519 0.00015
Au27 -0.00129 -0.00167 0.00161
Au28 0.00165 0.00498 0.00000
Au29 0.00085 -0.00137 -0.00178
Au30 0.00141 -0.00001 0.00070

Au10 moved by 0.00011 0.00000 0.01500
Zn1 -0.00105 -0.00029 0.00090
Zn2 0.02201 -0.00718 0.02454
Zn3 0.00029 0.00306 0.00053
Zn4 -0.01476 -0.01390 0.01773
Zn5 -0.00317 -0.00314 -0.00033
Zn6 0.00382 -0.00542 0.00082
Zn7 0.00082 0.00066 0.00028
Zn8 0.00255 0.00030 0.00074
Zn9 -0.00068 -0.00348 -0.00027
Zn10 0.00128 -0.00029 -0.00078
Zn11 -0.00109 0.00104 -0.00046
Zn12 -0.00120 0.00134 -0.00027
Zn13 0.00088 -0.00133 -0.00030
Zn14 0.00153 -0.00079 -0.00064
Zn15 -0.00161 0.00088 0.00076
Zn16 -0.00092 0.00134 0.00022
Zn17 -0.00232 0.00224 -0.00055
Zn18 0.00238 -0.00209 0.00041
Ba1 0.00087 0.01183 0.01674
Ba2 -0.00043 0.00068 0.00103
Ba3 0.00070 0.00066 0.00186
Ba4 -0.00094 0.00053 -0.00123
Ba5 -0.00051 -0.00090 -0.00155
Ba6 0.00000 -0.00007 -0.00018
Au1 0.01768 -0.01526 0.01653
Au2 -0.03074 -0.00972 0.02912
Au3 0.00160 -0.00206 -0.00047
Au4 0.00002 -0.00132 -0.00001
Au5 0.00111 0.00344 0.00152
Au6 -0.00087 -0.00168 0.00234
Au7 -0.00144 0.00278 0.00049
Au8 -0.00013 0.00724 -0.00073
Au9 -0.00908 0.00396 -0.00692
Au10 0.01638 0.03086 -0.10851
Au11 -0.00271 0.00018 0.00022
Au12 0.00167 -0.00085 -0.00007
Au13 -0.00042 -0.00008 0.00166
Au14 0.00119 -0.00205 0.00123
Au15 -0.00030 0.00217 0.00159
Au16 0.00006 -0.00336 0.00252
Au17 -0.00068 0.00003 0.00079
Au18 0.00052 -0.00055 -0.00158
Au19 -0.00117 -0.00166 -0.00003
Au20 -0.00147 0.00201 0.00019
Au21 -0.00244 0.00131 0.00050
Au22 0.00276 -0.00128 -0.00060
Au23 -0.00138 -0.00005 -0.00065
Au24 0.00122 0.00159 -0.00138
Au25 -0.00088 0.00143 0.00194
Au26 -0.00171 -0.00479 0.00023
Au27 -0.00127 -0.00140 0.00131
Au28 0.00169 0.00479 -0.00011
Au29 0.00087 -0.00147 -0.00175
Au30 0.00147 0.00007 0.00061

Au10 moved by -0.00011 0.00000 -0.01500
Zn1 -0.00142 0.00065 0.00059
Zn2 -0.02128 0.00527 -0.02581
Zn3 0.00096 0.00381 -0.00009
Zn4 0.00937 0.01158 -0.01810
Zn5 0.00201 0.00208 0.00017
Zn6 -0.00219 0.00390 0.00062
Zn7 0.00035 0.00043 -0.00010
Zn8 0.00209 0.00122 0.00050
Zn9 -0.00058 -0.00340 -0.00017
Zn10 0.00119 -0.00007 -0.00071
Zn11 -0.00054 0.00050 -0.00090
Zn12 -0.00088 0.00124 -0.00032
Zn13 0.00087 -0.00140 -0.00023
Zn14 0.00138 -0.00062 -0.00080
Zn15 -0.00130 0.00052 0.00069
Zn16 -0.00083 0.00138 0.00031
Zn17 -0.00234 0.00202 -0.00043
Zn18 0.00228 -0.00217 0.00057
Ba1 -0.00083 -0.01135 -0.01614
Ba2 0.00228 -0.00160 0.00116
Ba3 0.00069 0.00076 0.00163
Ba4 -0.00090 0.00036 -0.00094
Ba5 -0.00087 -0.00052 -0.00194
Ba6 0.00000 0.00007 0.00017
Au1 -0.01276 0.01576 -0.01780
Au2 0.02925 0.01223 -0.03054
Au3 0.00134 -0.00185 0.00029
Au4 0.00129 0.00144 -0.00185
Au5 0.00116 0.00016 -0.00109
Au6 -0.00049 0.00261 0.00194
Au7 -0.00111 0.00045 -0.00010
Au8 -0.00001 -0.00032 -0.00454
Au9 0.00966 -0.00940 0.00277
Au10 -0.01604 -0.03025 0.10657
Au11 -0.00138 -0.00153 0.00186
Au12 0.00154 -0.00084 -0.00040
Au13 -0.00043 -0.00082 0.00189
Au14 0.00137 -0.00115 -0.00158
Au15 -0.00025 0.00330 0.00229
Au16 0.00007 -0.00367 0.00276
Au17 -0.00062 -0.00017 0.00102
Au18 0.00083 -0.00039 -0.00267
Au19 -0.00110 -0.00192 -0.00042
Au20 -0.00147 0.00192 0.00002
Au21 -0.00236 0.00114 0.00048
Au22 0.00202 -0.00118 -0.00037
Au23 -0.00135 -0.00008 -0.00053
Au24 0.00137 0.00158 -0.00170
Au25 -0.00086 0.00153 0.00170
Au26 -0.00160 -0.00518 -0.00014
Au27 -0.00132 -0.00177 0.00176
Au28 0.00162 0.00518 0.00001
Au29 0.00088 -0.00150 -0.00190
Au30 0.00126 0.00007 0.00056

Au21 moved by 0.01500 -0.00006 0.00001
Zn1 -0.00149 0.00022 0.00091
Zn2 0.00102 -0.00132 0.00026
Zn3 0.00086 0.00355 0.00024
Zn4 -0.00235 -0.00077 -0.00060
Zn5 -0.00053 -0.00053 -0.00017
Zn6 0.00078 -0.00075 0.00063
Zn7 0.00050 0.00063 -0.00011
Zn8 0.00230 0.00072 0.00072
Zn9 -0.00476 -0.00400 -0.00038
Zn10 0.00473 -0.00158 -0.00198
Zn11 -0.00081 0.00083 -0.00081
Zn12 -0.00127 0.00121 -0.00041
Zn13 0.00147 -0.00180 0.00040
Zn14 0.05070 -0.00666 -0.00622
Zn15 -0.00167 0.00059 0.00069
Zn16 -0.00098 0.00107 0.00053
Zn17 -0.00292 0.00189 -0.00070
Zn18 0.00275 -0.00166 0.00013
Ba1 -0.00001 -0.00006 0.00026
Ba2 0.00092 -0.00036 0.00082
Ba3 0.00174 -0.00284 0.00000
Ba4 -0.00100 0.00043 -0.00144
Ba5 -0.00066 -0.00077 -0.00145
Ba6 0.00166 -0.00089 -0.00387
Au1 0.00197 0.00063 -0.00111
Au2 -0.00159 0.00086 0.00026
Au3 0.00151 -0.00204 -0.00024
Au4 0.00057 -0.00007 -0.00083
Au5 0.00113 0.00170 0.00035
Au6 -0.00075 0.00053 0.00213
Au7 -0.00124 0.00145 0.00021
Au8 -0.00003 0.00347 -0.00279
Au9 0.00027 -0.00268 -0.00180
Au10 0.00045 0.00045 -0.00182
Au11 -0.00199 -0.00066 0.00114
Au12 0.00158 -0.00062 -0.00002
Au13 -0.00031 -0.00053 0.00215
Au14 0.00127 -0.00155 -0.00026
Au15 -0.00029 0.00278 0.00184
Au16 0.00136 -0.00430 0.00107
Au17 0.01688 0.01077 0.02965
Au18 0.00069 -0.00060 -0.00201
Au19 -0.00103 -0.00183 -0.00041
Au20 -0.00145 0.00178 0.00008
Au21 -0.10498 -0.02021 -0.03026
Au22 0.00264 -0.00118 -0.00046
Au23 0.00594 -0.01518 0.01833
Au24 0.00267 -0.00065 -0.00303
Au25 0.00587 0.01782 -0.00975
Au26 -0.00153 -0.00474 0.00000
Au27 -0.00107 -0.00162 0.00149
Au28 0.01782 0.03101 0.01019
Au29 0.00088 -0.00165 -0.00227
Au30 0.00179 -0.00033 0.00076

Au21 moved by -0.01500 0.00006 -0.00001
Zn1 -0.00098 0.00013 0.00058
Zn2 0.00107 -0.00126 0.00033
Zn3 0.00040 0.00333 0.00020
Zn4 -0.00228 -0.00077 -0.00061
Zn5 -0.00064 -0.00056 -0.00002
Zn6 0.00086 -0.00079 0.00072
Zn7 0.00067 0.00045 0.00031
Zn8 0.00233 0.00083 0.00050
Zn9 0.00351 -0.00299 0.00005
Zn10 -0.00225 0.00127 0.00044
Zn11 -0.00082 0.00071 -0.00054
Zn12 -0.00082 0.00135 -0.00020
Zn13 0.00029 -0.00093 -0.00094
Zn14 -0.04732 0.00497 0.00495
Zn15 -0.00124 0.00081 0.00076
Zn16 -0.00076 0.00167 0.00005
Zn17 -0.00175 0.00234 -0.00026
Zn18 0.00192 -0.00260 0.00087
Ba1 0.00000 0.00006 -0.00026
Ba2 0.00092 -0.00054 0.00135
Ba3 -0.00036 0.00415 0.00343
Ba4 -0.00083 0.00047 -0.00073
Ba5 -0.00073 -0.00064 -0.00203
Ba6 -0.00167 0.00092 0.00400
Au1 0.00210 0.00073 -0.00097
Au2 -0.00162 0.00082 0.00021
Au3 0.00143 -0.00189 0.00004
Au4 0.00072 0.00022 -0.00097
Au5 0.00115 0.00188 0.00010
Au6 -0.00060 0.00040 0.00216
Au7 -0.00131 0.00175 0.00018
Au8 -0.00011 0.00356 -0.00249
Au9 0.00028 -0.00280 -0.00208
Au10 0.00040 0.00046 -0.00174
Au11 -0.00208 -0.00070 0.00094
Au12 0.00163 -0.00107 -0.00046
Au13 -0.00054 -0.00038 0.00141
Au14 0.00129 -0.00165 -0.00013
Au15 -0.00026 0.00269 0.00204
Au16 -0.00129 -0.00272 0.00415
Au17 -0.01856 -0.01135 -0.02911
Au18 0.00067 -0.00034 -0.00228
Au19 -0.00125 -0.00176 -0.00005
Au20 -0.00148 0.00216 0.00012
Au21 0.09974 0.02329 0.03087
Au22 0.00215 -0.00129 -0.00052
Au23 -0.00860 0.01460 -0.01891
Au24 -0.00002 0.00391 -0.00004
Au25 -0.00770 -0.01543 0.01377
Au26 -0.00178 -0.00523 0.00009
Au27 -0.00152 -0.00156 0.00159
Au28 -0.01414 -0.01984 -0.00991
Au29 0.00087 -0.00130 -0.00136
Au30 0.00093 0.00045 0.00041

Au21 moved by 0.00061 0.01499 0.00000
Zn1 -0.00127 0.00021 0.00070
Zn2 0.00106 -0.00118 0.00026
Zn3 0.00068 0.00335 0.00044
Zn4 -0.00225 -0.00083 -0.00063
Zn5 -0.00070 -0.00048 -0.00007
Zn6 0.00091 -0.00079 0.00068
Zn7 0.00041 0.00078 0.00002
Zn8 0.00225 0.00070 0.00071
Zn9 -0.00211 0.01491 -0.02472
Zn10 0.00165 0.00010 -0.00314
Zn11 -0.00072 0.00066 -0.00051
Zn12 -0.00102 0.00065 -0.00027
Zn13 0.00154 0.00131 -0.00006
Zn14 0.00827 -0.00598 0.00207
Zn15 -0.00150 0.00050 0.00082
Zn16 -0.00094 0.00159 0.00162
Zn17 -0.00288 0.00172 -0.00313
Zn18 0.00245 -0.00148 -0.00034
Ba1 -0.00005 0.00001 0.00012
Ba2 0.00099 -0.00046 0.00112
Ba3 -0.00341 0.01161 0.00653
Ba4 -0.00062 0.00066 -0.00119
Ba5 -0.00085 -0.00062 -0.00191
Ba6 -0.00142 -0.00059 0.00278
Au1 0.00195 0.00082 -0.00097
Au2 -0.00157 0.00089 0.00017
Au3 0.00152 -0.00193 -0.00009
Au4 0.00057 0.00013 -0.00084
Au5 0.00104 0.00163 0.00012
Au6 -0.00071 0.00044 0.00206
Au7 -0.00130 0.00159 0.00004
Au8 -0.00014 0.00345 -0.00263
Au9 0.00025 -0.00280 -0.00191
Au10 0.00049 0.00041 -0.00169
Au11 -0.00196 -0.00062 0.00104
Au12 0.00162 -0.00042 0.00055
Au13 -0.00038 -0.00035 0.00174
Au14 0.00122 -0.00163 -0.00023
Au15 -0.00023 0.00267 0.00191
Au16 -0.00012 -0.00472 0.00043
Au17 0.00699 0.00067 0.01242
Au18 0.00077 -0.00031 -0.00201
Au19 -0.00100 -0.00220 0.00118
Au20 -0.00192 0.00222 0.00096
Au21 -0.02916 -0.09213 0.02096
Au22 0.00247 -0.00107 -0.00038
Au23 -0.01681 0.01073 -0.02011
Au24 -0.00586 0.01033 0.00179
Au25 0.01488 0.02110 -0.01106
Au26 -0.00141 -0.00506 -0.00022
Au27 -0.00119 -0.00165 0.00155
Au28 0.02742 0.03215 0.01487
Au29 0.00057 -0.00127 -0.00254
Au30 0.00154 0.00058 0.00101

Au21 moved by -0.00061 -0.01499 0.00000
Zn1 -0.00121 0.00014 0.00079
Zn2 0.00102 -0.00140 0.00033
Zn3 0.00058 0.00353 -0.00001
Zn4 -0.00239 -0.00072 -0.00059
Zn5 -0.00046 -0.00060 -0.00012
Zn6 0.00072 -0.00075 0.00067
Zn7 0.00077 0.00030 0.00017
Zn8 0.00239 0.00085 0.00050
Zn9 0.00083 -0.02094 0.02298
Zn10 0.00081 -0.00051 0.00162
Zn11 -0.00092 0.00088 -0.00085
Zn12 -0.00107 0.00193 -0.00032
Zn13 0.00021 -0.00404 -0.00042
Zn14 -0.00546 0.00458 -0.00358
Zn15 -0.00141 0.00091 0.00063
Zn16 -0.00080 0.00113 -0.00106
Zn17 -0.00177 0.00253 0.00219
Zn18 0.00221 -0.00277 0.00134
Ba1 0.00004 -0.00001 -0.00012
Ba2 0.00086 -0.00044 0.00105
Ba3 0.00499 -0.01059 -0.00325
Ba4 -0.00122 0.00024 -0.00098
Ba5 -0.00055 -0.00080 -0.00157
Ba6 0.00138 0.00059 -0.00274
Au1 0.00212 0.00054 -0.00111
Au2 -0.00164 0.00079 0.00031
Au3 0.00142 -0.00200 -0.00012
Au4 0.00073 0.00001 -0.00096
Au5 0.00123 0.00195 0.00033
Au6 -0.00064 0.00050 0.00222
Au7 -0.00125 0.00160 0.00035
Au8 0.00000 0.00358 -0.00265
Au9 0.00030 -0.00269 -0.00197
Au10 0.00036 0.00050 -0.00186
Au11 -0.00211 -0.00074 0.00103
Au12 0.00158 -0.00128 -0.00104
Au13 -0.00048 -0.00056 0.00181
Au14 0.00134 -0.00157 -0.00015
Au15 -0.00032 0.00281 0.00198
Au16 0.00022 -0.00231 0.00489
Au17 -0.00829 -0.00063 -0.01065
Au18 0.00059 -0.00062 -0.00228
Au19 -0.00129 -0.00137 -0.00164
Au20 -0.00101 0.00171 -0.00077
Au21 0.02334 0.09289 -0.02081
Au22 0.00234 -0.00136 -0.00061
Au23 0.01464 -0.01106 0.01963
Au24 0.00818 -0.00664 -0.00475
Au25 -0.01754 -0.01913 0.01554
Au26 -0.00190 -0.00490 0.00031
Au27 -0.00141 -0.00153 0.00153
Au28 -0.02244 -0.02042 -0.01426
Au29 0.00118 -0.00169 -0.00112
Au30 0.00119 -0.00044 0.00016

Au21 moved by 0.00011 0.00000 0.01500
Zn1 -0.00117 0.00022 0.00063
Zn2 0.00101 -0.00130 0.00025
Zn3 0.00058 0.00363 0.00002
Zn4 -0.00244 -0.00072 -0.00062
Zn5 -0.00055 -0.00062 -0.00013
Zn6 0.00079 -0.00078 0.00076
Zn7 0.00048 0.00074 0.00026
Zn8 0.00239 0.00084 0.00056
Zn9 -0.00180 -0.02487 0.01825
Zn10 0.00203 -0.00273 -0.00005
Zn11 -0.00098 0.00033 -0.00091
Zn12 -0.00064 -0.00022 -0.00044
Zn13 0.00123 -0.00167 0.00029
Zn14 0.00837 0.00227 -0.00581
Zn15 -0.00131 0.00089 0.00055
Zn16 -0.00099 0.00050 -0.00038
Zn17 -0.00229 0.00414 -0.00040
Zn18 0.00246 -0.00264 0.00188
Ba1 0.00005 0.00006 0.00009
Ba2 0.00084 -0.00043 0.00117
Ba3 -0.00059 0.00397 0.00239
Ba4 -0.00067 0.00034 -0.00086
Ba5 -0.00057 -0.00078 -0.00174
Ba6 -0.00586 0.00355 0.01169
Au1 0.00207 0.00066 -0.00067
Au2 -0.00156 0.00077 0.00025
Au3 0.00151 -0.00189 -0.00013
Au4 0.00067 0.00012 -0.00076
Au5 0.00118 0.00173 0.00030
Au6 -0.00062 0.00052 0.00208
Au7 -0.00142 0.00157 0.00011
Au8 -0.00014 0.00340 -0.00260
Au9 0.00038 -0.00267 -0.00206
Au10 0.00039 0.00054 -0.00177
Au11 -0.00198 -0.00089 0.00095
Au12 0.00177 -0.00008 0.00138
Au13 -0.00049 -0.00079 0.00167
Au14 0.00126 -0.00174 -0.00028
Au15 0.00004 0.00285 0.00214
Au16 -0.00562 -0.00096 0.00753
Au17 0.02515 0.01585 0.02980
Au18 0.00061 -0.00057 -0.00214
Au19 -0.00196 -0.00095 -0.00034
Au20 -0.00119 0.00216 -0.00040
Au21 -0.03300 0.02374 -0.09046
Au22 0.00243 -0.00111 -0.00020
Au23 0.01681 -0.01713 0.02256
Au24 0.00095 -0.00039 -0.00323
Au25 -0.01401 -0.01397 0.00813
Au26 -0.00187 -0.00533 0.00033
Au27 -0.00133 -0.00158 0.00168
Au28 0.00746 0.01300 -0.00052
Au29 0.00113 -0.00166 -0.00182
Au30 0.00103 0.00007 0.00101

Au21 moved by -0.00011 0.00000 -0.01500
Zn1 -0.00130 0.00013 0.00086
Zn2 0.00108 -0.00127 0.00034
Zn3 0.00068 0.00324 0.00042
Zn4 -0.00219 -0.00083 -0.00060
Zn5 -0.00062 -0.00047 -0.00006
Zn6 0.00084 -0.00076 0.00059
Zn7 0.00068 0.00034 -0.00007
Zn8 0.00224 0.00071 0.00066
Zn9 0.00056 0.01930 -0.01961
Zn10 0.00043 0.00241 -0.00140
Zn11 -0.00065 0.00121 -0.00045
Zn12 -0.00147 0.00279 -0.00018
Zn13 0.00052 -0.00106 -0.00082
Zn14 -0.00544 -0.00361 0.00438
Zn15 -0.00159 0.00052 0.00090
Zn16 -0.00075 0.00221 0.00096
Zn17 -0.00238 0.00010 -0.00057
Zn18 0.00220 -0.00164 -0.00085
Ba1 -0.00006 -0.00006 -0.00010
Ba2 0.00101 -0.00047 0.00101
Ba3 0.00202 -0.00262 0.00108
Ba4 -0.00116 0.00055 -0.00133
Ba5 -0.00082 -0.00063 -0.00174
Ba6 0.00562 -0.00338 -0.01124
Au1 0.00200 0.00070 -0.00141
Au2 -0.00164 0.00091 0.00022
Au3 0.00142 -0.00204 -0.00008
Au4 0.00062 0.00002 -0.00104
Au5 0.00109 0.00186 0.00016
Au6 -0.00073 0.00042 0.00221
Au7 -0.00113 0.00163 0.00027
Au8 0.00001 0.00363 -0.00268
Au9 0.00016 -0.00281 -0.00182
Au10 0.00047 0.00036 -0.00178
Au11 -0.00209 -0.00046 0.00111
Au12 0.00143 -0.00164 -0.00188
Au13 -0.00036 -0.00011 0.00190
Au14 0.00129 -0.00146 -0.00010
Au15 -0.00059 0.00264 0.00174
Au16 0.00592 -0.00614 -0.00255
Au17 -0.02820 -0.01683 -0.02985
Au18 0.00075 -0.00037 -0.00215
Au19 -0.00031 -0.00263 -0.00013
Au20 -0.00173 0.00178 0.00059
Au21 0.02941 -0.02022 0.09315
Au22 0.00236 -0.00134 -0.00080
Au23 -0.01859 0.01598 -0.02277
Au24 0.00169 0.00351 0.00014
Au25 0.01188 0.01645 -0.00439
Au26 -0.00143 -0.00465 -0.00024
Au27 -0.00126 -0.00159 0.00139
Au28 -0.00421 -0.00310 0.00028
Au29 0.00062 -0.00130 -0.00183
Au30 0.00169 0.00007 0.00017

Au23 moved by 0.01500 -0.00006 0.00001
Zn1 -0.00108 0.00013 0.00066
Zn2 0.00103 -0.00128 0.00028
Zn3 0.00057 0.00344 0.00016
Zn4 -0.00234 -0.00079 -0.00058
Zn5 -0.00050 -0.00060 -0.00002
Zn6 0.00074 -0.00068 0.00070
Zn7 0.00041 0.00053 0.00004
Zn8 0.00237 0.00084 0.00059
Zn9 -0.00028 -0.00346 -0.00025
Zn10 0.00112 0.00004 -0.00088
Zn11 -0.00078 0.00073 -0.00073
Zn12 -0.00083 0.00128 -0.00027
Zn13 0.00184 0.00311 -0.00109
Zn14 0.00744 0.00963 -0.01230
Zn15 -0.00124 0.00038 0.00085
Zn16 0.01162 -0.00524 0.02462
Zn17 -0.00076 -0.00561 0.00049
Zn18 0.01200 0.00432 -0.02004
Ba1 0.00004 0.00000 -0.00003
Ba2 0.00094 -0.00048 0.00108
Ba3 -0.00039 0.00099 0.00201
Ba4 -0.00085 0.00049 -0.00119
Ba5 -0.00086 -0.00061 -0.00144
Ba6 0.00414 -0.00147 -0.00104
Au1 0.00202 0.00080 -0.00107
Au2 -0.00166 0.00089 0.00022
Au3 0.00120 -0.00198 -0.00015
Au4 0.00051 0.00011 -0.00088
Au5 0.00118 0.00184 0.00032
Au6 -0.00064 0.00041 0.00214
Au7 -0.00127 0.00162 0.00017
Au8 0.00016 0.00361 -0.00264
Au9 0.00025 -0.00284 -0.00203
Au10 0.00040 0.00047 -0.00180
Au11 -0.00204 -0.00067 0.00095
Au12 0.00159 -0.00087 -0.00032
Au13 -0.00033 -0.00051 0.00188
Au14 0.00127 -0.00156 -0.00018
Au15 -0.00052 0.00271 0.00207
Au16 -0.00023 -0.00360 0.00260
Au17 -0.00079 -0.00038 0.00178
Au18 0.00081 -0.00047 -0.00218
Au19 -0.00132 -0.00181 -0.00008
Au20 -0.00100 0.00204 0.00000
Au21 0.00485 -0.01461 0.01788
Au22 0.00283 -0.00108 -0.00082
Au23 -0.13480 0.01319 -0.00711
Au24 0.00178 0.00152 -0.00125
Au25 0.09277 -0.00160 -0.00086
Au26 -0.00219 -0.00499 -0.00003
Au27 -0.00149 -0.00169 0.00137
Au28 0.00097 0.00487 -0.00018
Au29 0.00044 -0.00136 -0.00186
Au30 0.00091 0.00026 0.00044

Au23 moved by -0.01500 0.00006 -0.00001
Zn1 -0.00139 0.00023 0.00084
Zn2 0.00106 -0.00129 0.00031
Zn3 0.00069 0.00344 0.00028
Zn4 -0.00229 -0.00076 -0.00064
Zn5 -0.00067 -0.00049 -0.00017
Zn6 0.00090 -0.00087 0.00065
Zn7 0.00075 0.00055 0.00016
Zn8 0.00226 0.00071 0.00062
Zn9 -0.00097 -0.00341 -0.00021
Zn10 0.00136 -0.00039 -0.00063
Zn11 -0.00086 0.00081 -0.00061
Zn12 -0.00126 0.00129 -0.00032
Zn13 -0.00007 -0.00604 0.00058
Zn14 -0.00442 -0.01061 0.01030
Zn15 -0.00168 0.00102 0.00061
Zn16 -0.01310 0.00765 -0.02307
Zn17 -0.00390 0.00955 -0.00145
Zn18 -0.00746 -0.00889 0.02185
Ba1 -0.00004 0.00000 0.00003
Ba2 0.00090 -0.00041 0.00110
Ba3 0.00178 0.00039 0.00138
Ba4 -0.00099 0.00040 -0.00097
Ba5 -0.00053 -0.00080 -0.00203
Ba6 -0.00414 0.00170 0.00115
Au1 0.00205 0.00056 -0.00100
Au2 -0.00155 0.00079 0.00025
Au3 0.00174 -0.00196 -0.00005
Au4 0.00079 0.00004 -0.00093
Au5 0.00109 0.00175 0.00014
Au6 -0.00072 0.00052 0.00215
Au7 -0.00128 0.00157 0.00022
Au8 -0.00029 0.00343 -0.00265
Au9 0.00030 -0.00264 -0.00185
Au10 0.00045 0.00043 -0.00176
Au11 -0.00202 -0.00069 0.00112
Au12 0.00162 -0.00082 -0.00015
Au13 -0.00052 -0.00040 0.00168
Au14 0.00128 -0.00163 -0.00021
Au15 -0.00003 0.00277 0.00181
Au16 0.00036 -0.00343 0.00269
Au17 -0.00049 0.00024 0.00000
Au18 0.00054 -0.00047 -0.00211
Au19 -0.00095 -0.00177 -0.00036
Au20 -0.00194 0.00190 0.00020
Au21 -0.00968 0.01757 -0.01755
Au22 0.00197 -0.00139 -0.00016
Au23 0.13132 -0.01196 0.00662
Au24 0.00081 0.00166 -0.00182
Au25 -0.09403 0.00324 0.00307
Au26 -0.00111 -0.00499 0.00009
Au27 -0.00111 -0.00149 0.00172
Au28 0.00234 0.00510 0.00011
Au29 0.00131 -0.00160 -0.00176
Au30 0.00183 -0.00012 0.00072

Au23 moved by 0.00061 0.01499 0.00000
Zn1 -0.00127 0.00011 0.00024
Zn2 0.00115 -0.00121 0.00048
Zn3 0.00072 0.00337 0.00020
Zn4 -0.00241 -0.00069 -0.00063
Zn5 -0.00049 -0.00057 -0.00020
Zn6 0.00067 -0.00101 0.00056
Zn7 0.00032 0.00047 0.00027
Zn8 0.00237 0.00075 0.00054
Zn9 -0.00075 -0.00290 -0.00076
Zn10 0.00107 -0.00021 -0.00028
Zn11 -0.00049 0.00081 -0.00050
Zn12 -0.00103 0.00129 -0.00017
Zn13 0.00146 0.00324 -0.00019
Zn14 0.01152 0.00686 -0.01030
Zn15 -0.00131 0.00088 0.00044
Zn16 -0.00989 0.00477 -0.01431
Zn17 -0.00491 0.01117 0.00008
Zn18 0.01159 0.00198 -0.01497
Ba1 0.00005 -0.00008 -0.00007
Ba2 0.00098 -0.00052 0.00112
Ba3 0.00103 0.00363 0.00892
Ba4 -0.00087 0.00071 -0.00114
Ba5 -0.00064 -0.00101 -0.00134
Ba6 -0.00198 -0.00007 0.00142
Au1 0.00212 0.00066 -0.00107
Au2 -0.00165 0.00087 0.00015
Au3 0.00133 -0.00185 -0.00012
Au4 0.00061 0.00014 -0.00119
Au5 0.00117 0.00184 -0.00011
Au6 -0.00078 0.00047 0.00228
Au7 -0.00130 0.00158 0.00013
Au8 -0.00002 0.00327 -0.00269
Au9 0.00031 -0.00278 -0.00181
Au10 0.00034 0.00049 -0.00176
Au11 -0.00205 -0.00060 0.00098
Au12 0.00148 -0.00085 -0.00004
Au13 -0.00051 -0.00037 0.00178
Au14 0.00130 -0.00153 -0.00024
Au15 -0.00031 0.00270 0.00174
Au16 -0.00007 -0.00356 0.00247
Au17 -0.00046 0.00045 0.00237
Au18 0.00066 -0.00046 -0.00216
Au19 -0.00105 -0.00206 -0.00001
Au20 -0.00135 0.00186 0.00011
Au21 -0.01722 0.01218 -0.01555
Au22 0.00203 -0.00070 -0.00050
Au23 0.00576 -0.04605 0.03882
Au24 0.00114 0.00211 -0.00228
Au25 0.00056 -0.00780 0.01024
Au26 -0.00184 -0.00475 -0.00029
Au27 -0.00128 -0.00151 0.00262
Au28 0.00179 0.01006 -0.00094
Au29 0.00081 -0.00095 -0.00074
Au30 0.00155 0.00537 -0.00160

Au23 moved by -0.00061 -0.01499 0.00000
Zn1 -0.00119 0.00024 0.00124
Zn2 0.00093 -0.00137 0.00011
Zn3 0.00054 0.00350 0.00023
Zn4 -0.00223 -0.00086 -0.00059
Zn5 -0.00068 -0.00051 0.00001
Zn6 0.00096 -0.00054 0.00079
Zn7 0.00085 0.00062 -0.00008
Zn8 0.00226 0.00079 0.00068
Zn9 -0.00050 -0.00396 0.00029
Zn10 0.00140 -0.00013 -0.00124
Zn11 -0.00115 0.00073 -0.00086
Zn12 -0.00106 0.00129 -0.00042
Zn13 0.00004 -0.00632 -0.00036
Zn14 -0.00819 -0.00806 0.00839
Zn15 -0.00160 0.00052 0.00101
Zn16 0.00825 -0.00186 0.01497
Zn17 0.00071 -0.00768 -0.00105
Zn18 -0.00710 -0.00613 0.01623
Ba1 -0.00005 0.00008 0.00007
Ba2 0.00086 -0.00038 0.00105
Ba3 0.00035 -0.00224 -0.00565
Ba4 -0.00098 0.00018 -0.00102
Ba5 -0.00075 -0.00040 -0.00215
Ba6 0.00194 0.00016 -0.00138
Au1 0.00195 0.00070 -0.00101
Au2 -0.00156 0.00081 0.00032
Au3 0.00161 -0.00207 -0.00007
Au4 0.00069 0.00000 -0.00062
Au5 0.00110 0.00175 0.00056
Au6 -0.00057 0.00047 0.00201
Au7 -0.00126 0.00162 0.00025
Au8 -0.00012 0.00377 -0.00258
Au9 0.00024 -0.00271 -0.00207
Au10 0.00052 0.00041 -0.00180
Au11 -0.00201 -0.00076 0.00109
Au12 0.00173 -0.00083 -0.00043
Au13 -0.00034 -0.00054 0.00177
Au14 0.00125 -0.00166 -0.00015
Au15 -0.00023 0.00278 0.00214
Au16 0.00020 -0.00346 0.00283
Au17 -0.00083 -0.00058 -0.00054
Au18 0.00070 -0.00047 -0.00213
Au19 -0.00122 -0.00152 -0.00044
Au20 -0.00159 0.00207 0.00009
Au21 0.01184 -0.00952 0.01587
Au22 0.00277 -0.00176 -0.00048
Au23 -0.00823 0.04622 -0.03907
Au24 0.00144 0.00105 -0.00078
Au25 -0.00249 0.01093 -0.00665
Au26 -0.00147 -0.00525 0.00030
Au27 -0.00131 -0.00167 0.00047
Au28 0.00153 -0.00013 0.00086
Au29 0.00093 -0.00205 -0.00288
Au30 0.00117 -0.00527 0.00285

Au23 moved by 0.00011 0.00000 0.01500
Zn1 -0.00092 -0.00002 0.00016
Zn2 0.00095 -0.00135 0.00028
Zn3 0.00042 0.00381 0.00001
Zn4 -0.00231 -0.00075 -0.00059
Zn5 -0.00039 -0.00067 -0.00008
Zn6 0.00066 -0.00072 0.00066
Zn7 0.00051 0.00062 0.00011
Zn8 0.00238 0.00077 0.00059
Zn9 -0.00016 -0.00379 -0.00008
Zn10 0.00090 0.00022 -0.00128
Zn11 -0.00077 0.00068 -0.00078
Zn12 -0.00084 0.00153 -0.00032
Zn13 -0.00065 -0.00309 -0.00097
Zn14 -0.00938 -0.01096 0.01392
Zn15 -0.00163 0.00089 0.00097
Zn16 0.02337 -0.00743 0.02904
Zn17 0.00019 -0.00151 -0.00135
Zn18 -0.02037 -0.01151 0.02739
Ba1 -0.00006 -0.00009 -0.00004
Ba2 0.00097 -0.00039 0.00101
Ba3 0.00109 0.00826 0.01379
Ba4 -0.00092 0.00018 -0.00109
Ba5 -0.00063 -0.00154 -0.00051
Ba6 -0.00067 -0.00047 -0.00008
Au1 0.00198 0.00069 -0.00097
Au2 -0.00168 0.00065 0.00030
Au3 0.00148 -0.00195 -0.00041
Au4 0.00072 0.00033 -0.00128
Au5 0.00117 0.00195 0.00044
Au6 -0.00067 0.00042 0.00216
Au7 -0.00120 0.00161 0.00026
Au8 0.00007 0.00356 -0.00276
Au9 0.00027 -0.00273 -0.00190
Au10 0.00043 0.00041 -0.00184
Au11 -0.00208 -0.00063 0.00097
Au12 0.00175 -0.00081 -0.00032
Au13 -0.00040 -0.00057 0.00180
Au14 0.00123 -0.00151 -0.00022
Au15 -0.00027 0.00292 0.00234
Au16 -0.00007 -0.00333 0.00306
Au17 -0.00057 -0.00095 0.00174
Au18 0.00065 -0.00037 -0.00228
Au19 -0.00127 -0.00190 -0.00052
Au20 -0.00137 0.00210 0.00026
Au21 0.01568 -0.01900 0.02267
Au22 0.00258 -0.00080 -0.00008
Au23 -0.00887 0.03939 -0.10016
Au24 0.00129 0.00305 -0.00137
Au25 -0.00227 0.00816 -0.00787
Au26 -0.00204 -0.00181 0.00422
Au27 -0.00148 -0.00367 0.00156
Au28 0.00102 0.00337 -0.00021
Au29 0.00098 0.00092 -0.00143
Au30 0.00121 -0.00216 0.00107

Au23 moved by -0.00011 0.00000 -0.01500
Zn1 -0.00152 0.00036 0.00131
Zn2 0.00114 -0.00122 0.00031
Zn3 0.00082 0.00306 0.00042
Zn4 -0.00233 -0.00080 -0.00063
Zn5 -0.00078 -0.00042 -0.00011
Zn6 0.00098 -0.00083 0.00069
Zn7 0.00067 0.00047 0.00008
Zn8 0.00225 0.00078 0.00063
Zn9 -0.00111 -0.00307 -0.00038
Zn10 0.00159 -0.00058 -0.00022
Zn11 -0.00087 0.00086 -0.00057
Zn12 -0.00125 0.00105 -0.00027
Zn13 0.00241 0.00037 0.00040
Zn14 0.01297 0.01019 -0.01604
Zn15 -0.00127 0.00051 0.00048
Zn16 -0.02356 0.00938 -0.02672
Zn17 -0.00487 0.00580 0.00029
Zn18 0.02359 0.00642 -0.02471
Ba1 0.00006 0.00010 0.00004
Ba2 0.00087 -0.00051 0.00116
Ba3 0.00027 -0.00716 -0.01079
Ba4 -0.00092 0.00071 -0.00109
Ba5 -0.00077 0.00013 -0.00296
Ba6 0.00067 0.00050 0.00007
Au1 0.00209 0.00066 -0.00111
Au2 -0.00153 0.00103 0.00017
Au3 0.00146 -0.00197 0.00021
Au4 0.00058 -0.00019 -0.00053
Au5 0.00110 0.00164 0.00002
Au6 -0.00068 0.00052 0.00213
Au7 -0.00136 0.00159 0.00012
Au8 -0.00021 0.00348 -0.00251
Au9 0.00028 -0.00275 -0.00198
Au10 0.00042 0.00049 -0.00172
Au11 -0.00199 -0.00072 0.00111
Au12 0.00146 -0.00087 -0.00015
Au13 -0.00046 -0.00034 0.00175
Au14 0.00133 -0.00169 -0.00017
Au15 -0.00028 0.00256 0.00154
Au16 0.00021 -0.00370 0.00220
Au17 -0.00073 0.00082 0.00002
Au18 0.00070 -0.00057 -0.00201
Au19 -0.00100 -0.00168 0.00006
Au20 -0.00157 0.00182 -0.00005
Au21 -0.02150 0.02252 -0.02264
Au22 0.00222 -0.00164 -0.00091
Au23 0.00646 -0.03936 0.09755
Au24 0.00130 0.00009 -0.00171
Au25 0.00045 -0.00526 0.01169
Au26 -0.00128 -0.00807 -0.00412
Au27 -0.00112 0.00047 0.00158
Au28 0.00230 0.00659 0.00014
Au29 0.00077 -0.00388 -0.00217
Au30 0.00152 0.00228 0.00008

Au24 moved by 0.01500 -0.00006 0.00001
Zn1 -0.00128 0.00008 0.00090
Zn2 0.00103 -0.00126 0.00038
Zn3 0.00052 0.00327 0.00028
Zn4 -0.00237 -0.00088 -0.00055
Zn5 -0.00060 -0.00049 -0.00013
Zn6 0.00079 -0.00077 0.00073
Zn7 0.00061 0.00061 0.00006
Zn8 0.00233 0.00078 0.00061
Zn9 0.00866 -0.01231 -0.02199
Zn10 0.00861 0.00557 0.01291
Zn11 -0.00072 0.00089 -0.00058
Zn12 -0.00095 0.00109 -0.00036
Zn13 0.01149 0.00922 0.01830
Zn14 0.00177 0.00297 0.00034
Zn15 -0.00138 0.00070 0.00059
Zn16 -0.00075 0.00136 0.00035
Zn17 0.00661 -0.00956 -0.01853
Zn18 0.00231 -0.00243 0.00034
Ba1 -0.00004 0.00008 0.00003
Ba2 0.00092 -0.00047 0.00115
Ba3 0.00698 0.00164 0.00118
Ba4 -0.00104 0.00048 -0.00108
Ba5 -0.00055 -0.00072 -0.00173
Ba6 -0.00051 0.00014 -0.00008
Au1 0.00213 0.00081 -0.00115
Au2 -0.00150 0.00086 0.00031
Au3 0.00136 -0.00196 -0.00019
Au4 0.00048 0.00004 -0.00094
Au5 0.00112 0.00170 0.00028
Au6 -0.00078 0.00047 0.00212
Au7 -0.00134 0.00159 0.00023
Au8 -0.00022 0.00363 -0.00270
Au9 0.00033 -0.00279 -0.00202
Au10 0.00054 0.00044 -0.00185
Au11 -0.00206 -0.00065 0.00103
Au12 0.00170 -0.00107 -0.00037
Au13 -0.00049 -0.00046 0.00180
Au14 0.00119 -0.00162 -0.00015
Au15 -0.00034 0.00276 0.00195
Au16 -0.00157 -0.00349 0.00244
Au17 -0.00051 -0.00006 0.00077
Au18 0.00072 -0.00054 -0.00224
Au19 -0.00177 -0.00208 0.00005
Au20 -0.00119 0.00173 -0.00042
Au21 -0.00110 -0.00596 0.00011
Au22 0.00263 -0.00113 -0.00053
Au23 -0.00087 -0.00024 -0.00060
Au24 -0.11261 0.00510 0.00997
Au25 -0.00249 0.00118 0.00184
Au26 -0.00158 -0.00470 0.00002
Au27 -0.00073 -0.00160 0.00144
Au28 0.07486 0.00943 -0.00305
Au29 0.00049 -0.00148 -0.00169
Au30 0.00117 0.00010 0.00043

Au24 moved by -0.01500 0.00006 -0.00001
Zn1 -0.00120 0.00027 0.00058
Zn2 0.00105 -0.00131 0.00021
Zn3 0.00074 0.00361 0.00016
Zn4 -0.00226 -0.00067 -0.00067
Zn5 -0.00057 -0.00059 -0.00006
Zn6 0.00085 -0.00078 0.00062
Zn7 0.00056 0.00048 0.00013
Zn8 0.00230 0.00077 0.00060
Zn9 -0.00985 0.00505 0.02079
Zn10 -0.00636 -0.00627 -0.01507
Zn11 -0.00091 0.00066 -0.00078
Zn12 -0.00114 0.00148 -0.00023
Zn13 -0.00952 -0.01147 -0.01798
Zn14 0.00116 -0.00444 -0.00177
Zn15 -0.00154 0.00070 0.00086
Zn16 -0.00100 0.00139 0.00019
Zn17 -0.01141 0.01428 0.01832
Zn18 0.00235 -0.00183 0.00065
Ba1 0.00004 -0.00008 -0.00004
Ba2 0.00092 -0.00042 0.00102
Ba3 -0.00554 0.00008 0.00212
Ba4 -0.00080 0.00041 -0.00108
Ba5 -0.00084 -0.00070 -0.00176
Ba6 0.00051 -0.00020 0.00013
Au1 0.00195 0.00055 -0.00093
Au2 -0.00171 0.00082 0.00016
Au3 0.00157 -0.00197 -0.00002
Au4 0.00082 0.00011 -0.00086
Au5 0.00115 0.00189 0.00017
Au6 -0.00057 0.00046 0.00217
Au7 -0.00122 0.00161 0.00015
Au8 0.00009 0.00340 -0.00258
Au9 0.00022 -0.00269 -0.00185
Au10 0.00032 0.00046 -0.00170
Au11 -0.00201 -0.00071 0.00105
Au12 0.00150 -0.00062 -0.00010
Au13 -0.00036 -0.00044 0.00176
Au14 0.00137 -0.00159 -0.00024
Au15 -0.00021 0.00272 0.00193
Au16 0.00170 -0.00355 0.00283
Au17 -0.00078 -0.00007 0.00104
Au18 0.00063 -0.00039 -0.00205
Au19 -0.00049 -0.00153 -0.00047
Au20 -0.00175 0.00219 0.00061
Au21 -0.00375 0.00825 0.00086
Au22 0.00217 -0.00133 -0.00045
Au23 -0.00184 0.00011 -0.00057
Au24 0.11624 -0.00059 -0.01424
Au25 0.00074 0.00175 0.00179
Au26 -0.00172 -0.00526 0.00007
Au27 -0.00187 -0.00158 0.00163
Au28 -0.07255 -0.00100 0.00407
Au29 0.00126 -0.00148 -0.00195
Au30 0.00155 0.00005 0.00077

Au24 moved by 0.00061 0.01499 0.00000
Zn1 -0.00109 0.00023 0.00077
Zn2 0.00096 -0.00128 0.00035
Zn3 0.00054 0.00348 0.00023
Zn4 -0.00227 -0.00081 -0.00057
Zn5 -0.00052 -0.00053 -0.00019
Zn6 0.00072 -0.00076 0.00053
Zn7 0.00015 0.00029 0.00050
Zn8 0.00232 0.00084 0.00055
Zn9 -0.01148 0.00304 0.01958
Zn10 0.00827 0.00481 0.01157
Zn11 -0.00026 0.00058 0.00014
Zn12 -0.00082 0.00146 -0.00026
Zn13 0.01235 0.00366 0.01197
Zn14 0.00174 0.00187 -0.00054
Zn15 -0.00145 0.00068 0.00069
Zn16 -0.00035 0.00208 0.00035
Zn17 -0.01407 0.00749 0.01200
Zn18 0.00190 -0.00143 0.00043
Ba1 0.00000 -0.00012 0.00024
Ba2 0.00092 -0.00044 0.00101
Ba3 0.00212 0.00358 -0.00009
Ba4 -0.00113 0.00026 -0.00100
Ba5 -0.00071 -0.00049 -0.00165
Ba6 -0.00029 0.00172 -0.00357
Au1 0.00193 0.00067 -0.00105
Au2 -0.00155 0.00084 0.00029
Au3 0.00152 -0.00196 -0.00014
Au4 0.00053 0.00024 -0.00101
Au5 0.00116 0.00192 0.00034
Au6 -0.00073 0.00041 0.00206
Au7 -0.00132 0.00145 0.00036
Au8 -0.00011 0.00346 -0.00251
Au9 0.00026 -0.00282 -0.00190
Au10 0.00042 0.00048 -0.00178
Au11 -0.00195 -0.00054 0.00102
Au12 0.00119 -0.00057 -0.00063
Au13 -0.00034 -0.00037 0.00196
Au14 0.00128 -0.00149 -0.00054
Au15 -0.00041 0.00278 0.00166
Au16 -0.00022 -0.00374 0.00124
Au17 0.00019 0.00331 0.00179
Au18 0.00074 -0.00026 -0.00221
Au19 -0.00114 -0.00202 0.00257
Au20 -0.00124 0.00188 -0.00111
Au21 -0.00446 0.00927 -0.00144
Au22 0.00238 -0.00129 -0.00049
Au23 -0.00140 0.00049 0.00089
Au24 -0.00071 -0.03871 -0.04410
Au25 -0.00115 0.00394 0.00012
Au26 -0.00154 -0.00507 -0.00032
Au27 -0.00129 -0.00154 0.00180
Au28 0.00834 0.00022 -0.00646
Au29 0.00082 -0.00135 -0.00200
Au30 0.00126 0.00015 -0.00148

Au24 moved by -0.00061 -0.01499 0.00000
Zn1 -0.00139 0.00012 0.00072
Zn2 0.00112 -0.00129 0.00024
Zn3 0.00072 0.00340 0.00021
Zn4 -0.00236 -0.00073 -0.00065
Zn5 -0.00065 -0.00056 0.00000
Zn6 0.00092 -0.00078 0.00082
Zn7 0.00101 0.00079 -0.00031
Zn8 0.00231 0.00070 0.00067
Zn9 0.01049 -0.00986 -0.02046
Zn10 -0.00605 -0.00519 -0.01341
Zn11 -0.00137 0.00096 -0.00149
Zn12 -0.00127 0.00110 -0.00033
Zn13 -0.01030 -0.00641 -0.01214
Zn14 0.00115 -0.00332 -0.00089
Zn15 -0.00147 0.00074 0.00075
Zn16 -0.00140 0.00067 0.00020
Zn17 0.00912 -0.00326 -0.01267
Zn18 0.00276 -0.00282 0.00057
Ba1 0.00000 0.00011 -0.00025
Ba2 0.00092 -0.00045 0.00116
Ba3 -0.00066 -0.00203 0.00347
Ba4 -0.00071 0.00065 -0.00116
Ba5 -0.00069 -0.00094 -0.00184
Ba6 0.00030 -0.00181 0.00377
Au1 0.00214 0.00069 -0.00102
Au2 -0.00166 0.00084 0.00018
Au3 0.00142 -0.00197 -0.00006
Au4 0.00077 -0.00010 -0.00079
Au5 0.00112 0.00166 0.00011
Au6 -0.00063 0.00053 0.00222
Au7 -0.00124 0.00174 0.00002
Au8 -0.00002 0.00357 -0.00278
Au9 0.00029 -0.00266 -0.00198
Au10 0.00044 0.00043 -0.00178
Au11 -0.00212 -0.00082 0.00106
Au12 0.00202 -0.00112 0.00015
Au13 -0.00050 -0.00053 0.00159
Au14 0.00127 -0.00171 0.00015
Au15 -0.00014 0.00271 0.00220
Au16 0.00036 -0.00334 0.00402
Au17 -0.00150 -0.00350 -0.00006
Au18 0.00062 -0.00067 -0.00208
Au19 -0.00113 -0.00158 -0.00293
Au20 -0.00170 0.00205 0.00133
Au21 -0.00007 -0.00731 0.00245
Au22 0.00242 -0.00117 -0.00049
Au23 -0.00131 -0.00056 -0.00207
Au24 0.00310 0.04214 0.04091
Au25 -0.00060 -0.00096 0.00347
Au26 -0.00177 -0.00489 0.00042
Au27 -0.00131 -0.00164 0.00127
Au28 -0.00517 0.00997 0.00650
Au29 0.00093 -0.00160 -0.00168
Au30 0.00147 -0.00001 0.00267

Au24 moved by 0.00011 0.00000 0.01500
Zn1 -0.00117 0.00012 0.00048
Zn2 0.00096 -0.00123 0.00028
Zn3 0.00059 0.00332 0.00011
Zn4 -0.00234 -0.00071 -0.00064
Zn5 -0.00062 -0.00058 -0.00003
Zn6 0.00085 -0.00078 0.00072
Zn7 0.00107 0.00049 -0.00036
Zn8 0.00236 0.00071 0.00058
Zn9 -0.02195 0.01054 0.02704
Zn10 0.01438 0.00741 0.01182
Zn11 -0.00144 0.00097 -0.00151
Zn12 -0.00103 0.00086 -0.00004
Zn13 0.01920 0.01085 0.02510
Zn14 0.00205 -0.00012 -0.00159
Zn15 -0.00145 0.00036 0.00068
Zn16 -0.00082 0.00113 0.00007
Zn17 -0.01988 0.01637 0.02442
Zn18 0.00221 -0.00250 0.00002
Ba1 -0.00004 0.00011 -0.00022
Ba2 0.00095 -0.00048 0.00119
Ba3 0.00001 0.00021 0.00193
Ba4 -0.00076 0.00114 -0.00036
Ba5 -0.00060 -0.00054 -0.00171
Ba6 0.00016 -0.00386 0.00573
Au1 0.00208 0.00060 -0.00105
Au2 -0.00147 0.00090 0.00017
Au3 0.00146 -0.00195 0.00002
Au4 0.00063 0.00010 -0.00096
Au5 0.00113 0.00181 0.00014
Au6 -0.00067 0.00049 0.00218
Au7 -0.00128 0.00161 0.00016
Au8 0.00004 0.00347 -0.00238
Au9 0.00027 -0.00267 -0.00185
Au10 0.00044 0.00040 -0.00162
Au11 -0.00209 -0.00067 0.00110
Au12 0.00145 -0.00145 0.00018
Au13 -0.00053 -0.00052 0.00155
Au14 0.00128 -0.00164 -0.00025
Au15 -0.00030 0.00276 0.00192
Au16 0.00027 -0.00580 0.00181
Au17 -0.00087 0.00046 0.00111
Au18 0.00058 -0.00037 -0.00190
Au19 -0.00063 -0.00515 0.00264
Au20 -0.00165 0.00304 0.00056
Au21 -0.00388 0.00452 -0.00117
Au22 0.00234 -0.00121 -0.00035
Au23 -0.00108 -0.00082 -0.00042
Au24 0.01212 -0.04140 -0.09022
Au25 -0.00058 0.00724 0.00224
Au26 -0.00158 -0.00505 -0.00017
Au27 -0.00139 -0.00131 0.00179
Au28 -0.00067 -0.00106 -0.00915
Au29 0.00072 -0.00127 -0.00043
Au30 0.00119 0.00116 0.00060

Au24 moved by -0.00011 0.00000 -0.01500
Zn1 -0.00131 0.00024 0.00101
Zn2 0.00112 -0.00134 0.00031
Zn3 0.00068 0.00356 0.00033
Zn4 -0.00229 -0.00084 -0.00058
Zn5 -0.00055 -0.00051 -0.00016
Zn6 0.00079 -0.00076 0.00063
Zn7 0.00007 0.00060 0.00056
Zn8 0.00227 0.00084 0.00063
Zn9 0.02206 -0.01859 -0.02916
Zn10 -0.01281 -0.00840 -0.01414
Zn11 -0.00017 0.00056 0.00018
Zn12 -0.00105 0.00171 -0.00055
Zn13 -0.01627 -0.01277 -0.02439
Zn14 0.00087 -0.00128 0.00015
Zn15 -0.00146 0.00105 0.00076
Zn16 -0.00094 0.00160 0.00047
Zn17 0.01411 -0.01126 -0.02421
Zn18 0.00246 -0.00176 0.00096
Ba1 0.00004 -0.00011 0.00023
Ba2 0.00089 -0.00041 0.00098
Ba3 0.00140 0.00127 0.00152
Ba4 -0.00108 -0.00024 -0.00181
Ba5 -0.00079 -0.00088 -0.00176
Ba6 -0.00017 0.00366 -0.00550
Au1 0.00199 0.00076 -0.00103
Au2 -0.00173 0.00078 0.00030
Au3 0.00148 -0.00198 -0.00022
Au4 0.00067 0.00004 -0.00084
Au5 0.00114 0.00177 0.00031
Au6 -0.00068 0.00045 0.00210
Au7 -0.00127 0.00158 0.00023
Au8 -0.00018 0.00356 -0.00290
Au9 0.00028 -0.00281 -0.00203
Au10 0.00042 0.00050 -0.00194
Au11 -0.00198 -0.00068 0.00097
Au12 0.00176 -0.00022 -0.00066
Au13 -0.00032 -0.00038 0.00201
Au14 0.00128 -0.00156 -0.00014
Au15 -0.00025 0.00273 0.00194
Au16 -0.00014 -0.00122 0.00344
Au17 -0.00043 -0.00062 0.00069
Au18 0.00078 -0.00055 -0.00240
Au19 -0.00166 0.00165 -0.00312
Au20 -0.00127 0.00086 -0.00042
Au21 -0.00094 -0.00203 0.00218
Au22 0.00245 -0.00125 -0.00064
Au23 -0.00164 0.00070 -0.00075
Au24 -0.01013 0.04464 0.08715
Au25 -0.00116 -0.00422 0.00138
Au26 -0.00172 -0.00491 0.00025
Au27 -0.00121 -0.00186 0.00128
Au28 0.00404 0.01102 0.00891
Au29 0.00103 -0.00167 -0.00316
Au30 0.00153 -0.00101 0.00062

Au25 moved by 0.01500 -0.00006 0.00001
Zn1 -0.00119 0.00037 0.00084
Zn2 0.00107 -0.00127 0.00031
Zn3 0.00070 0.00346 0.00017
Zn4 -0.00228 -0.00075 -0.00062
Zn5 -0.00062 -0.00052 -0.00013
Zn6 0.00082 -0.00083 0.00066
Zn7 0.00067 0.00054 0.00015
Zn8 0.00226 0.00073 0.00069
Zn9 -0.00046 -0.00359 -0.00051
Zn10 0.00121 -0.00012 -0.00085
Zn11 -0.00082 0.00077 -0.00050
Zn12 -0.00112 0.00134 -0.00038
Zn13 0.01042 -0.02336 0.00642
Zn14 0.00693 -0.01199 0.00937
Zn15 -0.00141 0.00076 0.00062
Zn16 0.00034 0.00257 -0.00583
Zn17 0.01039 0.02348 -0.00664
Zn18 0.00317 -0.00358 0.00531
Ba1 0.00002 0.00000 0.00006
Ba2 0.00085 -0.00039 0.00107
Ba3 0.00433 -0.00062 -0.00040
Ba4 -0.00092 0.00052 -0.00103
Ba5 -0.00078 -0.00092 -0.00185
Ba6 -0.00139 0.00044 0.00059
Au1 0.00204 0.00064 -0.00096
Au2 -0.00163 0.00074 0.00022
Au3 0.00151 -0.00201 -0.00006
Au4 0.00085 0.00004 -0.00086
Au5 0.00119 0.00171 0.00019
Au6 -0.00066 0.00051 0.00211
Au7 -0.00124 0.00158 0.00016
Au8 0.00006 0.00345 -0.00267
Au9 0.00026 -0.00269 -0.00193
Au10 0.00044 0.00044 -0.00179
Au11 -0.00211 -0.00078 0.00102
Au12 0.00158 -0.00076 -0.00013
Au13 -0.00042 -0.00043 0.00178
Au14 0.00130 -0.00161 -0.00024
Au15 -0.00024 0.00283 0.00189
Au16 0.00023 -0.00340 0.00265
Au17 -0.00090 0.00005 0.00093
Au18 0.00053 -0.00045 -0.00209
Au19 -0.00088 -0.00191 -0.00027
Au20 -0.00133 0.00197 0.00016
Au21 0.00442 0.01739 -0.01267
Au22 0.00240 -0.00154 -0.00023
Au23 0.09180 -0.00157 -0.00200
Au24 -0.00031 0.00139 -0.00124
Au25 -0.13118 -0.00005 0.00841
Au26 -0.00136 -0.00487 0.00007
Au27 -0.00168 -0.00163 0.00139
Au28 0.00139 0.00534 -0.00044
Au29 0.00084 -0.00145 -0.00161
Au30 0.00093 0.00001 0.00068

Au25 moved by -0.01500 0.00006 -0.00001
Zn1 -0.00129 -0.00002 0.00067
Zn2 0.00102 -0.00131 0.00028
Zn3 0.00057 0.00343 0.00028
Zn4 -0.00235 -0.00079 -0.00059
Zn5 -0.00055 -0.00057 -0.00006
Zn6 0.00081 -0.00071 0.00069
Zn7 0.00050 0.00055 0.00004
Zn8 0.00237 0.00081 0.00053
Zn9 -0.00079 -0.00328 0.00006
Zn10 0.00125 -0.00023 -0.00064
Zn11 -0.00082 0.00077 -0.00085
Zn12 -0.00097 0.00123 -0.00021
Zn13 -0.00858 0.01979 -0.00670
Zn14 -0.00412 0.01115 -0.01122
Zn15 -0.00150 0.00065 0.00084
Zn16 -0.00210 0.00014 0.00664
Zn17 -0.01539 -0.02026 0.00597
Zn18 0.00147 -0.00071 -0.00410
Ba1 -0.00002 -0.00001 -0.00006
Ba2 0.00099 -0.00050 0.00110
Ba3 -0.00292 0.00193 0.00365
Ba4 -0.00091 0.00037 -0.00114
Ba5 -0.00061 -0.00050 -0.00161
Ba6 0.00138 -0.00039 -0.00056
Au1 0.00203 0.00072 -0.00111
Au2 -0.00158 0.00094 0.00025
Au3 0.00143 -0.00193 -0.00015
Au4 0.00044 0.00010 -0.00095
Au5 0.00108 0.00188 0.00027
Au6 -0.00070 0.00043 0.00217
Au7 -0.00132 0.00162 0.00022
Au8 -0.00020 0.00358 -0.00262
Au9 0.00029 -0.00280 -0.00195
Au10 0.00042 0.00046 -0.00177
Au11 -0.00196 -0.00058 0.00105
Au12 0.00163 -0.00092 -0.00034
Au13 -0.00043 -0.00047 0.00179
Au14 0.00126 -0.00158 -0.00015
Au15 -0.00032 0.00265 0.00198
Au16 -0.00010 -0.00363 0.00264
Au17 -0.00039 -0.00021 0.00089
Au18 0.00082 -0.00048 -0.00220
Au19 -0.00139 -0.00168 -0.00018
Au20 -0.00161 0.00197 0.00004
Au21 -0.00915 -0.01432 0.01320
Au22 0.00240 -0.00093 -0.00074
Au23 -0.09500 0.00283 0.00219
Au24 0.00292 0.00183 -0.00180
Au25 0.13023 0.00239 -0.00623
Au26 -0.00194 -0.00511 0.00001
Au27 -0.00091 -0.00154 0.00169
Au28 0.00191 0.00464 0.00036
Au29 0.00089 -0.00150 -0.00204
Au30 0.00180 0.00009 0.00048

Au25 moved by 0.00061 0.01499 0.00000
Zn1 -0.00122 0.00022 0.00100
Zn2 0.00110 -0.00133 0.00021
Zn3 0.00062 0.00352 0.00046
Zn4 -0.00221 -0.00075 -0.00056
Zn5 -0.00067 -0.00047 -0.00018
Zn6 0.00088 -0.00070 0.00064
Zn7 0.00061 0.00052 0.00023
Zn8 0.00229 0.00081 0.00060
Zn9 -0.00024 -0.00339 -0.00094
Zn10 0.00109 -0.00044 -0.00098
Zn11 -0.00078 0.00077 -0.00056
Zn12 -0.00107 0.00143 -0.00014
Zn13 -0.02156 0.02490 -0.00926
Zn14 -0.01039 0.01538 -0.01115
Zn15 -0.00144 0.00086 0.00068
Zn16 0.00164 0.00059 -0.00283
Zn17 0.01995 0.02549 -0.00841
Zn18 0.00061 -0.00286 -0.00104
Ba1 -0.00005 0.00004 0.00003
Ba2 0.00087 -0.00047 0.00094
Ba3 0.00008 0.00034 0.00160
Ba4 -0.00097 0.00039 -0.00127
Ba5 -0.00072 -0.00083 -0.00245
Ba6 0.00072 0.01627 0.00979
Au1 0.00194 0.00072 -0.00097
Au2 -0.00176 0.00077 0.00029
Au3 0.00160 -0.00198 -0.00001
Au4 0.00079 -0.00013 -0.00087
Au5 0.00105 0.00165 0.00017
Au6 -0.00066 0.00034 0.00216
Au7 -0.00128 0.00155 0.00040
Au8 -0.00010 0.00375 -0.00257
Au9 0.00031 -0.00267 -0.00194
Au10 0.00040 0.00033 -0.00183
Au11 -0.00207 -0.00074 0.00106
Au12 0.00175 -0.00085 -0.00002
Au13 -0.00052 -0.00056 0.00179
Au14 0.00137 -0.00146 -0.00027
Au15 -0.00021 0.00268 0.00189
Au16 0.00014 -0.00345 0.00342
Au17 -0.00099 0.00006 -0.00166
Au18 0.00059 -0.00053 -0.00219
Au19 -0.00132 -0.00168 -0.00004
Au20 -0.00133 0.00207 0.00007
Au21 0.01506 0.02180 -0.01580
Au22 0.00223 -0.00102 -0.00066
Au23 0.00002 -0.00951 0.00608
Au24 0.00095 0.00401 0.00411
Au25 -0.00796 -0.09499 0.03267
Au26 -0.00174 -0.00506 0.00038
Au27 -0.00131 -0.00146 0.00174
Au28 0.00154 0.00601 -0.00255
Au29 0.00090 -0.00054 -0.00421
Au30 0.00147 0.00059 0.00299

Au25 moved by -0.00061 -0.01499 0.00000
Zn1 -0.00125 0.00013 0.00049
Zn2 0.00098 -0.00125 0.00038
Zn3 0.00063 0.00337 -0.00001
Zn4 -0.00242 -0.00079 -0.00066
Zn5 -0.00050 -0.00061 -0.00001
Zn6 0.00075 -0.00084 0.00071
Zn7 0.00056 0.00057 -0.00004
Zn8 0.00234 0.00074 0.00062
Zn9 -0.00101 -0.00348 0.00049
Zn10 0.00137 0.00008 -0.00051
Zn11 -0.00086 0.00077 -0.00080
Zn12 -0.00102 0.00115 -0.00045
Zn13 0.02477 -0.02940 0.00951
Zn14 0.01260 -0.01605 0.00907
Zn15 -0.00148 0.00054 0.00076
Zn16 -0.00336 0.00219 0.00335
Zn17 -0.02611 -0.02281 0.00812
Zn18 0.00404 -0.00137 0.00203
Ba1 0.00005 -0.00005 -0.00002
Ba2 0.00098 -0.00042 0.00122
Ba3 0.00131 0.00107 0.00183
Ba4 -0.00087 0.00050 -0.00091
Ba5 -0.00068 -0.00059 -0.00103
Ba6 -0.00070 -0.01574 -0.00935
Au1 0.00212 0.00064 -0.00111
Au2 -0.00145 0.00091 0.00018
Au3 0.00134 -0.00194 -0.00019
Au4 0.00050 0.00027 -0.00093
Au5 0.00122 0.00194 0.00029
Au6 -0.00070 0.00060 0.00213
Au7 -0.00128 0.00164 -0.00001
Au8 -0.00004 0.00328 -0.00271
Au9 0.00024 -0.00281 -0.00193
Au10 0.00046 0.00057 -0.00173
Au11 -0.00200 -0.00062 0.00102
Au12 0.00147 -0.00084 -0.00045
Au13 -0.00034 -0.00034 0.00176
Au14 0.00118 -0.00174 -0.00011
Au15 -0.00034 0.00281 0.00199
Au16 -0.00001 -0.00357 0.00188
Au17 -0.00031 -0.00022 0.00344
Au18 0.00076 -0.00041 -0.00210
Au19 -0.00095 -0.00191 -0.00041
Au20 -0.00160 0.00187 0.00013
Au21 -0.01890 -0.01837 0.01590
Au22 0.00258 -0.00143 -0.00032
Au23 -0.00260 0.00919 -0.00720
Au24 0.00164 -0.00090 -0.00736
Au25 0.00582 0.09929 -0.02924
Au26 -0.00157 -0.00491 -0.00028
Au27 -0.00128 -0.00170 0.00135
Au28 0.00178 0.00393 0.00245
Au29 0.00084 -0.00241 0.00058
Au30 0.00126 -0.00049 -0.00181

Au25 moved by 0.00011 0.00000 0.01500
Zn1 -0.00112 0.00013 0.00108
Zn2 0.00117 -0.00105 0.00027
Zn3 0.00041 0.00331 0.00057
Zn4 -0.00235 -0.00085 -0.00057
Zn5 -0.00064 -0.00044 0.00001
Zn6 0.00088 -0.00074 0.00080
Zn7 0.00059 0.00048 0.00028
Zn8 0.00237 0.00072 0.00059
Zn9 -0.00048 -0.00356 0.00004
Zn10 0.00107 0.00044 -0.00064
Zn11 -0.00077 0.00075 -0.00059
Zn12 -0.00091 0.00114 -0.00016
Zn13 0.00857 -0.01520 0.00159
Zn14 0.01068 -0.00967 0.00607
Zn15 -0.00108 -0.00001 0.00060
Zn16 -0.00225 0.00159 0.00701
Zn17 -0.01056 -0.01063 0.00157
Zn18 0.00304 -0.00228 0.00536
Ba1 -0.00001 0.00005 0.00016
Ba2 0.00091 -0.00059 0.00108
Ba3 -0.00163 0.00134 0.00306
Ba4 -0.00094 0.00052 -0.00166
Ba5 -0.00072 -0.00010 -0.00312
Ba6 0.00076 0.01060 0.00461
Au1 0.00211 0.00067 -0.00115
Au2 -0.00164 0.00097 0.00021
Au3 0.00147 -0.00194 0.00019
Au4 0.00056 0.00027 -0.00072
Au5 0.00113 0.00176 -0.00013
Au6 -0.00066 0.00036 0.00223
Au7 -0.00131 0.00164 0.00018
Au8 -0.00021 0.00348 -0.00234
Au9 0.00030 -0.00270 -0.00196
Au10 0.00044 0.00032 -0.00166
Au11 -0.00202 -0.00070 0.00097
Au12 0.00158 -0.00078 0.00001
Au13 -0.00047 -0.00050 0.00185
Au14 0.00129 -0.00154 -0.00013
Au15 -0.00033 0.00264 0.00182
Au16 -0.00021 -0.00339 0.00217
Au17 -0.00067 -0.00024 0.00393
Au18 0.00062 -0.00051 -0.00208
Au19 -0.00117 -0.00156 0.00012
Au20 -0.00160 0.00188 -0.00014
Au21 -0.01395 -0.01124 0.00669
Au22 0.00194 -0.00192 -0.00048
Au23 -0.00254 0.00848 -0.01046
Au24 0.00130 -0.00004 -0.00108
Au25 0.00553 0.03171 -0.03348
Au26 -0.00187 -0.00584 -0.00056
Au27 -0.00117 -0.00175 0.00293
Au28 0.00215 0.00731 0.00070
Au29 0.00108 -0.00392 0.00339
Au30 0.00132 0.00113 0.00097

Au25 moved by -0.00011 0.00000 -0.01500
Zn1 -0.00136 0.00023 0.00044
Zn2 0.00092 -0.00152 0.00032
Zn3 0.00086 0.00357 -0.00011
Zn4 -0.00228 -0.00070 -0.00065
Zn5 -0.00054 -0.00064 -0.00019
Zn6 0.00076 -0.00080 0.00055
Zn7 0.00058 0.00061 -0.00009
Zn8 0.00226 0.00082 0.00063
Zn9 -0.00078 -0.00331 -0.00049
Zn10 0.00140 -0.00079 -0.00086
Zn11 -0.00088 0.00079 -0.00076
Zn12 -0.00118 0.00144 -0.00044
Zn13 -0.00673 0.01231 -0.00226
Zn14 -0.00814 0.00868 -0.00765
Zn15 -0.00184 0.00142 0.00084
Zn16 0.00019 0.00113 -0.00593
Zn17 0.00581 0.01478 -0.00271
Zn18 0.00186 -0.00201 -0.00399
Ba1 0.00001 -0.00005 -0.00015
Ba2 0.00093 -0.00031 0.00108
Ba3 0.00309 0.00003 0.00031
Ba4 -0.00090 0.00038 -0.00052
Ba5 -0.00068 -0.00132 -0.00036
Ba6 -0.00074 -0.01031 -0.00455
Au1 0.00196 0.00069 -0.00093
Au2 -0.00157 0.00071 0.00026
Au3 0.00146 -0.00199 -0.00039
Au4 0.00074 -0.00014 -0.00108
Au5 0.00115 0.00182 0.00058
Au6 -0.00069 0.00057 0.00206
Au7 -0.00124 0.00156 0.00020
Au8 0.00008 0.00355 -0.00294
Au9 0.00024 -0.00278 -0.00191
Au10 0.00041 0.00058 -0.00190
Au11 -0.00204 -0.00066 0.00111
Au12 0.00164 -0.00090 -0.00049
Au13 -0.00039 -0.00041 0.00170
Au14 0.00127 -0.00167 -0.00025
Au15 -0.00022 0.00284 0.00206
Au16 0.00036 -0.00364 0.00309
Au17 -0.00063 0.00004 -0.00210
Au18 0.00073 -0.00042 -0.00221
Au19 -0.00110 -0.00202 -0.00057
Au20 -0.00134 0.00206 0.00034
Au21 0.00957 0.01419 -0.00581
Au22 0.00286 -0.00054 -0.00050
Au23 -0.00009 -0.00855 0.00911
Au24 0.00130 0.00332 -0.00194
Au25 -0.00743 -0.02961 0.03677
Au26 -0.00143 -0.00414 0.00068
Au27 -0.00143 -0.00143 0.00020
Au28 0.00115 0.00262 -0.00079
Au29 0.00067 0.00089 -0.00699
Au30 0.00141 -0.00101 0.00023

Au26 moved by 0.01500 -0.00006 0.00001
Zn1 0.00063 -0.00268 -0.00741
Zn2 0.00101 -0.00110 0.00071
Zn3 0.00197 0.00422 0.00476
Zn4 -0.00232 -0.00081 -0.00059
Zn5 -0.00055 -0.00073 -0.00015
Zn6 0.00089 -0.00058 0.00037
Zn7 0.00060 0.00052 0.00019
Zn8 0.00224 0.00087 0.00067
Zn9 -0.00060 -0.00336 -0.00018
Zn10 0.00121 -0.00013 -0.00097
Zn11 -0.00080 0.00085 -0.00067
Zn12 -0.00107 0.00126 -0.00040
Zn13 0.00091 -0.00154 -0.00021
Zn14 0.00148 -0.00072 -0.00060
Zn15 0.00361 -0.01242 -0.00146
Zn16 0.00753 -0.01181 -0.01297
Zn17 -0.00213 0.00248 -0.00031
Zn18 0.01031 0.01091 0.01349
Ba1 -0.00012 -0.00008 0.00008
Ba2 0.00072 -0.00057 0.00131
Ba3 0.00064 0.00084 0.00179
Ba4 -0.00092 0.00047 -0.00123
Ba5 -0.00164 0.00003 -0.00202
Ba6 0.00293 -0.00056 0.00025
Au1 0.00208 0.00069 -0.00095
Au2 -0.00126 0.00050 -0.00001
Au3 0.00116 -0.00194 -0.00009
Au4 0.00093 0.00070 -0.00108
Au5 0.00144 0.00191 0.00004
Au6 -0.00062 0.00048 0.00210
Au7 -0.00118 0.00157 0.00012
Au8 0.00014 0.00343 -0.00241
Au9 0.00041 -0.00280 -0.00190
Au10 0.00051 0.00045 -0.00184
Au11 -0.00206 -0.00080 0.00096
Au12 0.00154 -0.00091 -0.00032
Au13 -0.00049 -0.00044 0.00181
Au14 0.00128 -0.00162 -0.00023
Au15 -0.00023 0.00278 0.00200
Au16 0.00003 -0.00356 0.00266
Au17 -0.00053 -0.00010 0.00090
Au18 0.00074 -0.00048 -0.00211
Au19 -0.00128 -0.00180 -0.00021
Au20 -0.00146 0.00196 0.00013
Au21 -0.00228 0.00147 0.00027
Au22 0.01856 0.02355 0.00537
Au23 -0.00191 -0.00023 -0.00097
Au24 0.00137 0.00170 -0.00147
Au25 -0.00059 0.00138 0.00161
Au26 -0.11795 -0.01810 0.00320
Au27 0.07193 0.00145 -0.00081
Au28 0.00190 0.00479 0.00014
Au29 0.00061 -0.00160 -0.00133
Au30 0.00067 0.00019 -0.00004

Au26 moved by -0.01500 0.00006 -0.00001
Zn1 -0.00312 0.00312 0.00927
Zn2 0.00109 -0.00148 -0.00012
Zn3 -0.00070 0.00271 -0.00411
Zn4 -0.00231 -0.00073 -0.00063
Zn5 -0.00063 -0.00036 -0.00003
Zn6 0.00075 -0.00097 0.00099
Zn7 0.00057 0.00057 0.00000
Zn8 0.00239 0.00067 0.00055
Zn9 -0.00065 -0.00351 -0.00025
Zn10 0.00126 -0.00022 -0.00052
Zn11 -0.00084 0.00069 -0.00068
Zn12 -0.00102 0.00131 -0.00019
Zn13 0.00084 -0.00120 -0.00033
Zn14 0.00144 -0.00069 -0.00084
Zn15 -0.00650 0.01432 0.00302
Zn16 -0.00919 0.01394 0.01300
Zn17 -0.00252 0.00178 -0.00068
Zn18 -0.00579 -0.01580 -0.01304
Ba1 0.00012 0.00008 -0.00008
Ba2 0.00112 -0.00032 0.00087
Ba3 0.00075 0.00058 0.00170
Ba4 -0.00093 0.00042 -0.00094
Ba5 0.00025 -0.00150 -0.00142
Ba6 -0.00296 0.00068 -0.00044
Au1 0.00199 0.00068 -0.00112
Au2 -0.00195 0.00119 0.00048
Au3 0.00177 -0.00200 -0.00012
Au4 0.00036 -0.00056 -0.00070
Au5 0.00082 0.00167 0.00042
Au6 -0.00073 0.00046 0.00219
Au7 -0.00138 0.00163 0.00027
Au8 -0.00027 0.00361 -0.00288
Au9 0.00014 -0.00268 -0.00199
Au10 0.00034 0.00045 -0.00172
Au11 -0.00201 -0.00056 0.00111
Au12 0.00166 -0.00077 -0.00015
Au13 -0.00036 -0.00046 0.00174
Au14 0.00128 -0.00158 -0.00016
Au15 -0.00032 0.00270 0.00188
Au16 0.00011 -0.00347 0.00262
Au17 -0.00077 -0.00005 0.00091
Au18 0.00061 -0.00046 -0.00218
Au19 -0.00100 -0.00178 -0.00024
Au20 -0.00148 0.00197 0.00007
Au21 -0.00252 0.00099 0.00071
Au22 -0.01339 -0.02486 -0.00602
Au23 -0.00083 0.00010 -0.00020
Au24 0.00123 0.00147 -0.00161
Au25 -0.00116 0.00157 0.00204
Au26 0.11532 0.00907 -0.00410
Au27 -0.07547 -0.00616 0.00496
Au28 0.00140 0.00519 -0.00023
Au29 0.00114 -0.00136 -0.00232
Au30 0.00204 -0.00007 0.00122

Au26 moved by 0.00061 0.01499 0.00000
Zn1 -0.00411 0.00001 0.00397
Zn2 0.00117 -0.00154 0.00071
Zn3 0.00344 0.00304 0.00258
Zn4 -0.00236 -0.00071 -0.00060
Zn5 -0.00065 -0.00068 -0.00022
Zn6 0.00092 -0.00078 0.00047
Zn7 0.00049 0.00052 0.00011
Zn8 0.00230 0.00079 0.00057
Zn9 -0.00056 -0.00340 -0.00025
Zn10 0.00108 -0.00012 -0.00075
Zn11 -0.00069 0.00084 -0.00070
Zn12 -0.00093 0.00123 -0.00031
Zn13 0.00064 -0.00197 -0.00027
Zn14 0.00124 -0.00063 -0.00087
Zn15 -0.01917 0.02346 0.00383
Zn16 -0.01299 0.01685 0.01385
Zn17 -0.00225 0.00187 -0.00039
Zn18 0.01496 0.01551 0.01475
Ba1 -0.00003 -0.00011 -0.00020
Ba2 0.00094 -0.00043 0.00180
Ba3 0.00078 0.00062 0.00199
Ba4 -0.00093 0.00066 -0.00100
Ba5 -0.00087 0.01259 -0.01093
Ba6 0.00108 0.00001 0.00034
Au1 0.00206 0.00057 -0.00104
Au2 -0.00177 0.00102 0.00036
Au3 0.00136 -0.00173 -0.00061
Au4 0.00056 0.00200 -0.00283
Au5 0.00137 0.00189 -0.00052
Au6 -0.00071 0.00031 0.00209
Au7 -0.00126 0.00165 0.00016
Au8 -0.00018 0.00365 -0.00144
Au9 0.00029 -0.00261 -0.00212
Au10 0.00047 0.00066 -0.00158
Au11 -0.00205 -0.00069 0.00109
Au12 0.00145 -0.00090 -0.00016
Au13 -0.00046 -0.00044 0.00159
Au14 0.00131 -0.00162 -0.00015
Au15 -0.00025 0.00266 0.00181
Au16 -0.00002 -0.00372 0.00267
Au17 -0.00060 -0.00008 0.00073
Au18 0.00072 -0.00052 -0.00210
Au19 -0.00124 -0.00191 -0.00009
Au20 -0.00148 0.00200 -0.00004
Au21 -0.00215 0.00115 0.00014
Au22 0.02938 0.02590 0.00795
Au23 -0.00139 0.00018 0.00251
Au24 0.00158 0.00148 -0.00161
Au25 -0.00074 0.00139 0.00097
Au26 -0.02053 -0.10369 -0.03091
Au27 0.00683 -0.00641 -0.00463
Au28 0.00147 0.00546 -0.00011
Au29 0.00122 -0.00045 0.00052
Au30 0.00124 0.00516 -0.00109

Au26 moved by -0.00061 -0.01499 0.00000
Zn1 0.00163 0.00027 -0.00247
Zn2 0.00093 -0.00103 -0.00013
Zn3 -0.00218 0.00379 -0.00211
Zn4 -0.00227 -0.00084 -0.00062
Zn5 -0.00052 -0.00041 0.00004
Zn6 0.00072 -0.00077 0.00088
Zn7 0.00068 0.00057 0.00008
Zn8 0.00233 0.00075 0.00064
Zn9 -0.00070 -0.00347 -0.00019
Zn10 0.00139 -0.00023 -0.00075
Zn11 -0.00095 0.00070 -0.00065
Zn12 -0.00116 0.00134 -0.00028
Zn13 0.00109 -0.00076 -0.00027
Zn14 0.00168 -0.00078 -0.00057
Zn15 0.01515 -0.02025 -0.00186
Zn16 0.01196 -0.01477 -0.01405
Zn17 -0.00240 0.00238 -0.00060
Zn18 -0.01109 -0.02059 -0.01463
Ba1 0.00003 0.00012 0.00020
Ba2 0.00090 -0.00046 0.00040
Ba3 0.00061 0.00080 0.00148
Ba4 -0.00091 0.00023 -0.00117
Ba5 -0.00049 -0.01451 0.00785
Ba6 -0.00106 -0.00001 -0.00038
Au1 0.00201 0.00079 -0.00104
Au2 -0.00144 0.00066 0.00011
Au3 0.00157 -0.00221 0.00042
Au4 0.00074 -0.00184 0.00104
Au5 0.00090 0.00169 0.00098
Au6 -0.00064 0.00063 0.00220
Au7 -0.00130 0.00155 0.00022
Au8 0.00005 0.00338 -0.00383
Au9 0.00026 -0.00286 -0.00176
Au10 0.00038 0.00025 -0.00197
Au11 -0.00202 -0.00067 0.00099
Au12 0.00176 -0.00078 -0.00031
Au13 -0.00040 -0.00046 0.00197
Au14 0.00124 -0.00157 -0.00023
Au15 -0.00030 0.00282 0.00207
Au16 0.00016 -0.00331 0.00262
Au17 -0.00070 -0.00007 0.00107
Au18 0.00064 -0.00042 -0.00218
Au19 -0.00103 -0.00167 -0.00036
Au20 -0.00146 0.00193 0.00024
Au21 -0.00265 0.00131 0.00085
Au22 -0.02294 -0.02657 -0.00825
Au23 -0.00134 -0.00031 -0.00372
Au24 0.00102 0.00168 -0.00147
Au25 -0.00100 0.00157 0.00269
Au26 0.01677 0.09201 0.03103
Au27 -0.00950 0.00346 0.00776
Au28 0.00184 0.00451 0.00002
Au29 0.00054 -0.00250 -0.00420
Au30 0.00148 -0.00506 0.00218

Au26 moved by 0.00011 0.00000 0.01500
Zn1 -0.00635 0.00138 0.01442
Zn2 0.00092 -0.00064 0.00010
Zn3 0.00151 0.00275 0.00516
Zn4 -0.00235 -0.00079 -0.00057
Zn5 -0.00065 -0.00059 0.00025
Zn6 0.00094 -0.00078 0.00109
Zn7 0.00068 0.00061 0.00010
Zn8 0.00238 0.00075 0.00060
Zn9 -0.00069 -0.00353 -0.00025
Zn10 0.00136 -0.00025 -0.00076
Zn11 -0.00089 0.00078 -0.00071
Zn12 -0.00098 0.00139 -0.00022
Zn13 0.00044 -0.00187 -0.00007
Zn14 0.00138 -0.00070 -0.00071
Zn15 -0.00614 0.01072 0.00257
Zn16 -0.01283 0.01361 0.01002
Zn17 -0.00199 0.00179 -0.00036
Zn18 0.01288 0.00980 0.00941
Ba1 -0.00001 0.00010 -0.00027
Ba2 0.00090 -0.00081 0.00012
Ba3 0.00064 0.00064 0.00118
Ba4 -0.00089 0.00044 -0.00085
Ba5 -0.00071 -0.01077 0.00302
Ba6 0.00055 0.00014 0.00038
Au1 0.00204 0.00058 -0.00103
Au2 -0.00166 0.00127 0.00042
Au3 0.00126 -0.00138 0.00161
Au4 0.00114 -0.00020 0.00058
Au5 0.00111 0.00252 0.00021
Au6 -0.00060 0.00045 0.00212
Au7 -0.00133 0.00155 0.00044
Au8 0.00005 0.00446 0.00057
Au9 0.00041 -0.00271 -0.00179
Au10 0.00047 0.00035 -0.00159
Au11 -0.00212 -0.00065 0.00095
Au12 0.00156 -0.00073 -0.00031
Au13 -0.00044 -0.00050 0.00172
Au14 0.00124 -0.00158 -0.00011
Au15 -0.00025 0.00279 0.00210
Au16 0.00007 -0.00348 0.00266
Au17 -0.00069 0.00019 0.00089
Au18 0.00065 -0.00047 -0.00213
Au19 -0.00113 -0.00192 -0.00030
Au20 -0.00150 0.00195 0.00009
Au21 -0.00245 0.00096 0.00077
Au22 0.01264 0.01316 -0.00101
Au23 -0.00143 -0.00033 0.00357
Au24 0.00127 0.00121 -0.00175
Au25 -0.00084 0.00180 0.00118
Au26 0.00117 -0.03565 -0.04561
Au27 -0.00428 -0.00792 -0.00757
Au28 0.00184 0.00491 0.00031
Au29 0.00046 -0.00395 -0.00108
Au30 0.00120 -0.00084 0.00042

Au26 moved by -0.00011 0.00000 -0.01500
Zn1 0.00327 -0.00085 -0.01187
Zn2 0.00117 -0.00193 0.00048
Zn3 -0.00006 0.00415 -0.00441
Zn4 -0.00228 -0.00075 -0.00065
Zn5 -0.00052 -0.00050 -0.00043
Zn6 0.00070 -0.00077 0.00026
Zn7 0.00048 0.00048 0.00009
Zn8 0.00225 0.00079 0.00061
Zn9 -0.00057 -0.00335 -0.00019
Zn10 0.00111 -0.00011 -0.00073
Zn11 -0.00075 0.00077 -0.00064
Zn12 -0.00111 0.00119 -0.00036
Zn13 0.00130 -0.00086 -0.00048
Zn14 0.00154 -0.00072 -0.00073
Zn15 0.00322 -0.00923 -0.00121
Zn16 0.01164 -0.01150 -0.00976
Zn17 -0.00267 0.00246 -0.00064
Zn18 -0.00875 -0.01468 -0.00870
Ba1 0.00001 -0.00010 0.00027
Ba2 0.00094 -0.00009 0.00206
Ba3 0.00075 0.00078 0.00230
Ba4 -0.00095 0.00046 -0.00132
Ba5 -0.00067 0.00905 -0.00642
Ba6 -0.00058 -0.00010 -0.00047
Au1 0.00202 0.00079 -0.00105
Au2 -0.00155 0.00042 0.00005
Au3 0.00168 -0.00255 -0.00175
Au4 0.00016 0.00034 -0.00235
Au5 0.00115 0.00108 0.00028
Au6 -0.00076 0.00048 0.00218
Au7 -0.00122 0.00165 -0.00005
Au8 -0.00018 0.00261 -0.00580
Au9 0.00014 -0.00277 -0.00209
Au10 0.00039 0.00056 -0.00196
Au11 -0.00195 -0.00071 0.00113
Au12 0.00165 -0.00095 -0.00016
Au13 -0.00041 -0.00041 0.00184
Au14 0.00131 -0.00162 -0.00028
Au15 -0.00029 0.00269 0.00178
Au16 0.00006 -0.00356 0.00262
Au17 -0.00060 -0.00033 0.00091
Au18 0.00070 -0.00047 -0.00215
Au19 -0.00115 -0.00167 -0.00016
Au20 -0.00144 0.00199 0.00011
Au21 -0.00236 0.00149 0.00020
Au22 -0.00780 -0.01552 -0.00014
Au23 -0.00129 0.00025 -0.00476
Au24 0.00132 0.00195 -0.00133
Au25 -0.00091 0.00114 0.00242
Au26 -0.00419 0.02677 0.04519
Au27 0.00177 0.00470 0.01048
Au28 0.00147 0.00507 -0.00041
Au29 0.00129 0.00102 -0.00258
Au30 0.00151 0.00094 0.00077
```

### The modes' shifts

Each relaxed mode's eigenvector was applied to the two cells' dynamical matrices, which gives its frequency in each to first order and keeps the modes paired. The bulk modulus from the two cells is 2.1146/0.02400 = 88.1 GPa. For the highest mode the slope is (228.85 − 216.73)/2.1146 = 5.73 cm⁻¹ per GPa, and its Grüneisen parameter, the modulus times the slope over the frequency, is 88.1 × 5.73/222.8 = 2.27. An error bar is half the difference between the slopes from squeezing and from stretching, so it holds both the noise and the curvature.

| cm⁻¹ | Symmetry | Squeezed | Stretched | Slope (cm⁻¹ per GPa) | Grüneisen parameter | Kinetic energy and motion |
| --- | --- | --- | --- | --- | --- | --- |
| 18.34 | Au | 19.03 | 17.80 | 0.58 ± 0.05 | 2.80 | Au 76% |
| 19.21 | Ag | 19.86 | 18.58 | 0.61 ± 0.02 | 2.79 | Au 74% |
| 20.46 | Au | 20.64 | 20.44 | 0.09 ± 0.08 | 0.39 | Au 82% |
| 22.36 | Ag | 22.69 | 22.14 | 0.26 ± 0.05 | 1.02 | Au 82% |
| 24.66 | Au | 25.42 | 24.24 | 0.56 ± 0.15 | 2.00 | Au 87% |
| 28.79 | Au | 28.81 | 29.03 | -0.10 ± 0.13 | -0.32 | Au 87% |
| 30.44 | Ag | 32.84 | 28.30 | 2.14 ± 0.05 | 6.21 | Au 91% |
| 31.16 | Au | 32.78 | 29.84 | 1.39 ± 0.10 | 3.92 | Au 92% |
| 31.52 | Ag | 32.63 | 30.70 | 0.91 ± 0.11 | 2.55 | Au 90% |
| 32.30 | Ag | 32.73 | 32.28 | 0.21 ± 0.19 | 0.58 | Au 96% |
| 32.90 | Au | 33.84 | 32.15 | 0.80 ± 0.06 | 2.14 | Au 69%, Ba 22% |
| 33.16 | Au | 33.64 | 32.84 | 0.38 ± 0.07 | 1.01 | Au 85% |
| 35.29 | Au | 36.06 | 34.68 | 0.65 ± 0.06 | 1.63 | Au 88% |
| 35.45 | Ag | 36.01 | 34.95 | 0.50 ± 0.01 | 1.25 | Au 90% |
| 36.24 | Ag | 36.98 | 35.53 | 0.69 ± 0.01 | 1.67 | Au 79% |
| 36.76 | Au | 38.03 | 35.66 | 1.12 ± 0.04 | 2.69 | Au 92% |
| 38.27 | Ag | 39.58 | 37.18 | 1.13 ± 0.07 | 2.61 | Au 88% |
| 39.07 | Au | 39.96 | 38.22 | 0.82 ± 0.01 | 1.86 | Au 85% |
| 39.99 | Au | 40.97 | 39.15 | 0.86 ± 0.04 | 1.90 | Au 89% |
| 40.91 | Au | 42.17 | 39.75 | 1.14 ± 0.01 | 2.46 | Au 90% |
| 41.04 | Ag | 41.81 | 40.38 | 0.67 ± 0.03 | 1.45 | Au 91% |
| 42.09 | Ag | 42.56 | 41.60 | 0.46 ± 0.03 | 0.95 | Au 92% |
| 43.16 | Ag | 44.24 | 42.23 | 0.95 ± 0.05 | 1.94 | Au 85% |
| 44.07 | Ag | 44.90 | 43.26 | 0.77 ± 0.02 | 1.55 | Au 90% |
| 44.99 | Au | 46.13 | 43.95 | 1.04 ± 0.01 | 2.03 | Au 85% |
| 45.54 | Ag | 46.65 | 44.47 | 1.03 ± 0.02 | 2.00 | Au 94% |
| 45.96 | Au | 46.93 | 45.07 | 0.88 ± 0.01 | 1.69 | Au 90% |
| 46.23 | Ag | 47.40 | 45.23 | 1.03 ± 0.04 | 1.96 | Au 88% |
| 46.44 | Au | 47.58 | 45.41 | 1.03 ± 0.02 | 1.95 | Au 79%, Ba 15% |
| 47.72 | Ag | 48.51 | 47.00 | 0.71 ± 0.01 | 1.32 | Au 93% |
| 47.77 | Au | 48.87 | 46.80 | 0.98 ± 0.03 | 1.81 | Au 90% |
| 48.32 | Ag | 49.24 | 47.47 | 0.84 ± 0.01 | 1.52 | Au 91% |
| 49.37 | Au | 50.57 | 48.23 | 1.11 ± 0.02 | 1.98 | Au 87% |
| 49.71 | Ag | 50.47 | 48.95 | 0.72 ± 0.04 | 1.28 | Au 94% |
| 50.19 | Ag | 51.44 | 48.99 | 1.16 ± 0.02 | 2.04 | Au 92% |
| 50.39 | Au | 51.01 | 49.78 | 0.58 ± 0.02 | 1.02 | Au 90% |
| 51.67 | Ag | 52.72 | 50.68 | 0.97 ± 0.02 | 1.65 | Au 87% |
| 52.14 | Ag | 53.31 | 51.03 | 1.08 ± 0.02 | 1.82 | Au 87% |
| 53.40 | Ag | 54.70 | 52.13 | 1.22 ± 0.03 | 2.01 | Au 83% |
| 53.99 | Au | 54.98 | 52.99 | 0.94 ± 0.05 | 1.53 | Au 92% |
| 54.38 | Au | 55.79 | 53.05 | 1.29 ± 0.02 | 2.09 | Au 74% |
| 55.06 | Au | 56.71 | 53.45 | 1.54 ± 0.04 | 2.47 | Au 78% |
| 55.07 | Ag | 56.27 | 53.98 | 1.08 ± 0.02 | 1.73 | Au 89% |
| 55.36 | Ag | 56.42 | 54.32 | 0.99 ± 0.03 | 1.58 | Au 91% |
| 56.87 | Au | 58.74 | 55.13 | 1.71 ± 0.01 | 2.64 | Au 75% |
| 57.76 | Ag | 59.32 | 56.23 | 1.46 ± 0.04 | 2.23 | Au 86% |
| 58.66 | Au | 60.26 | 57.13 | 1.48 ± 0.03 | 2.22 | Au 71%, Ba 16% |
| 59.99 | Ag | 61.80 | 58.28 | 1.66 ± 0.02 | 2.44 | Au 82% |
| 60.62 | Au | 62.10 | 59.18 | 1.38 ± 0.04 | 2.00 | Au 80% |
| 62.77 | Au | 65.49 | 60.17 | 2.51 ± 0.04 | 3.53 | Ba 50%, Au 43% |
| 63.61 | Ag | 65.81 | 61.47 | 2.05 ± 0.05 | 2.84 | Au 79% |
| 65.44 | Ag | 67.93 | 63.02 | 2.32 ± 0.06 | 3.13 | Au 67%, Ba 27% |
| 66.49 | Au | 68.55 | 64.50 | 1.91 ± 0.04 | 2.53 | Au 68%, Zn 16%, Ba 15% |
| 67.28 | Ag | 69.40 | 65.22 | 1.98 ± 0.05 | 2.59 | Au 82% |
| 71.23 | Au | 72.69 | 69.81 | 1.36 ± 0.03 | 1.69 | Au 42%, Ba 32%, Zn 26% |
| 72.31 | Ag | 73.84 | 70.81 | 1.43 ± 0.04 | 1.75 | Au 70%, Zn 26% |
| 72.82 | Au | 74.53 | 71.15 | 1.60 ± 0.04 | 1.93 | Au 53%, Ba 27%, Zn 20% |
| 74.16 | Ag | 75.25 | 73.09 | 1.02 ± 0.03 | 1.22 | Au 57%, Zn 27%, Ba 16% |
| 74.59 | Au | 75.93 | 73.27 | 1.26 ± 0.05 | 1.49 | Au 51%, Zn 29%, Ba 19% |
| 76.67 | Ag | 78.39 | 74.99 | 1.61 ± 0.04 | 1.85 | Au 53%, Ba 24%, Zn 23% |
| 77.23 | Ag | 79.28 | 75.24 | 1.91 ± 0.05 | 2.18 | Au 66%, Zn 21% |
| 77.74 | Ag | 80.10 | 75.43 | 2.21 ± 0.06 | 2.51 | Au 55%, Zn 25%, Ba 21% |
| 78.82 | Au | 80.67 | 77.01 | 1.73 ± 0.05 | 1.93 | Ba 42%, Au 36%, Zn 22% |
| 79.63 | Au | 81.50 | 77.79 | 1.75 ± 0.05 | 1.94 | Au 47%, Zn 27%, Ba 26% |
| 81.83 | Au | 83.52 | 80.18 | 1.58 ± 0.04 | 1.70 | Au 45%, Zn 29%, Ba 26% |
| 82.27 | Ag | 83.82 | 80.74 | 1.46 ± 0.05 | 1.56 | Au 54%, Zn 38% |
| 83.03 | Ag | 85.04 | 81.05 | 1.88 ± 0.06 | 2.00 | Au 63%, Zn 29% |
| 83.66 | Au | 85.35 | 82.04 | 1.56 ± 0.03 | 1.65 | Au 53%, Ba 25%, Zn 21% |
| 84.59 | Au | 86.39 | 82.81 | 1.70 ± 0.06 | 1.77 | Au 57%, Zn 24%, Ba 19% |
| 84.69 | Ag | 85.35 | 84.01 | 0.64 ± 0.04 | 0.66 | Zn 56%, Au 32% |
| 84.80 | Au | 86.35 | 83.25 | 1.47 ± 0.06 | 1.52 | Zn 51%, Au 28%, Ba 21% |
| 86.31 | Ag | 87.75 | 84.89 | 1.36 ± 0.04 | 1.38 | Au 42%, Zn 40%, Ba 18% |
| 86.87 | Au | 88.89 | 84.88 | 1.90 ± 0.06 | 1.92 | Au 48%, Ba 30%, Zn 22% |
| 87.59 | Ag | 89.38 | 85.85 | 1.67 ± 0.05 | 1.68 | Au 62%, Zn 25% |
| 87.64 | Au | 89.36 | 85.96 | 1.60 ± 0.04 | 1.61 | Ba 41%, Au 38%, Zn 21% |
| 88.78 | Au | 91.13 | 86.48 | 2.20 ± 0.07 | 2.18 | Au 49%, Zn 31%, Ba 20% |
| 89.91 | Ag | 91.70 | 88.09 | 1.71 ± 0.08 | 1.67 | Au 44%, Zn 39%, Ba 17% |
| 90.00 | Au | 91.80 | 88.25 | 1.68 ± 0.04 | 1.64 | Au 54%, Zn 28%, Ba 18% |
| 90.73 | Ag | 92.44 | 89.03 | 1.61 ± 0.06 | 1.56 | Au 43%, Ba 37%, Zn 20% |
| 92.18 | Au | 93.91 | 90.45 | 1.64 ± 0.06 | 1.56 | Ba 39%, Au 34%, Zn 27% |
| 92.62 | Au | 94.78 | 90.47 | 2.04 ± 0.07 | 1.94 | Au 51%, Zn 25%, Ba 24% |
| 93.21 | Ag | 95.16 | 91.23 | 1.86 ± 0.08 | 1.76 | Au 51%, Zn 36% |
| 94.51 | Au | 97.75 | 91.33 | 3.04 ± 0.09 | 2.83 | Au 66%, Ba 21% |
| 95.04 | Ag | 97.11 | 93.04 | 1.93 ± 0.04 | 1.79 | Au 70%, Zn 22% |
| 95.41 | Au | 98.13 | 92.74 | 2.55 ± 0.07 | 2.35 | Au 57%, Ba 32% |
| 95.60 | Ag | 98.48 | 92.76 | 2.71 ± 0.09 | 2.49 | Au 63%, Ba 21%, Zn 16% |
| 95.64 | Au | 98.03 | 93.31 | 2.23 ± 0.06 | 2.05 | Au 74% |
| 98.55 | Ag | 101.12 | 96.02 | 2.41 ± 0.07 | 2.16 | Au 55%, Ba 28%, Zn 17% |
| 98.59 | Au | 100.95 | 96.29 | 2.20 ± 0.06 | 1.97 | Au 44%, Ba 43% |
| 98.95 | Ag | 101.72 | 96.23 | 2.59 ± 0.08 | 2.31 | Au 55%, Ba 31% |
| 100.20 | Au | 102.84 | 97.58 | 2.49 ± 0.09 | 2.19 | Au 57%, Ba 25%, Zn 18% |
| 100.84 | Ag | 103.50 | 98.21 | 2.50 ± 0.08 | 2.19 | Au 54%, Zn 26%, Ba 20% |
| 101.96 | Au | 104.22 | 99.72 | 2.13 ± 0.07 | 1.84 | Ba 46%, Au 39%, Zn 15% |
| 103.21 | Ag | 105.21 | 101.22 | 1.89 ± 0.07 | 1.61 | Au 43%, Zn 29%, Ba 27% |
| 104.44 | Au | 106.65 | 102.26 | 2.08 ± 0.07 | 1.75 | Au 55%, Ba 27%, Zn 18% |
| 107.25 | Au | 109.25 | 105.28 | 1.88 ± 0.06 | 1.54 | Ba 44%, Au 37%, Zn 18% |
| 107.84 | Au | 110.08 | 105.61 | 2.12 ± 0.08 | 1.73 | Au 60%, Zn 21%, Ba 19% |
| 108.64 | Ag | 110.63 | 106.67 | 1.88 ± 0.06 | 1.52 | Au 60%, Zn 36% |
| 110.58 | Au | 114.34 | 106.91 | 3.52 ± 0.09 | 2.80 | Au 63%, Zn 21%, Ba 16% |
| 112.43 | Ag | 114.82 | 110.08 | 2.24 ± 0.07 | 1.76 | Au 58%, Zn 36% |
| 113.14 | Ag | 116.45 | 109.90 | 3.10 ± 0.09 | 2.41 | Au 82%, Zn 16% |
| 116.24 | Ag | 118.94 | 113.56 | 2.54 ± 0.09 | 1.93 | Au 44%, Zn 31%, Ba 24% |
| 116.36 | Au | 119.00 | 113.76 | 2.48 ± 0.07 | 1.87 | Au 71%, Zn 18% |
| 119.29 | Ag | 121.35 | 117.26 | 1.93 ± 0.06 | 1.43 | Zn 51%, Au 47% |
| 121.00 | Au | 123.18 | 118.84 | 2.05 ± 0.07 | 1.50 | Au 57%, Zn 22%, Ba 21% |
| 122.50 | Au | 123.96 | 121.10 | 1.35 ± 0.03 | 0.97 | Au 73%, Zn 20% |
| 123.35 | Au | 126.05 | 120.69 | 2.54 ± 0.08 | 1.81 | Au 58%, Ba 22%, Zn 20% |
| 124.65 | Ag | 127.18 | 122.13 | 2.39 ± 0.08 | 1.69 | Zn 47%, Au 44% |
| 125.24 | Ag | 128.69 | 121.86 | 3.23 ± 0.08 | 2.27 | Zn 53%, Au 40% |
| 126.30 | Ag | 129.22 | 123.46 | 2.72 ± 0.07 | 1.90 | Au 58%, Zn 35% |
| 127.46 | Au | 130.11 | 124.86 | 2.48 ± 0.07 | 1.71 | Au 56%, Zn 32% |
| 128.75 | Ag | 131.26 | 126.29 | 2.35 ± 0.07 | 1.61 | Au 46%, Zn 46% |
| 129.17 | Au | 132.41 | 125.98 | 3.04 ± 0.09 | 2.08 | Au 44%, Zn 43% |
| 130.55 | Ag | 133.55 | 127.63 | 2.80 ± 0.07 | 1.89 | Zn 47%, Au 47% |
| 131.88 | Au | 135.21 | 128.61 | 3.12 ± 0.10 | 2.09 | Zn 58%, Ba 23%, Au 20% |
| 132.51 | Ag | 136.25 | 128.83 | 3.51 ± 0.11 | 2.33 | Zn 54%, Au 43% |
| 133.11 | Au | 136.14 | 130.12 | 2.85 ± 0.09 | 1.88 | Zn 52%, Ba 25%, Au 23% |
| 138.45 | Au | 140.34 | 136.56 | 1.79 ± 0.07 | 1.14 | Zn 64%, Au 20%, Ba 16% |
| 140.01 | Ag | 142.23 | 137.82 | 2.09 ± 0.07 | 1.31 | Zn 65%, Au 21% |
| 140.72 | Au | 143.10 | 138.37 | 2.24 ± 0.07 | 1.40 | Zn 66%, Au 19%, Ba 15% |
| 141.43 | Ag | 143.79 | 139.08 | 2.23 ± 0.08 | 1.39 | Zn 66%, Au 26% |
| 141.79 | Au | 143.87 | 139.74 | 1.96 ± 0.07 | 1.22 | Au 63%, Zn 33% |
| 143.97 | Au | 146.58 | 141.39 | 2.45 ± 0.08 | 1.50 | Zn 59%, Au 33% |
| 144.74 | Ag | 148.97 | 140.51 | 4.00 ± 0.15 | 2.43 | Zn 64%, Au 35% |
| 145.44 | Ag | 149.48 | 141.44 | 3.80 ± 0.13 | 2.30 | Zn 57%, Au 40% |
| 145.46 | Au | 148.78 | 142.16 | 3.13 ± 0.10 | 1.90 | Zn 61%, Au 32% |
| 147.41 | Au | 150.35 | 144.51 | 2.76 ± 0.09 | 1.65 | Zn 55%, Au 40% |
| 151.16 | Ag | 153.97 | 148.29 | 2.68 ± 0.13 | 1.56 | Zn 69%, Au 31% |
| 160.60 | Au | 165.61 | 155.66 | 4.70 ± 0.14 | 2.58 | Zn 84%, Au 15% |
| 161.18 | Ag | 166.17 | 156.29 | 4.67 ± 0.13 | 2.56 | Zn 80%, Au 20% |
| 162.44 | Au | 166.92 | 157.92 | 4.26 ± 0.18 | 2.31 | Zn 78%, Au 21% |
| 164.31 | Au | 168.37 | 160.21 | 3.86 ± 0.16 | 2.07 | Zn 74%, Au 26% |
| 165.35 | Ag | 170.17 | 160.61 | 4.52 ± 0.14 | 2.41 | Zn 71%, Au 28% |
| 166.98 | Au | 173.96 | 160.10 | 6.56 ± 0.19 | 3.46 | Zn 89% |
| 170.18 | Au | 175.92 | 164.56 | 5.37 ± 0.15 | 2.78 | Zn 74%, Au 26% |
| 173.70 | Au | 179.96 | 167.53 | 5.88 ± 0.17 | 2.98 | Zn 86% |
| 174.21 | Ag | 179.64 | 168.88 | 5.09 ± 0.15 | 2.57 | Zn 77%, Au 23% |
| 175.16 | Ag | 180.46 | 169.95 | 4.97 ± 0.15 | 2.50 | Zn 75%, Au 24% |
| 180.43 | Ag | 186.42 | 174.54 | 5.62 ± 0.16 | 2.74 | Zn 85% |
| 180.63 | Au | 186.68 | 174.71 | 5.66 ± 0.16 | 2.76 | Zn 85% |
| 182.74 | Ag | 188.73 | 176.89 | 5.60 ± 0.15 | 2.70 | Zn 79%, Au 21% |
| 184.24 | Au | 190.46 | 178.15 | 5.82 ± 0.16 | 2.78 | Zn 76%, Au 24% |
| 186.06 | Ag | 191.66 | 180.56 | 5.25 ± 0.15 | 2.48 | Zn 67%, Au 33% |
| 187.43 | Au | 193.75 | 181.22 | 5.92 ± 0.17 | 2.78 | Zn 80%, Au 19% |
| 188.53 | Ag | 194.73 | 182.41 | 5.82 ± 0.18 | 2.72 | Zn 73%, Au 27% |
| 189.15 | Ag | 195.69 | 182.74 | 6.12 ± 0.17 | 2.85 | Zn 82%, Au 18% |
| 189.18 | Au | 195.57 | 182.89 | 6.00 ± 0.17 | 2.79 | Zn 73%, Au 27% |
| 191.06 | Au | 197.50 | 184.73 | 6.04 ± 0.18 | 2.79 | Zn 73%, Au 27% |
| 193.88 | Au | 198.98 | 188.79 | 4.82 ± 0.18 | 2.19 | Zn 80%, Au 20% |
| 194.17 | Ag | 200.49 | 187.93 | 5.94 ± 0.19 | 2.70 | Zn 77%, Au 23% |
| 199.22 | Au | 205.40 | 193.15 | 5.79 ± 0.17 | 2.56 | Zn 79%, Au 21% |
| 199.68 | Ag | 205.95 | 193.50 | 5.89 ± 0.18 | 2.60 | Zn 77%, Au 23% |
| 205.50 | Ag | 211.69 | 199.39 | 5.81 ± 0.18 | 2.49 | Zn 85% |
| 211.12 | Au | 216.34 | 205.97 | 4.91 ± 0.15 | 2.05 | Zn 88% |
| 211.36 | Ag | 216.70 | 206.09 | 5.02 ± 0.16 | 2.09 | Zn 86% |
| 215.66 | Au | 221.54 | 209.82 | 5.54 ± 0.19 | 2.26 | Zn 85% |
| 216.29 | Ag | 221.63 | 210.97 | 5.04 ± 0.18 | 2.05 | Zn 86% |
| 219.75 | Au | 225.90 | 213.59 | 5.82 ± 0.22 | 2.34 | Zn 83%, Au 17% |
| 222.80 | Ag | 228.85 | 216.73 | 5.73 ± 0.22 | 2.27 | Zn 84%, Au 16% |

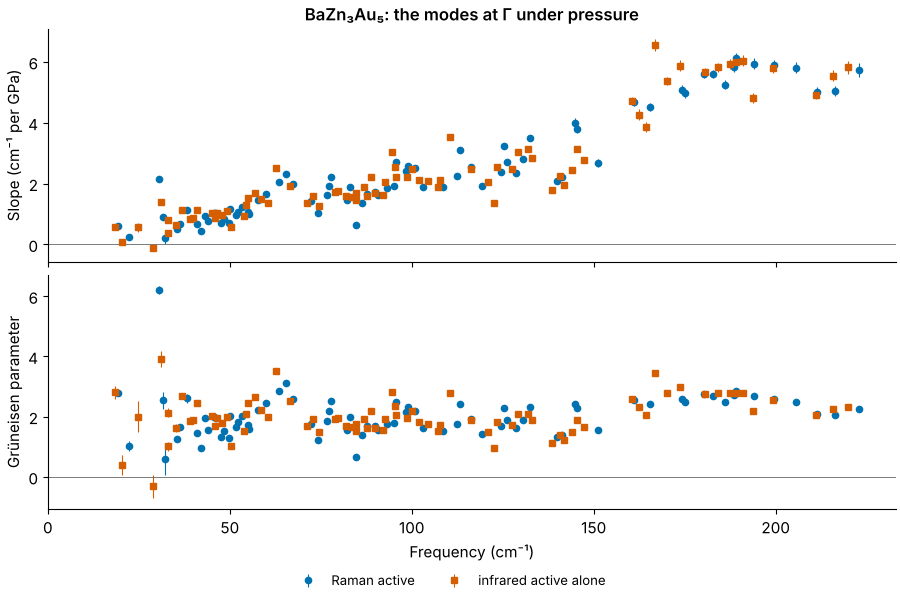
The slope with pressure (top) and the Grüneisen parameter (bottom) of each mode at Γ of polymorph F1 of BaZn3Au5. An error bar is half the difference between the slopes from squeezing and from stretching.

The error bars are numerical, and rounded up. They leave out the functional's own error, which is usually the larger, and all effects of temperature.


```
Our DFT code, r²SCAN+rVV10, the stress and forces of a strained cell: 54 atoms (P-1 at rest), 7×5×2 k-points, 500 eV, 13 s (median of 12 runs) on one NVIDIA GB200 GPU
Our DFT code, r²SCAN+rVV10, the forces in the squeezed cell: 54 atoms (P-1 at rest), 7×5×2 k-points, 500 eV, 18 s (median of 163 runs) on one NVIDIA GB200 GPU
Our DFT code, r²SCAN+rVV10, the forces in the stretched cell: 54 atoms (P-1 at rest), 7×5×2 k-points, 500 eV, 17 s (median of 163 runs) on one NVIDIA GB200 GPU
```

## Thermal expansion and heat capacity of polymorph F1

The phonons here are calculated in the learned interatomic potential that was used for the structure search.

A harmonic crystal doesn't expand. A real one does because its frequencies change with strain, so that straining it can lower the phonons' free energy at the cost of some elastic energy. Two routes are taken. The first expands to first order about the static structure, which gives every direction. The second finds the least of the free energy over several volumes, which also gives the bulk modulus against temperature, but it keeps the static shape of the cell at each volume. Neither includes the change of frequency that the phonons' own amplitudes bring.

Polymorph F1's values are those of ordering F3-1 (P-1, 54 atoms) alone. It stands for 100% of the weight at 300 K, which is its own and that of any other orderings that weren't calculated and are assigned to it. It is periodic, so disorder among the sites isn't included.

### Polymorph F1

The ordering (P-1, 54 atoms) was taken from DFT and relaxed again in the learned potential, since phonons need a structure at rest in the forces that are used. Its volume went from 19.598 to 19.373 Å³ per atom, a change of −1.1%, and the furthest that an atom moved within the cell was 0.173 Å. The conventional cell is then a = 5.420, b = 8.026 and c = 24.060 Å, with α = 90.0°, β = 89.5° and γ = 88.3°.

The force constants come from moving each of the 54 atoms of the primitive cell by ±0.02 Å along three axes, in a supercell of 2322 atoms whose shortest repeat is 36.8 Å. On a mesh of 12×8×2 wave vectors, which avoids Γ, the frequencies reach 6.78 THz and average 3.12 THz. The lowest is 0.19 THz, so none is imaginary.

The mesh's modes are spread as follows, per atom of the crystal. Each mode is divided among the elements by their shares of its kinetic energy.

| Frequency (THz) | All | Zn | Ba | Au |
| --- | --- | --- | --- | --- |
| 0.00 to 0.23 | 0.0008 | 0.0001 | 0.0001 | 0.0006 |
| 0.23 to 0.45 | 0.0054 | 0.0006 | 0.0006 | 0.0042 |
| 0.45 to 0.68 | 0.0341 | 0.0024 | 0.0037 | 0.0280 |
| 0.68 to 0.90 | 0.0793 | 0.0045 | 0.0073 | 0.0675 |
| 0.90 to 1.13 | 0.1366 | 0.0082 | 0.0106 | 0.1178 |
| 1.13 to 1.36 | 0.1809 | 0.0108 | 0.0116 | 0.1585 |
| 1.36 to 1.58 | 0.2164 | 0.0122 | 0.0115 | 0.1927 |
| 1.58 to 1.81 | 0.1713 | 0.0168 | 0.0130 | 0.1414 |
| 1.81 to 2.03 | 0.1387 | 0.0176 | 0.0225 | 0.0987 |
| 2.03 to 2.26 | 0.1127 | 0.0190 | 0.0162 | 0.0774 |
| 2.26 to 2.49 | 0.1516 | 0.0298 | 0.0305 | 0.0913 |
| 2.49 to 2.71 | 0.1530 | 0.0409 | 0.0315 | 0.0805 |
| 2.71 to 2.94 | 0.1962 | 0.0466 | 0.0493 | 0.1003 |
| 2.94 to 3.16 | 0.1647 | 0.0347 | 0.0441 | 0.0859 |
| 3.16 to 3.39 | 0.1078 | 0.0260 | 0.0241 | 0.0578 |
| 3.39 to 3.62 | 0.1019 | 0.0346 | 0.0115 | 0.0557 |
| 3.62 to 3.84 | 0.1098 | 0.0453 | 0.0145 | 0.0499 |
| 3.84 to 4.07 | 0.1306 | 0.0570 | 0.0132 | 0.0604 |
| 4.07 to 4.29 | 0.1146 | 0.0534 | 0.0117 | 0.0495 |
| 4.29 to 4.52 | 0.0633 | 0.0343 | 0.0030 | 0.0260 |
| 4.52 to 4.75 | 0.0438 | 0.0244 | 0.0013 | 0.0181 |
| 4.75 to 4.97 | 0.0233 | 0.0160 | 0.0003 | 0.0071 |
| 4.97 to 5.20 | 0.0486 | 0.0399 | 0.0002 | 0.0085 |
| 5.20 to 5.42 | 0.0721 | 0.0604 | 0.0002 | 0.0116 |
| 5.42 to 5.65 | 0.1098 | 0.0907 | 0.0002 | 0.0188 |
| 5.65 to 5.88 | 0.1223 | 0.0979 | 0.0003 | 0.0241 |
| 5.88 to 6.10 | 0.0785 | 0.0632 | 0.0003 | 0.0151 |
| 6.10 to 6.33 | 0.0548 | 0.0463 | 0.0001 | 0.0084 |
| 6.33 to 6.55 | 0.0467 | 0.0403 | 0.0000 | 0.0064 |
| 6.55 to 6.78 | 0.0305 | 0.0260 | 0.0000 | 0.0044 |

#### Heat capacity and entropy

With x = hν/kT, a mode adds k·x²eˣ/(eˣ − 1)² to the heat capacity, k[x/(eˣ − 1) − ln(1 − e⁻ˣ)] to the entropy, and hν/2 + kT ln(1 − e⁻ˣ) to the free energy. These are averaged over the mesh, and given per atom. The mean square frequency is 12.37 THz², which corresponds to a Debye temperature of (h/k)·√(5⟨ν²⟩/3) = 218 K.

| T (K) | Free energy (meV) | Energy (meV) | Entropy (k) | Cv (k) | Cv (J/(g K)) |
| --- | --- | --- | --- | --- | --- |
| 0 | 19.33 | 19.33 | 0.0000 | 0.0000 | 0.0000 |
| 30 | 18.91 | 20.22 | 0.5062 | 0.9295 | 0.0528 |
| 40 | 18.34 | 21.19 | 0.8264 | 1.3037 | 0.0740 |
| 50 | 17.49 | 22.45 | 1.1517 | 1.6130 | 0.0916 |
| 75 | 14.17 | 26.55 | 1.9160 | 2.1419 | 0.1216 |
| 100 | 9.31 | 31.51 | 2.5768 | 2.4387 | 0.1384 |
| 125 | 3.13 | 36.97 | 3.1412 | 2.6112 | 0.1482 |
| 150 | −4.17 | 42.72 | 3.6274 | 2.7174 | 0.1542 |
| 200 | −21.59 | 54.71 | 4.4271 | 2.8332 | 0.1608 |
| 250 | −42.09 | 67.05 | 5.0662 | 2.8908 | 0.1641 |
| 300 | −65.10 | 79.58 | 5.5964 | 2.9232 | 0.1659 |
| 350 | −90.21 | 92.22 | 6.0486 | 2.9431 | 0.1671 |
| 400 | −117.13 | 104.93 | 6.4425 | 2.9562 | 0.1678 |
| 450 | −145.66 | 117.69 | 6.7912 | 2.9653 | 0.1683 |
| 500 | −175.61 | 130.48 | 7.1040 | 2.9718 | 0.1687 |
| 600 | −239.23 | 156.13 | 7.6467 | 2.9804 | 0.1692 |
| 700 | −307.16 | 181.84 | 8.1065 | 2.9855 | 0.1695 |
| 800 | −378.77 | 207.58 | 8.5054 | 2.9889 | 0.1697 |
| 900 | −453.61 | 233.35 | 8.8576 | 2.9912 | 0.1698 |
| 1000 | −531.32 | 259.13 | 9.1728 | 2.9929 | 0.1699 |

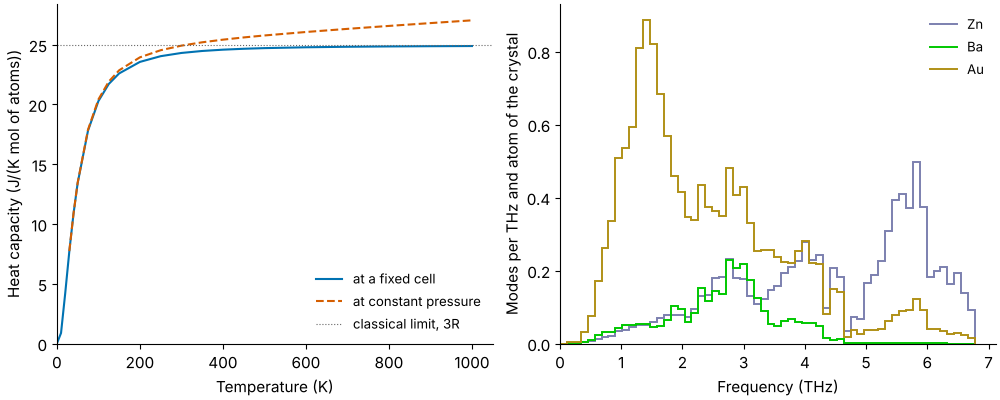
The lattice's heat capacity in F1 (left), and the density of the phonons from which it comes, divided among the elements by their shares of each mode's kinetic energy (right).

#### Stiffness

The cell was strained by ±0.6% in each of the six Voigt directions, with shears as engineering strains, and its atoms were relaxed each time. x, y and z are the Cartesian axes in which the conventional cell's unit vectors are a = (1.000, −0.007, 0.000), b = (0.037, 0.999, 0.000), c = (0.008, 0.000, 1.000). Stresses are in GPa, and positive in tension.

| Strain | xx | yy | zz | yz | xz | xy | Energy (meV/atom) | Largest shift (Å) |
| --- | --- | --- | --- | --- | --- | --- | --- | --- |
| +xx | 0.925 | 0.421 | 0.427 | −0.003 | 0.003 | 0.017 | 0.340 | 0.013 |
| −xx | −0.971 | −0.427 | −0.428 | 0.004 | −0.003 | −0.020 | 0.349 | 0.016 |
| +yy | 0.411 | 0.651 | 0.373 | −0.010 | 0.005 | −0.007 | 0.241 | 0.021 |
| −yy | −0.438 | −0.696 | −0.400 | 0.011 | −0.006 | 0.010 | 0.249 | 0.018 |
| +zz | 0.418 | 0.375 | 0.620 | −0.003 | −0.004 | 0.013 | 0.228 | 0.024 |
| −zz | −0.442 | −0.403 | −0.651 | 0.004 | 0.004 | −0.013 | 0.234 | 0.022 |
| +yz | −0.006 | −0.014 | −0.007 | 0.253 | 0.008 | −0.001 | 0.093 | 0.011 |
| −yz | 0.000 | 0.008 | 0.003 | −0.253 | −0.008 | 0.000 | 0.093 | 0.011 |
| +xz | 0.003 | 0.003 | −0.005 | 0.008 | 0.164 | 0.007 | 0.059 | 0.010 |
| −xz | −0.003 | −0.009 | 0.000 | −0.008 | −0.164 | −0.007 | 0.061 | 0.009 |
| +xy | 0.018 | −0.012 | 0.009 | −0.001 | 0.007 | 0.162 | 0.060 | 0.011 |
| −xy | −0.019 | 0.005 | −0.015 | 0.001 | −0.007 | −0.163 | 0.061 | 0.011 |

Each column of the stiffness is the difference between two such stresses over 0.012. So C₁₁ = (0.925 − (−0.971))/0.012 = 158.0 GPa. Making the matrix symmetric and giving it the relaxed structure's symmetry changes no entry by more than 0.3 GPa.

| C (GPa) | xx | yy | zz | yz | xz | xy |
| --- | --- | --- | --- | --- | --- | --- |
| xx | 158.0 | 70.7 | 71.5 | −0.5 | 0.5 | 3.1 |
| yy | 70.7 | 112.2 | 64.6 | −1.8 | 1.0 | −1.4 |
| zz | 71.5 | 64.6 | 105.9 | −0.7 | −0.5 | 2.0 |
| yz | −0.5 | −1.8 | −0.7 | 42.1 | 1.4 | −0.1 |
| xz | 0.5 | 1.0 | −0.5 | 1.4 | 27.4 | 1.2 |
| xy | 3.1 | −1.4 | 2.0 | −0.1 | 1.2 | 27.1 |

Its least eigenvalue is 25.6 GPa, so it resists every strain. Its inverse is the compliance S, and one over the sum of S's upper left nine entries is the static bulk modulus under even pressure, 84.3 GPa.

#### Grüneisen parameters

The force constants were calculated again in each of the twelve strained cells. A mode with eigenvector e and angular frequency ω then has γᵢ = −⟨e|∂D/∂εᵢ|e⟩/(2ω²) = −∂ln ω/∂εᵢ, where D is the dynamical matrix, and its volume parameter is the mean of γ along x, y and z. The optical modes at Γ are these. Modes within 0.005 THz share their mean.

| Mode | THz | Mostly | γ xx | γ yy | γ zz | γ volume |
| --- | --- | --- | --- | --- | --- | --- |
| 4 | 0.57 | Au 75% | 0.80 | 2.92 | 3.38 | 2.36 |
| 5 | 0.59 | Au 75% | −0.24 | 3.24 | 3.62 | 2.21 |
| 6 | 0.66 | Au 83% | 0.95 | −1.03 | −0.05 | −0.04 |
| 7 | 0.71 | Au 82% | 1.96 | 1.41 | 1.82 | 1.73 |
| 8 | 0.77 | Au 89% | −1.52 | 5.28 | 1.20 | 1.65 |
| 9 | 0.81 | Au 93% | 5.06 | 10.76 | 6.72 | 7.51 |
| 10 | 0.87 | Au 88% | 1.11 | −2.21 | 0.43 | −0.22 |
| 11 | 0.94 | Au 94% | 3.80 | 4.59 | 4.61 | 4.33 |
| 12 | 0.94 | Au 92% | 3.80 | 4.59 | 4.61 | 4.33 |
| 13 | 1.00 | Au 92% | 1.77 | 3.35 | −0.45 | 1.56 |
| 14 | 1.04 | Au 95% | −1.36 | 3.38 | −1.31 | 0.24 |
| 15 | 1.08 | Au 89% | 1.09 | 0.65 | 0.74 | 0.83 |
| 16 | 1.09 | Au 78% | 0.58 | 1.39 | 2.01 | 1.33 |
| 17 | 1.10 | Au 68% | 2.34 | 2.95 | 1.15 | 2.15 |
| 18 | 1.14 | Au 83% | 5.00 | 2.34 | −0.15 | 2.40 |
| 19 | 1.15 | Au 90% | 5.00 | 2.34 | −0.15 | 2.40 |
| 20 | 1.19 | Au 86% | 6.22 | 2.47 | −1.05 | 2.55 |
| 21 | 1.19 | Au 88% | 1.35 | 1.87 | 2.32 | 1.85 |
| 22 | 1.21 | Au 87% | 1.80 | 2.35 | 1.33 | 1.83 |
| 23 | 1.26 | Au 88% | 2.10 | 1.75 | 0.61 | 1.48 |
| 24 | 1.26 | Au 89% | 2.10 | 1.75 | 0.61 | 1.48 |
| 25 | 1.29 | Au 93% | 1.93 | 0.69 | 0.28 | 0.97 |
| 26 | 1.33 | Au 88% | 2.67 | 1.53 | 0.45 | 1.55 |
| 27 | 1.33 | Au 88% | 2.67 | 1.53 | 0.45 | 1.55 |
| 28 | 1.36 | Au 93% | 1.31 | 2.44 | 1.80 | 1.85 |
| 29 | 1.36 | Au 93% | 1.31 | 2.44 | 1.80 | 1.85 |
| 30 | 1.40 | Au 89% | 2.73 | 0.11 | 1.02 | 1.29 |
| 31 | 1.42 | Au 87% | 1.30 | 2.25 | 2.06 | 1.87 |
| 32 | 1.43 | Au 71% | 2.20 | 1.74 | 1.32 | 1.75 |
| 33 | 1.43 | Au 93% | 0.20 | 0.67 | 2.02 | 0.96 |
| 34 | 1.46 | Au 88% | 0.37 | 1.65 | 2.39 | 1.47 |
| 35 | 1.48 | Au 88% | 0.74 | 1.31 | 0.62 | 0.89 |
| 36 | 1.50 | Au 91% | 0.58 | 1.78 | 1.56 | 1.31 |
| 37 | 1.51 | Au 93% | 0.89 | 1.39 | 1.80 | 1.36 |
| 38 | 1.52 | Au 95% | 0.28 | 0.55 | 1.71 | 0.85 |
| 39 | 1.55 | Au 85% | 0.69 | 0.65 | 1.59 | 0.98 |
| 40 | 1.59 | Au 86% | 1.38 | 2.61 | 0.85 | 1.61 |
| 41 | 1.61 | Au 81% | 1.47 | 1.38 | 1.86 | 1.57 |
| 42 | 1.62 | Au 87% | 1.29 | 1.70 | 1.53 | 1.51 |
| 43 | 1.65 | Au 71% | 1.56 | 1.97 | 1.64 | 1.72 |
| 44 | 1.65 | Au 84% | 0.58 | 2.12 | 0.71 | 1.14 |
| 45 | 1.68 | Au 87% | 1.62 | 1.48 | 1.77 | 1.63 |
| 46 | 1.71 | Au 71% | 1.67 | 2.78 | 2.14 | 2.20 |
| 47 | 1.72 | Au 81% | 1.88 | 2.14 | 2.85 | 2.29 |
| 48 | 1.74 | Au 82% | 2.12 | 2.00 | 2.31 | 2.14 |
| 49 | 1.80 | Au 83% | 1.36 | 1.67 | 2.11 | 1.72 |
| 50 | 1.84 | Au 60% | 2.03 | 2.24 | 2.59 | 2.29 |
| 51 | 1.85 | Au 84% | 2.03 | 2.24 | 2.59 | 2.29 |
| 52 | 1.93 | Au 61% | 2.84 | 2.75 | 2.06 | 2.55 |
| 53 | 1.95 | Au 77% | 1.65 | 2.10 | 2.86 | 2.20 |
| 54 | 1.96 | Au 68% | 2.27 | 2.53 | 2.46 | 2.42 |
| 55 | 2.03 | Au 82% | 1.86 | 2.05 | 2.12 | 2.01 |
| 56 | 2.06 | Au 62% | 2.03 | 3.09 | 2.52 | 2.55 |
| 57 | 2.13 | Au 78% | 1.36 | 3.14 | 2.52 | 2.34 |
| 58 | 2.18 | Au 49% | 2.40 | 2.21 | 2.76 | 2.46 |
| 59 | 2.24 | Au 45% | 3.20 | 2.63 | 3.36 | 3.07 |
| 60 | 2.28 | Au 49% | 1.52 | 1.92 | 1.75 | 1.73 |
| 61 | 2.29 | Au 43% | 2.29 | 2.25 | 2.01 | 2.18 |
| 62 | 2.30 | Au 64% | 0.67 | 1.03 | 1.07 | 0.92 |
| 63 | 2.37 | Au 56% | 1.94 | 1.20 | 1.25 | 1.46 |
| 64 | 2.42 | Ba 40% | 1.55 | 1.70 | 2.08 | 1.78 |
| 65 | 2.42 | Au 52% | 1.26 | 1.92 | 1.48 | 1.56 |
| 66 | 2.46 | Au 79% | 2.78 | 1.32 | 0.54 | 1.55 |
| 67 | 2.48 | Au 49% | 1.23 | 1.62 | 1.87 | 1.57 |
| 68 | 2.53 | Au 45% | 1.74 | 0.57 | 0.81 | 1.04 |
| 69 | 2.55 | Au 56% | 1.14 | 1.53 | 1.34 | 1.34 |
| 70 | 2.56 | Zn 43% | 0.86 | 0.85 | 0.75 | 0.82 |
| 71 | 2.57 | Zn 57% | 0.86 | 0.85 | 0.75 | 0.82 |
| 72 | 2.62 | Au 54% | 1.05 | 1.52 | 1.05 | 1.21 |
| 73 | 2.63 | Zn 45% | 1.24 | 1.54 | 0.99 | 1.26 |
| 74 | 2.65 | Au 45% | 1.35 | 1.68 | 1.05 | 1.36 |
| 75 | 2.67 | Au 55% | 2.06 | 1.51 | 0.63 | 1.40 |
| 76 | 2.71 | Au 40% | 2.09 | 1.43 | 1.35 | 1.62 |
| 77 | 2.74 | Au 43% | 1.34 | 1.39 | 1.06 | 1.27 |
| 78 | 2.75 | Au 36% | 1.43 | 1.80 | 1.30 | 1.51 |
| 79 | 2.78 | Au 49% | 1.60 | 1.79 | 1.57 | 1.65 |
| 80 | 2.79 | Au 64% | 2.15 | 1.87 | 0.80 | 1.61 |
| 81 | 2.81 | Au 59% | 2.21 | 2.04 | 1.31 | 1.85 |
| 82 | 2.84 | Ba 44% | 1.74 | 1.52 | 1.35 | 1.54 |
| 83 | 2.88 | Ba 48% | 1.76 | 1.88 | 0.83 | 1.49 |
| 84 | 2.90 | Au 50% | 1.90 | 2.12 | 2.05 | 2.02 |
| 85 | 2.92 | Au 47% | 2.09 | 1.56 | 1.44 | 1.70 |
| 86 | 2.95 | Au 72% | 2.45 | 2.27 | 1.80 | 2.17 |
| 87 | 2.97 | Au 59% | 2.32 | 2.06 | 2.41 | 2.26 |
| 88 | 2.99 | Au 59% | 2.13 | 2.26 | 1.86 | 2.09 |
| 89 | 3.00 | Au 73% | 2.82 | 1.48 | 0.72 | 1.67 |
| 90 | 3.01 | Au 73% | 2.82 | 1.35 | 1.00 | 1.72 |
| 91 | 3.05 | Au 47% | 1.70 | 1.74 | 1.72 | 1.72 |
| 92 | 3.06 | Au 53% | 1.80 | 2.05 | 1.23 | 1.69 |
| 93 | 3.08 | Au 58% | 2.29 | 2.06 | 2.11 | 2.15 |
| 94 | 3.11 | Ba 50% | 1.73 | 1.62 | 1.45 | 1.60 |
| 95 | 3.13 | Au 64% | 2.03 | 2.22 | 2.24 | 2.16 |
| 96 | 3.13 | Au 66% | 2.03 | 2.22 | 2.24 | 2.16 |
| 97 | 3.20 | Au 53% | 2.07 | 1.09 | 1.71 | 1.62 |
| 98 | 3.20 | Au 47% | 2.07 | 1.09 | 1.71 | 1.62 |
| 99 | 3.28 | Ba 45% | 1.65 | 1.74 | 1.13 | 1.51 |
| 100 | 3.34 | Au 65% | 2.63 | 0.91 | 0.90 | 1.48 |
| 101 | 3.41 | Au 73% | 2.75 | 1.90 | 1.16 | 1.94 |
| 102 | 3.44 | Au 77% | 2.42 | 2.14 | 2.50 | 2.35 |
| 103 | 3.47 | Au 73% | 1.69 | 3.13 | 3.36 | 2.73 |
| 104 | 3.52 | Au 50% | 3.37 | 1.18 | 0.82 | 1.79 |
| 105 | 3.62 | Au 45% | 2.51 | 1.53 | 1.63 | 1.89 |
| 106 | 3.63 | Au 78% | 2.69 | 1.26 | 0.74 | 1.56 |
| 107 | 3.69 | Au 51% | 2.61 | 1.33 | 0.67 | 1.54 |
| 108 | 3.71 | Au 57% | 2.50 | 1.03 | 1.20 | 1.58 |
| 109 | 3.79 | Au 60% | 1.97 | 1.76 | 2.11 | 1.95 |
| 110 | 3.83 | Au 50% | 2.48 | 1.29 | 1.62 | 1.79 |
| 111 | 3.83 | Au 68% | 2.87 | 0.77 | 0.37 | 1.34 |
| 112 | 3.91 | Au 50% | 2.40 | 1.78 | 1.65 | 1.94 |
| 113 | 3.92 | Au 55% | 2.34 | 1.22 | 1.51 | 1.69 |
| 114 | 3.93 | Au 60% | 2.10 | 1.92 | 1.84 | 1.95 |
| 115 | 3.98 | Au 51% | 1.92 | 2.12 | 1.81 | 1.95 |
| 116 | 4.01 | Au 55% | 2.51 | 1.78 | 1.38 | 1.89 |
| 117 | 4.04 | Zn 61% | 2.20 | 1.78 | 1.91 | 1.96 |
| 118 | 4.04 | Zn 50% | 1.73 | 1.82 | 1.59 | 1.71 |
| 119 | 4.06 | Zn 58% | 2.11 | 2.27 | 2.33 | 2.24 |
| 120 | 4.09 | Zn 51% | 2.11 | 1.82 | 2.40 | 2.11 |
| 121 | 4.28 | Zn 46% | 2.43 | 0.93 | 0.68 | 1.34 |
| 122 | 4.30 | Zn 66% | 2.42 | 1.31 | 0.94 | 1.55 |
| 123 | 4.33 | Zn 65% | 2.40 | 1.33 | 0.90 | 1.54 |
| 124 | 4.33 | Zn 65% | 2.40 | 1.33 | 0.90 | 1.54 |
| 125 | 4.35 | Zn 46% | 2.95 | 0.70 | 0.67 | 1.44 |
| 126 | 4.47 | Zn 63% | 2.53 | 1.37 | 0.93 | 1.61 |
| 127 | 4.50 | Zn 60% | 1.90 | 1.93 | 1.87 | 1.90 |
| 128 | 4.51 | Zn 61% | 1.87 | 2.58 | 2.30 | 2.25 |
| 129 | 4.52 | Zn 57% | 1.61 | 2.35 | 2.02 | 2.00 |
| 130 | 4.55 | Zn 57% | 2.27 | 1.91 | 1.68 | 1.95 |
| 131 | 4.70 | Zn 66% | 2.02 | 1.70 | 1.40 | 1.71 |
| 132 | 5.00 | Zn 82% | 1.93 | 2.40 | 2.40 | 2.24 |
| 133 | 5.02 | Zn 81% | 1.87 | 2.46 | 2.53 | 2.29 |
| 134 | 5.03 | Zn 82% | 1.83 | 2.51 | 2.73 | 2.36 |
| 135 | 5.07 | Zn 89% | 2.15 | 3.84 | 3.58 | 3.19 |
| 136 | 5.12 | Zn 78% | 1.86 | 1.98 | 2.41 | 2.08 |
| 137 | 5.15 | Zn 75% | 1.88 | 2.27 | 2.21 | 2.12 |
| 138 | 5.38 | Zn 80% | 2.83 | 2.92 | 2.21 | 2.65 |
| 139 | 5.43 | Zn 85% | 2.09 | 2.77 | 2.64 | 2.50 |
| 140 | 5.43 | Zn 77% | 2.06 | 2.27 | 2.47 | 2.27 |
| 141 | 5.53 | Zn 75% | 3.60 | 2.29 | 2.03 | 2.64 |
| 142 | 5.57 | Zn 78% | 2.18 | 2.68 | 2.41 | 2.42 |
| 143 | 5.60 | Zn 85% | 1.95 | 2.84 | 2.64 | 2.48 |
| 144 | 5.64 | Zn 76% | 3.08 | 2.59 | 2.39 | 2.68 |
| 145 | 5.69 | Zn 79% | 1.86 | 2.43 | 2.69 | 2.33 |
| 146 | 5.71 | Zn 77% | 2.81 | 2.34 | 2.75 | 2.64 |
| 147 | 5.77 | Zn 79% | 1.88 | 2.62 | 3.23 | 2.57 |
| 148 | 5.80 | Zn 75% | 2.62 | 2.25 | 3.00 | 2.62 |
| 149 | 5.83 | Zn 73% | 2.59 | 2.22 | 3.01 | 2.61 |
| 150 | 5.84 | Zn 85% | 1.71 | 2.75 | 2.94 | 2.46 |
| 151 | 5.92 | Zn 77% | 2.17 | 2.69 | 2.69 | 2.51 |
| 152 | 5.96 | Zn 75% | 2.03 | 2.67 | 3.00 | 2.57 |
| 153 | 5.97 | Zn 79% | 1.79 | 2.18 | 2.25 | 2.07 |
| 154 | 6.11 | Zn 79% | 1.62 | 2.46 | 2.51 | 2.20 |
| 155 | 6.13 | Zn 77% | 1.64 | 2.39 | 2.69 | 2.24 |
| 156 | 6.35 | Zn 86% | 1.95 | 2.49 | 2.21 | 2.22 |
| 157 | 6.54 | Zn 90% | 2.85 | 1.78 | 2.07 | 2.23 |
| 158 | 6.55 | Zn 88% | 2.82 | 1.81 | 2.06 | 2.23 |
| 159 | 6.62 | Zn 86% | 3.03 | 2.27 | 2.33 | 2.55 |
| 160 | 6.66 | Zn 87% | 2.92 | 1.92 | 2.13 | 2.32 |
| 161 | 6.72 | Zn 85% | 2.96 | 1.83 | 2.25 | 2.35 |
| 162 | 6.79 | Zn 85% | 2.99 | 1.98 | 2.31 | 2.43 |

Over the whole mesh, with the branches numbered by frequency at each wave vector:

| Branch | Range (THz) | Mean γ | Its standard deviation | Heat capacity at 300 K (k) | Mostly |
| --- | --- | --- | --- | --- | --- |
| 1 | 0.19 to 0.72 | 6.15 | 4.66 | 0.999 | Au 83% |
| 2 | 0.24 to 0.76 | 1.86 | 1.09 | 0.999 | Au 83% |
| 3 | 0.46 to 0.81 | 2.17 | 1.17 | 0.999 | Au 83% |
| 4 | 0.47 to 0.87 | 1.20 | 1.43 | 0.999 | Au 83% |
| 5 | 0.53 to 0.95 | 0.91 | 1.66 | 0.999 | Au 84% |
| 6 | 0.68 to 0.98 | 2.05 | 1.02 | 0.998 | Au 86% |
| 7 | 0.71 to 1.02 | 1.72 | 1.26 | 0.998 | Au 86% |
| 8 | 0.79 to 1.03 | 1.77 | 1.24 | 0.998 | Au 88% |
| 9 | 0.81 to 1.07 | 1.71 | 1.15 | 0.998 | Au 88% |
| 10 | 0.88 to 1.09 | 1.39 | 1.14 | 0.998 | Au 87% |
| 11 | 0.91 to 1.14 | 1.25 | 0.93 | 0.998 | Au 86% |
| 12 | 0.93 to 1.15 | 1.38 | 1.00 | 0.998 | Au 86% |
| 13 | 0.97 to 1.18 | 1.07 | 0.62 | 0.997 | Au 86% |
| 14 | 1.00 to 1.24 | 1.22 | 0.69 | 0.997 | Au 86% |
| 15 | 1.02 to 1.26 | 1.02 | 0.58 | 0.997 | Au 85% |
| 16 | 1.07 to 1.28 | 1.21 | 0.55 | 0.997 | Au 87% |
| 17 | 1.09 to 1.31 | 1.18 | 0.53 | 0.997 | Au 87% |
| 18 | 1.12 to 1.33 | 1.19 | 0.53 | 0.997 | Au 87% |
| 19 | 1.15 to 1.34 | 1.20 | 0.47 | 0.997 | Au 88% |
| 20 | 1.16 to 1.35 | 1.02 | 0.62 | 0.997 | Au 89% |
| 21 | 1.19 to 1.38 | 1.15 | 0.51 | 0.996 | Au 89% |
| 22 | 1.20 to 1.40 | 1.16 | 0.55 | 0.996 | Au 88% |
| 23 | 1.24 to 1.41 | 1.08 | 0.36 | 0.996 | Au 90% |
| 24 | 1.25 to 1.43 | 1.02 | 0.35 | 0.996 | Au 89% |
| 25 | 1.27 to 1.45 | 1.09 | 0.34 | 0.996 | Au 89% |
| 26 | 1.29 to 1.47 | 1.17 | 0.37 | 0.996 | Au 89% |
| 27 | 1.30 to 1.49 | 1.14 | 0.36 | 0.996 | Au 89% |
| 28 | 1.32 to 1.51 | 1.16 | 0.39 | 0.996 | Au 89% |
| 29 | 1.35 to 1.55 | 1.29 | 0.40 | 0.996 | Au 89% |
| 30 | 1.38 to 1.58 | 1.13 | 0.27 | 0.995 | Au 88% |
| 31 | 1.39 to 1.60 | 1.14 | 0.27 | 0.995 | Au 88% |
| 32 | 1.41 to 1.61 | 1.22 | 0.30 | 0.995 | Au 88% |
| 33 | 1.42 to 1.63 | 1.27 | 0.29 | 0.995 | Au 87% |
| 34 | 1.44 to 1.66 | 1.36 | 0.27 | 0.995 | Au 87% |
| 35 | 1.46 to 1.68 | 1.28 | 0.27 | 0.995 | Au 88% |
| 36 | 1.48 to 1.70 | 1.34 | 0.29 | 0.995 | Au 87% |
| 37 | 1.50 to 1.72 | 1.36 | 0.28 | 0.994 | Au 87% |
| 38 | 1.52 to 1.73 | 1.36 | 0.35 | 0.994 | Au 86% |
| 39 | 1.53 to 1.75 | 1.53 | 0.38 | 0.994 | Au 84% |
| 40 | 1.55 to 1.78 | 1.68 | 0.34 | 0.994 | Au 83% |
| 41 | 1.56 to 1.80 | 1.76 | 0.35 | 0.994 | Au 81% |
| 42 | 1.59 to 1.83 | 1.82 | 0.38 | 0.994 | Au 82% |
| 43 | 1.62 to 1.85 | 1.81 | 0.34 | 0.994 | Au 80% |
| 44 | 1.65 to 1.89 | 1.98 | 0.43 | 0.993 | Au 75% |
| 45 | 1.67 to 1.91 | 2.14 | 0.41 | 0.993 | Au 73% |
| 46 | 1.71 to 1.97 | 2.00 | 0.33 | 0.993 | Au 75% |
| 47 | 1.71 to 1.98 | 2.06 | 0.29 | 0.993 | Au 75% |
| 48 | 1.76 to 2.01 | 2.15 | 0.33 | 0.992 | Au 72% |
| 49 | 1.80 to 2.06 | 2.18 | 0.28 | 0.992 | Au 71% |
| 50 | 1.84 to 2.08 | 2.20 | 0.25 | 0.992 | Au 71% |
| 51 | 1.88 to 2.12 | 2.13 | 0.28 | 0.992 | Au 72% |
| 52 | 1.91 to 2.14 | 2.16 | 0.33 | 0.991 | Au 72% |
| 53 | 1.94 to 2.16 | 2.23 | 0.35 | 0.991 | Au 71% |
| 54 | 1.97 to 2.19 | 2.18 | 0.33 | 0.991 | Au 72% |
| 55 | 2.01 to 2.23 | 2.16 | 0.28 | 0.991 | Au 72% |
| 56 | 2.05 to 2.25 | 2.16 | 0.25 | 0.990 | Au 71% |
| 57 | 2.10 to 2.28 | 2.08 | 0.32 | 0.990 | Au 65% |
| 58 | 2.17 to 2.29 | 2.16 | 0.41 | 0.989 | Au 62% |
| 59 | 2.21 to 2.32 | 2.08 | 0.35 | 0.989 | Au 64% |
| 60 | 2.25 to 2.35 | 2.19 | 0.45 | 0.989 | Au 58% |
| 61 | 2.28 to 2.39 | 2.12 | 0.43 | 0.989 | Au 60% |
| 62 | 2.30 to 2.41 | 2.04 | 0.52 | 0.988 | Au 60% |
| 63 | 2.31 to 2.43 | 1.92 | 0.37 | 0.988 | Au 60% |
| 64 | 2.35 to 2.45 | 1.96 | 0.35 | 0.988 | Au 60% |
| 65 | 2.37 to 2.48 | 1.82 | 0.32 | 0.988 | Au 61% |
| 66 | 2.42 to 2.50 | 1.71 | 0.33 | 0.987 | Au 58% |
| 67 | 2.45 to 2.52 | 1.72 | 0.44 | 0.987 | Au 57% |
| 68 | 2.48 to 2.54 | 1.58 | 0.45 | 0.987 | Au 53% |
| 69 | 2.51 to 2.57 | 1.80 | 0.61 | 0.986 | Au 52% |
| 70 | 2.53 to 2.60 | 1.69 | 0.54 | 0.986 | Au 53% |
| 71 | 2.55 to 2.63 | 1.57 | 0.40 | 0.986 | Au 52% |
| 72 | 2.58 to 2.68 | 1.62 | 0.30 | 0.985 | Au 55% |
| 73 | 2.61 to 2.70 | 1.55 | 0.25 | 0.985 | Au 52% |
| 74 | 2.64 to 2.74 | 1.50 | 0.22 | 0.985 | Au 51% |
| 75 | 2.68 to 2.77 | 1.53 | 0.25 | 0.984 | Au 51% |
| 76 | 2.69 to 2.78 | 1.60 | 0.18 | 0.984 | Au 51% |
| 77 | 2.72 to 2.80 | 1.61 | 0.21 | 0.984 | Au 52% |
| 78 | 2.74 to 2.83 | 1.64 | 0.20 | 0.984 | Au 52% |
| 79 | 2.75 to 2.86 | 1.58 | 0.23 | 0.984 | Au 51% |
| 80 | 2.76 to 2.88 | 1.60 | 0.19 | 0.983 | Au 52% |
| 81 | 2.78 to 2.91 | 1.62 | 0.19 | 0.983 | Au 51% |
| 82 | 2.80 to 2.95 | 1.63 | 0.22 | 0.983 | Au 52% |
| 83 | 2.81 to 2.97 | 1.60 | 0.22 | 0.983 | Au 49% |
| 84 | 2.83 to 3.00 | 1.67 | 0.27 | 0.982 | Au 53% |
| 85 | 2.86 to 3.01 | 1.59 | 0.19 | 0.982 | Au 51% |
| 86 | 2.89 to 3.02 | 1.60 | 0.21 | 0.982 | Au 52% |
| 87 | 2.92 to 3.04 | 1.66 | 0.22 | 0.981 | Au 51% |
| 88 | 2.93 to 3.06 | 1.62 | 0.28 | 0.981 | Au 51% |
| 89 | 2.94 to 3.08 | 1.59 | 0.21 | 0.981 | Au 50% |
| 90 | 2.97 to 3.10 | 1.57 | 0.23 | 0.981 | Au 52% |
| 91 | 2.99 to 3.13 | 1.58 | 0.21 | 0.980 | Au 54% |
| 92 | 3.02 to 3.16 | 1.55 | 0.17 | 0.980 | Au 55% |
| 93 | 3.04 to 3.18 | 1.56 | 0.17 | 0.980 | Au 52% |
| 94 | 3.07 to 3.24 | 1.57 | 0.19 | 0.979 | Au 50% |
| 95 | 3.10 to 3.27 | 1.53 | 0.16 | 0.979 | Au 50% |
| 96 | 3.12 to 3.32 | 1.55 | 0.17 | 0.978 | Au 52% |
| 97 | 3.17 to 3.35 | 1.57 | 0.15 | 0.978 | Au 54% |
| 98 | 3.22 to 3.40 | 1.56 | 0.13 | 0.977 | Au 51% |
| 99 | 3.26 to 3.44 | 1.53 | 0.12 | 0.977 | Au 51% |
| 100 | 3.29 to 3.48 | 1.56 | 0.15 | 0.976 | Au 54% |
| 101 | 3.35 to 3.50 | 1.64 | 0.20 | 0.976 | Au 57% |
| 102 | 3.39 to 3.52 | 1.65 | 0.17 | 0.975 | Au 58% |
| 103 | 3.44 to 3.56 | 1.82 | 0.33 | 0.974 | Au 58% |
| 104 | 3.48 to 3.60 | 1.73 | 0.21 | 0.974 | Au 55% |
| 105 | 3.51 to 3.62 | 1.73 | 0.18 | 0.973 | Au 54% |
| 106 | 3.56 to 3.66 | 1.75 | 0.17 | 0.973 | Au 50% |
| 107 | 3.61 to 3.71 | 1.73 | 0.13 | 0.972 | Au 48% |
| 108 | 3.63 to 3.74 | 1.73 | 0.13 | 0.971 | Au 45% |
| 109 | 3.67 to 3.79 | 1.75 | 0.13 | 0.971 | Au 44% |
| 110 | 3.71 to 3.83 | 1.74 | 0.13 | 0.970 | Au 47% |
| 111 | 3.76 to 3.86 | 1.81 | 0.14 | 0.970 | Au 46% |
| 112 | 3.79 to 3.91 | 1.78 | 0.13 | 0.969 | Au 48% |
| 113 | 3.82 to 3.95 | 1.77 | 0.13 | 0.968 | Au 46% |
| 114 | 3.83 to 3.99 | 1.83 | 0.15 | 0.968 | Au 46% |
| 115 | 3.87 to 4.02 | 1.84 | 0.17 | 0.967 | Zn 48% |
| 116 | 3.89 to 4.05 | 1.85 | 0.15 | 0.967 | Zn 48% |
| 117 | 3.92 to 4.07 | 1.94 | 0.15 | 0.966 | Zn 46% |
| 118 | 3.94 to 4.11 | 1.92 | 0.13 | 0.966 | Au 46% |
| 119 | 3.98 to 4.14 | 1.91 | 0.12 | 0.965 | Zn 44% |
| 120 | 4.01 to 4.17 | 1.96 | 0.13 | 0.965 | Au 45% |
| 121 | 4.02 to 4.27 | 1.75 | 0.20 | 0.964 | Zn 48% |
| 122 | 4.07 to 4.30 | 1.71 | 0.16 | 0.963 | Zn 51% |
| 123 | 4.12 to 4.32 | 1.76 | 0.16 | 0.963 | Zn 50% |
| 124 | 4.13 to 4.34 | 1.75 | 0.20 | 0.962 | Zn 48% |
| 125 | 4.22 to 4.36 | 1.78 | 0.21 | 0.962 | Au 48% |
| 126 | 4.26 to 4.46 | 1.78 | 0.24 | 0.961 | Au 51% |
| 127 | 4.44 to 4.50 | 2.05 | 0.16 | 0.958 | Zn 57% |
| 128 | 4.47 to 4.54 | 2.05 | 0.10 | 0.958 | Zn 56% |
| 129 | 4.52 to 4.60 | 2.09 | 0.04 | 0.957 | Zn 55% |
| 130 | 4.54 to 4.61 | 2.06 | 0.07 | 0.957 | Zn 53% |
| 131 | 4.70 to 4.83 | 1.84 | 0.08 | 0.953 | Zn 66% |
| 132 | 4.89 to 5.03 | 2.17 | 0.09 | 0.949 | Zn 74% |
| 133 | 5.02 to 5.26 | 2.54 | 0.17 | 0.946 | Zn 86% |
| 134 | 5.04 to 5.31 | 2.51 | 0.13 | 0.945 | Zn 85% |
| 135 | 5.07 to 5.41 | 2.61 | 0.29 | 0.944 | Zn 86% |
| 136 | 5.11 to 5.42 | 2.44 | 0.20 | 0.943 | Zn 83% |
| 137 | 5.16 to 5.45 | 2.51 | 0.33 | 0.942 | Zn 81% |
| 138 | 5.33 to 5.47 | 2.69 | 0.09 | 0.940 | Zn 81% |
| 139 | 5.39 to 5.49 | 2.62 | 0.14 | 0.939 | Zn 83% |
| 140 | 5.45 to 5.52 | 2.58 | 0.15 | 0.938 | Zn 82% |
| 141 | 5.47 to 5.57 | 2.54 | 0.09 | 0.937 | Zn 82% |
| 142 | 5.49 to 5.62 | 2.57 | 0.11 | 0.937 | Zn 82% |
| 143 | 5.55 to 5.63 | 2.58 | 0.13 | 0.936 | Zn 83% |
| 144 | 5.58 to 5.66 | 2.57 | 0.09 | 0.935 | Zn 80% |
| 145 | 5.64 to 5.73 | 2.60 | 0.10 | 0.934 | Zn 81% |
| 146 | 5.68 to 5.75 | 2.55 | 0.06 | 0.933 | Zn 80% |
| 147 | 5.73 to 5.80 | 2.59 | 0.08 | 0.932 | Zn 81% |
| 148 | 5.75 to 5.81 | 2.54 | 0.09 | 0.932 | Zn 80% |
| 149 | 5.78 to 5.83 | 2.55 | 0.08 | 0.931 | Zn 79% |
| 150 | 5.79 to 5.90 | 2.50 | 0.08 | 0.930 | Zn 81% |
| 151 | 5.80 to 5.93 | 2.54 | 0.05 | 0.930 | Zn 79% |
| 152 | 5.85 to 5.96 | 2.55 | 0.16 | 0.929 | Zn 79% |
| 153 | 5.88 to 5.99 | 2.29 | 0.15 | 0.928 | Zn 81% |
| 154 | 5.89 to 6.11 | 2.25 | 0.06 | 0.926 | Zn 81% |
| 155 | 5.96 to 6.13 | 2.32 | 0.13 | 0.926 | Zn 82% |
| 156 | 6.01 to 6.34 | 2.35 | 0.16 | 0.921 | Zn 86% |
| 157 | 6.10 to 6.53 | 2.33 | 0.08 | 0.919 | Zn 87% |
| 158 | 6.12 to 6.54 | 2.27 | 0.03 | 0.918 | Zn 86% |
| 159 | 6.14 to 6.61 | 2.56 | 0.11 | 0.917 | Zn 85% |
| 160 | 6.20 to 6.65 | 2.41 | 0.06 | 0.916 | Zn 87% |
| 161 | 6.29 to 6.72 | 2.34 | 0.02 | 0.914 | Zn 84% |
| 162 | 6.31 to 6.78 | 2.39 | 0.04 | 0.913 | Zn 84% |

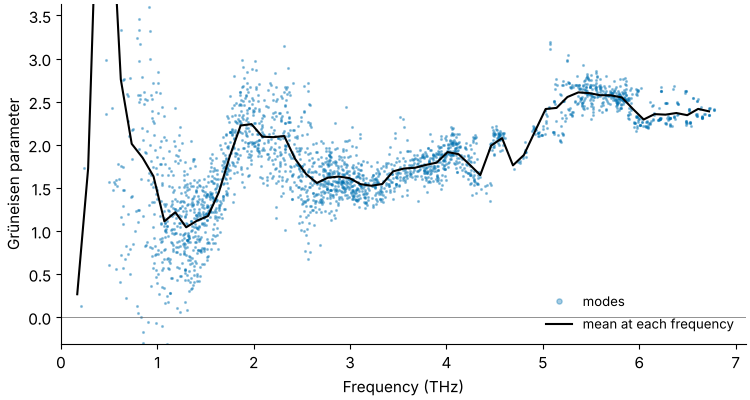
The volume Grüneisen parameters of 2,500 modes of F1 picked at random from the mesh, of which 29 lie outside the plot. A positive one softens as the crystal swells. Modes with a negative one hold 0.6% of the heat capacity at 300 K.

#### Expansion to first order

Warming at a fixed cell builds up a thermal pressure, positive in compression, whose slope with temperature is Σ c·γᵢ/V over the modes, where c is a mode's heat capacity. Letting the cell yield turns that into α = S·Σ c·γ/V. At 300 K, Cv = 2.9232 k per atom and V = 19.373 Å³ per atom, so Cv/V = 2.0833 MPa/K.

| Direction | γ, weighted by heat capacity | Thermal pressure's slope (MPa/K) | α (10⁻⁶/K) |
| --- | --- | --- | --- |
| xx | 2.212 | 4.609 | 18.47 |
| yy | 1.834 | 3.821 | 19.86 |
| zz | 1.459 | 3.039 | 4.22 |
| yz | −0.084 | −0.175 | −3.07 |
| xz | 0.023 | 0.048 | 1.19 |
| xy | −0.053 | −0.111 | −5.57 |

The first three add up to a volume coefficient of 42.5×10⁻⁶/K, and the shears are engineering strains. The tensor's principal values are 4.1, 16.3, 22.2×10⁻⁶/K. Zero-point motion alone swells the static cell by 0.36% in volume. The heat capacity at constant pressure adds T·V·α·C·α, which is 0.0737 k per atom at 300 K.

| T (K) | γ = αBV/Cv | α along a (10⁻⁶/K) | along b | along c | α volume | Volume over the static one (%) | Cp (J/(K mol of atoms)) |
| --- | --- | --- | --- | --- | --- | --- | --- |
| 30 | 1.508 | 6.55 | 8.47 | −3.29 | 11.85 | 0.376 | 7.735 |
| 40 | 1.530 | 9.42 | 10.33 | −3.04 | 16.87 | 0.390 | 10.856 |
| 50 | 1.560 | 11.58 | 11.93 | −2.38 | 21.28 | 0.409 | 13.441 |
| 75 | 1.623 | 14.75 | 14.86 | −0.37 | 29.40 | 0.474 | 17.888 |
| 100 | 1.661 | 16.29 | 16.63 | 1.18 | 34.25 | 0.554 | 20.415 |
| 125 | 1.683 | 17.12 | 17.69 | 2.20 | 37.16 | 0.643 | 21.911 |
| 150 | 1.696 | 17.61 | 18.35 | 2.86 | 38.97 | 0.739 | 22.855 |
| 200 | 1.710 | 18.12 | 19.08 | 3.62 | 40.97 | 0.939 | 23.938 |
| 250 | 1.717 | 18.37 | 19.44 | 4.00 | 41.97 | 1.147 | 24.534 |
| 300 | 1.721 | 18.51 | 19.65 | 4.23 | 42.54 | 1.358 | 24.917 |
| 350 | 1.724 | 18.59 | 19.77 | 4.36 | 42.89 | 1.572 | 25.196 |
| 400 | 1.725 | 18.65 | 19.86 | 4.45 | 43.12 | 1.787 | 25.416 |
| 450 | 1.726 | 18.69 | 19.92 | 4.52 | 43.28 | 2.003 | 25.603 |
| 500 | 1.727 | 18.72 | 19.96 | 4.56 | 43.39 | 2.220 | 25.767 |
| 600 | 1.728 | 18.75 | 20.01 | 4.62 | 43.54 | 2.654 | 26.058 |
| 700 | 1.729 | 18.77 | 20.05 | 4.66 | 43.64 | 3.090 | 26.320 |
| 800 | 1.729 | 18.79 | 20.07 | 4.68 | 43.70 | 3.527 | 26.566 |
| 900 | 1.729 | 18.80 | 20.08 | 4.70 | 43.74 | 3.964 | 26.802 |
| 1000 | 1.729 | 18.80 | 20.09 | 4.71 | 43.77 | 4.402 | 27.033 |

Under 30 K the mesh is too coarse for the few modes that count.

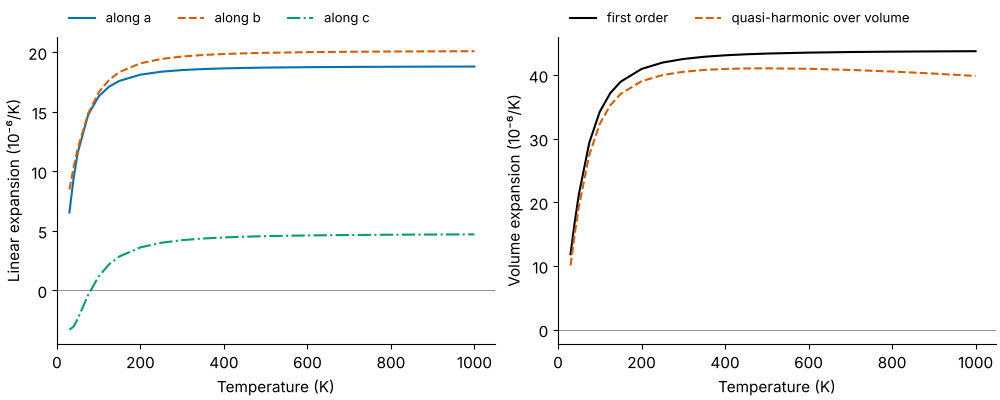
The coefficients of thermal expansion of F1, along the conventional cell's axes to first order (left) and of its volume (right). The quasi-harmonic curve ends where its least free energy leaves the volumes in the fit, or at 1,000 K.

#### The quasi-harmonic approximation over volume

At each of these volumes the cell's shape and the atoms were relaxed in the static potential, and the phonons were calculated again. Energies are in meV per atom, the static one being measured from the static minimum.

| Change (%) | Volume (Å³/atom) | Static energy | Static pressure (GPa) | Lowest mode (THz) | Mean (THz) | Phonons' free energy at 0 K | 300 K | 600 K | 900 K | In the fit |
| --- | --- | --- | --- | --- | --- | --- | --- | --- | --- | --- |
| −3.5 | 18.695 | 6.87 | 3.400 | 0.20 | 3.335 | 20.69 | −60.15 | −229.58 | −439.20 | yes |
| −2.0 | 18.986 | 2.15 | 1.829 | 0.20 | 3.238 | 20.09 | −62.29 | −233.75 | −445.42 | yes |
| −1.0 | 19.179 | 0.52 | 0.884 | 0.20 | 3.177 | 19.71 | −63.64 | −236.39 | −449.36 | yes |
| 0.0 | 19.373 | 0.00 | 0.000 | 0.19 | 3.115 | 19.33 | −65.10 | −239.23 | −453.61 | yes |
| 1.0 | 19.567 | 0.49 | −0.803 | 0.19 | 3.058 | 18.97 | −66.40 | −241.78 | −457.42 | yes |
| 2.0 | 19.760 | 1.91 | −1.527 | 0.20 | 3.004 | 18.63 | −67.61 | −244.13 | −460.93 | yes |
| 3.5 | 20.051 | 5.57 | −2.493 | 0.19 | 2.928 | 18.16 | −69.20 | −247.24 | −465.57 | yes |
| 5.0 | 20.342 | 10.90 | −3.373 | 0.19 | 2.850 | 17.68 | −71.03 | −250.82 | −470.91 | yes |
| 7.0 | 20.729 | 20.35 | −4.426 | 0.18 | 2.748 | 17.05 | −73.49 | −255.65 | −478.13 | no |
| 9.5 | 21.213 | 35.50 | −5.565 | 0.18 | 2.619 | 16.25 | −77.11 | −262.78 | −488.80 | no |

Modes that are imaginary or under 0.1 THz are left out of the sums, and take their entropy with them. So the fit uses the longest run of volumes round the static one in which a real lowest mode keeps a third of its frequency, the share that is left out changes by under 0.05%, the cell relaxed, and the results lie on smooth curves.

The static energy is fitted by a third-order Birch–Murnaghan curve, which gives the calculated pressures within 0.03 GPa, and the phonons' free energy by a parabola, which misses it at 300 K by at most 0.130 meV per atom. Their sum F is least at the equilibrium volume. There B = V·∂²F/∂V², α = (∂s/∂V)/B with s the entropy, and Cp = Cv + T·V·B·α².

| T (K) | Volume (Å³/atom) | B (GPa) | α volume (10⁻⁶/K) | The same to first order | Cp (J/(K mol of atoms)) |
| --- | --- | --- | --- | --- | --- |
| 0 | 19.4433 | 82.2 | 0.0 | 0.0 | 0.000 |
| 50 | 19.4512 | 82.2 | 19.4 | 21.3 | 13.503 |
| 75 | 19.4627 | 82.0 | 27.5 | 29.4 | 17.944 |
| 100 | 19.4775 | 81.8 | 32.3 | 34.3 | 20.452 |
| 125 | 19.4940 | 81.5 | 35.2 | 37.2 | 21.926 |
| 150 | 19.5117 | 81.2 | 37.1 | 39.0 | 22.849 |
| 200 | 19.5491 | 80.7 | 39.0 | 41.0 | 23.893 |
| 250 | 19.5878 | 80.1 | 40.0 | 42.0 | 24.452 |
| 300 | 19.6274 | 79.5 | 40.5 | 42.5 | 24.800 |
| 350 | 19.6673 | 78.9 | 40.8 | 42.9 | 25.044 |
| 400 | 19.7076 | 78.4 | 41.0 | 43.1 | 25.229 |
| 450 | 19.7480 | 77.9 | 41.1 | 43.3 | 25.379 |
| 500 | 19.7883 | 77.4 | 41.1 | 43.4 | 25.506 |
| 600 | 19.8698 | 76.4 | 41.0 | 43.5 | 25.718 |
| 700 | 19.9514 | 75.5 | 40.8 | 43.6 | 25.895 |
| 800 | 20.0329 | 74.7 | 40.6 | 43.7 | 26.049 |
| 900 | 20.1140 | 73.9 | 40.2 | 43.7 | 26.186 |
| 1000 | 20.1947 | 73.2 | 39.9 | 43.8 | 26.310 |

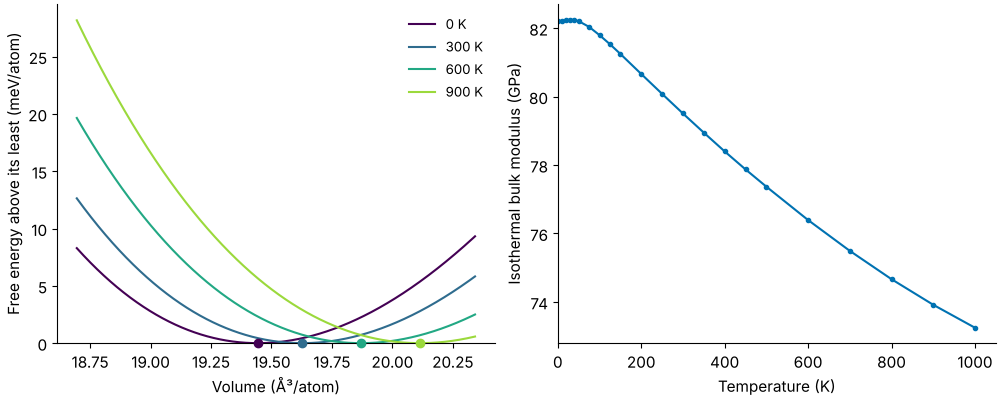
The fitted quasi-harmonic free energy of F1 against volume, each curve measured from its own lowest value, with a dot on each minimum that lies inside the range (left). The bulk modulus is the curvature at the minimum (right).

#### Error bars

The first-order calculation was repeated with a supercell of 972 atoms, a mesh of 10×6×2 and strains of ±1.0%. Its lowest mode is 0.22 THz. At 300 K the two runs give the following.

| Run | α along a (10⁻⁶/K) | along b | along c | α volume | γ = αBV/Cv | Static B (GPa) | Cp (J/(K mol of atoms)) | Entropy (J/(K mol of atoms)) |
| --- | --- | --- | --- | --- | --- | --- | --- | --- |
| Main | 18.51 | 19.65 | 4.23 | 42.54 | 1.72 | 84.29 | 24.92 | 46.53 |
| Repeated | 17.92 | 18.57 | 5.74 | 42.41 | 1.71 | 84.14 | 24.90 | 46.53 |

The fit over volume was repeated without an outer volume.

| Fit | B (GPa) | α volume (10⁻⁶/K) |
| --- | --- | --- |
| All volumes | 79.51 | 40.53 |
| Without the smallest | 79.91 | 40.44 |
| Without the largest | 80.58 | 39.23 |

The potential was tested against r²SCAN+rVV10 in a cell of 54 atoms of F1, at rest and with every atom moved at random by about 0.06 Å along each axis, one way and then the opposite way. The part of the forces that changes sign is harmonic, and the part that keeps its sign is anharmonic.

| Part | DFT's rms force (eV/Å) | The potential's over DFT's, by least squares | Rms miss |
| --- | --- | --- | --- |
| Harmonic | 0.4683 | 0.99 | 5% |
| Anharmonic | 0.0895 | 0.99 | 6% |

Scaling each set of constants to match DFT gives a further row. The expansion goes as the cubic constants over the square of the harmonic ones, γ as their plain ratio, B as the harmonic ones, and the entropy as −1.5R times their logarithm.

| Value | Source | Arithmetic | Change |
| --- | --- | --- | --- |
| Volume expansion, first order (10⁻⁶/K) | supercell, mesh and strain | 42.41 − 42.54 | −0.13 |
| Volume expansion, first order (10⁻⁶/K) | the two theories | 40.53 − 42.54 | −2.01 |
| Volume expansion, first order (10⁻⁶/K) | the overall force ratio to DFT | 42.54 × (0.99²/0.99 − 1) | −0.43 |
| Volume expansion, quasi-harmonic over volume (10⁻⁶/K) | the two theories | 42.54 − 40.53 | 2.01 |
| Volume expansion, quasi-harmonic over volume (10⁻⁶/K) | the fit's range | 39.23 − 40.53 | −1.30 |
| Volume expansion, quasi-harmonic over volume (10⁻⁶/K) | the overall force ratio to DFT | 40.53 × (0.99²/0.99 − 1) | −0.41 |
| Grüneisen parameter, αBV/Cv | supercell, mesh and strain | 1.71 − 1.72 | −0.01 |
| Grüneisen parameter, αBV/Cv | the two theories | −2.01 × 0.0405, which is BV/Cv in 10⁶ K | −0.08 |
| Grüneisen parameter, αBV/Cv | the overall force ratio to DFT | 1.72 × (0.99/0.99 − 1) | 0.00 |
| Cp (J/(K mol of atoms)) | supercell, mesh and strain | 24.90 − 24.92 | −0.02 |
| Cp (J/(K mol of atoms)) | the expansion's bar | 2 × 2.06/42.54 × 0.61, which is Cp − Cv | 0.06 |
| Vibrational entropy (J/(K mol of atoms)) | supercell, mesh and strain | 46.53 − 46.53 | 0.00 |
| Vibrational entropy (J/(K mol of atoms)) | the overall force ratio to DFT | 1.5R × ln 0.99 | −0.13 |
| Static bulk modulus (GPa) | supercell, mesh and strain | 84.14 − 84.29 | −0.15 |
| Static bulk modulus (GPa) | the overall force ratio to DFT | 84.29 × (1/0.99 − 1) | 0.85 |
| Bulk modulus, quasi-harmonic over volume (GPa) | the fit's range | 80.58 − 79.51 | 1.07 |
| Bulk modulus, quasi-harmonic over volume (GPa) | the overall force ratio to DFT | 79.51 × (1/0.99 − 1) | 0.80 |

A value's bar is the root of the sum of the squares of its changes, and at least one in the last place that is printed.

### The polymorph's values

| At 300 K | Value | Error bar | The bar covers |
| --- | --- | --- | --- |
| Volume expansion, first order (10⁻⁶/K) | 42.5 | ±2.1 | supercell, mesh and strain; the two theories; the overall force ratio to DFT |
| Volume expansion, quasi-harmonic over volume (10⁻⁶/K) | 40.5 | ±2.4 | the two theories; the fit's range; the overall force ratio to DFT |
| Grüneisen parameter, αBV/Cv | 1.72 | ±0.08 | supercell, mesh and strain; the two theories; the overall force ratio to DFT |
| Cp (J/(K mol of atoms)) | 24.92 | ±0.06 | supercell, mesh and strain; the expansion's bar |
| Vibrational entropy (J/(K mol of atoms)) | 46.53 | ±0.13 | supercell, mesh and strain; the overall force ratio to DFT |
| Static bulk modulus (GPa) | 84.3 | ±0.9 | supercell, mesh and strain; the overall force ratio to DFT |
| Bulk modulus, quasi-harmonic over volume (GPa) | 79.5 | ±1.3 | the fit's range; the overall force ratio to DFT |
| Cp (J/(g K)) | 0.170 | ±0.001 | supercell, mesh and strain; the expansion's bar |
| Debye temperature of the hot limit, from the mean square frequency (K) | 218 | not calculated | nothing |

The linear expansion of F1 at 300 K, to first order and in 10⁻⁶/K, is:

| Run | Along a | Along b | Along c | Least principal value | Middle | Greatest |
| --- | --- | --- | --- | --- | --- | --- |
| Main | 18.5 | 19.6 | 4.2 | 4.1 | 16.3 | 22.2 |
| Repeated with other settings | 17.9 | 18.6 | 5.7 | 5.5 | 15.5 | 21.4 |

As a test, six supercells were drawn from the harmonic phonons' own distribution of displacements, with zero-point motion. This is the rms force that the harmonic constants miss in them, as a share of the whole, at the first of 100, 300 and 600 K where it passes 40%. The test's supercell is smaller than the phonons', and has harmonic constants of its own. A large share need not shift an element's mean frequency much.

| T (K) | All atoms of F1 | Zn | Ba | Au |
| --- | --- | --- | --- | --- |
| 600 | 53% | 47% | 36% | 56% |

No bar covers anharmonicity beyond the quasi-harmonic level or the functional's error. The test against DFT enters only as overall ratios of the forces in a fixed cell, and strains nothing, so the potential's error can be far over these bars, most of all in the bulk modulus. In F1 53% of the rms force at 600 K isn't harmonic, so its values at that temperature and above are rough. Values above room temperature assume that the phase survives. The electrons' heat capacity is left out.

## Thermal conductivity of the lattice of polymorph F1

The phonons here are calculated in the learned interatomic potential that was used for the structure search.

Phonons carry heat in two ways. Each mode travels as a particle until it is scattered, which gives κ = Σ c·v·v·τ/V from its heat capacity c, group velocity v and lifetime τ. Where branches lie closer together than their widths, heat also passes between them like a wave. That second part, the coherence, comes from the terms of the Green–Kubo formula that join two different branches at one wave vector, each weighted by a Lorentzian of their difference in frequency with the sum of their widths. It is negligible in simple crystals, but its share grows with temperature, and it can dominate in large or soft cells. Both need the modes' widths, and so the cubic part of the energy.

Polymorph F1's values are those of ordering F3-1 (P-1, 54 atoms) alone. It stands for 100% of the weight at 300 K, which is its own and that of any other orderings that weren't calculated and are assigned to it. It is periodic, so disorder among the sites isn't included.

### Polymorph F1

The structure (54 atoms in the primitive cell) is at rest in the potential, and its harmonic constants come from a supercell of 2322 atoms.

#### How anharmonic it is

Six supercells were drawn at each temperature from the harmonic phonons' own distribution of displacements, with zero-point motion and without modes under 0.3 THz. The measure is the rms of the force that the harmonic constants miss, over the rms of the whole force. The test's supercell is smaller than the phonons', and has harmonic constants of its own. Perturbation theory is taken here to be rough where that passes 0.4.

| T (K) | All atoms | Zn | Ba | Au |
| --- | --- | --- | --- | --- |
| 100 | 0.220 | 0.182 | 0.147 | 0.248 |
| 300 | 0.333 | 0.303 | 0.250 | 0.358 |
| 600 | 0.525 | 0.470 | 0.362 | 0.561 |

#### Third-order force constants

Each atom of the primitive cell was moved by ±0.03 Å along each axis, together with each atom within 6.00 Å of it, in a supercell of 216 atoms. That took 85,464 supercells. From the force F on a third atom, Φ = −[F(+,+) − F(+,−) − F(−,+) + F(−,−)]/(4h²), where h is the step. The constants were kept for the 52,770 ordered sets of three atoms, the first in the primitive cell, that all lie within that range of one another. They should not depend on the order of the three, and averaging over the orders changed them by 1.70%. They should also sum to zero over any one atom, since moving the whole crystal costs nothing. The cut-off breaks that rule slightly, and restoring it changed them by 1.11%.

#### Widths

A mode decays into two others, or merges with one, at a rate given by the golden rule, and its width is that rate over 2π. The sum runs over a mesh of 120 wave vectors, of which 61 are distinct, with tetrahedra for the conservation of energy. Natural isotopes add a width that doesn't depend on temperature. Widths here are full widths in THz, and a lifetime is τ = 1/(2π × width). These are the optical modes at Γ. The rule fails for a mode that is wider than its frequency, and overstates the isotopes' width in a flat branch.

| Mode | THz | Width at 100 K | 300 K | 600 K | From isotopes | Lifetime at 300 K (ps) |
| --- | --- | --- | --- | --- | --- | --- |
| 4 | 0.57 | 0.0102 | 0.0323 | 0.0651 | 0.0000 | 4.92 |
| 5 | 0.59 | 0.0060 | 0.0194 | 0.0392 | 0.0000 | 8.19 |
| 6 | 0.66 | 0.0250 | 0.0780 | 0.1565 | 0.0000 | 2.04 |
| 7 | 0.71 | 0.0083 | 0.0266 | 0.0535 | 0.0000 | 5.98 |
| 8 | 0.77 | 0.0227 | 0.0719 | 0.1445 | 0.0000 | 2.21 |
| 9 | 0.81 | 0.0314 | 0.0983 | 0.1974 | 0.0000 | 1.62 |
| 10 | 0.87 | 0.0300 | 0.0943 | 0.1895 | 0.0000 | 1.69 |
| 11 | 0.94 | 0.0332 | 0.1044 | 0.2098 | 0.0000 | 1.52 |
| 12 | 0.94 | 0.0280 | 0.0886 | 0.1782 | 0.0000 | 1.80 |
| 13 | 1.00 | 0.0300 | 0.0939 | 0.1887 | 0.0000 | 1.69 |
| 14 | 1.04 | 0.0185 | 0.0594 | 0.1196 | 0.0000 | 2.68 |
| 15 | 1.08 | 0.0183 | 0.0590 | 0.1188 | 0.0000 | 2.70 |
| 16 | 1.09 | 0.0155 | 0.0514 | 0.1039 | 0.0000 | 3.10 |
| 17 | 1.10 | 0.0162 | 0.0536 | 0.1082 | 0.0000 | 2.97 |
| 18 | 1.14 | 0.0220 | 0.0716 | 0.1444 | 0.0000 | 2.22 |
| 19 | 1.15 | 0.0242 | 0.0770 | 0.1548 | 0.0000 | 2.07 |
| 20 | 1.19 | 0.0254 | 0.0813 | 0.1637 | 0.0000 | 1.96 |
| 21 | 1.19 | 0.0203 | 0.0664 | 0.1340 | 0.0000 | 2.40 |
| 22 | 1.21 | 0.0227 | 0.0739 | 0.1491 | 0.0000 | 2.15 |
| 23 | 1.26 | 0.0188 | 0.0613 | 0.1237 | 0.0000 | 2.59 |
| 24 | 1.26 | 0.0213 | 0.0693 | 0.1399 | 0.0000 | 2.29 |
| 25 | 1.29 | 0.0407 | 0.1273 | 0.2556 | 0.0000 | 1.25 |
| 26 | 1.33 | 0.0181 | 0.0588 | 0.1185 | 0.0000 | 2.71 |
| 27 | 1.33 | 0.0198 | 0.0641 | 0.1293 | 0.0000 | 2.48 |
| 28 | 1.36 | 0.0241 | 0.0770 | 0.1551 | 0.0000 | 2.07 |
| 29 | 1.36 | 0.0385 | 0.1199 | 0.2406 | 0.0000 | 1.33 |
| 30 | 1.40 | 0.0161 | 0.0526 | 0.1062 | 0.0000 | 3.02 |
| 31 | 1.42 | 0.0316 | 0.0991 | 0.1992 | 0.0000 | 1.61 |
| 32 | 1.43 | 0.0206 | 0.0670 | 0.1351 | 0.0000 | 2.38 |
| 33 | 1.43 | 0.0327 | 0.1043 | 0.2099 | 0.0000 | 1.53 |
| 34 | 1.46 | 0.0291 | 0.0919 | 0.1847 | 0.0000 | 1.73 |
| 35 | 1.48 | 0.0194 | 0.0637 | 0.1286 | 0.0000 | 2.50 |
| 36 | 1.50 | 0.0244 | 0.0780 | 0.1570 | 0.0000 | 2.04 |
| 37 | 1.51 | 0.0265 | 0.0847 | 0.1705 | 0.0000 | 1.88 |
| 38 | 1.52 | 0.0325 | 0.1032 | 0.2076 | 0.0000 | 1.54 |
| 39 | 1.55 | 0.0234 | 0.0753 | 0.1516 | 0.0000 | 2.11 |
| 40 | 1.59 | 0.0364 | 0.1148 | 0.2309 | 0.0000 | 1.39 |
| 41 | 1.61 | 0.0347 | 0.1096 | 0.2205 | 0.0000 | 1.45 |
| 42 | 1.62 | 0.0292 | 0.0927 | 0.1864 | 0.0000 | 1.72 |
| 43 | 1.65 | 0.0436 | 0.1352 | 0.2714 | 0.0001 | 1.18 |
| 44 | 1.65 | 0.0343 | 0.1097 | 0.2208 | 0.0000 | 1.45 |
| 45 | 1.68 | 0.0252 | 0.0815 | 0.1643 | 0.0000 | 1.95 |
| 46 | 1.71 | 0.0292 | 0.0938 | 0.1889 | 0.0001 | 1.70 |
| 47 | 1.72 | 0.0381 | 0.1218 | 0.2453 | 0.0000 | 1.31 |
| 48 | 1.74 | 0.0469 | 0.1480 | 0.2976 | 0.0001 | 1.08 |
| 49 | 1.80 | 0.0417 | 0.1294 | 0.2599 | 0.0000 | 1.23 |
| 50 | 1.84 | 0.0369 | 0.1163 | 0.2339 | 0.0001 | 1.37 |
| 51 | 1.85 | 0.0360 | 0.1146 | 0.2306 | 0.0000 | 1.39 |
| 52 | 1.93 | 0.0356 | 0.1136 | 0.2286 | 0.0002 | 1.40 |
| 53 | 1.95 | 0.0300 | 0.0968 | 0.1950 | 0.0001 | 1.64 |
| 54 | 1.96 | 0.0378 | 0.1184 | 0.2378 | 0.0002 | 1.34 |
| 55 | 2.03 | 0.0378 | 0.1195 | 0.2403 | 0.0001 | 1.33 |
| 56 | 2.06 | 0.0527 | 0.1638 | 0.3290 | 0.0001 | 0.971 |
| 57 | 2.13 | 0.0397 | 0.1263 | 0.2541 | 0.0001 | 1.26 |
| 58 | 2.18 | 0.0382 | 0.1206 | 0.2424 | 0.0004 | 1.32 |
| 59 | 2.24 | 0.0483 | 0.1492 | 0.2994 | 0.0005 | 1.06 |
| 60 | 2.28 | 0.0469 | 0.1467 | 0.2947 | 0.0004 | 1.08 |
| 61 | 2.29 | 0.0492 | 0.1530 | 0.3072 | 0.0004 | 1.04 |
| 62 | 2.30 | 0.0373 | 0.1191 | 0.2398 | 0.0007 | 1.33 |
| 63 | 2.37 | 0.0418 | 0.1313 | 0.2639 | 0.0006 | 1.21 |
| 64 | 2.42 | 0.0543 | 0.1672 | 0.3354 | 0.0005 | 0.949 |
| 65 | 2.42 | 0.0425 | 0.1354 | 0.2725 | 0.0007 | 1.17 |
| 66 | 2.46 | 0.0521 | 0.1625 | 0.3264 | 0.0002 | 0.978 |
| 67 | 2.48 | 0.0440 | 0.1371 | 0.2753 | 0.0006 | 1.16 |
| 68 | 2.53 | 0.0539 | 0.1695 | 0.3408 | 0.0007 | 0.935 |
| 69 | 2.55 | 0.0403 | 0.1282 | 0.2581 | 0.0016 | 1.23 |
| 70 | 2.56 | 0.0521 | 0.1646 | 0.3310 | 0.0034 | 0.947 |
| 71 | 2.57 | 0.0480 | 0.1521 | 0.3060 | 0.0023 | 1.03 |
| 72 | 2.62 | 0.0501 | 0.1578 | 0.3173 | 0.0012 | 1.00 |
| 73 | 2.63 | 0.0500 | 0.1558 | 0.3129 | 0.0023 | 1.01 |
| 74 | 2.65 | 0.0579 | 0.1830 | 0.3681 | 0.0014 | 0.863 |
| 75 | 2.67 | 0.0600 | 0.1867 | 0.3750 | 0.0004 | 0.850 |
| 76 | 2.71 | 0.0539 | 0.1663 | 0.3337 | 0.0011 | 0.951 |
| 77 | 2.74 | 0.0559 | 0.1749 | 0.3516 | 0.0012 | 0.904 |
| 78 | 2.75 | 0.0556 | 0.1743 | 0.3504 | 0.0014 | 0.906 |
| 79 | 2.78 | 0.0500 | 0.1599 | 0.3221 | 0.0009 | 0.990 |
| 80 | 2.79 | 0.0554 | 0.1775 | 0.3574 | 0.0009 | 0.892 |
| 81 | 2.81 | 0.0504 | 0.1609 | 0.3240 | 0.0009 | 0.984 |
| 82 | 2.84 | 0.0447 | 0.1401 | 0.2816 | 0.0008 | 1.13 |
| 83 | 2.88 | 0.0481 | 0.1480 | 0.2969 | 0.0009 | 1.07 |
| 84 | 2.90 | 0.0454 | 0.1445 | 0.2908 | 0.0007 | 1.10 |
| 85 | 2.92 | 0.0511 | 0.1626 | 0.3272 | 0.0009 | 0.974 |
| 86 | 2.95 | 0.0531 | 0.1684 | 0.3390 | 0.0003 | 0.943 |
| 87 | 2.97 | 0.0518 | 0.1608 | 0.3228 | 0.0008 | 0.985 |
| 88 | 2.99 | 0.0548 | 0.1714 | 0.3445 | 0.0004 | 0.926 |
| 89 | 3.00 | 0.0502 | 0.1610 | 0.3245 | 0.0004 | 0.986 |
| 90 | 3.01 | 0.0590 | 0.1838 | 0.3691 | 0.0003 | 0.865 |
| 91 | 3.05 | 0.0478 | 0.1501 | 0.3018 | 0.0009 | 1.05 |
| 92 | 3.06 | 0.0552 | 0.1725 | 0.3466 | 0.0006 | 0.919 |
| 93 | 3.08 | 0.0514 | 0.1602 | 0.3219 | 0.0006 | 0.990 |
| 94 | 3.11 | 0.0544 | 0.1675 | 0.3359 | 0.0005 | 0.948 |
| 95 | 3.13 | 0.0422 | 0.1322 | 0.2658 | 0.0004 | 1.20 |
| 96 | 3.13 | 0.0437 | 0.1359 | 0.2730 | 0.0003 | 1.17 |
| 97 | 3.20 | 0.0520 | 0.1616 | 0.3245 | 0.0005 | 0.982 |
| 98 | 3.20 | 0.0585 | 0.1774 | 0.3554 | 0.0005 | 0.895 |
| 99 | 3.28 | 0.0470 | 0.1443 | 0.2894 | 0.0014 | 1.09 |
| 100 | 3.34 | 0.0537 | 0.1632 | 0.3269 | 0.0004 | 0.973 |
| 101 | 3.41 | 0.0508 | 0.1588 | 0.3192 | 0.0006 | 0.998 |
| 102 | 3.44 | 0.0589 | 0.1821 | 0.3656 | 0.0005 | 0.871 |
| 103 | 3.47 | 0.0543 | 0.1684 | 0.3382 | 0.0003 | 0.943 |
| 104 | 3.52 | 0.0765 | 0.2404 | 0.4833 | 0.0021 | 0.657 |
| 105 | 3.62 | 0.0799 | 0.2449 | 0.4911 | 0.0018 | 0.645 |
| 106 | 3.63 | 0.0787 | 0.2341 | 0.4680 | 0.0004 | 0.679 |
| 107 | 3.69 | 0.0977 | 0.3074 | 0.6182 | 0.0031 | 0.513 |
| 108 | 3.71 | 0.0612 | 0.1838 | 0.3679 | 0.0020 | 0.856 |
| 109 | 3.79 | 0.0620 | 0.1885 | 0.3777 | 0.0016 | 0.837 |
| 110 | 3.83 | 0.0707 | 0.2205 | 0.4431 | 0.0035 | 0.711 |
| 111 | 3.83 | 0.0807 | 0.2426 | 0.4857 | 0.0016 | 0.652 |
| 112 | 3.91 | 0.0937 | 0.2881 | 0.5780 | 0.0030 | 0.547 |
| 113 | 3.92 | 0.0759 | 0.2294 | 0.4593 | 0.0020 | 0.688 |
| 114 | 3.93 | 0.0801 | 0.2426 | 0.4861 | 0.0018 | 0.651 |
| 115 | 3.98 | 0.0857 | 0.2608 | 0.5227 | 0.0030 | 0.603 |
| 116 | 4.01 | 0.0909 | 0.2754 | 0.5518 | 0.0025 | 0.573 |
| 117 | 4.04 | 0.0937 | 0.2884 | 0.5787 | 0.0069 | 0.539 |
| 118 | 4.04 | 0.0709 | 0.2147 | 0.4301 | 0.0074 | 0.716 |
| 119 | 4.06 | 0.0869 | 0.2707 | 0.5437 | 0.0066 | 0.574 |
| 120 | 4.09 | 0.0783 | 0.2412 | 0.4839 | 0.0061 | 0.644 |
| 121 | 4.28 | 0.0807 | 0.2386 | 0.4767 | 0.0043 | 0.655 |
| 122 | 4.30 | 0.0883 | 0.2668 | 0.5342 | 0.0089 | 0.577 |
| 123 | 4.33 | 0.0883 | 0.2666 | 0.5339 | 0.0055 | 0.585 |
| 124 | 4.33 | 0.0869 | 0.2614 | 0.5232 | 0.0063 | 0.595 |
| 125 | 4.35 | 0.0959 | 0.2829 | 0.5652 | 0.0017 | 0.559 |
| 126 | 4.47 | 0.0804 | 0.2383 | 0.4763 | 0.0033 | 0.659 |
| 127 | 4.50 | 0.0971 | 0.2892 | 0.5782 | 0.0141 | 0.525 |
| 128 | 4.51 | 0.1012 | 0.3025 | 0.6051 | 0.0148 | 0.502 |
| 129 | 4.52 | 0.0975 | 0.2891 | 0.5778 | 0.0077 | 0.536 |
| 130 | 4.55 | 0.1146 | 0.3402 | 0.6799 | 0.0189 | 0.443 |
| 131 | 4.70 | 0.1267 | 0.3697 | 0.7378 | 0.0004 | 0.430 |
| 132 | 5.00 | 0.0933 | 0.2771 | 0.5540 | 0.0173 | 0.541 |
| 133 | 5.02 | 0.0981 | 0.2901 | 0.5797 | 0.0036 | 0.542 |
| 134 | 5.03 | 0.1043 | 0.3079 | 0.6153 | 0.0095 | 0.501 |
| 135 | 5.07 | 0.0774 | 0.2365 | 0.4741 | 0.0181 | 0.625 |
| 136 | 5.12 | 0.0915 | 0.2659 | 0.5303 | 0.0233 | 0.550 |
| 137 | 5.15 | 0.0985 | 0.2839 | 0.5658 | 0.0092 | 0.543 |
| 138 | 5.38 | 0.1538 | 0.4251 | 0.8431 | 0.1024 | 0.302 |
| 139 | 5.43 | 0.1095 | 0.3027 | 0.6004 | 0.0225 | 0.489 |
| 140 | 5.43 | 0.0994 | 0.2774 | 0.5508 | 0.0104 | 0.553 |
| 141 | 5.53 | 0.1739 | 0.4722 | 0.9348 | 0.0453 | 0.308 |
| 142 | 5.57 | 0.1113 | 0.3057 | 0.6060 | 0.0283 | 0.476 |
| 143 | 5.60 | 0.1033 | 0.2813 | 0.5571 | 0.0422 | 0.492 |
| 144 | 5.64 | 0.1516 | 0.4127 | 0.8172 | 0.0229 | 0.365 |
| 145 | 5.69 | 0.0905 | 0.2463 | 0.4877 | 0.0278 | 0.581 |
| 146 | 5.71 | 0.1358 | 0.3676 | 0.7275 | 0.0154 | 0.416 |
| 147 | 5.77 | 0.0701 | 0.1907 | 0.3775 | 0.0553 | 0.647 |
| 148 | 5.80 | 0.1225 | 0.3307 | 0.6542 | 0.0524 | 0.415 |
| 149 | 5.83 | 0.1261 | 0.3406 | 0.6739 | 0.0237 | 0.437 |
| 150 | 5.84 | 0.0703 | 0.1920 | 0.3804 | 0.0365 | 0.696 |
| 151 | 5.92 | 0.0988 | 0.2665 | 0.5272 | 0.0200 | 0.555 |
| 152 | 5.96 | 0.0855 | 0.2307 | 0.4564 | 0.0051 | 0.675 |
| 153 | 5.97 | 0.0816 | 0.2208 | 0.4368 | 0.3245 | 0.292 |
| 154 | 6.11 | 0.0708 | 0.1898 | 0.3751 | 0.0307 | 0.722 |
| 155 | 6.13 | 0.0660 | 0.1774 | 0.3508 | 0.0046 | 0.875 |
| 156 | 6.35 | 0.0654 | 0.1741 | 0.3438 | 0.0058 | 0.885 |
| 157 | 6.54 | 0.1337 | 0.3534 | 0.6973 | 0.0447 | 0.400 |
| 158 | 6.55 | 0.1411 | 0.3726 | 0.7353 | 0.0126 | 0.413 |
| 159 | 6.62 | 0.1507 | 0.3965 | 0.7821 | 0.0226 | 0.380 |
| 160 | 6.66 | 0.1498 | 0.3938 | 0.7767 | 0.0108 | 0.393 |
| 161 | 6.72 | 0.1516 | 0.3978 | 0.7844 | 0.0273 | 0.374 |
| 162 | 6.79 | 0.1538 | 0.4024 | 0.7931 | 0.0000 | 0.396 |

Over the whole mesh at 300 K, with the branches numbered by frequency and the means weighted by heat capacity:

| Branch | Mean THz | Heat capacity (kJ/(m³ K)) | Mean speed (km/s) | Mean width (THz) | Particle conductivity (mW/(m K)) |
| --- | --- | --- | --- | --- | --- |
| 1 | 0.54 | 13.1 | 0.674 | 0.0834 | 28.3 |
| 2 | 0.62 | 13.1 | 0.565 | 0.1094 | 27.7 |
| 3 | 0.68 | 13.1 | 0.551 | 0.0889 | 12.3 |
| 4 | 0.75 | 13.2 | 0.532 | 0.0706 | 9.1 |
| 5 | 0.83 | 13.2 | 0.444 | 0.0658 | 4.0 |
| 6 | 0.87 | 13.2 | 0.419 | 0.0664 | 3.0 |
| 7 | 0.91 | 13.2 | 0.357 | 0.0681 | 3.0 |
| 8 | 0.94 | 13.2 | 0.278 | 0.0722 | 1.1 |
| 9 | 0.97 | 13.2 | 0.304 | 0.0722 | 1.2 |
| 10 | 1.00 | 13.2 | 0.254 | 0.0715 | 0.8 |
| 11 | 1.03 | 13.2 | 0.281 | 0.0690 | 1.1 |
| 12 | 1.06 | 13.2 | 0.289 | 0.0695 | 1.3 |
| 13 | 1.10 | 13.2 | 0.281 | 0.0634 | 1.2 |
| 14 | 1.12 | 13.2 | 0.309 | 0.0658 | 1.3 |
| 15 | 1.16 | 13.2 | 0.319 | 0.0630 | 1.5 |
| 16 | 1.18 | 13.2 | 0.284 | 0.0653 | 1.1 |
| 17 | 1.21 | 13.2 | 0.281 | 0.0664 | 1.1 |
| 18 | 1.23 | 13.2 | 0.251 | 0.0726 | 0.8 |
| 19 | 1.25 | 13.2 | 0.257 | 0.0776 | 0.9 |
| 20 | 1.27 | 13.2 | 0.283 | 0.0750 | 1.1 |
| 21 | 1.29 | 13.2 | 0.265 | 0.0804 | 0.9 |
| 22 | 1.31 | 13.1 | 0.231 | 0.0883 | 0.5 |
| 23 | 1.33 | 13.1 | 0.256 | 0.0985 | 0.7 |
| 24 | 1.36 | 13.1 | 0.236 | 0.0857 | 0.7 |
| 25 | 1.37 | 13.1 | 0.248 | 0.0832 | 0.7 |
| 26 | 1.39 | 13.1 | 0.245 | 0.0849 | 0.6 |
| 27 | 1.41 | 13.1 | 0.239 | 0.0866 | 0.6 |
| 28 | 1.43 | 13.1 | 0.229 | 0.0874 | 0.5 |
| 29 | 1.45 | 13.1 | 0.240 | 0.0934 | 0.6 |
| 30 | 1.47 | 13.1 | 0.244 | 0.0904 | 0.6 |
| 31 | 1.49 | 13.1 | 0.243 | 0.0901 | 0.6 |
| 32 | 1.51 | 13.1 | 0.249 | 0.0933 | 0.6 |
| 33 | 1.53 | 13.1 | 0.242 | 0.0945 | 0.5 |
| 34 | 1.55 | 13.1 | 0.235 | 0.1003 | 0.5 |
| 35 | 1.57 | 13.1 | 0.266 | 0.0996 | 0.6 |
| 36 | 1.59 | 13.1 | 0.260 | 0.1007 | 0.6 |
| 37 | 1.61 | 13.1 | 0.294 | 0.1033 | 0.7 |
| 38 | 1.63 | 13.1 | 0.261 | 0.1058 | 0.6 |
| 39 | 1.65 | 13.1 | 0.262 | 0.1050 | 0.6 |
| 40 | 1.67 | 13.1 | 0.315 | 0.1130 | 0.8 |
| 41 | 1.70 | 13.1 | 0.326 | 0.1102 | 0.8 |
| 42 | 1.72 | 13.1 | 0.290 | 0.1177 | 0.7 |
| 43 | 1.75 | 13.1 | 0.289 | 0.1163 | 0.7 |
| 44 | 1.78 | 13.1 | 0.264 | 0.1111 | 0.6 |
| 45 | 1.80 | 13.1 | 0.334 | 0.1120 | 1.1 |
| 46 | 1.83 | 13.1 | 0.309 | 0.1194 | 0.7 |
| 47 | 1.86 | 13.1 | 0.324 | 0.1156 | 0.9 |
| 48 | 1.89 | 13.1 | 0.319 | 0.1148 | 0.8 |
| 49 | 1.92 | 13.1 | 0.328 | 0.1146 | 0.8 |
| 50 | 1.95 | 13.1 | 0.362 | 0.1193 | 1.1 |
| 51 | 1.98 | 13.1 | 0.383 | 0.1188 | 1.2 |
| 52 | 2.01 | 13.1 | 0.331 | 0.1223 | 0.9 |
| 53 | 2.04 | 13.1 | 0.283 | 0.1254 | 0.6 |
| 54 | 2.07 | 13.1 | 0.307 | 0.1271 | 0.8 |
| 55 | 2.11 | 13.1 | 0.337 | 0.1309 | 0.9 |
| 56 | 2.15 | 13.1 | 0.314 | 0.1347 | 0.7 |
| 57 | 2.20 | 13.1 | 0.323 | 0.1379 | 0.7 |
| 58 | 2.23 | 13.1 | 0.239 | 0.1391 | 0.4 |
| 59 | 2.27 | 13.1 | 0.271 | 0.1391 | 0.6 |
| 60 | 2.30 | 13.1 | 0.240 | 0.1423 | 0.4 |
| 61 | 2.32 | 13.0 | 0.219 | 0.1468 | 0.3 |
| 62 | 2.35 | 13.0 | 0.223 | 0.1445 | 0.3 |
| 63 | 2.37 | 13.0 | 0.255 | 0.1449 | 0.4 |
| 64 | 2.40 | 13.0 | 0.242 | 0.1467 | 0.4 |
| 65 | 2.43 | 13.0 | 0.232 | 0.1458 | 0.4 |
| 66 | 2.46 | 13.0 | 0.201 | 0.1458 | 0.2 |
| 67 | 2.49 | 13.0 | 0.229 | 0.1522 | 0.3 |
| 68 | 2.52 | 13.0 | 0.169 | 0.1550 | 0.2 |
| 69 | 2.55 | 13.0 | 0.175 | 0.1535 | 0.2 |
| 70 | 2.57 | 13.0 | 0.184 | 0.1542 | 0.2 |
| 71 | 2.60 | 13.0 | 0.194 | 0.1572 | 0.2 |
| 72 | 2.63 | 13.0 | 0.199 | 0.1564 | 0.2 |
| 73 | 2.66 | 13.0 | 0.213 | 0.1573 | 0.3 |
| 74 | 2.69 | 13.0 | 0.218 | 0.1583 | 0.3 |
| 75 | 2.71 | 13.0 | 0.217 | 0.1604 | 0.2 |
| 76 | 2.73 | 13.0 | 0.187 | 0.1637 | 0.2 |
| 77 | 2.75 | 13.0 | 0.188 | 0.1618 | 0.2 |
| 78 | 2.77 | 13.0 | 0.185 | 0.1606 | 0.2 |
| 79 | 2.79 | 13.0 | 0.187 | 0.1630 | 0.2 |
| 80 | 2.81 | 13.0 | 0.160 | 0.1606 | 0.1 |
| 81 | 2.83 | 13.0 | 0.204 | 0.1564 | 0.2 |
| 82 | 2.86 | 13.0 | 0.218 | 0.1582 | 0.2 |
| 83 | 2.88 | 13.0 | 0.209 | 0.1596 | 0.2 |
| 84 | 2.90 | 13.0 | 0.232 | 0.1536 | 0.3 |
| 85 | 2.92 | 13.0 | 0.220 | 0.1572 | 0.3 |
| 86 | 2.94 | 13.0 | 0.211 | 0.1592 | 0.2 |
| 87 | 2.97 | 13.0 | 0.249 | 0.1643 | 0.3 |
| 88 | 2.99 | 12.9 | 0.209 | 0.1664 | 0.2 |
| 89 | 3.01 | 12.9 | 0.210 | 0.1705 | 0.2 |
| 90 | 3.03 | 12.9 | 0.198 | 0.1676 | 0.2 |
| 91 | 3.06 | 12.9 | 0.267 | 0.1642 | 0.4 |
| 92 | 3.09 | 12.9 | 0.229 | 0.1652 | 0.3 |
| 93 | 3.11 | 12.9 | 0.262 | 0.1682 | 0.4 |
| 94 | 3.15 | 12.9 | 0.273 | 0.1699 | 0.4 |
| 95 | 3.18 | 12.9 | 0.260 | 0.1672 | 0.3 |
| 96 | 3.22 | 12.9 | 0.281 | 0.1647 | 0.4 |
| 97 | 3.26 | 12.9 | 0.279 | 0.1664 | 0.4 |
| 98 | 3.29 | 12.9 | 0.266 | 0.1694 | 0.4 |
| 99 | 3.33 | 12.9 | 0.231 | 0.1690 | 0.3 |
| 100 | 3.37 | 12.9 | 0.274 | 0.1757 | 0.4 |
| 101 | 3.41 | 12.9 | 0.269 | 0.1830 | 0.3 |
| 102 | 3.45 | 12.9 | 0.282 | 0.1908 | 0.4 |
| 103 | 3.50 | 12.9 | 0.248 | 0.1989 | 0.3 |
| 104 | 3.53 | 12.9 | 0.241 | 0.2099 | 0.2 |
| 105 | 3.58 | 12.8 | 0.242 | 0.2146 | 0.2 |
| 106 | 3.62 | 12.8 | 0.237 | 0.2226 | 0.2 |
| 107 | 3.66 | 12.8 | 0.231 | 0.2226 | 0.2 |
| 108 | 3.70 | 12.8 | 0.264 | 0.2392 | 0.2 |
| 109 | 3.74 | 12.8 | 0.246 | 0.2379 | 0.2 |
| 110 | 3.78 | 12.8 | 0.219 | 0.2398 | 0.2 |
| 111 | 3.81 | 12.8 | 0.248 | 0.2349 | 0.2 |
| 112 | 3.85 | 12.8 | 0.242 | 0.2316 | 0.2 |
| 113 | 3.89 | 12.8 | 0.207 | 0.2427 | 0.2 |
| 114 | 3.92 | 12.8 | 0.235 | 0.2433 | 0.2 |
| 115 | 3.96 | 12.8 | 0.230 | 0.2449 | 0.2 |
| 116 | 3.99 | 12.8 | 0.276 | 0.2408 | 0.3 |
| 117 | 4.01 | 12.8 | 0.240 | 0.2446 | 0.2 |
| 118 | 4.04 | 12.7 | 0.244 | 0.2361 | 0.2 |
| 119 | 4.08 | 12.7 | 0.233 | 0.2389 | 0.2 |
| 120 | 4.10 | 12.7 | 0.220 | 0.2419 | 0.2 |
| 121 | 4.15 | 12.7 | 0.286 | 0.2412 | 0.3 |
| 122 | 4.19 | 12.7 | 0.268 | 0.2538 | 0.2 |
| 123 | 4.22 | 12.7 | 0.244 | 0.2526 | 0.2 |
| 124 | 4.25 | 12.7 | 0.219 | 0.2507 | 0.2 |
| 125 | 4.29 | 12.7 | 0.185 | 0.2540 | 0.1 |
| 126 | 4.35 | 12.7 | 0.234 | 0.2575 | 0.2 |
| 127 | 4.47 | 12.6 | 0.101 | 0.3130 | 0.0 |
| 128 | 4.50 | 12.6 | 0.122 | 0.3085 | 0.0 |
| 129 | 4.55 | 12.6 | 0.140 | 0.3063 | 0.1 |
| 130 | 4.57 | 12.6 | 0.119 | 0.3063 | 0.0 |
| 131 | 4.77 | 12.6 | 0.125 | 0.3516 | 0.0 |
| 132 | 4.96 | 12.5 | 0.158 | 0.2813 | 0.1 |
| 133 | 5.14 | 12.5 | 0.263 | 0.4061 | 0.2 |
| 134 | 5.17 | 12.5 | 0.274 | 0.3612 | 0.2 |
| 135 | 5.23 | 12.5 | 0.357 | 0.2964 | 0.4 |
| 136 | 5.26 | 12.4 | 0.333 | 0.3001 | 0.3 |
| 137 | 5.30 | 12.4 | 0.324 | 0.3231 | 0.4 |
| 138 | 5.39 | 12.4 | 0.216 | 0.4343 | 0.2 |
| 139 | 5.43 | 12.4 | 0.190 | 0.3851 | 0.1 |
| 140 | 5.49 | 12.4 | 0.188 | 0.3595 | 0.1 |
| 141 | 5.52 | 12.4 | 0.144 | 0.3811 | 0.0 |
| 142 | 5.56 | 12.4 | 0.177 | 0.3606 | 0.1 |
| 143 | 5.59 | 12.4 | 0.167 | 0.3730 | 0.1 |
| 144 | 5.62 | 12.3 | 0.127 | 0.3633 | 0.0 |
| 145 | 5.67 | 12.3 | 0.187 | 0.3512 | 0.1 |
| 146 | 5.71 | 12.3 | 0.093 | 0.3246 | 0.0 |
| 147 | 5.76 | 12.3 | 0.108 | 0.2825 | 0.0 |
| 148 | 5.78 | 12.3 | 0.113 | 0.3244 | 0.0 |
| 149 | 5.80 | 12.3 | 0.079 | 0.3173 | 0.0 |
| 150 | 5.84 | 12.3 | 0.151 | 0.2685 | 0.1 |
| 151 | 5.87 | 12.3 | 0.157 | 0.2822 | 0.1 |
| 152 | 5.91 | 12.3 | 0.153 | 0.2575 | 0.1 |
| 153 | 5.96 | 12.2 | 0.168 | 0.3070 | 0.1 |
| 154 | 6.02 | 12.2 | 0.257 | 0.2455 | 0.2 |
| 155 | 6.04 | 12.2 | 0.167 | 0.2312 | 0.1 |
| 156 | 6.21 | 12.2 | 0.352 | 0.2316 | 0.5 |
| 157 | 6.33 | 12.1 | 0.449 | 0.3362 | 0.5 |
| 158 | 6.35 | 12.1 | 0.434 | 0.3414 | 0.5 |
| 159 | 6.39 | 12.1 | 0.507 | 0.3523 | 0.7 |
| 160 | 6.44 | 12.1 | 0.480 | 0.3381 | 0.6 |
| 161 | 6.52 | 12.1 | 0.460 | 0.3591 | 0.5 |
| 162 | 6.56 | 12.0 | 0.493 | 0.3458 | 0.6 |

The heat capacity comes to 2.08 MJ/(m³ K), and the last column to 0.154 W/(m K). The mean mode moves at 0.26 km/s and has a width of 0.18 THz, against a mean spacing between branches of 6.78/162 = 0.042 THz. Weighted by the particle conductivity, the median speed is 0.92 km/s, the median lifetime 3.2 ps and the median mean free path 2.6 nm.

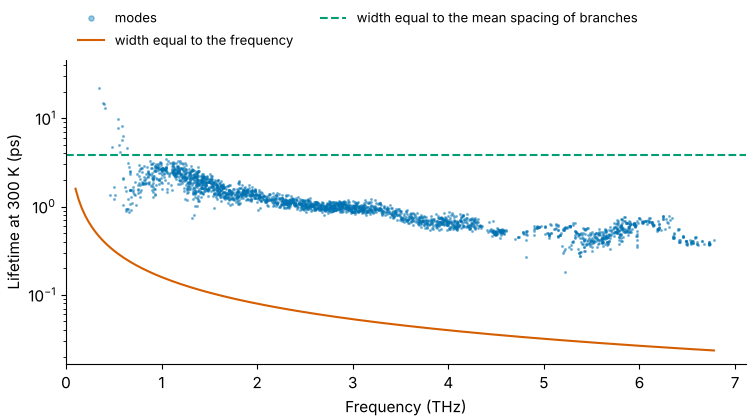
The lifetimes at 300 K of 2,500 modes of F1, picked at random from the mesh's distinct wave vectors. Modes below the dashed line overlap their neighbours, as do some above it where branches crowd. Below the solid line a mode would hardly oscillate, and none of those drawn lies there.

#### The conductivity

Conductivities are in W/(m K). x, y and z are the Cartesian axes in which the conventional cell's unit vectors are a = (1.000, −0.007, 0.000), b = (0.037, 0.999, 0.000), c = (0.008, 0.000, 1.000).

| T (K) | xx | yy | zz | yz | xz | xy | Mean as particles | Mean between branches | Mean in total | Width ÷ frequency, capped at 100%, mean by heat capacity |
| --- | --- | --- | --- | --- | --- | --- | --- | --- | --- | --- |
| 50 | 1.248 | 0.935 | 1.106 | 0.004 | 0.005 | −0.021 | 0.972 | 0.124 | 1.096 | 0.9% |
| 100 | 0.800 | 0.566 | 0.645 | 0.004 | 0.008 | 0.004 | 0.462 | 0.208 | 0.670 | 2.0% |
| 150 | 0.651 | 0.462 | 0.520 | 0.004 | 0.008 | 0.010 | 0.307 | 0.238 | 0.545 | 3.0% |
| 200 | 0.571 | 0.411 | 0.461 | 0.004 | 0.007 | 0.013 | 0.230 | 0.251 | 0.481 | 4.0% |
| 300 | 0.483 | 0.361 | 0.401 | 0.004 | 0.007 | 0.014 | 0.154 | 0.261 | 0.415 | 6.1% |
| 400 | 0.434 | 0.335 | 0.370 | 0.004 | 0.006 | 0.014 | 0.115 | 0.264 | 0.380 | 8.1% |
| 500 | 0.401 | 0.319 | 0.351 | 0.004 | 0.006 | 0.014 | 0.092 | 0.265 | 0.357 | 10.1% |
| 600 | 0.378 | 0.307 | 0.337 | 0.003 | 0.006 | 0.014 | 0.077 | 0.264 | 0.341 | 12.1% |
| 750 | 0.352 | 0.295 | 0.322 | 0.003 | 0.006 | 0.013 | 0.062 | 0.261 | 0.323 | 15.2% |
| 900 | 0.333 | 0.285 | 0.310 | 0.003 | 0.005 | 0.012 | 0.051 | 0.258 | 0.309 | 18.2% |

At 300 K the principal values are 0.359, 0.401 and 0.485, and the terms between branches give 63% of the mean. From 300 to 600 K the mean goes as T to the power −0.28, where particles with a classical heat capacity would give −1. The value at 50 K hangs on few modes, and is the least sure.

With the heat capacity C, the mean conductivity gives the diffusivity κ/C, which sets how fast a change of temperature spreads, and the effusivity √(κC), which sets how much heat a surface takes up.

| T (K) | κ (W/(m K)) | C (MJ/(m³ K)) | Diffusivity (mm²/s) | Effusivity (W √s/(m² K)) |
| --- | --- | --- | --- | --- |
| 100 | 0.670 | 1.74 | 0.386 | 1080 |
| 300 | 0.415 | 2.08 | 0.199 | 930 |
| 600 | 0.341 | 2.12 | 0.160 | 850 |

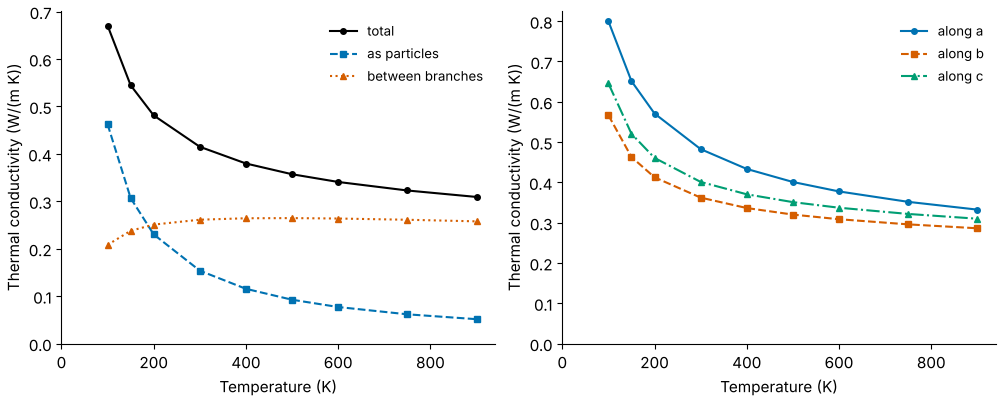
The lattice's thermal conductivity of F1, from the first run (on a mesh, with Lorentzian lines), as the mean over directions with its two parts (left), and in total along the conventional cell's axes (right).

#### Which phonons carry it

| Frequency (THz) | Particle conductivity at 300 K (mW/(m K)) |
| --- | --- |
| 0.00 to 0.34 | 19.4 |
| 0.34 to 0.68 | 55.7 |
| 0.68 to 1.02 | 16.7 |
| 1.02 to 1.36 | 13.6 |
| 1.36 to 1.70 | 9.7 |
| 1.70 to 2.04 | 10.0 |
| 2.04 to 2.38 | 5.6 |
| 2.38 to 2.71 | 3.0 |
| 2.71 to 3.05 | 3.5 |
| 3.05 to 3.39 | 3.5 |
| 3.39 to 3.73 | 2.2 |
| 3.73 to 4.07 | 2.2 |
| 4.07 to 4.41 | 1.3 |
| 4.41 to 4.75 | 0.2 |
| 4.75 to 5.09 | 0.2 |
| 5.09 to 5.43 | 1.6 |
| 5.43 to 5.77 | 0.6 |
| 5.77 to 6.11 | 0.8 |
| 6.11 to 6.45 | 2.6 |
| 6.45 to 6.79 | 1.2 |

| Mean free path up to (nm) | Share of the particle conductivity |
| --- | --- |
| 0.12 | 0.9% |
| 0.24 | 5.7% |
| 0.48 | 20.0% |
| 0.96 | 35.8% |
| 1.9 | 47.3% |
| 3.9 | 51.9% |
| 7.7 | 57.1% |
| 15 | 67.3% |
| 31 | 78.9% |
| 62 | 94.2% |

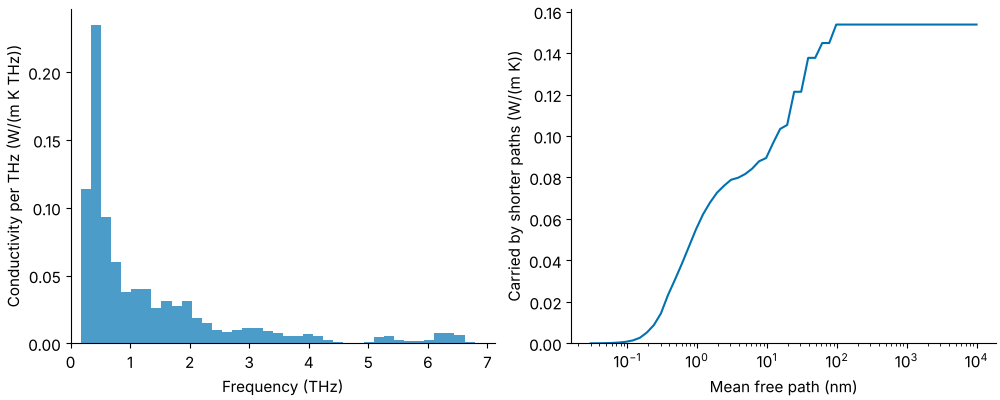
Which phonons of F1 carry the particle part of the conductivity at 300 K, by frequency (left) and accumulated over mean free path (right). Half of it comes from under 0.7 THz, and half from paths shorter than 2.6 nm.

Walls a distance L apart add a rate of about v/L to each mode. This is the mean conductivity with them, taking the terms between branches as unchanged, beside that of an isotopically pure crystal.

| T (K) | Large crystal | L = 10 nm | L = 30 nm | L = 100 nm | L = 1,000 nm | No isotopes |
| --- | --- | --- | --- | --- | --- | --- |
| 100 | 0.670 | 0.421 | 0.488 | 0.561 | 0.649 | 0.674 |
| 300 | 0.415 | 0.359 | 0.380 | 0.398 | 0.413 | 0.416 |
| 600 | 0.341 | 0.320 | 0.329 | 0.336 | 0.340 | 0.341 |

#### Convergence

At 300 K, as means over directions in W/(m K):

| Run | Wave vectors | Range of the constants (Å) | As particles | Between branches | Total |
| --- | --- | --- | --- | --- | --- |
| Main | 120 | 6.00 | 0.154 | 0.261 | 0.415 |
| Coarser mesh | 28 | 6.00 | 0.123 | 0.265 | 0.388 |
| Coarser mesh and shorter range | 28 | 4.91 | 0.123 | 0.265 | 0.388 |

The bar below also uses the test against r²SCAN+rVV10 that was made for the thermal expansion, in which the potential's harmonic forces were 0.99 times DFT's, and its anharmonic ones 0.99 times.

The runs' differences give an error bar on the mean at 300 K. Where the finer mesh gives more, what a mesh misses is taken to go as its spacing. The particle part goes as the harmonic constants to the power 3.5, over the square of the cubic ones, and the coherence roughly as the root of the harmonic ones. Scaling each set to match DFT's forces gives the last two rows.

| Source | Arithmetic | Change (W/(m K)) |
| --- | --- | --- |
| Mesh, carried on to an endless one | (0.415 − 0.388)/(∛(120/28) − 1) | 0.043 |
| Range of the constants | 0.388 − 0.388 | 0.000 |
| The potential against DFT, in the particle part | 0.154 × (0.99²/0.99^3.5 − 1) | 0.002 |
| The potential against DFT, in the coherence | 0.261 × (1/√0.99 − 1) | 0.001 |

The root of the sum of their squares is 0.043 W/(m K).

A finite mesh misses the longest sound waves, and relaxation times treat collisions that keep the crystal momentum as if they resisted the flow. Both tend to make the value too low, and leaving out four-phonon scattering and defects makes it too high.

### The polymorph's values

At 300 K the mean is 0.41 ± 0.04 W/(m K). That bar is the mean's alone, and covers the mesh and the range of the third-order constants, and the potential's difference from DFT. It doesn't cover the harmonic supercell's size, four-phonon scattering, the shift of frequencies with temperature or defects, which may matter more.

At 300 K F1 conducts 0.483, 0.362 and 0.401 W/(m K) along its conventional axes a, b and c. Half of its particle part comes from mean free paths under 2.6 nm, and grains of 30 nm would bring the mean down to 0.380 W/(m K).

This is the lattice's part alone. If it is a metal, as in the DFT that relaxed it, the electrons carry heat too and scatter the phonons, and both are left out. In F1 53% of the rms force at 600 K isn't harmonic, so its values at that temperature and above are rough. The values are for a perfect crystal, and assume that the phase survives at each temperature.



Further known sources of error: the mesh of k-points or wave vectors.

## Powder patterns and thermal motion of polymorph F1

DFT here is VASP in r²SCAN+rVV10.

The phonons here are calculated in the learned interatomic potential that was used for the structure search.

A powder pattern is how a laboratory would recognise the phase. The lines' places follow from the cell by Bragg's law, λ = 2d sin θ, and their strengths from the structure factor F = Σ f·exp(−2π² g·U·g)·exp(2πi g·r), summed over the atoms. Here g is the reciprocal vector of length 1/d, r an atom's place, U its tensor of mean square displacements, and f its scattering strength. For X-rays f starts at the atomic number and falls with sin θ/λ, and for neutrons it's a fixed length, which doesn't grow with the atomic number. Both come from standard tables for neutral, natural atoms. The wavelength is set to λ = 1.5406 Å (copper Kα₁) throughout.

Polymorph F1's values are those of ordering F3-1 (P-1, 54 atoms) alone. It stands for 100% of the weight at 300 K, which is its own and that of any other orderings that weren't calculated and are assigned to it. It is periodic, so disorder among the sites isn't included.

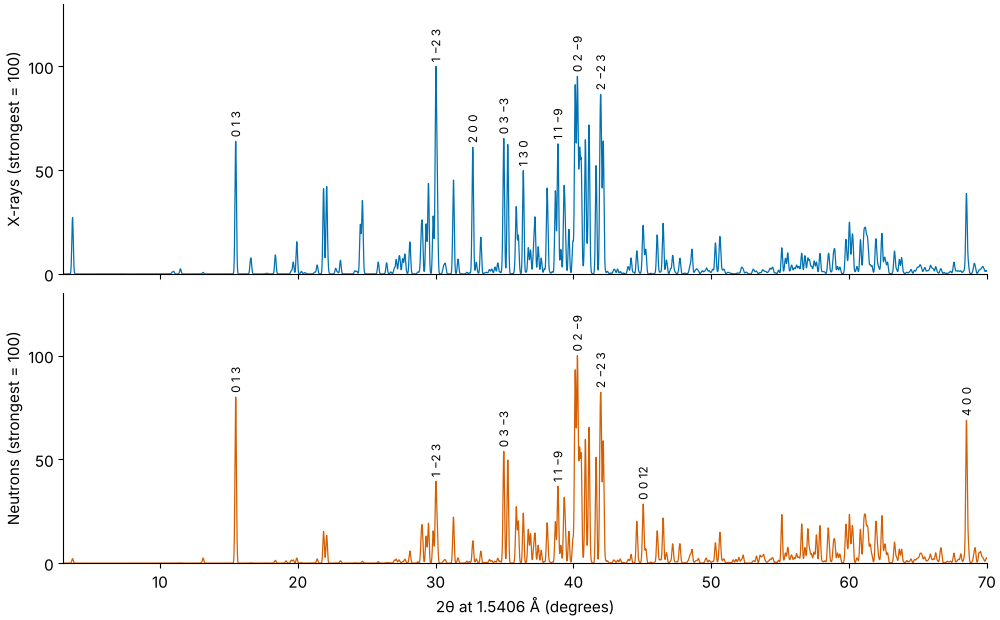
The calculated powder pattern of F1, for X-rays (top) and neutrons (bottom). Lines are given a full width of 0.12°, and some strong peaks are labelled, in the conventional cell of F1, by the reflection that adds the most at their top.

### Polymorph F1

DFT's static cell, in P-1, has a = 5.447, b = 8.077 and c = 24.078 Å, with α = 90.0°, β = 89.6° and γ = 87.5°. The thermal strain comes from the learned potential's phonons in twelve strained cells. To first order it is the elastic compliance times Σ E·γ/V, where E is a mode's energy with its zero-point part, γ its Grüneisen tensor and V the volume. At 300 K that gives 0.57%, 0.62% and 0.16% along a, b and c. The cell then has a = 5.478, b = 8.127 and c = 24.116 Å, with α = 90.0°, β = 89.6° and γ = 87.6°, which is 1.4% larger in volume. The fractional coordinates are left as DFT's.

#### Thermal motion

An atom of mass m has U = Σ E·e·e*/(m·ω²), averaged over the mesh's wave vectors and summed over the branches, where E is a mode's energy with its zero-point part and e the atom's part of its eigenvector. These come from the learned potential's harmonic phonons, on a mesh of 12×8×2. A finite mesh misses a little of the longest waves' motion. At 300 K the distinct sites have the following, in Å², with B = 8π²U for the mean.

| Element and Wyckoff letter | x | y | z | Least U | Middle | Greatest | Mean U | B |
| --- | --- | --- | --- | --- | --- | --- | --- | --- |
| Zn i | 0.7528 | 0.3830 | 0.7012 | 0.0083 | 0.0100 | 0.0129 | 0.0104 | 0.82 |
| Zn i | 0.7482 | 0.8720 | 0.7923 | 0.0086 | 0.0099 | 0.0149 | 0.0111 | 0.88 |
| Zn i | 0.2617 | 0.3730 | 0.7038 | 0.0076 | 0.0094 | 0.0167 | 0.0112 | 0.89 |
| Zn i | 0.7615 | 0.6244 | 0.9624 | 0.0089 | 0.0099 | 0.0157 | 0.0115 | 0.91 |
| Zn i | 0.2532 | 0.1167 | 0.8675 | 0.0080 | 0.0095 | 0.0172 | 0.0116 | 0.91 |
| Zn i | 0.7545 | 0.1095 | 0.8662 | 0.0085 | 0.0104 | 0.0138 | 0.0109 | 0.86 |
| Zn i | 0.7510 | 0.8809 | 0.4608 | 0.0076 | 0.0093 | 0.0155 | 0.0108 | 0.85 |
| Zn i | 0.2399 | 0.3800 | 0.3766 | 0.0082 | 0.0098 | 0.0147 | 0.0109 | 0.86 |
| Zn i | 0.2424 | 0.8920 | 0.4605 | 0.0076 | 0.0087 | 0.0150 | 0.0105 | 0.83 |
| Ba a | 0.0000 | 0.0000 | 0.0000 | 0.0099 | 0.0105 | 0.0175 | 0.0126 | 1.00 |
| Ba i | 0.4922 | 0.5102 | 0.8394 | 0.0098 | 0.0101 | 0.0158 | 0.0119 | 0.94 |
| Ba i | 0.9770 | 0.0181 | 0.3292 | 0.0099 | 0.0107 | 0.0194 | 0.0134 | 1.05 |
| Ba h | 0.5000 | 0.5000 | 0.5000 | 0.0106 | 0.0118 | 0.0226 | 0.0150 | 1.18 |
| Au i | 0.2533 | 0.6071 | 0.9648 | 0.0086 | 0.0103 | 0.0146 | 0.0112 | 0.88 |
| Au i | 0.2589 | 0.8852 | 0.7935 | 0.0077 | 0.0094 | 0.0151 | 0.0107 | 0.85 |
| Au i | 0.0096 | 0.2671 | 0.7886 | 0.0080 | 0.0082 | 0.0310 | 0.0158 | 1.24 |
| Au i | 0.5282 | 0.6926 | 0.7164 | 0.0074 | 0.0090 | 0.0206 | 0.0124 | 0.98 |
| Au i | 0.5300 | 0.1589 | 0.7628 | 0.0074 | 0.0089 | 0.0185 | 0.0116 | 0.92 |
| Au i | 0.9810 | 0.3492 | 0.9181 | 0.0080 | 0.0092 | 0.0239 | 0.0137 | 1.08 |
| Au i | 0.4864 | 0.2396 | 0.9513 | 0.0079 | 0.0093 | 0.0309 | 0.0160 | 1.27 |
| Au i | 0.0126 | 0.6190 | 0.7494 | 0.0081 | 0.0084 | 0.0365 | 0.0177 | 1.40 |
| Au i | 0.4966 | 0.8760 | 0.9176 | 0.0083 | 0.0091 | 0.0410 | 0.0194 | 1.53 |
| Au i | 0.9835 | 0.7931 | 0.8836 | 0.0077 | 0.0102 | 0.0276 | 0.0152 | 1.20 |
| Au i | 0.7428 | 0.3987 | 0.3736 | 0.0073 | 0.0083 | 0.0146 | 0.0101 | 0.79 |
| Au i | 0.9967 | 0.2101 | 0.4531 | 0.0071 | 0.0081 | 0.0212 | 0.0122 | 0.96 |
| Au i | 0.5028 | 0.7673 | 0.3777 | 0.0072 | 0.0083 | 0.0290 | 0.0148 | 1.17 |
| Au i | 0.4984 | 0.1456 | 0.4310 | 0.0071 | 0.0082 | 0.0286 | 0.0147 | 1.16 |
| Au i | 0.9802 | 0.3324 | 0.5985 | 0.0070 | 0.0083 | 0.0194 | 0.0116 | 0.92 |

| T (K) | Mean U of Zn | Mean U of Ba | Mean U of Au |
| --- | --- | --- | --- |
| 0 | 0.0021 | 0.0017 | 0.0014 |
| 100 | 0.0042 | 0.0046 | 0.0048 |
| 200 | 0.0075 | 0.0088 | 0.0093 |
| 300 | 0.0110 | 0.0130 | 0.0138 |
| 400 | 0.0145 | 0.0173 | 0.0184 |
| 600 | 0.0217 | 0.0259 | 0.0275 |
| 900 | 0.0324 | 0.0388 | 0.0412 |

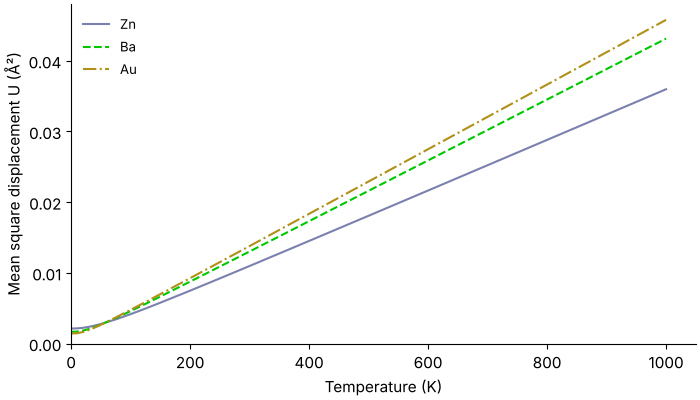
The harmonic mean square displacement along one direction in F1, averaged over directions and over each element's atoms. What remains at 0 K is zero-point motion.

#### The strongest X-ray line, worked through

For 2 1 −6, d = 2.1924 Å, so 2θ = 41.14° and sin θ/λ = 0.2281 per Å. Each element's sum is over its atoms in the calculated cell of 54, and holds their phases and thermal factors.

| Element | f (electrons) | Sum, real part | Imaginary part |
| --- | --- | --- | --- |
| Zn | 23.26 | −12.201 | 0.000 |
| Ba | 42.81 | 0.060 | 0.000 |
| Au | 64.96 | −17.568 | 0.000 |

Adding f times each sum gives |F| = 1422.6 electrons. The line's strength is |F|² times the number of equivalent reflections, 2, times the Lorentz and polarisation factor (1 + cos²2θ)/(sin²θ·cos θ) = 13.6. Neutrons have the same form without the factor 1 + cos²2θ.

#### Lines

From 2θ = 3.1° to 70°, 392 distinct reflections reach 1% of the strongest for X-rays or for neutrons. These are the 150 strongest. Reflections that overlap are listed apart.

| h k l | d (Å) | 2θ (°) | Equivalents | X-ray F (electrons) | X-ray strength (strongest = 100) | Neutron F (fm) | Neutron strength (strongest = 100) |
| --- | --- | --- | --- | --- | --- | --- | --- |
| 0 0 1 | 24.1158 | 3.66 | 2 | 75.2 | 40.3 | 3.5 | 3.4 |
| 0 1 −3 | 5.7156 | 15.49 | 2 | 325.4 | 41.3 | 63.5 | 61.8 |
| 0 1 3 | 5.7096 | 15.51 | 2 | 374.0 | 54.5 | 64.6 | 63.9 |
| 1 0 1 | 5.3461 | 16.57 | 2 | 139.1 | 6.6 | 3.2 | 0.1 |
| 1 0 −1 | 5.3289 | 16.62 | 2 | 139.5 | 6.6 | 3.4 | 0.2 |
| 0 0 5 | 4.8232 | 18.38 | 2 | 220.5 | 13.4 | 13.7 | 2.0 |
| 1 0 −3 | 4.5085 | 19.68 | 2 | 187.8 | 8.4 | 15.7 | 2.4 |
| 1 −1 0 | 4.4511 | 19.93 | 2 | 314.4 | 23.0 | 20.2 | 3.8 |
| 0 2 0 | 4.0598 | 21.87 | 2 | 559.8 | 60.1 | 54.6 | 23.3 |
| 0 0 6 | 4.0193 | 22.10 | 2 | 567.2 | 60.4 | 51.9 | 20.6 |
| 0 2 −3 | 3.6254 | 24.53 | 2 | 369.5 | 20.6 | 4.2 | 0.1 |
| 0 2 3 | 3.6223 | 24.56 | 2 | 313.3 | 14.8 | 1.9 | 0.0 |
| 0 1 −6 | 3.6036 | 24.69 | 2 | 436.2 | 28.4 | 10.8 | 0.7 |
| 0 1 6 | 3.6006 | 24.71 | 2 | 404.5 | 24.3 | 10.0 | 0.6 |
| 0 0 7 | 3.4451 | 25.84 | 2 | 250.5 | 8.5 | 14.3 | 1.2 |
| 1 −1 5 | 3.2819 | 27.15 | 2 | 289.2 | 10.2 | 24.2 | 3.0 |
| −1 1 5 | 3.2603 | 27.33 | 2 | 259.1 | 8.1 | 20.3 | 2.1 |
| 1 0 6 | 3.2512 | 27.41 | 2 | 280.1 | 9.4 | 13.0 | 0.9 |
| 1 0 −6 | 3.2281 | 27.61 | 2 | 301.3 | 10.7 | 15.3 | 1.2 |
| 1 2 2 | 3.2124 | 27.75 | 2 | 270.8 | 8.5 | 19.0 | 1.8 |
| 1 2 −2 | 3.2064 | 27.80 | 2 | 258.1 | 7.7 | 18.3 | 1.6 |
| 1 −2 1 | 3.1705 | 28.12 | 2 | 315.3 | 11.2 | 31.7 | 4.8 |
| −1 2 1 | 3.1662 | 28.16 | 2 | 300.0 | 10.2 | 30.4 | 4.4 |
| 1 2 3 | 3.0801 | 28.97 | 2 | 454.7 | 22.0 | 60.7 | 16.8 |
| 1 2 −3 | 3.0721 | 29.04 | 2 | 518.2 | 28.4 | 68.3 | 21.1 |
| 1 1 6 | 3.0441 | 29.32 | 2 | 586.0 | 35.6 | 67.2 | 20.1 |
| 1 1 −6 | 3.0269 | 29.49 | 2 | 794.0 | 64.5 | 82.1 | 29.7 |
| 1 −1 6 | 2.9930 | 29.83 | 2 | 642.5 | 41.2 | 74.7 | 24.1 |
| 1 −2 3 | 2.9752 | 30.01 | 2 | 929.4 | 85.1 | 87.7 | 32.8 |
| −1 1 6 | 2.9733 | 30.03 | 2 | 754.6 | 56.0 | 77.5 | 25.6 |
| −1 2 3 | 2.9646 | 30.12 | 2 | 793.2 | 61.5 | 75.5 | 24.2 |
| 0 2 −6 | 2.8578 | 31.27 | 2 | 407.9 | 15.0 | 50.6 | 10.1 |
| 0 2 6 | 2.8548 | 31.31 | 2 | 778.2 | 54.5 | 80.9 | 25.8 |
| 2 0 0 | 2.7366 | 32.70 | 2 | 1000.9 | 82.0 | 60.3 | 13.2 |
| 1 −1 7 | 2.7332 | 32.74 | 2 | 366.5 | 11.0 | 34.9 | 4.4 |
| −1 1 7 | 2.7157 | 32.96 | 2 | 315.7 | 8.0 | 29.6 | 3.1 |
| 0 3 −1 | 2.6900 | 33.28 | 2 | 442.6 | 15.4 | 39.4 | 5.4 |
| 0 3 1 | 2.6894 | 33.29 | 2 | 371.8 | 10.9 | 31.8 | 3.6 |
| 2 0 3 | 2.5965 | 34.51 | 2 | 329.3 | 7.9 | 33.5 | 3.7 |
| 0 3 −3 | 2.5659 | 34.94 | 2 | 871.1 | 53.8 | 118.3 | 44.9 |
| 0 3 3 | 2.5642 | 34.96 | 2 | 712.1 | 35.9 | 107.6 | 37.1 |
| 2 1 −2 | 2.5636 | 34.97 | 2 | 339.2 | 8.1 | 31.2 | 3.1 |
| 0 1 −9 | 2.5454 | 35.23 | 2 | 886.7 | 54.7 | 116.7 | 43.1 |
| 0 1 9 | 2.5438 | 35.25 | 2 | 741.8 | 38.2 | 106.3 | 35.7 |
| 2 1 3 | 2.5025 | 35.85 | 2 | 768.8 | 39.6 | 112.3 | 38.6 |
| 2 1 −3 | 2.4924 | 36.00 | 2 | 619.9 | 25.5 | 100.0 | 30.4 |
| 1 3 0 | 2.4684 | 36.37 | 2 | 1061.7 | 73.2 | 110.9 | 36.7 |
| 2 −1 3 | 2.4448 | 36.73 | 2 | 542.7 | 18.7 | 92.7 | 25.1 |
| −2 1 3 | 2.4345 | 36.89 | 2 | 519.4 | 17.0 | 86.8 | 21.9 |
| 0 2 −8 | 2.4215 | 37.10 | 2 | 346.9 | 7.5 | 35.8 | 3.7 |
| 0 2 8 | 2.4190 | 37.14 | 2 | 456.5 | 12.9 | 50.3 | 7.3 |
| 1 0 9 | 2.4137 | 37.22 | 2 | 760.9 | 35.7 | 83.3 | 19.9 |
| 1 0 −9 | 2.3995 | 37.45 | 2 | 553.3 | 18.6 | 67.6 | 12.9 |
| 1 −3 0 | 2.3860 | 37.67 | 2 | 413.2 | 10.3 | 58.3 | 9.5 |
| 1 3 3 | 2.3612 | 38.08 | 2 | 848.2 | 42.2 | 84.7 | 19.7 |
| 1 3 −3 | 2.3581 | 38.13 | 2 | 628.6 | 23.1 | 66.0 | 11.9 |
| 1 1 9 | 2.3251 | 38.70 | 2 | 1022.4 | 59.2 | 107.7 | 30.9 |
| 2 2 0 | 2.3155 | 38.86 | 2 | 848.9 | 40.4 | 100.3 | 26.6 |
| 1 1 −9 | 2.3136 | 38.90 | 2 | 1008.6 | 56.9 | 111.8 | 33.0 |
| 1 −1 9 | 2.3024 | 39.09 | 2 | 559.3 | 17.3 | 70.9 | 13.2 |
| 1 −3 3 | 2.2899 | 39.31 | 2 | 805.2 | 35.4 | 99.6 | 25.7 |
| −1 1 9 | 2.2889 | 39.33 | 2 | 606.9 | 20.1 | 80.6 | 16.8 |
| −1 3 3 | 2.2847 | 39.41 | 2 | 706.3 | 27.1 | 95.6 | 23.6 |
| 2 0 6 | 2.2700 | 39.67 | 2 | 763.8 | 31.3 | 95.5 | 23.3 |
| 2 0 −6 | 2.2542 | 39.96 | 2 | 646.2 | 22.0 | 83.2 | 17.4 |
| 0 3 −6 | 2.2461 | 40.11 | 2 | 1189.4 | 74.0 | 177.0 | 78.2 |
| 0 3 6 | 2.2439 | 40.15 | 2 | 1161.7 | 70.4 | 174.7 | 76.1 |
| 0 2 −9 | 2.2374 | 40.28 | 2 | 1222.6 | 77.4 | 183.8 | 83.8 |
| 0 2 9 | 2.2353 | 40.32 | 2 | 1182.7 | 72.3 | 181.1 | 81.2 |
| 2 2 3 | 2.2284 | 40.44 | 2 | 1196.4 | 73.5 | 171.4 | 72.3 |
| 2 −2 0 | 2.2256 | 40.50 | 2 | 577.3 | 17.1 | 72.8 | 13.0 |
| 2 2 −3 | 2.2217 | 40.57 | 2 | 1177.3 | 70.6 | 171.8 | 72.2 |
| 2 1 6 | 2.2062 | 40.87 | 2 | 1376.9 | 95.1 | 195.2 | 92.0 |
| 1 3 5 | 2.1995 | 41.00 | 2 | 453.4 | 10.2 | 44.2 | 4.7 |
| 1 3 −5 | 2.1952 | 41.08 | 2 | 408.2 | 8.3 | 39.3 | 3.7 |
| 2 1 −6 | 2.1924 | 41.14 | 2 | 1422.6 | 100.0 | 203.0 | 98.5 |
| 2 −1 6 | 2.1666 | 41.65 | 2 | 1268.4 | 77.3 | 183.5 | 78.7 |
| −2 1 6 | 2.1523 | 41.94 | 2 | 1338.3 | 84.8 | 189.1 | 82.5 |
| 2 −2 3 | 2.1486 | 42.02 | 2 | 1347.4 | 85.6 | 194.1 | 86.7 |
| −2 2 3 | 2.1412 | 42.17 | 2 | 1410.3 | 93.0 | 197.1 | 88.8 |
| 0 4 0 | 2.0299 | 44.60 | 2 | 609.8 | 15.3 | 122.1 | 30.9 |
| 2 2 6 | 2.0114 | 45.04 | 2 | 650.3 | 17.1 | 83.9 | 14.3 |
| 0 0 12 | 2.0096 | 45.08 | 2 | 623.5 | 15.6 | 121.7 | 30.1 |
| 1 3 −7 | 2.0042 | 45.21 | 2 | 458.1 | 8.4 | 47.4 | 4.5 |
| 2 2 −6 | 2.0014 | 45.27 | 2 | 559.7 | 12.5 | 62.1 | 7.8 |
| 0 4 −3 | 1.9686 | 46.07 | 2 | 619.2 | 14.7 | 76.4 | 11.4 |
| 0 4 3 | 1.9676 | 46.09 | 2 | 575.8 | 12.7 | 78.6 | 12.1 |
| 0 1 −12 | 1.9513 | 46.50 | 2 | 681.0 | 17.4 | 88.6 | 15.1 |
| 0 1 12 | 1.9503 | 46.53 | 2 | 656.2 | 16.1 | 93.7 | 16.9 |
| 0 3 −9 | 1.9052 | 47.70 | 2 | 363.9 | 4.7 | 65.9 | 8.0 |
| 0 3 9 | 1.9032 | 47.75 | 2 | 473.8 | 7.9 | 68.4 | 8.6 |
| 1 −4 1 | 1.8721 | 48.59 | 2 | 549.8 | 10.3 | 56.8 | 5.8 |
| −1 4 1 | 1.8711 | 48.62 | 2 | 465.4 | 7.3 | 48.0 | 4.1 |
| 0 4 −6 | 1.8127 | 50.29 | 2 | 618.1 | 12.0 | 74.6 | 9.4 |
| 0 4 6 | 1.8112 | 50.34 | 2 | 491.5 | 7.6 | 50.3 | 4.3 |
| 0 2 −12 | 1.8018 | 50.62 | 2 | 637.4 | 12.6 | 79.4 | 10.5 |
| 0 2 12 | 1.8003 | 50.66 | 2 | 526.6 | 8.6 | 59.9 | 6.0 |
| 2 4 0 | 1.6647 | 55.12 | 2 | 836.7 | 17.8 | 157.0 | 35.8 |
| 3 2 3 | 1.6573 | 55.39 | 2 | 624.2 | 9.8 | 69.0 | 6.9 |
| 3 2 −3 | 1.6529 | 55.55 | 2 | 754.7 | 14.3 | 87.3 | 11.0 |
| 2 0 12 | 1.6256 | 56.57 | 2 | 692.4 | 11.5 | 137.3 | 26.3 |
| 3 −1 6 | 1.6197 | 56.79 | 2 | 708.7 | 12.0 | 87.4 | 10.6 |
| 2 0 −12 | 1.6141 | 57.01 | 2 | 668.9 | 10.6 | 133.4 | 24.6 |
| −3 1 6 | 1.6109 | 57.14 | 2 | 560.3 | 7.4 | 79.1 | 8.6 |
| 2 −4 0 | 1.5980 | 57.64 | 2 | 567.9 | 7.4 | 123.2 | 20.6 |
| 0 5 −3 | 1.5921 | 57.87 | 2 | 493.0 | 5.5 | 95.1 | 12.2 |
| 0 5 3 | 1.5914 | 57.90 | 2 | 537.4 | 6.6 | 102.2 | 14.1 |
| 0 1 −15 | 1.5774 | 58.46 | 2 | 393.7 | 3.5 | 84.6 | 9.5 |
| 0 1 15 | 1.5768 | 58.49 | 2 | 496.4 | 5.5 | 97.6 | 12.6 |
| 1 4 9 | 1.5674 | 58.87 | 2 | 725.9 | 11.6 | 100.8 | 13.3 |
| 1 4 −9 | 1.5650 | 58.97 | 2 | 802.1 | 14.1 | 103.7 | 14.1 |
| 1 3 12 | 1.5603 | 59.17 | 2 | 486.4 | 5.1 | 75.2 | 7.4 |
| 1 5 3 | 1.5462 | 59.76 | 2 | 655.4 | 9.1 | 92.0 | 10.9 |
| 1 0 15 | 1.5457 | 59.78 | 2 | 598.2 | 7.6 | 83.1 | 8.9 |
| 1 5 −3 | 1.5456 | 59.79 | 2 | 505.7 | 5.4 | 74.9 | 7.2 |
| 3 3 0 | 1.5437 | 59.87 | 2 | 485.6 | 5.0 | 73.8 | 7.0 |
| 1 −3 12 | 1.5402 | 60.02 | 2 | 841.0 | 14.9 | 101.1 | 13.0 |
| 1 0 −15 | 1.5394 | 60.05 | 2 | 651.5 | 8.9 | 83.1 | 8.8 |
| 2 4 −6 | 1.5360 | 60.20 | 2 | 748.7 | 11.7 | 103.4 | 13.6 |
| −1 4 9 | 1.5349 | 60.24 | 2 | 668.6 | 9.3 | 85.0 | 9.2 |
| −1 3 12 | 1.5339 | 60.29 | 2 | 881.2 | 16.2 | 106.4 | 14.3 |
| 2 2 12 | 1.5221 | 60.81 | 2 | 522.7 | 5.6 | 75.2 | 7.1 |
| 1 1 15 | 1.5215 | 60.83 | 2 | 909.9 | 16.9 | 115.1 | 16.6 |
| 1 1 −15 | 1.5161 | 61.07 | 2 | 898.3 | 16.3 | 108.2 | 14.5 |
| 1 −1 15 | 1.5153 | 61.11 | 2 | 665.2 | 8.9 | 99.1 | 12.2 |
| 2 2 −12 | 1.5135 | 61.19 | 2 | 757.4 | 11.6 | 100.9 | 12.6 |
| 1 −5 3 | 1.5124 | 61.24 | 2 | 730.6 | 10.7 | 89.6 | 9.9 |
| −1 5 3 | 1.5107 | 61.31 | 2 | 975.2 | 19.1 | 123.1 | 18.7 |
| −1 1 15 | 1.5089 | 61.39 | 2 | 842.9 | 14.2 | 119.1 | 17.5 |
| 0 5 −6 | 1.5062 | 61.52 | 2 | 359.9 | 2.6 | 76.6 | 7.2 |
| 0 5 6 | 1.5051 | 61.57 | 2 | 374.4 | 2.8 | 75.0 | 6.9 |
| 3 1 9 | 1.4971 | 61.93 | 2 | 514.9 | 5.2 | 79.3 | 7.7 |
| 2 −2 12 | 1.4965 | 61.96 | 2 | 831.3 | 13.5 | 114.2 | 15.8 |
| 0 2 −15 | 1.4953 | 62.01 | 2 | 429.9 | 3.6 | 78.6 | 7.5 |
| 0 2 15 | 1.4942 | 62.06 | 2 | 466.5 | 4.2 | 79.2 | 7.6 |
| 2 −4 6 | 1.4876 | 62.37 | 2 | 874.1 | 14.7 | 120.5 | 17.5 |
| 3 1 −9 | 1.4873 | 62.39 | 2 | 617.6 | 7.4 | 86.5 | 9.0 |
| −2 2 12 | 1.4866 | 62.42 | 2 | 657.1 | 8.3 | 96.7 | 11.2 |
| 3 −3 0 | 1.4837 | 62.55 | 2 | 609.9 | 7.1 | 71.4 | 6.1 |
| −2 4 6 | 1.4823 | 62.62 | 2 | 540.2 | 5.6 | 85.2 | 8.7 |
| 3 −1 9 | 1.4784 | 62.80 | 2 | 633.0 | 7.6 | 77.9 | 7.2 |
| −3 1 9 | 1.4684 | 63.28 | 2 | 723.0 | 9.8 | 88.2 | 9.2 |
| 3 −3 3 | 1.4608 | 63.65 | 2 | 634.9 | 7.4 | 80.1 | 7.5 |
| −3 3 3 | 1.4573 | 63.82 | 2 | 791.1 | 11.5 | 93.4 | 10.2 |
| 2 3 12 | 1.4089 | 66.29 | 2 | 512.8 | 4.4 | 79.7 | 7.0 |
| 4 0 0 | 1.3683 | 68.52 | 2 | 1854.5 | 54.3 | 308.1 | 100.0 |
| 2 1 −15 | 1.3672 | 68.58 | 2 | 358.9 | 2.0 | 80.2 | 6.8 |
| 2 −1 15 | 1.3661 | 68.65 | 2 | 462.0 | 3.4 | 96.8 | 9.8 |
| −2 1 15 | 1.3571 | 69.17 | 2 | 372.9 | 2.2 | 83.7 | 7.3 |
| 2 −5 3 | 1.3526 | 69.43 | 2 | 375.7 | 2.2 | 82.0 | 7.0 |

### Limits

As a test, six supercells were drawn from the harmonic phonons' own distribution of displacements, with zero-point motion. This is the rms force that the harmonic constants miss in them, as a share of the whole, at the first of 100, 300 and 600 K where it passes 40%. The test's supercell is smaller than the phonons', and has harmonic constants of its own. A large share need not shift an element's mean frequency much.

| T (K) | All atoms of F1 | Zn | Ba | Au |
| --- | --- | --- | --- | --- |
| 600 | 53% | 47% | 36% | 56% |

Texture, absorption, anomalous scattering and diffuse scattering are left out. Each ordering is periodic, so lines that come only from its order would be weaker, broader or absent in a disordered sample. In F1 53% of the rms force at 600 K isn't harmonic, so its values at that temperature and above are rough.

## Local structure and the atoms' vibrations of polymorph F1

The phonons here are calculated in the learned interatomic potential that was used for the structure search.

Total scattering and X-ray absorption fine structure see distances between atoms, blurred by vibration. Neighbours tend to move together, so the blur is less than their separate motions would give. For two atoms joined by the unit vector d, the mean square relative displacement is σ² = d·U₁·d + d·U₂·d − 2⟨(d·u₁)(d·u₂)⟩, where U is an atom's own mean square displacement and the last term is summed over all the phonons with their phases.

Polymorph F1's values are those of ordering F3-1 (P-1, 54 atoms) alone. It stands for 100% of the weight at 300 K, which is its own and that of any other orderings that weren't calculated and are assigned to it. It is periodic, so disorder among the sites isn't included.

### Polymorph F1

The phonons are the learned potential's, from a supercell of 2322 atoms and a mesh of 12×8×2 wave vectors. Distances are those of its static structure, with no thermal expansion.

#### Near contacts

Each row is a set of contacts that symmetry makes equal, in the first shell of its two elements. Two elements are listed if their shortest distance is within 1.25 times the larger of their nearest-neighbour distances. A shell ends at the widest gap in their distances that begins within 1.35 times the shortest. σ² is in Å². The last column is the share of the two atoms' separate motion at 300 K that their moving together removes.

| Pair | Length (Å) | In the primitive cell | σ² at 20 K | σ² at 100 K | σ² at 200 K | σ² at 300 K | σ² at 450 K | σ² at 600 K | Correlation |
| --- | --- | --- | --- | --- | --- | --- | --- | --- | --- |
| Zn–Zn | 2.619 | 2 | 0.0030 | 0.0040 | 0.0064 | 0.0091 | 0.0134 | 0.0177 | 55% |
| Zn–Zn | 2.644 | 2 | 0.0030 | 0.0040 | 0.0064 | 0.0091 | 0.0134 | 0.0177 | 49% |
| Zn–Zn | 2.661 | 2 | 0.0033 | 0.0046 | 0.0076 | 0.0109 | 0.0160 | 0.0211 | 48% |
| Zn–Zn | 2.671 | 2 | 0.0032 | 0.0043 | 0.0070 | 0.0100 | 0.0147 | 0.0195 | 49% |
| Zn–Zn | 2.685 | 2 | 0.0034 | 0.0048 | 0.0080 | 0.0115 | 0.0169 | 0.0223 | 43% |
| Zn–Zn | 2.688 | 2 | 0.0035 | 0.0050 | 0.0084 | 0.0121 | 0.0178 | 0.0236 | 44% |
| Zn–Zn | 2.733 | 2 | 0.0036 | 0.0054 | 0.0092 | 0.0133 | 0.0196 | 0.0259 | 39% |
| Zn–Zn | 2.738 | 2 | 0.0036 | 0.0053 | 0.0090 | 0.0130 | 0.0192 | 0.0254 | 35% |
| Zn–Zn | 2.760 | 2 | 0.0036 | 0.0054 | 0.0092 | 0.0133 | 0.0197 | 0.0261 | 36% |
| Ba–Zn | 3.405 | 2 | 0.0033 | 0.0055 | 0.0097 | 0.0142 | 0.0210 | 0.0279 | 46% |
| Ba–Zn | 3.448 | 2 | 0.0034 | 0.0057 | 0.0101 | 0.0148 | 0.0219 | 0.0291 | 44% |
| Ba–Zn | 3.456 | 2 | 0.0034 | 0.0059 | 0.0104 | 0.0153 | 0.0226 | 0.0301 | 45% |
| Ba–Zn | 3.460 | 2 | 0.0034 | 0.0057 | 0.0101 | 0.0148 | 0.0220 | 0.0292 | 40% |
| Ba–Zn | 3.463 | 2 | 0.0033 | 0.0056 | 0.0099 | 0.0145 | 0.0216 | 0.0286 | 43% |
| Ba–Zn | 3.493 | 2 | 0.0036 | 0.0061 | 0.0110 | 0.0161 | 0.0238 | 0.0317 | 40% |
| Ba–Zn | 3.503 | 2 | 0.0037 | 0.0066 | 0.0119 | 0.0175 | 0.0260 | 0.0345 | 39% |
| Ba–Zn | 3.527 | 2 | 0.0036 | 0.0064 | 0.0115 | 0.0168 | 0.0250 | 0.0332 | 37% |
| Ba–Zn | 3.528 | 2 | 0.0036 | 0.0063 | 0.0113 | 0.0165 | 0.0245 | 0.0326 | 35% |
| Ba–Zn | 3.533 | 2 | 0.0035 | 0.0060 | 0.0107 | 0.0156 | 0.0232 | 0.0308 | 34% |
| Ba–Zn | 3.541 | 2 | 0.0037 | 0.0066 | 0.0119 | 0.0174 | 0.0259 | 0.0344 | 37% |
| Ba–Zn | 3.559 | 2 | 0.0035 | 0.0061 | 0.0110 | 0.0161 | 0.0239 | 0.0317 | 32% |
| Ba–Zn | 3.564 | 2 | 0.0035 | 0.0061 | 0.0110 | 0.0162 | 0.0240 | 0.0319 | 30% |
| Ba–Zn | 3.572 | 2 | 0.0036 | 0.0063 | 0.0113 | 0.0166 | 0.0247 | 0.0328 | 33% |
| Ba–Zn | 3.575 | 2 | 0.0036 | 0.0065 | 0.0118 | 0.0173 | 0.0257 | 0.0341 | 34% |
| Ba–Zn | 3.593 | 2 | 0.0037 | 0.0068 | 0.0122 | 0.0180 | 0.0267 | 0.0355 | 30% |
| Ba–Zn | 3.642 | 2 | 0.0037 | 0.0067 | 0.0122 | 0.0179 | 0.0266 | 0.0353 | 29% |
| Ba–Zn | 3.689 | 2 | 0.0036 | 0.0066 | 0.0119 | 0.0174 | 0.0259 | 0.0344 | 23% |
| Zn–Au | 2.576 | 2 | 0.0020 | 0.0027 | 0.0044 | 0.0063 | 0.0092 | 0.0122 | 69% |
| Zn–Au | 2.580 | 2 | 0.0020 | 0.0027 | 0.0043 | 0.0062 | 0.0091 | 0.0120 | 67% |
| Zn–Au | 2.584 | 2 | 0.0020 | 0.0027 | 0.0044 | 0.0062 | 0.0091 | 0.0121 | 62% |
| Zn–Au | 2.588 | 2 | 0.0021 | 0.0028 | 0.0045 | 0.0065 | 0.0095 | 0.0126 | 66% |
| Zn–Au | 2.590 | 2 | 0.0021 | 0.0028 | 0.0045 | 0.0065 | 0.0095 | 0.0125 | 63% |
| Zn–Au | 2.593 | 2 | 0.0021 | 0.0028 | 0.0045 | 0.0065 | 0.0095 | 0.0126 | 59% |
| Zn–Au | 2.599 | 2 | 0.0021 | 0.0029 | 0.0046 | 0.0066 | 0.0097 | 0.0129 | 61% |
| Zn–Au | 2.599 | 2 | 0.0021 | 0.0028 | 0.0046 | 0.0065 | 0.0096 | 0.0127 | 58% |
| Zn–Au | 2.599 | 2 | 0.0021 | 0.0029 | 0.0046 | 0.0066 | 0.0097 | 0.0129 | 61% |
| Zn–Au | 2.600 | 2 | 0.0021 | 0.0029 | 0.0047 | 0.0067 | 0.0098 | 0.0130 | 65% |
| Zn–Au | 2.605 | 2 | 0.0021 | 0.0029 | 0.0046 | 0.0066 | 0.0097 | 0.0128 | 59% |
| Zn–Au | 2.608 | 2 | 0.0021 | 0.0029 | 0.0048 | 0.0069 | 0.0101 | 0.0134 | 59% |
| Zn–Au | 2.616 | 2 | 0.0021 | 0.0030 | 0.0049 | 0.0070 | 0.0102 | 0.0136 | 58% |
| Zn–Au | 2.618 | 2 | 0.0023 | 0.0032 | 0.0053 | 0.0076 | 0.0112 | 0.0148 | 60% |
| Zn–Au | 2.619 | 2 | 0.0022 | 0.0030 | 0.0050 | 0.0071 | 0.0105 | 0.0139 | 60% |
| Zn–Au | 2.620 | 2 | 0.0022 | 0.0031 | 0.0051 | 0.0074 | 0.0109 | 0.0144 | 59% |
| Zn–Au | 2.621 | 2 | 0.0023 | 0.0033 | 0.0054 | 0.0078 | 0.0115 | 0.0152 | 61% |
| Zn–Au | 2.622 | 2 | 0.0022 | 0.0031 | 0.0050 | 0.0072 | 0.0106 | 0.0140 | 57% |
| Zn–Au | 2.626 | 2 | 0.0022 | 0.0032 | 0.0052 | 0.0075 | 0.0110 | 0.0146 | 55% |
| Zn–Au | 2.631 | 2 | 0.0023 | 0.0032 | 0.0053 | 0.0077 | 0.0113 | 0.0150 | 57% |
| Zn–Au | 2.634 | 2 | 0.0023 | 0.0033 | 0.0055 | 0.0079 | 0.0116 | 0.0154 | 57% |
| Zn–Au | 2.639 | 2 | 0.0023 | 0.0033 | 0.0055 | 0.0080 | 0.0117 | 0.0155 | 58% |
| Zn–Au | 2.640 | 2 | 0.0023 | 0.0032 | 0.0054 | 0.0077 | 0.0114 | 0.0151 | 56% |
| Zn–Au | 2.642 | 2 | 0.0023 | 0.0035 | 0.0058 | 0.0084 | 0.0124 | 0.0165 | 56% |
| Zn–Au | 2.646 | 2 | 0.0024 | 0.0035 | 0.0058 | 0.0084 | 0.0123 | 0.0163 | 54% |
| Zn–Au | 2.647 | 2 | 0.0024 | 0.0034 | 0.0057 | 0.0083 | 0.0122 | 0.0162 | 55% |
| Zn–Au | 2.647 | 2 | 0.0023 | 0.0035 | 0.0059 | 0.0085 | 0.0125 | 0.0165 | 54% |
| Zn–Au | 2.649 | 2 | 0.0023 | 0.0034 | 0.0056 | 0.0081 | 0.0119 | 0.0158 | 56% |
| Zn–Au | 2.655 | 2 | 0.0023 | 0.0033 | 0.0056 | 0.0080 | 0.0118 | 0.0157 | 54% |
| Zn–Au | 2.655 | 2 | 0.0023 | 0.0034 | 0.0057 | 0.0082 | 0.0121 | 0.0160 | 53% |
| Zn–Au | 2.656 | 2 | 0.0024 | 0.0036 | 0.0060 | 0.0087 | 0.0129 | 0.0171 | 53% |
| Zn–Au | 2.658 | 2 | 0.0024 | 0.0035 | 0.0059 | 0.0085 | 0.0126 | 0.0166 | 55% |
| Zn–Au | 2.660 | 2 | 0.0024 | 0.0034 | 0.0058 | 0.0084 | 0.0123 | 0.0163 | 51% |
| Zn–Au | 2.660 | 2 | 0.0024 | 0.0035 | 0.0059 | 0.0086 | 0.0126 | 0.0167 | 54% |
| Zn–Au | 2.661 | 2 | 0.0024 | 0.0036 | 0.0061 | 0.0088 | 0.0130 | 0.0173 | 54% |
| Zn–Au | 2.670 | 2 | 0.0024 | 0.0037 | 0.0063 | 0.0091 | 0.0134 | 0.0178 | 50% |
| Zn–Au | 2.671 | 2 | 0.0025 | 0.0037 | 0.0063 | 0.0091 | 0.0134 | 0.0178 | 53% |
| Zn–Au | 2.672 | 2 | 0.0024 | 0.0036 | 0.0062 | 0.0089 | 0.0132 | 0.0175 | 52% |
| Zn–Au | 2.682 | 2 | 0.0025 | 0.0040 | 0.0068 | 0.0099 | 0.0146 | 0.0193 | 50% |
| Zn–Au | 2.684 | 2 | 0.0026 | 0.0039 | 0.0067 | 0.0097 | 0.0143 | 0.0189 | 48% |
| Zn–Au | 2.695 | 2 | 0.0026 | 0.0040 | 0.0070 | 0.0101 | 0.0149 | 0.0198 | 46% |
| Zn–Au | 2.696 | 2 | 0.0026 | 0.0043 | 0.0075 | 0.0108 | 0.0160 | 0.0213 | 49% |
| Zn–Au | 2.729 | 2 | 0.0028 | 0.0048 | 0.0085 | 0.0124 | 0.0184 | 0.0244 | 42% |
| Zn–Au | 2.731 | 2 | 0.0027 | 0.0045 | 0.0079 | 0.0115 | 0.0170 | 0.0226 | 38% |
| Zn–Au | 2.741 | 2 | 0.0028 | 0.0049 | 0.0087 | 0.0127 | 0.0188 | 0.0250 | 36% |
| Zn–Au | 2.817 | 2 | 0.0035 | 0.0069 | 0.0126 | 0.0185 | 0.0275 | 0.0366 | 29% |
| Zn–Au | 2.842 | 2 | 0.0036 | 0.0072 | 0.0133 | 0.0197 | 0.0293 | 0.0389 | 25% |
| Zn–Au | 2.852 | 2 | 0.0037 | 0.0074 | 0.0136 | 0.0200 | 0.0298 | 0.0397 | 24% |
| Zn–Au | 2.859 | 2 | 0.0036 | 0.0074 | 0.0137 | 0.0202 | 0.0300 | 0.0399 | 25% |
| Zn–Au | 2.879 | 2 | 0.0042 | 0.0096 | 0.0180 | 0.0267 | 0.0398 | 0.0530 | 16% |
| Zn–Au | 2.929 | 2 | 0.0043 | 0.0101 | 0.0191 | 0.0283 | 0.0422 | 0.0561 | 12% |
| Zn–Au | 2.956 | 2 | 0.0042 | 0.0095 | 0.0178 | 0.0264 | 0.0393 | 0.0523 | 10% |
| Zn–Au | 3.000 | 2 | 0.0042 | 0.0096 | 0.0181 | 0.0269 | 0.0401 | 0.0533 | 7% |
| Zn–Au | 3.001 | 2 | 0.0045 | 0.0111 | 0.0210 | 0.0311 | 0.0464 | 0.0618 | 1% |
| Zn–Au | 3.009 | 2 | 0.0046 | 0.0112 | 0.0212 | 0.0315 | 0.0470 | 0.0625 | 3% |
| Zn–Au | 3.020 | 2 | 0.0049 | 0.0128 | 0.0245 | 0.0365 | 0.0545 | 0.0725 | −1% |
| Zn–Au | 3.062 | 2 | 0.0052 | 0.0139 | 0.0267 | 0.0397 | 0.0593 | 0.0790 | −5% |
| Zn–Au | 3.184 | 2 | 0.0048 | 0.0125 | 0.0239 | 0.0355 | 0.0531 | 0.0707 | −7% |
| Zn–Au | 3.253 | 2 | 0.0057 | 0.0167 | 0.0322 | 0.0480 | 0.0717 | 0.0955 | −9% |
| Zn–Au | 3.294 | 2 | 0.0053 | 0.0149 | 0.0287 | 0.0427 | 0.0638 | 0.0849 | −6% |
| Zn–Au | 3.299 | 2 | 0.0048 | 0.0124 | 0.0236 | 0.0351 | 0.0525 | 0.0698 | −4% |
| Zn–Au | 3.396 | 2 | 0.0048 | 0.0125 | 0.0238 | 0.0354 | 0.0529 | 0.0704 | −4% |
| Zn–Au | 3.397 | 2 | 0.0049 | 0.0132 | 0.0252 | 0.0375 | 0.0560 | 0.0746 | −7% |
| Ba–Au | 3.282 | 2 | 0.0024 | 0.0051 | 0.0095 | 0.0140 | 0.0208 | 0.0277 | 53% |
| Ba–Au | 3.306 | 2 | 0.0024 | 0.0047 | 0.0088 | 0.0130 | 0.0193 | 0.0257 | 50% |
| Ba–Au | 3.307 | 2 | 0.0025 | 0.0052 | 0.0097 | 0.0143 | 0.0213 | 0.0283 | 53% |
| Ba–Au | 3.315 | 2 | 0.0024 | 0.0047 | 0.0086 | 0.0127 | 0.0190 | 0.0252 | 49% |
| Ba–Au | 3.320 | 2 | 0.0024 | 0.0047 | 0.0087 | 0.0129 | 0.0192 | 0.0255 | 49% |
| Ba–Au | 3.360 | 2 | 0.0025 | 0.0051 | 0.0096 | 0.0141 | 0.0210 | 0.0280 | 47% |
| Ba–Au | 3.362 | 2 | 0.0025 | 0.0051 | 0.0095 | 0.0141 | 0.0209 | 0.0279 | 43% |
| Ba–Au | 3.365 | 2 | 0.0025 | 0.0050 | 0.0093 | 0.0138 | 0.0206 | 0.0274 | 42% |
| Ba–Au | 3.409 | 2 | 0.0027 | 0.0058 | 0.0108 | 0.0160 | 0.0238 | 0.0317 | 39% |
| Ba–Au | 3.412 | 2 | 0.0028 | 0.0063 | 0.0118 | 0.0175 | 0.0262 | 0.0349 | 41% |
| Ba–Au | 3.417 | 2 | 0.0026 | 0.0057 | 0.0107 | 0.0158 | 0.0236 | 0.0314 | 34% |
| Ba–Au | 3.417 | 2 | 0.0026 | 0.0056 | 0.0104 | 0.0154 | 0.0229 | 0.0305 | 36% |
| Ba–Au | 3.426 | 2 | 0.0031 | 0.0077 | 0.0146 | 0.0217 | 0.0325 | 0.0432 | 39% |
| Ba–Au | 3.468 | 2 | 0.0031 | 0.0077 | 0.0147 | 0.0219 | 0.0327 | 0.0435 | 38% |
| Ba–Au | 3.473 | 2 | 0.0033 | 0.0087 | 0.0166 | 0.0247 | 0.0369 | 0.0492 | 37% |
| Ba–Au | 3.487 | 2 | 0.0028 | 0.0063 | 0.0119 | 0.0177 | 0.0264 | 0.0351 | 49% |
| Ba–Au | 3.487 | 2 | 0.0028 | 0.0065 | 0.0123 | 0.0182 | 0.0272 | 0.0362 | 28% |
| Ba–Au | 3.496 | 2 | 0.0032 | 0.0080 | 0.0152 | 0.0227 | 0.0339 | 0.0451 | 36% |
| Ba–Au | 3.507 | 2 | 0.0029 | 0.0065 | 0.0123 | 0.0182 | 0.0272 | 0.0362 | 43% |
| Ba–Au | 3.535 | 2 | 0.0030 | 0.0071 | 0.0134 | 0.0199 | 0.0297 | 0.0395 | 33% |
| Ba–Au | 3.542 | 2 | 0.0035 | 0.0093 | 0.0178 | 0.0265 | 0.0395 | 0.0527 | 30% |
| Ba–Au | 3.557 | 2 | 0.0030 | 0.0071 | 0.0135 | 0.0200 | 0.0299 | 0.0398 | 40% |
| Ba–Au | 3.567 | 2 | 0.0029 | 0.0068 | 0.0128 | 0.0190 | 0.0284 | 0.0377 | 40% |
| Ba–Au | 3.567 | 2 | 0.0033 | 0.0084 | 0.0160 | 0.0238 | 0.0355 | 0.0473 | 37% |
| Ba–Au | 3.603 | 2 | 0.0031 | 0.0076 | 0.0144 | 0.0214 | 0.0319 | 0.0425 | 32% |
| Ba–Au | 3.615 | 2 | 0.0033 | 0.0084 | 0.0161 | 0.0239 | 0.0357 | 0.0475 | 28% |
| Ba–Au | 3.624 | 2 | 0.0031 | 0.0072 | 0.0136 | 0.0202 | 0.0301 | 0.0401 | 27% |
| Ba–Au | 3.626 | 2 | 0.0032 | 0.0079 | 0.0151 | 0.0224 | 0.0335 | 0.0446 | 28% |
| Ba–Au | 3.641 | 2 | 0.0029 | 0.0068 | 0.0129 | 0.0191 | 0.0285 | 0.0380 | 30% |
| Ba–Au | 3.656 | 2 | 0.0036 | 0.0095 | 0.0183 | 0.0273 | 0.0407 | 0.0543 | 23% |
| Ba–Au | 3.668 | 2 | 0.0030 | 0.0070 | 0.0134 | 0.0198 | 0.0296 | 0.0394 | 23% |
| Ba–Au | 3.670 | 2 | 0.0032 | 0.0079 | 0.0151 | 0.0225 | 0.0336 | 0.0447 | 26% |
| Ba–Au | 3.681 | 2 | 0.0032 | 0.0078 | 0.0150 | 0.0222 | 0.0332 | 0.0442 | 21% |
| Ba–Au | 3.702 | 2 | 0.0037 | 0.0103 | 0.0198 | 0.0295 | 0.0442 | 0.0588 | 16% |
| Ba–Au | 3.725 | 2 | 0.0035 | 0.0088 | 0.0169 | 0.0252 | 0.0376 | 0.0501 | 13% |
| Ba–Au | 3.725 | 2 | 0.0035 | 0.0093 | 0.0179 | 0.0266 | 0.0398 | 0.0530 | 15% |
| Ba–Au | 3.744 | 2 | 0.0038 | 0.0105 | 0.0202 | 0.0302 | 0.0451 | 0.0601 | 8% |
| Ba–Au | 3.767 | 2 | 0.0037 | 0.0097 | 0.0187 | 0.0279 | 0.0417 | 0.0555 | 11% |
| Ba–Au | 3.809 | 2 | 0.0033 | 0.0084 | 0.0160 | 0.0239 | 0.0356 | 0.0475 | 14% |
| Ba–Au | 3.820 | 2 | 0.0039 | 0.0109 | 0.0211 | 0.0315 | 0.0471 | 0.0627 | 7% |
| Ba–Au | 3.876 | 2 | 0.0036 | 0.0094 | 0.0181 | 0.0269 | 0.0402 | 0.0535 | 10% |
| Ba–Au | 3.903 | 2 | 0.0040 | 0.0114 | 0.0220 | 0.0328 | 0.0490 | 0.0653 | 7% |
| Au–Au | 2.731 | 2 | 0.0014 | 0.0021 | 0.0037 | 0.0054 | 0.0080 | 0.0106 | 67% |
| Au–Au | 2.734 | 2 | 0.0014 | 0.0022 | 0.0038 | 0.0055 | 0.0081 | 0.0108 | 68% |
| Au–Au | 2.746 | 2 | 0.0014 | 0.0022 | 0.0039 | 0.0057 | 0.0084 | 0.0112 | 62% |
| Au–Au | 2.758 | 2 | 0.0015 | 0.0024 | 0.0042 | 0.0062 | 0.0091 | 0.0121 | 65% |
| Au–Au | 2.761 | 2 | 0.0015 | 0.0024 | 0.0043 | 0.0062 | 0.0092 | 0.0122 | 61% |
| Au–Au | 2.761 | 2 | 0.0015 | 0.0023 | 0.0041 | 0.0060 | 0.0089 | 0.0118 | 62% |
| Au–Au | 2.766 | 2 | 0.0015 | 0.0025 | 0.0044 | 0.0064 | 0.0094 | 0.0125 | 64% |
| Au–Au | 2.769 | 2 | 0.0015 | 0.0024 | 0.0043 | 0.0062 | 0.0092 | 0.0122 | 64% |
| Au–Au | 2.786 | 2 | 0.0015 | 0.0025 | 0.0045 | 0.0066 | 0.0098 | 0.0130 | 59% |
| Au–Au | 2.788 | 2 | 0.0016 | 0.0027 | 0.0048 | 0.0071 | 0.0105 | 0.0139 | 61% |
| Au–Au | 2.791 | 2 | 0.0016 | 0.0026 | 0.0047 | 0.0068 | 0.0101 | 0.0134 | 63% |
| Au–Au | 2.793 | 2 | 0.0015 | 0.0026 | 0.0046 | 0.0067 | 0.0099 | 0.0132 | 57% |
| Au–Au | 2.794 | 2 | 0.0016 | 0.0027 | 0.0049 | 0.0072 | 0.0107 | 0.0142 | 64% |
| Au–Au | 2.797 | 2 | 0.0016 | 0.0028 | 0.0049 | 0.0072 | 0.0107 | 0.0142 | 62% |
| Au–Au | 2.801 | 2 | 0.0016 | 0.0028 | 0.0051 | 0.0074 | 0.0110 | 0.0146 | 58% |
| Au–Au | 2.816 | 2 | 0.0017 | 0.0030 | 0.0053 | 0.0078 | 0.0116 | 0.0155 | 63% |
| Au–Au | 2.829 | 2 | 0.0018 | 0.0032 | 0.0059 | 0.0086 | 0.0128 | 0.0171 | 55% |
| Au–Au | 2.831 | 2 | 0.0017 | 0.0033 | 0.0059 | 0.0087 | 0.0130 | 0.0173 | 55% |
| Au–Au | 2.878 | 2 | 0.0019 | 0.0039 | 0.0072 | 0.0106 | 0.0158 | 0.0210 | 42% |
| Au–Au | 2.928 | 2 | 0.0023 | 0.0049 | 0.0093 | 0.0138 | 0.0205 | 0.0273 | 40% |
| Au–Au | 2.930 | 2 | 0.0022 | 0.0047 | 0.0089 | 0.0131 | 0.0196 | 0.0261 | 37% |
| Au–Au | 2.932 | 2 | 0.0022 | 0.0047 | 0.0088 | 0.0130 | 0.0193 | 0.0257 | 44% |
| Au–Au | 2.985 | 2 | 0.0026 | 0.0065 | 0.0124 | 0.0184 | 0.0275 | 0.0366 | 27% |
| Au–Au | 2.997 | 2 | 0.0028 | 0.0072 | 0.0138 | 0.0206 | 0.0308 | 0.0410 | 27% |
| Au–Au | 3.074 | 2 | 0.0040 | 0.0130 | 0.0254 | 0.0379 | 0.0567 | 0.0756 | −2% |
| Au–Au | 3.086 | 2 | 0.0031 | 0.0083 | 0.0160 | 0.0238 | 0.0355 | 0.0473 | 22% |
| Au–Au | 3.095 | 2 | 0.0047 | 0.0159 | 0.0312 | 0.0467 | 0.0699 | 0.0932 | −14% |
| Au–Au | 3.099 | 2 | 0.0032 | 0.0090 | 0.0174 | 0.0260 | 0.0389 | 0.0518 | 20% |
| Au–Au | 3.164 | 2 | 0.0037 | 0.0114 | 0.0222 | 0.0331 | 0.0496 | 0.0661 | 8% |
| Au–Au | 3.214 | 2 | 0.0043 | 0.0138 | 0.0269 | 0.0402 | 0.0602 | 0.0803 | 7% |
| Au–Au | 3.226 | 2 | 0.0037 | 0.0113 | 0.0220 | 0.0328 | 0.0492 | 0.0655 | 6% |
| Au–Au | 3.241 | 2 | 0.0045 | 0.0150 | 0.0295 | 0.0441 | 0.0660 | 0.0879 | 5% |
| Au–Au | 3.287 | 2 | 0.0043 | 0.0142 | 0.0277 | 0.0414 | 0.0620 | 0.0826 | −14% |
| Au–Au | 3.361 | 2 | 0.0055 | 0.0200 | 0.0393 | 0.0588 | 0.0881 | 0.1175 | −26% |
| Au–Au | 3.412 | 2 | 0.0040 | 0.0127 | 0.0249 | 0.0372 | 0.0556 | 0.0741 | −7% |

Where a shell is narrow, a measurement sees its thermal σ² and the static variance of its lengths added together. By kind, and split at any gap of over 0.2 Å, these are:

| Pair | Contacts in the primitive cell | Mean length (Å) | Static variance (Å²) | Thermal σ² at 20 K (Å²) | At 300 K | Range of lengths (Å) | Range of σ² at 300 K |
| --- | --- | --- | --- | --- | --- | --- | --- |
| Zn–Zn | 18 | 2.689 | 0.0019 | 0.0034 | 0.0114 | 2.619 to 2.760 | 0.0091 to 0.0133 |
| Ba–Zn | 36 | 3.531 | 0.0048 | 0.0035 | 0.0163 | 3.405 to 3.689 | 0.0142 to 0.0180 |
| Zn–Au | 126 | 2.760 | 0.0472 | 0.0029 | 0.0147 | 2.576 to 3.397 | 0.0062 to 0.0480 |
| Ba–Au | 84 | 3.553 | 0.0272 | 0.0031 | 0.0210 | 3.282 to 3.903 | 0.0127 to 0.0328 |
| Au–Au | 70 | 2.942 | 0.0397 | 0.0025 | 0.0181 | 2.731 to 3.412 | 0.0054 to 0.0588 |

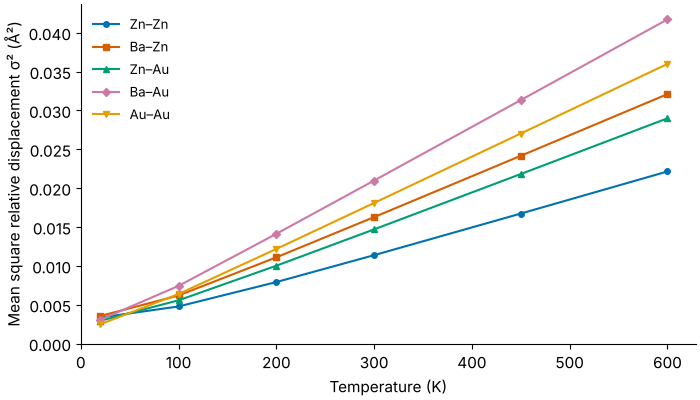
The mean σ² of each kind of near contact in F1. A stiff bond has a small value that rises slowly.

#### Pair distribution

Every pair within 13.5 Å adds a Gaussian of variance σ² at its distance. With ρᵢⱼ(r) the pairs of two elements per Å and per atom, each counted from both of its atoms, ρ the atoms per Å³ and w an element's weight, G(r) = Σ wᵢ·wⱼ·ρᵢⱼ(r)/(⟨w⟩²·r) − 4πr·ρ. Here ρ = 1/19.373. For X-rays w is taken as the atomic number, and for neutrons it is the natural element's scattering length in pymatgen's table. At 300 K, in 1/Å²:

| r (Å) | X-rays | neutrons |
| --- | --- | --- |
| 1.20 | −0.78 | −0.78 |
| 1.30 | −0.84 | −0.84 |
| 1.40 | −0.91 | −0.91 |
| 1.50 | −0.97 | −0.97 |
| 1.60 | −1.04 | −1.04 |
| 1.70 | −1.10 | −1.10 |
| 1.80 | −1.17 | −1.17 |
| 1.90 | −1.23 | −1.23 |
| 2.00 | −1.30 | −1.30 |
| 2.10 | −1.36 | −1.36 |
| 2.20 | −1.43 | −1.43 |
| 2.30 | −1.49 | −1.48 |
| 2.40 | −1.40 | −1.32 |
| 2.50 | −0.20 | 0.54 |
| 2.60 | 2.35 | 4.16 |
| 2.70 | 4.11 | 5.13 |
| 2.80 | 3.79 | 3.52 |
| 2.90 | 1.30 | 1.03 |
| 3.00 | 0.01 | −0.14 |
| 3.10 | −0.34 | −0.50 |
| 3.20 | −0.17 | −0.44 |
| 3.30 | 0.38 | −0.06 |
| 3.40 | 0.83 | 0.34 |
| 3.50 | 0.91 | 0.47 |
| 3.60 | 0.62 | 0.26 |
| 3.70 | 0.02 | −0.23 |
| 3.80 | −0.75 | −0.88 |
| 3.90 | −1.48 | −1.54 |
| 4.00 | −1.99 | −2.05 |
| 4.10 | −2.26 | −2.33 |
| 4.20 | −2.28 | −2.35 |
| 4.30 | −2.04 | −2.06 |
| 4.40 | −1.39 | −1.31 |
| 4.50 | −0.25 | −0.06 |
| 4.60 | 1.03 | 1.23 |
| 4.70 | 1.69 | 1.73 |
| 4.80 | 1.61 | 1.41 |
| 4.90 | 1.57 | 1.24 |
| 5.00 | 1.86 | 1.58 |
| 5.10 | 1.97 | 1.99 |
| 5.20 | 1.83 | 2.19 |
| 5.30 | 1.80 | 2.21 |
| 5.40 | 1.48 | 1.65 |
| 5.50 | 0.18 | 0.16 |
| 5.60 | −1.49 | −1.50 |
| 5.70 | −2.60 | −2.56 |
| 5.80 | −3.04 | −2.97 |
| 5.90 | −2.91 | −2.82 |
| 6.00 | −2.27 | −2.20 |
| 6.10 | −1.24 | −1.28 |
| 6.20 | 0.03 | −0.18 |
| 6.30 | 1.25 | 0.92 |
| 6.40 | 1.97 | 1.59 |
| 6.50 | 1.84 | 1.46 |
| 6.60 | 0.99 | 0.68 |
| 6.70 | −0.02 | −0.18 |
| 6.80 | −0.73 | −0.65 |
| 6.90 | −0.81 | −0.38 |
| 7.00 | −0.08 | 0.68 |
| 7.10 | 0.93 | 1.73 |
| 7.20 | 1.32 | 1.79 |
| 7.30 | 0.87 | 1.01 |
| 7.40 | 0.38 | 0.43 |
| 7.50 | 0.39 | 0.44 |
| 7.60 | 0.54 | 0.52 |
| 7.70 | 0.43 | 0.21 |
| 7.80 | 0.12 | −0.32 |
| 7.90 | −0.17 | −0.73 |
| 8.00 | −0.42 | −0.92 |

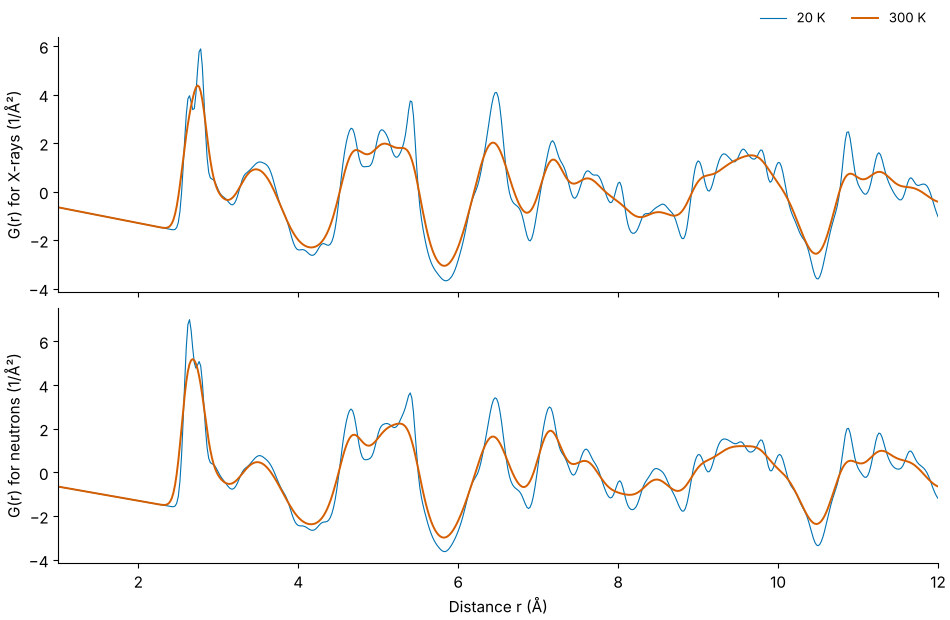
The reduced pair distribution function of F1 at 20 and 300 K, weighted for X-rays and for neutrons. The peaks' widths come from harmonic vibration alone, with no instrument's blur.

#### Kinetic energies and isotopes

An atom's kinetic energy K is half of its share of every mode's energy, and its mean force constant is its mass times its mean square angular frequency. K exceeds the classical 3kT/2 by an amount that, when hot, goes as the force constant over the mass, so among one element's sites the stiffest draws the heavy isotopes most. Modes too soft to count elsewhere are given their classical energy here. For a nominal isotope one unit heavier than the element's mean mass m, whether or not it has one, ln β = (K/kT − 3/2)/(m + 1), to first order in the mass. For the first site below at 300 K that is (40.428/25.852 − 1.5)/(65.38 + 1) = 0.96×10⁻³. Between two phases at equilibrium the difference of their 1000 ln β is the vibrational part of the fractionation, per thousand. In the heaviest elements the nucleus's size matters more.

| Element | Atoms | Nearest neighbour (Å) | K at 20 K (meV) | K at 300 K | K at 600 K | Force constant (N/m) | 1000 ln β at 300 K | At 600 K |
| --- | --- | --- | --- | --- | --- | --- | --- | --- |
| Zn | 2 | 2.640 | 13.322 | 40.428 | 78.388 | 86 | 0.96 | 0.24 |
| Zn | 2 | 2.619 | 13.514 | 40.482 | 78.415 | 89 | 0.99 | 0.25 |
| Zn | 2 | 2.580 | 14.269 | 40.729 | 78.541 | 102 | 1.14 | 0.29 |
| Zn | 2 | 2.576 | 13.720 | 40.535 | 78.442 | 92 | 1.02 | 0.26 |
| Zn | 2 | 2.588 | 14.262 | 40.728 | 78.541 | 102 | 1.14 | 0.29 |
| Zn | 2 | 2.619 | 13.280 | 40.430 | 78.389 | 87 | 0.96 | 0.24 |
| Zn | 2 | 2.590 | 13.931 | 40.622 | 78.487 | 97 | 1.07 | 0.27 |
| Zn | 2 | 2.618 | 13.368 | 40.436 | 78.392 | 87 | 0.97 | 0.24 |
| Zn | 2 | 2.599 | 13.979 | 40.631 | 78.491 | 97 | 1.08 | 0.27 |
| Ba | 1 | 3.282 | 8.907 | 39.501 | 77.919 | 79 | 0.20 | 0.05 |
| Ba | 2 | 3.320 | 8.520 | 39.441 | 77.889 | 73 | 0.19 | 0.05 |
| Ba | 2 | 3.306 | 8.015 | 39.378 | 77.857 | 66 | 0.17 | 0.04 |
| Ba | 1 | 3.307 | 7.831 | 39.362 | 77.849 | 64 | 0.16 | 0.04 |
| Au | 2 | 2.576 | 8.132 | 39.457 | 77.897 | 107 | 0.13 | 0.03 |
| Au | 2 | 2.588 | 8.524 | 39.530 | 77.934 | 118 | 0.15 | 0.04 |
| Au | 2 | 2.599 | 7.239 | 39.334 | 77.836 | 87 | 0.11 | 0.03 |
| Au | 2 | 2.618 | 8.021 | 39.448 | 77.893 | 105 | 0.13 | 0.03 |
| Au | 2 | 2.634 | 7.646 | 39.374 | 77.856 | 94 | 0.12 | 0.03 |
| Au | 2 | 2.631 | 7.175 | 39.299 | 77.818 | 82 | 0.10 | 0.03 |
| Au | 2 | 2.608 | 7.221 | 39.318 | 77.827 | 85 | 0.11 | 0.03 |
| Au | 2 | 2.580 | 7.385 | 39.363 | 77.850 | 92 | 0.11 | 0.03 |
| Au | 2 | 2.600 | 7.207 | 39.325 | 77.831 | 86 | 0.11 | 0.03 |
| Au | 2 | 2.621 | 7.690 | 39.398 | 77.867 | 97 | 0.12 | 0.03 |
| Au | 2 | 2.619 | 8.503 | 39.517 | 77.928 | 116 | 0.14 | 0.04 |
| Au | 2 | 2.593 | 8.026 | 39.458 | 77.898 | 107 | 0.13 | 0.03 |
| Au | 2 | 2.584 | 7.518 | 39.388 | 77.863 | 96 | 0.12 | 0.03 |
| Au | 2 | 2.590 | 7.838 | 39.436 | 77.887 | 104 | 0.13 | 0.03 |
| Au | 2 | 2.620 | 7.944 | 39.434 | 77.886 | 103 | 0.13 | 0.03 |

### Limits

As a test, six supercells were drawn from the harmonic phonons' own distribution of displacements, with zero-point motion. This is the rms force that the harmonic constants miss in them, as a share of the whole, at the first of 100, 300 and 600 K where it passes 40%. The test's supercell is smaller than the phonons', and has harmonic constants of its own. A large share need not shift an element's mean frequency much.

| T (K) | All atoms of F1 | Zn | Ba | Au |
| --- | --- | --- | --- | --- |
| 600 | 53% | 47% | 36% | 56% |

The motion is harmonic, so the peaks are symmetric. These values have no error bar of their own. In F1 53% of the rms force at 600 K isn't harmonic, so its values at that temperature and above are rough. The Au–Au shell has no clear end, as the next distance after 3.412 Å is 3.516 Å.

## Optical properties of BaZn3Au5 in polymorph F1

Values are for ordering F3-1 (P-1) alone. It stands for 100% of this polymorph's weight at 300 K, which includes any orderings that have no DFT of their own.

#### Set-up

The cell has 54 atoms, and these vectors in Å, which fix the axes x, y and z and all fractional coordinates: a₁ = (5.4471, 0.0000, 0.0000); a₂ = (0.3587, 8.0692, 0.0000); a₃ = (0.1698, -0.0034, 24.0775). The ground state is that of r²SCAN+rVV10 in VASP, at 600 eV on a 6×4×2 mesh, with 846 valence electrons.

```
       N       E                     dE             d eps       ncg     rms          rms(c)
DAV:   1    -0.182322482946E+04   -0.18232E+04   -0.22677E+01 42784   0.328E+01    0.167E+01
DAV:   2    -0.182242842155E+04    0.79641E+00   -0.46263E+00 44168   0.316E+01    0.139E+01
DAV:   3    -0.182323493156E+04   -0.80651E+00   -0.30908E+00 45344   0.385E+01    0.984E+00
DAV:   4    -0.182584043809E+04   -0.26055E+01   -0.86491E+00 45944   0.640E+01    0.762E+00
DAV:   5    -0.182232557856E+04    0.35149E+01   -0.53709E+00 49312   0.412E+01    0.153E+00
DAV:   6    -0.182236247201E+04   -0.36893E-01   -0.79093E-01 43696   0.826E+00    0.653E-01
DAV:   7    -0.182238665645E+04   -0.24184E-01   -0.32224E-01 43352   0.541E+00    0.854E-01
DAV:   8    -0.182238912714E+04   -0.24707E-02   -0.53646E-02 45072   0.254E+00    0.613E-01
DAV:   9    -0.182238929791E+04   -0.17077E-03   -0.13356E-02 42016   0.120E+00    0.503E-01
DAV:  10    -0.182238861813E+04    0.67978E-03   -0.85167E-03 46848   0.110E+00    0.163E-01
DAV:  11    -0.182238896251E+04   -0.34438E-03   -0.42733E-03 43400   0.509E-01    0.147E-01
DAV:  12    -0.182238899799E+04   -0.35483E-04   -0.86472E-04 35672   0.261E-01    0.109E-01
DAV:  13    -0.182238896537E+04    0.32622E-04   -0.18332E-04 21520   0.236E-01    0.803E-02
DAV:  14    -0.182238894303E+04    0.22338E-04   -0.59208E-04 40656   0.290E-01    0.507E-02
DAV:  15    -0.182238892302E+04    0.20011E-04   -0.12021E-04 23352   0.169E-01    0.274E-02
DAV:  16    -0.182238891257E+04    0.10450E-04   -0.19461E-05 16920   0.845E-02
   1 F= -.18223889E+04 E0= -.18223510E+04  d E =-.757683E-01
```

Its density was then held while many empty bands were found on other meshes. ε₂ is the sum of the squared dipoles of all the vertical transitions at each energy, broadened by Gaussians of 0.2 eV, and ε₁ follows from it by the Kramers–Kronig relation. This treats electrons and holes as independent, so it has no excitons, no local fields and no transitions that need a phonon. These are the optical run's main settings.

```
ENCUT = 600
NBANDS = 718
ISMEAR = 0
SIGMA = 0.2
METAGGA = R2SCAN
LUSE_VDW = True
BPARAM = 11.95
CPARAM = 0.0093
ICHARG = 11
LOPTICS = True
OMEGAMAX = 120
NEDOS = 12001
CSHIFT = 0.01
```

#### Convergence

Bands cross the Fermi level, so there is no gap, and the free electrons screen light with a plasma energy ωp, which their velocities at the Fermi level set. The run has no spin. Magnetic order or a larger cell, which it doesn't allow, could open a gap. A run is complete up to its top band's lowest level, measured from the Fermi level, and VASP rounds the number of bands up to suit its processors.

On the 2×2×2 mesh VASP gives this tensor of ωp², in eV²:

```
 plasma frequency squared (from intraband transitions)
       0.000      -0.000       0.000
      -0.000       0.000       0.000
       0.000       0.000       0.000
```

On the 3×2×2 mesh VASP gives this tensor of ωp², in eV²:

```
 plasma frequency squared (from intraband transitions)
       3.550      -0.202      -0.210
      -0.202       2.396      -1.047
      -0.210      -1.047       5.446
```

On the 4×3×2 mesh VASP gives this tensor of ωp², in eV²:

```
 plasma frequency squared (from intraband transitions)
       5.659       0.586       0.398
       0.586       7.310       1.171
       0.398       1.171       2.204
```

| Mesh | Distinct points | Bands | Complete to (eV) | ωp² along x (eV²) | Along y | Along z |
| --- | --- | --- | --- | --- | --- | --- |
| 2×2×2 | 8 | 720 | 19.43 | 0.00 | 0.00 | 0.00 |
| 3×2×2 | 8 | 720 | 19.51 | 3.55 | 2.40 | 5.45 |
| 4×3×2 | 14 | 720 | 19.4 | 5.66 | 7.31 | 2.20 |

A metal's sums are rough, so the meshes are averaged. Symmetry cancels the velocity at every point of the 2×2×2 mesh, so its ωp² is left out of the mean, and it takes the others'. The free electrons add −ωp² / (ω (ω + iγ)) to the tensor, with an assumed damping γ of 0.1 eV. VASP's mean ωp² is 4.427 eV², whose root is 2.10 eV. That is rough, and its filling is smeared by 0.2 eV. The calculation of the carriers, which interpolates the bands to a far denser mesh, gave principal plasma energies of 1.856, 1.918 and 2.040 eV. Those are used from here on, along their own axes: 1.856 eV along (0.23, 0.49, 0.84), 1.918 eV along (0.48, 0.69, -0.54) and 2.040 eV along (0.84, -0.53, 0.07).

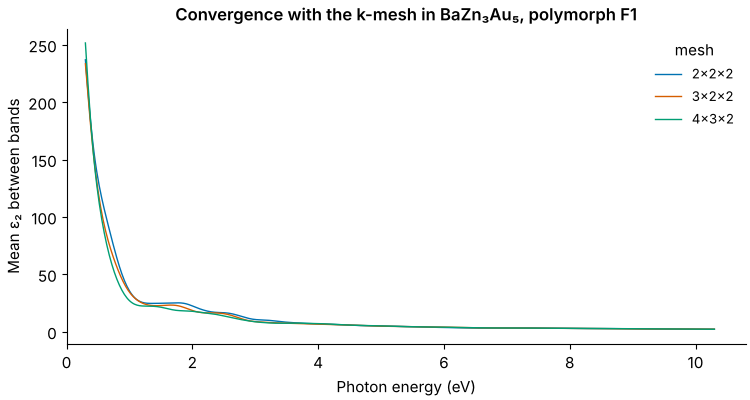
The mean ε₂ of transitions between bands on each k-mesh, as calculated, with no shift and no further smoothing.

#### The spectrum

These are rows of VASP's imaginary part, every 0.1 eV and then every 0.5, on the 4×3×2 mesh, which has only the transitions between bands.

```
  frequency dependent IMAGINARY DIELECTRIC FUNCTION (independent particle, no local field effects) density-density
     E(ev)      X         Y         Z        XY        YZ        ZX
    0.100000  232.215436  164.102373  357.159371  -53.354324  -33.887507    8.239921
    0.200000  303.128426  208.978822  444.319328  -56.591458  -35.361017    9.222533
    0.300000  255.980124  170.763144  328.075876  -28.908506  -22.291908    5.378290
    0.400000  193.502125  125.851387  196.670127   -7.734542  -15.131755    1.136410
    0.500000  143.870241   93.730588  121.315256   -1.103166  -10.007569   -1.042937
    0.600000  102.301369   69.234658   86.503710   -1.868432   -2.901479   -0.730468
    0.700000   70.116931   50.874254   66.646841   -4.118038    2.423674   -0.212408
    0.800000   48.440847   38.396335   50.592892   -4.769405    3.921453   -0.680354
    0.900000   34.959335   29.979952   37.785221   -3.378141    3.207114   -0.968463
    1.000000   27.443162   24.582467   29.132049   -1.320548    1.735473   -0.539812
    1.100000   24.093755   22.461063   24.004751    0.209915    0.171444   -0.062843
    1.200000   22.977306   23.166671   21.086193    0.997651   -0.847696    0.050620
    1.300000   22.518961   25.011876   19.285118    1.245176   -1.131780    0.039039
    1.400000   21.776349   26.302606   18.125965    1.133848   -0.921504    0.192917
    1.500000   20.745623   25.975980   17.308471    0.937593   -0.444800    0.457727
    1.600000   20.077706   23.747354   16.598119    0.853248    0.041493    0.550201
    1.700000   20.028216   20.466869   16.354245    0.740865    0.306639    0.372942
    1.800000   20.040403   17.886954   17.070437    0.499213    0.384209    0.143628
    1.900000   19.044237   17.026409   18.380200    0.349396    0.453008    0.060975
    2.000000   16.788158   17.194209   19.359742    0.468663    0.537636    0.128314
    2.100000   14.537340   17.385839   19.415855    0.736487    0.469133    0.247907
    2.200000   13.372921   17.319471   18.585260    0.965183    0.166038    0.272361
    2.300000   13.121532   16.781664   17.291597    1.096815   -0.242246    0.125923
    2.400000   13.062981   15.547890   15.901118    1.166377   -0.596174   -0.063854
    2.500000   12.716429   13.961100   14.470372    1.184979   -0.763008   -0.092673
    2.600000   12.057408   12.522955   12.930625    1.072714   -0.694664    0.080767
    2.700000   11.185847   11.333579   11.498998    0.790142   -0.531694    0.291807
    2.800000   10.148765   10.323647   10.405269    0.460970   -0.426433    0.388225
    2.900000    9.102641    9.523173    9.520142    0.240142   -0.372150    0.394984
    3.000000    8.263133    8.948885    8.717755    0.193278   -0.276171    0.378091
    3.100000    7.726583    8.487745    8.062840    0.281860   -0.112537    0.304155
    3.200000    7.448761    8.057581    7.584046    0.404238    0.034033    0.166528
    3.300000    7.358983    7.690983    7.288294    0.517855    0.093948    0.078768
    3.400000    7.458881    7.434234    7.222329    0.628064    0.108869    0.127047
    3.500000    7.713147    7.305239    7.310483    0.678164    0.146693    0.246452
    3.600000    7.957657    7.191453    7.371872    0.613000    0.186328    0.301055
    3.700000    8.052370    6.942531    7.354208    0.483622    0.166863    0.246639
    3.800000    7.970808    6.640917    7.329245    0.337953    0.082325    0.144597
    3.900000    7.735125    6.465644    7.322944    0.138316   -0.022191    0.036477
    4.000000    7.402684    6.413624    7.274555   -0.104781   -0.085828   -0.064790
    4.100000    7.051604    6.355995    7.090991   -0.294523   -0.080021   -0.127320
    4.200000    6.709517    6.232801    6.764761   -0.398199   -0.030285   -0.133305
    4.300000    6.339572    6.072982    6.400387   -0.465929    0.002549   -0.102819
    4.400000    5.935070    5.913475    6.075546   -0.514265   -0.028329   -0.086028
    4.500000    5.581992    5.801251    5.795882   -0.525321   -0.088346   -0.114452
    4.600000    5.338979    5.762007    5.552226   -0.501526   -0.098437   -0.153999
    4.700000    5.163335    5.739924    5.359262   -0.452178   -0.033196   -0.155993
    4.800000    5.016867    5.648835    5.259650   -0.374910    0.064921   -0.121446
    4.900000    4.902848    5.462810    5.246167   -0.282457    0.146089   -0.082102
    5.000000    4.787996    5.224656    5.232169   -0.213098    0.193822   -0.056554
    5.100000    4.615638    4.976908    5.155093   -0.180526    0.205837   -0.047186
    5.200000    4.400127    4.744251    5.027788   -0.160145    0.188227   -0.051610
    5.300000    4.216210    4.560706    4.876368   -0.146070    0.166404   -0.067815
    5.400000    4.108979    4.443161    4.713236   -0.159463    0.145046   -0.093549
    5.500000    4.073510    4.361380    4.546391   -0.194597    0.102090   -0.121274
    5.600000    4.088022    4.273900    4.371829   -0.220221    0.044321   -0.135803
    5.700000    4.119006    4.169441    4.188415   -0.236892    0.004160   -0.118301
    5.800000    4.115738    4.065790    4.016221   -0.261563   -0.015248   -0.066695
    5.900000    4.040926    3.988948    3.889152   -0.275650   -0.032233   -0.007400
    6.000000    3.912774    3.947733    3.821929   -0.257424   -0.042470    0.028871
    6.100000    3.778628    3.916499    3.786282   -0.223122   -0.034201    0.029809
    6.200000    3.649701    3.854961    3.739383   -0.200749   -0.018725    0.000867
    6.300000    3.514184    3.758345    3.658940   -0.194887   -0.012356   -0.035983
    6.400000    3.383689    3.658841    3.548492   -0.190164   -0.012262   -0.056384
    6.500000    3.287479    3.574714    3.435314   -0.182842   -0.007321   -0.059254
    6.600000    3.236763    3.500731    3.346438   -0.187247    0.006171   -0.058625
    6.700000    3.204703    3.431788    3.283854   -0.198221    0.022428   -0.056341
    6.800000    3.157737    3.365119    3.241003   -0.190462    0.030147   -0.049649
    6.900000    3.092930    3.308063    3.222219   -0.165974    0.029628   -0.048782
    7.000000    3.029401    3.276330    3.233948   -0.147162    0.033529   -0.060576
    7.100000    2.988367    3.267800    3.266265   -0.139863    0.038089   -0.067909
    7.200000    2.969067    3.257677    3.293787   -0.135639    0.026906   -0.050164
    7.300000    2.946426    3.221629    3.299228   -0.124490    0.006494   -0.015609
    7.400000    2.916261    3.160720    3.280148   -0.102551   -0.003615    0.010988
    7.500000    2.898432    3.105172    3.233810   -0.074307   -0.001302    0.021560
    7.600000    2.889233    3.081664    3.153346   -0.050969    0.004593    0.023201
    7.700000    2.869629    3.081579    3.048391   -0.043547    0.008509    0.018056
    7.800000    2.840697    3.074598    2.958074   -0.046941    0.008836    0.010958
    7.900000    2.808251    3.040836    2.908884   -0.046976    0.006959    0.011881
    8.000000    2.768807    2.988464    2.879766   -0.040476    0.006440    0.016302
    8.100000    2.727947    2.942476    2.845586   -0.032469    0.009398    0.010713
    8.200000    2.698081    2.914824    2.812886   -0.027104    0.010672   -0.007055
    8.300000    2.678924    2.896990    2.792687   -0.029215    0.005417   -0.026759
    8.400000    2.655252    2.879784    2.784086   -0.041036    0.000601   -0.034845
    8.500000    2.614252    2.863972    2.778730   -0.056768    0.002039   -0.027923
    8.600000    2.560644    2.848357    2.764376   -0.067744    0.005749   -0.018225
    8.700000    2.503734    2.820794    2.736482   -0.070212    0.009621   -0.015664
    8.800000    2.447943    2.774720    2.697634   -0.064675    0.010927   -0.017383
    8.900000    2.401247    2.722200    2.654335   -0.053280    0.005224   -0.019632
    9.000000    2.367397    2.677468    2.618400   -0.041314   -0.002816   -0.022505
    9.100000    2.338415    2.641674    2.590425   -0.033919   -0.009384   -0.022049
    9.200000    2.308770    2.607014    2.555950   -0.033174   -0.017246   -0.015299
    9.300000    2.283658    2.575411    2.512854   -0.038709   -0.021691   -0.010374
    9.400000    2.268124    2.553813    2.476214   -0.045544   -0.013265   -0.013077
    9.500000    2.258431    2.533773    2.459942   -0.045618    0.005390   -0.017258
    9.600000    2.244381    2.500149    2.464387   -0.037222    0.020042   -0.019801
    9.700000    2.213230    2.446885    2.467593   -0.027906    0.021622   -0.024493
    9.800000    2.159889    2.380329    2.441674   -0.024489    0.013928   -0.029127
    9.900000    2.099894    2.315163    2.381892   -0.025699    0.008226   -0.026022
   10.000000    2.055868    2.263689    2.308277   -0.027240    0.010570   -0.015991
   10.100000    2.030706    2.227728    2.242571   -0.026838    0.014073   -0.008574
   10.200000    2.014314    2.199056    2.191823   -0.021402    0.008888   -0.007033
   10.300000    2.001214    2.168290    2.151095   -0.009132   -0.004319   -0.006503
   10.500000    1.967972    2.097668    2.089172    0.019459   -0.014257   -0.004953
   11.000000    1.927107    2.047495    2.063417   -0.025088    0.010604    0.006301
   11.500000    1.784396    1.880617    1.926216   -0.018005    0.001010   -0.001498
   12.000000    1.597141    1.655517    1.670386   -0.029092    0.007059   -0.007752
   12.500000    1.419950    1.534184    1.529710   -0.003398    0.019617    0.002359
   13.000000    1.411607    1.484754    1.454125   -0.008323    0.000533    0.012069
   13.500000    1.438671    1.471772    1.477869    0.002638   -0.002006   -0.000862
   14.000000    1.597574    1.639530    1.640391    0.013134   -0.016993   -0.004919
   14.500000    1.575029    1.573652    1.605785    0.019610   -0.024504    0.008842
   15.000000    1.373141    1.482550    1.424605    0.019438   -0.013696    0.006257
   15.500000    1.582954    1.727526    1.760222    0.007967    0.003001    0.007668
   16.000000    1.329615    1.537106    1.590104    0.009661   -0.007526    0.011570
   16.500000    1.357819    1.511911    1.496035    0.058091   -0.003220    0.007862
   17.000000    1.679863    1.481269    1.549833    0.047067    0.034722    0.004644
   17.500000    2.330891    1.587031    1.553422    0.001652    0.028888   -0.004531
   18.000000    1.673416    1.413331    1.416624   -0.040126    0.009513   -0.022731
   18.500000    1.528495    1.370799    1.403303    0.007470   -0.017718    0.019142
   19.000000    1.600924    1.535617    1.487214    0.013480   -0.019755    0.000307
```

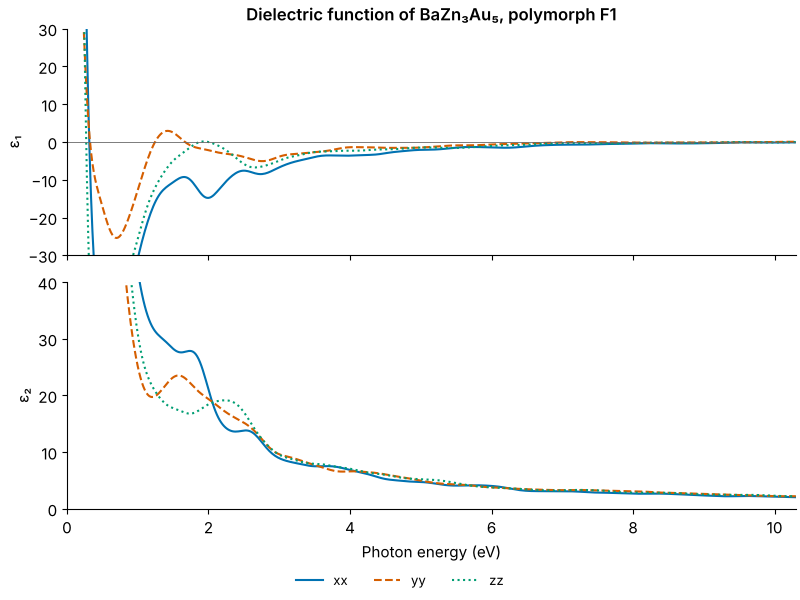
The real (top) and imaginary (bottom) diagonal parts of the dielectric tensor from independent transitions in r²SCAN+rVV10, with the free electrons' term. It is drawn from 0.1 eV, with the scales cut.

The table gives the tensor that results, in the axes above, each value as a mean over 0.02 eV. The complex index is n + ik = √ε, the absorption coefficient is α = 4πk/λ, and the reflectance face on is |(√ε − 1)/(√ε + 1)|². In the table n, k and α are those of the mean of the tensor's diagonal, and R is the mean over its three principal polarisations.

| Energy (eV) | ε₁ xx | ε₁ yy | ε₁ zz | ε₁ xy | ε₁ xz | ε₁ yz | ε₂ xx | ε₂ yy | ε₂ zz | ε₂ xy | ε₂ xz | ε₂ yz | n | k | α (1/µm) | R (%) |
| --- | --- | --- | --- | --- | --- | --- | --- | --- | --- | --- | --- | --- | --- | --- | --- | --- |
| 0.2 | 128.09 | 47.84 | 94.49 | 2.29 | 3.86 | -3.96 | 400.67 | 223.97 | 372.26 | -42.11 | 15.69 | -15.43 | 14.739 | 11.273 | 22.85 | 83.9 |
| 0.3 | 11.18 | 6.31 | -24.45 | 15.61 | -5.30 | 2.04 | 312.99 | 169.01 | 277.56 | -22.28 | 12.03 | -13.87 | 11.200 | 11.303 | 34.37 | 83.3 |
| 0.4 | -36.73 | -9.98 | -60.89 | 12.81 | -8.50 | 7.23 | 227.35 | 125.85 | 178.97 | -8.11 | 5.38 | -9.86 | 8.518 | 10.413 | 42.21 | 82.4 |
| 0.5 | -52.20 | -17.06 | -55.50 | 7.15 | -7.54 | 8.75 | 167.11 | 99.22 | 118.11 | -3.51 | 0.21 | -3.58 | 6.824 | 9.389 | 47.58 | 81.3 |
| 0.6 | -55.42 | -22.98 | -44.83 | 3.94 | -4.85 | 6.16 | 124.46 | 78.75 | 87.41 | -3.32 | -2.59 | 0.62 | 5.663 | 8.553 | 52.01 | 80.3 |
| 0.7 | -53.03 | -25.42 | -39.31 | 3.19 | -2.11 | 3.55 | 93.42 | 59.98 | 69.34 | -4.09 | -3.07 | 1.36 | 4.729 | 7.850 | 55.69 | 79.5 |
| 0.8 | -47.51 | -23.38 | -36.31 | 3.84 | -0.60 | 2.51 | 70.00 | 44.30 | 54.35 | -4.27 | -2.32 | 1.44 | 3.929 | 7.154 | 58.00 | 78.7 |
| 0.9 | -39.51 | -18.63 | -32.01 | 4.73 | -0.05 | 1.53 | 53.00 | 32.82 | 41.00 | -3.53 | -1.66 | 1.86 | 3.303 | 6.400 | 58.38 | 77.1 |
| 1.0 | -30.95 | -12.78 | -25.68 | 5.20 | 0.16 | 0.34 | 42.14 | 25.18 | 30.93 | -2.24 | -1.23 | 1.69 | 2.912 | 5.623 | 56.99 | 74.2 |
| 1.1 | -23.64 | -6.79 | -19.09 | 5.09 | 0.17 | -0.32 | 35.77 | 20.96 | 24.92 | -0.85 | -1.04 | 1.02 | 2.768 | 4.916 | 54.81 | 69.8 |
| 1.2 | -17.97 | -1.72 | -13.92 | 4.47 | 0.35 | -0.47 | 32.26 | 19.72 | 21.75 | 0.29 | -1.18 | 0.43 | 2.811 | 4.371 | 53.17 | 65.6 |
| 1.3 | -14.14 | 1.57 | -10.19 | 3.64 | 0.95 | -0.41 | 30.57 | 20.41 | 19.77 | 0.96 | -1.12 | 0.02 | 2.931 | 4.023 | 53.00 | 62.6 |
| 1.4 | -12.03 | 2.89 | -7.24 | 2.87 | 1.45 | -0.23 | 29.44 | 21.90 | 18.44 | 1.24 | -0.45 | -0.21 | 3.036 | 3.831 | 54.36 | 60.8 |
| 1.5 | -10.66 | 2.49 | -4.98 | 2.27 | 1.27 | -0.10 | 28.24 | 23.18 | 17.76 | 1.32 | 0.39 | -0.26 | 3.089 | 3.732 | 56.74 | 59.7 |
| 1.6 | -9.51 | 1.06 | -3.42 | 1.80 | 0.63 | -0.04 | 27.60 | 23.48 | 17.28 | 1.27 | 0.71 | -0.37 | 3.096 | 3.680 | 59.68 | 59.0 |
| 1.7 | -9.47 | -0.43 | -2.02 | 1.47 | 0.20 | 0.17 | 27.79 | 22.70 | 16.84 | 1.13 | 0.49 | -0.49 | 3.068 | 3.658 | 63.04 | 58.4 |
| 1.8 | -11.26 | -1.34 | -0.67 | 1.36 | 0.20 | 0.45 | 27.54 | 21.42 | 16.94 | 0.95 | 0.24 | -0.39 | 2.999 | 3.662 | 66.81 | 58.3 |
| 1.9 | -13.79 | -1.78 | 0.08 | 1.47 | 0.32 | 0.59 | 25.21 | 20.27 | 17.66 | 0.95 | 0.25 | -0.13 | 2.873 | 3.662 | 70.53 | 58.8 |
| 2.0 | -14.81 | -2.18 | -0.02 | 1.53 | 0.29 | 0.59 | 21.05 | 19.36 | 18.44 | 1.27 | 0.38 | 0.12 | 2.716 | 3.612 | 73.21 | 59.4 |
| 2.1 | -13.60 | -2.65 | -0.66 | 1.26 | 0.19 | 0.51 | 17.18 | 18.43 | 18.92 | 1.69 | 0.42 | 0.41 | 2.588 | 3.512 | 74.74 | 59.7 |
| 2.2 | -11.45 | -3.00 | -1.59 | 0.72 | 0.13 | 0.21 | 14.87 | 17.46 | 19.12 | 1.90 | 0.42 | 0.72 | 2.512 | 3.414 | 76.13 | 59.2 |
| 2.3 | -9.50 | -3.23 | -2.86 | 0.19 | 0.06 | -0.35 | 13.84 | 16.60 | 19.04 | 1.77 | 0.45 | 0.77 | 2.459 | 3.353 | 78.17 | 58.5 |
| 2.4 | -8.11 | -3.51 | -4.39 | -0.09 | -0.07 | -0.83 | 13.62 | 15.89 | 18.41 | 1.47 | 0.44 | 0.37 | 2.399 | 3.330 | 81.01 | 58.1 |
| 2.5 | -7.60 | -3.95 | -5.82 | -0.18 | -0.15 | -0.89 | 13.80 | 15.19 | 17.05 | 1.26 | 0.35 | -0.25 | 2.304 | 3.331 | 84.41 | 58.3 |
| 2.6 | -7.96 | -4.52 | -6.65 | -0.29 | -0.14 | -0.56 | 13.61 | 14.30 | 15.13 | 1.16 | 0.25 | -0.69 | 2.159 | 3.322 | 87.54 | 59.0 |
| 2.7 | -8.46 | -4.99 | -6.69 | -0.44 | -0.08 | -0.14 | 12.55 | 13.07 | 13.21 | 0.97 | 0.23 | -0.78 | 1.983 | 3.263 | 89.29 | 59.4 |
| 2.8 | -8.36 | -5.04 | -6.29 | -0.42 | -0.07 | 0.15 | 11.03 | 11.62 | 11.67 | 0.74 | 0.29 | -0.67 | 1.820 | 3.142 | 89.17 | 59.1 |
| 2.9 | -7.63 | -4.56 | -5.69 | -0.29 | -0.16 | 0.30 | 9.73 | 10.36 | 10.43 | 0.66 | 0.35 | -0.51 | 1.707 | 2.979 | 87.57 | 57.8 |
| 3.0 | -6.73 | -3.88 | -4.93 | -0.24 | -0.32 | 0.37 | 8.92 | 9.62 | 9.53 | 0.74 | 0.31 | -0.37 | 1.660 | 2.817 | 85.67 | 55.8 |
| 3.1 | -5.94 | -3.41 | -4.25 | -0.34 | -0.41 | 0.39 | 8.45 | 9.26 | 9.03 | 0.82 | 0.11 | -0.26 | 1.653 | 2.696 | 84.71 | 53.8 |
| 3.2 | -5.33 | -3.20 | -3.81 | -0.49 | -0.31 | 0.39 | 8.15 | 8.93 | 8.68 | 0.82 | -0.11 | -0.15 | 1.644 | 2.611 | 84.68 | 52.4 |
| 3.3 | -4.85 | -3.06 | -3.42 | -0.64 | -0.07 | 0.36 | 7.89 | 8.53 | 8.29 | 0.77 | -0.16 | -0.05 | 1.625 | 2.534 | 84.74 | 51.1 |
| 3.4 | -4.41 | -2.89 | -2.98 | -0.81 | 0.10 | 0.30 | 7.64 | 8.11 | 8.02 | 0.68 | 0.00 | 0.01 | 1.613 | 2.456 | 84.63 | 49.7 |
| 3.5 | -3.97 | -2.72 | -2.67 | -0.96 | 0.06 | 0.26 | 7.49 | 7.71 | 7.94 | 0.47 | 0.20 | 0.03 | 1.613 | 2.392 | 84.84 | 48.5 |
| 3.6 | -3.66 | -2.53 | -2.56 | -0.98 | -0.10 | 0.24 | 7.50 | 7.32 | 7.86 | 0.20 | 0.27 | 0.06 | 1.611 | 2.348 | 85.66 | 47.7 |
| 3.7 | -3.56 | -2.28 | -2.52 | -0.87 | -0.22 | 0.18 | 7.52 | 6.93 | 7.65 | 0.01 | 0.20 | 0.11 | 1.595 | 2.309 | 86.60 | 47.1 |
| 3.8 | -3.60 | -1.92 | -2.42 | -0.77 | -0.24 | 0.09 | 7.41 | 6.64 | 7.42 | -0.05 | 0.12 | 0.09 | 1.578 | 2.267 | 87.31 | 46.4 |
| 3.9 | -3.65 | -1.57 | -2.33 | -0.75 | -0.23 | 0.06 | 7.16 | 6.55 | 7.24 | -0.10 | 0.07 | 0.02 | 1.567 | 2.229 | 88.12 | 45.8 |
| 4.0 | -3.62 | -1.39 | -2.32 | -0.74 | -0.24 | 0.11 | 6.85 | 6.59 | 7.06 | -0.21 | 0.05 | -0.03 | 1.552 | 2.203 | 89.30 | 45.5 |
| 4.1 | -3.55 | -1.37 | -2.31 | -0.66 | -0.25 | 0.16 | 6.55 | 6.59 | 6.79 | -0.34 | 0.00 | 0.00 | 1.526 | 2.177 | 90.47 | 45.4 |
| 4.2 | -3.47 | -1.39 | -2.22 | -0.55 | -0.22 | 0.16 | 6.26 | 6.51 | 6.50 | -0.44 | -0.06 | 0.08 | 1.497 | 2.146 | 91.34 | 45.1 |
| 4.3 | -3.41 | -1.43 | -2.08 | -0.40 | -0.17 | 0.07 | 5.94 | 6.41 | 6.29 | -0.49 | -0.08 | 0.12 | 1.470 | 2.113 | 92.10 | 44.7 |
| 4.4 | -3.26 | -1.50 | -1.99 | -0.24 | -0.14 | -0.02 | 5.55 | 6.26 | 6.14 | -0.47 | -0.06 | 0.06 | 1.440 | 2.079 | 92.71 | 44.3 |
| 4.5 | -2.98 | -1.56 | -1.96 | -0.15 | -0.15 | -0.01 | 5.25 | 6.06 | 5.98 | -0.38 | -0.04 | -0.07 | 1.412 | 2.040 | 93.04 | 43.8 |
| 4.6 | -2.71 | -1.56 | -1.93 | -0.13 | -0.16 | 0.10 | 5.08 | 5.83 | 5.76 | -0.30 | -0.06 | -0.12 | 1.389 | 1.999 | 93.22 | 43.0 |
| 4.7 | -2.51 | -1.55 | -1.83 | -0.14 | -0.16 | 0.21 | 4.96 | 5.63 | 5.53 | -0.25 | -0.10 | -0.07 | 1.371 | 1.960 | 93.35 | 42.3 |
| 4.8 | -2.34 | -1.55 | -1.68 | -0.15 | -0.14 | 0.23 | 4.84 | 5.42 | 5.36 | -0.24 | -0.13 | 0.04 | 1.356 | 1.921 | 93.48 | 41.6 |
| 4.9 | -2.18 | -1.53 | -1.55 | -0.16 | -0.10 | 0.19 | 4.77 | 5.19 | 5.27 | -0.24 | -0.16 | 0.12 | 1.345 | 1.887 | 93.73 | 40.8 |
| 5.0 | -2.08 | -1.47 | -1.48 | -0.15 | -0.04 | 0.13 | 4.71 | 4.95 | 5.21 | -0.27 | -0.17 | 0.16 | 1.334 | 1.859 | 94.21 | 40.3 |
| 5.1 | -2.05 | -1.37 | -1.46 | -0.11 | 0.01 | 0.07 | 4.62 | 4.74 | 5.15 | -0.29 | -0.14 | 0.17 | 1.318 | 1.834 | 94.80 | 39.8 |
| 5.2 | -2.00 | -1.24 | -1.48 | -0.06 | 0.03 | 0.02 | 4.45 | 4.55 | 5.07 | -0.27 | -0.08 | 0.15 | 1.298 | 1.806 | 95.17 | 39.3 |
| 5.3 | -1.88 | -1.09 | -1.54 | -0.05 | 0.01 | -0.01 | 4.26 | 4.42 | 4.95 | -0.22 | -0.05 | 0.13 | 1.281 | 1.773 | 95.27 | 38.7 |
| 5.4 | -1.70 | -0.97 | -1.59 | -0.07 | -0.02 | -0.04 | 4.12 | 4.35 | 4.76 | -0.21 | -0.05 | 0.12 | 1.267 | 1.740 | 95.24 | 38.0 |
| 5.5 | -1.51 | -0.91 | -1.59 | -0.08 | -0.01 | -0.06 | 4.08 | 4.30 | 4.52 | -0.23 | -0.07 | 0.08 | 1.258 | 1.708 | 95.24 | 37.3 |
| 5.6 | -1.38 | -0.89 | -1.52 | -0.06 | 0.03 | -0.06 | 4.10 | 4.24 | 4.29 | -0.24 | -0.07 | 0.03 | 1.252 | 1.682 | 95.45 | 36.7 |
| 5.7 | -1.33 | -0.89 | -1.41 | -0.05 | 0.04 | -0.04 | 4.14 | 4.13 | 4.09 | -0.24 | -0.03 | 0.00 | 1.243 | 1.659 | 95.82 | 36.2 |
| 5.8 | -1.34 | -0.85 | -1.27 | -0.05 | 0.02 | -0.01 | 4.14 | 3.99 | 3.94 | -0.26 | 0.00 | 0.00 | 1.231 | 1.635 | 96.09 | 35.6 |
| 5.9 | -1.38 | -0.77 | -1.14 | -0.02 | -0.01 | 0.00 | 4.10 | 3.85 | 3.84 | -0.28 | 0.01 | 0.01 | 1.221 | 1.609 | 96.23 | 35.0 |
| 6.0 | -1.44 | -0.67 | -1.03 | 0.03 | -0.02 | 0.00 | 4.02 | 3.76 | 3.77 | -0.28 | 0.01 | 0.02 | 1.214 | 1.587 | 96.50 | 34.5 |
| 6.1 | -1.50 | -0.60 | -0.94 | 0.07 | -0.04 | 0.00 | 3.90 | 3.71 | 3.71 | -0.25 | 0.01 | 0.01 | 1.203 | 1.568 | 96.96 | 34.2 |
| 6.2 | -1.53 | -0.55 | -0.89 | 0.08 | -0.07 | 0.00 | 3.70 | 3.65 | 3.66 | -0.22 | -0.01 | 0.01 | 1.186 | 1.547 | 97.23 | 33.9 |
| 6.3 | -1.48 | -0.50 | -0.84 | 0.10 | -0.07 | -0.01 | 3.47 | 3.57 | 3.59 | -0.20 | -0.05 | 0.01 | 1.167 | 1.518 | 96.94 | 33.4 |
| 6.4 | -1.35 | -0.44 | -0.80 | 0.11 | -0.04 | 0.00 | 3.28 | 3.49 | 3.50 | -0.17 | -0.08 | 0.00 | 1.155 | 1.482 | 96.14 | 32.6 |
| 6.5 | -1.18 | -0.37 | -0.73 | 0.10 | -0.01 | 0.01 | 3.16 | 3.44 | 3.40 | -0.14 | -0.07 | -0.01 | 1.153 | 1.445 | 95.21 | 31.6 |
| 6.6 | -1.02 | -0.31 | -0.64 | 0.09 | 0.00 | 0.03 | 3.11 | 3.39 | 3.32 | -0.13 | -0.06 | 0.00 | 1.158 | 1.413 | 94.55 | 30.5 |
| 6.7 | -0.90 | -0.25 | -0.55 | 0.08 | 0.01 | 0.03 | 3.10 | 3.36 | 3.26 | -0.13 | -0.05 | 0.02 | 1.167 | 1.389 | 94.29 | 29.7 |
| 6.8 | -0.82 | -0.20 | -0.45 | 0.09 | 0.01 | 0.01 | 3.10 | 3.32 | 3.23 | -0.12 | -0.04 | 0.03 | 1.175 | 1.368 | 94.30 | 28.9 |
| 6.9 | -0.77 | -0.14 | -0.36 | 0.09 | 0.01 | 0.00 | 3.10 | 3.29 | 3.22 | -0.10 | -0.04 | 0.02 | 1.184 | 1.351 | 94.49 | 28.3 |
| 7.0 | -0.73 | -0.09 | -0.29 | 0.08 | 0.02 | 0.00 | 3.09 | 3.28 | 3.24 | -0.10 | -0.04 | 0.01 | 1.195 | 1.340 | 95.06 | 27.9 |
| 7.1 | -0.72 | -0.05 | -0.25 | 0.08 | 0.02 | 0.00 | 3.08 | 3.29 | 3.28 | -0.10 | -0.04 | 0.01 | 1.203 | 1.337 | 96.18 | 27.7 |
| 7.2 | -0.72 | -0.04 | -0.27 | 0.09 | 0.03 | 0.00 | 3.04 | 3.30 | 3.31 | -0.10 | -0.03 | 0.01 | 1.203 | 1.338 | 97.62 | 27.7 |
| 7.3 | -0.71 | -0.06 | -0.31 | 0.10 | 0.04 | -0.01 | 2.96 | 3.30 | 3.31 | -0.09 | -0.02 | 0.01 | 1.194 | 1.336 | 98.83 | 27.8 |
| 7.4 | -0.66 | -0.07 | -0.35 | 0.11 | 0.04 | 0.00 | 2.89 | 3.27 | 3.28 | -0.07 | 0.00 | 0.00 | 1.185 | 1.328 | 99.62 | 27.7 |
| 7.5 | -0.60 | -0.07 | -0.39 | 0.11 | 0.03 | 0.00 | 2.85 | 3.24 | 3.24 | -0.04 | 0.01 | 0.00 | 1.178 | 1.320 | 100.32 | 27.5 |
| 7.6 | -0.56 | -0.08 | -0.44 | 0.09 | 0.02 | 0.00 | 2.82 | 3.22 | 3.16 | -0.02 | 0.02 | 0.01 | 1.168 | 1.312 | 101.09 | 27.4 |
| 7.7 | -0.53 | -0.09 | -0.45 | 0.06 | 0.00 | -0.01 | 2.79 | 3.19 | 3.03 | -0.01 | 0.03 | 0.00 | 1.155 | 1.301 | 101.53 | 27.2 |
| 7.8 | -0.51 | -0.11 | -0.39 | 0.04 | -0.01 | -0.01 | 2.75 | 3.16 | 2.91 | -0.02 | 0.02 | -0.01 | 1.146 | 1.284 | 101.49 | 26.8 |
| 7.9 | -0.48 | -0.11 | -0.30 | 0.02 | -0.02 | -0.01 | 2.71 | 3.12 | 2.86 | -0.03 | 0.01 | -0.02 | 1.143 | 1.267 | 101.45 | 26.4 |
| 8.0 | -0.43 | -0.13 | -0.24 | 0.02 | -0.02 | 0.01 | 2.67 | 3.10 | 2.85 | -0.04 | 0.00 | -0.03 | 1.144 | 1.255 | 101.79 | 26.0 |
| 8.1 | -0.38 | -0.16 | -0.21 | 0.02 | -0.03 | 0.03 | 2.65 | 3.06 | 2.84 | -0.05 | 0.00 | -0.02 | 1.142 | 1.247 | 102.41 | 25.7 |
| 8.2 | -0.34 | -0.20 | -0.19 | 0.02 | -0.03 | 0.03 | 2.65 | 2.99 | 2.83 | -0.06 | -0.01 | -0.01 | 1.138 | 1.240 | 103.09 | 25.5 |
| 8.3 | -0.34 | -0.20 | -0.18 | 0.03 | -0.03 | 0.03 | 2.67 | 2.91 | 2.82 | -0.07 | -0.03 | 0.00 | 1.134 | 1.234 | 103.79 | 25.4 |
| 8.4 | -0.36 | -0.17 | -0.18 | 0.04 | -0.02 | 0.02 | 2.66 | 2.84 | 2.81 | -0.07 | -0.04 | 0.01 | 1.129 | 1.228 | 104.58 | 25.3 |
| 8.5 | -0.38 | -0.14 | -0.20 | 0.05 | 0.00 | 0.02 | 2.63 | 2.81 | 2.79 | -0.07 | -0.04 | 0.02 | 1.121 | 1.224 | 105.43 | 25.3 |
| 8.6 | -0.39 | -0.14 | -0.23 | 0.05 | 0.01 | 0.01 | 2.58 | 2.78 | 2.75 | -0.06 | -0.03 | 0.02 | 1.110 | 1.218 | 106.16 | 25.3 |
| 8.7 | -0.40 | -0.14 | -0.24 | 0.05 | 0.01 | 0.01 | 2.52 | 2.74 | 2.69 | -0.05 | -0.02 | 0.02 | 1.097 | 1.209 | 106.59 | 25.2 |
| 8.8 | -0.39 | -0.13 | -0.24 | 0.04 | 0.01 | 0.00 | 2.46 | 2.70 | 2.62 | -0.05 | -0.02 | 0.02 | 1.084 | 1.195 | 106.60 | 24.9 |
| 8.9 | -0.37 | -0.12 | -0.21 | 0.03 | 0.01 | -0.01 | 2.39 | 2.66 | 2.55 | -0.05 | -0.01 | 0.01 | 1.076 | 1.179 | 106.35 | 24.6 |
| 9.0 | -0.34 | -0.12 | -0.16 | 0.04 | 0.01 | -0.01 | 2.34 | 2.63 | 2.51 | -0.06 | 0.00 | 0.00 | 1.071 | 1.164 | 106.17 | 24.2 |
| 9.1 | -0.31 | -0.12 | -0.13 | 0.04 | 0.00 | 0.00 | 2.29 | 2.59 | 2.49 | -0.06 | 0.00 | -0.01 | 1.067 | 1.151 | 106.13 | 23.8 |
| 9.2 | -0.27 | -0.12 | -0.10 | 0.04 | -0.01 | 0.01 | 2.24 | 2.55 | 2.47 | -0.06 | -0.01 | -0.01 | 1.063 | 1.137 | 105.99 | 23.4 |
| 9.3 | -0.20 | -0.12 | -0.07 | 0.04 | -0.01 | 0.01 | 2.20 | 2.50 | 2.45 | -0.07 | -0.01 | -0.01 | 1.062 | 1.122 | 105.77 | 22.9 |
| 9.4 | -0.14 | -0.11 | -0.05 | 0.05 | 0.00 | 0.01 | 2.21 | 2.46 | 2.44 | -0.08 | -0.01 | -0.01 | 1.066 | 1.111 | 105.86 | 22.5 |
| 9.5 | -0.11 | -0.10 | -0.03 | 0.06 | -0.01 | 0.02 | 2.23 | 2.41 | 2.45 | -0.08 | -0.01 | -0.01 | 1.069 | 1.107 | 106.54 | 22.3 |
| 9.6 | -0.12 | -0.08 | -0.05 | 0.08 | -0.02 | 0.03 | 2.25 | 2.37 | 2.46 | -0.07 | -0.02 | 0.00 | 1.067 | 1.106 | 107.59 | 22.3 |
| 9.7 | -0.14 | -0.07 | -0.08 | 0.08 | -0.01 | 0.03 | 2.23 | 2.34 | 2.45 | -0.06 | -0.03 | 0.01 | 1.060 | 1.104 | 108.58 | 22.4 |
| 9.8 | -0.15 | -0.06 | -0.12 | 0.09 | 0.00 | 0.02 | 2.20 | 2.31 | 2.41 | -0.05 | -0.04 | 0.02 | 1.048 | 1.099 | 109.18 | 22.4 |
| 9.9 | -0.15 | -0.05 | -0.13 | 0.10 | 0.02 | 0.01 | 2.17 | 2.26 | 2.34 | -0.04 | -0.04 | 0.03 | 1.037 | 1.089 | 109.23 | 22.2 |
| 10.0 | -0.15 | -0.02 | -0.12 | 0.10 | 0.03 | 0.00 | 2.13 | 2.22 | 2.28 | -0.03 | -0.02 | 0.03 | 1.029 | 1.074 | 108.85 | 21.9 |
| 10.1 | -0.14 | 0.03 | -0.09 | 0.10 | 0.02 | -0.01 | 2.10 | 2.20 | 2.23 | -0.01 | 0.00 | 0.03 | 1.027 | 1.059 | 108.45 | 21.5 |
| 10.2 | -0.12 | 0.05 | -0.07 | 0.10 | 0.01 | -0.02 | 2.06 | 2.21 | 2.20 | 0.00 | 0.00 | 0.02 | 1.028 | 1.050 | 108.51 | 21.2 |
| 10.5 | -0.05 | 0.03 | -0.02 | 0.04 | 0.00 | 0.00 | 1.98 | 2.14 | 2.13 | 0.04 | -0.01 | -0.01 | 1.017 | 1.024 | 108.94 | 20.5 |
| 11.0 | -0.02 | 0.07 | 0.02 | 0.02 | 0.02 | 0.00 | 1.95 | 2.10 | 2.14 | -0.04 | -0.01 | 0.01 | 1.022 | 1.010 | 112.58 | 20.0 |
| 11.5 | -0.06 | -0.03 | -0.13 | 0.06 | 0.02 | 0.01 | 1.79 | 1.96 | 1.96 | 0.00 | 0.00 | -0.01 | 0.956 | 0.995 | 115.93 | 20.6 |
| 12.0 | 0.00 | -0.01 | -0.04 | 0.02 | 0.01 | 0.01 | 1.59 | 1.68 | 1.67 | 0.00 | 0.01 | 0.00 | 0.902 | 0.912 | 110.89 | 18.9 |
| 12.5 | 0.18 | 0.16 | 0.14 | 0.02 | 0.00 | -0.01 | 1.43 | 1.49 | 1.53 | -0.02 | -0.01 | 0.02 | 0.908 | 0.816 | 103.40 | 15.6 |
| 13.0 | 0.36 | 0.33 | 0.26 | 0.05 | 0.01 | -0.02 | 1.42 | 1.45 | 1.45 | -0.03 | 0.01 | 0.00 | 0.947 | 0.761 | 100.33 | 13.3 |
| 13.5 | 0.51 | 0.53 | 0.46 | 0.06 | 0.01 | -0.01 | 1.45 | 1.47 | 1.46 | 0.01 | 0.00 | 0.00 | 1.011 | 0.722 | 98.80 | 11.4 |
| 14.0 | 0.44 | 0.50 | 0.45 | 0.04 | 0.01 | -0.02 | 1.64 | 1.62 | 1.63 | 0.01 | 0.00 | -0.01 | 1.039 | 0.784 | 111.29 | 12.9 |
| 14.5 | 0.34 | 0.42 | 0.40 | 0.04 | 0.00 | 0.00 | 1.50 | 1.53 | 1.54 | 0.01 | 0.00 | -0.02 | 0.991 | 0.771 | 113.29 | 13.1 |
| 15.0 | 0.53 | 0.62 | 0.54 | 0.04 | 0.01 | 0.00 | 1.40 | 1.51 | 1.49 | 0.02 | 0.01 | -0.01 | 1.033 | 0.710 | 107.90 | 10.9 |
| 15.5 | 0.45 | 0.42 | 0.48 | 0.02 | -0.01 | 0.02 | 1.49 | 1.67 | 1.68 | 0.02 | 0.01 | -0.02 | 1.031 | 0.783 | 123.01 | 13.0 |
| 16.0 | 0.51 | 0.34 | 0.32 | 0.06 | 0.00 | 0.03 | 1.36 | 1.54 | 1.56 | 0.01 | 0.00 | 0.01 | 0.981 | 0.757 | 122.81 | 12.8 |
| 16.5 | 0.72 | 0.36 | 0.33 | 0.02 | 0.02 | 0.02 | 1.32 | 1.53 | 1.52 | 0.08 | 0.01 | 0.01 | 1.000 | 0.728 | 121.67 | 11.8 |
| 17.0 | 1.07 | 0.45 | 0.37 | -0.05 | 0.00 | 0.01 | 1.68 | 1.47 | 1.59 | 0.06 | 0.00 | 0.02 | 1.080 | 0.732 | 126.17 | 11.7 |
| 17.5 | 0.44 | 0.36 | 0.24 | -0.06 | -0.02 | -0.03 | 2.45 | 1.64 | 1.55 | -0.02 | 0.00 | 0.03 | 1.063 | 0.885 | 157.00 | 15.7 |
| 18.0 | -0.13 | 0.13 | 0.21 | 0.01 | 0.02 | -0.04 | 1.74 | 1.46 | 1.42 | -0.05 | -0.01 | 0.01 | 0.897 | 0.859 | 156.64 | 17.2 |
| 18.5 | 0.11 | 0.33 | 0.31 | 0.05 | -0.01 | 0.00 | 1.48 | 1.31 | 1.37 | -0.01 | 0.01 | -0.03 | 0.911 | 0.761 | 142.71 | 13.9 |
| 19.0 | 0.20 | 0.43 | 0.31 | 0.04 | 0.00 | 0.00 | 1.60 | 1.49 | 1.51 | 0.02 | 0.00 | -0.02 | 0.969 | 0.790 | 152.12 | 13.9 |

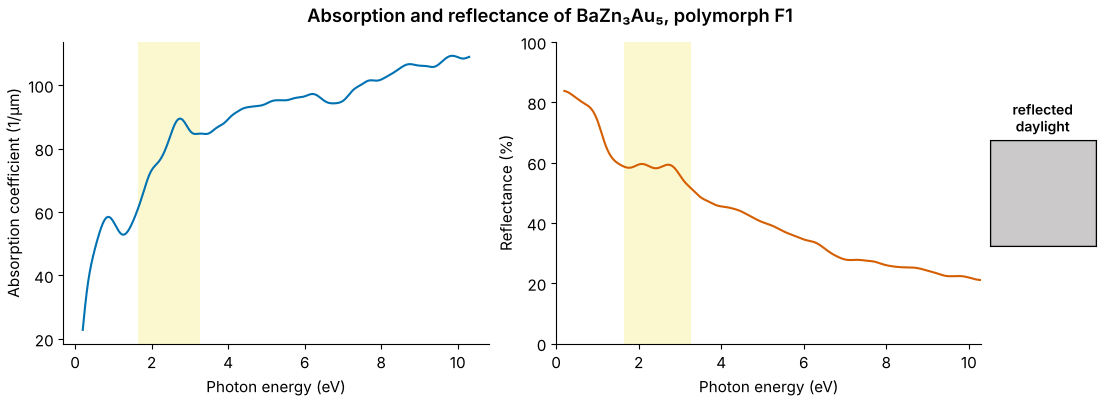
The absorption coefficient of the mean permittivity (left), and the reflectance face on as a mean over polarisations, smoothed by 0.05 eV (middle). Yellow marks the visible range. The square is the colour of reflected daylight.

Reflected daylight has the CIELAB coordinates L* 81, a* 1, b* 0, which is light grey.

#### Energy loss and films

A fast electron loses energy in proportion to −Im(1/ε), which peaks at a plasmon, where ε₁ passes through zero. A peak at which ε₁ stays far from zero comes from transitions between bands, and the main plasmon can lie above the range shown. Local fields, which are left out, move such peaks. The curve is highest near the end of its range, and isn't reliable there, since local fields can damp such a rise strongly and the calculated bands are running out.

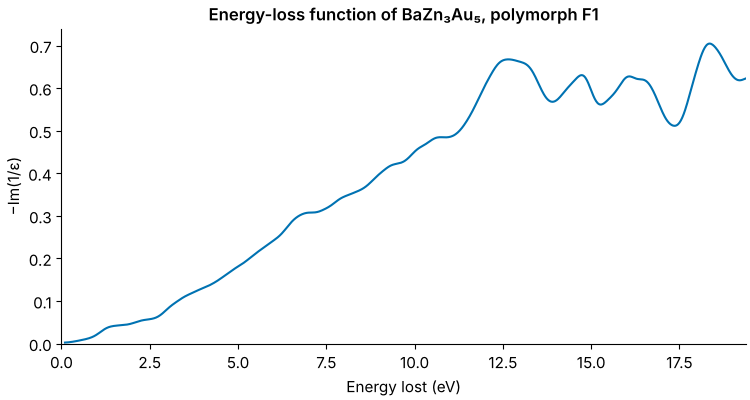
The loss function of the mean permittivity, as fast electrons would see it at small angles, smoothed by 0.1 eV.

| Peak (eV) | −Im(1/ε) | ε₁ there | ε₂ there |
| --- | --- | --- | --- |
| 12.66 | 0.67 | 0.22 | 1.46 |
| 18.36 | 0.70 | 0.20 | 1.38 |

A free-standing film of thickness d passes the share |(1 − r²) e^(iδ) / (1 − r² e^(2iδ))|² of the light, with r = (√ε − 1)/(√ε + 1) and δ = 2π √ε d/λ. The table gives it in %, for the mean permittivity.

| Wavelength (nm) | 5 nm | 20 nm | 50 nm |
| --- | --- | --- | --- |
| 193 | 60.1 | 16.2 | 1.0 |
| 248 | 56.6 | 14.4 | 1.0 |
| 355 | 54.2 | 13.8 | 1.2 |
| 405 | 53.0 | 12.8 | 1.1 |
| 486 | 44.3 | 9.0 | 0.7 |
| 589 | 44.7 | 9.9 | 1.1 |
| 656 | 43.5 | 9.7 | 1.2 |
| 1064 | 51.8 | 13.7 | 2.4 |
| 1550 | 38.3 | 7.1 | 1.0 |
| 2500 | 29.7 | 5.0 | 0.8 |

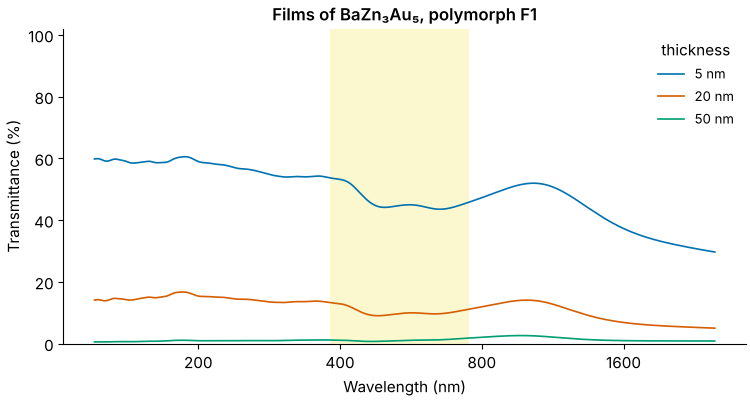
The transmittance of free-standing films of fine grains. Yellow marks the visible range.

#### Error bars

Each value was found again on each mesh alone. Its error bar is their standard deviation. The meshes are close to each other, and all have the same count along a₃, so that covers only part of the sampling's error, and not the smearing, the functional or the assumed damping. Every mesh has the carriers' plasma energies, whose own error is left out.

|  | Value | 2×2×2 | 3×2×2 | 4×3×2 | ± |
| --- | --- | --- | --- | --- | --- |
| Reflectance at 450 nm (%) | 59.4 | 60.6 | 60.9 | 56.1 | 2.7 |
| Reflectance at 589 nm (%) | 59.6 | 61.3 | 59.6 | 56.9 | 2.2 |
| Reflectance at 1550 nm (%) | 78.7 | 79.0 | 77.8 | 79.3 | 0.8 |

#### Limits

n, k, α, the loss function and the films use the plain mean of ε, which is rough wherever ε₁ has unlike signs along the axes.



Further known sources of error: the limited number of empty bands.

## Fermi surface and conduction of BaZn3Au5 (F1)

The bands are VASP's, in r²SCAN, with a Hubbard U where the polymorph has one.

The values are those of state F3-1, which stands for the polymorph.

The cell, in Å, is the one relaxed in r²SCAN+rVV10, with 54 atoms. Tensors are in its Cartesian frame.

```
    5.4471     0.0000     0.0000
    0.3587     8.0692     0.0000
    0.1698    -0.0034    24.0775
```

The density was found in r²SCAN without spin polarisation or U, in VASP, with plane waves to 500 eV on a 6×4×2 mesh. The levels were then calculated on a 12×8×4 mesh, at 196 distinct points, and BoltzTraP2's Fourier series carried them to a 99×63×21 one. These are the levels of the 8 bands that come nearest to the Fermi level, in eV from VASP's value of it, at the 120 points where one is nearest.

| k | Band 420 | Band 421 | Band 422 | Band 423 | Band 424 | Band 425 | Band 426 | Band 427 |
| --- | --- | --- | --- | --- | --- | --- | --- | --- |
| (0.333, 0, 0.25) | −0.649 | −0.518 | −0.297 | −0.110 | 0.000 | 0.047 | 0.134 | 0.318 |
| (0.167, 0.375, 0.5) | −0.546 | −0.269 | −0.187 | 0.000 | 0.096 | 0.267 | 0.283 | 0.335 |
| (0.333, 0.375, 0.25) | −0.231 | −0.184 | 0.001 | 0.037 | 0.198 | 0.303 | 0.391 | 0.631 |
| (0.333, 0.5, 0.25) | −0.293 | −0.001 | 0.112 | 0.171 | 0.216 | 0.356 | 0.426 | 0.630 |
| (0.333, 0.5, 0) | −0.253 | 0.002 | 0.058 | 0.107 | 0.226 | 0.318 | 0.323 | 0.602 |
| (0.417, 0.25, 0.25) | −0.279 | −0.230 | −0.136 | 0.002 | 0.170 | 0.251 | 0.402 | 0.465 |
| (−0.167, 0.375, 0.5) | −0.566 | −0.203 | −0.134 | −0.079 | −0.002 | 0.224 | 0.274 | 0.305 |
| (0.167, 0.125, 0) | −0.610 | −0.559 | −0.179 | −0.087 | −0.003 | 0.223 | 0.313 | 0.423 |
| (0, 0.25, 0) | −0.286 | −0.233 | −0.177 | −0.117 | 0.003 | 0.059 | 0.150 | 0.182 |
| (0.083, 0.375, 0.25) | −0.494 | −0.363 | −0.270 | −0.209 | −0.089 | 0.003 | 0.077 | 0.199 |
| (−0.083, −0.375, 0.25) | −0.462 | −0.378 | −0.321 | −0.226 | −0.090 | 0.003 | 0.103 | 0.227 |
| (0.417, 0.5, 0.5) | −0.420 | 0.003 | 0.110 | 0.298 | 0.335 | 0.488 | 0.562 | 0.691 |
| (0.333, 0, 0) | −0.422 | −0.323 | −0.273 | −0.250 | −0.230 | −0.004 | 0.073 | 0.200 |
| (0.083, 0, 0.25) | −0.420 | −0.369 | −0.254 | −0.162 | 0.004 | 0.172 | 0.199 | 0.276 |
| (−0.333, 0, 0.25) | −0.606 | −0.545 | −0.277 | −0.139 | −0.041 | 0.005 | 0.225 | 0.373 |
| (0.333, 0.25, 0.25) | −0.486 | −0.279 | −0.145 | −0.005 | 0.184 | 0.207 | 0.432 | 0.535 |
| (0, −0.25, 0.25) | −0.421 | −0.223 | −0.169 | −0.076 | 0.005 | 0.072 | 0.146 | 0.172 |
| (0.333, 0.125, 0) | −0.392 | −0.361 | −0.144 | −0.113 | −0.011 | −0.006 | 0.105 | 0.223 |
| (−0.167, 0.125, 0.5) | −0.388 | −0.292 | −0.251 | −0.119 | −0.069 | −0.006 | 0.099 | 0.240 |
| (−0.333, 0.5, 0.25) | −0.275 | 0.007 | 0.029 | 0.113 | 0.261 | 0.358 | 0.523 | 0.564 |
| (0.167, 0.125, 0.5) | −0.378 | −0.372 | −0.251 | −0.131 | 0.007 | 0.038 | 0.086 | 0.394 |
| (0.417, 0, 0) | −0.672 | −0.418 | −0.191 | −0.105 | −0.008 | 0.097 | 0.243 | 0.305 |
| (0.167, 0, 0.5) | −0.390 | −0.336 | −0.269 | −0.251 | −0.008 | 0.088 | 0.128 | 0.254 |
| (−0.25, 0.125, 0.5) | −0.626 | −0.412 | −0.337 | −0.008 | 0.046 | 0.168 | 0.262 | 0.301 |
| (−0.083, 0.375, 0.5) | −0.486 | −0.422 | −0.311 | −0.158 | −0.095 | −0.008 | 0.114 | 0.174 |
| (0.417, 0.5, 0) | −0.306 | −0.009 | 0.034 | 0.238 | 0.300 | 0.447 | 0.513 | 0.666 |
| (0.083, −0.125, 0.25) | −0.411 | −0.379 | −0.214 | −0.151 | 0.009 | 0.081 | 0.197 | 0.267 |
| (0.5, 0.25, 0.5) | −0.468 | −0.230 | 0.009 | 0.075 | 0.223 | 0.265 | 0.295 | 0.387 |
| (0.167, 0.5, 0) | −0.418 | −0.282 | −0.118 | −0.063 | 0.010 | 0.042 | 0.135 | 0.205 |
| (−0.417, −0.125, 0.25) | −0.435 | −0.311 | −0.179 | −0.117 | −0.010 | 0.013 | 0.330 | 0.393 |
| (0.167, 0, 0.25) | −0.491 | −0.407 | −0.277 | −0.090 | −0.041 | 0.011 | 0.192 | 0.323 |
| (0, 0.375, 0.25) | −0.416 | −0.345 | −0.197 | −0.120 | −0.102 | 0.011 | 0.043 | 0.118 |
| (−0.417, −0.25, 0.25) | −0.287 | −0.232 | −0.140 | 0.011 | 0.118 | 0.304 | 0.367 | 0.515 |
| (0.083, 0.25, 0.5) | −0.384 | −0.310 | −0.264 | −0.136 | 0.011 | 0.074 | 0.182 | 0.255 |
| (−0.417, 0.375, 0) | −0.193 | −0.012 | 0.073 | 0.096 | 0.217 | 0.269 | 0.532 | 0.611 |
| (0.083, 0.125, 0.25) | −0.474 | −0.450 | −0.210 | −0.056 | −0.012 | 0.185 | 0.193 | 0.305 |
| (−0.333, 0.25, 0.25) | −0.426 | −0.310 | −0.271 | −0.012 | 0.121 | 0.191 | 0.445 | 0.496 |
| (0.167, 0.375, 0.25) | −0.419 | −0.409 | −0.146 | −0.012 | 0.127 | 0.235 | 0.275 | 0.303 |
| (0.333, −0.25, 0.25) | −0.411 | −0.316 | −0.260 | 0.012 | 0.068 | 0.196 | 0.437 | 0.489 |
| (−0.25, 0.25, 0.5) | −0.528 | −0.411 | −0.362 | 0.012 | 0.140 | 0.354 | 0.368 | 0.452 |
| (−0.167, 0.5, 0.25) | −0.312 | −0.254 | −0.125 | −0.080 | −0.014 | 0.052 | 0.154 | 0.202 |
| (−0.417, −0.375, 0.25) | −0.319 | −0.014 | 0.063 | 0.096 | 0.268 | 0.340 | 0.469 | 0.610 |
| (0.333, 0, 0.5) | −0.758 | −0.668 | −0.390 | 0.014 | 0.041 | 0.185 | 0.283 | 0.376 |
| (0.333, 0.25, 0) | −0.340 | −0.269 | −0.145 | −0.079 | −0.015 | 0.299 | 0.463 | 0.557 |
| (0, 0.5, 0.25) | −0.501 | −0.386 | −0.314 | −0.231 | −0.168 | −0.015 | 0.046 | 0.111 |
| (0.25, −0.375, 0.25) | −0.335 | −0.247 | −0.065 | −0.015 | 0.161 | 0.270 | 0.374 | 0.505 |
| (0.25, 0.25, 0) | −0.569 | −0.517 | −0.108 | 0.016 | 0.099 | 0.229 | 0.490 | 0.662 |
| (0.167, −0.375, 0.25) | −0.481 | −0.324 | −0.174 | −0.017 | 0.061 | 0.126 | 0.291 | 0.326 |
| (0.5, 0, 0) | −0.515 | −0.390 | −0.297 | −0.159 | −0.018 | 0.283 | 0.411 | 0.411 |
| (−0.083, 0.25, 0) | −0.324 | −0.233 | −0.171 | −0.112 | −0.049 | 0.019 | 0.144 | 0.187 |
| (0, −0.375, 0.25) | −0.395 | −0.292 | −0.223 | −0.163 | −0.080 | 0.019 | 0.087 | 0.113 |
| (0.417, 0.5, 0.25) | −0.291 | 0.020 | 0.050 | 0.201 | 0.339 | 0.457 | 0.562 | 0.704 |
| (0.25, −0.125, 0.25) | −0.619 | −0.555 | −0.383 | −0.147 | −0.020 | 0.182 | 0.289 | 0.414 |
| (0.25, 0.125, 0.5) | −0.565 | −0.251 | −0.197 | −0.067 | 0.020 | 0.172 | 0.243 | 0.338 |
| (0.083, −0.375, 0.25) | −0.498 | −0.332 | −0.281 | −0.234 | −0.106 | −0.025 | 0.021 | 0.182 |
| (−0.083, 0.25, 0.5) | −0.420 | −0.305 | −0.279 | −0.121 | 0.021 | 0.061 | 0.130 | 0.220 |
| (0.083, 0, 0) | −0.354 | −0.326 | −0.200 | −0.110 | −0.022 | 0.121 | 0.149 | 0.261 |
| (−0.333, 0.375, 0.25) | −0.247 | −0.195 | −0.122 | 0.022 | 0.249 | 0.344 | 0.386 | 0.545 |
| (−0.083, 0.375, 0.25) | −0.442 | −0.409 | −0.269 | −0.235 | −0.085 | −0.022 | 0.030 | 0.173 |
| (0.5, 0.125, 0) | −0.623 | −0.328 | −0.233 | −0.023 | 0.136 | 0.300 | 0.341 | 0.415 |
| (0.5, 0, 0.5) | −0.452 | −0.319 | −0.264 | −0.181 | −0.133 | 0.023 | 0.049 | 0.236 |
| (0, 0.375, 0.5) | −0.395 | −0.341 | −0.243 | −0.084 | −0.030 | 0.023 | 0.069 | 0.204 |
| (0.417, 0, 0.25) | −0.490 | −0.461 | −0.217 | −0.180 | −0.024 | 0.050 | 0.197 | 0.339 |
| (0.5, 0.125, 0.5) | −0.453 | −0.288 | −0.235 | −0.104 | −0.024 | 0.067 | 0.092 | 0.250 |
| (0.167, 0, 0) | −0.535 | −0.435 | −0.372 | −0.284 | 0.025 | 0.173 | 0.335 | 0.402 |
| (0, 0.125, 0.25) | −0.350 | −0.319 | −0.240 | −0.102 | −0.025 | 0.081 | 0.184 | 0.252 |
| (0, −0.125, 0.25) | −0.330 | −0.314 | −0.245 | −0.122 | −0.025 | 0.109 | 0.190 | 0.250 |
| (0, 0.125, 0.5) | −0.445 | −0.360 | −0.334 | −0.089 | −0.025 | 0.104 | 0.203 | 0.217 |
| (0.25, 0.375, 0) | −0.294 | −0.205 | −0.026 | 0.100 | 0.226 | 0.255 | 0.339 | 0.439 |
| (0.167, 0.125, 0.25) | −0.490 | −0.426 | −0.294 | −0.049 | −0.026 | 0.136 | 0.255 | 0.268 |
| (−0.167, 0.375, 0.25) | −0.539 | −0.256 | −0.186 | −0.026 | 0.073 | 0.139 | 0.248 | 0.293 |
| (−0.417, 0.5, 0.25) | −0.265 | −0.026 | 0.162 | 0.181 | 0.322 | 0.433 | 0.573 | 0.666 |
| (0.167, 0.5, 0.25) | −0.376 | −0.249 | −0.195 | −0.075 | 0.027 | 0.090 | 0.175 | 0.203 |
| (−0.333, 0.375, 0) | −0.249 | −0.192 | −0.028 | 0.125 | 0.208 | 0.274 | 0.467 | 0.556 |
| (0, 0.5, 0) | −0.464 | −0.377 | −0.355 | −0.240 | −0.192 | −0.049 | 0.029 | 0.110 |
| (0.083, 0.25, 0.25) | −0.434 | −0.348 | −0.272 | −0.087 | −0.029 | 0.130 | 0.208 | 0.266 |
| (−0.25, 0.5, 0.25) | −0.230 | −0.169 | −0.029 | 0.079 | 0.148 | 0.258 | 0.370 | 0.392 |
| (0.083, 0, 0.5) | −0.480 | −0.446 | −0.403 | −0.078 | 0.029 | 0.190 | 0.209 | 0.282 |
| (−0.333, 0.125, 0) | −0.394 | −0.383 | −0.216 | −0.190 | −0.057 | −0.030 | 0.099 | 0.161 |
| (0.417, 0.25, 0.5) | −0.391 | −0.297 | −0.072 | −0.040 | −0.030 | 0.435 | 0.455 | 0.499 |
| (0, 0.375, 0) | −0.405 | −0.300 | −0.227 | −0.206 | −0.125 | −0.034 | 0.031 | 0.099 |
| (−0.083, 0.375, 0) | −0.398 | −0.362 | −0.346 | −0.210 | −0.191 | −0.110 | 0.031 | 0.198 |
| (0.25, 0.5, 0.25) | −0.211 | −0.152 | −0.053 | 0.031 | 0.190 | 0.214 | 0.367 | 0.448 |
| (0.417, −0.25, 0.25) | −0.391 | −0.193 | −0.142 | −0.031 | 0.163 | 0.213 | 0.288 | 0.485 |
| (−0.167, 0.25, 0.25) | −0.468 | −0.343 | −0.305 | −0.153 | 0.032 | 0.148 | 0.214 | 0.343 |
| (0.083, 0.5, 0.25) | −0.536 | −0.487 | −0.398 | −0.333 | −0.291 | −0.070 | 0.032 | 0.180 |
| (0, 0.125, 0) | −0.279 | −0.227 | −0.183 | −0.158 | −0.033 | 0.093 | 0.199 | 0.275 |
| (0.417, 0.375, 0) | −0.236 | −0.123 | −0.033 | 0.095 | 0.381 | 0.445 | 0.513 | 0.586 |
| (0.25, 0.25, 0.5) | −0.395 | −0.276 | −0.191 | 0.033 | 0.076 | 0.422 | 0.428 | 0.498 |
| (0.5, 0.5, 0.5) | −0.254 | −0.105 | −0.033 | 0.298 | 0.298 | 0.463 | 0.608 | 0.641 |
| (−0.333, −0.25, 0.25) | −0.486 | −0.240 | −0.130 | −0.034 | 0.192 | 0.272 | 0.411 | 0.512 |
| (−0.083, 0, 0.25) | −0.426 | −0.370 | −0.275 | −0.137 | 0.035 | 0.153 | 0.162 | 0.305 |
| (−0.167, 0.125, 0.25) | −0.497 | −0.365 | −0.283 | −0.261 | −0.035 | 0.081 | 0.244 | 0.302 |
| (0.167, −0.125, 0.25) | −0.539 | −0.375 | −0.266 | −0.212 | −0.035 | 0.106 | 0.201 | 0.352 |
| (−0.417, 0.375, 0.5) | −0.396 | −0.035 | 0.057 | 0.150 | 0.223 | 0.290 | 0.523 | 0.628 |
| (0, 0.5, 0.5) | −0.502 | −0.435 | −0.349 | −0.173 | −0.140 | −0.035 | 0.099 | 0.121 |
| (−0.083, 0.125, 0) | −0.412 | −0.325 | −0.155 | −0.089 | −0.036 | 0.081 | 0.161 | 0.304 |
| (0.083, 0.125, 0.5) | −0.450 | −0.409 | −0.206 | −0.112 | −0.036 | 0.135 | 0.202 | 0.328 |
| (0.417, 0.25, 0) | −0.178 | −0.144 | −0.079 | 0.037 | 0.115 | 0.156 | 0.299 | 0.407 |
| (0, 0.25, 0.25) | −0.402 | −0.218 | −0.149 | −0.088 | −0.037 | 0.065 | 0.116 | 0.206 |
| (0, 0.25, 0.5) | −0.417 | −0.232 | −0.170 | −0.056 | −0.037 | 0.093 | 0.129 | 0.201 |
| (0.167, 0.25, 0.25) | −0.444 | −0.292 | −0.189 | −0.066 | 0.038 | 0.052 | 0.393 | 0.455 |
| (−0.417, 0.25, 0.25) | −0.391 | −0.187 | −0.163 | 0.038 | 0.151 | 0.209 | 0.259 | 0.500 |
| (−0.333, 0.25, 0) | −0.367 | −0.288 | −0.197 | −0.122 | 0.039 | 0.217 | 0.347 | 0.444 |
| (−0.333, 0.125, 0.25) | −0.564 | −0.463 | −0.396 | −0.039 | 0.089 | 0.111 | 0.224 | 0.268 |
| (0.5, −0.375, 0.25) | −0.342 | −0.041 | 0.114 | 0.194 | 0.319 | 0.398 | 0.481 | 0.606 |
| (0.333, 0.5, 0.5) | −0.389 | 0.041 | 0.129 | 0.159 | 0.227 | 0.428 | 0.534 | 0.574 |
| (−0.417, 0.25, 0) | −0.357 | −0.261 | −0.081 | −0.042 | 0.047 | 0.238 | 0.343 | 0.424 |
| (−0.167, 0, 0.25) | −0.503 | −0.407 | −0.286 | −0.162 | −0.042 | 0.088 | 0.202 | 0.374 |
| (0.417, 0.125, 0.5) | −0.504 | −0.327 | −0.251 | −0.082 | −0.042 | 0.142 | 0.294 | 0.333 |
| (0.25, 0.375, 0.5) | −0.501 | −0.262 | −0.059 | 0.042 | 0.182 | 0.284 | 0.431 | 0.570 |
| (−0.333, 0.375, 0.5) | −0.265 | −0.166 | −0.059 | 0.042 | 0.125 | 0.182 | 0.407 | 0.625 |
| (0.25, 0.5, 0) | −0.334 | −0.199 | −0.055 | 0.043 | 0.200 | 0.313 | 0.369 | 0.446 |
| (−0.167, −0.125, 0.25) | −0.495 | −0.453 | −0.273 | −0.102 | 0.043 | 0.173 | 0.208 | 0.320 |
| (−0.167, 0.125, 0) | −0.500 | −0.477 | −0.367 | −0.259 | −0.044 | 0.233 | 0.354 | 0.438 |
| (0.5, 0.375, 0) | −0.296 | −0.173 | −0.044 | 0.229 | 0.302 | 0.347 | 0.435 | 0.671 |
| (−0.083, 0.125, 0.5) | −0.447 | −0.328 | −0.237 | −0.137 | −0.045 | 0.117 | 0.184 | 0.205 |
| (0.333, 0.375, 0.5) | −0.280 | −0.267 | −0.045 | 0.060 | 0.087 | 0.290 | 0.441 | 0.613 |
| (0.333, 0.375, 0) | −0.168 | −0.149 | −0.046 | 0.062 | 0.287 | 0.296 | 0.456 | 0.589 |
| (0.25, 0.375, 0.25) | −0.266 | −0.241 | −0.090 | 0.047 | 0.097 | 0.343 | 0.503 | 0.511 |

For the density VASP printed:

```
       N       E                     dE             d eps       ncg     rms          rms(c)
DAV:   1    -0.184794721208E+04   -0.18479E+04   -0.23802E+01 46095   0.393E+01    0.167E+01
DAV:   2    -0.185108786350E+04   -0.31407E+01   -0.30617E+01 44610   0.648E+01    0.161E+01
DAV:   3    -0.184764319282E+04    0.34447E+01   -0.31376E+01 43215   0.580E+01    0.130E+01
DAV:   4    -0.184648936685E+04    0.11538E+01   -0.76215E+00 49590   0.233E+01    0.708E+00
DAV:   5    -0.184669332418E+04   -0.20396E+00   -0.24516E+00 45735   0.184E+01    0.333E+00
DAV:   6    -0.184665097966E+04    0.42345E-01   -0.65236E-01 37755   0.967E+00    0.220E+00
DAV:   7    -0.184664059092E+04    0.10389E-01   -0.33954E-01 45090   0.365E+00    0.140E+00
DAV:   8    -0.184663079027E+04    0.98006E-02   -0.11085E-01 45360   0.318E+00    0.552E-01
DAV:   9    -0.184663034087E+04    0.44940E-03   -0.53250E-02 43635   0.281E+00    0.290E-01
DAV:  10    -0.184663216554E+04   -0.18247E-02   -0.25387E-02 39840   0.112E+00    0.301E-01
DAV:  11    -0.184663302526E+04   -0.85971E-03   -0.96169E-03 33540   0.789E-01    0.346E-01
DAV:  12    -0.184663282751E+04    0.19775E-03   -0.19521E-03 24375   0.670E-01    0.270E-01
DAV:  13    -0.184663289121E+04   -0.63705E-04   -0.10215E-03 23790   0.452E-01    0.199E-01
DAV:  14    -0.184663313550E+04   -0.24429E-03   -0.11035E-03 21645   0.569E-01    0.142E-01
DAV:  15    -0.184663287217E+04    0.26333E-03   -0.91298E-04 21645   0.544E-01    0.895E-02
DAV:  16    -0.184663284620E+04    0.25966E-04   -0.13743E-04 16710   0.162E-01    0.739E-02
DAV:  17    -0.184663284339E+04    0.28114E-05   -0.13780E-04 16140   0.890E-02    0.630E-02
DAV:  18    -0.184663285082E+04   -0.74275E-05   -0.10664E-04 15750   0.579E-02
   1 F= -.18466329E+04 E0= -.18465949E+04  d E =-.759155E-01
```

### The Fermi surface

Counting the electrons on the fine mesh at 300 K puts the Fermi level −2 meV from VASP's. The sheets are:

| Band | Share of the zone filled | States per eV and cell | Speed (10⁶ m/s) | Width (eV) |
| --- | --- | --- | --- | --- |
| 421 | 0.967 | 1.26 | 0.29 | 0.76 |
| 422 | 0.875 | 1.94 | 0.31 | 0.69 |
| 423 | 0.672 | 3.94 | 0.32 | 0.79 |
| 424 | 0.386 | 6.08 | 0.31 | 0.72 |
| 425 | 0.085 | 2.51 | 0.28 | 0.69 |
| 426 | 0.014 | 0.782 | 0.22 | 0.68 |

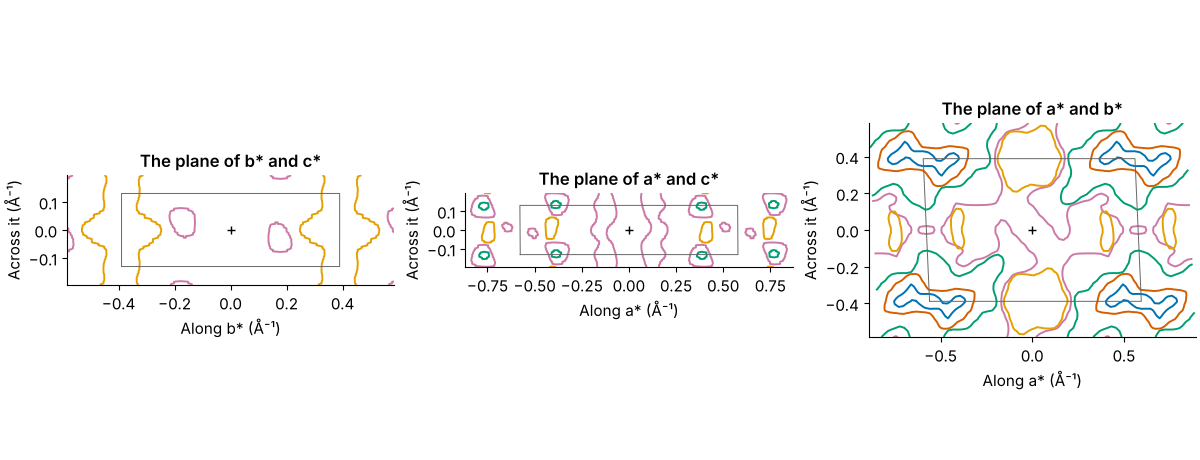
The Fermi surface of BaZn3Au5 (F1), cut by three planes through Γ, which the cross marks. The grey outline is one cell of the reciprocal lattice, whose a*, b* and c* lie along the Cartesian directions (1.00, −0.04, −0.01), (0.00, 1.00, 0.00) and (0.00, 0.00, 1.00). Colours tell the bands apart.

### Conduction

With one time τ between collisions, σ/τ = e² ∑ vv (−∂f/∂E) over a unit volume. At 300 K, in 10¹⁹ S/(m s), it is:

```
    8.195    -0.494    -0.031
   -0.494     7.681    -0.235
   -0.031    -0.235     7.188
```

Each principal value gives a plasma energy ħ√(σ/τε₀). With one free path λ instead, σ/λ is the same sum with each term over its speed. In 10¹⁴ S/m² it is:

```
    2.444    -0.117    -0.003
   -0.117     2.316    -0.047
   -0.003    -0.047     2.013
```

6 bands cross the Fermi level, with 0.31 states per eV and atom and a root mean square speed of 0.30×10⁶ m/s. The unscreened plasma energies along the principal axes are 1.9, 1.9 and 2.0 eV. The product of the resistivity and the free path is 44×10⁻¹⁶ Ω m², the inverse of the mean σ/λ, which is for grains side by side.

| T (K) | Fermi level (meV) | States per eV and atom | σ/τ (S/(m s)) | σ/τ on the coarser mesh | S (μV/K) | S on the coarser mesh |
| --- | --- | --- | --- | --- | --- | --- |
| 300 | −2 | 0.307 | 7.69×10¹⁹ | 4.39×10¹⁹ | −3.1 | +17.8 |
| 600 | −4 | 0.309 | 7.53×10¹⁹ | 4.17×10¹⁹ | −7.3 | +10.8 |
| 900 | −7 | 0.312 | 7.51×10¹⁹ | 4.04×10¹⁹ | −6.5 | +2.3 |

### Limits

With the bands that adjoin them, those at the Fermi level span at least 3.1 eV. A large cell folds its bands, so one band's width doesn't show that the electrons are localised. Two bands touch within 0.1 eV of the Fermi level. The Fourier series rounds that crossing, which tends to make the density of states too high and the speeds too low. Spin–orbit coupling, which is strong on Au, may split bands and reshape the sheets. A mesh twice as coarse, on the same density, changes the mean σ/τ by 43%, and a Fourier series smooths the places where bands cross. Spin–orbit coupling is left out. The time between collisions wasn't calculated, since that needs the coupling to phonons, so no resistivity is predicted. One time for all carriers often gives a metal's Seebeck coefficient the wrong sign.

## Electron–phonon coupling and superconductivity of BaZn3Au5 in polymorph F1

Structure: F3-1 (P-1), 54 atoms; these results are for that ordering alone

Phonons scatter a metal's electrons between states at the Fermi level, and the strength λ of that scattering sets their extra mass and whether they pair. It is λ = N Σ ⟨|∂H/∂q|²⟩/ω², summed over the modes of a supercell, where N is its density of states for one spin, q is a mode's mass-weighted amplitude, and the mean is over pairs of states at the Fermi level.

The modes are sorted by frequency into groups. A group's modes are displaced together, each by A/ω with a random sign, so that the mean square change ΔH of the Hamiltonian is A² times the group's sum, apart from cross terms that average out over patterns of signs. A is set so that no atom moves by more than 0.04 Å. VASP calculates each arrangement forward and reversed. Its Hamiltonian is rebuilt among the states at rest within 2 eV of the Fermi level, from its levels and the overlaps of the smooth orbitals, and ΔH is half the difference of the two.

Gaussians stand for the Fermi surface, and their width is their standard deviation. S is the weighted sum of |ΔH|² over pairs of different states, and P their weight. Pairs that lie too close in wave vector for the supercell to tell apart have the rest of the weight, n² − P, where n is the mesh's own density of states. They take D, the variance of the states' own shifts. So the mean square is [S + (n² − P) D]/n², or S/P where P exceeds n².

The modes are those of the learned potential PET-MAD. The same runs correct their stiffness: r is DFT's restoring work on a group, −Σ F·u over the atoms' forces and displacements, over the potential's, which is A² for each mode. A group's coupling is then λ = N × mean square/(A² r), and its frequency is the potential's times √r.

### The density of states

The electron density of the primitive cell of 54 atoms was converged on a mesh of 5×3×1, in r²SCAN+rVV10:

```
ENCUT = 500
EDIFF = 5.4e-06
NBANDS = 472
ISMEAR = 0
SIGMA = 0.15
METAGGA = R2SCAN
LUSE_VDW = True
BPARAM = 11.95
CPARAM = 0.0093
ISYM = -1
```

```
       N       E                     dE             d eps       ncg     rms          rms(c)
DAV:   1    -0.184364099540E+04   -0.18436E+04   -0.64417E+01 14010   0.116E+02    0.235E+01
DAV:   2    -0.203321655114E+04   -0.18958E+03   -0.27430E+02 14490   0.353E+02    0.166E+02
DAV:   3    -0.182051508430E+04    0.21270E+03   -0.19902E+02 14730   0.134E+02    0.249E+01
DAV:   4    -0.182331270031E+04   -0.27976E+01   -0.28776E+01 14940   0.389E+01    0.216E+01
DAV:   5    -0.182424033359E+04   -0.92763E+00   -0.10973E+01 14985   0.269E+01    0.192E+01
DAV:   6    -0.182436654941E+04   -0.12622E+00   -0.68755E+00 13995   0.291E+01    0.148E+01
DAV:   7    -0.182324534738E+04    0.11212E+01   -0.52728E+00 13260   0.268E+01    0.127E+01
DAV:   8    -0.182315002308E+04    0.95324E-01   -0.11447E+00 13995   0.106E+01    0.123E+01
DAV:   9    -0.182312270508E+04    0.27318E-01   -0.41748E-01 13470   0.388E+00    0.117E+01
DAV:  10    -0.182306525350E+04    0.57452E-01   -0.62152E-02 13575   0.179E+00    0.112E+01
DAV:  11    -0.182285742365E+04    0.20783E+00   -0.90589E-01 13470   0.145E+01    0.664E+00
DAV:  12    -0.182241038513E+04    0.44704E+00   -0.12526E+00 13875   0.133E+01    0.409E+00
DAV:  13    -0.182242866962E+04   -0.18284E-01   -0.47480E-01 14970   0.299E+00    0.342E+00
DAV:  14    -0.182243478924E+04   -0.61196E-02   -0.47006E-02 13380   0.103E+00    0.356E+00
DAV:  15    -0.182243391785E+04    0.87138E-03   -0.40622E-03 12660   0.672E-01    0.358E+00
DAV:  16    -0.182242161706E+04    0.12301E-01   -0.87333E-03 12780   0.168E+00    0.333E+00
DAV:  17    -0.182239370403E+04    0.27913E-01   -0.73974E-02 13335   0.327E+00    0.242E+00
DAV:  18    -0.182239381080E+04   -0.10677E-03   -0.37428E-02 14550   0.987E-01    0.215E+00
DAV:  19    -0.182239002265E+04    0.37881E-02   -0.34215E-03 13575   0.517E-01    0.200E+00
DAV:  20    -0.182238090624E+04    0.91164E-02   -0.50717E-03 12960   0.109E+00    0.153E+00
DAV:  21    -0.182237260402E+04    0.83022E-02   -0.15958E-02 13215   0.137E+00    0.101E+00
DAV:  22    -0.182237090008E+04    0.17039E-02   -0.53897E-03 14910   0.452E-01    0.853E-01
DAV:  23    -0.182237026153E+04    0.63855E-03   -0.11121E-03 13230   0.179E-01    0.833E-01
DAV:  24    -0.182236996579E+04    0.29575E-03   -0.19083E-04 13875   0.821E-02    0.807E-01
DAV:  25    -0.182236972940E+04    0.23639E-03   -0.54551E-05 10260   0.522E-02    0.782E-01
DAV:  26    -0.182236806214E+04    0.16673E-02   -0.16108E-03 12420   0.524E-01    0.586E-01
DAV:  27    -0.182236677130E+04    0.12908E-02   -0.21494E-03 15180   0.465E-01    0.379E-01
DAV:  28    -0.182236658405E+04    0.18725E-03   -0.82298E-04 14835   0.223E-01    0.315E-01
DAV:  29    -0.182236625945E+04    0.32461E-03   -0.28429E-04 10755   0.227E-01    0.225E-01
DAV:  30    -0.182236619438E+04    0.65064E-04   -0.30974E-04 13545   0.144E-01    0.212E-01
DAV:  31    -0.182236618832E+04    0.60625E-05   -0.77212E-05  8670   0.738E-02    0.193E-01
DAV:  32    -0.182236617910E+04    0.92213E-05   -0.17100E-05  6285   0.428E-02    0.184E-01
DAV:  33    -0.182236613952E+04    0.39577E-04   -0.10005E-05  5355   0.538E-02    0.146E-01
DAV:  34    -0.182236613745E+04    0.20691E-05   -0.87256E-05  9810   0.115E-01    0.126E-01
DAV:  35    -0.182236612627E+04    0.11179E-04   -0.12479E-05  5745   0.269E-02    0.109E-01
DAV:  36    -0.182236612872E+04   -0.24454E-05   -0.58390E-06  4635   0.225E-02
   1 F= -.18223661E+04 E0= -.18222623E+04  d E =-.207725E+00
 E-fermi :   6.9584
```

With that density and the kinetic-energy density held, the levels were found again on a mesh of 9×6×2, where the electrons fill them to 6.9409 eV. That mesh gives:

| Gaussians' width (eV) | States per eV, spin and cell at the Fermi level |
| --- | --- |
| 0.05 | 8.6795 |
| 0.1 | 8.7452 |
| 0.15 | 8.7541 |
| 0.2 | 8.7423 |
| 0.3 | 8.6531 |

With Gaussians of 0.1 eV, from −1 to +1 eV about the Fermi level in steps of 0.05 eV, it is:

```
6.996 6.964 6.932 6.803 6.661 6.677 6.923 7.316 7.716 8.011 8.139 8.105 7.988 7.905 7.931 8.084 8.347 8.649 8.864 8.888 8.745 8.601 8.634 8.895 9.256 9.499 9.472 9.209 8.883 8.669 8.626 8.675 8.676 8.539 8.269 7.911 7.508 7.120 6.827 6.648 6.495
```

λ and the Sommerfeld coefficient take the density of states at 0.05 eV, 0.321 per eV and atom, the narrowest width that agrees within a tenth with the 0.307 of the carriers' calculation, which interpolates the bands and smears them as at 300 K. Their difference is taken as its error, which that choice keeps under a tenth.

### The main supercell, of 54 atoms

Its vectors are 5.45, 8.08 and 24.08 Å long. The potential's phonons, in THz, are:

```
0.56 0.57 0.59 0.66 0.77 0.85 0.88 0.92 0.94 0.94 0.95 0.98 1.01 1.03 1.05 1.06
1.12 1.14 1.17 1.19 1.21 1.22 1.28 1.29 1.31 1.34 1.36 1.37 1.42 1.43 1.45 1.45
1.47 1.48 1.51 1.53 1.55 1.58 1.61 1.62 1.63 1.65 1.66 1.69 1.70 1.75 1.75 1.80
1.84 1.90 1.94 1.97 2.00 2.02 2.11 2.14 2.18 2.21 2.23 2.24 2.31 2.35 2.36 2.37
2.42 2.43 2.44 2.47 2.48 2.51 2.53 2.57 2.60 2.61 2.63 2.65 2.69 2.70 2.71 2.71
2.75 2.76 2.79 2.83 2.86 2.87 2.87 2.94 2.95 3.00 3.00 3.03 3.05 3.09 3.12 3.17
3.21 3.23 3.32 3.34 3.37 3.50 3.52 3.56 3.60 3.66 3.74 3.74 3.78 3.82 3.84 3.87
3.90 3.95 3.95 3.97 4.00 4.07 4.18 4.21 4.23 4.26 4.30 4.34 4.37 4.38 4.41 4.48
4.78 4.79 4.80 4.88 4.91 4.98 5.21 5.22 5.28 5.41 5.46 5.47 5.51 5.55 5.57 5.67
5.68 5.72 5.73 5.78 5.80 5.92 6.01 6.06 6.08 6.41 6.42 6.50 6.53 6.60 6.67
```

| Group | Modes | From (THz) | To (THz) | Geometric mean (THz) | Share on Zn | Share on Ba | Share on Au |
| --- | --- | --- | --- | --- | --- | --- | --- |
| 1 | 16 | 0.56 | 1.06 | 0.84 | 0.08 | 0.07 | 0.85 |
| 2 | 34 | 1.12 | 1.90 | 1.47 | 0.08 | 0.08 | 0.84 |
| 3 | 44 | 1.94 | 3.09 | 2.53 | 0.23 | 0.23 | 0.54 |
| 4 | 34 | 3.12 | 4.48 | 3.81 | 0.43 | 0.11 | 0.46 |
| 5 | 31 | 4.78 | 6.67 | 5.63 | 0.80 | 0.00 | 0.20 |

At rest, on a 5×3×1 mesh of 8 distinct wave vectors, VASP gave the lines below. Each batch of displaced runs had its own run at rest, so n and P can differ in their last digits from those shown.

```
       N       E                     dE             d eps       ncg     rms          rms(c)
DAV:   1    -0.183885872821E+04   -0.18389E+04   -0.90502E+01 13065   0.142E+02    0.282E+01
DAV:   2    -0.192152427541E+04   -0.82666E+02   -0.23835E+02 13635   0.236E+02    0.900E+01
DAV:   3    -0.181928310549E+04    0.10224E+03   -0.21113E+02 14250   0.144E+02    0.208E+01
DAV:   4    -0.182538820634E+04   -0.61051E+01   -0.28273E+01 15195   0.315E+01    0.179E+01
DAV:   5    -0.182416699305E+04    0.12212E+01   -0.45298E+00 13005   0.248E+01    0.154E+01
DAV:   6    -0.182436033435E+04   -0.19334E+00   -0.13507E+00 13170   0.549E+00    0.150E+01
DAV:   7    -0.182431420889E+04    0.46125E-01   -0.11832E-01 13755   0.314E+00    0.149E+01
DAV:   8    -0.182431683642E+04   -0.26275E-02   -0.13048E-01 13830   0.447E+00    0.147E+01
DAV:   9    -0.182426184132E+04    0.54995E-01   -0.32620E+00 14415   0.191E+01    0.138E+01
DAV:  10    -0.182353569809E+04    0.72614E+00   -0.48182E+00 13530   0.297E+01    0.221E+01
DAV:  11    -0.182362381026E+04   -0.88112E-01   -0.10229E+00 14175   0.476E+00    0.224E+01
DAV:  12    -0.182363931734E+04   -0.15507E-01   -0.10652E-01 13125   0.163E+00    0.222E+01
DAV:  13    -0.182363943585E+04   -0.11851E-03   -0.15175E-02 12165   0.157E+00    0.220E+01
DAV:  14    -0.182358058844E+04    0.58847E-01   -0.26938E-02 12195   0.269E+00    0.214E+01
DAV:  15    -0.182375458358E+04   -0.17400E+00   -0.19526E-01 12150   0.594E+00    0.225E+01
DAV:  16    -0.182399213211E+04   -0.23755E+00   -0.37142E-01 11520   0.891E+00    0.241E+01
DAV:  17    -0.182418748580E+04   -0.19535E+00   -0.38095E-01 14820   0.446E+00    0.254E+01
DAV:  18    -0.182418681913E+04    0.66667E-03   -0.39757E-02 13920   0.103E+00    0.257E+01
DAV:  19    -0.182458359036E+04   -0.39677E+00   -0.18698E-01 12945   0.567E+00    0.281E+01
DAV:  20    -0.182481662863E+04   -0.23304E+00   -0.15992E-01 12435   0.463E+00    0.298E+01
DAV:  21    -0.182550056348E+04   -0.68393E+00   -0.56093E-01 12180   0.927E+00    0.348E+01
DAV:  22    -0.182604821012E+04   -0.54765E+00   -0.48569E-01 13050   0.624E+00    0.389E+01
DAV:  23    -0.182627307472E+04   -0.22486E+00   -0.16520E-01 14625   0.241E+00    0.407E+01
DAV:  24    -0.182629177650E+04   -0.18702E-01   -0.16848E-02 13725   0.688E-01    0.406E+01
DAV:  25    -0.182624817745E+04    0.43599E-01   -0.72095E-03 13425   0.120E+00    0.403E+01
DAV:  26    -0.182580351147E+04    0.44467E+00   -0.46117E-01 12510   0.107E+01    0.372E+01
DAV:  27    -0.182593355872E+04   -0.13005E+00   -0.19291E-01 14550   0.155E+00    0.375E+01
DAV:  28    -0.182590306437E+04    0.30494E-01   -0.23232E-02 12870   0.236E+00    0.373E+01
DAV:  29    -0.182548968640E+04    0.41338E+00   -0.18300E-01 11610   0.608E+00    0.350E+01
DAV:  30    -0.182507576275E+04    0.41392E+00   -0.70556E-01 12690   0.121E+01    0.342E+01
DAV:  31    -0.182523296373E+04   -0.15720E+00   -0.28922E-01 14790   0.283E+00    0.355E+01
DAV:  32    -0.182523265518E+04    0.30855E-03   -0.14268E-02 13035   0.574E-01    0.356E+01
DAV:  33    -0.182521072881E+04    0.21926E-01   -0.32209E-03 13170   0.900E-01    0.353E+01
DAV:  34    -0.182528768342E+04   -0.76955E-01   -0.76058E-02 10980   0.489E+00    0.367E+01
DAV:  35    -0.182490242324E+04    0.38526E+00   -0.56437E-02 11595   0.390E+00    0.336E+01
DAV:  36    -0.182444692482E+04    0.45550E+00   -0.17845E-01 13980   0.372E+00    0.305E+01
DAV:  37    -0.182432974524E+04    0.11718E+00   -0.57525E-02 14250   0.194E+00    0.288E+01
DAV:  38    -0.182392462504E+04    0.40512E+00   -0.10503E-01 13260   0.409E+00    0.249E+01
DAV:  39    -0.182337825139E+04    0.54637E+00   -0.34511E-01 13230   0.648E+00    0.197E+01
DAV:  40    -0.182307160345E+04    0.30665E+00   -0.27701E-01 14520   0.493E+00    0.163E+01
DAV:  41    -0.182305544718E+04    0.16156E-01   -0.82428E-02 13650   0.142E+00    0.160E+01
DAV:  42    -0.182305469189E+04    0.75529E-03   -0.64917E-03 11970   0.451E-01    0.160E+01
DAV:  43    -0.182286214421E+04    0.19255E+00   -0.80235E-02 12075   0.405E+00    0.141E+01
DAV:  44    -0.182259820469E+04    0.26394E+00   -0.27067E-01 13395   0.726E+00    0.113E+01
DAV:  45    -0.182251260077E+04    0.85604E-01   -0.23387E-01 14130   0.459E+00    0.978E+00
DAV:  46    -0.182252612158E+04   -0.13521E-01   -0.45082E-02 13140   0.112E+00    0.981E+00
DAV:  47    -0.182261152960E+04   -0.85408E-01   -0.11545E+00 11535   0.187E+01    0.181E+01
DAV:  48    -0.182261049256E+04    0.10370E-02   -0.46900E-01 13305   0.241E+00    0.161E+01
DAV:  49    -0.182261521706E+04   -0.47245E-02   -0.21954E-02 14205   0.635E-01    0.159E+01
DAV:  50    -0.182261375552E+04    0.14615E-02   -0.19543E-03 14085   0.426E-01    0.156E+01
DAV:  51    -0.182265113423E+04   -0.37379E-01   -0.17171E-02 12000   0.219E+00    0.142E+01
DAV:  52    -0.182272026885E+04   -0.69135E-01   -0.37102E-02 13830   0.231E+00    0.136E+01
DAV:  53    -0.182261035715E+04    0.10991E+00   -0.69135E-02 12810   0.302E+00    0.872E+00
DAV:  54    -0.182258393672E+04    0.26420E-01   -0.25213E-02 13200   0.211E+00    0.799E+00
DAV:  55    -0.182258648834E+04   -0.25516E-02   -0.10323E-02 13635   0.403E-01    0.804E+00
DAV:  56    -0.182258662574E+04   -0.13739E-03   -0.32138E-04 13560   0.171E-01    0.807E+00
DAV:  57    -0.182243723600E+04    0.14939E+00   -0.29104E-01 11355   0.764E+00    0.526E+00
DAV:  58    -0.182243598801E+04    0.12480E-02   -0.71998E-02 13470   0.136E+00    0.481E+00
DAV:  59    -0.182243210725E+04    0.38808E-02   -0.40800E-03 13620   0.501E-01    0.454E+00
DAV:  60    -0.182241824068E+04    0.13867E-01   -0.41022E-03 12885   0.980E-01    0.412E+00
DAV:  61    -0.182240154508E+04    0.16696E-01   -0.15572E-02 11715   0.198E+00    0.368E+00
DAV:  62    -0.182239297263E+04    0.85725E-02   -0.22677E-02 13350   0.179E+00    0.325E+00
DAV:  63    -0.182239409649E+04   -0.11239E-02   -0.93704E-03 14610   0.489E-01    0.330E+00
DAV:  64    -0.182239356989E+04    0.52660E-03   -0.11121E-03 12630   0.223E-01    0.324E+00
DAV:  65    -0.182239049138E+04    0.30785E-02   -0.96278E-04  9735   0.666E-01    0.311E+00
DAV:  66    -0.182238854076E+04    0.19506E-02   -0.37345E-03 13605   0.950E-01    0.298E+00
DAV:  67    -0.182238681031E+04    0.17304E-02   -0.13306E-02 10485   0.211E+00    0.287E+00
DAV:  68    -0.182238552743E+04    0.12829E-02   -0.79398E-03 12930   0.102E+00    0.286E+00
DAV:  69    -0.182238641846E+04   -0.89102E-03   -0.26829E-03 14115   0.344E-01    0.291E+00
DAV:  70    -0.182238964554E+04   -0.32271E-02   -0.19035E-03 12720   0.646E-01    0.323E+00
DAV:  71    -0.182239310734E+04   -0.34618E-02   -0.18180E-03 14385   0.536E-01    0.333E+00
DAV:  72    -0.182240113633E+04   -0.80290E-02   -0.27955E-02 12225   0.256E+00    0.389E+00
DAV:  73    -0.182239515023E+04    0.59861E-02   -0.79066E-03 12675   0.108E+00    0.356E+00
DAV:  74    -0.182239134030E+04    0.38099E-02   -0.38438E-03 12510   0.130E+00    0.334E+00
DAV:  75    -0.182239198514E+04   -0.64485E-03   -0.49064E-03 15090   0.104E+00    0.335E+00
DAV:  76    -0.182239096811E+04    0.10170E-02   -0.19971E-03 13830   0.344E-01    0.323E+00
DAV:  77    -0.182237373908E+04    0.17229E-01   -0.92301E-02 12420   0.468E+00    0.111E+00
DAV:  78    -0.182237249637E+04    0.12427E-02   -0.30175E-02 14610   0.106E+00    0.985E-01
DAV:  79    -0.182237085117E+04    0.16452E-02   -0.34596E-03 14280   0.555E-01    0.840E-01
DAV:  80    -0.182236734475E+04    0.35064E-02   -0.51976E-03 12420   0.125E+00    0.491E-01
DAV:  81    -0.182236635838E+04    0.98638E-03   -0.12864E-02 13140   0.156E+00    0.387E-01
DAV:  82    -0.182236634423E+04    0.14149E-04   -0.54326E-03 14535   0.595E-01    0.274E-01
DAV:  83    -0.182236633883E+04    0.53966E-05   -0.58417E-04 13440   0.165E-01    0.241E-01
DAV:  84    -0.182236629944E+04    0.39393E-04   -0.10910E-04  7830   0.134E-01    0.207E-01
DAV:  85    -0.182236628300E+04    0.16435E-04   -0.96918E-05 10575   0.160E-01    0.172E-01
DAV:  86    -0.182236628451E+04   -0.15056E-05   -0.11776E-04 11685   0.104E-01    0.157E-01
DAV:  87    -0.182236619978E+04    0.84724E-04   -0.10155E-04  8895   0.212E-01    0.133E-01
DAV:  88    -0.182236617379E+04    0.25993E-04   -0.10017E-04 10380   0.123E-01    0.110E-01
DAV:  89    -0.182236613760E+04    0.36186E-04   -0.20730E-05  6360   0.940E-02    0.905E-02
DAV:  90    -0.182236610955E+04    0.28051E-04   -0.49530E-05  7575   0.937E-02    0.693E-02
DAV:  91    -0.182236609993E+04    0.96244E-05   -0.13214E-04 10065   0.884E-02    0.458E-02
DAV:  92    -0.182236607329E+04    0.26639E-04   -0.10294E-04 11760   0.186E-01    0.288E-02
DAV:  93    -0.182236607584E+04   -0.25462E-05   -0.79414E-05  8550   0.817E-02    0.190E-02
DAV:  94    -0.182236607795E+04   -0.21097E-05   -0.21951E-05  6210   0.290E-02
   1 F= -.18223661E+04 E0= -.18222623E+04  d E =-.207550E+00
 E-fermi :   6.9585
```

The root mean square force is 0.012 eV/Å. The levels within 0.45 eV of the Fermi level, measured from it, are:

```
Γ: −0.290 −0.224 −0.204 −0.185 −0.096 0.078 0.194 0.244 0.297 0.303
(0, 0.333, 0): −0.443 −0.361 −0.266 −0.181 −0.154 −0.070 −0.033 0.025 0.086 0.195 0.275 0.387
(0.2, −0.333, 0): −0.419 −0.303 −0.096 −0.071 0.074 0.174 0.286
(0.2, 0, 0): −0.370 −0.304 −0.085 0.237 0.356
(0.2, 0.333, 0): −0.362 0.045 0.114 0.176 0.286 0.336 0.444
(0.4, −0.333, 0): −0.396 −0.283 −0.106 −0.014 0.090 0.142 0.346
(0.4, 0, 0): −0.157 −0.111 −0.072 0.009 0.244 0.258 0.365
(0.4, 0.333, 0): −0.393 −0.267 −0.108 −0.048 0.092 0.281 0.332
```

With Gaussians of 0.15 eV this mesh has n = 9.0159 states per eV and spin, and its pairs of different states have the weight P = 74.0380 per eV².

As an example of the elements, these are the sizes in meV of pattern 1's ΔH among the levels nearest the Fermi level at (0, 0.333, 0), which lie at −0.181, −0.154, −0.070, −0.033, 0.025 and 0.086 eV:

```
Group 1
   1.39    2.55    0.81    2.40    3.35    4.65
   2.55    6.61    3.59    2.35    1.57    3.41
   0.81    3.59    4.14    1.39    1.12    3.42
   2.40    2.35    1.39    1.44    0.67    5.60
   3.35    1.57    1.12    0.67    1.80    2.68
   4.65    3.41    3.42    5.60    2.68    1.64
Group 2
   1.43    2.78    2.92    3.67    4.78    1.06
   2.78    0.92    5.48    1.45    3.10    1.32
   2.92    5.48    1.13    0.34    2.46    2.73
   3.67    1.45    0.34    0.04    1.07    4.87
   4.78    3.10    2.46    1.07    1.06    3.97
   1.06    1.32    2.73    4.87    3.97    4.34
Group 3
   0.57    1.94    4.05    3.32    3.44    4.88
   1.94    1.98    2.48    1.82    1.53    1.28
   4.05    2.48    1.24    3.81    0.66    4.09
   3.32    1.82    3.81    0.26    1.96    6.80
   3.44    1.53    0.66    1.96    3.04    3.48
   4.88    1.28    4.09    6.80    3.48    3.28
Group 4
   5.59    1.88    2.78    3.86    1.81    2.31
   1.88    0.63    2.10    0.10    1.93    3.22
   2.78    2.10    0.16    4.60    0.59    2.82
   3.86    0.10    4.60    2.03    4.20    0.40
   1.81    1.93    0.59    4.20    2.16    2.97
   2.31    3.22    2.82    0.40    2.97    3.93
Group 5
   5.73    7.16    2.27    3.00    3.64    3.46
   7.16    0.74    3.18    2.21    5.37    2.74
   2.27    3.18    0.99    1.37    3.07    3.24
   3.00    2.21    1.37    0.85    2.49    4.34
   3.64    5.37    3.07    2.49    2.82    4.80
   3.46    2.74    3.24    4.34    4.80    0.93
```

Pattern 1. VASP's last line for each group, forward and then reversed:

```
   1 F= -.18223607E+04 E0= -.18222568E+04  d E =-.207712E+00
   1 F= -.18223629E+04 E0= -.18222594E+04  d E =-.207073E+00
   1 F= -.18223550E+04 E0= -.18222515E+04  d E =-.206950E+00
   1 F= -.18223499E+04 E0= -.18222458E+04  d E =-.208114E+00
   1 F= -.18223402E+04 E0= -.18222358E+04  d E =-.208884E+00
   1 F= -.18223381E+04 E0= -.18222350E+04  d E =-.206227E+00
   1 F= -.18223397E+04 E0= -.18222354E+04  d E =-.208663E+00
   1 F= -.18223350E+04 E0= -.18222318E+04  d E =-.206438E+00
   1 F= -.18223185E+04 E0= -.18222158E+04  d E =-.205593E+00
   1 F= -.18223150E+04 E0= -.18222103E+04  d E =-.209341E+00
```

| Group | A² (meV) | DFT's work (meV) | S (meV²/eV²) | D (meV²) | Mean square (meV²) | Its λ |
| --- | --- | --- | --- | --- | --- | --- |
| 1 | 0.5212 | 7.83 | 1116.420 | 9.705 | 14.600 | 0.2131 |
| 2 | 0.8080 | 26.97 | 1267.115 | 22.764 | 17.618 | 0.1733 |
| 3 | 1.2051 | 53.43 | 790.492 | 7.775 | 10.420 | 0.0740 |
| 4 | 1.6843 | 57.43 | 589.059 | 6.793 | 7.854 | 0.0403 |
| 5 | 3.1983 | 99.36 | 908.369 | 8.410 | 11.924 | 0.0327 |

Pattern 2. VASP's last line for each group, forward and then reversed:

```
   1 F= -.18223617E+04 E0= -.18222581E+04  d E =-.207320E+00
   1 F= -.18223644E+04 E0= -.18222606E+04  d E =-.207681E+00
   1 F= -.18223577E+04 E0= -.18222550E+04  d E =-.205261E+00
   1 F= -.18223569E+04 E0= -.18222520E+04  d E =-.209849E+00
   1 F= -.18223520E+04 E0= -.18222480E+04  d E =-.208052E+00
   1 F= -.18223501E+04 E0= -.18222466E+04  d E =-.206960E+00
   1 F= -.18223499E+04 E0= -.18222460E+04  d E =-.207917E+00
   1 F= -.18223517E+04 E0= -.18222481E+04  d E =-.207226E+00
   1 F= -.18223187E+04 E0= -.18222148E+04  d E =-.207850E+00
   1 F= -.18223195E+04 E0= -.18222160E+04  d E =-.207016E+00
```

| Group | A² (meV) | DFT's work (meV) | S (meV²/eV²) | D (meV²) | Mean square (meV²) | Its λ |
| --- | --- | --- | --- | --- | --- | --- |
| 1 | 0.3312 | 7.74 | 525.909 | 3.766 | 6.808 | 0.1564 |
| 2 | 0.5155 | 20.36 | 737.046 | 18.809 | 10.749 | 0.1658 |
| 3 | 0.6567 | 29.73 | 464.601 | 5.617 | 6.217 | 0.0810 |
| 4 | 0.8902 | 30.53 | 341.696 | 4.184 | 4.577 | 0.0445 |
| 5 | 3.0731 | 94.57 | 827.022 | 10.340 | 11.098 | 0.0317 |

Pattern 3. VASP's last line for each group, forward and then reversed:

```
   1 F= -.18223618E+04 E0= -.18222593E+04  d E =-.205022E+00
   1 F= -.18223621E+04 E0= -.18222571E+04  d E =-.210012E+00
   1 F= -.18223572E+04 E0= -.18222532E+04  d E =-.207922E+00
   1 F= -.18223550E+04 E0= -.18222516E+04  d E =-.206811E+00
   1 F= -.18223410E+04 E0= -.18222380E+04  d E =-.206154E+00
   1 F= -.18223364E+04 E0= -.18222319E+04  d E =-.208969E+00
   1 F= -.18223324E+04 E0= -.18222285E+04  d E =-.207944E+00
   1 F= -.18223331E+04 E0= -.18222296E+04  d E =-.207078E+00
   1 F= -.18223203E+04 E0= -.18222168E+04  d E =-.206990E+00
   1 F= -.18223182E+04 E0= -.18222142E+04  d E =-.207957E+00
```

| Group | A² (meV) | DFT's work (meV) | S (meV²/eV²) | D (meV²) | Mean square (meV²) | Its λ |
| --- | --- | --- | --- | --- | --- | --- |
| 1 | 0.4160 | 6.81 | 712.754 | 23.773 | 10.886 | 0.1991 |
| 2 | 0.6218 | 23.93 | 1161.344 | 20.716 | 16.132 | 0.2063 |
| 3 | 1.2173 | 53.91 | 717.501 | 11.627 | 9.866 | 0.0694 |
| 4 | 1.9492 | 66.24 | 777.142 | 13.923 | 10.804 | 0.0479 |
| 5 | 3.0516 | 92.30 | 744.296 | 7.519 | 9.827 | 0.0282 |

Here N = 1 × 8.6795 = 8.6795 per eV, which is kept at every width. Averaged over the patterns:

| Group | r | Frequency times √r (THz) | λ at 0.05 eV | λ at 0.1 eV | λ at 0.15 eV | λ at 0.2 eV | λ at 0.3 eV |
| --- | --- | --- | --- | --- | --- | --- | --- |
| 1 | 1.141 | 0.90 | 0.1565 | 0.1900 | 0.1896 | 0.1872 | 0.1836 |
| 2 | 1.092 | 1.54 | 0.1568 | 0.1819 | 0.1818 | 0.1807 | 0.1800 |
| 3 | 1.014 | 2.55 | 0.0698 | 0.0752 | 0.0748 | 0.0742 | 0.0735 |
| 4 | 1.004 | 3.82 | 0.0459 | 0.0433 | 0.0442 | 0.0461 | 0.0496 |
| 5 | 0.990 | 5.60 | 0.0278 | 0.0320 | 0.0309 | 0.0304 | 0.0307 |
| Sum |  |  | 0.4568 | 0.5223 | 0.5212 | 0.5185 | 0.5173 |

### The coupling and the temperature

| Gaussians' width (eV) | States per eV and atom at the Fermi level | λ in 54 atoms, at a fixed density of states |
| --- | --- | --- |
| 0.05 | 0.3215 | 0.457 |
| 0.1 | 0.3239 | 0.522 |
| 0.15 | 0.3242 | 0.521 |
| 0.2 | 0.3238 | 0.518 |
| 0.3 | 0.3205 | 0.517 |

The main supercell's patterns give 0.533, 0.479 and 0.551 at 0.15 eV, and their mean is λ = 0.521. Each group's standard deviation over the patterns, as a share of its mean, is 0.16, 0.12, 0.08, 0.09 and 0.08. Times its part of λ and over √3, these give 0.0171, 0.0124, 0.0034, 0.0022 and 0.0013, which in quadrature are the sampling error. The other errors are the average's largest change over the widths at which its mesh keeps half its density of states, and the density of states' error, given above:

| Sampling | Difference from the smaller cell, its sampling included | Gaussians' width in the average | In the density of states | In quadrature |
| --- | --- | --- | --- | --- |
| 0.022 | not tested | 0.064 | 0.024 | 0.072 |

At 47.99 K for each THz the groups' frequencies are 43, 74, 122, 183 and 269 K. Weighted by their parts of λ, their logarithmic mean is ω_log = 76 K and their root mean square is ω₂ = 109 K.

Allen and Dynes's formula is Tc = f₁ f₂ (ω_log/1.2) exp[−1.04 (1 + λ)/(λ − μ* (1 + 0.62 λ))], with f₁ = [1 + (λ/(2.46 (1 + 3.8 μ*)))^(3/2)]^(1/3) and f₂ = 1 + (ω₂/ω_log − 1) λ²/(λ² + (1.82 (1 + 6.3 μ*) ω₂/ω_log)²). It is zero where the denominator isn't positive. For μ* = 0.1 the denominator is 0.389, f₁ = 1.020 and f₂ = 1.006. In K, at λ and at the two ends of its bar:

| Coulomb repulsion μ*, a setting | At λ = 0.52 | At λ = 0.45 | At λ = 0.59 |
| --- | --- | --- | --- |
| 0 | 3.2 | 2.3 | 4.1 |
| 0.1 | 1.1 | 0.59 | 1.7 |
| 0.13 | 0.70 | 0.31 | 1.2 |
| 0.16 | 0.39 | 0.14 | 0.78 |

The electrons' heat capacity is γT, with γ = (π²k²/3) × 0.3215 per eV and atom × (1 + λ) = 1.153 mJ/K² for a mole of atoms.

The density's relative error, 0.046, moves both factors, and λ's other errors come to 0.068, so γ's bar is 0.758 × √(0.068² + [0.046 × (1 + 2λ)]²) = 0.088 mJ/K².

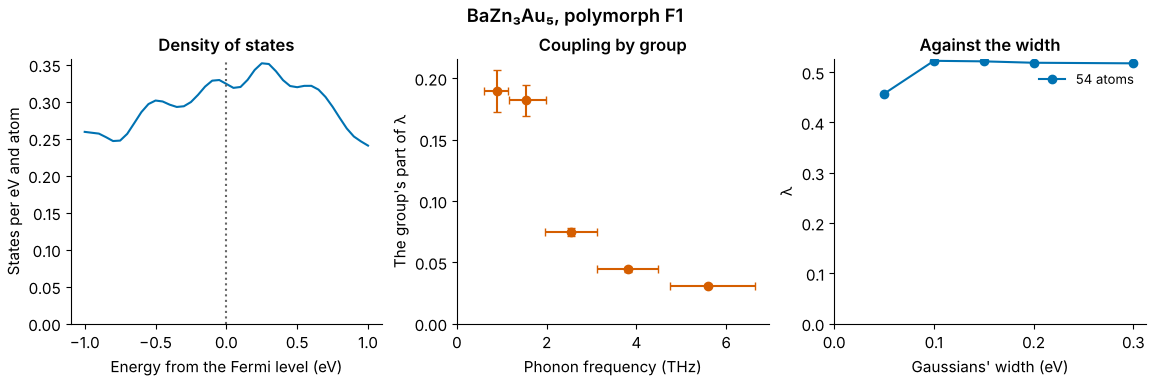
The density of states of both spins, with Gaussians of 0.1 eV (left). Each group of phonons' part of the coupling λ in the main supercell, with its range of frequencies and its sampling error (middle). The whole of λ against the width of the Gaussians that stand for the Fermi surface, at a fixed density of states (right).

### Limits

The supercell is the primitive cell, so only the phonons at Γ are sampled, and no acoustic ones. No bar covers that, and it may be the largest error.

A supercell of 108 atoms was begun, but no pattern of it ended, so λ's change with the cell's size is untested.

The Coulomb repulsion μ* wasn't calculated, so the temperature is given for several settings, and always with the same mean phonon.

Every mode takes its group's mean correction to the stiffness, though the coupling itself softens the modes that couple most. Using the mean therefore tends to underestimate λ, which no bar covers.

The theory is isotropic and harmonic. Spin polarisation, spin fluctuations and spin–orbit coupling are left out, and no bar covers those or the functional's error.

Relaxed in PET-MAD the atoms moved by up to 0.12 Å, so its curvatures were taken at DFT's positions.

### Wall time and hardware

Phonons by finite displacements in PET-MAD, supercells of 108 and 54 atoms: 187 s of wall time on 16 virtual x86-64 CPUs (AMD EPYC), loading included

## Molecular dynamics of BaZn3Au5, polymorph F1

Classical molecular dynamics in a learned interatomic potential, by velocity Verlet with stochastic rescaling of the velocities and of the cell, which sample the constant-temperature, constant-pressure ensemble. It asks whether the structure survives heat, where it melts, and how its atoms move. The nuclei are classical, which overstates the heat capacity and the expansion of light or stiffly bound atoms near room temperature, and understates their motion. The potential has no explicit electrons. The runs last tens of picoseconds in small boxes, so surviving them shows that nothing happens quickly, and says nothing of slow decomposition.

Polymorph F1 has several orderings. Only F3-1 was run, and it stands for orderings that have 100% of the weight at 300 K. No run is long enough for the orderings to come to equilibrium, so each keeps the one that it began with unless atoms are seen to move.

### The box

Relaxed again in the learned potential, the cell has 54 atoms, with a = 5.420, b = 8.025 and c = 24.063 Å, α = 90.0°, β = 89.5° and γ = 88.3°. Its volume is 19.373 Å³ per atom, 1.1% less than in r²SCAN+rVV10. This is the smallest cell with its shortest edges, and all directions below refer to it.

| Atom | Element | x | y | z |
| --- | --- | --- | --- | --- |
| 1 | Zn | 0.7537 | 0.3831 | 0.7024 |
| 2 | Zn | 0.7511 | 0.8754 | 0.7928 |
| 3 | Zn | 0.2631 | 0.3775 | 0.7042 |
| 4 | Zn | 0.7556 | 0.6228 | 0.9624 |
| 5 | Zn | 0.2507 | 0.1168 | 0.8683 |
| 6 | Zn | 0.7550 | 0.1120 | 0.8677 |
| 7 | Zn | 0.7493 | 0.8832 | 0.1317 |
| 8 | Zn | 0.2444 | 0.3772 | 0.0376 |
| 9 | Zn | 0.7369 | 0.6225 | 0.2958 |
| 10 | Zn | 0.2463 | 0.6169 | 0.2976 |
| 11 | Zn | 0.2450 | 0.8880 | 0.1323 |
| 12 | Zn | 0.2489 | 0.1246 | 0.2072 |
| 13 | Zn | 0.7473 | 0.8816 | 0.4612 |
| 14 | Zn | 0.2411 | 0.3809 | 0.3759 |
| 15 | Zn | 0.7589 | 0.6191 | 0.6241 |
| 16 | Zn | 0.2527 | 0.1184 | 0.5388 |
| 17 | Zn | 0.2420 | 0.8900 | 0.4598 |
| 18 | Zn | 0.7580 | 0.1100 | 0.5402 |
| 19 | Ba | 0.0000 | 0.0000 | 0.0000 |
| 20 | Ba | 0.4925 | 0.5103 | 0.8385 |
| 21 | Ba | 0.9760 | 0.0155 | 0.3293 |
| 22 | Ba | 0.5075 | 0.4897 | 0.1615 |
| 23 | Ba | 0.0240 | 0.9845 | 0.6707 |
| 24 | Ba | 0.5000 | 0.5000 | 0.5000 |
| 25 | Au | 0.2530 | 0.6099 | 0.9640 |
| 26 | Au | 0.2561 | 0.8854 | 0.7933 |
| 27 | Au | 0.0087 | 0.2554 | 0.7868 |
| 28 | Au | 0.5251 | 0.7004 | 0.7162 |
| 29 | Au | 0.5237 | 0.1585 | 0.7626 |
| 30 | Au | 0.9858 | 0.3505 | 0.9197 |
| 31 | Au | 0.4897 | 0.2468 | 0.9505 |
| 32 | Au | 0.0090 | 0.6208 | 0.7484 |
| 33 | Au | 0.4990 | 0.8750 | 0.9159 |
| 34 | Au | 0.9862 | 0.7881 | 0.8835 |
| 35 | Au | 0.7470 | 0.3901 | 0.0360 |
| 36 | Au | 0.7439 | 0.1146 | 0.2067 |
| 37 | Au | 0.0138 | 0.2119 | 0.1165 |
| 38 | Au | 0.5103 | 0.7532 | 0.0495 |
| 39 | Au | 0.5010 | 0.1250 | 0.0841 |
| 40 | Au | 0.9910 | 0.3792 | 0.2516 |
| 41 | Au | 0.4749 | 0.2996 | 0.2838 |
| 42 | Au | 0.0142 | 0.6495 | 0.0803 |
| 43 | Au | 0.4763 | 0.8415 | 0.2374 |
| 44 | Au | 0.9913 | 0.7446 | 0.2132 |
| 45 | Au | 0.7438 | 0.3935 | 0.3734 |
| 46 | Au | 0.2562 | 0.6065 | 0.6266 |
| 47 | Au | 0.9967 | 0.2097 | 0.4528 |
| 48 | Au | 0.5000 | 0.7474 | 0.3803 |
| 49 | Au | 0.4969 | 0.1451 | 0.4303 |
| 50 | Au | 0.9898 | 0.3346 | 0.5975 |
| 51 | Au | 0.5000 | 0.2526 | 0.6197 |
| 52 | Au | 0.0102 | 0.6654 | 0.4025 |
| 53 | Au | 0.5031 | 0.8549 | 0.5697 |
| 54 | Au | 0.0033 | 0.7903 | 0.5472 |

It was repeated 3×2×1 times, which gives 324 atoms and a box 16.0 Å wide at its narrowest. The time step was 3 fs, set by the lightest atom.

### Heating until it flows

Three independent runs began at 100 K and were heated at 20 K/ps at zero pressure, with the cell free to change size and shape. The first run's table has every element. Each row is a mean over 2 ps. An element's order is the projection of its 20 strongest Bragg amplitudes on those of the crystal at rest, Re Σ F(hkl) F₀(hkl)* / Σ |F₀(hkl)|². Vibration lowers it gently, and melting takes it to 0. Its move is the mean squared shift, in Å², of its atoms' mean positions since two rows before. The order counts as lost from where its mean over the atoms stays under 0.25, which sliding layers or turning groups can bring about too. The box flows from where every element's move stays over 1.5 Å².

| T (K) | Enthalpy (meV/atom) | V (Å³/atom) | Zn order | Ba order | Au order | Mean order | Zn move | Ba move | Au move |
| --- | --- | --- | --- | --- | --- | --- | --- | --- | --- |
| 120 | 0.0 | 19.465 | 0.99 | 0.99 | 0.98 | 0.99 | 0.00 | 0.00 | 0.00 |
| 160 | 9.7 | 19.513 | 0.98 | 0.99 | 0.98 | 0.98 | 0.00 | 0.00 | 0.00 |
| 199 | 20.9 | 19.560 | 0.97 | 0.99 | 0.97 | 0.98 | 0.00 | 0.00 | 0.00 |
| 239 | 29.6 | 19.574 | 0.97 | 0.98 | 0.97 | 0.97 | 0.00 | 0.00 | 0.00 |
| 279 | 43.4 | 19.606 | 0.96 | 0.98 | 0.96 | 0.96 | 0.00 | 0.00 | 0.00 |
| 319 | 55.0 | 19.663 | 0.95 | 0.98 | 0.95 | 0.96 | 0.00 | 0.00 | 0.00 |
| 358 | 62.0 | 19.629 | 0.95 | 0.98 | 0.95 | 0.95 | 0.00 | 0.00 | 0.00 |
| 398 | 75.3 | 19.681 | 0.94 | 0.97 | 0.94 | 0.94 | 0.00 | 0.00 | 0.00 |
| 438 | 84.1 | 19.695 | 0.94 | 0.97 | 0.93 | 0.94 | 0.00 | 0.00 | 0.01 |
| 478 | 98.4 | 19.813 | 0.93 | 0.96 | 0.92 | 0.93 | 0.00 | 0.00 | 0.01 |
| 518 | 105.5 | 19.804 | 0.93 | 0.96 | 0.92 | 0.93 | 0.00 | 0.00 | 0.01 |
| 557 | 116.0 | 19.870 | 0.92 | 0.96 | 0.92 | 0.92 | 0.00 | 0.00 | 0.01 |
| 597 | 126.8 | 19.891 | 0.92 | 0.96 | 0.91 | 0.92 | 0.00 | 0.01 | 0.01 |
| 637 | 141.7 | 19.986 | 0.91 | 0.95 | 0.89 | 0.91 | 0.00 | 0.01 | 0.01 |
| 677 | 146.9 | 20.011 | 0.91 | 0.95 | 0.90 | 0.91 | 0.00 | 0.01 | 0.01 |
| 716 | 165.4 | 20.119 | 0.89 | 0.95 | 0.89 | 0.90 | 0.01 | 0.01 | 0.01 |
| 756 | 179.3 | 20.063 | 0.88 | 0.94 | 0.87 | 0.88 | 0.01 | 0.01 | 0.01 |
| 796 | 190.0 | 20.133 | 0.88 | 0.94 | 0.87 | 0.88 | 0.01 | 0.01 | 0.01 |
| 836 | 197.2 | 20.162 | 0.87 | 0.94 | 0.87 | 0.88 | 0.01 | 0.01 | 0.02 |
| 876 | 205.3 | 20.283 | 0.87 | 0.93 | 0.86 | 0.87 | 0.01 | 0.01 | 0.02 |
| 915 | 220.8 | 20.310 | 0.86 | 0.94 | 0.85 | 0.86 | 0.01 | 0.01 | 0.02 |
| 955 | 232.4 | 20.406 | 0.85 | 0.93 | 0.84 | 0.85 | 0.01 | 0.02 | 0.02 |
| 995 | 235.1 | 20.420 | 0.85 | 0.93 | 0.83 | 0.85 | 0.01 | 0.01 | 0.02 |
| 1035 | 251.4 | 20.525 | 0.83 | 0.92 | 0.84 | 0.84 | 0.01 | 0.02 | 0.03 |
| 1074 | 274.2 | 20.605 | 0.81 | 0.92 | 0.81 | 0.82 | 0.02 | 0.02 | 0.03 |
| 1114 | 282.5 | 20.674 | 0.81 | 0.91 | 0.80 | 0.82 | 0.02 | 0.03 | 0.04 |
| 1154 | 288.7 | 20.619 | 0.80 | 0.91 | 0.79 | 0.81 | 0.02 | 0.03 | 0.03 |
| 1194 | 299.9 | 20.721 | 0.79 | 0.90 | 0.79 | 0.80 | 0.03 | 0.04 | 0.05 |
| 1234 | 312.4 | 20.755 | 0.76 | 0.89 | 0.76 | 0.77 | 0.06 | 0.06 | 0.08 |
| 1273 | 335.1 | 20.855 | 0.73 | 0.87 | 0.75 | 0.76 | 0.15 | 0.04 | 0.07 |
| 1313 | 340.2 | 20.834 | 0.75 | 0.88 | 0.75 | 0.76 | 0.23 | 0.05 | 0.06 |
| 1353 | 357.7 | 21.171 | 0.71 | 0.88 | 0.72 | 0.74 | 0.24 | 0.06 | 0.06 |
| 1393 | 382.6 | 21.213 | 0.67 | 0.84 | 0.66 | 0.69 | 0.21 | 0.08 | 0.10 |
| 1433 | 413.5 | 21.319 | 0.63 | 0.80 | 0.64 | 0.65 | 0.42 | 0.12 | 0.17 |
| 1472 | 426.3 | 21.619 | 0.53 | 0.75 | 0.54 | 0.56 | 0.58 | 0.28 | 0.37 |
| 1512 | 483.5 | 22.184 | 0.20 | 0.53 | 0.20 | 0.24 | 2.42 | 1.01 | 1.97 |
| 1552 | 527.4 | 22.448 | 0.02 | 0.28 | 0.00 | 0.04 | 5.70 | 2.68 | 4.59 |
| 1592 | 569.6 | 22.836 | 0.00 | 0.08 | 0.01 | 0.02 | 7.68 | 3.77 | 6.00 |
| 1631 | 574.4 | 22.727 | 0.00 | 0.03 | 0.00 | 0.01 | 10.61 | 4.15 | 7.78 |
| 1671 | 597.9 | 23.052 | 0.02 | 0.02 | 0.00 | 0.01 | 9.64 | 5.35 | 8.99 |
| 1711 | 607.9 | 23.016 | 0.00 | 0.02 | 0.01 | 0.01 | 10.42 | 6.38 | 9.56 |
| 1751 | 613.4 | 23.047 | 0.00 | 0.01 | -0.02 | -0.01 | 10.64 | 6.59 | 10.70 |

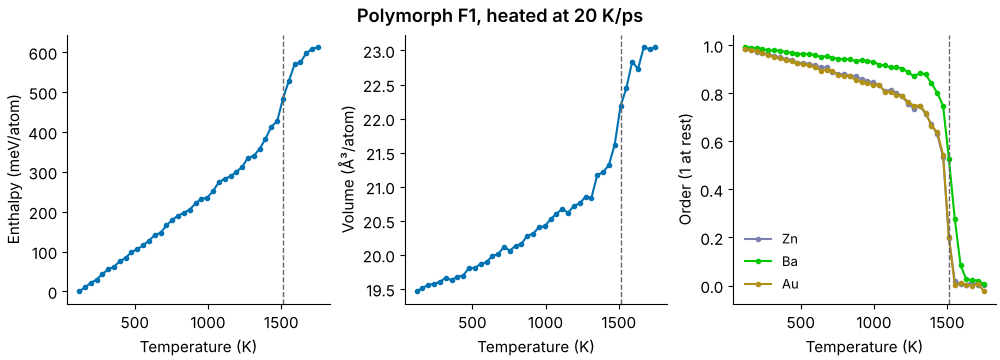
The enthalpy (from the first point), volume and each element's order as polymorph F1 is heated at 20 K/ps in the learned potential. The dashed line, at 1512 K, is where the order's mean over the atoms falls under 0.25 for good.

Heated at 20 K/ps, the crystal lost its order at about 1512 K, and all its atoms flowed from about 1552 K. A perfect crystal with no surface superheats at this rate, so it would melt below where it flowed.

Another run, with the order's mean over the atoms, and the least move among the elements:

| T (K) | Enthalpy (meV/atom) | V (Å³/atom) | Mean order | Move |
| --- | --- | --- | --- | --- |
| 120 | 0.0 | 19.491 | 0.99 | 0.00 |
| 160 | 8.7 | 19.476 | 0.98 | 0.00 |
| 199 | 17.0 | 19.516 | 0.98 | 0.00 |
| 239 | 31.0 | 19.545 | 0.97 | 0.00 |
| 279 | 39.9 | 19.612 | 0.96 | 0.00 |
| 319 | 51.2 | 19.688 | 0.96 | 0.00 |
| 358 | 64.6 | 19.721 | 0.95 | 0.00 |
| 398 | 76.9 | 19.772 | 0.94 | 0.00 |
| 438 | 84.6 | 19.746 | 0.94 | 0.00 |
| 478 | 90.5 | 19.773 | 0.94 | 0.00 |
| 518 | 103.4 | 19.779 | 0.93 | 0.00 |
| 557 | 117.0 | 19.788 | 0.92 | 0.00 |
| 597 | 124.6 | 19.845 | 0.92 | 0.00 |
| 637 | 141.8 | 19.995 | 0.91 | 0.00 |
| 677 | 150.7 | 19.945 | 0.91 | 0.01 |
| 716 | 161.1 | 20.042 | 0.90 | 0.01 |
| 756 | 171.9 | 20.123 | 0.89 | 0.01 |
| 796 | 187.1 | 20.226 | 0.89 | 0.01 |
| 836 | 197.7 | 20.322 | 0.88 | 0.01 |
| 876 | 209.2 | 20.306 | 0.87 | 0.01 |
| 915 | 216.2 | 20.335 | 0.87 | 0.01 |
| 955 | 233.1 | 20.404 | 0.86 | 0.01 |
| 995 | 244.4 | 20.453 | 0.84 | 0.01 |
| 1035 | 254.9 | 20.436 | 0.83 | 0.02 |
| 1074 | 272.3 | 20.530 | 0.82 | 0.02 |
| 1114 | 278.3 | 20.608 | 0.82 | 0.02 |
| 1154 | 298.4 | 20.743 | 0.80 | 0.02 |
| 1194 | 316.0 | 20.837 | 0.79 | 0.02 |
| 1234 | 314.1 | 20.774 | 0.79 | 0.02 |
| 1273 | 343.0 | 20.955 | 0.76 | 0.03 |
| 1313 | 336.9 | 20.853 | 0.74 | 0.04 |
| 1353 | 354.5 | 20.981 | 0.73 | 0.04 |
| 1393 | 382.1 | 21.152 | 0.70 | 0.07 |
| 1433 | 386.8 | 21.205 | 0.71 | 0.09 |
| 1472 | 414.6 | 21.339 | 0.61 | 0.16 |
| 1512 | 465.5 | 21.800 | 0.41 | 0.58 |
| 1552 | 512.3 | 22.170 | 0.17 | 1.61 |
| 1592 | 560.1 | 22.695 | 0.04 | 3.45 |
| 1631 | 570.8 | 22.720 | 0.01 | 5.23 |
| 1671 | 596.9 | 22.932 | 0.00 | 5.55 |
| 1711 | 608.2 | 23.075 | -0.01 | 5.73 |
| 1751 | 607.0 | 22.964 | 0.01 | 5.90 |

Another run, with the order's mean over the atoms, and the least move among the elements:

| T (K) | Enthalpy (meV/atom) | V (Å³/atom) | Mean order | Move |
| --- | --- | --- | --- | --- |
| 120 | 0.0 | 19.458 | 0.99 | 0.00 |
| 160 | 10.1 | 19.492 | 0.98 | 0.00 |
| 199 | 19.2 | 19.538 | 0.98 | 0.00 |
| 239 | 28.9 | 19.564 | 0.97 | 0.00 |
| 279 | 41.2 | 19.609 | 0.96 | 0.00 |
| 319 | 49.4 | 19.643 | 0.96 | 0.00 |
| 358 | 61.8 | 19.651 | 0.95 | 0.00 |
| 398 | 69.5 | 19.701 | 0.95 | 0.00 |
| 438 | 84.7 | 19.748 | 0.94 | 0.00 |
| 478 | 97.5 | 19.821 | 0.93 | 0.00 |
| 518 | 109.6 | 19.778 | 0.93 | 0.00 |
| 557 | 118.5 | 19.829 | 0.92 | 0.00 |
| 597 | 129.7 | 19.959 | 0.92 | 0.00 |
| 637 | 135.2 | 20.016 | 0.91 | 0.00 |
| 677 | 148.2 | 20.041 | 0.90 | 0.01 |
| 716 | 165.7 | 20.044 | 0.90 | 0.00 |
| 756 | 175.4 | 20.058 | 0.89 | 0.01 |
| 796 | 185.6 | 20.210 | 0.88 | 0.01 |
| 836 | 186.3 | 20.149 | 0.88 | 0.01 |
| 876 | 209.4 | 20.262 | 0.87 | 0.01 |
| 915 | 223.8 | 20.302 | 0.86 | 0.01 |
| 955 | 224.6 | 20.367 | 0.85 | 0.01 |
| 995 | 243.3 | 20.447 | 0.83 | 0.02 |
| 1035 | 257.5 | 20.499 | 0.84 | 0.01 |
| 1074 | 265.3 | 20.581 | 0.82 | 0.02 |
| 1114 | 284.4 | 20.627 | 0.81 | 0.02 |
| 1154 | 296.8 | 20.713 | 0.79 | 0.02 |
| 1194 | 311.5 | 20.726 | 0.80 | 0.02 |
| 1234 | 316.7 | 20.781 | 0.77 | 0.04 |
| 1273 | 332.5 | 20.951 | 0.77 | 0.03 |
| 1313 | 339.6 | 20.864 | 0.77 | 0.04 |
| 1353 | 348.0 | 20.906 | 0.76 | 0.04 |
| 1393 | 392.4 | 21.208 | 0.70 | 0.06 |
| 1433 | 388.6 | 21.111 | 0.70 | 0.07 |
| 1472 | 419.2 | 21.514 | 0.61 | 0.17 |
| 1512 | 462.8 | 21.751 | 0.39 | 0.38 |
| 1552 | 524.8 | 22.253 | 0.16 | 1.42 |
| 1592 | 545.8 | 22.455 | 0.03 | 5.04 |
| 1631 | 580.8 | 22.912 | -0.01 | 8.08 |
| 1671 | 587.7 | 22.884 | 0.02 | 5.92 |
| 1711 | 611.4 | 22.998 | 0.02 | 6.32 |
| 1751 | 606.2 | 22.927 | 0.00 | 6.16 |

Read in the same way, the runs give:

| Run | Order lost (K) | Flows (K) |
| --- | --- | --- |
| 1 | 1512 | 1552 |
| 2 | 1552 | 1552 |
| 3 | 1552 | 1592 |

Over 3 independent heating runs the order was lost at 1539 ± 20 K. That error is the runs' scatter, and leaves out the potential's own. It is the standard error of the mean, or half the step between rows if that is larger.

### The crystal beside its own melt

A second copy of the box was melted, and cooled to 1110 K. That melt and the crystal were each followed there for 8 ps at zero pressure. The enthalpy is from the crystal at rest. Errors are from five blocks, and are doubled, since blocks so short are correlated.

|  | Enthalpy (meV/atom) | V (Å³/atom) |
| --- | --- | --- |
| Crystal | 320.4 ± 7.2 | 20.621 ± 0.089 |
| Melt | 432.7 ± 6.8 | 21.581 ± 0.064 |

So the heat of melting at that temperature is 432.7 − 320.4 = 112 ± 10 meV per atom, and the volume changes by 21.581/20.621 − 1 = 5%. A melt that is thick at that temperature may not have had time to settle, which those errors leave out.

A surface takes away the barrier to melting, so such a melt was stacked on a slab of the crystal 33.0 Å thick, cut across the a axis where that leaves the least dipole. That gave 972 atoms, 51.4 Å long, with two interfaces of 406 Å². Copies settled for 4 ps at each temperature and then ran for 40 ps at zero pressure. Melting takes up heat and freezing gives it out, so the enthalpy shows which side grows. The table has it in meV per atom, from the mean of each run's first three values.

| Time (ps) | 890 K | 1000 K | 1110 K | 1230 K | 1340 K | 1450 K |
| --- | --- | --- | --- | --- | --- | --- |
| 1 | -1.0 | -0.5 | 1.4 | 2.6 | -4.9 | -10.1 |
| 3 | 1.0 | 0.2 | -3.5 | -5.3 | -0.3 | -1.2 |
| 5 | 0.0 | 0.3 | 2.1 | 2.7 | 5.2 | 11.4 |
| 7 | -0.6 | 3.6 | 0.8 | 9.6 | 9.5 | 21.4 |
| 9 | 0.7 | -3.0 | 6.8 | 18.3 | 16.4 | 20.5 |
| 11 | 5.3 | -3.8 | 10.8 | 12.9 | 27.1 | 19.5 |
| 13 | 3.6 | -3.5 | 3.9 | 18.4 | 38.6 | 10.7 |
| 15 | 1.0 | -9.5 | 1.5 | 26.7 | 42.4 | 23.6 |
| 17 | 0.1 | -0.5 | 3.1 | 31.5 | 40.0 | 23.8 |
| 19 | -2.5 | -0.3 | 6.4 | 29.8 | 29.9 | 26.2 |
| 21 | -1.7 | -6.9 | 13.2 | 39.8 | 42.8 | 28.4 |
| 23 | -3.3 | -3.5 | 7.0 | 45.6 | 42.5 | 37.8 |
| 25 | 2.0 | -4.2 | 8.5 | 41.1 | 41.0 | 30.2 |
| 27 | -4.3 | 6.5 | 10.9 | 43.0 | 47.0 | 27.0 |
| 29 | -6.8 | 1.3 | 13.6 | 36.9 | 46.6 | 28.0 |
| 31 | -4.1 | 4.3 | 9.8 | 42.5 | 44.2 | 22.3 |
| 33 | -4.5 | -0.3 | 17.8 | 50.3 | 44.4 | 32.1 |
| 35 | -4.8 | 3.2 | 18.9 | 43.4 | 46.8 | 29.5 |
| 37 | 3.0 | 3.2 | 15.9 | 39.4 | 51.4 | 18.3 |
| 39 | -3.1 | 1.9 | 25.7 | 41.6 | 34.8 | 27.1 |

The mean of the last three values, over the heat of melting of 112 meV per atom, is the run's rise, which is about the share of the box that melted between those times. It misses what melted sooner, so it can be small in a hot run whose slab has gone. Its error is from the scatter between successive values, taken 1.6 times since they are correlated. The table also gives the share of each element's atoms in the slab that ended within 1.5 Å of where they began, and the share of the melt's atoms within 0.7 Å of the crystal's lattice, carried on beyond its faces, at the start and at the end. A run melts if its rise is over 6% and over twice its error. If instead no element kept 30% of its places, its slab counts as gone, by melting while it settled, provided that a colder run melted. Otherwise it has only left its places, as sliding would do too. It grows if half the melt ends on the lattice, or if the enthalpy fell by 6% and the share on the lattice rose by 10 points, since a cold melt also gives out heat by relaxing.

| T (K) | Rise (%) | Zn kept (%) | Ba kept (%) | Au kept (%) | Melt on the lattice (%) | Verdict |
| --- | --- | --- | --- | --- | --- | --- |
| 890 | -1 ± 3 | 90 | 99 | 94 | 7 to 6 | steady |
| 1000 | 2 ± 4 | 74 | 97 | 82 | 7 to 7 | steady |
| 1110 | 18 ± 4 | 46 | 76 | 52 | 5 to 2 | melts |
| 1230 | 37 ± 5 | 3 | 4 | 1 | 6 to 3 | melts |
| 1340 | 39 ± 6 | 1 | 8 | 2 | 1 to 1 | melts |
| 1450 | 22 ± 6 | 1 | 1 | 0 | 3 to 3 | melts |

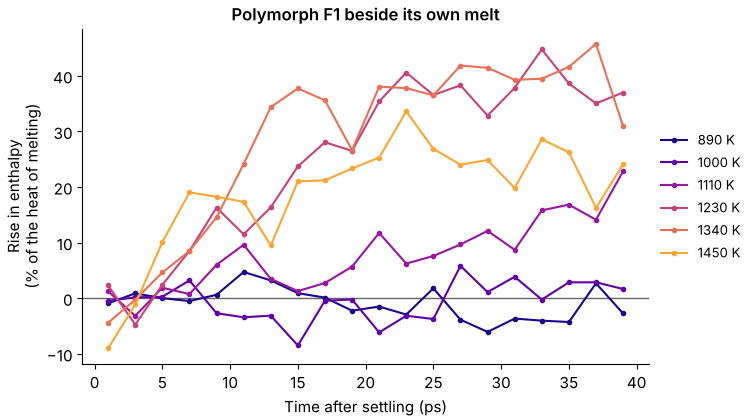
The enthalpy of a box of polymorph F1 and its melt against time, at 6 temperatures, from each run's start and as a share of the heat of melting. A rising line is melting, and a falling one is growth or a relaxing melt. A level line is a slab that neither melts nor grows, or one that has already gone.

Beside its own melt it melted from 1110 K, and at 1000 K did not clearly melt in 40 ps. It was never seen to grow, so the melting point may be well below 1110 K, and below runs in which the slab stood. A complex crystal grows far more slowly than it melts, and a slab this thin can melt a little below the bulk. This is melting to a liquid of the same composition, and a real sample may first split into other compounds, which takes longer than any of these runs.

### Runs at fixed temperatures

Independent runs began from the crystal at rest. Each settled for 10 ps and was measured for 20 ps at zero pressure, and then ran for 20 ps in its mean cell with a weak thermostat, so that the vibrations are undisturbed. The temperatures were chosen from the runs above. The enthalpy is measured from the crystal at rest, and errors are from five blocks.

| T set (K) | T found (K) | Enthalpy (meV/atom) | V (Å³/atom) | a (Å) | b (Å) | c (Å) | α (°) | β (°) | γ (°) |
| --- | --- | --- | --- | --- | --- | --- | --- | --- | --- |
| 300 | 302 | 79.4 ± 0.8 | 19.615 ± 0.006 | 5.451 ± 0.004 | 8.065 ± 0.011 | 24.105 ± 0.030 | 89.99 ± 0.02 | 89.71 ± 0.07 | 88.36 ± 0.03 |
| 475 | 479 | 127.4 ± 0.9 | 19.811 ± 0.005 | 5.475 ± 0.006 | 8.109 ± 0.009 | 24.109 ± 0.007 | 89.95 ± 0.09 | 89.68 ± 0.11 | 88.31 ± 0.07 |
| 650 | 647 | 173.9 ± 2.0 | 19.971 ± 0.007 | 5.498 ± 0.005 | 8.104 ± 0.010 | 24.215 ± 0.027 | 89.83 ± 0.07 | 89.51 ± 0.15 | 88.57 ± 0.12 |
| 850 | 848 | 231.1 ± 2.6 | 20.196 ± 0.019 | 5.527 ± 0.007 | 8.159 ± 0.007 | 24.197 ± 0.033 | 90.12 ± 0.05 | 89.47 ± 0.10 | 88.37 ± 0.16 |
| 1025 | 1035 | 286.8 ± 2.5 | 20.437 ± 0.013 | 5.537 ± 0.009 | 8.179 ± 0.017 | 24.377 ± 0.044 | 89.92 ± 0.10 | 90.20 ± 0.28 | 88.92 ± 0.15 |

A run that is still changing shows a drift. These are successive tenths of each measured stretch, as the enthalpy in meV per atom and V in Å³ per atom.

| Tenth | 300 K | 475 K | 650 K | 850 K | 1025 K |
| --- | --- | --- | --- | --- | --- |
| 1 | 81.3, 19.639 | 129.6, 19.825 | 177.4, 20.017 | 229.7, 20.149 | 282.4, 20.434 |
| 2 | 81.8, 19.623 | 128.7, 19.797 | 171.0, 19.942 | 228.7, 20.181 | 287.7, 20.422 |
| 3 | 78.4, 19.624 | 125.2, 19.795 | 168.6, 19.965 | 237.1, 20.239 | 285.6, 20.419 |
| 4 | 81.6, 19.620 | 127.9, 19.821 | 167.6, 19.978 | 231.7, 20.239 | 280.1, 20.442 |
| 5 | 79.7, 19.619 | 125.9, 19.855 | 171.0, 19.931 | 220.1, 20.141 | 281.5, 20.441 |
| 6 | 78.7, 19.615 | 122.6, 19.757 | 171.1, 19.978 | 226.0, 20.154 | 291.3, 20.530 |
| 7 | 77.6, 19.559 | 128.1, 19.783 | 176.7, 20.000 | 228.5, 20.219 | 285.4, 20.392 |
| 8 | 75.9, 19.635 | 128.4, 19.820 | 178.5, 19.982 | 231.2, 20.156 | 281.6, 20.419 |
| 9 | 80.4, 19.618 | 128.1, 19.838 | 182.0, 19.974 | 236.8, 20.240 | 294.6, 20.433 |
| 10 | 79.1, 19.596 | 129.4, 19.819 | 175.2, 19.940 | 240.7, 20.243 | 298.1, 20.437 |

Straight lines were put through the runs at 300, 475, 650, 850 and 1025 K. They take the two coldest runs, and further ones for as long as the framework stands, no element diffuses and the relaxed frame stays within 3 meV per atom of the coldest's (below). A line's slope is Σ (T − T̄) y / Σ (T − T̄)², where T is the temperature found and Σ (T − T̄)² = 337039 K². With y = ln V, the volume's expansion is 18.637/337039 = 55 ± 1 × 10⁻⁶/K. The same for a, b and c gives 22 ± 2, 19 ± 3 and 14 ± 4 × 10⁻⁶/K. With y the enthalpy in meV, the heat capacity is 95271/337039 = 0.2827 meV/K per atom, or 3.28 ± 0.04 k. The errors are from the blocks' errors, or from the points' scatter about the line where that is larger. These are means over that range with classical nuclei, and a classical harmonic crystal has exactly 3 k.

### Whether it survives

The last frame of each run was relaxed at 0 K, cell and all. A crystal that only vibrated returns to its starting energy, one that gathered defects ends above it, and an end below it is a lower structure or distortion that this box can hold. The framework counts as standing if the order's mean over the atoms is over 0.2 and some element's is over 0.3.

| T (K) | Zn order | Ba order | Au order | Mean order | Relaxed energy (meV/atom) | Relaxed V (Å³/atom) | Atoms off their sites |
| --- | --- | --- | --- | --- | --- | --- | --- |
| 300 | 0.96 | 0.98 | 0.96 | 0.96 | 0.0 | 19.372 | 0 |
| 475 | 0.93 | 0.96 | 0.92 | 0.93 | 0.0 | 19.373 | 0 |
| 650 | 0.91 | 0.96 | 0.91 | 0.91 | 0.0 | 19.373 | 0 |
| 850 | 0.87 | 0.94 | 0.87 | 0.88 | 0.0 | 19.372 | 0 |
| 1025 | 0.83 | 0.92 | 0.82 | 0.83 | 0.0 | 19.372 | 0 |

The framework stood for 50 ps at 300, 475, 650, 850 and 1025 K. Relaxed at 0 K, the last frame from 300, 475, 650, 850 and 1025 K returned to the starting structure. No element's own diffusion was resolved while the framework stood.

### Thermal motion

The atoms' paths were followed over the last 40 ps of each run.

The mean squared displacement of Zn, in Å²:

| Time (ps) | 300 K | 475 K | 650 K | 850 K | 1025 K |
| --- | --- | --- | --- | --- | --- |
| 0.05 | 0.025 | 0.040 | 0.054 | 0.071 | 0.087 |
| 0.10 | 0.060 | 0.097 | 0.133 | 0.178 | 0.222 |
| 0.15 | 0.070 | 0.115 | 0.162 | 0.223 | 0.286 |
| 0.26 | 0.078 | 0.129 | 0.183 | 0.257 | 0.340 |
| 0.46 | 0.076 | 0.125 | 0.177 | 0.251 | 0.342 |
| 0.77 | 0.065 | 0.112 | 0.163 | 0.243 | 0.333 |
| 1.33 | 0.066 | 0.111 | 0.158 | 0.232 | 0.316 |
| 2.29 | 0.069 | 0.116 | 0.162 | 0.233 | 0.320 |
| 3.98 | 0.066 | 0.110 | 0.161 | 0.231 | 0.318 |
| 6.02 | 0.068 | 0.112 | 0.160 | 0.225 | 0.319 |
| 8.01 | 0.068 | 0.116 | 0.161 | 0.233 | 0.315 |
| 10.00 | 0.065 | 0.113 | 0.164 | 0.228 | 0.311 |
| 11.98 | 0.066 | 0.110 | 0.165 | 0.225 | 0.319 |
| 13.97 | 0.067 | 0.112 | 0.167 | 0.231 | 0.299 |
| 16.01 | 0.064 | 0.113 | 0.161 | 0.227 | 0.319 |

The mean squared displacement of Ba, in Å²:

| Time (ps) | 300 K | 475 K | 650 K | 850 K | 1025 K |
| --- | --- | --- | --- | --- | --- |
| 0.05 | 0.014 | 0.022 | 0.029 | 0.038 | 0.045 |
| 0.10 | 0.045 | 0.071 | 0.096 | 0.125 | 0.150 |
| 0.15 | 0.074 | 0.117 | 0.159 | 0.206 | 0.250 |
| 0.26 | 0.088 | 0.140 | 0.191 | 0.249 | 0.319 |
| 0.46 | 0.089 | 0.139 | 0.189 | 0.245 | 0.322 |
| 0.77 | 0.084 | 0.137 | 0.194 | 0.265 | 0.353 |
| 1.33 | 0.073 | 0.117 | 0.160 | 0.222 | 0.296 |
| 2.29 | 0.079 | 0.129 | 0.173 | 0.233 | 0.309 |
| 3.98 | 0.077 | 0.118 | 0.168 | 0.228 | 0.309 |
| 6.02 | 0.080 | 0.122 | 0.173 | 0.229 | 0.309 |
| 8.01 | 0.080 | 0.130 | 0.174 | 0.229 | 0.305 |
| 10.00 | 0.077 | 0.125 | 0.170 | 0.224 | 0.310 |
| 11.98 | 0.076 | 0.117 | 0.173 | 0.223 | 0.283 |
| 13.97 | 0.073 | 0.120 | 0.171 | 0.232 | 0.305 |
| 16.01 | 0.078 | 0.123 | 0.185 | 0.226 | 0.294 |

The mean squared displacement of Au, in Å²:

| Time (ps) | 300 K | 475 K | 650 K | 850 K | 1025 K |
| --- | --- | --- | --- | --- | --- |
| 0.05 | 0.010 | 0.015 | 0.020 | 0.027 | 0.033 |
| 0.10 | 0.032 | 0.051 | 0.069 | 0.090 | 0.111 |
| 0.15 | 0.058 | 0.091 | 0.125 | 0.164 | 0.203 |
| 0.26 | 0.098 | 0.155 | 0.215 | 0.285 | 0.360 |
| 0.46 | 0.121 | 0.191 | 0.267 | 0.358 | 0.468 |
| 0.77 | 0.082 | 0.135 | 0.195 | 0.275 | 0.380 |
| 1.33 | 0.083 | 0.137 | 0.194 | 0.272 | 0.365 |
| 2.29 | 0.089 | 0.145 | 0.198 | 0.275 | 0.369 |
| 3.98 | 0.085 | 0.139 | 0.199 | 0.269 | 0.370 |
| 6.02 | 0.087 | 0.140 | 0.197 | 0.271 | 0.367 |
| 8.01 | 0.089 | 0.141 | 0.197 | 0.275 | 0.364 |
| 10.00 | 0.082 | 0.142 | 0.196 | 0.266 | 0.363 |
| 11.98 | 0.086 | 0.140 | 0.204 | 0.268 | 0.362 |
| 13.97 | 0.088 | 0.134 | 0.201 | 0.265 | 0.362 |
| 16.01 | 0.085 | 0.138 | 0.205 | 0.274 | 0.362 |

U is the variance of an atom's position along one direction, for the atoms that kept to one site, with their mean position over each picosecond within 1 Å of it, and B = 8π²U is the thermal factor that diffraction would measure. Their errors are from the scatter among copies of one site, and from how far the run was off its temperature, and are doubled, since the copies don't move independently. The counts and the furthest move compare an atom's mean position in the last picosecond with that in the first, so they leave out vibration and fast turning. D is a sixth of the slope of the mean squared displacement, between a tenth and four tenths of the run. It is resolved if it's over three times its error, from resampling the atoms, and ten atoms went beyond 2 Å, or if it's over twice its error and five went beyond 6 Å. The element then diffuses if two went beyond 6 Å, and otherwise D is an upper limit. Short of that, it changes place if any atom went beyond 2 Å, and strays if over a quarter of its atoms didn't keep to one site. Otherwise it vibrates, off its site if half its atoms ended over 0.5 Å from any.

| T (K) | Element | Atoms | Kept one site | Median from a site (Å) | U (Å²) | B (Å²) | Over 2 Å | Over 6 Å | Furthest (Å) | D (cm²/s) | Verdict |
| --- | --- | --- | --- | --- | --- | --- | --- | --- | --- | --- | --- |
| 300 | Zn | 108 | 108 | 0.04 | 0.0111 ± 0.0002 | 0.88 ± 0.02 | 0 | 0 | 0.1 | not resolved | vibrates |
| 300 | Ba | 36 | 36 | 0.05 | 0.0127 ± 0.0004 | 1.00 ± 0.03 | 0 | 0 | 0.1 | not resolved | vibrates |
| 300 | Au | 180 | 180 | 0.05 | 0.0143 ± 0.0003 | 1.13 ± 0.02 | 0 | 0 | 0.3 | not resolved | vibrates |
| 475 | Zn | 108 | 108 | 0.05 | 0.0187 ± 0.0004 | 1.48 ± 0.03 | 0 | 0 | 0.2 | not resolved | vibrates |
| 475 | Ba | 36 | 36 | 0.07 | 0.0205 ± 0.0006 | 1.62 ± 0.05 | 0 | 0 | 0.2 | not resolved | vibrates |
| 475 | Au | 180 | 180 | 0.07 | 0.0232 ± 0.0005 | 1.83 ± 0.04 | 0 | 0 | 0.4 | not resolved | vibrates |
| 650 | Zn | 108 | 108 | 0.07 | 0.0268 ± 0.0003 | 2.12 ± 0.03 | 0 | 0 | 0.2 | not resolved | vibrates |
| 650 | Ba | 36 | 36 | 0.08 | 0.0285 ± 0.0006 | 2.25 ± 0.05 | 0 | 0 | 0.2 | not resolved | vibrates |
| 650 | Au | 180 | 180 | 0.10 | 0.0329 ± 0.0006 | 2.60 ± 0.05 | 0 | 0 | 0.4 | not resolved | vibrates |
| 850 | Zn | 108 | 108 | 0.10 | 0.0387 ± 0.0004 | 3.05 ± 0.03 | 0 | 0 | 0.3 | not resolved | vibrates |
| 850 | Ba | 36 | 36 | 0.11 | 0.0385 ± 0.0007 | 3.04 ± 0.05 | 0 | 0 | 0.4 | not resolved | vibrates |
| 850 | Au | 180 | 180 | 0.12 | 0.0455 ± 0.0007 | 3.59 ± 0.05 | 0 | 0 | 0.6 | not resolved | vibrates |
| 1025 | Zn | 108 | 108 | 0.12 | 0.0528 ± 0.0012 | 4.17 ± 0.09 | 0 | 0 | 0.4 | not resolved | vibrates |
| 1025 | Ba | 36 | 36 | 0.13 | 0.0510 ± 0.0015 | 4.03 ± 0.12 | 0 | 0 | 0.4 | not resolved | vibrates |
| 1025 | Au | 180 | 176 | 0.16 | 0.0607 ± 0.0014 | 4.79 ± 0.11 | 0 | 0 | 0.9 | not resolved | vibrates |

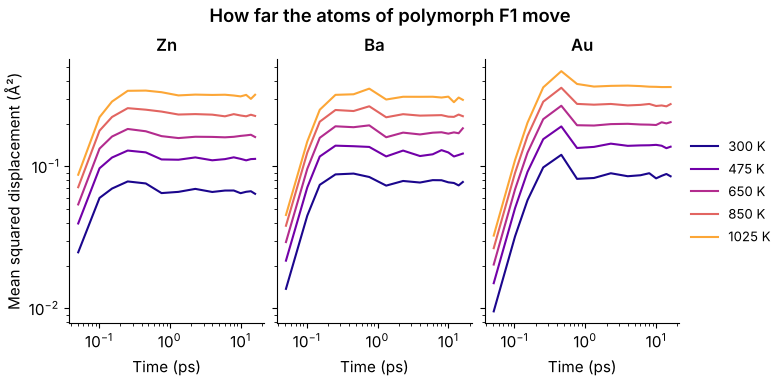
Each element's mean squared displacement against time in polymorph F1, with no defects put in. A level line is bounded motion, such as vibration or a group's turning, and one that keeps rising is hopping, diffusion or the sliding of layers or chains.

### Radial distributions

g(r) is the density of one element's atoms at a distance r from another's, over their mean density. It was gathered in the mean cell in steps of 0.05 Å, and is printed in steps of 0.1 Å from the first that isn't empty.

At 300 K:

| r (Å) | Zn–Zn | Zn–Ba | Zn–Au | Ba–Ba | Ba–Au | Au–Au |
| --- | --- | --- | --- | --- | --- | --- |
| 2.35 | 0.01 | 0 | 0.02 | 0 | 0 | 0 |
| 2.45 | 0.35 | 0 | 0.96 | 0 | 0 | 0 |
| 2.55 | 2.12 | 0 | 5.56 | 0 | 0 | 0.05 |
| 2.65 | 4.32 | 0 | 7.94 | 0 | 0 | 1.20 |
| 2.75 | 3.58 | 0 | 4.83 | 0 | 0 | 3.66 |
| 2.85 | 1.76 | 0 | 2.12 | 0 | 0 | 3.48 |
| 2.95 | 0.55 | 0 | 1.25 | 0 | 0 | 2.22 |
| 3.05 | 0.11 | 0.01 | 0.93 | 0 | 0.10 | 1.48 |
| 3.15 | 0.01 | 0.10 | 0.70 | 0 | 0.68 | 1.11 |
| 3.25 | 0 | 0.83 | 0.59 | 0 | 2.56 | 0.89 |
| 3.35 | 0.03 | 2.94 | 0.42 | 0 | 4.46 | 0.77 |
| 3.45 | 0.10 | 5.30 | 0.35 | 0 | 5.96 | 0.63 |
| 3.55 | 0.35 | 6.06 | 0.30 | 0 | 5.72 | 0.57 |
| 3.65 | 0.76 | 4.23 | 0.29 | 0 | 4.68 | 0.47 |
| 3.75 | 1.13 | 2.07 | 0.26 | 0 | 3.30 | 0.39 |
| 3.85 | 1.23 | 0.70 | 0.20 | 0 | 1.99 | 0.29 |
| 3.95 | 0.87 | 0.16 | 0.09 | 0 | 1.05 | 0.19 |
| 4.05 | 0.42 | 0.02 | 0.03 | 0 | 0.44 | 0.17 |
| 4.15 | 0.18 | 0.01 | 0.02 | 0 | 0.14 | 0.17 |
| 4.25 | 0.30 | 0 | 0.06 | 0 | 0.04 | 0.27 |
| 4.35 | 0.89 | 0 | 0.18 | 0 | 0.01 | 0.46 |
| 4.45 | 1.52 | 0 | 0.54 | 0 | 0 | 0.76 |
| 4.55 | 1.75 | 0.01 | 1.20 | 0 | 0 | 1.27 |
| 4.65 | 1.41 | 0.05 | 1.79 | 0 | 0 | 1.73 |
| 4.75 | 0.75 | 0.18 | 1.79 | 0.01 | 0.02 | 2.04 |
| 4.85 | 0.30 | 0.77 | 1.51 | 0.01 | 0.05 | 2.08 |
| 4.95 | 0.20 | 1.81 | 1.34 | 0.06 | 0.18 | 2.11 |
| 5.05 | 0.59 | 3.33 | 1.36 | 0.21 | 0.43 | 2.08 |
| 5.15 | 1.75 | 4.43 | 1.44 | 0.59 | 0.78 | 1.74 |
| 5.25 | 2.60 | 4.32 | 1.51 | 1.11 | 1.23 | 1.51 |
| 5.35 | 2.83 | 3.29 | 1.47 | 1.86 | 1.47 | 1.42 |
| 5.45 | 2.17 | 1.74 | 1.20 | 2.15 | 1.48 | 1.26 |
| 5.55 | 1.25 | 0.65 | 0.81 | 1.71 | 1.17 | 0.88 |
| 5.65 | 0.55 | 0.16 | 0.52 | 1.10 | 0.63 | 0.45 |
| 5.75 | 0.24 | 0.04 | 0.33 | 0.48 | 0.25 | 0.21 |
| 5.85 | 0.22 | 0.02 | 0.27 | 0.46 | 0.07 | 0.14 |
| 5.95 | 0.34 | 0.06 | 0.38 | 1.13 | 0.06 | 0.23 |

At 475 K:

| r (Å) | Zn–Zn | Zn–Ba | Zn–Au | Ba–Ba | Ba–Au | Au–Au |
| --- | --- | --- | --- | --- | --- | --- |
| 2.35 | 0.11 | 0 | 0.12 | 0 | 0 | 0 |
| 2.45 | 0.77 | 0 | 1.51 | 0 | 0 | 0 |
| 2.55 | 2.18 | 0 | 5.25 | 0 | 0 | 0.14 |
| 2.65 | 3.38 | 0 | 6.63 | 0 | 0 | 1.46 |
| 2.75 | 3.07 | 0 | 4.87 | 0 | 0 | 3.13 |
| 2.85 | 2.05 | 0 | 2.61 | 0 | 0 | 3.20 |
| 2.95 | 0.86 | 0.01 | 1.48 | 0 | 0.02 | 2.32 |
| 3.05 | 0.35 | 0.05 | 0.95 | 0 | 0.28 | 1.60 |
| 3.15 | 0.08 | 0.31 | 0.75 | 0 | 1.12 | 1.25 |
| 3.25 | 0.05 | 1.41 | 0.55 | 0 | 2.69 | 0.96 |
| 3.35 | 0.08 | 2.83 | 0.45 | 0 | 4.41 | 0.79 |
| 3.45 | 0.20 | 4.48 | 0.36 | 0 | 5.13 | 0.62 |
| 3.55 | 0.44 | 4.93 | 0.31 | 0 | 5.27 | 0.54 |
| 3.65 | 0.65 | 4.12 | 0.31 | 0 | 4.44 | 0.47 |
| 3.75 | 0.90 | 2.59 | 0.27 | 0 | 3.34 | 0.39 |
| 3.85 | 1.02 | 1.16 | 0.22 | 0 | 2.21 | 0.31 |
| 3.95 | 0.88 | 0.45 | 0.14 | 0 | 1.17 | 0.23 |
| 4.05 | 0.53 | 0.13 | 0.06 | 0 | 0.68 | 0.20 |
| 4.15 | 0.39 | 0.03 | 0.05 | 0 | 0.34 | 0.23 |
| 4.25 | 0.53 | 0.01 | 0.10 | 0 | 0.14 | 0.29 |
| 4.35 | 0.87 | 0 | 0.26 | 0 | 0.04 | 0.47 |
| 4.45 | 1.26 | 0.01 | 0.60 | 0 | 0.01 | 0.78 |
| 4.55 | 1.44 | 0.04 | 1.06 | 0.01 | 0.01 | 1.19 |
| 4.65 | 1.26 | 0.13 | 1.51 | 0 | 0.01 | 1.62 |
| 4.75 | 0.90 | 0.41 | 1.64 | 0.02 | 0.04 | 1.94 |
| 4.85 | 0.50 | 0.97 | 1.58 | 0.05 | 0.10 | 2.05 |
| 4.95 | 0.49 | 1.81 | 1.48 | 0.19 | 0.22 | 2.06 |
| 5.05 | 0.85 | 3.00 | 1.45 | 0.48 | 0.42 | 1.95 |
| 5.15 | 1.58 | 3.74 | 1.48 | 0.62 | 0.75 | 1.79 |
| 5.25 | 2.21 | 3.74 | 1.46 | 1.26 | 1.02 | 1.55 |
| 5.35 | 2.36 | 3.10 | 1.37 | 1.32 | 1.34 | 1.38 |
| 5.45 | 2.06 | 2.14 | 1.14 | 1.46 | 1.40 | 1.19 |
| 5.55 | 1.40 | 1.12 | 0.86 | 1.34 | 1.13 | 0.92 |
| 5.65 | 0.86 | 0.48 | 0.60 | 1.23 | 0.76 | 0.61 |
| 5.75 | 0.46 | 0.15 | 0.43 | 0.93 | 0.42 | 0.37 |
| 5.85 | 0.33 | 0.07 | 0.38 | 0.91 | 0.19 | 0.26 |
| 5.95 | 0.31 | 0.12 | 0.43 | 1.53 | 0.15 | 0.32 |

At 650 K:

| r (Å) | Zn–Zn | Zn–Ba | Zn–Au | Ba–Ba | Ba–Au | Au–Au |
| --- | --- | --- | --- | --- | --- | --- |
| 2.25 | 0.01 | 0 | 0.01 | 0 | 0 | 0 |
| 2.35 | 0.22 | 0 | 0.25 | 0 | 0 | 0 |
| 2.45 | 0.90 | 0 | 2.00 | 0 | 0 | 0.01 |
| 2.55 | 2.20 | 0 | 4.90 | 0 | 0 | 0.30 |
| 2.65 | 2.98 | 0 | 5.80 | 0 | 0 | 1.51 |
| 2.75 | 2.73 | 0 | 4.69 | 0 | 0 | 2.81 |
| 2.85 | 1.97 | 0 | 2.79 | 0 | 0.01 | 3.03 |
| 2.95 | 1.07 | 0.02 | 1.69 | 0 | 0.08 | 2.37 |
| 3.05 | 0.52 | 0.14 | 1.06 | 0 | 0.51 | 1.69 |
| 3.15 | 0.22 | 0.61 | 0.76 | 0 | 1.37 | 1.29 |
| 3.25 | 0.12 | 1.61 | 0.59 | 0 | 2.77 | 0.96 |
| 3.35 | 0.13 | 2.99 | 0.50 | 0 | 4.12 | 0.77 |
| 3.45 | 0.24 | 4.03 | 0.41 | 0 | 4.85 | 0.68 |
| 3.55 | 0.41 | 4.25 | 0.35 | 0 | 4.73 | 0.57 |
| 3.65 | 0.66 | 3.72 | 0.29 | 0 | 4.35 | 0.49 |
| 3.75 | 0.79 | 2.55 | 0.26 | 0 | 3.28 | 0.38 |
| 3.85 | 0.90 | 1.41 | 0.22 | 0 | 2.24 | 0.31 |
| 3.95 | 0.81 | 0.77 | 0.14 | 0 | 1.42 | 0.25 |
| 4.05 | 0.60 | 0.30 | 0.10 | 0 | 0.86 | 0.24 |
| 4.15 | 0.55 | 0.13 | 0.10 | 0 | 0.47 | 0.26 |
| 4.25 | 0.67 | 0.03 | 0.15 | 0 | 0.22 | 0.35 |
| 4.35 | 0.89 | 0.02 | 0.32 | 0 | 0.10 | 0.54 |
| 4.45 | 1.15 | 0.03 | 0.61 | 0 | 0.04 | 0.78 |
| 4.55 | 1.21 | 0.08 | 0.99 | 0 | 0.02 | 1.13 |
| 4.65 | 1.18 | 0.24 | 1.32 | 0.01 | 0.02 | 1.49 |
| 4.75 | 0.88 | 0.52 | 1.54 | 0.08 | 0.05 | 1.80 |
| 4.85 | 0.69 | 1.05 | 1.59 | 0.08 | 0.12 | 1.99 |
| 4.95 | 0.63 | 1.76 | 1.55 | 0.23 | 0.26 | 2.02 |
| 5.05 | 0.94 | 2.69 | 1.50 | 0.44 | 0.47 | 1.95 |
| 5.15 | 1.51 | 3.18 | 1.48 | 0.70 | 0.71 | 1.77 |
| 5.25 | 1.99 | 3.48 | 1.46 | 1.07 | 1.00 | 1.57 |
| 5.35 | 2.07 | 3.13 | 1.31 | 1.22 | 1.18 | 1.37 |
| 5.45 | 1.88 | 2.14 | 1.11 | 1.30 | 1.26 | 1.18 |
| 5.55 | 1.46 | 1.45 | 0.88 | 1.23 | 1.13 | 0.93 |
| 5.65 | 1.01 | 0.71 | 0.66 | 1.16 | 0.78 | 0.67 |
| 5.75 | 0.68 | 0.34 | 0.50 | 1.07 | 0.50 | 0.50 |
| 5.85 | 0.44 | 0.18 | 0.44 | 1.21 | 0.27 | 0.37 |
| 5.95 | 0.37 | 0.16 | 0.50 | 1.71 | 0.24 | 0.40 |

At 850 K:

| r (Å) | Zn–Zn | Zn–Ba | Zn–Au | Ba–Ba | Ba–Au | Au–Au |
| --- | --- | --- | --- | --- | --- | --- |
| 2.25 | 0.05 | 0 | 0.01 | 0 | 0 | 0 |
| 2.35 | 0.36 | 0 | 0.52 | 0 | 0 | 0 |
| 2.45 | 1.05 | 0 | 2.32 | 0 | 0 | 0.04 |
| 2.55 | 2.14 | 0 | 4.52 | 0 | 0 | 0.41 |
| 2.65 | 2.47 | 0 | 5.21 | 0 | 0 | 1.48 |
| 2.75 | 2.47 | 0 | 4.30 | 0 | 0 | 2.69 |
| 2.85 | 1.89 | 0.01 | 2.90 | 0 | 0.03 | 2.74 |
| 2.95 | 1.20 | 0.07 | 1.87 | 0 | 0.15 | 2.32 |
| 3.05 | 0.66 | 0.28 | 1.19 | 0 | 0.65 | 1.76 |
| 3.15 | 0.39 | 0.86 | 0.86 | 0 | 1.64 | 1.36 |
| 3.25 | 0.29 | 1.70 | 0.65 | 0 | 2.78 | 1.06 |
| 3.35 | 0.24 | 2.85 | 0.50 | 0 | 3.94 | 0.80 |
| 3.45 | 0.32 | 3.62 | 0.44 | 0 | 4.65 | 0.72 |
| 3.55 | 0.43 | 3.68 | 0.35 | 0 | 4.41 | 0.56 |
| 3.65 | 0.63 | 3.28 | 0.33 | 0 | 3.90 | 0.50 |
| 3.75 | 0.63 | 2.61 | 0.27 | 0 | 3.30 | 0.41 |
| 3.85 | 0.77 | 1.69 | 0.23 | 0 | 2.26 | 0.33 |
| 3.95 | 0.70 | 1.07 | 0.18 | 0 | 1.65 | 0.27 |
| 4.05 | 0.72 | 0.55 | 0.15 | 0 | 1.00 | 0.27 |
| 4.15 | 0.69 | 0.23 | 0.16 | 0 | 0.61 | 0.30 |
| 4.25 | 0.75 | 0.09 | 0.24 | 0 | 0.34 | 0.40 |
| 4.35 | 0.88 | 0.08 | 0.38 | 0 | 0.18 | 0.53 |
| 4.45 | 1.04 | 0.07 | 0.61 | 0 | 0.09 | 0.78 |
| 4.55 | 1.08 | 0.15 | 0.90 | 0.01 | 0.05 | 1.14 |
| 4.65 | 1.02 | 0.29 | 1.17 | 0.07 | 0.05 | 1.41 |
| 4.75 | 0.93 | 0.63 | 1.39 | 0.09 | 0.08 | 1.70 |
| 4.85 | 0.83 | 1.16 | 1.54 | 0.16 | 0.16 | 1.84 |
| 4.95 | 0.86 | 1.77 | 1.54 | 0.30 | 0.27 | 1.92 |
| 5.05 | 1.06 | 2.38 | 1.56 | 0.41 | 0.42 | 1.89 |
| 5.15 | 1.43 | 2.89 | 1.51 | 0.67 | 0.67 | 1.80 |
| 5.25 | 1.76 | 3.09 | 1.45 | 0.80 | 0.85 | 1.57 |
| 5.35 | 1.83 | 2.77 | 1.31 | 1.03 | 1.12 | 1.37 |
| 5.45 | 1.71 | 2.24 | 1.09 | 1.18 | 1.15 | 1.19 |
| 5.55 | 1.39 | 1.59 | 0.90 | 1.16 | 1.06 | 0.98 |
| 5.65 | 1.11 | 1.06 | 0.73 | 1.25 | 0.83 | 0.76 |
| 5.75 | 0.83 | 0.57 | 0.56 | 1.25 | 0.62 | 0.59 |
| 5.85 | 0.60 | 0.35 | 0.54 | 1.46 | 0.42 | 0.49 |
| 5.95 | 0.46 | 0.29 | 0.56 | 1.78 | 0.36 | 0.47 |

At 1025 K:

| r (Å) | Zn–Zn | Zn–Ba | Zn–Au | Ba–Ba | Ba–Au | Au–Au |
| --- | --- | --- | --- | --- | --- | --- |
| 2.25 | 0.14 | 0 | 0.07 | 0 | 0 | 0 |
| 2.35 | 0.53 | 0 | 0.66 | 0 | 0 | 0 |
| 2.45 | 1.10 | 0 | 2.56 | 0 | 0 | 0.08 |
| 2.55 | 2.01 | 0 | 4.34 | 0 | 0 | 0.58 |
| 2.65 | 2.41 | 0 | 4.73 | 0 | 0 | 1.56 |
| 2.75 | 2.18 | 0 | 3.84 | 0 | 0.01 | 2.53 |
| 2.85 | 1.77 | 0.02 | 2.88 | 0 | 0.05 | 2.57 |
| 2.95 | 1.17 | 0.10 | 2.04 | 0 | 0.31 | 2.24 |
| 3.05 | 0.79 | 0.41 | 1.39 | 0 | 0.83 | 1.77 |
| 3.15 | 0.53 | 0.97 | 0.96 | 0 | 1.75 | 1.34 |
| 3.25 | 0.38 | 1.75 | 0.70 | 0 | 2.83 | 0.99 |
| 3.35 | 0.33 | 2.77 | 0.57 | 0 | 3.67 | 0.88 |
| 3.45 | 0.33 | 3.37 | 0.45 | 0 | 4.13 | 0.72 |
| 3.55 | 0.48 | 3.35 | 0.38 | 0 | 4.11 | 0.60 |
| 3.65 | 0.56 | 3.04 | 0.33 | 0 | 3.77 | 0.51 |
| 3.75 | 0.67 | 2.48 | 0.29 | 0 | 3.13 | 0.42 |
| 3.85 | 0.70 | 1.82 | 0.24 | 0 | 2.48 | 0.36 |
| 3.95 | 0.74 | 1.16 | 0.23 | 0 | 1.72 | 0.32 |
| 4.05 | 0.71 | 0.74 | 0.19 | 0 | 1.07 | 0.31 |
| 4.15 | 0.72 | 0.42 | 0.22 | 0 | 0.76 | 0.36 |
| 4.25 | 0.73 | 0.25 | 0.29 | 0 | 0.51 | 0.45 |
| 4.35 | 0.81 | 0.14 | 0.41 | 0.01 | 0.28 | 0.59 |
| 4.45 | 0.96 | 0.18 | 0.64 | 0.04 | 0.17 | 0.81 |
| 4.55 | 0.96 | 0.23 | 0.89 | 0.03 | 0.12 | 1.04 |
| 4.65 | 0.98 | 0.42 | 1.15 | 0.08 | 0.10 | 1.35 |
| 4.75 | 0.97 | 0.70 | 1.34 | 0.16 | 0.14 | 1.57 |
| 4.85 | 0.94 | 1.11 | 1.47 | 0.22 | 0.18 | 1.75 |
| 4.95 | 0.98 | 1.60 | 1.47 | 0.22 | 0.30 | 1.87 |
| 5.05 | 1.12 | 2.08 | 1.49 | 0.46 | 0.43 | 1.82 |
| 5.15 | 1.42 | 2.54 | 1.47 | 0.73 | 0.61 | 1.70 |
| 5.25 | 1.59 | 2.71 | 1.38 | 0.82 | 0.82 | 1.61 |
| 5.35 | 1.67 | 2.66 | 1.23 | 1.03 | 0.97 | 1.43 |
| 5.45 | 1.58 | 2.26 | 1.12 | 1.02 | 1.05 | 1.20 |
| 5.55 | 1.44 | 1.81 | 0.92 | 1.11 | 0.94 | 1.02 |
| 5.65 | 1.14 | 1.18 | 0.80 | 1.10 | 0.86 | 0.83 |
| 5.75 | 0.90 | 0.86 | 0.67 | 1.24 | 0.73 | 0.68 |
| 5.85 | 0.70 | 0.54 | 0.62 | 1.39 | 0.52 | 0.60 |
| 5.95 | 0.56 | 0.44 | 0.63 | 1.87 | 0.49 | 0.54 |

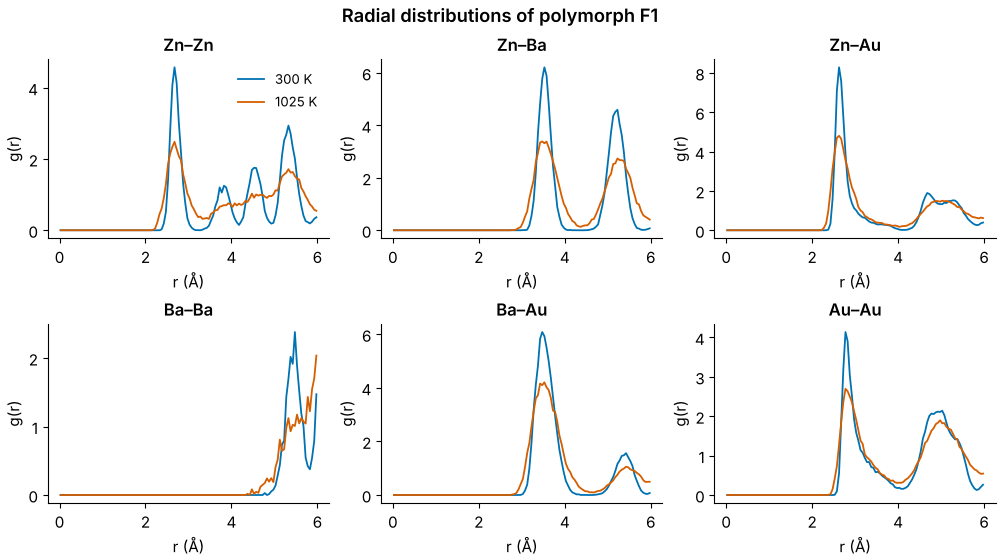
The radial distribution of each pair of elements in polymorph F1, at 300 and 1025 K.

The number of neighbours is the integral of 4πr²ρ g(r) out to the minimum after the first peak, on the finer steps. A peak under 0.8 doesn't count, and a pair is left out unless g(r), smoothed, then falls to under 1 and under 0.6 of the peak within the range gathered.

| T (K) | Pair | Peak (Å) | Height | Minimum (Å) | Of the second round the first | Of the first round the second |
| --- | --- | --- | --- | --- | --- | --- |
| 300 | Zn–Zn | 2.68 | 4.6 | 3.25 | 2.00 | 2.00 |
| 475 | Zn–Zn | 2.68 | 3.5 | 3.25 | 2.00 | 2.00 |
| 650 | Zn–Zn | 2.68 | 3.1 | 3.30 | 2.02 | 2.02 |
| 850 | Zn–Zn | 2.68 | 2.6 | 3.35 | 2.05 | 2.05 |
| 1025 | Zn–Zn | 2.68 | 2.5 | 3.40 | 2.08 | 2.08 |
| 300 | Zn–Ba | 3.53 | 6.2 | 4.40 | 2.00 | 6.00 |
| 475 | Zn–Ba | 3.53 | 5.0 | 4.40 | 2.00 | 6.00 |
| 650 | Zn–Ba | 3.53 | 4.3 | 4.40 | 2.00 | 6.00 |
| 850 | Zn–Ba | 3.58 | 3.7 | 4.40 | 2.00 | 6.00 |
| 1025 | Zn–Ba | 3.48 | 3.4 | 4.40 | 2.00 | 6.01 |
| 300 | Zn–Au | 2.62 | 8.3 | 4.15 | 7.45 | 4.47 |
| 475 | Zn–Au | 2.62 | 6.8 | 4.15 | 7.45 | 4.47 |
| 650 | Zn–Au | 2.62 | 5.8 | 4.15 | 7.44 | 4.47 |
| 850 | Zn–Au | 2.62 | 5.4 | 4.10 | 7.40 | 4.44 |
| 1025 | Zn–Au | 2.62 | 4.8 | 4.10 | 7.38 | 4.43 |
| 300 | Ba–Ba | 5.48 | 2.4 | 5.85 | 2.00 | 2.00 |
| 300 | Ba–Au | 3.48 | 6.1 | 4.60 | 14.00 | 2.80 |
| 475 | Ba–Au | 3.58 | 5.3 | 4.60 | 14.00 | 2.80 |
| 650 | Ba–Au | 3.48 | 5.0 | 4.60 | 14.00 | 2.80 |
| 850 | Ba–Au | 3.48 | 4.7 | 4.65 | 14.02 | 2.80 |
| 1025 | Ba–Au | 3.53 | 4.2 | 4.65 | 14.01 | 2.80 |
| 300 | Au–Au | 2.78 | 4.1 | 4.10 | 5.81 | 5.81 |
| 475 | Au–Au | 2.83 | 3.3 | 4.10 | 5.81 | 5.81 |
| 650 | Au–Au | 2.83 | 3.2 | 4.05 | 5.73 | 5.73 |
| 850 | Au–Au | 2.83 | 2.8 | 4.05 | 5.72 | 5.72 |
| 1025 | Au–Au | 2.78 | 2.7 | 4.05 | 5.69 | 5.69 |

### Vibrational spectra

Each element's spectrum is the power of the Fourier transform of its velocities, in overlapping windows of 4 ps, with the frequencies corrected for the time step. For comparison the 972 harmonic modes of the same box were found at 0 K by finite displacements, up to 6.8 THz, and none is imaginary beyond 0.3i THz. The difference between the two is from expansion and anharmonic motion.

The spectrum of Zn in 1/THz, smoothed by a Gaussian of σ = 0.15 THz, up to 7.6 THz and without the empty rows:

| THz | Harmonic | 300 K | 475 K | 650 K | 850 K | 1025 K |
| --- | --- | --- | --- | --- | --- | --- |
| 0.12 | 0.003 | 0.001 | 0.001 | 0.001 | 0.002 | 0.002 |
| 0.38 | 0.002 | 0.004 | 0.005 | 0.005 | 0.008 | 0.011 |
| 0.62 | 0.011 | 0.015 | 0.017 | 0.018 | 0.022 | 0.028 |
| 0.88 | 0.027 | 0.033 | 0.035 | 0.039 | 0.041 | 0.052 |
| 1.12 | 0.044 | 0.053 | 0.053 | 0.057 | 0.060 | 0.072 |
| 1.38 | 0.052 | 0.067 | 0.066 | 0.070 | 0.076 | 0.091 |
| 1.62 | 0.063 | 0.076 | 0.079 | 0.086 | 0.098 | 0.114 |
| 1.88 | 0.073 | 0.089 | 0.102 | 0.111 | 0.131 | 0.141 |
| 2.12 | 0.096 | 0.116 | 0.136 | 0.147 | 0.164 | 0.166 |
| 2.38 | 0.135 | 0.154 | 0.171 | 0.175 | 0.178 | 0.177 |
| 2.62 | 0.179 | 0.175 | 0.185 | 0.175 | 0.174 | 0.172 |
| 2.88 | 0.180 | 0.167 | 0.176 | 0.162 | 0.166 | 0.164 |
| 3.12 | 0.153 | 0.155 | 0.165 | 0.160 | 0.165 | 0.166 |
| 3.38 | 0.140 | 0.158 | 0.166 | 0.169 | 0.174 | 0.175 |
| 3.62 | 0.165 | 0.182 | 0.185 | 0.191 | 0.187 | 0.187 |
| 3.88 | 0.226 | 0.208 | 0.205 | 0.209 | 0.191 | 0.192 |
| 4.12 | 0.235 | 0.203 | 0.199 | 0.203 | 0.186 | 0.189 |
| 4.38 | 0.173 | 0.176 | 0.175 | 0.184 | 0.179 | 0.183 |
| 4.62 | 0.120 | 0.155 | 0.163 | 0.173 | 0.183 | 0.180 |
| 4.88 | 0.097 | 0.165 | 0.177 | 0.184 | 0.199 | 0.186 |
| 5.12 | 0.176 | 0.211 | 0.217 | 0.217 | 0.215 | 0.198 |
| 5.38 | 0.326 | 0.270 | 0.265 | 0.248 | 0.224 | 0.198 |
| 5.62 | 0.402 | 0.301 | 0.273 | 0.244 | 0.210 | 0.182 |
| 5.88 | 0.349 | 0.274 | 0.228 | 0.200 | 0.172 | 0.156 |
| 6.12 | 0.231 | 0.210 | 0.165 | 0.147 | 0.133 | 0.129 |
| 6.38 | 0.198 | 0.139 | 0.115 | 0.107 | 0.103 | 0.103 |
| 6.62 | 0.109 | 0.082 | 0.077 | 0.078 | 0.079 | 0.079 |
| 6.88 | 0.031 | 0.047 | 0.050 | 0.055 | 0.059 | 0.059 |
| 7.12 | 0.002 | 0.027 | 0.034 | 0.038 | 0.044 | 0.044 |
| 7.38 | 0.000 | 0.018 | 0.024 | 0.028 | 0.034 | 0.036 |
| 7.62 | 0.000 | 0.013 | 0.018 | 0.022 | 0.027 | 0.029 |

The spectrum of Ba in 1/THz, smoothed by a Gaussian of σ = 0.15 THz, up to 7.6 THz and without the empty rows:

| THz | Harmonic | 300 K | 475 K | 650 K | 850 K | 1025 K |
| --- | --- | --- | --- | --- | --- | --- |
| 0.12 | 0.006 | 0.002 | 0.003 | 0.004 | 0.005 | 0.007 |
| 0.38 | 0.012 | 0.018 | 0.022 | 0.021 | 0.025 | 0.033 |
| 0.62 | 0.060 | 0.063 | 0.067 | 0.068 | 0.067 | 0.082 |
| 0.88 | 0.114 | 0.114 | 0.108 | 0.115 | 0.106 | 0.122 |
| 1.12 | 0.146 | 0.137 | 0.124 | 0.127 | 0.121 | 0.136 |
| 1.38 | 0.149 | 0.141 | 0.138 | 0.134 | 0.134 | 0.153 |
| 1.62 | 0.171 | 0.185 | 0.192 | 0.183 | 0.183 | 0.214 |
| 1.88 | 0.258 | 0.271 | 0.280 | 0.284 | 0.281 | 0.312 |
| 2.12 | 0.278 | 0.337 | 0.354 | 0.390 | 0.390 | 0.397 |
| 2.38 | 0.362 | 0.402 | 0.435 | 0.455 | 0.459 | 0.442 |
| 2.62 | 0.479 | 0.490 | 0.502 | 0.477 | 0.470 | 0.431 |
| 2.88 | 0.604 | 0.509 | 0.477 | 0.444 | 0.425 | 0.383 |
| 3.12 | 0.478 | 0.403 | 0.378 | 0.363 | 0.350 | 0.331 |
| 3.38 | 0.260 | 0.274 | 0.274 | 0.277 | 0.287 | 0.281 |
| 3.62 | 0.175 | 0.209 | 0.207 | 0.210 | 0.232 | 0.222 |
| 3.88 | 0.180 | 0.177 | 0.166 | 0.160 | 0.168 | 0.154 |
| 4.12 | 0.150 | 0.124 | 0.116 | 0.114 | 0.109 | 0.100 |
| 4.38 | 0.070 | 0.065 | 0.064 | 0.067 | 0.064 | 0.064 |
| 4.62 | 0.021 | 0.029 | 0.032 | 0.035 | 0.038 | 0.040 |
| 4.88 | 0.005 | 0.014 | 0.017 | 0.020 | 0.024 | 0.026 |
| 5.12 | 0.003 | 0.008 | 0.011 | 0.013 | 0.016 | 0.018 |
| 5.38 | 0.003 | 0.006 | 0.008 | 0.009 | 0.011 | 0.012 |
| 5.62 | 0.003 | 0.005 | 0.006 | 0.007 | 0.007 | 0.009 |
| 5.88 | 0.004 | 0.004 | 0.004 | 0.005 | 0.005 | 0.006 |
| 6.12 | 0.002 | 0.002 | 0.003 | 0.003 | 0.004 | 0.005 |
| 6.38 | 0.001 | 0.001 | 0.002 | 0.002 | 0.003 | 0.003 |
| 6.62 | 0.000 | 0.001 | 0.001 | 0.001 | 0.002 | 0.002 |
| 6.88 | 0.000 | 0.001 | 0.001 | 0.001 | 0.001 | 0.002 |
| 7.12 | 0.000 | 0.000 | 0.001 | 0.001 | 0.001 | 0.001 |
| 7.38 | 0.000 | 0.000 | 0.000 | 0.001 | 0.001 | 0.001 |
| 7.62 | 0.000 | 0.000 | 0.000 | 0.000 | 0.001 | 0.001 |

The spectrum of Au in 1/THz, smoothed by a Gaussian of σ = 0.15 THz, up to 7.6 THz and without the empty rows:

| THz | Harmonic | 300 K | 475 K | 650 K | 850 K | 1025 K |
| --- | --- | --- | --- | --- | --- | --- |
| 0.12 | 0.009 | 0.004 | 0.006 | 0.007 | 0.009 | 0.013 |
| 0.38 | 0.018 | 0.032 | 0.036 | 0.037 | 0.046 | 0.059 |
| 0.62 | 0.104 | 0.119 | 0.125 | 0.132 | 0.137 | 0.163 |
| 0.88 | 0.235 | 0.266 | 0.271 | 0.290 | 0.280 | 0.304 |
| 1.12 | 0.362 | 0.416 | 0.408 | 0.423 | 0.419 | 0.421 |
| 1.38 | 0.461 | 0.470 | 0.442 | 0.445 | 0.457 | 0.444 |
| 1.62 | 0.407 | 0.387 | 0.378 | 0.374 | 0.392 | 0.385 |
| 1.88 | 0.286 | 0.288 | 0.308 | 0.307 | 0.322 | 0.323 |
| 2.12 | 0.240 | 0.252 | 0.273 | 0.280 | 0.285 | 0.288 |
| 2.38 | 0.235 | 0.244 | 0.260 | 0.265 | 0.256 | 0.253 |
| 2.62 | 0.232 | 0.242 | 0.247 | 0.240 | 0.220 | 0.211 |
| 2.88 | 0.238 | 0.221 | 0.214 | 0.200 | 0.185 | 0.176 |
| 3.12 | 0.200 | 0.177 | 0.175 | 0.165 | 0.160 | 0.150 |
| 3.38 | 0.160 | 0.140 | 0.149 | 0.143 | 0.140 | 0.131 |
| 3.62 | 0.137 | 0.133 | 0.132 | 0.125 | 0.118 | 0.111 |
| 3.88 | 0.144 | 0.124 | 0.111 | 0.103 | 0.096 | 0.092 |
| 4.12 | 0.135 | 0.096 | 0.086 | 0.079 | 0.077 | 0.075 |
| 4.38 | 0.087 | 0.068 | 0.063 | 0.061 | 0.061 | 0.061 |
| 4.62 | 0.050 | 0.048 | 0.046 | 0.048 | 0.051 | 0.051 |
| 4.88 | 0.022 | 0.035 | 0.037 | 0.040 | 0.045 | 0.045 |
| 5.12 | 0.022 | 0.034 | 0.037 | 0.038 | 0.041 | 0.041 |
| 5.38 | 0.040 | 0.039 | 0.039 | 0.038 | 0.038 | 0.037 |
| 5.62 | 0.055 | 0.043 | 0.039 | 0.036 | 0.033 | 0.031 |
| 5.88 | 0.051 | 0.038 | 0.032 | 0.030 | 0.027 | 0.026 |
| 6.12 | 0.028 | 0.028 | 0.023 | 0.022 | 0.021 | 0.021 |
| 6.38 | 0.021 | 0.018 | 0.015 | 0.016 | 0.016 | 0.016 |
| 6.62 | 0.011 | 0.010 | 0.010 | 0.012 | 0.012 | 0.012 |
| 6.88 | 0.003 | 0.006 | 0.007 | 0.008 | 0.009 | 0.009 |
| 7.12 | 0.000 | 0.004 | 0.005 | 0.006 | 0.007 | 0.007 |
| 7.38 | 0.000 | 0.003 | 0.004 | 0.004 | 0.006 | 0.006 |
| 7.62 | 0.000 | 0.002 | 0.003 | 0.003 | 0.004 | 0.005 |

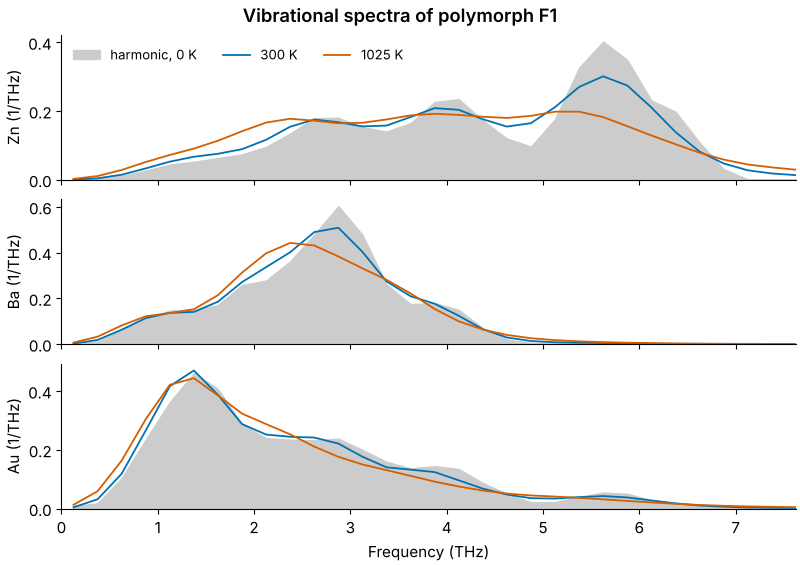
Each element's vibrational spectrum in polymorph F1, from its velocities at 300 and 1025 K, over the harmonic spectrum of the same box at 0 K (grey). Each curve has an area of 1.

Each element's mean frequency is the first moment of its spectrum before smoothing, from 0.2 THz to a quarter above the highest harmonic mode. Broad tails count in it, so it can rise while the peaks fall. The table has it in THz, with the error from the scatter between parts of the run, and its change from the harmonic one.

| Element | Harmonic | 300 K | 475 K | 650 K | 850 K | 1025 K |
| --- | --- | --- | --- | --- | --- | --- |
| Zn | 4.42 | 4.32 ± 0.02 (−2.2%) | 4.23 ± 0.04 (−4.2%) | 4.20 ± 0.02 (−5.0%) | 4.14 ± 0.02 (−6.3%) | 4.06 ± 0.02 (−8.1%) |
| Ba | 2.64 | 2.63 ± 0.01 (−0.2%) | 2.63 ± 0.02 (−0.5%) | 2.62 ± 0.01 (−0.6%) | 2.64 ± 0.01 (+0.0%) | 2.59 ± 0.01 (−1.9%) |
| Au | 2.43 | 2.35 ± 0.01 (−3.0%) | 2.34 ± 0.02 (−3.6%) | 2.31 ± 0.03 (−4.7%) | 2.30 ± 0.01 (−5.2%) | 2.26 ± 0.01 (−6.7%) |

## Core-level photoemission of BaZn3Au5, polymorph F1

A core electron's binding energy is the cost of taking it out, and has two parts. The first is the depth of its level in the ground state, which follows the electrostatic potential at the atom. The second is the energy that the other electrons gain as they screen the hole. The second's change between crystals can outweigh the first's, so both are calculated. What the hole adds to the depth is E(hole) − E(ground) + the level in that supercell + the images' correction, or in a metal less the Fermi level in place of that correction. Softer PAW files move the zero of all levels, so a supercell's level differs from that in the crystal's own cell.

The depths come from the crystal's own cell, in r²SCAN at a cutoff of 500 eV, on the structure that r²SCAN+rVV10 relaxed. They are repeated in LAK, a meta-GGA of another design, for an error bar. A level includes exchange and correlation, and feels the potential over its own shell, so its shifts differ from shell to shell, and from those of the electrostatic potential at the core. The holes are made one at a time in supercells, in the same functional at 450 eV with the atoms held, and with softer PAW files for the atoms that only screen. They are made on sites that are picked to differ in depth and in neighbours, and each other site takes the screening of the one that is most like it in both.

Every energy with a hole holds a constant of that atom's PAW file, so the sums below aren't binding energies, and only their differences between crystals or sites have meaning. Each crystal's energies are counted from its own valence top, or from its Fermi level if it has no gap. A spectrometer counts from the Fermi level, whose place in a gap depends on the sample, so a measurement would shift all of one insulator's lines together, and their spacings are the safer test. Spin–orbit partners, multiplets and satellites aren't calculated.

Ordering of polymorph F1: F3-1, P-1, 54 atoms, standing for orderings with 100% of the polymorph's weight at 300 K. Taken as metals: BaZn3Au5, BaZn2Au5, BaZn2Au3, ZnAu.

For reference, BaZn2Au5, BaZn2Au3 and ZnAu are relaxed in the same way and put through the same calculation. They made up the lowest mixture of competing phases at 0 K in the learned potential of the structure search. DFT may favour another mixture, so a sample that split could hold other phases, with other spectra.

### BaZn3Au5, polymorph F1, ordering F3-1

Within 0.02 Å its space group is P-1, and its cell of 54 atoms has these vectors in Å, which fix x, y and z: a₁ = (5.4471, 0.0000, 0.0000); a₂ = (0.3587, 8.0692, 0.0000); a₃ = (0.1698, -0.0034, 24.0775). Each atom's number in VASP's tables for this cell (a supercell has its own), its site and its fractional coordinates are:

(This output is printed above, under “Field gradients at the nuclei of BaZn3Au5, polymorph F1”.)

(This table is printed above, under “Field gradients at the nuclei of BaZn3Au5, polymorph F1”.)

The ground state in r²SCAN, on a 6×4×2 mesh, where the Fermi level is at 6.9925 eV. Its core levels, by atom, are:

```
       N       E                     dE             d eps       ncg     rms          rms(c)
DAV:  32    -0.184663308492E+04   -0.99162E-05   -0.84843E-06 15160   0.178E-02
   1 F= -.18466331E+04 E0= -.18465952E+04  d E =-.758621E-01

the core state eigenenergies are
   1-  1s  -9579.0528  2s  -1169.2083  2p  -1016.1269  3s   -127.8015  3p    -81.1827
   2-  1s  -9579.1296  2s  -1169.2863  2p  -1016.2055  3s   -127.8575  3p    -81.2392
   3-  1s  -9579.0544  2s  -1169.2243  2p  -1016.1421  3s   -127.8002  3p    -81.1809
   4-  1s  -9579.0253  2s  -1169.1829  2p  -1016.1007  3s   -127.8002  3p    -81.1834
   5-  1s  -9579.1242  2s  -1169.2916  2p  -1016.2099  3s   -127.8583  3p    -81.2389
   6-  1s  -9579.1362  2s  -1169.2919  2p  -1016.2108  3s   -127.8723  3p    -81.2529
   7-  1s  -9579.1242  2s  -1169.2916  2p  -1016.2099  3s   -127.8583  3p    -81.2389
   8-  1s  -9579.0253  2s  -1169.1829  2p  -1016.1007  3s   -127.8002  3p    -81.1834
   9-  1s  -9579.0544  2s  -1169.2243  2p  -1016.1421  3s   -127.8002  3p    -81.1809
  10-  1s  -9579.0528  2s  -1169.2083  2p  -1016.1269  3s   -127.8015  3p    -81.1827
  11-  1s  -9579.1362  2s  -1169.2919  2p  -1016.2108  3s   -127.8723  3p    -81.2529
  12-  1s  -9579.1296  2s  -1169.2863  2p  -1016.2055  3s   -127.8575  3p    -81.2392
  13-  1s  -9579.0148  2s  -1169.1933  2p  -1016.1090  3s   -127.8126  3p    -81.1947
  14-  1s  -9578.9778  2s  -1169.1386  2p  -1016.0564  3s   -127.7476  3p    -81.1308
  15-  1s  -9578.9778  2s  -1169.1386  2p  -1016.0564  3s   -127.7476  3p    -81.1308
  16-  1s  -9579.0148  2s  -1169.1933  2p  -1016.1090  3s   -127.8126  3p    -81.1947
  17-  1s  -9579.0152  2s  -1169.1890  2p  -1016.1049  3s   -127.8169  3p    -81.1993
  18-  1s  -9579.0152  2s  -1169.1890  2p  -1016.1049  3s   -127.8169  3p    -81.1993
  19-  1s -37373.5892  2s  -5925.9972  2p  -5319.4491  3s  -1253.2593  3p  -1057.6419
       3d   -773.9081  4s   -241.3978  4p   -177.6916  4d    -84.6672
  20-  1s -37373.7478  2s  -5926.1544  2p  -5319.6066  3s  -1253.4121  3p  -1057.7947
       3d   -774.0615  4s   -241.5418  4p   -177.8347  4d    -84.8083
  21-  1s -37373.9394  2s  -5926.3446  2p  -5319.7971  3s  -1253.5980  3p  -1057.9807
       3d   -774.2479  4s   -241.7198  4p   -178.0119  4d    -84.9838
  22-  1s -37373.7478  2s  -5926.1544  2p  -5319.6066  3s  -1253.4121  3p  -1057.7947
       3d   -774.0615  4s   -241.5418  4p   -177.8347  4d    -84.8083
  23-  1s -37373.9394  2s  -5926.3446  2p  -5319.7971  3s  -1253.5980  3p  -1057.9807
       3d   -774.2479  4s   -241.7198  4p   -178.0119  4d    -84.9838
  24-  1s -37374.0577  2s  -5926.4617  2p  -5319.9144  3s  -1253.7128  3p  -1058.0955
       3d   -774.3630  4s   -241.8302  4p   -178.1218  4d    -85.0928
  25-  1s -80953.9212  2s -14319.9974  2p -12386.8134  3s  -3393.8901  3p  -2831.5920
       3d  -2232.8436  4s   -742.3273  4p   -556.8975  4d   -334.0072  4f    -86.2484
  26-  1s -80953.9522  2s -14320.0309  2p -12386.8470  3s  -3393.9224  3p  -2831.6243
       3d  -2232.8763  4s   -742.3583  4p   -556.9285  4d   -334.0382  4f    -86.2792
  27-  1s -80953.9711  2s -14320.0451  2p -12386.8616  3s  -3393.9296  3p  -2831.6314
       3d  -2232.8843  4s   -742.3538  4p   -556.9227  4d   -334.0311  4f    -86.2701
  28-  1s -80953.9554  2s -14320.0314  2p -12386.8477  3s  -3393.9188  3p  -2831.6206
       3d  -2232.8731  4s   -742.3478  4p   -556.9173  4d   -334.0262  4f    -86.2660
  29-  1s -80954.0557  2s -14320.1316  2p -12386.9481  3s  -3394.0137  3p  -2831.7154
       3d  -2232.9688  4s   -742.4340  4p   -557.0025  4d   -334.1107  4f    -86.3490
  30-  1s -80953.8982  2s -14319.9662  2p -12386.7828  3s  -3393.8512  3p  -2831.5530
       3d  -2232.8054  4s   -742.2769  4p   -556.8458  4d   -333.9541  4f    -86.1932
  31-  1s -80953.8917  2s -14319.9607  2p -12386.7772  3s  -3393.8472  3p  -2831.5490
       3d  -2232.8013  4s   -742.2751  4p   -556.8442  4d   -333.9527  4f    -86.1923
  32-  1s -80953.8423  2s -14319.9136  2p -12386.7299  3s  -3393.8013  3p  -2831.5031
       3d  -2232.7553  4s   -742.2308  4p   -556.8001  4d   -333.9088  4f    -86.1487
  33-  1s -80953.8591  2s -14319.9288  2p -12386.7452  3s  -3393.8174  3p  -2831.5193
       3d  -2232.7712  4s   -742.2483  4p   -556.8177  4d   -333.9264  4f    -86.1665
  34-  1s -80953.9577  2s -14320.0310  2p -12386.8473  3s  -3393.9189  3p  -2831.6207
       3d  -2232.8730  4s   -742.3488  4p   -556.9183  4d   -334.0272  4f    -86.2671
  35-  1s -80953.9212  2s -14319.9974  2p -12386.8134  3s  -3393.8901  3p  -2831.5920
       3d  -2232.8436  4s   -742.3273  4p   -556.8975  4d   -334.0072  4f    -86.2484
  36-  1s -80953.9522  2s -14320.0309  2p -12386.8470  3s  -3393.9224  3p  -2831.6243
       3d  -2232.8763  4s   -742.3583  4p   -556.9285  4d   -334.0382  4f    -86.2792
  37-  1s -80953.9577  2s -14320.0310  2p -12386.8473  3s  -3393.9189  3p  -2831.6207
       3d  -2232.8730  4s   -742.3488  4p   -556.9183  4d   -334.0272  4f    -86.2671
  38-  1s -80953.8917  2s -14319.9607  2p -12386.7772  3s  -3393.8472  3p  -2831.5490
       3d  -2232.8013  4s   -742.2751  4p   -556.8442  4d   -333.9527  4f    -86.1923
  39-  1s -80953.8591  2s -14319.9288  2p -12386.7452  3s  -3393.8174  3p  -2831.5193
       3d  -2232.7712  4s   -742.2483  4p   -556.8177  4d   -333.9264  4f    -86.1665
  40-  1s -80953.8423  2s -14319.9136  2p -12386.7299  3s  -3393.8013  3p  -2831.5031
       3d  -2232.7553  4s   -742.2308  4p   -556.8001  4d   -333.9088  4f    -86.1487
  41-  1s -80953.9554  2s -14320.0314  2p -12386.8477  3s  -3393.9188  3p  -2831.6206
       3d  -2232.8731  4s   -742.3478  4p   -556.9173  4d   -334.0262  4f    -86.2660
  42-  1s -80953.8982  2s -14319.9662  2p -12386.7828  3s  -3393.8512  3p  -2831.5530
       3d  -2232.8054  4s   -742.2769  4p   -556.8458  4d   -333.9541  4f    -86.1932
  43-  1s -80954.0557  2s -14320.1316  2p -12386.9481  3s  -3394.0137  3p  -2831.7154
       3d  -2232.9688  4s   -742.4340  4p   -557.0025  4d   -334.1107  4f    -86.3490
  44-  1s -80953.9711  2s -14320.0451  2p -12386.8616  3s  -3393.9296  3p  -2831.6314
       3d  -2232.8843  4s   -742.3538  4p   -556.9227  4d   -334.0311  4f    -86.2701
  45-  1s -80953.8934  2s -14319.9688  2p -12386.7851  3s  -3393.8563  3p  -2831.5581
       3d  -2232.8106  4s   -742.2860  4p   -556.8555  4d   -333.9644  4f    -86.2044
  46-  1s -80953.8934  2s -14319.9688  2p -12386.7851  3s  -3393.8563  3p  -2831.5581
       3d  -2232.8106  4s   -742.2860  4p   -556.8555  4d   -333.9644  4f    -86.2044
  47-  1s -80954.0845  2s -14320.1659  2p -12386.9822  3s  -3394.0502  3p  -2831.7520
       3d  -2233.0054  4s   -742.4739  4p   -557.0429  4d   -334.1517  4f    -86.3906
  48-  1s -80953.9781  2s -14320.0543  2p -12386.8708  3s  -3393.9374  3p  -2831.6392
       3d  -2232.8924  4s   -742.3594  4p   -556.9282  4d   -334.0365  4f    -86.2751
  49-  1s -80954.0385  2s -14320.1176  2p -12386.9340  3s  -3394.0027  3p  -2831.7045
       3d  -2232.9576  4s   -742.4275  4p   -556.9965  4d   -334.1052  4f    -86.3443
  50-  1s -80954.0740  2s -14320.1535  2p -12386.9700  3s  -3394.0356  3p  -2831.7373
       3d  -2232.9909  4s   -742.4558  4p   -557.0245  4d   -334.1328  4f    -86.3711
  51-  1s -80953.9781  2s -14320.0543  2p -12386.8708  3s  -3393.9374  3p  -2831.6392
       3d  -2232.8924  4s   -742.3594  4p   -556.9282  4d   -334.0365  4f    -86.2751
  52-  1s -80954.0740  2s -14320.1535  2p -12386.9700  3s  -3394.0356  3p  -2831.7373
       3d  -2232.9909  4s   -742.4558  4p   -557.0245  4d   -334.1328  4f    -86.3711
  53-  1s -80954.0385  2s -14320.1176  2p -12386.9340  3s  -3394.0027  3p  -2831.7045
       3d  -2232.9576  4s   -742.4275  4p   -556.9965  4d   -334.1052  4f    -86.3443
  54-  1s -80954.0845  2s -14320.1659  2p -12386.9822  3s  -3394.0502  3p  -2831.7520
       3d  -2233.0054  4s   -742.4739  4p   -557.0429  4d   -334.1517  4f    -86.3906
```

The ground state in LAK, on a 6×4×2 mesh, where the Fermi level is at 7.4138 eV. Its core levels, by atom, are:

```
       N       E                     dE             d eps       ncg     rms          rms(c)
DAV:  44     0.215205769791E+04   -0.90325E-05   -0.52317E-05 21720   0.834E-02
   1 F= 0.21520577E+04 E0= 0.21520953E+04  d E =-.752971E-01

the core state eigenenergies are
   1-  1s  -9590.5121  2s  -1174.4850  2p  -1022.1221  3s   -130.2355  3p    -83.2544
   2-  1s  -9590.6085  2s  -1174.5827  2p  -1022.2207  3s   -130.3128  3p    -83.3328
   3-  1s  -9590.4898  2s  -1174.4786  2p  -1022.1147  3s   -130.2288  3p    -83.2479
   4-  1s  -9590.5608  2s  -1174.5326  2p  -1022.1702  3s   -130.2794  3p    -83.3000
   5-  1s  -9590.5470  2s  -1174.5345  2p  -1022.1705  3s   -130.2895  3p    -83.3091
   6-  1s  -9590.6048  2s  -1174.5770  2p  -1022.2147  3s   -130.3128  3p    -83.3312
   7-  1s  -9590.5470  2s  -1174.5345  2p  -1022.1705  3s   -130.2895  3p    -83.3091
   8-  1s  -9590.5608  2s  -1174.5326  2p  -1022.1702  3s   -130.2794  3p    -83.3000
   9-  1s  -9590.4898  2s  -1174.4786  2p  -1022.1147  3s   -130.2288  3p    -83.2479
  10-  1s  -9590.5121  2s  -1174.4850  2p  -1022.1221  3s   -130.2355  3p    -83.2544
  11-  1s  -9590.6048  2s  -1174.5770  2p  -1022.2147  3s   -130.3128  3p    -83.3312
  12-  1s  -9590.6085  2s  -1174.5827  2p  -1022.2207  3s   -130.3128  3p    -83.3328
  13-  1s  -9590.5290  2s  -1174.5171  2p  -1022.1535  3s   -130.2557  3p    -83.2742
  14-  1s  -9590.4757  2s  -1174.4523  2p  -1022.0895  3s   -130.2004  3p    -83.2212
  15-  1s  -9590.4757  2s  -1174.4523  2p  -1022.0895  3s   -130.2004  3p    -83.2212
  16-  1s  -9590.5290  2s  -1174.5171  2p  -1022.1535  3s   -130.2557  3p    -83.2742
  17-  1s  -9590.5341  2s  -1174.5173  2p  -1022.1539  3s   -130.2634  3p    -83.2821
  18-  1s  -9590.5341  2s  -1174.5173  2p  -1022.1539  3s   -130.2634  3p    -83.2821
  19-  1s -37399.6176  2s  -5940.9048  2p  -5335.5629  3s  -1259.1627  3p  -1063.7747
       3d   -780.9518  4s   -244.5320  4p   -180.7172  4d    -87.2276
  20-  1s -37399.7786  2s  -5941.0639  2p  -5335.7223  3s  -1259.3165  3p  -1063.9284
       3d   -781.1062  4s   -244.6756  4p   -180.8598  4d    -87.3686
  21-  1s -37399.9686  2s  -5941.2516  2p  -5335.9104  3s  -1259.4989  3p  -1064.1109
       3d   -781.2892  4s   -244.8485  4p   -181.0318  4d    -87.5388
  22-  1s -37399.7786  2s  -5941.0639  2p  -5335.7223  3s  -1259.3165  3p  -1063.9284
       3d   -781.1062  4s   -244.6756  4p   -180.8598  4d    -87.3686
  23-  1s -37399.9686  2s  -5941.2516  2p  -5335.9104  3s  -1259.4989  3p  -1064.1109
       3d   -781.2892  4s   -244.8485  4p   -181.0318  4d    -87.5388
  24-  1s -37400.0844  2s  -5941.3656  2p  -5336.0246  3s  -1259.6099  3p  -1064.2219
       3d   -781.4006  4s   -244.9541  4p   -181.1369  4d    -87.6427
  25-  1s -80987.6924  2s -14341.2356  2p -12410.1340  3s  -3403.2361  3p  -2841.4850
       3d  -2244.0602  4s   -746.6224  4p   -561.1351  4d   -338.2888  4f    -89.8867
  26-  1s -80987.7053  2s -14341.2524  2p -12410.1507  3s  -3403.2535  3p  -2841.5025
       3d  -2244.0777  4s   -746.6414  4p   -561.1544  4d   -338.3085  4f    -89.9065
  27-  1s -80987.7359  2s -14341.2794  2p -12410.1782  3s  -3403.2725  3p  -2841.5213
       3d  -2244.0977  4s   -746.6470  4p   -561.1586  4d   -338.3113  4f    -89.9071
  28-  1s -80987.7316  2s -14341.2767  2p -12410.1753  3s  -3403.2724  3p  -2841.5213
       3d  -2244.0973  4s   -746.6514  4p   -561.1635  4d   -338.3167  4f    -89.9132
  29-  1s -80987.8301  2s -14341.3762  2p -12410.2750  3s  -3403.3666  3p  -2841.6154
       3d  -2244.1923  4s   -746.7372  4p   -561.2485  4d   -338.4011  4f    -89.9960
  30-  1s -80987.6811  2s -14341.2173  2p -12410.1164  3s  -3403.2088  3p  -2841.4576
       3d  -2244.0338  4s   -746.5813  4p   -561.0924  4d   -338.2446  4f    -89.8398
  31-  1s -80987.6725  2s -14341.2093  2p -12410.1083  3s  -3403.2024  3p  -2841.4513
       3d  -2244.0273  4s   -746.5775  4p   -561.0888  4d   -338.2412  4f    -89.8369
  32-  1s -80987.6041  2s -14341.1438  2p -12410.0425  3s  -3403.1403  3p  -2841.3892
       3d  -2243.9648  4s   -746.5204  4p   -561.0323  4d   -338.1852  4f    -89.7820
  33-  1s -80987.6288  2s -14341.1664  2p -12410.0651  3s  -3403.1628  3p  -2841.4117
       3d  -2243.9872  4s   -746.5426  4p   -561.0544  4d   -338.2071  4f    -89.8039
  34-  1s -80987.7384  2s -14341.2804  2p -12410.1791  3s  -3403.2761  3p  -2841.5250
       3d  -2244.1008  4s   -746.6552  4p   -561.1671  4d   -338.3202  4f    -89.9167
  35-  1s -80987.6924  2s -14341.2356  2p -12410.1340  3s  -3403.2361  3p  -2841.4850
       3d  -2244.0602  4s   -746.6224  4p   -561.1351  4d   -338.2888  4f    -89.8867
  36-  1s -80987.7053  2s -14341.2524  2p -12410.1507  3s  -3403.2535  3p  -2841.5025
       3d  -2244.0777  4s   -746.6414  4p   -561.1544  4d   -338.3085  4f    -89.9065
  37-  1s -80987.7384  2s -14341.2804  2p -12410.1791  3s  -3403.2761  3p  -2841.5250
       3d  -2244.1008  4s   -746.6552  4p   -561.1671  4d   -338.3202  4f    -89.9167
  38-  1s -80987.6725  2s -14341.2093  2p -12410.1083  3s  -3403.2024  3p  -2841.4513
       3d  -2244.0273  4s   -746.5775  4p   -561.0888  4d   -338.2412  4f    -89.8369
  39-  1s -80987.6288  2s -14341.1664  2p -12410.0651  3s  -3403.1628  3p  -2841.4117
       3d  -2243.9872  4s   -746.5426  4p   -561.0544  4d   -338.2071  4f    -89.8039
  40-  1s -80987.6041  2s -14341.1438  2p -12410.0425  3s  -3403.1403  3p  -2841.3892
       3d  -2243.9648  4s   -746.5204  4p   -561.0323  4d   -338.1852  4f    -89.7820
  41-  1s -80987.7316  2s -14341.2767  2p -12410.1753  3s  -3403.2724  3p  -2841.5213
       3d  -2244.0973  4s   -746.6514  4p   -561.1635  4d   -338.3167  4f    -89.9132
  42-  1s -80987.6811  2s -14341.2173  2p -12410.1164  3s  -3403.2088  3p  -2841.4576
       3d  -2244.0338  4s   -746.5813  4p   -561.0924  4d   -338.2446  4f    -89.8398
  43-  1s -80987.8301  2s -14341.3762  2p -12410.2750  3s  -3403.3666  3p  -2841.6154
       3d  -2244.1923  4s   -746.7372  4p   -561.2485  4d   -338.4011  4f    -89.9960
  44-  1s -80987.7359  2s -14341.2794  2p -12410.1782  3s  -3403.2725  3p  -2841.5213
       3d  -2244.0977  4s   -746.6470  4p   -561.1586  4d   -338.3113  4f    -89.9071
  45-  1s -80987.6261  2s -14341.1700  2p -12410.0685  3s  -3403.1696  3p  -2841.4185
       3d  -2243.9938  4s   -746.5548  4p   -561.0675  4d   -338.2211  4f    -89.8188
  46-  1s -80987.6261  2s -14341.1700  2p -12410.0685  3s  -3403.1696  3p  -2841.4185
       3d  -2243.9938  4s   -746.5548  4p   -561.0675  4d   -338.2211  4f    -89.8188
  47-  1s -80987.8514  2s -14341.4030  2p -12410.3015  3s  -3403.3967  3p  -2841.6455
       3d  -2244.2222  4s   -746.7722  4p   -561.2842  4d   -338.4376  4f    -90.0335
  48-  1s -80987.7485  2s -14341.2949  2p -12410.1937  3s  -3403.2856  3p  -2841.5344
       3d  -2244.1113  4s   -746.6567  4p   -561.1681  4d   -338.3208  4f    -89.9158
  49-  1s -80987.7985  2s -14341.3471  2p -12410.2457  3s  -3403.3417  3p  -2841.5906
       3d  -2244.1670  4s   -746.7185  4p   -561.2304  4d   -338.3837  4f    -89.9799
  50-  1s -80987.8418  2s -14341.3917  2p -12410.2904  3s  -3403.3825  3p  -2841.6313
       3d  -2244.2084  4s   -746.7537  4p   -561.2652  4d   -338.4181  4f    -90.0131
  51-  1s -80987.7485  2s -14341.2949  2p -12410.1937  3s  -3403.2856  3p  -2841.5344
       3d  -2244.1113  4s   -746.6567  4p   -561.1681  4d   -338.3208  4f    -89.9158
  52-  1s -80987.8418  2s -14341.3917  2p -12410.2904  3s  -3403.3825  3p  -2841.6313
       3d  -2244.2084  4s   -746.7537  4p   -561.2652  4d   -338.4181  4f    -90.0131
  53-  1s -80987.7985  2s -14341.3471  2p -12410.2457  3s  -3403.3417  3p  -2841.5906
       3d  -2244.1670  4s   -746.7185  4p   -561.2304  4d   -338.3837  4f    -89.9799
  54-  1s -80987.8514  2s -14341.4030  2p -12410.3015  3s  -3403.3967  3p  -2841.6455
       3d  -2244.2222  4s   -746.7722  4p   -561.2842  4d   -338.4376  4f    -90.0335
```

A level's depth is the Fermi level less its own energy:

| Site | Shell | Depth in r²SCAN (eV) | Depth in LAK (eV) |
| --- | --- | --- | --- |
| Zn1 | 2p | 1023.119 | 1029.536 |
| Zn2 | 2p | 1023.198 | 1029.634 |
| Zn3 | 2p | 1023.135 | 1029.528 |
| Zn4 | 2p | 1023.093 | 1029.584 |
| Zn5 | 2p | 1023.202 | 1029.584 |
| Zn6 | 2p | 1023.203 | 1029.628 |
| Zn7 | 2p | 1023.102 | 1029.567 |
| Zn8 | 2p | 1023.049 | 1029.503 |
| Zn9 | 2p | 1023.097 | 1029.568 |
| Ba1 | 3d | 780.901 | 788.366 |
| Ba2 | 3d | 781.054 | 788.520 |
| Ba3 | 3d | 781.240 | 788.703 |
| Ba4 | 3d | 781.356 | 788.814 |
| Au1 | 4f | 93.241 | 97.300 |
| Au2 | 4f | 93.272 | 97.320 |
| Au3 | 4f | 93.263 | 97.321 |
| Au4 | 4f | 93.259 | 97.327 |
| Au5 | 4f | 93.342 | 97.410 |
| Au6 | 4f | 93.186 | 97.254 |
| Au7 | 4f | 93.185 | 97.251 |
| Au8 | 4f | 93.141 | 97.196 |
| Au9 | 4f | 93.159 | 97.218 |
| Au10 | 4f | 93.260 | 97.330 |
| Au11 | 4f | 93.197 | 97.233 |
| Au12 | 4f | 93.383 | 97.447 |
| Au13 | 4f | 93.268 | 97.330 |
| Au14 | 4f | 93.337 | 97.394 |
| Au15 | 4f | 93.364 | 97.427 |

Its holes are made in a supercell of 108 atoms, in which a hole's images lie at least 9.5 Å away. It has no gap, so the electron stays in the cell, at the Fermi level.

A hole in Zn1's 2p shell, on a 4×4×2 mesh. The settings with the hole are below, and then the last cycles without it and with it.

```
ENCUT = 450
LREAL = Auto
NBANDS = 655
ISMEAR = 0
SIGMA = 0.1
METAGGA = R2SCAN
ICORELEVEL = 2
CLNT = 1
CLN = 2
CLL = 1
CLZ = 1
NELECT = 1213.0

       N       E                     dE             d eps       ncg     rms          rms(c)
DAV:  11    -0.371896955171E+04   -0.41347E-03   -0.27499E-03 38115   0.267E-01    0.747E-02
DAV:  12    -0.371896962092E+04   -0.69204E-04   -0.64382E-04 21645   0.950E-02
   1 F= -.37189696E+04 E0= -.37188877E+04  d E =-.163781E+00
the core state eigenenergies are
   1-  1s  -9580.1276  2s  -1170.2771  2p  -1017.1972  3s   -128.8413  3p    -82.2218

       N       E                     dE             d eps       ncg     rms          rms(c)
DAV:  10    -0.403076101484E+04    0.13451E-03   -0.27833E-03 37995   0.167E-01    0.126E-01
DAV:  11    -0.403076112065E+04   -0.10581E-03   -0.65501E-04 23700   0.626E-02
   1 F= -.40307611E+04 E0= -.40306800E+04  d E =-.162250E+00
```

VASP's list of core levels for the supercell without the hole has it at -1017.1972 eV, and that run has its Fermi level at 5.9344 eV. So the hole adds (-4030.680) − (-3718.888) + (-1017.197) − (5.934) = -1334.924 eV to the level's depth.

A hole in Zn4's 2p shell, on a 4×4×2 mesh. The settings with the hole are below, and then the last cycles without it and with it.

```
ENCUT = 450
LREAL = Auto
NBANDS = 655
ISMEAR = 0
SIGMA = 0.1
METAGGA = R2SCAN
ICORELEVEL = 2
CLNT = 1
CLN = 2
CLL = 1
CLZ = 1
NELECT = 1213.0

       N       E                     dE             d eps       ncg     rms          rms(c)
DAV:  11    -0.371897143562E+04   -0.30071E-03   -0.14363E-03 31005   0.172E-01    0.631E-02
DAV:  12    -0.371897146994E+04   -0.34320E-04   -0.35828E-04 19800   0.934E-02
   1 F= -.37189715E+04 E0= -.37188896E+04  d E =-.163802E+00
the core state eigenenergies are
   1-  1s  -9580.1253  2s  -1170.2755  2p  -1017.1953  3s   -128.8537  3p    -82.2359

       N       E                     dE             d eps       ncg     rms          rms(c)
DAV:  10    -0.403072075891E+04    0.63003E-04   -0.25154E-03 36285   0.188E-01    0.160E-01
DAV:  11    -0.403072086635E+04   -0.10745E-03   -0.57146E-04 22755   0.779E-02
   1 F= -.40307209E+04 E0= -.40306361E+04  d E =-.169443E+00
```

VASP's list of core levels for the supercell without the hole has it at -1017.1953 eV, and that run has its Fermi level at 5.9343 eV. So the hole adds (-4030.636) − (-3718.890) + (-1017.195) − (5.934) = -1334.876 eV to the level's depth.

The hole in Ba1 gave nothing, since it ran out of time.

A hole in Ba3's 3d shell, on a 4×4×2 mesh. The settings with the hole are below, and then the last cycles without it and with it.

```
ENCUT = 450
LREAL = Auto
NBANDS = 655
ISMEAR = 0
SIGMA = 0.1
METAGGA = R2SCAN
ICORELEVEL = 2
CLNT = 2
CLN = 3
CLL = 2
CLZ = 1
NELECT = 1213.0

       N       E                     dE             d eps       ncg     rms          rms(c)
DAV:  14    -0.372037782503E+04    0.14773E-03   -0.17798E-03 29790   0.137E-01    0.829E-02
DAV:  15    -0.372037791626E+04   -0.91231E-04   -0.29797E-04 20370   0.879E-02
   1 F= -.37203779E+04 E0= -.37202960E+04  d E =-.163900E+00
the core state eigenenergies are
  37-  1s -37374.9572  2s  -5927.3622  2p  -5320.8147  3s  -1254.6154  3p  -1058.9980
       3d   -775.2653  4s   -242.7368  4p   -179.0288  4d    -86.0006

       N       E                     dE             d eps       ncg     rms          rms(c)
DAV:  74    -0.374810184691E+04    0.28419E-03   -0.37284E-04 15135   0.274E-02    0.247E-01
DAV:  75    -0.374810187434E+04   -0.27436E-04   -0.16542E-05 14100   0.128E-02
   1 F= -.37481019E+04 E0= -.37480101E+04  d E =-.183573E+00
```

VASP's list of core levels for the supercell without the hole has it at -775.2653 eV, and that run has its Fermi level at 5.9617 eV. So the hole adds (-3748.010) − (-3720.296) + (-775.265) − (5.962) = -808.941 eV to the level's depth.

A hole in Au10's 4f shell, on a 4×4×2 mesh. The settings with the hole are below, and then the last cycles without it and with it.

```
ENCUT = 450
LREAL = Auto
NBANDS = 659
ISMEAR = 0
SIGMA = 0.1
NELECT = 1221.0
METAGGA = R2SCAN
ICORELEVEL = 2
CLNT = 3
CLN = 4
CLL = 3
CLZ = 1

       N       E                     dE             d eps       ncg     rms          rms(c)
DAV:  12    -0.371824069490E+04   -0.19525E-03   -0.66376E-04 23820   0.978E-02    0.514E-02
DAV:  13    -0.371824068428E+04    0.10624E-04   -0.13589E-04 14250   0.718E-02
   1 F= -.37182407E+04 E0= -.37181588E+04  d E =-.163771E+00
the core state eigenenergies are
  49-  1s -80955.0536  2s -14321.1277  2p -12387.9441  3s  -3395.0125  3p  -2832.7143
       3d  -2233.9671  4s   -743.4375  4p   -558.0064  4d   -335.1148  4f    -87.3536

       N       E                     dE             d eps       ncg     rms          rms(c)
DAV:  12    -0.408265013923E+04    0.12494E-03   -0.19888E-03 32775   0.164E-01    0.144E-01
DAV:  13    -0.408265007473E+04    0.64501E-04   -0.54006E-04 26475   0.558E-02
   1 F= -.40826501E+04 E0= -.40825648E+04  d E =-.170603E+00
```

VASP's list of core levels for the supercell without the hole has it at -87.3536 eV, and that run has its Fermi level at 5.9068 eV. So the hole adds (-4082.565) − (-3718.159) + (-87.354) − (5.907) = -457.666 eV to the level's depth.

A hole in Au11's 4f shell, on a 4×4×2 mesh. The settings with the hole are below, and then the last cycles without it and with it.

```
ENCUT = 450
LREAL = Auto
NBANDS = 659
ISMEAR = 0
SIGMA = 0.1
NELECT = 1221.0
METAGGA = R2SCAN
ICORELEVEL = 2
CLNT = 3
CLN = 4
CLL = 3
CLZ = 1

       N       E                     dE             d eps       ncg     rms          rms(c)
DAV:  23    -0.371824309760E+04    0.11263E-03   -0.42105E-04 20535   0.795E-02    0.234E-01
DAV:  24    -0.371824313377E+04   -0.36165E-04   -0.20306E-04 15660   0.110E-01
   1 F= -.37182431E+04 E0= -.37181612E+04  d E =-.163768E+00
the core state eigenenergies are
  49-  1s -80954.9687  2s -14321.0464  2p -12387.8626  3s  -3394.9351  3p  -2832.6370
       3d  -2233.8894  4s   -743.3663  4p   -557.9360  4d   -335.0451  4f    -87.2850

       N       E                     dE             d eps       ncg     rms          rms(c)
DAV:  12    -0.408273583706E+04    0.11911E-03   -0.19775E-04 18390   0.582E-02    0.245E-01
DAV:  13    -0.408273576288E+04    0.74182E-04   -0.19776E-04 16335   0.445E-02
   1 F= -.40827358E+04 E0= -.40826539E+04  d E =-.163736E+00
```

VASP's list of core levels for the supercell without the hole has it at -87.2850 eV, and that run has its Fermi level at 5.9067 eV. So the hole adds (-4082.654) − (-3718.161) + (-87.285) − (5.907) = -457.684 eV to the level's depth.

| Site | Depth (eV) | Hole taken from | What it adds (eV) | Sum (eV) |
| --- | --- | --- | --- | --- |
| Zn1 | 1023.119 | Zn1 | -1334.924 | -311.804 |
| Zn2 | 1023.198 | Zn1 | -1334.924 | -311.726 |
| Zn3 | 1023.135 | Zn1 | -1334.924 | -311.789 |
| Zn4 | 1023.093 | Zn4 | -1334.876 | -311.783 |
| Zn5 | 1023.202 | Zn1 | -1334.924 | -311.721 |
| Zn6 | 1023.203 | Zn1 | -1334.924 | -311.721 |
| Zn7 | 1023.102 | Zn1 | -1334.924 | -311.822 |
| Zn8 | 1023.049 | Zn4 | -1334.876 | -311.827 |
| Zn9 | 1023.097 | Zn1 | -1334.924 | -311.826 |
| Ba1 | 780.901 | Ba3 | -808.941 | -28.041 |
| Ba2 | 781.054 | Ba3 | -808.941 | -27.887 |
| Ba3 | 781.240 | Ba3 | -808.941 | -27.701 |
| Ba4 | 781.356 | Ba3 | -808.941 | -27.586 |
| Au1 | 93.241 | Au11 | -457.684 | -364.443 |
| Au2 | 93.272 | Au10 | -457.666 | -364.395 |
| Au3 | 93.263 | Au10 | -457.666 | -364.404 |
| Au4 | 93.259 | Au10 | -457.666 | -364.408 |
| Au5 | 93.342 | Au10 | -457.666 | -364.325 |
| Au6 | 93.186 | Au11 | -457.684 | -364.499 |
| Au7 | 93.185 | Au11 | -457.684 | -364.500 |
| Au8 | 93.141 | Au11 | -457.684 | -364.543 |
| Au9 | 93.159 | Au10 | -457.666 | -364.507 |
| Au10 | 93.260 | Au10 | -457.666 | -364.407 |
| Au11 | 93.197 | Au11 | -457.684 | -364.487 |
| Au12 | 93.383 | Au10 | -457.666 | -364.283 |
| Au13 | 93.268 | Au10 | -457.666 | -364.399 |
| Au14 | 93.337 | Au10 | -457.666 | -364.330 |
| Au15 | 93.364 | Au10 | -457.666 | -364.303 |

### BaZn2Au5, a competing phase

Within 0.02 Å its space group is Pnma, and its cell of 32 atoms has these vectors in Å, which fix x, y and z: a₁ = (0.0000, -7.1296, 0.0000); a₂ = (-9.0284, 0.0000, 0.0000); a₃ = (0.0000, 0.0000, -10.0341). Each atom's number in VASP's tables for this cell (a supercell has its own), its site and its fractional coordinates are:

(This output is printed above, under “Field gradients at the nuclei of BaZn3Au5, polymorph F1”.)

(This table is printed above, under “Field gradients at the nuclei of BaZn3Au5, polymorph F1”.)

The ground state in r²SCAN, on a 5×4×4 mesh, where the Fermi level is at 6.9909 eV. Its core levels, by atom, are:

```
       N       E                     dE             d eps       ncg     rms          rms(c)
DAV:  11    -0.119562250632E+04   -0.10366E-05   -0.18525E-05 11384   0.364E-02
   1 F= -.11956225E+04 E0= -.11956027E+04  d E =-.395167E-01

the core state eigenenergies are
   1-  1s  -9578.9012  2s  -1169.0612  2p  -1015.9783  3s   -127.6967  3p    -81.0801
   2-  1s  -9578.9012  2s  -1169.0612  2p  -1015.9783  3s   -127.6967  3p    -81.0801
   3-  1s  -9578.9012  2s  -1169.0612  2p  -1015.9783  3s   -127.6967  3p    -81.0801
   4-  1s  -9578.9012  2s  -1169.0612  2p  -1015.9783  3s   -127.6967  3p    -81.0801
   5-  1s  -9578.8220  2s  -1168.9693  2p  -1015.8877  3s   -127.5997  3p    -80.9830
   6-  1s  -9578.8220  2s  -1168.9693  2p  -1015.8877  3s   -127.5997  3p    -80.9830
   7-  1s  -9578.8220  2s  -1168.9693  2p  -1015.8877  3s   -127.5997  3p    -80.9830
   8-  1s  -9578.8220  2s  -1168.9693  2p  -1015.8877  3s   -127.5997  3p    -80.9830
   9-  1s -37373.7713  2s  -5926.1767  2p  -5319.6293  3s  -1253.4291  3p  -1057.8118
       3d   -774.0792  4s   -241.5495  4p   -177.8415  4d    -84.8134
  10-  1s -37373.7713  2s  -5926.1767  2p  -5319.6293  3s  -1253.4291  3p  -1057.8118
       3d   -774.0792  4s   -241.5495  4p   -177.8415  4d    -84.8134
  11-  1s -37373.7713  2s  -5926.1767  2p  -5319.6293  3s  -1253.4291  3p  -1057.8118
       3d   -774.0792  4s   -241.5495  4p   -177.8415  4d    -84.8134
  12-  1s -37373.7713  2s  -5926.1767  2p  -5319.6293  3s  -1253.4291  3p  -1057.8118
       3d   -774.0792  4s   -241.5495  4p   -177.8415  4d    -84.8134
  13-  1s -80953.8565  2s -14319.9298  2p -12386.7463  3s  -3393.8175  3p  -2831.5193
       3d  -2232.7715  4s   -742.2484  4p   -556.8181  4d   -333.9271  4f    -86.1672
  14-  1s -80953.8565  2s -14319.9298  2p -12386.7463  3s  -3393.8175  3p  -2831.5193
       3d  -2232.7715  4s   -742.2484  4p   -556.8181  4d   -333.9271  4f    -86.1672
  15-  1s -80953.8565  2s -14319.9298  2p -12386.7463  3s  -3393.8175  3p  -2831.5193
       3d  -2232.7715  4s   -742.2484  4p   -556.8181  4d   -333.9271  4f    -86.1672
  16-  1s -80953.8565  2s -14319.9298  2p -12386.7463  3s  -3393.8175  3p  -2831.5193
       3d  -2232.7715  4s   -742.2484  4p   -556.8181  4d   -333.9271  4f    -86.1672
  17-  1s -80953.8565  2s -14319.9298  2p -12386.7463  3s  -3393.8175  3p  -2831.5193
       3d  -2232.7715  4s   -742.2484  4p   -556.8181  4d   -333.9271  4f    -86.1672
  18-  1s -80953.8565  2s -14319.9298  2p -12386.7463  3s  -3393.8175  3p  -2831.5193
       3d  -2232.7715  4s   -742.2484  4p   -556.8181  4d   -333.9271  4f    -86.1672
  19-  1s -80953.8565  2s -14319.9298  2p -12386.7463  3s  -3393.8175  3p  -2831.5193
       3d  -2232.7715  4s   -742.2484  4p   -556.8181  4d   -333.9271  4f    -86.1672
  20-  1s -80953.8565  2s -14319.9298  2p -12386.7463  3s  -3393.8175  3p  -2831.5193
       3d  -2232.7715  4s   -742.2484  4p   -556.8181  4d   -333.9271  4f    -86.1672
  21-  1s -80953.6823  2s -14319.7449  2p -12386.5616  3s  -3393.6297  3p  -2831.3315
       3d  -2232.5835  4s   -742.0558  4p   -556.6247  4d   -333.7327  4f    -85.9719
  22-  1s -80953.6823  2s -14319.7449  2p -12386.5616  3s  -3393.6297  3p  -2831.3315
       3d  -2232.5835  4s   -742.0558  4p   -556.6247  4d   -333.7327  4f    -85.9719
  23-  1s -80953.6823  2s -14319.7449  2p -12386.5616  3s  -3393.6297  3p  -2831.3315
       3d  -2232.5835  4s   -742.0558  4p   -556.6247  4d   -333.7327  4f    -85.9719
  24-  1s -80953.6823  2s -14319.7449  2p -12386.5616  3s  -3393.6297  3p  -2831.3315
       3d  -2232.5835  4s   -742.0558  4p   -556.6247  4d   -333.7327  4f    -85.9719
  25-  1s -80953.6823  2s -14319.7449  2p -12386.5616  3s  -3393.6297  3p  -2831.3315
       3d  -2232.5835  4s   -742.0558  4p   -556.6247  4d   -333.7327  4f    -85.9719
  26-  1s -80953.6823  2s -14319.7449  2p -12386.5616  3s  -3393.6297  3p  -2831.3315
       3d  -2232.5835  4s   -742.0558  4p   -556.6247  4d   -333.7327  4f    -85.9719
  27-  1s -80953.6823  2s -14319.7449  2p -12386.5616  3s  -3393.6297  3p  -2831.3315
       3d  -2232.5835  4s   -742.0558  4p   -556.6247  4d   -333.7327  4f    -85.9719
  28-  1s -80953.6823  2s -14319.7449  2p -12386.5616  3s  -3393.6297  3p  -2831.3315
       3d  -2232.5835  4s   -742.0558  4p   -556.6247  4d   -333.7327  4f    -85.9719
  29-  1s -80953.8942  2s -14319.9740  2p -12386.7900  3s  -3393.8656  3p  -2831.5675
       3d  -2232.8196  4s   -742.3011  4p   -556.8712  4d   -333.9808  4f    -86.2218
  30-  1s -80953.8942  2s -14319.9740  2p -12386.7900  3s  -3393.8656  3p  -2831.5675
       3d  -2232.8196  4s   -742.3011  4p   -556.8712  4d   -333.9808  4f    -86.2218
  31-  1s -80953.8942  2s -14319.9740  2p -12386.7900  3s  -3393.8656  3p  -2831.5675
       3d  -2232.8196  4s   -742.3011  4p   -556.8712  4d   -333.9808  4f    -86.2218
  32-  1s -80953.8942  2s -14319.9740  2p -12386.7900  3s  -3393.8656  3p  -2831.5675
       3d  -2232.8196  4s   -742.3011  4p   -556.8712  4d   -333.9808  4f    -86.2218
```

The ground state in LAK, on a 5×4×4 mesh, where the Fermi level is at 7.4239 eV. Its core levels, by atom, are:

```
       N       E                     dE             d eps       ncg     rms          rms(c)
DAV:  13     0.137508235555E+04   -0.10335E-05   -0.85101E-06  9936   0.240E-02
   1 F= 0.13750824E+04 E0= 0.13751027E+04  d E =-.407080E-01

the core state eigenenergies are
   1-  1s  -9590.3833  2s  -1174.3594  2p  -1021.9955  3s   -130.1397  3p    -83.1603
   2-  1s  -9590.3833  2s  -1174.3594  2p  -1021.9955  3s   -130.1397  3p    -83.1603
   3-  1s  -9590.3833  2s  -1174.3594  2p  -1021.9955  3s   -130.1397  3p    -83.1603
   4-  1s  -9590.3833  2s  -1174.3594  2p  -1021.9955  3s   -130.1397  3p    -83.1603
   5-  1s  -9590.3127  2s  -1174.2750  2p  -1021.9126  3s   -130.0409  3p    -83.0617
   6-  1s  -9590.3127  2s  -1174.2750  2p  -1021.9126  3s   -130.0409  3p    -83.0617
   7-  1s  -9590.3127  2s  -1174.2750  2p  -1021.9126  3s   -130.0409  3p    -83.0617
   8-  1s  -9590.3127  2s  -1174.2750  2p  -1021.9126  3s   -130.0409  3p    -83.0617
   9-  1s -37399.8184  2s  -5941.1016  2p  -5335.7605  3s  -1259.3478  3p  -1063.9598
       3d   -781.1383  4s   -244.6962  4p   -180.8795  4d    -87.3868
  10-  1s -37399.8184  2s  -5941.1016  2p  -5335.7605  3s  -1259.3478  3p  -1063.9598
       3d   -781.1383  4s   -244.6962  4p   -180.8795  4d    -87.3868
  11-  1s -37399.8184  2s  -5941.1016  2p  -5335.7605  3s  -1259.3478  3p  -1063.9598
       3d   -781.1383  4s   -244.6962  4p   -180.8795  4d    -87.3868
  12-  1s -37399.8184  2s  -5941.1016  2p  -5335.7605  3s  -1259.3478  3p  -1063.9598
       3d   -781.1383  4s   -244.6962  4p   -180.8795  4d    -87.3868
  13-  1s -80987.6069  2s -14341.1487  2p -12410.0475  3s  -3403.1442  3p  -2841.3931
       3d  -2243.9687  4s   -746.5240  4p   -561.0363  4d   -338.1895  4f    -89.7857
  14-  1s -80987.6069  2s -14341.1487  2p -12410.0475  3s  -3403.1442  3p  -2841.3931
       3d  -2243.9687  4s   -746.5240  4p   -561.0363  4d   -338.1895  4f    -89.7857
  15-  1s -80987.6069  2s -14341.1487  2p -12410.0475  3s  -3403.1442  3p  -2841.3931
       3d  -2243.9687  4s   -746.5240  4p   -561.0363  4d   -338.1895  4f    -89.7857
  16-  1s -80987.6069  2s -14341.1487  2p -12410.0475  3s  -3403.1442  3p  -2841.3931
       3d  -2243.9687  4s   -746.5240  4p   -561.0363  4d   -338.1895  4f    -89.7857
  17-  1s -80987.6069  2s -14341.1487  2p -12410.0475  3s  -3403.1442  3p  -2841.3931
       3d  -2243.9687  4s   -746.5240  4p   -561.0363  4d   -338.1895  4f    -89.7857
  18-  1s -80987.6069  2s -14341.1487  2p -12410.0475  3s  -3403.1442  3p  -2841.3931
       3d  -2243.9687  4s   -746.5240  4p   -561.0363  4d   -338.1895  4f    -89.7857
  19-  1s -80987.6069  2s -14341.1487  2p -12410.0475  3s  -3403.1442  3p  -2841.3931
       3d  -2243.9687  4s   -746.5240  4p   -561.0363  4d   -338.1895  4f    -89.7857
  20-  1s -80987.6069  2s -14341.1487  2p -12410.0475  3s  -3403.1442  3p  -2841.3931
       3d  -2243.9687  4s   -746.5240  4p   -561.0363  4d   -338.1895  4f    -89.7857
  21-  1s -80987.4186  2s -14340.9492  2p -12409.8484  3s  -3402.9420  3p  -2841.1909
       3d  -2243.7664  4s   -746.3172  4p   -560.8284  4d   -337.9805  4f    -89.5761
  22-  1s -80987.4186  2s -14340.9492  2p -12409.8484  3s  -3402.9420  3p  -2841.1909
       3d  -2243.7664  4s   -746.3172  4p   -560.8284  4d   -337.9805  4f    -89.5761
  23-  1s -80987.4186  2s -14340.9492  2p -12409.8484  3s  -3402.9420  3p  -2841.1909
       3d  -2243.7664  4s   -746.3172  4p   -560.8284  4d   -337.9805  4f    -89.5761
  24-  1s -80987.4186  2s -14340.9492  2p -12409.8484  3s  -3402.9420  3p  -2841.1909
       3d  -2243.7664  4s   -746.3172  4p   -560.8284  4d   -337.9805  4f    -89.5761
  25-  1s -80987.4186  2s -14340.9492  2p -12409.8484  3s  -3402.9420  3p  -2841.1909
       3d  -2243.7664  4s   -746.3172  4p   -560.8284  4d   -337.9805  4f    -89.5761
  26-  1s -80987.4186  2s -14340.9492  2p -12409.8484  3s  -3402.9420  3p  -2841.1909
       3d  -2243.7664  4s   -746.3172  4p   -560.8284  4d   -337.9805  4f    -89.5761
  27-  1s -80987.4186  2s -14340.9492  2p -12409.8484  3s  -3402.9420  3p  -2841.1909
       3d  -2243.7664  4s   -746.3172  4p   -560.8284  4d   -337.9805  4f    -89.5761
  28-  1s -80987.4186  2s -14340.9492  2p -12409.8484  3s  -3402.9420  3p  -2841.1909
       3d  -2243.7664  4s   -746.3172  4p   -560.8284  4d   -337.9805  4f    -89.5761
  29-  1s -80987.6336  2s -14341.1821  2p -12410.0804  3s  -3403.1824  3p  -2841.4313
       3d  -2244.0068  4s   -746.5685  4p   -561.0814  4d   -338.2354  4f    -89.8331
  30-  1s -80987.6336  2s -14341.1821  2p -12410.0804  3s  -3403.1824  3p  -2841.4313
       3d  -2244.0068  4s   -746.5685  4p   -561.0814  4d   -338.2354  4f    -89.8331
  31-  1s -80987.6336  2s -14341.1821  2p -12410.0804  3s  -3403.1824  3p  -2841.4313
       3d  -2244.0068  4s   -746.5685  4p   -561.0814  4d   -338.2354  4f    -89.8331
  32-  1s -80987.6336  2s -14341.1821  2p -12410.0804  3s  -3403.1824  3p  -2841.4313
       3d  -2244.0068  4s   -746.5685  4p   -561.0814  4d   -338.2354  4f    -89.8331
```

A level's depth is the Fermi level less its own energy:

| Site | Shell | Depth in r²SCAN (eV) | Depth in LAK (eV) |
| --- | --- | --- | --- |
| Zn1 | 2p | 1022.969 | 1029.419 |
| Zn2 | 2p | 1022.879 | 1029.337 |
| Ba1 | 3d | 781.070 | 788.562 |
| Au1 | 4f | 93.158 | 97.210 |
| Au2 | 4f | 92.963 | 97.000 |
| Au3 | 4f | 93.213 | 97.257 |

Its holes are made in a supercell of 64 atoms, in which a hole's images lie at least 11.5 Å away. It has no gap, so the electron stays in the cell, at the Fermi level.

A hole in Zn1's 2p shell, on a 3×3×3 mesh. The settings with the hole are below, and then the last cycles without it and with it.

```
ENCUT = 450
LREAL = Auto
NBANDS = 385
ISMEAR = 0
SIGMA = 0.1
METAGGA = R2SCAN
ICORELEVEL = 2
CLNT = 1
CLN = 2
CLL = 1
CLZ = 1
NELECT = 713.0

       N       E                     dE             d eps       ncg     rms          rms(c)
DAV:   7    -0.240841060678E+04   -0.16677E-04   -0.10600E-03 11656   0.230E-01    0.496E-02
DAV:   8    -0.240841057968E+04    0.27101E-04   -0.10512E-04  5008   0.793E-02
   1 F= -.24084106E+04 E0= -.24083700E+04  d E =-.812217E-01
the core state eigenenergies are
   1-  1s  -9579.7927  2s  -1169.9450  2p  -1016.8642  3s   -128.5393  3p    -81.9214

       N       E                     dE             d eps       ncg     rms          rms(c)
DAV:   9    -0.272030713038E+04   -0.14767E-03   -0.19903E-03 10768   0.140E-01    0.138E-01
DAV:  10    -0.272030714774E+04   -0.17359E-04   -0.48893E-04  8152   0.910E-02
   1 F= -.27203071E+04 E0= -.27202662E+04  d E =-.819124E-01
```

VASP's list of core levels for the supercell without the hole has it at -1016.8642 eV, and that run has its Fermi level at 6.1264 eV. So the hole adds (-2720.266) − (-2408.370) + (-1016.864) − (6.126) = -1334.887 eV to the level's depth.

A hole in Zn2's 2p shell, on a 3×3×3 mesh. The settings with the hole are below, and then the last cycles without it and with it.

```
ENCUT = 450
LREAL = Auto
NBANDS = 385
ISMEAR = 0
SIGMA = 0.1
METAGGA = R2SCAN
ICORELEVEL = 2
CLNT = 1
CLN = 2
CLL = 1
CLZ = 1
NELECT = 713.0

       N       E                     dE             d eps       ncg     rms          rms(c)
DAV:   7    -0.240840889954E+04   -0.88336E-04   -0.21717E-03 13080   0.210E-01    0.585E-02
DAV:   8    -0.240840885816E+04    0.41376E-04   -0.17522E-04  5768   0.756E-02
   1 F= -.24084089E+04 E0= -.24083682E+04  d E =-.812276E-01
the core state eigenenergies are
   1-  1s  -9579.7097  2s  -1169.8493  2p  -1016.7697  3s   -128.4417  3p    -81.8240

       N       E                     dE             d eps       ncg     rms          rms(c)
DAV:   9    -0.272035489247E+04   -0.15868E-03   -0.19992E-03 10936   0.139E-01    0.138E-01
DAV:  10    -0.272035493292E+04   -0.40455E-04   -0.52487E-04  8296   0.752E-02
   1 F= -.27203549E+04 E0= -.27203146E+04  d E =-.806550E-01
```

VASP's list of core levels for the supercell without the hole has it at -1016.7697 eV, and that run has its Fermi level at 6.1265 eV. So the hole adds (-2720.315) − (-2408.368) + (-1016.770) − (6.127) = -1334.843 eV to the level's depth.

The hole in Ba1 gave nothing, since the electrons didn't settle.

A hole in Au1's 4f shell, on a 3×3×3 mesh. The settings with the hole are below, and then the last cycles without it and with it.

```
ENCUT = 450
LREAL = Auto
NBANDS = 389
ISMEAR = 0
SIGMA = 0.1
NELECT = 721.0
METAGGA = R2SCAN
ICORELEVEL = 2
CLNT = 3
CLN = 4
CLL = 3
CLZ = 1

       N       E                     dE             d eps       ncg     rms          rms(c)
DAV:   8    -0.240768114758E+04   -0.31646E-03   -0.41155E-03 14552   0.165E-01    0.823E-02
DAV:   9    -0.240768111774E+04    0.29834E-04   -0.17948E-04  7368   0.131E-01
   1 F= -.24076811E+04 E0= -.24076405E+04  d E =-.811988E-01
the core state eigenenergies are
  25-  1s -80954.7703  2s -14320.8445  2p -12387.6610  3s  -3394.7302  3p  -2832.4320
       3d  -2233.6846  4s   -743.1577  4p   -557.7270  4d   -334.8357  4f    -87.0750

       N       E                     dE             d eps       ncg     rms          rms(c)
DAV:  11    -0.277215194166E+04    0.32757E-04   -0.91564E-04 14912   0.123E-01    0.171E-01
DAV:  12    -0.277215193534E+04    0.63205E-05   -0.31476E-04  8624   0.122E-01
   1 F= -.27721519E+04 E0= -.27721105E+04  d E =-.827804E-01
```

VASP's list of core levels for the supercell without the hole has it at -87.0750 eV, and that run has its Fermi level at 6.0814 eV. So the hole adds (-2772.111) − (-2407.641) + (-87.075) − (6.081) = -457.626 eV to the level's depth.

A hole in Au2's 4f shell, on a 3×3×3 mesh. The settings with the hole are below, and then the last cycles without it and with it.

```
ENCUT = 450
LREAL = Auto
NBANDS = 389
ISMEAR = 0
SIGMA = 0.1
NELECT = 721.0
METAGGA = R2SCAN
ICORELEVEL = 2
CLNT = 3
CLN = 4
CLL = 3
CLZ = 1

       N       E                     dE             d eps       ncg     rms          rms(c)
DAV:   8    -0.240767946387E+04   -0.23599E-03   -0.35968E-03 14968   0.165E-01    0.704E-02
DAV:   9    -0.240767944195E+04    0.21922E-04   -0.16741E-04  7088   0.106E-01
   1 F= -.24076794E+04 E0= -.24076388E+04  d E =-.812876E-01
the core state eigenenergies are
  25-  1s -80954.5952  2s -14320.6588  2p -12387.4756  3s  -3394.5412  3p  -2832.2430
       3d  -2233.4955  4s   -742.9633  4p   -557.5317  4d   -334.6393  4f    -86.8776

       N       E                     dE             d eps       ncg     rms          rms(c)
DAV:  11    -0.277237155850E+04    0.14030E-04   -0.10045E-03 15704   0.149E-01    0.320E-01
DAV:  12    -0.277237155280E+04    0.56972E-05   -0.29112E-04  8184   0.106E-01
   1 F= -.27723716E+04 E0= -.27723311E+04  d E =-.808256E-01
```

VASP's list of core levels for the supercell without the hole has it at -86.8776 eV, and that run has its Fermi level at 6.0814 eV. So the hole adds (-2772.331) − (-2407.639) + (-86.878) − (6.081) = -457.651 eV to the level's depth.

| Site | Depth (eV) | Hole taken from | What it adds (eV) | Sum (eV) |
| --- | --- | --- | --- | --- |
| Zn1 | 1022.969 | Zn1 | -1334.887 | -311.918 |
| Zn2 | 1022.879 | Zn2 | -1334.843 | -311.964 |
| Au1 | 93.158 | Au1 | -457.626 | -364.468 |
| Au2 | 92.963 | Au2 | -457.651 | -364.689 |
| Au3 | 93.213 | Au2 | -457.651 | -364.439 |

### BaZn2Au3, a competing phase

Within 0.02 Å its space group is Cmcm, and its cell of 12 atoms has these vectors in Å, which fix x, y and z: a₁ = (0.0000, 0.0000, 5.4864); a₂ = (5.4653, -4.2637, 0.0000); a₃ = (5.4653, 4.2637, 0.0000). Each atom's number in VASP's tables for this cell (a supercell has its own), its site and its fractional coordinates are:

(This output is printed above, under “Field gradients at the nuclei of BaZn3Au5, polymorph F1”.)

(This table is printed above, under “Field gradients at the nuclei of BaZn3Au5, polymorph F1”.)

The ground state in r²SCAN, on a 6×5×5 mesh, where the Fermi level is at 6.7604 eV. Its core levels, by atom, are:

```
       N       E                     dE             d eps       ncg     rms          rms(c)
DAV:  11    -0.397336479927E+03   -0.11011E-05   -0.28745E-06  4976   0.243E-02
   1 F= -.39733648E+03 E0= -.39732415E+03  d E =-.246531E-01

the core state eigenenergies are
   1-  1s  -9579.1810  2s  -1169.3447  2p  -1016.2623  3s   -127.9443  3p    -81.3257
   2-  1s  -9579.1810  2s  -1169.3447  2p  -1016.2623  3s   -127.9443  3p    -81.3257
   3-  1s  -9579.1810  2s  -1169.3447  2p  -1016.2623  3s   -127.9443  3p    -81.3257
   4-  1s  -9579.1810  2s  -1169.3447  2p  -1016.2623  3s   -127.9443  3p    -81.3257
   5-  1s -37374.6088  2s  -5927.0096  2p  -5320.4627  3s  -1254.2571  3p  -1058.6398
       3d   -774.9076  4s   -242.3687  4p   -178.6598  4d    -85.6294
   6-  1s -37374.6088  2s  -5927.0096  2p  -5320.4627  3s  -1254.2571  3p  -1058.6398
       3d   -774.9076  4s   -242.3687  4p   -178.6598  4d    -85.6294
   7-  1s -80954.3022  2s -14320.3827  2p -12387.1994  3s  -3394.2637  3p  -2831.9655
       3d  -2233.2191  4s   -742.6839  4p   -557.2527  4d   -334.3612  4f    -86.5994
   8-  1s -80954.3022  2s -14320.3827  2p -12387.1994  3s  -3394.2637  3p  -2831.9655
       3d  -2233.2191  4s   -742.6839  4p   -557.2527  4d   -334.3612  4f    -86.5994
   9-  1s -80954.3679  2s -14320.4533  2p -12387.2695  3s  -3394.3404  3p  -2832.0422
       3d  -2233.2952  4s   -742.7692  4p   -557.3389  4d   -334.4484  4f    -86.6882
  10-  1s -80954.3679  2s -14320.4533  2p -12387.2695  3s  -3394.3404  3p  -2832.0422
       3d  -2233.2952  4s   -742.7692  4p   -557.3389  4d   -334.4484  4f    -86.6882
  11-  1s -80954.3022  2s -14320.3827  2p -12387.1994  3s  -3394.2637  3p  -2831.9655
       3d  -2233.2191  4s   -742.6839  4p   -557.2527  4d   -334.3612  4f    -86.5994
  12-  1s -80954.3022  2s -14320.3827  2p -12387.1994  3s  -3394.2637  3p  -2831.9655
       3d  -2233.2191  4s   -742.6839  4p   -557.2527  4d   -334.3612  4f    -86.5994
```

The ground state in LAK, on a 6×5×5 mesh, where the Fermi level is at 7.1747 eV. Its core levels, by atom, are:

```
       N       E                     dE             d eps       ncg     rms          rms(c)
DAV:  11     0.462579604110E+03   -0.23529E-05   -0.88504E-06  6728   0.356E-02
   1 F= 0.46257960E+03 E0= 0.46259099E+03  d E =-.227685E-01

the core state eigenenergies are
   1-  1s  -9590.6593  2s  -1174.6371  2p  -1022.2741  3s   -130.3826  3p    -83.4014
   2-  1s  -9590.6593  2s  -1174.6371  2p  -1022.2741  3s   -130.3826  3p    -83.4014
   3-  1s  -9590.6593  2s  -1174.6371  2p  -1022.2741  3s   -130.3826  3p    -83.4014
   4-  1s  -9590.6593  2s  -1174.6371  2p  -1022.2741  3s   -130.3826  3p    -83.4014
   5-  1s -37400.6427  2s  -5941.9212  2p  -5336.5806  3s  -1260.1622  3p  -1064.7742
       3d   -781.9531  4s   -245.5013  4p   -181.6837  4d    -88.1880
   6-  1s -37400.6427  2s  -5941.9212  2p  -5336.5806  3s  -1260.1622  3p  -1064.7742
       3d   -781.9531  4s   -245.5013  4p   -181.6837  4d    -88.1880
   7-  1s -80988.1045  2s -14341.6556  2p -12410.5547  3s  -3403.6418  3p  -2841.8905
       3d  -2244.4681  4s   -747.0071  4p   -561.5185  4d   -338.6713  4f    -90.2645
   8-  1s -80988.1045  2s -14341.6556  2p -12410.5547  3s  -3403.6418  3p  -2841.8905
       3d  -2244.4681  4s   -747.0071  4p   -561.5185  4d   -338.6713  4f    -90.2645
   9-  1s -80988.1576  2s -14341.7129  2p -12410.6114  3s  -3403.7067  3p  -2841.9555
       3d  -2244.5323  4s   -747.0834  4p   -561.5959  4d   -338.7497  4f    -90.3454
  10-  1s -80988.1576  2s -14341.7129  2p -12410.6114  3s  -3403.7067  3p  -2841.9555
       3d  -2244.5323  4s   -747.0834  4p   -561.5959  4d   -338.7497  4f    -90.3454
  11-  1s -80988.1045  2s -14341.6556  2p -12410.5547  3s  -3403.6418  3p  -2841.8905
       3d  -2244.4681  4s   -747.0071  4p   -561.5185  4d   -338.6713  4f    -90.2645
  12-  1s -80988.1045  2s -14341.6556  2p -12410.5547  3s  -3403.6418  3p  -2841.8905
       3d  -2244.4681  4s   -747.0071  4p   -561.5185  4d   -338.6713  4f    -90.2645
```

A level's depth is the Fermi level less its own energy:

| Site | Shell | Depth in r²SCAN (eV) | Depth in LAK (eV) |
| --- | --- | --- | --- |
| Zn1 | 2p | 1023.023 | 1029.449 |
| Ba1 | 3d | 781.668 | 789.128 |
| Au1 | 4f | 93.360 | 97.439 |
| Au2 | 4f | 93.449 | 97.520 |

Its holes are made in a supercell of 36 atoms, in which a hole's images lie at least 8.8 Å away. It has no gap, so the electron stays in the cell, at the Fermi level.

A hole in Zn1's 2p shell, on a 4×4×3 mesh. The settings with the hole are below, and then the last cycles without it and with it.

```
ENCUT = 450
LREAL = Auto
NBANDS = 218
ISMEAR = 0
SIGMA = 0.1
METAGGA = R2SCAN
ICORELEVEL = 2
CLNT = 1
CLN = 2
CLL = 1
CLZ = 1
NELECT = 403.0

       N       E                     dE             d eps       ncg     rms          rms(c)
DAV:   8    -0.119645174431E+04    0.53192E-04   -0.17932E-04  6960   0.105E-01    0.240E-02
DAV:   9    -0.119645176483E+04   -0.20521E-04   -0.12922E-04  6176   0.124E-01
   1 F= -.11964518E+04 E0= -.11964234E+04  d E =-.566566E-01
the core state eigenenergies are
   1-  1s  -9580.4537  2s  -1170.6103  2p  -1017.5298  3s   -129.1729  3p    -82.5533

       N       E                     dE             d eps       ncg     rms          rms(c)
DAV:  10    -0.150826373872E+04   -0.31393E-05   -0.70792E-04 10048   0.147E-01    0.666E-02
DAV:  11    -0.150826374734E+04   -0.86182E-05   -0.16580E-04  6328   0.632E-02
   1 F= -.15082637E+04 E0= -.15082252E+04  d E =-.770924E-01
```

VASP's list of core levels for the supercell without the hole has it at -1017.5298 eV, and that run has its Fermi level at 5.5732 eV. So the hole adds (-1508.225) − (-1196.423) + (-1017.530) − (5.573) = -1334.905 eV to the level's depth.

A hole in Ba1's 3d shell, on a 4×4×3 mesh. The settings with the hole are below, and then the last cycles without it and with it.

```
ENCUT = 450
LREAL = Auto
NBANDS = 218
ISMEAR = 0
SIGMA = 0.1
METAGGA = R2SCAN
ICORELEVEL = 2
CLNT = 2
CLN = 3
CLL = 2
CLZ = 1
NELECT = 403.0

       N       E                     dE             d eps       ncg     rms          rms(c)
DAV:   8    -0.119785046412E+04    0.60139E-04   -0.29285E-04  7740   0.965E-02    0.255E-02
DAV:   9    -0.119785047799E+04   -0.13865E-04   -0.13721E-04  6120   0.637E-02
   1 F= -.11978505E+04 E0= -.11978222E+04  d E =-.566535E-01
the core state eigenenergies are
  13-  1s -37375.7557  2s  -5928.1564  2p  -5321.6094  3s  -1255.4038  3p  -1059.7865
       3d   -776.0543  4s   -243.5156  4p   -179.8067  4d    -86.7762

       N       E                     dE             d eps       ncg     rms          rms(c)
DAV: 149    -0.122531161396E+04   -0.23737E-03   -0.79990E-05  5176   0.341E-02    0.125E+00
DAV: 150    -0.122531159119E+04    0.22769E-04   -0.85592E-06  4482   0.128E-02
   1 F= -.12253116E+04 E0= -.12252657E+04  d E =-.918042E-01
```

VASP's list of core levels for the supercell without the hole has it at -776.0543 eV, and that run has its Fermi level at 5.6498 eV. So the hole adds (-1225.266) − (-1197.822) + (-776.054) − (5.650) = -809.148 eV to the level's depth.

A hole in Au1's 4f shell, on a 4×4×3 mesh. The settings with the hole are below, and then the last cycles without it and with it.

```
ENCUT = 450
LREAL = Auto
NBANDS = 222
ISMEAR = 0
SIGMA = 0.1
NELECT = 411.0
METAGGA = R2SCAN
ICORELEVEL = 2
CLNT = 3
CLN = 4
CLL = 3
CLZ = 1

       N       E                     dE             d eps       ncg     rms          rms(c)
DAV:   8    -0.119571923450E+04   -0.11289E-03   -0.42654E-03 20948   0.282E-01    0.746E-02
DAV:   9    -0.119571922072E+04    0.13774E-04   -0.10205E-04  7106   0.147E-01
   1 F= -.11957192E+04 E0= -.11956909E+04  d E =-.566287E-01
the core state eigenenergies are
  19-  1s -80955.6319  2s -14321.7131  2p -12388.5299  3s  -3395.5916  3p  -2833.2933
       3d  -2234.5474  4s   -744.0075  4p   -558.5759  4d   -335.6840  4f    -87.9212

       N       E                     dE             d eps       ncg     rms          rms(c)
DAV:  11    -0.155997588467E+04   -0.22177E-04   -0.12758E-03 17936   0.149E-01    0.169E-01
DAV:  12    -0.155997588168E+04    0.29908E-05   -0.24886E-04 10400   0.161E-01
   1 F= -.15599759E+04 E0= -.15599393E+04  d E =-.732563E-01
```

VASP's list of core levels for the supercell without the hole has it at -87.9212 eV, and that run has its Fermi level at 5.4977 eV. So the hole adds (-1559.939) − (-1195.691) + (-87.921) − (5.498) = -457.667 eV to the level's depth.

A hole in Au2's 4f shell, on a 4×4×3 mesh. The settings with the hole are below, and then the last cycles without it and with it.

```
ENCUT = 450
LREAL = Auto
NBANDS = 222
ISMEAR = 0
SIGMA = 0.1
NELECT = 411.0
METAGGA = R2SCAN
ICORELEVEL = 2
CLNT = 3
CLN = 4
CLL = 3
CLZ = 1

       N       E                     dE             d eps       ncg     rms          rms(c)
DAV:   8    -0.119571987833E+04    0.18016E-04   -0.50964E-03 14164   0.412E-01    0.750E-02
DAV:   9    -0.119571988924E+04   -0.10916E-04   -0.16822E-04  6230   0.159E-01
   1 F= -.11957199E+04 E0= -.11956915E+04  d E =-.567339E-01
the core state eigenenergies are
  19-  1s -80955.6927  2s -14321.7792  2p -12388.5955  3s  -3395.6635  3p  -2833.3652
       3d  -2234.6188  4s   -744.0877  4p   -558.6570  4d   -335.7660  4f    -88.0047

       N       E                     dE             d eps       ncg     rms          rms(c)
DAV:  12    -0.155992373479E+04   -0.30067E-04   -0.54062E-04  6996   0.160E-01    0.142E-01
DAV:  13    -0.155992374360E+04   -0.88143E-05   -0.12150E-04  5492   0.483E-02
   1 F= -.15599237E+04 E0= -.15598844E+04  d E =-.786270E-01
```

VASP's list of core levels for the supercell without the hole has it at -88.0047 eV, and that run has its Fermi level at 5.4974 eV. So the hole adds (-1559.884) − (-1195.692) + (-88.005) − (5.497) = -457.695 eV to the level's depth.

| Site | Depth (eV) | Hole taken from | What it adds (eV) | Sum (eV) |
| --- | --- | --- | --- | --- |
| Zn1 | 1023.023 | Zn1 | -1334.905 | -311.882 |
| Ba1 | 781.668 | Ba1 | -809.148 | -27.480 |
| Au1 | 93.360 | Au1 | -457.667 | -364.307 |
| Au2 | 93.449 | Au2 | -457.695 | -364.246 |

### ZnAu, a competing phase

Within 0.02 Å its space group is P213, and its cell of 8 atoms has these vectors in Å, which fix x, y and z: a₁ = (5.0044, 0.0000, 0.0000); a₂ = (0.0000, 5.0044, 0.0000); a₃ = (0.0000, 0.0000, 5.0044). Each atom's number in VASP's tables for this cell (a supercell has its own), its site and its fractional coordinates are:

```
  1 Zn1   0.65381 0.84619 0.15381
  2 Zn1   0.84619 0.15381 0.65381
  3 Zn1   0.15381 0.65381 0.84619
  4 Zn1   0.34619 0.34619 0.34619
  5 Au1   0.34753 0.15247 0.84753
  6 Au1   0.15247 0.84753 0.34753
  7 Au1   0.84753 0.34753 0.15247
  8 Au1   0.65247 0.65247 0.65247
```

(This table is printed above, under “Field gradients at the nuclei of BaZn3Au5, polymorph F1”.)

The ground state in r²SCAN, on a 7×7×7 mesh, where the Fermi level is at 7.9298 eV. Its core levels, by atom, are:

```
       N       E                     dE             d eps       ncg     rms          rms(c)
DAV:  12    -0.236974682258E+03    0.14779E-05   -0.41339E-06  2552   0.361E-02
   1 F= -.23697468E+03 E0= -.23696848E+03  d E =-.124016E-01

the core state eigenenergies are
   1-  1s  -9578.0688  2s  -1168.2131  2p  -1015.1309  3s   -126.8761  3p    -80.2612
   2-  1s  -9578.0688  2s  -1168.2131  2p  -1015.1309  3s   -126.8761  3p    -80.2612
   3-  1s  -9578.0688  2s  -1168.2131  2p  -1015.1309  3s   -126.8761  3p    -80.2612
   4-  1s  -9578.0688  2s  -1168.2131  2p  -1015.1309  3s   -126.8761  3p    -80.2612
   5-  1s -80953.3761  2s -14319.4605  2p -12386.2763  3s  -3393.3519  3p  -2831.0538
       3d  -2232.3063  4s   -741.7852  4p   -556.3551  4d   -333.4648  4f    -85.7054
   6-  1s -80953.3761  2s -14319.4605  2p -12386.2763  3s  -3393.3519  3p  -2831.0538
       3d  -2232.3063  4s   -741.7852  4p   -556.3551  4d   -333.4648  4f    -85.7054
   7-  1s -80953.3761  2s -14319.4605  2p -12386.2763  3s  -3393.3519  3p  -2831.0538
       3d  -2232.3063  4s   -741.7852  4p   -556.3551  4d   -333.4648  4f    -85.7054
   8-  1s -80953.3761  2s -14319.4605  2p -12386.2763  3s  -3393.3519  3p  -2831.0538
       3d  -2232.3063  4s   -741.7852  4p   -556.3551  4d   -333.4648  4f    -85.7054
```

The ground state in LAK, on a 7×7×7 mesh, where the Fermi level is at 8.3423 eV. Its core levels, by atom, are:

```
       N       E                     dE             d eps       ncg     rms          rms(c)
DAV:  10     0.283437231731E+03    0.69484E-06   -0.25756E-06  2264   0.272E-02
   1 F= 0.28343723E+03 E0= 0.28344303E+03  d E =-.116061E-01

the core state eigenenergies are
   1-  1s  -9589.5850  2s  -1173.5444  2p  -1021.1812  3s   -129.3422  3p    -82.3639
   2-  1s  -9589.5850  2s  -1173.5444  2p  -1021.1812  3s   -129.3422  3p    -82.3639
   3-  1s  -9589.5850  2s  -1173.5444  2p  -1021.1812  3s   -129.3422  3p    -82.3639
   4-  1s  -9589.5850  2s  -1173.5444  2p  -1021.1812  3s   -129.3422  3p    -82.3639
   5-  1s -80987.1656  2s -14340.7189  2p -12409.6170  3s  -3402.7184  3p  -2840.9673
       3d  -2243.5433  4s   -746.1018  4p   -560.6144  4d   -337.7683  4f    -89.3659
   6-  1s -80987.1656  2s -14340.7189  2p -12409.6170  3s  -3402.7184  3p  -2840.9673
       3d  -2243.5433  4s   -746.1018  4p   -560.6144  4d   -337.7683  4f    -89.3659
   7-  1s -80987.1656  2s -14340.7189  2p -12409.6170  3s  -3402.7184  3p  -2840.9673
       3d  -2243.5433  4s   -746.1018  4p   -560.6144  4d   -337.7683  4f    -89.3659
   8-  1s -80987.1656  2s -14340.7189  2p -12409.6170  3s  -3402.7184  3p  -2840.9673
       3d  -2243.5433  4s   -746.1018  4p   -560.6144  4d   -337.7683  4f    -89.3659
```

A level's depth is the Fermi level less its own energy:

| Site | Shell | Depth in r²SCAN (eV) | Depth in LAK (eV) |
| --- | --- | --- | --- |
| Zn1 | 2p | 1023.061 | 1029.523 |
| Au1 | 4f | 93.635 | 97.708 |

Its holes are made in a supercell of 32 atoms, in which a hole's images lie at least 8.7 Å away. It has no gap, so the electron stays in the cell, at the Fermi level.

A hole in Zn1's 2p shell, on a 5×5×5 mesh. The settings with the hole are below, and then the last cycles without it and with it.

```
ENCUT = 450
LREAL = Auto
NBANDS = 199
ISMEAR = 0
SIGMA = 0.1
METAGGA = R2SCAN
ICORELEVEL = 2
CLNT = 1
CLN = 2
CLL = 1
CLZ = 1
NELECT = 369.0

       N       E                     dE             d eps       ncg     rms          rms(c)
DAV:   8    -0.959320101289E+03    0.42696E-04   -0.47542E-05  5039   0.446E-02    0.116E-02
DAV:   9    -0.959320076873E+03    0.24417E-04   -0.20268E-05  5035   0.489E-02
   1 F= -.95932008E+03 E0= -.95930454E+03  d E =-.310817E-01
the core state eigenenergies are
   1-  1s  -9579.1386  2s  -1169.2758  2p  -1016.1954  3s   -127.9079  3p    -81.2923

       N       E                     dE             d eps       ncg     rms          rms(c)
DAV:  10    -0.127105883927E+04   -0.62060E-04   -0.45626E-04 10342   0.996E-02    0.679E-02
DAV:  11    -0.127105880846E+04    0.30807E-04   -0.10293E-04  6144   0.883E-02
   1 F= -.12710588E+04 E0= -.12710366E+04  d E =-.444594E-01
```

VASP's list of core levels for the supercell without the hole has it at -1016.1954 eV, and that run has its Fermi level at 6.8308 eV. So the hole adds (-1271.037) − (-959.305) + (-1016.195) − (6.831) = -1334.758 eV to the level's depth.

A hole in Au1's 4f shell, on a 5×5×5 mesh. The settings with the hole are below, and then the last cycles without it and with it.

```
ENCUT = 450
LREAL = Auto
NBANDS = 203
ISMEAR = 0
SIGMA = 0.1
NELECT = 377.0
METAGGA = R2SCAN
ICORELEVEL = 2
CLNT = 2
CLN = 4
CLL = 3
CLZ = 1

       N       E                     dE             d eps       ncg     rms          rms(c)
DAV:   8    -0.958587346988E+03   -0.24385E-03   -0.41165E-03 12936   0.228E-01    0.811E-02
DAV:   9    -0.958587328859E+03    0.18129E-04   -0.14935E-04  7238   0.239E-01
   1 F= -.95858733E+03 E0= -.95857183E+03  d E =-.310009E-01
the core state eigenenergies are
  17-  1s -80954.5528  2s -14320.6378  2p -12387.4537  3s  -3394.5266  3p  -2832.2284
       3d  -2233.4814  4s   -742.9554  4p   -557.5249  4d   -334.6341  4f    -86.8737

       N       E                     dE             d eps       ncg     rms          rms(c)
DAV:  12    -0.132270982121E+04   -0.46803E-04   -0.59141E-05  5644   0.876E-02    0.409E-02
DAV:  13    -0.132270982857E+04   -0.73569E-05   -0.29903E-05  5171   0.510E-02
   1 F= -.13227098E+04 E0= -.13226870E+04  d E =-.457446E-01
```

VASP's list of core levels for the supercell without the hole has it at -86.8737 eV, and that run has its Fermi level at 6.7146 eV. So the hole adds (-1322.687) − (-958.572) + (-86.874) − (6.715) = -457.703 eV to the level's depth.

| Site | Depth (eV) | Hole taken from | What it adds (eV) | Sum (eV) |
| --- | --- | --- | --- | --- |
| Zn1 | 1023.061 | Zn1 | -1334.758 | -311.698 |
| Au1 | 93.635 | Au1 | -457.703 | -364.068 |

### Shifts

The mean of Zn's sums in BaZn2Au5, weighted by atoms, is -311.941 eV. So Zn1's line lies at -311.804 − (-311.941) = +0.14 eV from it. The column without the hole is the same difference of the depths alone, and the error bar is how much that changes in LAK.

| Element | Reference | Mean of its sums (eV) |
| --- | --- | --- |
| Zn | BaZn2Au5 | -311.941 |
| Ba | BaZn2Au3 | -27.480 |
| Au | BaZn2Au5 | -364.551 |

| Line | Phase | Site | Atoms | Reference | Shift (eV) | That shell's level, without the hole (eV) | Own hole |
| --- | --- | --- | --- | --- | --- | --- | --- |
| Zn 2p | F3-1 | Zn1 | 2 | BaZn2Au5 | +0.14 ± 0.04 | +0.20 | yes |
| Zn 2p | F3-1 | Zn2 | 2 | BaZn2Au5 | +0.22 ± 0.02 | +0.27 | no |
| Zn 2p | F3-1 | Zn3 | 2 | BaZn2Au5 | +0.15 ± 0.06 | +0.21 | no |
| Zn 2p | F3-1 | Zn4 | 2 | BaZn2Au5 | +0.16 ± 0.04 | +0.17 | yes |
| Zn 2p | F3-1 | Zn5 | 2 | BaZn2Au5 | +0.22 ± 0.07 | +0.28 | no |
| Zn 2p | F3-1 | Zn6 | 2 | BaZn2Au5 | +0.22 ± 0.03 | +0.28 | no |
| Zn 2p | F3-1 | Zn7 | 2 | BaZn2Au5 | +0.12 ± 0.01 | +0.18 | no |
| Zn 2p | F3-1 | Zn8 | 2 | BaZn2Au5 | +0.11 ± <0.01 | +0.13 | no |
| Zn 2p | F3-1 | Zn9 | 2 | BaZn2Au5 | +0.11 ± 0.02 | +0.17 | no |
| Zn 2p | BaZn2Au5 | Zn1 | 4 | BaZn2Au5 | +0.02 ± <0.01 | +0.05 | yes |
| Zn 2p | BaZn2Au5 | Zn2 | 4 | BaZn2Au5 | -0.02 ± <0.01 | -0.05 | yes |
| Zn 2p | BaZn2Au3 | Zn1 | 4 | BaZn2Au5 | +0.06 ± 0.03 | +0.10 | yes |
| Zn 2p | ZnAu | Zn1 | 4 | BaZn2Au5 | +0.24 ± 0.01 | +0.14 | yes |
| Ba 3d | F3-1 | Ba1 | 1 | BaZn2Au3 | -0.56 ± 0.01 | -0.77 | no |
| Ba 3d | F3-1 | Ba2 | 2 | BaZn2Au3 | -0.41 ± 0.01 | -0.61 | no |
| Ba 3d | F3-1 | Ba3 | 2 | BaZn2Au3 | -0.22 ± <0.01 | -0.43 | yes |
| Ba 3d | F3-1 | Ba4 | 1 | BaZn2Au3 | -0.11 ± <0.01 | -0.31 | no |
| Au 4f | F3-1 | Au1 | 2 | BaZn2Au5 | +0.11 ± 0.02 | +0.15 | no |
| Au 4f | F3-1 | Au2 | 2 | BaZn2Au5 | +0.16 ± <0.01 | +0.18 | no |
| Au 4f | F3-1 | Au3 | 2 | BaZn2Au5 | +0.15 ± 0.01 | +0.17 | no |
| Au 4f | F3-1 | Au4 | 2 | BaZn2Au5 | +0.14 ± 0.02 | +0.17 | no |
| Au 4f | F3-1 | Au5 | 2 | BaZn2Au5 | +0.23 ± 0.02 | +0.25 | no |
| Au 4f | F3-1 | Au6 | 2 | BaZn2Au5 | +0.05 ± 0.02 | +0.09 | no |
| Au 4f | F3-1 | Au7 | 2 | BaZn2Au5 | +0.05 ± 0.02 | +0.09 | no |
| Au 4f | F3-1 | Au8 | 2 | BaZn2Au5 | +0.01 ± 0.01 | +0.05 | no |
| Au 4f | F3-1 | Au9 | 2 | BaZn2Au5 | +0.04 ± 0.01 | +0.07 | no |
| Au 4f | F3-1 | Au10 | 2 | BaZn2Au5 | +0.14 ± 0.03 | +0.17 | yes |
| Au 4f | F3-1 | Au11 | 2 | BaZn2Au5 | +0.06 ± 0.01 | +0.11 | yes |
| Au 4f | F3-1 | Au12 | 2 | BaZn2Au5 | +0.27 ± 0.02 | +0.29 | no |
| Au 4f | F3-1 | Au13 | 2 | BaZn2Au5 | +0.15 ± 0.02 | +0.18 | no |
| Au 4f | F3-1 | Au14 | 2 | BaZn2Au5 | +0.22 ± 0.01 | +0.25 | no |
| Au 4f | F3-1 | Au15 | 2 | BaZn2Au5 | +0.25 ± 0.02 | +0.27 | no |
| Au 4f | BaZn2Au5 | Au1 | 8 | BaZn2Au5 | +0.08 ± 0.01 | +0.07 | yes |
| Au 4f | BaZn2Au5 | Au2 | 8 | BaZn2Au5 | -0.14 ± 0.01 | -0.13 | yes |
| Au 4f | BaZn2Au5 | Au3 | 4 | BaZn2Au5 | +0.11 ± <0.01 | +0.12 | no |
| Au 4f | BaZn2Au3 | Au1 | 4 | BaZn2Au5 | +0.24 ± 0.03 | +0.27 | yes |
| Au 4f | BaZn2Au3 | Au2 | 2 | BaZn2Au5 | +0.30 ± 0.03 | +0.36 | yes |
| Au 4f | ZnAu | Au1 | 4 | BaZn2Au5 | +0.48 ± 0.03 | +0.54 | yes |

The spacing of two elements' lines needs no valence top, and no correction for images while both holes stay compact, so its change from a competing phase is the surer mark. Its error bar is how much the same change, taken from the depths alone, differs in LAK.

| Lines | Phase | Competing phase | Difference of the mean sums (eV) | The same in the competing phase (eV) | Change (eV) |
| --- | --- | --- | --- | --- | --- |
| Ba 3d − Zn 2p | F3-1 | BaZn2Au3 | 283.980 | 284.403 | -0.42 ± 0.01 |
| Au 4f − Zn 2p | F3-1 | BaZn2Au5 | -52.635 | -52.610 | -0.03 ± 0.03 |
| Au 4f − Zn 2p | F3-1 | BaZn2Au3 | -52.635 | -52.405 | -0.23 ± 0.03 |
| Au 4f − Zn 2p | F3-1 | ZnAu | -52.635 | -52.371 | -0.26 ± 0.01 |
| Au 4f − Ba 3d | F3-1 | BaZn2Au3 | -336.615 | -336.808 | +0.19 ± 0.02 |

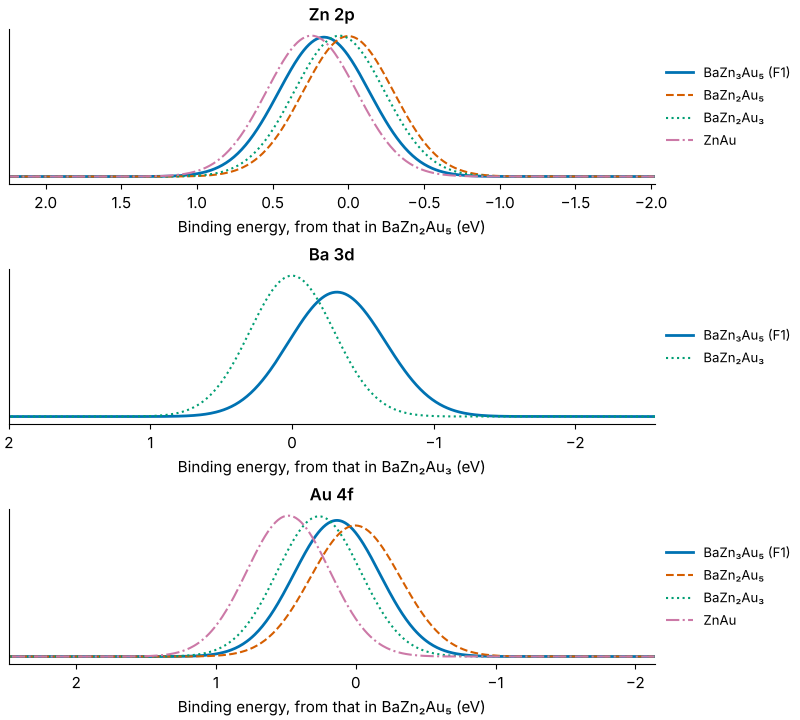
The core-level photoemission lines of BaZn3Au5 (F1) and of its competing phases, with a core hole, in r²SCAN. Each crystal's energies are counted from its own valence top, or Fermi level if it has no gap, so unless both are metals, an offset between two crystals' lines includes the difference between those zeros. Each panel's zero is the mean line of the phase that its axis names. Lines are drawn 0.7 eV wide, without spin–orbit partners or satellites.


Each is the whole time from the start to the converged result. Like runs can differ several times over from one machine to another.

```
```

## X-ray absorption at the K edges of BaZn3Au5, polymorph F1

At a K edge an X-ray lifts a 1s electron into the empty states that have p character at the same atom. The edge's place follows the atom's charge, and its shape the neighbours' arrangement, so it is a fingerprint of the site that needs no long-range order. An electron-loss spectrum at small angles has the same shape.

The hole pulls those states down, so it is put in. For each absorbing site a supercell is converged in r²SCAN at a cutoff of 450 eV, with the atoms held and one electron taken from that atom's 1s shell. With that density held, many more bands are found on a mesh at least as fine, and VASP sums the dipole transitions into the imaginary permittivity ε₂. It prints that multiplied by the factor CH_AMPLIFICATION, and the cross-section is σ = ωε₂V/c, with V the supercell's volume.

A transition's energy is the cost of making the hole, plus the empty level's own energy, which in a metal is counted from the Fermi level. That holds a constant of the absorber's PAW file, so only differences between crystals have meaning. The absorbing atom can have a fuller PAW file than the others, with its hole or without, so one supercell's energy and count of electrons can differ from one absorbing element to the next. The holes are made on sites that are picked to differ in the ground state's core levels and in neighbours, and each stands for the sites that are most like it in both. Quadrupole transitions, spin–orbit coupling, vibrations, multiplets and the hole's lifetime are left out.

Ordering of polymorph F1: F3-1, P-1, 54 atoms, standing for orderings with 100% of the polymorph's weight at 300 K. Taken as metals: BaZn3Au5, BaZn2Au5, BaZn2Au3, ZnAu.

For reference, BaZn2Au5, BaZn2Au3 and ZnAu are relaxed in the same way and put through the same calculation. They made up the lowest mixture of competing phases at 0 K in the learned potential of the structure search. DFT may favour another mixture, so a sample that split could hold other phases, with other spectra.

### BaZn3Au5, polymorph F1, ordering F3-1

Within 0.02 Å its space group is P-1, and its cell of 54 atoms has these vectors in Å, which fix x, y and z: a₁ = (5.4471, 0.0000, 0.0000); a₂ = (0.3587, 8.0692, 0.0000); a₃ = (0.1698, -0.0034, 24.0775). Each atom's number in VASP's tables for this cell (a supercell has its own), its site and its fractional coordinates are:

(This output is printed above, under “Field gradients at the nuclei of BaZn3Au5, polymorph F1”.)

(This table is printed above, under “Field gradients at the nuclei of BaZn3Au5, polymorph F1”.)

Its holes are made in a supercell of 108 atoms, in which a hole's images lie at least 9.5 Å away. It has no gap, so the electron stays in the cell, at the Fermi level.

A hole in Zn1's 1s shell, on a 4×4×2 mesh. The settings with the hole are below, and then the last cycles without it and with it.

```
ENCUT = 450
LREAL = Auto
NBANDS = 655
ISMEAR = 0
SIGMA = 0.1
METAGGA = R2SCAN
ICORELEVEL = 2
CLNT = 1
CLN = 1
CLL = 0
CLZ = 1
NELECT = 1213.0

       N       E                     dE             d eps       ncg     rms          rms(c)
DAV:  11    -0.371896955171E+04   -0.41348E-03   -0.27499E-03 38115   0.267E-01    0.747E-02
DAV:  12    -0.371896962092E+04   -0.69204E-04   -0.64382E-04 21645   0.950E-02
   1 F= -.37189696E+04 E0= -.37188877E+04  d E =-.163781E+00
the core state eigenenergies are
   1-  1s  -9580.1276  2s  -1170.2771  2p  -1017.1972  3s   -128.8413  3p    -82.2218

       N       E                     dE             d eps       ncg     rms          rms(c)
DAV:  10    -0.381344990485E+04   -0.42306E-03   -0.30888E-03 31095   0.154E-01    0.154E-01
DAV:  11    -0.381344994389E+04   -0.39040E-04   -0.51532E-04 21900   0.645E-02
   1 F= -.38134499E+04 E0= -.38133689E+04  d E =-.162175E+00
```

The transitions use 1800 bands on a 5×4×2 mesh, and are amplified 4e+06 times. These are VASP's rows round the strongest, with the energy in eV on its own scale and ε₂ along xx, yy and zz, cut of the off-diagonal columns, which aren't used:

```
   9539.539654175573      0.162621835696      0.154641827846      0.177288467876
   9539.563992655598      0.166569683397      0.175004569998      0.170857119736
   9539.588331135623      0.174290518554      0.197560653650      0.178306490196
   9539.612669615648      0.175472914267      0.218593137146      0.194048017751
   9539.637008095673      0.176614985059      0.244537839544      0.213679225444
   9539.661346575696      0.186185683670      0.269786496545      0.231606453205
   9539.685685055721      0.188650746295      0.285268911754      0.237507536896
   9539.710023535747      0.177475562482      0.293954288257      0.232975787173
   9539.734362015772      0.173538313643      0.293580852883      0.232086708408
   9539.758700495797      0.183710590048      0.272766661224      0.238254452642
   9539.783038975822      0.190439102430      0.237430179772      0.239524278585
   9539.807377455847      0.186061499152      0.210684474427      0.230462224029
   9539.831715935870      0.181236333127      0.201827717809      0.219734208958
```

In the strongest row the mean of xx, yy and zz is 0.237, so before any further broadening σ = 9539.7 eV × (0.237/4e+06) × 2117 Å³/(ħc = 1973.3 eV Å) = 0.0607 Mb, as 1 Å² is 100 Mb. The table's scale differs from the bands' by a constant, and on theirs that row is at 14.74 eV.

With the PAW file's arbitrary constant, the hole changes the energy by (-3813.369) − (-3718.888) = -94.481 eV, and the lowest empty level is at 5.959 eV, with the Fermi level at 5.948. So on the scale with that constant, which isn't the photon's energy, the transitions begin at -94.471 eV. This site stands for Zn1, Zn2, Zn3, Zn5, Zn6, Zn7, Zn9.

A hole in Zn4's 1s shell, on a 4×4×2 mesh. The settings with the hole are below, and then the last cycles without it and with it.

```
ENCUT = 450
LREAL = Auto
NBANDS = 655
ISMEAR = 0
SIGMA = 0.1
METAGGA = R2SCAN
ICORELEVEL = 2
CLNT = 1
CLN = 1
CLL = 0
CLZ = 1
NELECT = 1213.0

       N       E                     dE             d eps       ncg     rms          rms(c)
DAV:  11    -0.371897143562E+04   -0.30071E-03   -0.14363E-03 31005   0.172E-01    0.631E-02
DAV:  12    -0.371897146994E+04   -0.34320E-04   -0.35828E-04 19800   0.934E-02
   1 F= -.37189715E+04 E0= -.37188896E+04  d E =-.163802E+00
the core state eigenenergies are
   1-  1s  -9580.1253  2s  -1170.2755  2p  -1017.1953  3s   -128.8537  3p    -82.2359

       N       E                     dE             d eps       ncg     rms          rms(c)
DAV:  11    -0.381340779925E+04    0.27632E-05   -0.14421E-03 28650   0.224E-01    0.657E-02
DAV:  12    -0.381340782737E+04   -0.28122E-04   -0.39583E-04 19305   0.800E-02
   1 F= -.38134078E+04 E0= -.38133231E+04  d E =-.169506E+00
```

The transitions use 1800 bands on a 5×4×2 mesh, and are amplified 4e+06 times. These are VASP's rows round the strongest, with the energy in eV on its own scale and ε₂ along xx, yy and zz, cut of the off-diagonal columns, which aren't used:

```
   9537.632332282339      0.137348528170      0.153880564530      0.187089282976
   9537.656670537423      0.134020392308      0.147672861869      0.199967873849
   9537.681008792508      0.136867657350      0.145697521730      0.201920613434
   9537.705347047593      0.150669970486      0.163524477748      0.205131207063
   9537.729685302678      0.172479653862      0.199332618473      0.211786532165
   9537.754023557762      0.187458879061      0.236734747834      0.224244913364
   9537.778361812847      0.177879090088      0.257862993008      0.250384588476
   9537.802700067932      0.150408695970      0.253421943253      0.277283369715
   9537.827038323016      0.132432770129      0.230385334308      0.279115628000
   9537.851376578101      0.136597738151      0.208598705772      0.256922649193
   9537.875714833186      0.149871010482      0.201506231587      0.233197508446
   9537.900053088271      0.157571247386      0.204663087898      0.218724373683
   9537.924391343355      0.160252631876      0.204817749264      0.206067226974
```

In the strongest row the mean of xx, yy and zz is 0.229, so before any further broadening σ = 9537.8 eV × (0.229/4e+06) × 2117 Å³/(ħc = 1973.3 eV Å) = 0.0585 Mb, as 1 Å² is 100 Mb. The table's scale differs from the bands' by a constant, and on theirs that row is at 12.83 eV.

With the PAW file's arbitrary constant, the hole changes the energy by (-3813.323) − (-3718.890) = -94.434 eV, and the lowest empty level is at 5.965 eV, with the Fermi level at 5.948. So on the scale with that constant, which isn't the photon's energy, the transitions begin at -94.416 eV. This site stands for Zn4, Zn8.

A hole in Ba1's 1s shell, on a 4×4×2 mesh. The settings with the hole are below, and then the last cycles without it and with it.

```
ENCUT = 450
LREAL = Auto
NBANDS = 655
ISMEAR = 0
SIGMA = 0.1
METAGGA = R2SCAN
ICORELEVEL = 2
CLNT = 2
CLN = 1
CLL = 0
CLZ = 1
NELECT = 1213.0

       N       E                     dE             d eps       ncg     rms          rms(c)
DAV:  11    -0.372039657073E+04   -0.12227E-03   -0.53679E-04 21135   0.114E-01    0.462E-02
DAV:  12    -0.372039654499E+04    0.25739E-04   -0.19478E-04 15480   0.554E-02
   1 F= -.37203965E+04 E0= -.37203146E+04  d E =-.163987E+00
the core state eigenenergies are
  37-  1s -37374.6013  2s  -5927.0094  2p  -5320.4613  3s  -1254.2715  3p  -1058.6541
       3d   -774.9203  4s   -242.4099  4p   -178.7037  4d    -85.6792

       N       E                     dE             d eps       ncg     rms          rms(c)
DAV:  42    -0.314444266913E+04    0.26079E-02   -0.19514E-03 21420   0.563E-02    0.319E-01
DAV:  43    -0.314444274323E+04   -0.74098E-04   -0.80296E-05 16125   0.169E-02
   1 F= -.31444427E+04 E0= -.31443527E+04  d E =-.180099E+00
```

The transitions use 1800 bands on a 5×4×2 mesh, and are amplified 5e+07 times. These are VASP's rows round the strongest, with the energy in eV on its own scale and ε₂ along xx, yy and zz, cut of the off-diagonal columns, which aren't used:

```
  37266.614134031712      0.109334830289      0.128068884534      0.122401025350
  37266.638941349280      0.115284111321      0.119501251257      0.114983099141
  37266.663748666841      0.126815877452      0.114655891523      0.119294776509
  37266.688555984409      0.147169111461      0.122484011844      0.133415000424
  37266.713363301969      0.169873605640      0.150653559367      0.142932816498
  37266.738170619537      0.178698076101      0.199704480799      0.136550915203
  37266.762977937105      0.166457006707      0.246530930207      0.120726807476
  37266.787785254666      0.139512211453      0.260725342783      0.108514180575
  37266.812592572234      0.110103124389      0.241648830336      0.104089799153
  37266.837399889795      0.089685665206      0.209846569737      0.107820571038
  37266.862207207363      0.083846972526      0.175736600824      0.121483438864
  37266.887014524924      0.091568034320      0.147866264251      0.140556365930
  37266.911821842492      0.107974513240      0.136650231740      0.152184062622
```

In the strongest row the mean of xx, yy and zz is 0.178, so before any further broadening σ = 37266.8 eV × (0.178/5e+07) × 2117 Å³/(ħc = 1973.3 eV Å) = 0.0142 Mb, as 1 Å² is 100 Mb. The table's scale differs from the bands' by a constant, and on theirs that row is at 18.17 eV.

With the PAW file's arbitrary constant, the hole changes the energy by (-3144.353) − (-3720.315) = 575.962 eV, and the lowest empty level is at 5.975 eV, with the Fermi level at 5.965. So on the scale with that constant, which isn't the photon's energy, the transitions begin at 575.973 eV. This site stands for Ba1, Ba2, Ba3, Ba4.

The K edge of Ba3 gave nothing, since the electrons didn't settle.

### BaZn2Au5, a competing phase

Within 0.02 Å its space group is Pnma, and its cell of 32 atoms has these vectors in Å, which fix x, y and z: a₁ = (0.0000, -7.1296, 0.0000); a₂ = (-9.0284, 0.0000, 0.0000); a₃ = (0.0000, 0.0000, -10.0341). Each atom's number in VASP's tables for this cell (a supercell has its own), its site and its fractional coordinates are:

(This output is printed above, under “Field gradients at the nuclei of BaZn3Au5, polymorph F1”.)

(This table is printed above, under “Field gradients at the nuclei of BaZn3Au5, polymorph F1”.)

Its holes are made in a supercell of 64 atoms, in which a hole's images lie at least 11.5 Å away. It has no gap, so the electron stays in the cell, at the Fermi level.

A hole in Zn1's 1s shell, on a 3×3×3 mesh. The settings with the hole are below, and then the last cycles without it and with it.

```
ENCUT = 450
LREAL = Auto
NBANDS = 385
ISMEAR = 0
SIGMA = 0.1
METAGGA = R2SCAN
ICORELEVEL = 2
CLNT = 1
CLN = 1
CLL = 0
CLZ = 1
NELECT = 713.0

       N       E                     dE             d eps       ncg     rms          rms(c)
DAV:   7    -0.240841061461E+04   -0.12801E-04   -0.71290E-04 10440   0.180E-01    0.430E-02
DAV:   8    -0.240841058791E+04    0.26700E-04   -0.12105E-04  5205   0.769E-02
   1 F= -.24084106E+04 E0= -.24083700E+04  d E =-.812215E-01
the core state eigenenergies are
   1-  1s  -9579.7907  2s  -1169.9432  2p  -1016.8623  3s   -128.5384  3p    -81.9207

       N       E                     dE             d eps       ncg     rms          rms(c)
DAV:  10    -0.250299071008E+04   -0.14641E-03   -0.12447E-03 11265   0.132E-01    0.826E-02
DAV:  11    -0.250299072177E+04   -0.11697E-04   -0.21994E-04  6005   0.521E-02
   1 F= -.25029907E+04 E0= -.25029498E+04  d E =-.818950E-01
```

The transitions use 1080 bands on a 4×4×4 mesh, and are amplified 4e+06 times. These are VASP's rows round the strongest, with the energy in eV on its own scale and ε₂ along xx, yy and zz, cut of the off-diagonal columns, which aren't used:

```
   9539.201207589413      0.400711061481      0.458377919984      0.369830265891
   9539.225532654385      0.393132662949      0.442565710488      0.423650519265
   9539.249857719358      0.356889937931      0.387229415393      0.447849528613
   9539.274182784331      0.338749569670      0.358148467905      0.438454716919
   9539.298507849302      0.413923545210      0.373553159090      0.425683952803
   9539.322832914275      0.583076744245      0.386197642860      0.424934260469
   9539.347157979248      0.733835226437      0.364525975466      0.425634371829
   9539.371483044220      0.755372473757      0.327309607739      0.409684785447
   9539.395808109193      0.657082469908      0.307112191451      0.378222032469
   9539.420133174164      0.530298769650      0.312986003591      0.363710139019
   9539.444458239137      0.435022944148      0.327467634389      0.369926030844
   9539.468783304110      0.375635382202      0.336058491532      0.352984044800
   9539.493108369083      0.355210686600      0.341000421812      0.302905687135
```

In the strongest row the mean of xx, yy and zz is 0.508, so before any further broadening σ = 9539.3 eV × (0.508/4e+06) × 1292 Å³/(ħc = 1973.3 eV Å) = 0.0793 Mb, as 1 Å² is 100 Mb. The table's scale differs from the bands' by a constant, and on theirs that row is at 14.40 eV.

With the PAW file's arbitrary constant, the hole changes the energy by (-2502.950) − (-2408.370) = -94.580 eV, and the lowest empty level is at 6.191 eV, with the Fermi level at 6.159. So on the scale with that constant, which isn't the photon's energy, the transitions begin at -94.548 eV. This site stands for Zn1.

A hole in Zn2's 1s shell, on a 3×3×3 mesh. The settings with the hole are below, and then the last cycles without it and with it.

```
ENCUT = 450
LREAL = Auto
NBANDS = 385
ISMEAR = 0
SIGMA = 0.1
METAGGA = R2SCAN
ICORELEVEL = 2
CLNT = 1
CLN = 1
CLL = 0
CLZ = 1
NELECT = 713.0

       N       E                     dE             d eps       ncg     rms          rms(c)
DAV:   7    -0.240840887966E+04   -0.44260E-04   -0.94695E-04 10115   0.144E-01    0.476E-02
DAV:   8    -0.240840886798E+04    0.11689E-04   -0.18630E-04  5750   0.722E-02
   1 F= -.24084089E+04 E0= -.24083683E+04  d E =-.812297E-01
the core state eigenenergies are
   1-  1s  -9579.7082  2s  -1169.8479  2p  -1016.7683  3s   -128.4411  3p    -81.8234

       N       E                     dE             d eps       ncg     rms          rms(c)
DAV:  10    -0.250302643593E+04   -0.61778E-04   -0.11310E-03 11350   0.125E-01    0.829E-02
DAV:  11    -0.250302644070E+04   -0.47728E-05   -0.23944E-04  5940   0.615E-02
   1 F= -.25030264E+04 E0= -.25029860E+04  d E =-.809689E-01
```

The transitions use 1080 bands on a 4×4×4 mesh, and are amplified 4e+06 times. These are VASP's rows round the strongest, with the energy in eV on its own scale and ε₂ along xx, yy and zz, cut of the off-diagonal columns, which aren't used:

```
   9537.008708144314      0.568541634958      0.420103949101      0.290624860253
   9537.033033127487      0.574787706101      0.436490686456      0.319017473978
   9537.057358110660      0.576082909750      0.430871129100      0.352407605062
   9537.081683093835      0.528976383136      0.410552090222      0.390231077025
   9537.106008077008      0.459039869572      0.431115302031      0.437798056775
   9537.130333060180      0.424673699718      0.490899899866      0.492313829612
   9537.154658043353      0.426553005346      0.506234582541      0.531307906094
   9537.178983026526      0.426612739198      0.433062985604      0.543021186709
   9537.203308009699      0.410321563599      0.330290127434      0.554105077011
   9537.227632992872      0.383541200649      0.269622117600      0.573520164221
   9537.251957976045      0.353266254538      0.258909291907      0.573810303554
   9537.276282959217      0.318380435787      0.264940779345      0.540320404606
   9537.300607942390      0.280015377366      0.263415273232      0.479744878009
```

In the strongest row the mean of xx, yy and zz is 0.488, so before any further broadening σ = 9537.2 eV × (0.488/4e+06) × 1292 Å³/(ħc = 1973.3 eV Å) = 0.0762 Mb, as 1 Å² is 100 Mb. The table's scale differs from the bands' by a constant, and on theirs that row is at 12.21 eV.

With the PAW file's arbitrary constant, the hole changes the energy by (-2502.986) − (-2408.368) = -94.618 eV, and the lowest empty level is at 6.212 eV, with the Fermi level at 6.162. So on the scale with that constant, which isn't the photon's energy, the transitions begin at -94.568 eV. This site stands for Zn2.

The K edge of Ba1 gave nothing, since the electrons didn't settle.

### BaZn2Au3, a competing phase

Within 0.02 Å its space group is Cmcm, and its cell of 12 atoms has these vectors in Å, which fix x, y and z: a₁ = (0.0000, 0.0000, 5.4864); a₂ = (5.4653, -4.2637, 0.0000); a₃ = (5.4653, 4.2637, 0.0000). Each atom's number in VASP's tables for this cell (a supercell has its own), its site and its fractional coordinates are:

(This output is printed above, under “Field gradients at the nuclei of BaZn3Au5, polymorph F1”.)

(This table is printed above, under “Field gradients at the nuclei of BaZn3Au5, polymorph F1”.)

Its holes are made in a supercell of 36 atoms, in which a hole's images lie at least 8.8 Å away. It has no gap, so the electron stays in the cell, at the Fermi level.

A hole in Zn1's 1s shell, on a 4×4×3 mesh. The settings with the hole are below, and then the last cycles without it and with it.

```
ENCUT = 450
LREAL = Auto
NBANDS = 218
ISMEAR = 0
SIGMA = 0.1
METAGGA = R2SCAN
ICORELEVEL = 2
CLNT = 1
CLN = 1
CLL = 0
CLZ = 1
NELECT = 403.0

       N       E                     dE             d eps       ncg     rms          rms(c)
DAV:   7    -0.119645176496E+04    0.11057E-04   -0.41881E-04 11040   0.182E-01    0.385E-02
DAV:   8    -0.119645174242E+04    0.22543E-04   -0.10599E-04  5260   0.719E-02
   1 F= -.11964517E+04 E0= -.11964234E+04  d E =-.566635E-01
the core state eigenenergies are
   1-  1s  -9580.4581  2s  -1170.6145  2p  -1017.5341  3s   -129.1752  3p    -82.5555

       N       E                     dE             d eps       ncg     rms          rms(c)
DAV:  11    -0.129095600508E+04   -0.24760E-04   -0.41547E-04  7770   0.104E-01    0.420E-02
DAV:  12    -0.129095598849E+04    0.16594E-04   -0.76677E-05  4970   0.512E-02
   1 F= -.12909560E+04 E0= -.12909174E+04  d E =-.770869E-01
```

The transitions use 660 bands on a 5×5×4 mesh, and are amplified 4e+06 times. These are VASP's rows round the strongest, with the energy in eV on its own scale and ε₂ along xx, yy and zz, cut of the off-diagonal columns, which aren't used:

```
   9536.857617825164      0.825605609055      0.458850676293      0.597217719064
   9536.881996789936      0.918817085315      0.418508182692      0.568178920862
   9536.906375754708      0.975750268091      0.434160061913      0.581272415695
   9536.930754719480      0.967242860209      0.511540716067      0.601789433339
   9536.955133684254      0.919925822480      0.623998492103      0.631312330432
   9536.979512649026      0.897578210520      0.709300209145      0.708352632028
   9537.003891613798      0.876991595761      0.711645982166      0.824215121227
   9537.028270578572      0.785342016802      0.653373269004      0.891322155114
   9537.052649543344      0.662754445308      0.625960676620      0.834259892396
   9537.077028508116      0.609941243245      0.676552068359      0.692781767579
   9537.101407472888      0.631918408116      0.730694695370      0.554847131529
   9537.125786437662      0.669119306787      0.700779949638      0.471226283168
   9537.150165402434      0.684109325739      0.603504517490      0.445213642816
```

In the strongest row the mean of xx, yy and zz is 0.804, so before any further broadening σ = 9537.0 eV × (0.804/4e+06) × 767 Å³/(ħc = 1973.3 eV Å) = 0.0745 Mb, as 1 Å² is 100 Mb. The table's scale differs from the bands' by a constant, and on theirs that row is at 12.06 eV.

With the PAW file's arbitrary constant, the hole changes the energy by (-1290.917) − (-1196.423) = -94.494 eV, and the lowest empty level is at 5.586 eV, with the Fermi level at 5.602. So on the scale with that constant, which isn't the photon's energy, the transitions begin at -94.509 eV. This site stands for Zn1.

A hole in Ba1's 1s shell, on a 4×4×3 mesh. The settings with the hole are below, and then the last cycles without it and with it.

```
ENCUT = 450
LREAL = Auto
NBANDS = 218
ISMEAR = 0
SIGMA = 0.1
METAGGA = R2SCAN
ICORELEVEL = 2
CLNT = 2
CLN = 1
CLL = 0
CLZ = 1
NELECT = 403.0

       N       E                     dE             d eps       ncg     rms          rms(c)
DAV:   7    -0.119785047413E+04   -0.39181E-04   -0.95162E-04  9830   0.222E-01    0.576E-02
DAV:   8    -0.119785044010E+04    0.34031E-04   -0.28794E-04  7410   0.107E-01
   1 F= -.11978504E+04 E0= -.11978221E+04  d E =-.566707E-01
the core state eigenenergies are
  13-  1s -37375.7581  2s  -5928.1585  2p  -5321.6116  3s  -1255.4057  3p  -1059.7884
       3d   -776.0562  4s   -243.5170  4p   -179.8080  4d    -86.7775

       N       E                     dE             d eps       ncg     rms          rms(c)
DAV:  64    -0.621284652956E+03    0.81301E-04   -0.24138E-05  3920   0.101E-02    0.301E-01
DAV:  65    -0.621284619096E+03    0.33860E-04   -0.18453E-05  4130   0.110E-02
   1 F= -.62128462E+03 E0= -.62123683E+03  d E =-.955835E-01
```

The transitions use 660 bands on a 5×5×4 mesh, and are amplified 5e+07 times. These are VASP's rows round the strongest, with the energy in eV on its own scale and ε₂ along xx, yy and zz, cut of the off-diagonal columns, which aren't used:

```
  37265.986960426984      0.355087139562      0.235257065296      0.236285252437
  37266.011778885622      0.450232229821      0.270801401571      0.260346832925
  37266.036597344260      0.476627010523      0.263370257365      0.273789999258
  37266.061415802906      0.465097699743      0.239322688391      0.277676322258
  37266.086234261544      0.487948269937      0.238462230535      0.293197142211
  37266.111052720182      0.540480737989      0.267875120491      0.319964147006
  37266.135871178820      0.560745432060      0.295807172071      0.344081542752
  37266.160689637458      0.529689577960      0.299999117815      0.370563612352
  37266.185508096103      0.494494652302      0.289282242387      0.404721982819
  37266.210326554741      0.497254586053      0.274974247966      0.424095736359
  37266.235145013379      0.499297150178      0.257933375432      0.409792068659
  37266.259963472017      0.437154667621      0.239240786542      0.384974986367
  37266.284781930655      0.331033796922      0.217071489135      0.375578154935
```

In the strongest row the mean of xx, yy and zz is 0.4, so before any further broadening σ = 37266.1 eV × (0.4/5e+07) × 767 Å³/(ħc = 1973.3 eV Å) = 0.0116 Mb, as 1 Å² is 100 Mb. The table's scale differs from the bands' by a constant, and on theirs that row is at 17.54 eV.

With the PAW file's arbitrary constant, the hole changes the energy by (-621.237) − (-1197.822) = 576.585 eV, and the lowest empty level is at 5.611 eV, with the Fermi level at 5.619. So on the scale with that constant, which isn't the photon's energy, the transitions begin at 576.577 eV. This site stands for Ba1.

### ZnAu, a competing phase

Within 0.02 Å its space group is P213, and its cell of 8 atoms has these vectors in Å, which fix x, y and z: a₁ = (5.0044, 0.0000, 0.0000); a₂ = (0.0000, 5.0044, 0.0000); a₃ = (0.0000, 0.0000, 5.0044). Each atom's number in VASP's tables for this cell (a supercell has its own), its site and its fractional coordinates are:

```
  1 Zn1   0.65381 0.84619 0.15381
  2 Zn1   0.84619 0.15381 0.65381
  3 Zn1   0.15381 0.65381 0.84619
  4 Zn1   0.34619 0.34619 0.34619
  5 Au1   0.34753 0.15247 0.84753
  6 Au1   0.15247 0.84753 0.34753
  7 Au1   0.84753 0.34753 0.15247
  8 Au1   0.65247 0.65247 0.65247
```

(This table is printed above, under “Field gradients at the nuclei of BaZn3Au5, polymorph F1”.)

Its holes are made in a supercell of 32 atoms, in which a hole's images lie at least 8.7 Å away. It has no gap, so the electron stays in the cell, at the Fermi level.

A hole in Zn1's 1s shell, on a 5×5×5 mesh. The settings with the hole are below, and then the last cycles without it and with it.

```
ENCUT = 450
LREAL = Auto
NBANDS = 199
ISMEAR = 0
SIGMA = 0.1
METAGGA = R2SCAN
ICORELEVEL = 2
CLNT = 1
CLN = 1
CLL = 0
CLZ = 1
NELECT = 369.0

       N       E                     dE             d eps       ncg     rms          rms(c)
DAV:   8    -0.959320097547E+03    0.42695E-04   -0.47542E-05  5039   0.446E-02    0.116E-02
DAV:   9    -0.959320073130E+03    0.24417E-04   -0.20268E-05  5035   0.489E-02
   1 F= -.95932007E+03 E0= -.95930453E+03  d E =-.310817E-01
the core state eigenenergies are
   1-  1s  -9579.1386  2s  -1169.2758  2p  -1016.1954  3s   -127.9079  3p    -81.2923

       N       E                     dE             d eps       ncg     rms          rms(c)
DAV:  10    -0.105372779127E+04   -0.24867E-04   -0.61657E-04 10167   0.146E-01    0.712E-02
DAV:  11    -0.105372777856E+04    0.12713E-04   -0.17045E-04  8045   0.181E-01
   1 F= -.10537278E+04 E0= -.10537055E+04  d E =-.445150E-01
```

The transitions use 480 bands on a 5×5×5 mesh, and are amplified 4e+06 times. These are VASP's rows round the strongest, with the energy in eV on its own scale and ε₂ along xx, yy and zz, cut of the off-diagonal columns, which aren't used:

```
   9540.497187812143      0.920397944409      0.920397944409      0.920397944409
   9540.521259602207      0.984820158682      0.984820158682      0.984820158682
   9540.545331392272      0.947292558645      0.947292558645      0.947292558645
   9540.569403182335      1.013141811714      1.013141811714      1.013141811714
   9540.593474972398      1.351569950897      1.351569950897      1.351569950897
   9540.617546762463      1.766098581266      1.766098581266      1.766098581266
   9540.641618552527      1.870860004253      1.870860004253      1.870860004253
   9540.665690342590      1.582457241362      1.582457241362      1.582457241362
   9540.689762132655      1.145008084785      1.145008084785      1.145008084785
   9540.713833922719      0.806089485050      0.806089485050      0.806089485050
   9540.737905712784      0.656726157371      0.656726157371      0.656726157371
   9540.761977502847      0.633529829132      0.633529829132      0.633529829132
   9540.786049292910      0.612614088322      0.612614088322      0.612614088322
```

In the strongest row the mean of xx, yy and zz is 1.87, so before any further broadening σ = 9540.6 eV × (1.87/4e+06) × 501 Å³/(ħc = 1973.3 eV Å) = 0.113 Mb, as 1 Å² is 100 Mb. The table's scale differs from the bands' by a constant, and on theirs that row is at 15.70 eV.

With the PAW file's arbitrary constant, the hole changes the energy by (-1053.706) − (-959.305) = -94.401 eV, and the lowest empty level is at 6.934 eV, with the Fermi level at 6.931. So on the scale with that constant, which isn't the photon's energy, the transitions begin at -94.398 eV. This site stands for Zn1.

### The spectra

Each is the mean over directions and sites, broadened by a Gaussian of 0.7 eV and a Lorentzian of 0.4 eV. Energies are counted from where the reference's curve first reaches half its greatest height. Two crystals' maxima need not be the same features. So the reference's whole curve is moved, in steps of 0.01 eV up to 4 either way, and scaled, until it fits the other best by least squares, leaving out the last 4 eV. The misfit is the root mean square of what is left, as a share of the curve's own, and the shift is given only where that is under 15%. Transitions are kept up to 20 eV above the lowest empty level, or until bands run out, so an edge with weak low states ends soon after its main peak. A charged cell's images would raise a tightly bound final state by their energy and lower a free one by as much, so they aren't corrected for. The error bar is the largest of the difference between two crystals' image energies, the fit's own uncertainty, taken as half the range of shifts whose misfit is within a tenth of the best, and the spectra's step of 0.05 eV. Au's edge in BaZn3Au5 wasn't calculated. Ba's curve in F3-1 rests only on Ba1 (of 4 sites). No edge came from Ba3, which may differ. Ba's edge in BaZn2Au5 has no result. In F3-1 these sites' edges stand in for their element's other sites: Zn1 and Zn4 (of 9 sites).

#### Zn

The curves' zero, the half height of BaZn2Au5's, lies at -89.91 eV on the scale with the file's constant. The cross-sections are in Mb per atom.

| Energy (eV) | BaZn3Au5 (F1) | BaZn2Au5 | BaZn2Au3 | ZnAu |
| --- | --- | --- | --- | --- |
| -7.65 | 0.000216 | 0.000232 | 0.000231 | 0.000153 |
| -7.40 | 0.000257 | 0.000275 | 0.000272 | 0.000189 |
| -7.15 | 0.000307 | 0.000327 | 0.000325 | 0.000228 |
| -6.90 | 0.00037 | 0.000395 | 0.000392 | 0.000274 |
| -6.65 | 0.000451 | 0.000486 | 0.00048 | 0.000339 |
| -6.40 | 0.000556 | 0.000607 | 0.0006 | 0.000418 |
| -6.15 | 0.000698 | 0.000778 | 0.000771 | 0.000518 |
| -5.90 | 0.000905 | 0.00104 | 0.00104 | 0.000666 |
| -5.65 | 0.00124 | 0.00151 | 0.00151 | 0.00089 |
| -5.40 | 0.00189 | 0.00248 | 0.00248 | 0.00129 |
| -5.15 | 0.00332 | 0.0046 | 0.00462 | 0.00211 |
| -4.90 | 0.00622 | 0.00859 | 0.00874 | 0.00363 |
| -4.65 | 0.0107 | 0.014 | 0.0145 | 0.00579 |
| -4.40 | 0.0151 | 0.0188 | 0.0199 | 0.00816 |
| -4.15 | 0.0176 | 0.0214 | 0.0227 | 0.0109 |
| -3.90 | 0.0182 | 0.0218 | 0.0226 | 0.0143 |
| -3.65 | 0.018 | 0.0208 | 0.0202 | 0.0169 |
| -3.40 | 0.0182 | 0.0188 | 0.0168 | 0.0173 |
| -3.15 | 0.019 | 0.0167 | 0.0136 | 0.0166 |
| -2.90 | 0.0198 | 0.0147 | 0.0114 | 0.016 |
| -2.65 | 0.0199 | 0.0131 | 0.0105 | 0.0159 |
| -2.40 | 0.0193 | 0.0119 | 0.0107 | 0.0162 |
| -2.15 | 0.019 | 0.0114 | 0.0115 | 0.0175 |
| -1.90 | 0.0195 | 0.012 | 0.0125 | 0.0199 |
| -1.65 | 0.0207 | 0.0135 | 0.0135 | 0.0227 |
| -1.40 | 0.0222 | 0.0154 | 0.0145 | 0.0251 |
| -1.15 | 0.0236 | 0.0176 | 0.0156 | 0.0276 |
| -0.90 | 0.0248 | 0.0195 | 0.0168 | 0.0304 |
| -0.65 | 0.0256 | 0.021 | 0.0182 | 0.0325 |
| -0.40 | 0.0258 | 0.0224 | 0.0201 | 0.0339 |
| -0.15 | 0.026 | 0.0243 | 0.0228 | 0.0356 |
| +0.10 | 0.0271 | 0.0268 | 0.0265 | 0.0375 |
| +0.35 | 0.0291 | 0.0301 | 0.0308 | 0.039 |
| +0.60 | 0.0314 | 0.0343 | 0.0354 | 0.04 |
| +0.85 | 0.0334 | 0.0389 | 0.0398 | 0.0406 |
| +1.10 | 0.0349 | 0.0428 | 0.0436 | 0.0408 |
| +1.35 | 0.0362 | 0.0451 | 0.0465 | 0.0415 |
| +1.60 | 0.0377 | 0.0456 | 0.049 | 0.0424 |
| +1.85 | 0.0393 | 0.0452 | 0.0508 | 0.042 |
| +2.10 | 0.0409 | 0.0447 | 0.0513 | 0.0402 |
| +2.35 | 0.0423 | 0.0449 | 0.0512 | 0.0394 |
| +2.60 | 0.0436 | 0.0459 | 0.0512 | 0.0398 |
| +2.85 | 0.0445 | 0.0473 | 0.0513 | 0.0405 |
| +3.10 | 0.0451 | 0.049 | 0.0512 | 0.0408 |
| +3.35 | 0.0455 | 0.0504 | 0.0501 | 0.0411 |
| +3.60 | 0.0463 | 0.0508 | 0.0475 | 0.0413 |
| +3.85 | 0.0471 | 0.0501 | 0.0446 | 0.0426 |
| +4.10 | 0.0472 | 0.0488 | 0.0422 | 0.046 |
| +4.35 | 0.0461 | 0.0474 | 0.0404 | 0.0494 |
| +4.60 | 0.0439 | 0.0463 | 0.0391 | 0.0513 |
| +4.85 | 0.0412 | 0.045 | 0.0387 | 0.0514 |
| +5.10 | 0.039 | 0.0432 | 0.0387 | 0.0495 |
| +5.35 | 0.0374 | 0.0412 | 0.0382 | 0.0463 |
| +5.60 | 0.0364 | 0.0393 | 0.0373 | 0.0434 |
| +5.85 | 0.0356 | 0.0381 | 0.0368 | 0.0422 |
| +6.10 | 0.035 | 0.0377 | 0.0364 | 0.043 |
| +6.35 | 0.0348 | 0.0375 | 0.036 | 0.0447 |
| +6.60 | 0.0345 | 0.0373 | 0.0359 | 0.0452 |
| +6.85 | 0.034 | 0.0371 | 0.0361 | 0.0439 |
| +7.10 | 0.0338 | 0.0367 | 0.0361 | 0.041 |
| +7.35 | 0.0342 | 0.0358 | 0.0357 | 0.0371 |
| +7.60 | 0.0349 | 0.0345 | 0.0352 | 0.0332 |
| +7.85 | 0.035 | 0.0333 | 0.0349 | 0.0308 |
| +8.10 | 0.0349 | 0.0323 | 0.0344 | 0.0306 |
| +8.35 | 0.0348 | 0.0314 | 0.0331 | 0.0317 |
| +8.60 | 0.0349 | 0.0306 | 0.0313 | 0.0324 |
| +8.85 | 0.035 | 0.03 | 0.0297 | 0.0316 |
| +9.10 | 0.0352 | 0.0293 | 0.0283 | 0.0298 |
| +9.35 | 0.0356 | 0.0287 | 0.0272 | 0.0274 |
| +9.60 | 0.0358 | 0.028 | 0.0269 | 0.0253 |
| +9.85 | 0.0359 | 0.0274 | 0.0273 | 0.0245 |
| +10.10 | 0.036 | 0.0269 | 0.0278 | 0.0246 |
| +10.35 | 0.0357 | 0.0268 | 0.0281 | 0.0247 |
| +10.60 | 0.0348 | 0.0271 | 0.0286 | 0.0245 |
| +10.85 | 0.0338 | 0.0277 | 0.03 | 0.0242 |
| +11.10 | 0.0328 | 0.0287 | 0.0314 | 0.0241 |
| +11.35 | 0.0318 | 0.03 | 0.0317 | 0.0245 |
| +11.60 | 0.0306 | 0.0309 | 0.0314 | 0.0246 |
| +11.85 | 0.0298 | 0.0312 | 0.0315 | 0.0246 |
| +12.10 | 0.0294 | 0.0309 | 0.0316 | 0.0249 |
| +12.35 | 0.0294 | 0.0307 | 0.0311 | 0.0252 |
| +12.60 | 0.0295 | 0.0308 | 0.0302 | 0.0254 |
| +12.85 | 0.0296 | 0.0311 | 0.0295 | 0.0257 |
| +13.10 | 0.0296 | 0.0314 | 0.0291 | 0.026 |
| +13.35 | 0.0294 | 0.0313 | 0.0291 | 0.0262 |
| +13.60 | 0.029 | 0.031 | 0.0291 | 0.0259 |
| +13.85 | 0.0286 | 0.0305 | 0.0293 | 0.0254 |
| +14.10 | 0.0278 | 0.0297 | 0.0294 | 0.0252 |
| +14.35 | 0.0266 |  |  | 0.025 |

#### Ba

The curves' zero, the half height of BaZn2Au3's, lies at 584.07 eV on the scale with the file's constant. The cross-sections are in Mb per atom.

| Energy (eV) | BaZn3Au5 (F1) | BaZn2Au3 |
| --- | --- | --- |
| -11.10 | 0.0000233 | 0.0000214 |
| -10.85 | 0.0000275 | 0.0000247 |
| -10.60 | 0.0000325 | 0.0000288 |
| -10.35 | 0.0000389 | 0.0000337 |
| -10.10 | 0.0000472 | 0.0000401 |
| -9.85 | 0.0000584 | 0.0000483 |
| -9.60 | 0.0000739 | 0.000059 |
| -9.35 | 0.0000972 | 0.0000729 |
| -9.10 | 0.000138 | 0.000092 |
| -8.85 | 0.00022 | 0.00012 |
| -8.60 | 0.000399 | 0.000166 |
| -8.35 | 0.000735 | 0.000253 |
| -8.10 | 0.00118 | 0.000441 |
| -7.85 | 0.00156 | 0.000826 |
| -7.60 | 0.00175 | 0.00146 |
| -7.35 | 0.0018 | 0.0022 |
| -7.10 | 0.00184 | 0.0028 |
| -6.85 | 0.00194 | 0.00305 |
| -6.60 | 0.00212 | 0.00297 |
| -6.35 | 0.00225 | 0.00266 |
| -6.10 | 0.00217 | 0.00227 |
| -5.85 | 0.00194 | 0.00193 |
| -5.60 | 0.0017 | 0.0017 |
| -5.35 | 0.00159 | 0.00157 |
| -5.10 | 0.0016 | 0.00151 |
| -4.85 | 0.00166 | 0.00156 |
| -4.60 | 0.00175 | 0.00174 |
| -4.35 | 0.00184 | 0.00201 |
| -4.10 | 0.0019 | 0.0023 |
| -3.85 | 0.00191 | 0.00253 |
| -3.60 | 0.00187 | 0.00261 |
| -3.35 | 0.00185 | 0.00257 |
| -3.10 | 0.00184 | 0.00247 |
| -2.85 | 0.00186 | 0.00241 |
| -2.60 | 0.00188 | 0.00242 |
| -2.35 | 0.00195 | 0.00247 |
| -2.10 | 0.00206 | 0.00251 |
| -1.85 | 0.00223 | 0.00254 |
| -1.60 | 0.00245 | 0.00259 |
| -1.35 | 0.00269 | 0.00273 |
| -1.10 | 0.0029 | 0.00296 |
| -0.85 | 0.00304 | 0.00323 |
| -0.60 | 0.00315 | 0.00348 |
| -0.35 | 0.00325 | 0.00373 |
| -0.10 | 0.00337 | 0.00398 |
| +0.15 | 0.00349 | 0.0042 |
| +0.40 | 0.0036 | 0.00437 |
| +0.65 | 0.0037 | 0.00454 |
| +0.90 | 0.00379 | 0.00476 |
| +1.15 | 0.0039 | 0.00506 |
| +1.40 | 0.00408 | 0.00536 |
| +1.65 | 0.00433 | 0.00562 |
| +1.90 | 0.0046 | 0.00591 |
| +2.15 | 0.0049 | 0.00625 |
| +2.40 | 0.00534 | 0.00657 |
| +2.65 | 0.006 | 0.00682 |
| +2.90 | 0.0068 | 0.00705 |
| +3.15 | 0.00756 | 0.00729 |
| +3.40 | 0.00824 | 0.00745 |
| +3.65 | 0.00895 | 0.00758 |
| +3.90 | 0.00973 | 0.00775 |
| +4.15 | 0.0104 | 0.00796 |
| +4.40 | 0.0107 | 0.00813 |
| +4.65 | 0.0107 | 0.0081 |
| +4.90 | 0.0105 | 0.0079 |
| +5.15 | 0.0101 | 0.00772 |
| +5.40 | 0.00944 | 0.00765 |
| +5.65 | 0.00869 | 0.00766 |
| +5.90 | 0.00806 | 0.0076 |
| +6.15 | 0.00759 | 0.00737 |
| +6.40 | 0.00722 | 0.00699 |
| +6.65 | 0.00693 | 0.00652 |
| +6.90 | 0.00668 | 0.00606 |
| +7.15 | 0.00646 | 0.00565 |
| +7.40 | 0.00621 | 0.00531 |
| +7.65 | 0.00586 | 0.00504 |
| +7.90 | 0.00546 | 0.00486 |
| +8.15 | 0.00507 | 0.00477 |
| +8.40 | 0.00473 | 0.00469 |
| +8.65 | 0.00444 | 0.00458 |
| +8.90 | 0.00423 | 0.00451 |
| +9.15 | 0.00409 | 0.0045 |
| +9.40 | 0.004 | 0.00453 |
| +9.65 | 0.00391 | 0.00452 |
| +9.90 | 0.0038 | 0.00445 |
| +10.15 | 0.0037 | 0.00431 |
| +10.40 | 0.00368 | 0.00408 |
| +10.65 | 0.00374 | 0.00384 |
| +10.90 |  | 0.00368 |
| +11.15 |  | 0.0036 |
| +11.40 |  | 0.0036 |

| Element | Phase | Fitted shift (eV) | The fit's uncertainty (eV) | Difference of image energies (eV) |
| --- | --- | --- | --- | --- |
| Zn | BaZn3Au5 (F1) | +0.13 | 0.35 | none |
| Zn | BaZn2Au3 | -0.11 | 0.17 | none |

| Element | Phase | Reference | Up to five most prominent maxima, in eV (height in Mb) | Misfit to the reference (%) | Shift that aligns them (eV) |
| --- | --- | --- | --- | --- | --- |
| Zn | BaZn3Au5 (F1) | BaZn2Au5 | +4.0 (0.0473), +10.0 (0.036) | 13.6 | +0.13 ± 0.35 |
| Zn | BaZn2Au5 | BaZn2Au5 | -3.9 (0.0219), +3.5 (0.0508), +13.2 (0.0314) | the reference |  |
| Zn | BaZn2Au3 | BaZn2Au5 | -4.0 (0.023), +2.1 (0.0513), +11.3 (0.0317) | 8.2 | -0.11 ± 0.17 |
| Zn | ZnAu | BaZn2Au5 | +1.6 (0.0425), +4.7 (0.0516), +6.5 (0.0453), +8.6 (0.0324) | 18.1 | shapes differ |
| Ba | BaZn3Au5 (F1) | BaZn2Au3 | -6.3 (0.00225), +4.6 (0.0107) | 17.5 | shapes differ |
| Ba | BaZn2Au3 | BaZn2Au3 | -6.8 (0.00306), +4.5 (0.00814) | the reference |  |

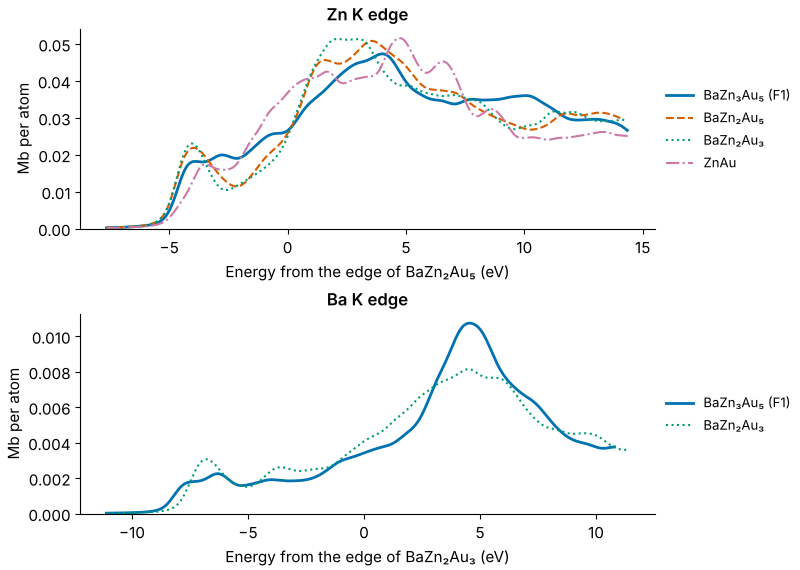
The K edges of a powder of BaZn3Au5 (F1) and of its competing phases, with a whole core hole, in r²SCAN. Lines are broadened by a Gaussian of 0.7 eV and a Lorentzian of 0.4 eV. The hole's lifetime isn't included, and would blur a heavy element's edge much more.

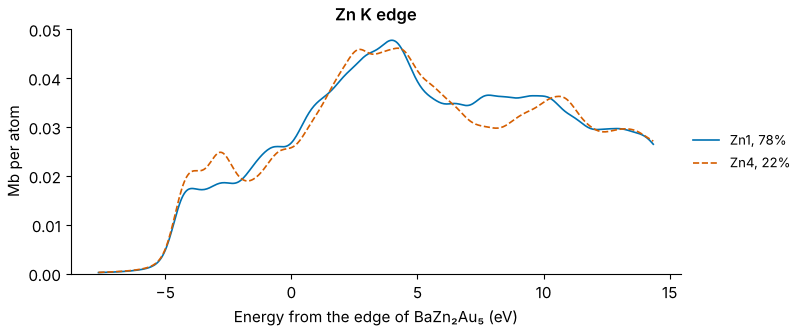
The K edges of single sites of BaZn3Au5 (F3-1), each with the share of the element's atoms that it stands for.


Each is the whole time from the start to the converged result. Like runs can differ several times over from one machine to another.

```
```

